# Simulated properties of KRbTa3AuO9, polymorph F1 (part 2 of 4)

The nominal charges in KRbTa3AuO9 are K +1, Rb +1, Ta +5, Au +1 and O -2. A structure search gave the polymorphs and their orderings their names. “The learned potential” is the interatomic potential of that search. PET-MAD and PET-OMat are open learned potentials, and are named wherever they're used. Our DFT code, like VASP, is a plane-wave DFT code. These logs supplement a report on the compound, whose other calculations supply the inputs that aren't derived here.

F1-1, one ordering of polymorph F1, as relaxed in r²SCAN+rVV10 with no U, in fractional coordinates:
P-1; a 9.479, b 9.900, c 11.644, α 101.9, β 90.2, γ 118.4
K 2i 0.540 0.818 0.085
K 2i 0.095 0.152 0.649
Rb 2i 0.249 0.430 0.960
Rb 2i 0.099 0.521 0.250
Ta 2i 0.469 0.445 0.265
Ta 2i 0.583 0.174 0.213
Ta 2i 0.175 0.847 0.046
Ta 2i 0.950 0.902 0.866
Ta 2i 0.727 0.457 0.465
Ta 2i 0.152 0.810 0.595
Au 2i 0.442 0.875 0.389
Au 2i 0.327 0.112 0.432
O 2i 0.847 0.948 0.011
O 2i 0.484 0.576 0.174
O 2i 0.375 0.508 0.404
O 2i 0.256 0.264 0.209
O 2i 0.620 0.041 0.313
O 2i 0.434 0.664 0.845
O 2i 0.011 0.252 0.077
O 2i 0.265 0.720 0.473
O 2i 0.313 0.871 0.913
O 2i 0.377 0.007 0.151
O 2i 0.168 0.673 0.074
O 2i 0.798 0.337 0.326
O 2i 0.504 0.278 0.362
O 2i 0.160 0.947 0.504
O 2i 0.066 0.888 0.726
O 2i 0.943 0.625 0.524
O 2i 0.314 0.433 0.637
O 2i 0.049 0.905 0.161
Rb has 5 or 6 O at 2.69–3.20 Å (uncounted ones from 3.24); K has 5 or 7 O at 2.59–3.10 Å; Ta has 5 or 6 O at 1.79–2.33 Å (uncounted ones from 2.36); Au has 2 O at 2.01–2.07 Å.
By those neighbours, the Rb polyhedra share edges with one another and form isolated groups; the K polyhedra share edges with one another and form isolated groups; the Ta polyhedra share corners and edges with one another and form sheets; no two Au share an anion. All the bonds between cations and anions together form a three-dimensional network.

F1-8, an ordering of polymorph F1, as relaxed in r²SCAN+rVV10 with no U, in fractional coordinates:
P1; a 9.484, b 9.946, c 11.601, α 77.9, β 89.9, γ 61.7
K 0.275 0.179 0.087
K 0.591 0.512 0.750
K 0.053 0.850 0.646
K 0.946 0.153 0.351
Rb 0.193 0.561 0.958
Rb 0.417 0.483 0.250
Rb 0.808 0.433 0.044
Rb 0.729 0.814 0.912
Ta 0.975 0.556 0.266
Ta 0.591 0.825 0.213
Ta 0.408 0.175 0.787
Ta 0.675 0.153 0.047
Ta 0.326 0.846 0.950
Ta 0.950 0.098 0.865
Ta 0.728 0.545 0.466
Ta 0.026 0.440 0.735
Ta 0.657 0.192 0.595
Ta 0.270 0.458 0.536
Ta 0.050 0.902 0.134
Ta 0.342 0.810 0.406
Au 0.433 0.126 0.389
Au 0.564 0.876 0.611
Au 0.783 0.891 0.431
Au 0.215 0.113 0.568
O 0.101 0.052 0.009
O 0.091 0.426 0.174
O 0.132 0.493 0.406
O 0.008 0.737 0.209
O 0.423 0.958 0.314
O 0.230 0.331 0.847
O 0.238 0.749 0.074
O 0.453 0.283 0.472
O 0.556 0.134 0.912
O 0.629 0.992 0.149
O 0.513 0.326 0.078
O 0.538 0.663 0.327
O 0.461 0.339 0.675
O 0.483 0.672 0.915
O 0.445 0.864 0.086
O 0.371 0.006 0.849
O 0.760 0.253 0.922
O 0.544 0.717 0.532
O 0.574 0.045 0.684
O 0.770 0.663 0.158
O 0.865 0.512 0.596
O 0.994 0.258 0.784
O 0.911 0.560 0.832
O 0.898 0.950 0.990
O 0.772 0.724 0.363
O 0.784 0.058 0.502
O 0.820 0.108 0.727
O 0.681 0.377 0.527
O 0.121 0.565 0.641
O 0.859 0.094 0.162
O 0.879 0.435 0.364
O 0.140 0.906 0.837
O 0.180 0.888 0.273
O 0.316 0.626 0.476
O 0.213 0.947 0.496
O 0.227 0.278 0.637
Rb has 6 O at 2.66–3.22 Å (uncounted ones from 3.25); K has 5 or 6 O at 2.60–3.15 Å (uncounted ones from 3.22); Ta has 5 or 6 O at 1.79–2.34 Å (uncounted ones from 2.38); Au has 2 O at 2.01–2.08 Å.
By those neighbours, the Rb polyhedra share corners and edges with one another and form isolated groups; the K polyhedra share edges with one another and form isolated groups; the Ta polyhedra share corners and edges with one another and form sheets; no two Au share an anion. All the bonds between cations and anions together form a three-dimensional network.

A calculation below may use another cell or other axes, or relax the structure again.

## Raman spectrum: polymorph F1 of KRbTa3AuO9

Polymorph F1 of KRbTa3AuO9 has several orderings, and each that is calculated stands for those nearest to it. At 300 K, ordering F1-1 (P-1) stands for 68% and ordering F1-8 (P1) stands for 28% of the polymorph. Orderings that stand for the other 4% weren't taken further.

### Ordering F1-1 (P-1)

#### The Raman tensors

A vibration scatters light if it changes the polarisability. The modes are from r²SCAN+rVV10. Third-order perturbation theory in r²SCAN, in our DFT code, gives how a shift of each atom changes the cell's polarisability. It also gives an estimate of its own error.

It returned these slopes of the polarisability in Å², for a shift of each atom along each axis, and 0.167 Å² as its estimate of any one's error. They were then made to sum to zero over the atoms, and averaged over the symmetry.

| Atom | Shift | xx | yy | zz | yz | xz | xy |
| --- | --- | --- | --- | --- | --- | --- | --- |
| O1 | x | -6.5228 | -2.4388 | -0.6630 | 0.2257 | 1.2055 | -0.3309 |
| O1 | y | -2.2058 | -1.2337 | -1.9442 | -0.1517 | 1.0942 | -1.3354 |
| O1 | z | 1.7440 | 0.0667 | 2.4606 | -0.7768 | 1.5009 | 0.7020 |
| O2 | x | -4.2357 | -3.1767 | -2.5946 | -1.0231 | -1.6001 | 3.0357 |
| O2 | y | 6.7024 | 12.1962 | 6.0922 | -0.4143 | -0.7167 | -3.0951 |
| O2 | z | -4.8614 | -4.7599 | -7.4815 | 1.8499 | -1.4739 | 1.0907 |
| O3 | x | 3.3390 | 3.8289 | 3.6048 | 1.0772 | -3.5056 | -1.7857 |
| O3 | y | -0.3403 | 0.1201 | -0.2892 | -0.9412 | -0.7686 | -1.0828 |
| O3 | z | -2.6254 | -6.8665 | -5.1092 | -2.8868 | 3.4156 | 0.6900 |
| O4 | x | 2.6375 | 2.5693 | 1.8642 | -0.4164 | 1.3651 | 1.6334 |
| O4 | y | 0.5321 | 2.6784 | 2.8133 | -0.5279 | 0.6195 | 1.8971 |
| O4 | z | 1.3500 | 0.7128 | 3.8097 | 0.0996 | -0.9661 | 0.9475 |
| O5 | x | 2.4436 | -1.9682 | -1.1968 | 1.4780 | -1.8064 | 1.0158 |
| O5 | y | -2.8952 | -3.0305 | -2.6703 | -0.6574 | 1.8780 | -1.2115 |
| O5 | z | 0.3598 | -0.9468 | -2.0366 | 0.9976 | 0.7581 | 1.6283 |
| O6 | x | 0.7477 | -1.9076 | 0.8935 | 0.2925 | 0.8148 | -0.9881 |
| O6 | y | -0.4940 | -0.3564 | -4.4407 | 3.1369 | 1.1862 | 0.8645 |
| O6 | z | 1.5218 | 1.7010 | 6.5879 | -1.7451 | 0.0157 | 1.0595 |
| O7 | x | -0.1529 | 0.8547 | -0.9711 | -0.9201 | 0.3920 | 0.7424 |
| O7 | y | 1.3760 | 5.8397 | 2.7400 | 2.2646 | -0.7328 | 1.3417 |
| O7 | z | 1.3981 | 0.8390 | 2.1549 | 1.4464 | -1.2119 | -0.2419 |
| O8 | x | -2.3860 | 3.2617 | -0.5502 | -0.4177 | 0.2596 | -1.7138 |
| O8 | y | 2.9128 | -0.9032 | 1.8761 | 0.3905 | -1.2578 | 1.0647 |
| O8 | z | -2.4194 | -3.1395 | -2.1490 | -0.8788 | -1.1291 | -2.1493 |
| O9 | x | -3.9933 | -0.9633 | -5.8892 | 2.0185 | 4.4665 | 0.7126 |
| O9 | y | -0.0791 | 0.0511 | -0.1712 | 2.5252 | 1.5959 | 0.2640 |
| O9 | z | 1.3099 | 2.0202 | 9.2498 | -1.8968 | -4.3784 | -0.2430 |
| O10 | x | -2.5680 | -3.0034 | -5.4342 | -1.9750 | -4.2344 | -1.3069 |
| O10 | y | -1.4870 | -3.6078 | -6.0591 | -1.9693 | -3.6922 | -1.0941 |
| O10 | z | -1.0583 | -1.8869 | -3.9711 | -1.6881 | -1.5970 | -0.3734 |
| O11 | x | 7.1623 | 2.9839 | 4.5059 | 0.0682 | 0.9100 | -2.6713 |
| O11 | y | -7.9278 | -11.5818 | -8.1893 | 1.3991 | -1.0519 | 2.3441 |
| O11 | z | 1.2366 | 1.2148 | 3.5962 | -3.2137 | 2.2907 | 0.4193 |
| O12 | x | 2.9173 | 0.3802 | -1.0662 | -1.6848 | 0.2673 | -0.1845 |
| O12 | y | 1.3595 | 2.2783 | 1.4022 | 0.5634 | -2.0210 | 1.8513 |
| O12 | z | -1.5467 | -1.7580 | -1.8852 | 0.3295 | -0.5514 | -2.7144 |
| O13 | x | -2.9173 | -0.3802 | 1.0662 | 1.6848 | -0.2673 | 0.1845 |
| O13 | y | -1.3595 | -2.2783 | -1.4022 | -0.5634 | 2.0210 | -1.8513 |
| O13 | z | 1.5467 | 1.7580 | 1.8852 | -0.3295 | 0.5514 | 2.7144 |
| O14 | x | -7.1623 | -2.9839 | -4.5059 | -0.0682 | -0.9100 | 2.6713 |
| O14 | y | 7.9278 | 11.5818 | 8.1893 | -1.3991 | 1.0519 | -2.3441 |
| O14 | z | -1.2366 | -1.2148 | -3.5962 | 3.2137 | -2.2907 | -0.4193 |
| O15 | x | 3.9933 | 0.9633 | 5.8892 | -2.0185 | -4.4665 | -0.7126 |
| O15 | y | 0.0791 | -0.0511 | 0.1712 | -2.5252 | -1.5959 | -0.2640 |
| O15 | z | -1.3099 | -2.0202 | -9.2498 | 1.8968 | 4.3784 | 0.2430 |
| O16 | x | 2.5680 | 3.0034 | 5.4342 | 1.9750 | 4.2344 | 1.3069 |
| O16 | y | 1.4870 | 3.6078 | 6.0591 | 1.9693 | 3.6922 | 1.0941 |
| O16 | z | 1.0583 | 1.8869 | 3.9711 | 1.6881 | 1.5970 | 0.3734 |
| O17 | x | 0.1529 | -0.8547 | 0.9711 | 0.9201 | -0.3920 | -0.7424 |
| O17 | y | -1.3760 | -5.8397 | -2.7400 | -2.2646 | 0.7328 | -1.3417 |
| O17 | z | -1.3981 | -0.8390 | -2.1549 | -1.4464 | 1.2119 | 0.2419 |
| O18 | x | 2.3860 | -3.2617 | 0.5502 | 0.4177 | -0.2596 | 1.7138 |
| O18 | y | -2.9128 | 0.9032 | -1.8761 | -0.3905 | 1.2578 | -1.0647 |
| O18 | z | 2.4194 | 3.1395 | 2.1490 | 0.8788 | 1.1291 | 2.1493 |
| O19 | x | -2.4436 | 1.9682 | 1.1968 | -1.4780 | 1.8064 | -1.0158 |
| O19 | y | 2.8952 | 3.0305 | 2.6703 | 0.6574 | -1.8780 | 1.2115 |
| O19 | z | -0.3598 | 0.9468 | 2.0366 | -0.9976 | -0.7581 | -1.6283 |
| O20 | x | -0.7477 | 1.9076 | -0.8935 | -0.2925 | -0.8148 | 0.9881 |
| O20 | y | 0.4940 | 0.3564 | 4.4407 | -3.1369 | -1.1862 | -0.8645 |
| O20 | z | -1.5218 | -1.7010 | -6.5879 | 1.7451 | -0.0157 | -1.0595 |
| O21 | x | -3.3390 | -3.8289 | -3.6048 | -1.0772 | 3.5056 | 1.7857 |
| O21 | y | 0.3403 | -0.1201 | 0.2892 | 0.9412 | 0.7686 | 1.0828 |
| O21 | z | 2.6254 | 6.8665 | 5.1092 | 2.8868 | -3.4156 | -0.6900 |
| O22 | x | -2.6375 | -2.5693 | -1.8642 | 0.4164 | -1.3651 | -1.6334 |
| O22 | y | -0.5321 | -2.6784 | -2.8133 | 0.5279 | -0.6195 | -1.8971 |
| O22 | z | -1.3500 | -0.7128 | -3.8097 | -0.0996 | 0.9661 | -0.9475 |
| O23 | x | 4.2357 | 3.1767 | 2.5946 | 1.0231 | 1.6001 | -3.0357 |
| O23 | y | -6.7024 | -12.1962 | -6.0922 | 0.4143 | 0.7167 | 3.0951 |
| O23 | z | 4.8614 | 4.7599 | 7.4815 | -1.8499 | 1.4739 | -1.0907 |
| O24 | x | 6.5228 | 2.4388 | 0.6630 | -0.2257 | -1.2055 | 0.3309 |
| O24 | y | 2.2058 | 1.2337 | 1.9442 | 0.1517 | -1.0942 | 1.3354 |
| O24 | z | -1.7440 | -0.0667 | -2.4606 | 0.7768 | -1.5009 | -0.7020 |
| O25 | x | -2.8492 | -1.9501 | -0.7890 | 1.7971 | -0.5681 | 0.1831 |
| O25 | y | -1.6928 | -0.7587 | -1.3867 | -0.1587 | 1.3693 | -0.8034 |
| O25 | z | 0.7669 | 1.3212 | 1.5689 | 0.0084 | 0.5143 | 1.6095 |
| O26 | x | -5.5867 | -0.8425 | -2.0224 | -1.3652 | -0.8356 | 0.9655 |
| O26 | y | 9.3156 | 10.8748 | 4.9276 | -2.7798 | -2.8974 | 3.5195 |
| O26 | z | -6.6808 | -5.3471 | -4.0684 | 1.7535 | -0.1178 | -3.4797 |
| O27 | x | -3.8996 | -2.4778 | 1.2257 | 0.3911 | 1.4271 | -3.2717 |
| O27 | y | 0.0558 | 1.0286 | -0.4925 | -0.3364 | -0.6932 | -1.5310 |
| O27 | z | 4.6878 | 1.9349 | 0.7667 | -1.4295 | -3.4450 | 2.8187 |
| O28 | x | -0.8035 | 6.1755 | -0.1390 | 2.9591 | 2.9094 | 0.2410 |
| O28 | y | -2.5772 | 7.8819 | 0.8410 | 2.2916 | 2.0410 | 0.3238 |
| O28 | z | -0.5857 | 1.7676 | 1.2407 | 2.1623 | -0.4340 | -0.2964 |
| O29 | x | 1.2184 | 0.5594 | 0.0537 | 0.9134 | 1.2441 | -0.8888 |
| O29 | y | -2.1068 | -11.6948 | -0.7388 | -1.6728 | 0.8502 | -1.2331 |
| O29 | z | 0.3433 | 3.6317 | -0.3179 | -0.2084 | 1.6556 | 1.0773 |
| O30 | x | -0.5089 | -1.1265 | -0.6452 | 0.9847 | -0.1321 | -0.3790 |
| O30 | y | -2.2105 | -1.2084 | -4.2684 | 1.7032 | 1.7324 | -1.0403 |
| O30 | z | 1.3957 | 1.3133 | 7.2536 | -1.7855 | 0.3664 | 1.4603 |
| O31 | x | -1.2184 | -0.5594 | -0.0537 | -0.9134 | -1.2441 | 0.8888 |
| O31 | y | 2.1068 | 11.6948 | 0.7388 | 1.6728 | -0.8502 | 1.2331 |
| O31 | z | -0.3433 | -3.6317 | 0.3179 | 0.2084 | -1.6556 | -1.0773 |
| O32 | x | 0.5089 | 1.1265 | 0.6452 | -0.9847 | 0.1321 | 0.3790 |
| O32 | y | 2.2105 | 1.2084 | 4.2684 | -1.7032 | -1.7324 | 1.0403 |
| O32 | z | -1.3957 | -1.3133 | -7.2536 | 1.7855 | -0.3664 | -1.4603 |
| O33 | x | 3.8996 | 2.4778 | -1.2257 | -0.3911 | -1.4271 | 3.2717 |
| O33 | y | -0.0558 | -1.0286 | 0.4925 | 0.3364 | 0.6932 | 1.5310 |
| O33 | z | -4.6878 | -1.9349 | -0.7667 | 1.4295 | 3.4450 | -2.8187 |
| O34 | x | 0.8035 | -6.1755 | 0.1390 | -2.9591 | -2.9094 | -0.2410 |
| O34 | y | 2.5772 | -7.8819 | -0.8410 | -2.2916 | -2.0410 | -0.3238 |
| O34 | z | 0.5857 | -1.7676 | -1.2407 | -2.1623 | 0.4340 | 0.2964 |
| O35 | x | 5.5867 | 0.8425 | 2.0224 | 1.3652 | 0.8356 | -0.9655 |
| O35 | y | -9.3156 | -10.8748 | -4.9276 | 2.7798 | 2.8974 | -3.5195 |
| O35 | z | 6.6808 | 5.3471 | 4.0684 | -1.7535 | 0.1178 | 3.4797 |
| O36 | x | 2.8492 | 1.9501 | 0.7890 | -1.7971 | 0.5681 | -0.1831 |
| O36 | y | 1.6928 | 0.7587 | 1.3867 | 0.1587 | -1.3693 | 0.8034 |
| O36 | z | -0.7669 | -1.3212 | -1.5689 | -0.0084 | -0.5143 | -1.6095 |
| K1 | x | 0.3520 | 0.7683 | -0.8630 | -0.2178 | -0.3036 | 0.4058 |
| K1 | y | -0.7977 | -1.0114 | -1.5363 | -0.0028 | 0.5000 | -0.4526 |
| K1 | z | -0.1385 | 0.5131 | -0.4408 | 0.3899 | -0.5095 | -0.4747 |
| K2 | x | -0.3520 | -0.7683 | 0.8630 | 0.2178 | 0.3036 | -0.4058 |
| K2 | y | 0.7977 | 1.0114 | 1.5363 | 0.0028 | -0.5000 | 0.4526 |
| K2 | z | 0.1385 | -0.5131 | 0.4408 | -0.3899 | 0.5095 | 0.4747 |
| K3 | x | -0.2436 | 0.9740 | -0.9888 | 0.4811 | -0.9323 | -0.4793 |
| K3 | y | -0.7926 | 1.3445 | 0.2408 | 0.0687 | -1.2567 | 0.3321 |
| K3 | z | -1.0984 | 1.0847 | 1.6244 | -0.7893 | 0.0246 | 1.2908 |
| K4 | x | 0.2436 | -0.9740 | 0.9888 | -0.4811 | 0.9323 | 0.4793 |
| K4 | y | 0.7926 | -1.3445 | -0.2408 | -0.0687 | 1.2567 | -0.3321 |
| K4 | z | 1.0984 | -1.0847 | -1.6244 | 0.7893 | -0.0246 | -1.2908 |
| Rb1 | x | 0.1308 | -1.0464 | 0.7689 | -0.5803 | 0.1769 | -0.1439 |
| Rb1 | y | 0.1791 | -0.4064 | 1.0063 | 0.0431 | 0.2703 | -0.5486 |
| Rb1 | z | 0.2514 | -0.4320 | 0.1092 | 0.4868 | 0.3815 | -0.9191 |
| Rb2 | x | -0.1440 | -0.0581 | 0.0550 | 0.8809 | 0.4907 | -0.8699 |
| Rb2 | y | 0.0612 | 0.2768 | 0.9686 | -0.2698 | 0.9073 | 0.2824 |
| Rb2 | z | -0.2768 | -1.5881 | -1.6959 | 0.0402 | 0.4673 | -0.1240 |
| Rb3 | x | 0.1440 | 0.0581 | -0.0550 | -0.8809 | -0.4907 | 0.8699 |
| Rb3 | y | -0.0612 | -0.2768 | -0.9686 | 0.2698 | -0.9073 | -0.2824 |
| Rb3 | z | 0.2768 | 1.5881 | 1.6959 | -0.0402 | -0.4673 | 0.1240 |
| Rb4 | x | -0.1308 | 1.0464 | -0.7689 | 0.5803 | -0.1769 | 0.1439 |
| Rb4 | y | -0.1791 | 0.4064 | -1.0063 | -0.0431 | -0.2703 | 0.5486 |
| Rb4 | z | -0.2514 | 0.4320 | -0.1092 | -0.4868 | -0.3815 | 0.9191 |
| Ta1 | x | 2.4916 | -3.4722 | -0.0202 | 1.5758 | 2.6409 | -0.6160 |
| Ta1 | y | -2.5646 | -5.6182 | -2.6995 | 3.2986 | 0.4977 | 4.4658 |
| Ta1 | z | 3.3329 | 7.9902 | 3.3003 | 0.4403 | 2.4228 | -2.7622 |
| Ta2 | x | 0.1175 | 2.7227 | 1.0283 | 1.1823 | 10.3326 | 2.0595 |
| Ta2 | y | 2.2610 | 1.9437 | 0.7271 | 7.1851 | 3.2573 | 5.9810 |
| Ta2 | z | 1.5517 | -2.6669 | 16.2586 | -0.0927 | -3.4154 | -0.9743 |
| Ta3 | x | -0.1175 | -2.7227 | -1.0283 | -1.1823 | -10.3326 | -2.0595 |
| Ta3 | y | -2.2610 | -1.9437 | -0.7271 | -7.1851 | -3.2573 | -5.9810 |
| Ta3 | z | -1.5517 | 2.6669 | -16.2586 | 0.0927 | 3.4154 | 0.9743 |
| Ta4 | x | -1.9592 | 0.7393 | 3.9152 | -0.7756 | -0.0579 | 1.4482 |
| Ta4 | y | 6.7472 | 8.2962 | 4.0382 | -1.9090 | 1.4276 | -2.7135 |
| Ta4 | z | -0.2563 | -1.2625 | -2.8614 | 3.5380 | 0.8374 | -0.2746 |
| Ta5 | x | 1.9592 | -0.7393 | -3.9152 | 0.7756 | 0.0579 | -1.4482 |
| Ta5 | y | -6.7472 | -8.2962 | -4.0382 | 1.9090 | -1.4276 | 2.7135 |
| Ta5 | z | 0.2563 | 1.2625 | 2.8614 | -3.5380 | -0.8374 | 0.2746 |
| Ta6 | x | 3.2320 | 2.6557 | 1.4698 | -0.7795 | 4.6143 | 4.5704 |
| Ta6 | y | 0.4657 | 4.6979 | 2.4397 | 2.4770 | 6.1637 | 3.4908 |
| Ta6 | z | -4.6771 | -2.8046 | 1.6565 | 2.3358 | -0.5505 | 0.3814 |
| Ta7 | x | 2.7468 | 1.6965 | 3.3546 | -2.2134 | -6.8679 | -5.8936 |
| Ta7 | y | 3.0513 | -12.1899 | 2.0455 | -5.9991 | -4.9324 | -2.0671 |
| Ta7 | z | -1.5039 | 0.9193 | -5.6228 | -6.5000 | 5.7319 | -0.7564 |
| Ta8 | x | -2.4916 | 3.4722 | 0.0202 | -1.5758 | -2.6409 | 0.6160 |
| Ta8 | y | 2.5646 | 5.6182 | 2.6995 | -3.2986 | -0.4977 | -4.4658 |
| Ta8 | z | -3.3329 | -7.9902 | -3.3003 | -0.4403 | -2.4228 | 2.7622 |
| Ta9 | x | 11.5257 | -7.7948 | -0.8059 | 1.0854 | -3.6123 | 3.9583 |
| Ta9 | y | -5.9234 | -11.6775 | -4.3880 | 4.3462 | 2.2445 | 2.1526 |
| Ta9 | z | 1.9182 | 4.1441 | -2.0475 | -1.2976 | 6.0041 | 1.2133 |
| Ta10 | x | -2.7468 | -1.6965 | -3.3546 | 2.2134 | 6.8679 | 5.8936 |
| Ta10 | y | -3.0513 | 12.1899 | -2.0455 | 5.9991 | 4.9324 | 2.0671 |
| Ta10 | z | 1.5039 | -0.9193 | 5.6228 | 6.5000 | -5.7319 | 0.7564 |
| Ta11 | x | -3.2320 | -2.6557 | -1.4698 | 0.7795 | -4.6143 | -4.5704 |
| Ta11 | y | -0.4657 | -4.6979 | -2.4397 | -2.4770 | -6.1637 | -3.4908 |
| Ta11 | z | 4.6771 | 2.8046 | -1.6565 | -2.3358 | 0.5505 | -0.3814 |
| Ta12 | x | -11.5257 | 7.7948 | 0.8059 | -1.0854 | 3.6123 | -3.9583 |
| Ta12 | y | 5.9234 | 11.6775 | 4.3880 | -4.3462 | -2.2445 | -2.1526 |
| Ta12 | z | -1.9182 | -4.1441 | 2.0475 | 1.2976 | -6.0041 | -1.2133 |
| Au1 | x | 0.0633 | -1.2798 | 1.9321 | -0.8042 | 1.0309 | 0.3900 |
| Au1 | y | 1.5770 | -1.4975 | 1.5704 | -1.4327 | -1.8803 | -2.1175 |
| Au1 | z | 2.7963 | 0.9782 | -1.1455 | 0.2153 | 1.9399 | 0.5383 |
| Au2 | x | -0.0633 | 1.2798 | -1.9321 | 0.8042 | -1.0309 | -0.3900 |
| Au2 | y | -1.5770 | 1.4975 | -1.5704 | 1.4327 | 1.8803 | 2.1175 |
| Au2 | z | -2.7963 | -0.9782 | 1.1455 | -0.2153 | -1.9399 | -0.5383 |
| Au3 | x | -0.3018 | -0.7454 | 0.6130 | 0.2411 | 0.3547 | -0.6639 |
| Au3 | y | -3.8146 | -0.5766 | -0.7952 | 1.3884 | 0.7288 | -1.9391 |
| Au3 | z | 2.3655 | 1.8711 | -3.4329 | 1.2695 | -0.6518 | 0.5079 |
| Au4 | x | 0.3018 | 0.7454 | -0.6130 | -0.2411 | -0.3547 | 0.6639 |
| Au4 | y | 3.8146 | 0.5766 | 0.7952 | -1.3884 | -0.7288 | 1.9391 |
| Au4 | z | -2.3655 | -1.8711 | 3.4329 | -1.2695 | 0.6518 | -0.5079 |

Summing over the atoms with a mode's eigenvector, over the roots of the masses, gives its Raman tensor, in Å²/√amu. A degenerate mode has one for each partner.

| cm⁻¹ | Symmetry | xx | yy | zz | yz | xz | xy |
| --- | --- | --- | --- | --- | --- | --- | --- |
| 41.6 | Ag | 0.104 | 0.066 | -0.073 | 0.039 | -0.181 | -0.076 |
| 43.5 | Ag | 0.058 | -0.057 | 0.226 | -0.125 | 0.191 | 0.138 |
| 47.9 | Ag | 0.100 | -0.056 | -0.041 | 0.076 | -0.171 | -0.219 |
| 50.8 | Ag | -0.208 | 0.248 | -0.263 | 0.000 | -0.272 | -0.103 |
| 60.8 | Ag | -0.085 | 0.108 | 0.122 | 0.033 | -0.101 | -0.235 |
| 63.3 | Ag | -0.003 | -0.204 | 0.088 | -0.058 | -0.229 | -0.167 |
| 70.8 | Ag | -0.058 | 0.097 | -0.083 | -0.114 | -0.106 | 0.131 |
| 72.9 | Ag | 0.088 | -0.121 | -0.018 | 0.128 | -0.064 | 0.054 |
| 76.1 | Ag | 0.165 | 0.215 | 0.278 | -0.048 | -0.193 | -0.047 |
| 81.3 | Ag | -0.013 | 0.000 | -0.105 | 0.119 | 0.264 | 0.027 |
| 84.0 | Ag | -0.129 | -0.013 | 0.273 | -0.148 | -0.133 | 0.279 |
| 84.9 | Ag | 0.165 | -0.234 | 0.134 | 0.069 | -0.032 | 0.021 |
| 92.1 | Ag | -0.038 | 0.048 | 0.043 | 0.108 | -0.284 | -0.098 |
| 96.0 | Ag | 0.241 | -0.022 | -0.218 | -0.016 | -0.189 | -0.078 |
| 98.3 | Ag | 0.009 | -0.165 | 0.185 | 0.260 | -0.018 | -0.105 |
| 100.6 | Ag | -0.062 | -0.182 | -0.031 | -0.128 | 0.180 | -0.044 |
| 104.3 | Ag | 0.163 | 0.125 | 0.300 | 0.163 | 0.000 | 0.064 |
| 107.4 | Ag | -0.210 | -0.113 | -0.049 | 0.029 | 0.031 | 0.001 |
| 110.7 | Ag | -0.025 | 0.114 | -0.370 | 0.152 | -0.267 | -0.100 |
| 114.1 | Ag | 0.100 | -0.009 | -0.283 | -0.093 | 0.083 | 0.012 |
| 118.8 | Ag | 0.416 | -0.711 | -0.241 | -0.294 | -0.078 | 0.106 |
| 123.8 | Ag | 0.311 | -0.547 | -0.324 | -0.082 | 0.007 | -0.004 |
| 125.3 | Ag | 0.073 | 0.044 | 0.493 | -0.040 | -0.016 | -0.122 |
| 132.1 | Ag | 0.126 | -0.110 | 0.044 | 0.041 | 0.172 | -0.234 |
| 139.7 | Ag | -0.129 | -0.665 | 0.309 | -0.199 | 0.028 | -0.365 |
| 142.0 | Ag | 0.058 | -0.397 | 0.271 | -0.113 | -0.303 | -0.016 |
| 148.0 | Ag | 0.102 | 0.452 | -0.310 | 0.188 | 0.203 | 0.083 |
| 154.1 | Ag | -0.133 | -0.429 | 0.021 | -0.033 | 0.053 | -0.415 |
| 159.4 | Ag | 0.001 | -0.344 | 0.458 | -0.110 | -0.153 | -0.334 |
| 164.4 | Ag | -0.376 | -0.075 | -0.560 | -0.170 | -0.293 | -0.435 |
| 169.7 | Ag | -0.566 | 0.534 | -0.442 | -0.186 | 0.618 | -0.002 |
| 174.1 | Ag | 0.344 | 0.064 | -0.359 | 0.190 | 0.225 | 0.200 |
| 178.7 | Ag | 0.558 | -0.333 | -0.136 | 0.489 | 0.531 | 0.391 |
| 188.4 | Ag | -1.045 | 0.555 | -0.333 | -0.211 | 0.245 | 0.271 |
| 194.9 | Ag | -0.264 | 0.755 | -0.364 | 0.138 | 0.031 | 0.417 |
| 201.2 | Ag | 1.006 | 0.571 | 0.164 | 0.251 | 0.405 | -0.472 |
| 202.5 | Ag | -0.232 | -0.206 | 0.990 | -0.919 | 0.030 | 0.167 |
| 211.2 | Ag | -0.559 | 0.193 | 0.001 | -0.084 | -0.110 | 0.053 |
| 219.3 | Ag | 0.343 | -0.683 | 0.293 | -0.339 | -0.533 | 0.398 |
| 224.8 | Ag | -0.365 | 0.490 | 0.291 | -0.026 | 0.486 | 0.136 |
| 229.0 | Ag | 0.357 | 0.096 | -0.681 | 0.200 | 0.266 | 0.260 |
| 231.3 | Ag | 0.044 | 0.269 | 0.055 | 0.508 | -0.100 | 0.423 |
| 237.3 | Ag | -0.329 | -0.241 | 0.119 | -0.085 | -0.141 | 0.132 |
| 246.7 | Ag | 0.635 | 0.279 | 0.083 | -0.166 | -0.097 | 0.241 |
| 252.2 | Ag | 0.473 | -0.149 | 0.149 | 0.664 | -0.278 | -0.103 |
| 265.7 | Ag | -0.550 | 0.046 | -0.293 | -0.296 | -0.326 | -0.045 |
| 267.9 | Ag | 0.126 | -0.072 | -0.249 | 0.300 | -1.228 | -0.823 |
| 270.8 | Ag | 0.572 | 0.244 | 0.194 | -0.182 | -0.964 | -0.267 |
| 288.2 | Ag | 0.360 | -0.459 | 0.085 | 0.184 | 0.042 | -0.179 |
| 293.2 | Ag | -0.022 | -0.333 | -0.272 | 0.003 | 0.287 | -0.374 |
| 299.9 | Ag | -0.286 | 0.320 | 0.241 | 0.374 | 0.649 | -0.082 |
| 304.3 | Ag | -0.155 | 0.046 | -0.286 | -0.229 | -0.328 | -0.467 |
| 313.0 | Ag | -0.525 | 0.786 | -0.557 | -1.074 | 0.145 | -0.712 |
| 323.8 | Ag | -0.034 | 0.819 | -0.473 | -0.112 | 0.549 | 0.444 |
| 326.1 | Ag | 0.220 | -0.263 | 0.569 | 0.429 | 0.083 | 0.396 |
| 346.0 | Ag | -0.033 | 0.046 | -0.250 | 0.229 | 1.215 | 0.456 |
| 353.3 | Ag | -0.359 | -0.039 | 0.131 | 0.016 | 0.317 | -0.552 |
| 362.2 | Ag | -1.022 | 0.450 | -0.297 | -0.380 | 0.038 | -0.051 |
| 371.8 | Ag | 0.269 | -0.047 | 1.026 | 0.660 | -0.255 | 0.052 |
| 380.1 | Ag | 0.362 | -0.578 | -0.371 | 0.231 | -0.120 | 0.394 |
| 402.1 | Ag | 0.515 | -0.139 | 0.071 | 0.124 | -0.268 | -0.594 |
| 418.1 | Ag | -1.489 | -0.309 | -0.168 | -0.118 | -0.763 | 0.188 |
| 418.5 | Ag | 0.526 | -0.710 | -0.312 | 0.170 | -0.340 | -0.509 |
| 442.3 | Ag | -0.363 | 1.090 | -0.289 | 0.701 | -0.068 | -0.079 |
| 453.1 | Ag | 0.387 | 0.749 | 0.232 | -0.378 | 0.309 | -0.604 |
| 461.2 | Ag | 0.222 | -0.652 | 0.104 | 0.357 | -0.037 | 0.428 |
| 479.4 | Ag | 1.700 | -1.615 | -0.055 | -1.147 | -0.775 | 0.878 |
| 480.0 | Ag | 0.803 | 1.390 | -1.360 | 0.254 | -0.524 | 0.426 |
| 489.7 | Ag | -0.749 | -0.909 | 0.986 | -0.496 | 0.209 | -0.100 |
| 496.5 | Ag | -0.278 | 1.462 | 0.850 | -0.344 | 0.569 | -0.143 |
| 527.9 | Ag | -0.518 | 2.599 | 2.315 | 0.302 | -0.583 | 0.820 |
| 537.6 | Ag | -0.392 | -1.155 | 1.704 | -0.806 | 0.373 | 0.273 |
| 551.5 | Ag | 0.987 | -0.317 | -0.420 | -0.214 | 0.432 | -0.286 |
| 581.6 | Ag | -0.269 | 1.734 | -1.187 | 0.940 | -0.435 | -0.189 |
| 586.4 | Ag | -0.154 | 0.211 | -0.150 | 0.832 | 0.007 | 0.305 |
| 598.8 | Ag | -2.254 | -1.928 | -2.630 | -0.039 | 0.587 | -1.053 |
| 602.1 | Ag | 0.320 | 0.436 | 0.475 | 0.898 | -0.351 | 0.446 |
| 611.0 | Ag | -0.611 | 0.180 | -0.786 | -0.117 | -0.540 | 0.215 |
| 620.7 | Ag | -0.359 | -0.323 | -0.268 | -0.040 | 0.254 | 0.337 |
| 644.3 | Ag | 0.205 | -1.106 | 0.522 | -0.359 | -1.405 | -0.922 |
| 663.7 | Ag | 0.656 | 1.576 | 0.050 | -0.240 | 0.509 | 1.395 |
| 698.9 | Ag | -0.421 | 0.426 | -0.702 | 1.489 | 3.063 | 0.399 |
| 714.4 | Ag | 0.339 | 0.295 | 0.896 | -0.569 | 0.415 | 0.273 |
| 755.9 | Ag | 1.252 | 2.796 | 0.417 | 0.358 | 0.416 | 1.139 |
| 821.5 | Ag | -3.639 | -5.042 | -2.794 | 0.512 | 0.463 | -0.201 |
| 855.8 | Ag | -4.783 | -3.657 | -4.938 | 1.784 | 0.094 | -0.249 |
| 859.4 | Ag | -3.493 | -6.246 | -4.382 | -0.557 | -0.123 | 1.570 |
| 872.2 | Ag | 2.068 | 1.218 | -0.449 | -0.638 | -1.780 | 1.538 |
| 927.1 | Ag | -0.507 | -1.312 | -2.317 | -0.831 | 0.571 | -0.651 |
| 951.4 | Ag | -0.803 | -0.183 | -2.599 | -0.054 | 0.683 | -0.449 |

#### The lines of a powder

A powder sees only a tensor's mean a and its anisotropy γ, summed in squares over any partners. The activity, here for each primitive cell, is 45a² + 7γ², and the depolarisation ratio is 3γ²/(45a² + 4γ²), which is 0.75 unless the mode keeps the whole symmetry. For the strongest line, at 859 cm⁻¹ (Ag), a² = 22.1563 and γ² = 14.2899 Å⁴/amu, so 45a² + 7γ² = 1097.06. A line's area is the activity times (ν₀ − ν)⁴ (n + 1)/ν, where ν₀ is the laser's 18,797 cm⁻¹ and n is the mode's occupation, here 0.016 at 300 K. As the share of the light that is sent straight back, this line's is 84.1 × 10⁻⁹ per cm and steradian.

| cm⁻¹ | Symmetry | a² | γ² | Activity (Å⁴/amu) | Depolarisation | Area (strongest = 100) | Kinetic energy and motion |
| --- | --- | --- | --- | --- | --- | --- | --- |
| 41.6 | Ag | 0.0010 | 0.146 | 1.07 | 0.69 | 13.1 | Rb 68%, Ta 18% |
| 43.5 | Ag | 0.0057 | 0.274 | 2.17 | 0.61 | 24.4 | Au 30%, Rb 28%, Ta 27% |
| 47.9 | Ag | 0 | 0.271 | 1.90 | 0.75 | 17.8 | Ta 48%, Rb 28%, O 18% |
| 50.8 | Ag | 0.0055 | 0.490 | 3.68 | 0.67 | 30.8 | Rb 51%, Ta 30% |
| 60.8 | Ag | 0.0023 | 0.240 | 1.79 | 0.68 | 10.7 | Ta 45%, Rb 37% |
| 63.3 | Ag | 0.0016 | 0.317 | 2.29 | 0.71 | 12.6 | Au 37%, Ta 36% |
| 70.8 | Ag | 0.0002 | 0.153 | 1.08 | 0.74 | 4.8 | Au 34%, Ta 30%, Rb 24% |
| 72.9 | Ag | 0.0003 | 0.103 | 0.736 | 0.73 | 3.1 | Au 49%, Ta 31% |
| 76.1 | Ag | 0.0481 | 0.135 | 3.11 | 0.15 | 12.2 | Ta 57%, Au 17% |
| 81.3 | Ag | 0.0015 | 0.264 | 1.92 | 0.70 | 6.7 | Au 71% |
| 84.0 | Ag | 0.0019 | 0.480 | 3.45 | 0.72 | 11.3 | Rb 51%, Au 19%, Ta 19% |
| 84.9 | Ag | 0.0005 | 0.166 | 1.18 | 0.73 | 3.8 | Ta 38%, Rb 28%, Au 22% |
| 92.1 | Ag | 0.0003 | 0.313 | 2.20 | 0.74 | 6.1 | Ta 38%, Au 29%, K 19% |
| 96.0 | Ag | 0 | 0.285 | 1.99 | 0.75 | 5.1 | Rb 48%, Ta 27%, O 15% |
| 98.3 | Ag | 0.0001 | 0.330 | 2.31 | 0.75 | 5.7 | K 33%, Au 22%, Ta 20% |
| 100.6 | Ag | 0.0084 | 0.171 | 1.58 | 0.48 | 3.7 | K 34%, Au 23%, Ta 21% |
| 104.3 | Ag | 0.0384 | 0.118 | 2.55 | 0.16 | 5.6 | Ta 40%, K 29%, Au 17% |
| 107.4 | Ag | 0.0153 | 0.0251 | 0.866 | 0.10 | 1.8 | Au 62% |
| 110.7 | Ag | 0.0088 | 0.501 | 3.90 | 0.63 | 7.8 | K 44%, Ta 29% |
| 114.1 | Ag | 0.0041 | 0.164 | 1.33 | 0.59 | 2.5 | K 35%, Ta 25%, Rb 20% |
| 118.8 | Ag | 0.0319 | 1.27 | 10.3 | 0.59 | 18.2 | Ta 60%, O 18% |
| 123.8 | Ag | 0.0347 | 0.615 | 5.87 | 0.46 | 9.6 | K 31%, Ta 31%, O 17% |
| 125.3 | Ag | 0.0414 | 0.239 | 3.54 | 0.25 | 5.7 | Ta 27%, O 26%, Au 17% |
| 132.1 | Ag | 0.0004 | 0.301 | 2.12 | 0.74 | 3.1 | Ta 54%, O 30% |
| 139.7 | Ag | 0.0261 | 1.24 | 9.82 | 0.61 | 13.0 | O 36%, Rb 25%, Ta 23% |
| 142.0 | Ag | 0.0005 | 0.664 | 4.67 | 0.74 | 6.0 | O 49%, K 25% |
| 148.0 | Ag | 0.0066 | 0.687 | 5.11 | 0.68 | 6.1 | Ta 45%, O 39% |
| 154.1 | Ag | 0.0325 | 0.685 | 6.26 | 0.49 | 7.0 | Ta 44%, K 36%, O 16% |
| 159.4 | Ag | 0.0015 | 0.926 | 6.55 | 0.74 | 6.9 | O 54%, K 26%, Ta 16% |
| 164.4 | Ag | 0.113 | 1.09 | 12.8 | 0.35 | 12.8 | Ta 48%, O 22%, K 18% |
| 169.7 | Ag | 0.0250 | 2.34 | 17.5 | 0.67 | 16.6 | Ta 42%, O 25%, K 22% |
| 174.1 | Ag | 0.0003 | 0.756 | 5.30 | 0.75 | 4.8 | Ta 37%, K 35%, O 20% |
| 178.7 | Ag | 0.0009 | 2.68 | 18.8 | 0.75 | 16.3 | Ta 46%, O 36% |
| 188.4 | Ag | 0.0753 | 2.46 | 20.6 | 0.56 | 16.4 | O 44%, Ta 41% |
| 194.9 | Ag | 0.0018 | 1.73 | 12.2 | 0.74 | 9.2 | O 36%, Ta 32%, K 30% |
| 201.2 | Ag | 0.337 | 1.88 | 28.3 | 0.25 | 20.3 | O 48%, Ta 38% |
| 202.5 | Ag | 0.0339 | 4.08 | 30.1 | 0.69 | 21.3 | O 40%, Ta 36%, K 21% |
| 211.2 | Ag | 0.0148 | 0.524 | 4.34 | 0.57 | 2.9 | O 58%, Ta 36% |
| 219.3 | Ag | 0.0002 | 2.68 | 18.7 | 0.75 | 11.6 | O 77%, Ta 17% |
| 224.8 | Ag | 0.0193 | 1.37 | 10.4 | 0.65 | 6.2 | O 61%, Ta 36% |
| 229.0 | Ag | 0.0057 | 1.41 | 10.1 | 0.72 | 5.9 | Ta 53%, O 44% |
| 231.3 | Ag | 0.0151 | 1.39 | 10.4 | 0.67 | 5.9 | Ta 52%, O 47% |
| 237.3 | Ag | 0.0226 | 0.302 | 3.13 | 0.41 | 1.7 | O 58%, Ta 38% |
| 246.7 | Ag | 0.110 | 0.520 | 8.61 | 0.22 | 4.4 | O 71%, Ta 26% |
| 252.2 | Ag | 0.0249 | 1.87 | 14.2 | 0.65 | 7.1 | O 66%, Ta 31% |
| 265.7 | Ag | 0.0704 | 0.857 | 9.17 | 0.39 | 4.2 | O 65%, Ta 32% |
| 267.9 | Ag | 0.0042 | 6.93 | 48.7 | 0.74 | 22.0 | O 77%, Ta 21% |
| 270.8 | Ag | 0.113 | 3.23 | 27.7 | 0.54 | 12.3 | O 83%, Ta 16% |
| 288.2 | Ag | 0 | 0.724 | 5.07 | 0.75 | 2.1 | O 95% |
| 293.2 | Ag | 0.0436 | 0.749 | 7.20 | 0.45 | 2.8 | O 84% |
| 299.9 | Ag | 0.0084 | 2.03 | 14.6 | 0.72 | 5.6 | O 91% |
| 304.3 | Ag | 0.0173 | 1.22 | 9.31 | 0.65 | 3.5 | O 88% |
| 313.0 | Ag | 0.0097 | 6.81 | 48.1 | 0.74 | 17.2 | O 82%, Ta 17% |
| 323.8 | Ag | 0.0108 | 2.83 | 20.3 | 0.72 | 6.9 | O 88% |
| 326.1 | Ag | 0.0307 | 1.57 | 12.3 | 0.61 | 4.1 | O 90% |
| 346.0 | Ag | 0.0062 | 5.28 | 37.2 | 0.74 | 11.5 | O 80%, Ta 17% |
| 353.3 | Ag | 0.0079 | 1.40 | 10.2 | 0.71 | 3.0 | O 96% |
| 362.2 | Ag | 0.0839 | 2.07 | 18.3 | 0.52 | 5.3 | O 95% |
| 371.8 | Ag | 0.173 | 2.42 | 24.7 | 0.42 | 6.9 | O 95% |
| 380.1 | Ag | 0.0382 | 1.40 | 11.5 | 0.57 | 3.1 | O 92% |
| 402.1 | Ag | 0.0221 | 1.66 | 12.6 | 0.65 | 3.1 | O 95% |
| 418.1 | Ag | 0.429 | 3.48 | 43.7 | 0.31 | 10.2 | O 92% |
| 418.5 | Ag | 0.0274 | 2.41 | 18.1 | 0.66 | 4.2 | O 95% |
| 442.3 | Ag | 0.0213 | 3.52 | 25.6 | 0.70 | 5.6 | O 96%; stretches Ta–O |
| 453.1 | Ag | 0.208 | 2.02 | 23.5 | 0.35 | 4.9 | O 97%; stretches Ta–O |
| 461.2 | Ag | 0.0118 | 1.61 | 11.8 | 0.69 | 2.4 | O 95%; stretches Ta–O |
| 479.4 | Ag | 0.0001 | 16.3 | 114 | 0.75 | 22.2 | O 96%; stretches Ta–O |
| 480.0 | Ag | 0.0772 | 7.86 | 58.5 | 0.68 | 11.3 | O 96%; stretches Ta–O |
| 489.7 | Ag | 0.0502 | 4.21 | 31.8 | 0.66 | 6.0 | O 96%; stretches Ta–O |
| 496.5 | Ag | 0.460 | 3.73 | 46.8 | 0.31 | 8.7 | O 97%; stretches Ta–O |
| 527.9 | Ag | 2.15 | 12.2 | 182 | 0.25 | 31.1 | O 94%; stretches Ta–O |
| 537.6 | Ag | 0.0027 | 9.17 | 64.3 | 0.75 | 10.7 | O 97%; stretches Ta–O |
| 551.5 | Ag | 0.0069 | 2.79 | 19.8 | 0.73 | 3.2 | O 96%; stretches Ta–O |
| 581.6 | Ag | 0.0085 | 10.0 | 70.5 | 0.74 | 10.6 | O 96%; stretches Ta–O |
| 586.4 | Ag | 0.0010 | 2.49 | 17.5 | 0.75 | 2.6 | O 95%; stretches Ta–O |
| 598.8 | Ag | 5.16 | 4.73 | 265 | 0.06 | 38.3 | O 99%; stretches Ta–O |
| 602.1 | Ag | 0.168 | 3.40 | 31.4 | 0.48 | 4.5 | O 96%; stretches Ta–O |
| 611.0 | Ag | 0.165 | 1.85 | 20.3 | 0.37 | 2.9 | O 98%; stretches Ta–O |
| 620.7 | Ag | 0.100 | 0.546 | 8.33 | 0.24 | 1.1 | O 98%; stretches Ta–O |
| 644.3 | Ag | 0.0159 | 11.1 | 78.3 | 0.74 | 10.3 | O 97%; stretches Ta–O |
| 663.7 | Ag | 0.578 | 8.56 | 85.9 | 0.43 | 10.9 | O 97%; stretches Ta–O |
| 698.9 | Ag | 0.0540 | 36.3 | 257 | 0.74 | 30.4 | O 97%; stretches Ta–O |
| 714.4 | Ag | 0.260 | 2.05 | 26.1 | 0.31 | 3.0 | O 96%; stretches Ta–O |
| 755.9 | Ag | 2.22 | 9.17 | 164 | 0.20 | 17.6 | O 95%; stretches Ta–O |
| 821.5 | Ag | 14.6 | 5.42 | 696 | 0.02 | 67.2 | O 94%; stretches Ta–O |
| 855.8 | Ag | 19.9 | 11.2 | 973 | 0.04 | 89.2 | O 95%; stretches Ta–O |
| 859.4 | Ag | 22.2 | 14.3 | 1097 | 0.04 | 100.0 | O 96%; stretches Ta–O |
| 872.2 | Ag | 0.894 | 22.7 | 199 | 0.52 | 17.8 | O 98%; stretches Ta–O |
| 927.1 | Ag | 1.90 | 6.79 | 133 | 0.18 | 11.0 | O 99%; stretches Ta–O |
| 951.4 | Ag | 1.43 | 6.73 | 111 | 0.22 | 8.9 | O 98%; stretches Ta–O |

The Raman tensors are static ones, which hold for a laser well below the crystal's electronic transitions. On its k-mesh, r²SCAN+rVV10 gives a gap of 2.42 eV and a smallest direct gap of 2.46 eV. The r²SCAN run for the field gives a gap of 2.43 eV on its own mesh. HSE06 gives 3.20 eV, on the mesh of its run in a field. The laser's 2.33 eV is 0.09 eV below the smallest calculated gap, where the approach to resonance can already strengthen some lines more than others.

These gaps are only a guide to where absorption starts, since semilocal functionals tend to make gaps too small, a k-mesh can miss the band edges, and excitons are left out. The modes' frequencies and symmetries don't depend on the laser, but the strengths are those of scattering far from resonance, and a spectrum measured with this laser may have different ones.

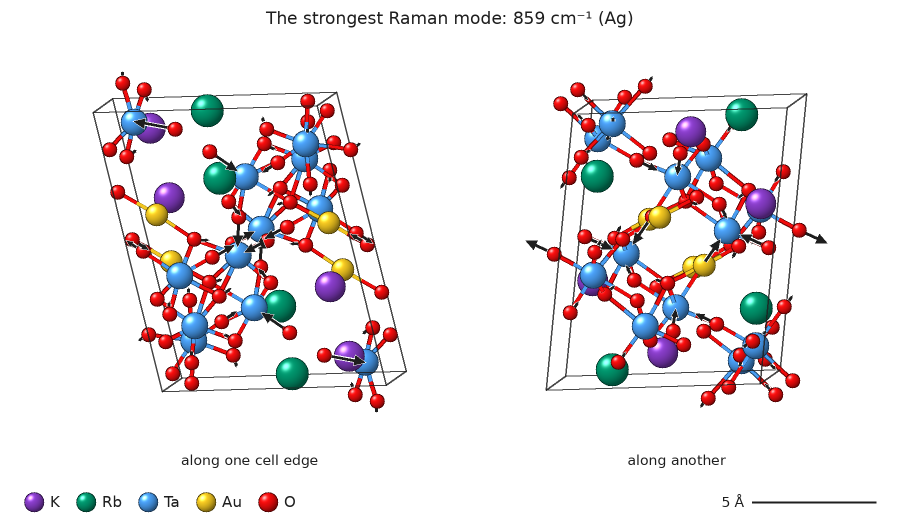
The strongest Raman mode of ordering F1-1 (P-1), at 859 cm⁻¹ (Ag). Its kinetic energy and motion: O 96%; stretches Ta–O. The arrows give the atoms' displacements, much enlarged and seen along two edges of the cell. Those under 15% of the largest are left out.

With each line a Lorentzian of 6 cm⁻¹, an assumed width, the spectrum's peaks are as follows, in % of the tallest.

| cm⁻¹ | Height |
| --- | --- |
| 44 | 31.7 |
| 50 | 34.2 |
| 62 | 18.0 |
| 76 | 15.0 |
| 84 | 16.6 |
| 93 | 10.2 |
| 98 | 11.8 |
| 104 | 10.0 |
| 111 | 11.1 |
| 119 | 17.9 |
| 124 | 15.3 |
| 132 | 7.0 |
| 140 | 14.6 |
| 148 | 9.0 |
| 154 | 9.7 |
| 165 | 15.5 |
| 170 | 17.8 |
| 178 | 16.4 |
| 188 | 16.2 |
| 202 | 30.6 |
| 220 | 11.6 |
| 225 | 9.7 |
| 230 | 10.3 |
| 247 | 5.8 |
| 252 | 7.3 |
| 268 | 22.7 |
| 289 | 3.5 |
| 294 | 4.2 |
| 300 | 6.3 |
| 304 | 5.8 |
| 313 | 13.4 |
| 324 | 8.2 |
| 346 | 9.0 |
| 353 | 4.2 |
| 362 | 5.0 |
| 372 | 5.8 |
| 380 | 3.2 |
| 402 | 2.9 |
| 418 | 10.5 |
| 442 | 4.7 |
| 453 | 4.5 |
| 461 | 3.1 |
| 480 | 24.1 |
| 490 | 7.5 |
| 496 | 7.9 |
| 528 | 22.8 |
| 538 | 9.8 |
| 551 | 3.3 |
| 582 | 9.1 |
| 599 | 28.9 |
| 620 | 1.9 |
| 644 | 7.7 |
| 664 | 8.1 |
| 699 | 21.6 |
| 714 | 3.1 |
| 756 | 12.6 |
| 822 | 48.0 |
| 858 | 100.0 |
| 872 | 18.5 |
| 927 | 8.1 |
| 952 | 6.6 |

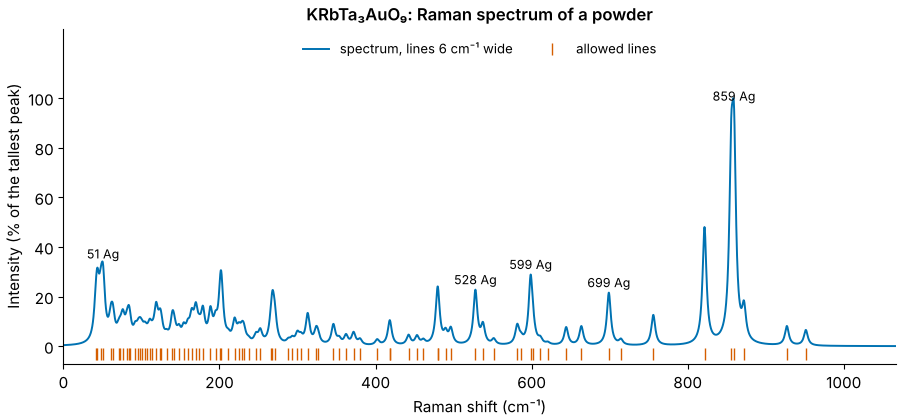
The Stokes Raman spectrum of a powder of ordering F1-1 (P-1), for a laser at 532 nm and 300 K, with resonance left out, with an assumed width of 6 cm⁻¹. The ticks mark every real line that symmetry allows.

#### Error bars

The program's estimate of 0.167 Å² is 1% of the largest slope, 16.3 Å². An area goes as a slope's square, so the strongest lines' areas are within about 3%, and weak lines' less well.

The error bars are numerical, and rounded up. They leave out the functional's own error, which is usually the larger, and all effects of temperature.

### Ordering F1-8 (P1)

#### The Raman tensors

A vibration scatters light if it changes the polarisability. The modes are from r²SCAN+rVV10. Third-order perturbation theory in r²SCAN, in our DFT code, gives how a shift of each atom changes the cell's polarisability. It bounds its own error by the change between its k-meshes and by a sum rule.

It returned these slopes of the polarisability in Å², for a shift of each atom along each axis, and 0.824 Å² as its estimate of any one's error. They were then made to sum to zero over the atoms, and averaged over the symmetry.

| Atom | Shift | xx | yy | zz | yz | xz | xy |
| --- | --- | --- | --- | --- | --- | --- | --- |
| O1 | x | 6.6405 | 2.4316 | 0.8214 | 0.2683 | 1.1179 | 0.4136 |
| O1 | y | 2.1775 | 1.1472 | 1.8003 | -0.0929 | 1.1758 | 1.2796 |
| O1 | z | 1.6001 | -0.0291 | 2.4918 | 0.7356 | -1.5312 | 0.7096 |
| O2 | x | 4.2593 | 3.1315 | 2.5784 | -1.0320 | -1.5684 | -3.0117 |
| O2 | y | -6.7590 | -12.1964 | -6.0975 | -0.3518 | -0.7537 | 3.1756 |
| O2 | z | -4.9506 | -4.8986 | -7.5043 | -1.8210 | 1.4579 | 1.1678 |
| O3 | x | -3.2214 | -3.8910 | -3.5985 | 1.1197 | -3.4417 | 1.8121 |
| O3 | y | 0.4398 | -0.0255 | 0.2986 | -0.9622 | -0.7520 | 1.0964 |
| O3 | z | -2.4875 | -6.8055 | -4.9679 | 2.8878 | -3.3258 | 0.6264 |
| O4 | x | -2.5470 | -2.6029 | -1.8462 | -0.4059 | 1.3547 | -1.5655 |
| O4 | y | -0.4155 | -2.7380 | -2.7948 | -0.5226 | 0.5436 | -1.8084 |
| O4 | z | 1.3661 | 0.7442 | 3.7688 | -0.1070 | 1.0491 | 0.8890 |
| O5 | x | -2.1485 | 2.1078 | 1.2556 | 1.5224 | -1.7217 | -0.8919 |
| O5 | y | 2.7949 | 2.9589 | 2.5302 | -0.6524 | 1.9149 | 1.2558 |
| O5 | z | 0.2943 | -1.0594 | -2.1645 | -0.9985 | -0.6621 | 1.6056 |
| O6 | x | -1.0083 | 1.7598 | -1.2031 | 0.2596 | 0.8453 | 1.0360 |
| O6 | y | 0.4423 | 0.6371 | 4.4487 | 3.1243 | 1.1184 | -0.9288 |
| O6 | z | 1.4907 | 1.8034 | 6.6733 | 1.8206 | -0.0962 | 0.9769 |
| O7 | x | 0.3247 | -0.7951 | 1.2534 | -0.9381 | 0.3224 | -0.7758 |
| O7 | y | -1.4168 | -5.8327 | -2.7657 | 2.2389 | -0.7228 | -1.2950 |
| O7 | z | 1.3653 | 0.7291 | 1.5160 | -1.3728 | 1.2719 | -0.2028 |
| O8 | x | 2.4820 | -3.1547 | 0.5964 | -0.4716 | 0.2622 | 1.7976 |
| O8 | y | -2.8555 | 1.0318 | -1.8934 | 0.5328 | -1.3285 | -1.0193 |
| O8 | z | -2.4170 | -3.0175 | -2.1507 | 0.9091 | 1.0959 | -2.1797 |
| O9 | x | 4.4067 | 1.0037 | 6.2694 | 1.9999 | 4.7148 | -0.6183 |
| O9 | y | 0.2881 | 0.0057 | 0.5727 | 2.5158 | 1.6391 | -0.2218 |
| O9 | z | 1.7085 | 2.0605 | 9.7085 | 1.8577 | 4.6232 | -0.1244 |
| O10 | x | 2.4621 | 3.0274 | 5.0361 | -1.8277 | -4.1466 | 1.3706 |
| O10 | y | 1.3953 | 3.5953 | 5.6556 | -1.8108 | -3.6569 | 1.1499 |
| O10 | z | -0.9601 | -1.8080 | -3.6764 | 1.5354 | 1.5642 | -0.4108 |
| O11 | x | -6.8306 | -2.9356 | -4.3554 | 0.0377 | 0.9765 | 2.6852 |
| O11 | y | 8.0534 | 11.8017 | 8.1462 | 1.5766 | -1.0117 | -2.2598 |
| O11 | z | 1.5097 | 1.4364 | 3.9006 | 3.2287 | -2.2265 | 0.3606 |
| O12 | x | -2.9273 | -0.4210 | 1.0802 | -1.6931 | 0.3775 | 0.1095 |
| O12 | y | -1.3602 | -2.2578 | -1.4194 | 0.5461 | -2.0471 | -1.8745 |
| O12 | z | -1.4948 | -1.6568 | -1.9920 | -0.3209 | 0.5518 | -2.7293 |
| O13 | x | 3.2093 | 0.4960 | -0.7918 | 1.5478 | -0.3461 | -0.0796 |
| O13 | y | 1.3045 | 2.2728 | 1.4165 | -0.6591 | 1.7817 | 1.7187 |
| O13 | z | 1.5007 | 1.6307 | 2.1266 | 0.3359 | -0.4381 | 2.5036 |
| O14 | x | 6.6734 | 2.5024 | 4.1249 | -0.1327 | -1.1613 | -2.5780 |
| O14 | y | -8.3703 | -11.3236 | -8.1658 | -1.1568 | 1.1568 | 2.0642 |
| O14 | z | -1.9370 | -1.3509 | -4.1089 | -2.9767 | 2.2432 | -0.3559 |
| O15 | x | -4.5407 | -1.0539 | -6.2989 | -1.8960 | -4.6663 | 0.7137 |
| O15 | y | -0.1255 | -0.0848 | -0.3970 | -2.4633 | -1.5595 | 0.3084 |
| O15 | z | -1.8226 | -2.0944 | -10.1049 | -1.7691 | -4.4160 | 0.2828 |
| O16 | x | -2.3459 | -2.7796 | -4.8750 | 1.7778 | 3.9969 | -1.3601 |
| O16 | y | -1.3858 | -3.2176 | -5.3727 | 1.7651 | 3.5625 | -1.0138 |
| O16 | z | 0.8822 | 1.5620 | 3.1614 | -1.4727 | -1.3770 | 0.3629 |
| O17 | x | -0.3937 | 0.8860 | -1.0196 | 0.8966 | -0.3224 | 0.8041 |
| O17 | y | 1.5871 | 5.6232 | 2.6790 | -1.8923 | 0.6283 | 1.3165 |
| O17 | z | -1.4677 | -0.7202 | -1.8365 | 1.2679 | -1.1520 | 0.0872 |
| O18 | x | -2.5513 | 3.1133 | -0.4396 | 0.5010 | -0.1937 | -2.0221 |
| O18 | y | 2.7157 | -1.4243 | 1.7659 | -0.4464 | 1.3329 | 0.9911 |
| O18 | z | 2.5916 | 3.5764 | 2.1512 | -0.7371 | -0.8665 | 2.3065 |
| O19 | x | 2.2526 | -2.0477 | -1.3883 | -1.5787 | 1.6640 | 1.0416 |
| O19 | y | -2.7062 | -2.9145 | -2.5706 | 0.8429 | -1.9587 | -1.0079 |
| O19 | z | -0.3671 | 0.9717 | 2.0284 | 0.8654 | 0.6474 | -1.7086 |
| O20 | x | 0.8238 | -1.7763 | 0.9552 | -0.2727 | -0.7561 | -1.0400 |
| O20 | y | -0.4206 | -0.4971 | -4.5865 | -3.1748 | -1.1574 | 0.9188 |
| O20 | z | -1.2431 | -1.3609 | -6.6609 | -1.7455 | 0.1416 | -1.1827 |
| O21 | x | 3.1099 | 3.8112 | 3.6911 | -1.2645 | 3.4139 | -1.9213 |
| O21 | y | -0.2837 | 0.1708 | -0.3654 | 0.9105 | 0.7174 | -1.1112 |
| O21 | z | 2.4629 | 6.8012 | 5.0697 | -2.9916 | 3.2913 | -0.8401 |
| O22 | x | 2.7170 | 2.7362 | 1.7045 | 0.4813 | -1.4476 | 1.7404 |
| O22 | y | 0.0837 | 2.7410 | 2.2957 | 0.5025 | -0.3817 | 2.2078 |
| O22 | z | -1.5801 | -0.8956 | -4.2169 | 0.0828 | -0.7614 | -0.9569 |
| O23 | x | -4.4289 | -3.3628 | -2.8610 | 0.8359 | 1.7619 | 2.9682 |
| O23 | y | 6.1202 | 12.1061 | 5.6499 | 0.9911 | 0.5975 | -3.1338 |
| O23 | z | 5.0594 | 5.4950 | 7.9054 | 2.0095 | -1.6640 | -1.4354 |
| O24 | x | -6.6130 | -2.3788 | -0.4550 | -0.4067 | -1.1803 | -0.4805 |
| O24 | y | -2.2187 | -1.0817 | -1.8778 | 0.2178 | -1.2558 | -1.4609 |
| O24 | z | -1.5442 | -0.0488 | -2.2598 | -0.8049 | 1.6901 | -0.9682 |
| O25 | x | 2.8086 | 1.9500 | 0.7938 | 1.7979 | -0.5621 | -0.2478 |
| O25 | y | 1.8100 | 0.7867 | 1.2718 | -0.1146 | 1.3021 | 0.7356 |
| O25 | z | 0.5944 | 1.2591 | 1.2599 | -0.1986 | -0.4613 | 1.6970 |
| O26 | x | 5.6189 | 0.8906 | 2.0288 | -1.3693 | -0.8705 | -0.9041 |
| O26 | y | -9.0819 | -10.6727 | -4.8496 | -2.6679 | -2.8497 | -3.3484 |
| O26 | z | -6.7055 | -5.2489 | -4.0064 | -1.6408 | 0.1328 | -3.4327 |
| O27 | x | 4.0134 | 2.4291 | -1.2148 | 0.5072 | 1.4893 | 3.2861 |
| O27 | y | -0.1562 | -1.1501 | 0.4892 | -0.2297 | -0.7030 | 1.4683 |
| O27 | z | 4.8395 | 1.9430 | 0.7977 | 1.3890 | 3.4848 | 2.8622 |
| O28 | x | 0.8048 | -6.0717 | 0.2493 | 2.8833 | 2.7768 | -0.2797 |
| O28 | y | 2.6872 | -8.0215 | -0.6429 | 2.2790 | 1.9276 | -0.2715 |
| O28 | z | -0.5163 | 1.7509 | 1.3371 | -2.1801 | 0.5040 | -0.3118 |
| O29 | x | -1.3039 | -0.4930 | 0.0013 | 0.9057 | 1.2937 | 0.8155 |
| O29 | y | 2.0581 | 11.6109 | 0.7515 | -1.5485 | 0.8633 | 1.2121 |
| O29 | z | 0.4411 | 3.7114 | -0.2123 | 0.2075 | -1.6957 | 1.0984 |
| O30 | x | 0.7336 | 1.1816 | 0.7402 | 1.0362 | -0.0237 | 0.3599 |
| O30 | y | 2.0683 | 1.1239 | 3.9663 | 1.6977 | 1.7263 | 1.0591 |
| O30 | z | 1.4414 | 1.3549 | 7.3516 | 1.7086 | -0.2371 | 1.4309 |
| O31 | x | 1.3342 | 0.5768 | 0.0694 | -0.8609 | -1.2899 | -0.9164 |
| O31 | y | -2.1416 | -11.7725 | -0.7390 | 1.6810 | -0.8090 | -1.2135 |
| O31 | z | -0.2734 | -3.5664 | 0.2334 | -0.2241 | 1.7440 | -1.1123 |
| O32 | x | -0.8514 | -1.1411 | -0.9226 | -1.0442 | -0.0266 | -0.3776 |
| O32 | y | -2.0323 | -0.9636 | -3.8550 | -1.6667 | -1.7888 | -1.0662 |
| O32 | z | -1.5699 | -1.2691 | -7.4426 | -1.6345 | 0.2891 | -1.4745 |
| O33 | x | -3.6482 | -2.3919 | 1.3825 | -0.4112 | -1.3083 | -3.2992 |
| O33 | y | 0.0662 | 0.9980 | -0.5091 | 0.3442 | 0.7090 | -1.4849 |
| O33 | z | -4.5761 | -1.8991 | -0.4784 | -1.4465 | -3.2045 | -2.8978 |
| O34 | x | -0.7576 | 6.1626 | -0.2642 | -2.9350 | -2.8292 | 0.3142 |
| O34 | y | -2.5912 | 8.0223 | 0.7255 | -2.3714 | -2.0053 | 0.3050 |
| O34 | z | 0.6156 | -1.7028 | -1.2792 | 2.2357 | -0.4750 | 0.3308 |
| O35 | x | -5.7597 | -0.9153 | -2.0913 | 1.3354 | 0.7965 | 0.9107 |
| O35 | y | 9.2880 | 11.0008 | 4.9381 | 2.8356 | 2.8608 | 3.5341 |
| O35 | z | 6.5921 | 5.3770 | 4.0135 | 1.8096 | -0.1356 | 3.4983 |
| O36 | x | -2.6993 | -1.8581 | -0.6601 | -1.8393 | 0.6442 | 0.2206 |
| O36 | y | -1.8127 | -1.0751 | -1.4676 | 0.1110 | -1.3616 | -0.6926 |
| O36 | z | -0.6563 | -1.3044 | -1.5402 | 0.1460 | 0.4167 | -1.7122 |
| K1 | x | -0.3872 | -0.7014 | 0.8927 | -0.2083 | -0.2893 | -0.4914 |
| K1 | y | 0.7211 | 1.0400 | 1.5239 | -0.0463 | 0.4611 | 0.4705 |
| K1 | z | -0.1056 | 0.5094 | -0.4018 | -0.3707 | 0.5222 | -0.4800 |
| K2 | x | 0.0104 | 0.0792 | -0.0429 | -0.6533 | -0.3162 | -0.6871 |
| K2 | y | 0.1972 | 0.2080 | 0.9209 | 0.0401 | -0.6571 | 0.3499 |
| K2 | z | 0.4633 | 1.1323 | 1.2978 | -0.1634 | 0.4495 | 0.3735 |
| K3 | x | 0.2551 | -0.9627 | 1.0151 | 0.4747 | -0.8962 | 0.5233 |
| K3 | y | 0.8070 | -1.4011 | -0.2211 | 0.0501 | -1.2580 | -0.3295 |
| K3 | z | -1.0808 | 1.0789 | 1.6208 | 0.7722 | 0.0113 | 1.2475 |
| K4 | x | -0.2270 | 0.9539 | -0.9874 | -0.4772 | 0.9500 | -0.4763 |
| K4 | y | -0.8244 | 1.3140 | 0.2125 | -0.0869 | 1.2390 | 0.3309 |
| K4 | z | 1.0571 | -1.1107 | -1.6330 | -0.7749 | 0.0160 | -1.2809 |
| Rb1 | x | -0.1517 | 0.9549 | -0.7834 | -0.6096 | 0.1715 | 0.1842 |
| Rb1 | y | -0.0561 | 0.3609 | -0.8995 | -0.0193 | 0.2668 | 0.4925 |
| Rb1 | z | 0.2870 | -0.4673 | 0.1446 | -0.5272 | -0.3764 | -0.9425 |
| Rb2 | x | 0.1201 | 0.0755 | -0.0571 | 0.9105 | 0.4336 | 0.9127 |
| Rb2 | y | -0.0275 | -0.3243 | -1.0087 | -0.2229 | 0.9001 | -0.2766 |
| Rb2 | z | -0.3261 | -1.6032 | -1.6132 | -0.0158 | -0.4952 | -0.0960 |
| Rb3 | x | 0.0447 | -1.0045 | 0.8440 | 0.5591 | -0.1571 | -0.1407 |
| Rb3 | y | 0.0831 | -0.3573 | 0.8711 | -0.0410 | -0.3120 | -0.5417 |
| Rb3 | z | -0.2527 | 0.3082 | -0.0896 | 0.5778 | 0.4162 | 0.8997 |
| Rb4 | x | 0.5482 | 0.9384 | -1.0211 | 0.3597 | 0.4509 | 0.6455 |
| Rb4 | y | -0.6247 | -1.6241 | -1.7121 | -0.2809 | -0.3501 | -0.3098 |
| Rb4 | z | 0.2186 | -0.5776 | 0.5803 | 0.3914 | -0.6378 | 0.5621 |
| Ta1 | x | -2.7701 | 3.5380 | 0.1304 | 1.5495 | 2.6019 | 0.5942 |
| Ta1 | y | 2.5062 | 5.6674 | 2.7014 | 3.2606 | 0.6423 | -4.6559 |
| Ta1 | z | 3.3035 | 7.9721 | 3.3892 | -0.4573 | -2.5686 | -2.6524 |
| Ta2 | x | 0.0688 | -2.8423 | -0.7015 | 1.0632 | 10.2590 | -2.1047 |
| Ta2 | y | -2.0530 | -1.5684 | 0.1339 | 7.1117 | 3.4165 | -6.0429 |
| Ta2 | z | 1.7338 | -2.7710 | 16.4748 | 0.1213 | 3.2779 | -0.8875 |
| Ta3 | x | -0.1304 | 2.5080 | 0.6158 | -0.9038 | -10.2702 | 1.9818 |
| Ta3 | y | 2.1260 | 1.4985 | 0.1966 | -6.9089 | -3.2320 | 5.7707 |
| Ta3 | z | -1.7246 | 2.6668 | -16.2096 | -0.2360 | -3.6580 | 0.9772 |
| Ta4 | x | 1.3604 | -0.7835 | -4.0727 | -1.0027 | -0.5091 | -1.5716 |
| Ta4 | y | -6.8865 | -8.5477 | -3.8008 | -2.2627 | 1.4145 | 2.7124 |
| Ta4 | z | -0.6871 | -1.5391 | -4.0640 | -3.4079 | -1.0150 | -0.1526 |
| Ta5 | x | -0.9346 | 0.9721 | 4.1442 | 1.0147 | 0.6577 | 1.2078 |
| Ta5 | y | 6.9462 | 7.9521 | 3.6038 | 1.9661 | -1.6433 | -2.5082 |
| Ta5 | z | 1.1482 | 1.9649 | 4.7919 | 3.0524 | 0.8148 | 0.1552 |
| Ta6 | x | -3.6268 | -2.7486 | -1.6796 | -0.8580 | 4.7268 | -4.7611 |
| Ta6 | y | -0.5244 | -4.7033 | -2.4144 | 2.1755 | 6.0407 | -3.4739 |
| Ta6 | z | -4.5208 | -2.3597 | 1.9388 | -2.4944 | -0.0004 | 0.5008 |
| Ta7 | x | -2.7189 | -1.9103 | -3.5218 | -2.0636 | -6.6552 | 6.2994 |
| Ta7 | y | -2.8339 | 12.6809 | -1.9460 | -6.0247 | -5.0073 | 1.9506 |
| Ta7 | z | -1.4968 | 0.7877 | -5.5747 | 6.8189 | -5.7403 | -0.9312 |
| Ta8 | x | 3.3039 | -3.2432 | 0.4249 | -1.4245 | -2.8451 | -0.8018 |
| Ta8 | y | -2.2254 | -5.4384 | -2.1936 | -3.6431 | -0.4531 | 4.3908 |
| Ta8 | z | -3.5908 | -8.3311 | -3.6634 | 0.0883 | 2.8158 | 3.1876 |
| Ta9 | x | -11.7931 | 7.6809 | 0.8946 | 1.1202 | -3.4259 | -4.3204 |
| Ta9 | y | 6.0099 | 11.6961 | 4.2701 | 4.3071 | 2.5106 | -2.1676 |
| Ta9 | z | 1.8630 | 4.2399 | -2.0178 | 1.3260 | -6.1202 | 1.2380 |
| Ta10 | x | 2.7197 | 1.8251 | 3.2505 | 2.1881 | 6.6189 | -5.9648 |
| Ta10 | y | 2.9246 | -12.2252 | 2.1841 | 6.0014 | 4.8778 | -2.1190 |
| Ta10 | z | 1.4264 | -0.7674 | 5.4970 | -6.6657 | 5.7597 | 0.8986 |
| Ta11 | x | 3.0552 | 2.5274 | 1.1326 | 0.8565 | -4.8062 | 4.7639 |
| Ta11 | y | 0.4931 | 4.8707 | 2.7403 | -2.4983 | -6.1125 | 3.3239 |
| Ta11 | z | 4.6074 | 2.7798 | -1.7231 | 2.5641 | -0.8440 | -0.1655 |
| Ta12 | x | 11.3126 | -7.7973 | -0.7743 | -1.1209 | 3.4057 | 4.0591 |
| Ta12 | y | -5.8387 | -11.5335 | -4.1663 | -4.3469 | -2.0674 | 2.1888 |
| Ta12 | z | -1.8542 | -4.4140 | 1.9163 | -1.3760 | 5.9082 | -1.0701 |
| Au1 | x | -0.0361 | 1.1619 | -1.9123 | -0.7453 | 1.0376 | -0.4331 |
| Au1 | y | -1.5744 | 1.4132 | -1.4895 | -1.4361 | -1.8731 | 2.1156 |
| Au1 | z | 2.7939 | 0.7567 | -1.2216 | -0.1837 | -1.8804 | 0.5786 |
| Au2 | x | -0.0219 | -1.2053 | 1.9152 | 0.6925 | -1.0503 | 0.4976 |
| Au2 | y | 1.3727 | -1.4434 | 1.3608 | 1.0128 | 1.7662 | -2.1268 |
| Au2 | z | -2.9377 | -1.4450 | 1.6735 | 0.3952 | 1.8967 | -0.6354 |
| Au3 | x | 0.2770 | 0.6777 | -0.5368 | 0.2412 | 0.2870 | 0.7199 |
| Au3 | y | 3.7044 | 0.6889 | 0.8368 | 1.2992 | 0.7560 | 1.8454 |
| Au3 | z | 2.2558 | 1.5653 | -3.5015 | -1.2639 | 0.6512 | 0.4841 |
| Au4 | x | -0.3764 | -0.8211 | 0.4844 | -0.2967 | -0.3257 | -0.6663 |
| Au4 | y | -3.6686 | -0.6087 | -0.7359 | -1.3352 | -0.7808 | -1.9747 |
| Au4 | z | -2.3672 | -1.8464 | 3.4961 | 1.2386 | -0.6761 | -0.5693 |

Summing over the atoms with a mode's eigenvector, over the roots of the masses, gives its Raman tensor, in Å²/√amu. A degenerate mode has one for each partner.

| cm⁻¹ | Symmetry | xx | yy | zz | yz | xz | xy |
| --- | --- | --- | --- | --- | --- | --- | --- |
| 34.1 | A | -0.047 | 0.013 | -0.021 | -0.004 | -0.047 | 0.004 |
| 38.5 | A | 0.051 | 0.027 | 0.027 | 0.007 | 0.048 | -0.003 |
| 42.6 | A | -0.022 | 0.030 | -0.075 | -0.030 | 0.069 | -0.046 |
| 44.2 | A | -0.028 | 0.072 | -0.240 | -0.131 | 0.268 | -0.200 |
| 48.1 | A | -0.211 | 0.187 | -0.163 | 0.038 | 0.028 | 0.128 |
| 50.8 | A | -0.052 | 0.124 | -0.125 | -0.020 | 0.217 | -0.155 |
| 52.7 | A | -0.080 | 0.150 | -0.092 | -0.026 | 0.200 | -0.151 |
| 59.7 | A | 0.073 | -0.123 | -0.066 | 0.028 | -0.063 | 0.123 |
| 62.5 | A | 0.007 | 0.192 | -0.127 | -0.027 | -0.183 | 0.209 |
| 64.3 | A | 0.065 | -0.042 | -0.036 | 0.012 | 0.004 | 0.110 |
| 68.3 | A | -0.028 | 0.017 | -0.014 | 0.035 | 0.122 | 0.053 |
| 68.4 | A | 0.043 | -0.048 | -0.042 | -0.039 | -0.142 | -0.003 |
| 70.6 | A | 0.019 | -0.072 | -0.047 | -0.122 | -0.065 | -0.048 |
| 72.6 | A | -0.132 | 0.074 | -0.142 | 0.102 | -0.109 | 0.023 |
| 74.6 | A | 0.001 | -0.039 | -0.024 | -0.001 | 0.023 | 0.028 |
| 75.0 | A | -0.116 | -0.127 | -0.265 | 0.023 | -0.135 | 0.062 |
| 77.1 | A | 0.010 | 0.167 | 0.189 | 0.039 | 0.051 | -0.156 |
| 80.5 | A | 0.052 | 0.113 | -0.001 | 0.048 | 0.068 | 0.012 |
| 81.4 | A | -0.014 | 0.081 | -0.061 | -0.075 | -0.219 | 0.054 |
| 83.4 | A | 0.063 | -0.003 | -0.085 | -0.009 | -0.058 | -0.020 |
| 83.7 | A | -0.003 | -0.151 | 0.128 | -0.034 | 0.041 | 0.021 |
| 85.3 | A | 0.079 | -0.081 | -0.162 | -0.192 | -0.170 | -0.293 |
| 87.3 | A | 0.165 | -0.116 | 0.119 | -0.083 | -0.002 | -0.008 |
| 90.4 | A | -0.009 | -0.114 | 0.133 | 0.086 | -0.202 | 0.121 |
| 95.0 | A | -0.117 | -0.071 | 0.251 | -0.050 | 0.120 | 0.038 |
| 96.4 | A | 0.088 | -0.097 | 0.090 | -0.210 | 0.022 | -0.162 |
| 98.6 | A | -0.187 | 0.058 | 0.277 | -0.069 | -0.093 | 0.030 |
| 99.0 | A | 0.063 | -0.134 | 0.070 | 0.018 | -0.249 | -0.012 |
| 99.8 | A | -0.196 | 0.038 | 0.154 | 0.071 | -0.091 | 0.085 |
| 102.6 | A | 0.042 | -0.041 | -0.007 | -0.086 | 0.123 | -0.005 |
| 103.0 | A | -0.085 | -0.040 | -0.199 | 0.221 | -0.063 | -0.075 |
| 106.0 | A | -0.169 | -0.139 | -0.043 | 0.035 | -0.109 | -0.045 |
| 106.8 | A | 0.097 | 0.125 | 0.145 | -0.070 | 0.048 | 0.018 |
| 109.2 | A | 0.046 | -0.025 | 0.260 | 0.161 | -0.175 | 0.071 |
| 112.1 | A | -0.047 | -0.060 | 0.084 | 0.020 | -0.123 | 0.061 |
| 114.1 | A | 0.087 | -0.033 | -0.142 | 0.074 | -0.042 | 0.020 |
| 115.8 | A | 0.146 | -0.254 | -0.448 | 0.126 | 0.019 | 0.092 |
| 120.1 | A | -0.036 | 0.116 | -0.115 | -0.111 | -0.055 | 0.000 |
| 120.4 | A | -0.375 | 0.614 | 0.014 | -0.244 | -0.065 | -0.064 |
| 121.8 | A | 0.304 | -0.380 | -0.100 | 0.065 | 0.007 | 0.003 |
| 125.5 | A | -0.034 | -0.036 | 0.002 | 0.013 | -0.035 | -0.007 |
| 127.6 | A | -0.034 | -0.065 | -0.227 | 0.048 | -0.025 | 0.087 |
| 128.3 | A | -0.077 | 0.171 | 0.281 | -0.034 | -0.128 | -0.192 |
| 130.5 | A | 0.172 | -0.354 | 0.012 | 0.056 | -0.088 | -0.258 |
| 133.9 | A | -0.067 | 0.031 | 0.270 | 0.002 | -0.014 | -0.181 |
| 137.9 | A | -0.055 | -0.108 | 0.236 | 0.043 | 0.036 | -0.121 |
| 140.6 | A | -0.006 | -0.458 | 0.209 | 0.136 | 0.230 | -0.048 |
| 142.3 | A | -0.122 | -0.537 | 0.239 | 0.168 | 0.066 | -0.213 |
| 145.7 | A | -0.054 | -0.556 | 0.220 | 0.152 | 0.125 | -0.111 |
| 146.5 | A | 0.068 | 0.250 | -0.243 | -0.067 | -0.034 | 0.107 |
| 149.0 | A | -0.020 | -0.263 | -0.105 | -0.018 | -0.131 | -0.127 |
| 152.2 | A | 0.086 | 0.211 | 0.336 | 0.034 | 0.267 | 0.189 |
| 156.7 | A | 0.007 | 0.551 | -0.376 | -0.092 | -0.087 | 0.425 |
| 160.0 | A | -0.170 | -0.143 | -0.070 | 0.045 | 0.085 | -0.051 |
| 162.1 | A | 0.115 | -0.029 | 0.085 | -0.008 | 0.023 | -0.020 |
| 164.7 | A | 0.086 | 0.247 | 0.173 | -0.111 | -0.453 | 0.424 |
| 166.0 | A | -0.471 | 0.135 | -0.590 | 0.178 | -0.137 | -0.259 |
| 168.8 | A | -0.352 | 0.334 | -0.412 | 0.104 | -0.396 | -0.007 |
| 170.3 | A | -0.022 | -0.128 | -0.046 | 0.033 | 0.243 | -0.057 |
| 171.2 | A | -0.096 | 0.021 | 0.138 | 0.079 | -0.037 | -0.102 |
| 173.5 | A | -0.275 | -0.065 | 0.312 | 0.177 | 0.171 | -0.123 |
| 175.9 | A | -0.121 | 0.041 | 0.155 | 0.107 | 0.215 | -0.098 |
| 179.3 | A | 0.874 | -0.423 | -0.078 | -0.517 | -0.458 | 0.260 |
| 182.5 | A | -0.350 | -0.138 | -0.188 | -0.045 | -0.002 | 0.019 |
| 185.1 | A | 0.028 | -0.400 | -0.048 | -0.131 | 0.021 | -0.027 |
| 186.4 | A | -0.449 | 0.570 | -0.013 | 0.230 | -0.279 | 0.390 |
| 189.9 | A | 0.813 | -0.301 | 0.040 | -0.336 | 0.307 | -0.304 |
| 197.0 | A | 0.421 | 0.257 | 0.024 | -0.140 | -0.220 | -0.323 |
| 199.9 | A | 0.767 | 0.473 | -0.107 | -0.292 | -0.332 | -0.395 |
| 200.9 | A | -0.167 | -0.234 | 0.528 | 0.429 | 0.066 | 0.025 |
| 201.2 | A | -0.286 | 0.415 | -1.028 | -0.643 | 0.082 | 0.253 |
| 209.7 | A | 0.439 | -0.238 | 0.140 | -0.022 | -0.057 | -0.047 |
| 214.3 | A | 0.134 | 0.045 | 0.025 | -0.056 | -0.086 | 0.011 |
| 217.9 | A | 0.376 | -0.716 | 0.256 | 0.317 | 0.568 | 0.267 |
| 220.1 | A | -0.029 | 0.183 | -0.170 | -0.129 | -0.138 | -0.212 |
| 223.1 | A | 0.077 | -0.013 | -0.129 | -0.066 | 0.076 | -0.155 |
| 224.1 | A | -0.215 | 0.241 | 0.354 | 0.121 | -0.331 | 0.075 |
| 226.0 | A | 0.163 | -0.123 | -0.078 | 0.022 | 0.137 | 0.066 |
| 228.4 | A | 0.292 | 0.069 | -0.716 | -0.154 | -0.246 | 0.232 |
| 230.8 | A | -0.030 | -0.236 | -0.216 | 0.388 | -0.075 | -0.421 |
| 233.0 | A | 0.028 | -0.018 | 0.040 | 0.154 | 0.009 | -0.230 |
| 235.2 | A | -0.095 | -0.092 | 0.062 | 0.064 | 0.016 | -0.030 |
| 236.4 | A | -0.144 | -0.360 | 0.015 | 0.202 | 0.184 | 0.043 |
| 244.9 | A | 0.072 | 0.147 | -0.057 | 0.106 | -0.002 | 0.057 |
| 245.9 | A | -0.639 | -0.195 | -0.111 | -0.163 | -0.184 | -0.131 |
| 250.3 | A | 0.235 | -0.240 | 0.175 | -0.634 | 0.302 | -0.143 |
| 252.1 | A | -0.132 | 0.073 | -0.039 | 0.248 | -0.071 | -0.006 |
| 254.6 | A | 0.098 | -0.049 | 0.108 | -0.015 | 0.000 | -0.012 |
| 260.4 | A | -0.288 | 0.036 | -0.118 | 0.096 | 0.038 | 0.012 |
| 265.1 | A | 0.177 | -0.199 | 0.039 | -0.266 | -0.101 | -0.226 |
| 266.3 | A | 0.428 | 0.135 | 0.193 | 0.163 | 0.305 | 0.002 |
| 268.1 | A | -0.458 | -0.060 | -0.440 | -0.017 | 0.743 | -0.372 |
| 268.9 | A | 0.454 | 0.033 | -0.077 | -0.065 | 1.421 | -0.663 |
| 274.6 | A | 0.237 | -0.008 | -0.007 | -0.162 | 0.112 | -0.118 |
| 281.6 | A | 0.072 | -0.131 | -0.062 | 0.007 | -0.003 | -0.085 |
| 286.8 | A | 0.059 | -0.161 | -0.036 | -0.047 | 0.109 | -0.056 |
| 287.0 | A | 0.280 | -0.288 | 0.071 | -0.166 | -0.093 | -0.157 |
| 293.0 | A | -0.012 | -0.388 | -0.236 | -0.025 | -0.244 | -0.342 |
| 297.8 | A | -0.050 | 0.227 | 0.247 | -0.213 | -0.360 | 0.253 |
| 298.6 | A | -0.205 | 0.158 | 0.204 | -0.248 | -0.448 | -0.044 |
| 301.3 | A | -0.317 | 0.021 | -0.176 | -0.193 | -0.100 | -0.247 |
| 306.5 | A | 0.148 | 0.071 | 0.139 | -0.169 | -0.226 | 0.228 |
| 311.3 | A | 0.481 | -0.755 | 0.519 | -0.958 | 0.044 | 0.700 |
| 315.8 | A | -0.268 | 0.227 | -0.351 | 0.422 | 0.047 | -0.318 |
| 322.4 | A | -0.217 | -0.278 | -0.015 | 0.302 | 0.168 | -0.522 |
| 323.0 | A | -0.058 | 0.748 | -0.437 | 0.225 | -0.401 | 0.248 |
| 325.5 | A | 0.161 | -0.329 | 0.491 | -0.395 | 0.064 | 0.232 |
| 341.1 | A | -0.010 | 0.103 | -0.018 | 0.068 | -0.020 | -0.043 |
| 344.8 | A | 0.030 | 0.119 | -0.215 | -0.175 | -1.123 | 0.573 |
| 350.6 | A | -0.063 | -0.068 | -0.036 | -0.048 | -0.380 | 0.059 |
| 352.0 | A | -0.291 | -0.085 | 0.095 | -0.031 | -0.348 | -0.493 |
| 355.2 | A | -0.080 | 0.022 | 0.139 | -0.032 | -0.103 | -0.222 |
| 362.0 | A | 1.060 | -0.491 | 0.394 | -0.559 | 0.070 | 0.135 |
| 367.3 | A | -0.090 | -0.083 | -0.904 | 0.580 | -0.116 | -0.079 |
| 371.1 | A | 0.184 | -0.015 | 0.008 | 0.025 | 0.034 | -0.098 |
| 379.5 | A | -0.344 | 0.567 | 0.419 | 0.224 | -0.090 | -0.451 |
| 387.0 | A | 0.150 | -0.020 | -0.040 | -0.009 | -0.058 | 0.006 |
| 396.6 | A | -0.240 | 0.073 | 0.032 | 0.032 | 0.023 | -0.026 |
| 400.2 | A | 0.629 | -0.116 | 0.208 | -0.141 | 0.205 | -0.527 |
| 405.2 | A | 0.168 | -0.077 | 0.051 | 0.002 | 0.069 | -0.158 |
| 417.7 | A | -1.412 | -0.272 | -0.090 | 0.138 | 0.754 | 0.194 |
| 419.4 | A | 0.419 | -0.700 | -0.236 | -0.112 | 0.315 | -0.527 |
| 429.8 | A | -0.025 | 0.090 | -0.135 | -0.131 | 0.070 | -0.067 |
| 434.3 | A | -0.009 | 0.109 | -0.060 | -0.024 | -0.101 | 0.077 |
| 440.0 | A | 0.196 | -0.315 | 0.073 | 0.316 | -0.058 | 0.016 |
| 441.8 | A | -0.376 | 0.886 | -0.392 | -0.639 | 0.100 | -0.009 |
| 452.0 | A | -0.366 | -0.789 | -0.157 | -0.209 | 0.299 | 0.527 |
| 457.9 | A | -0.016 | 0.245 | 0.037 | 0.126 | -0.051 | -0.188 |
| 460.3 | A | 0.131 | -0.780 | -0.026 | -0.319 | 0.036 | 0.540 |
| 465.6 | A | 0.024 | 0.067 | 0.028 | 0.200 | 0.077 | -0.045 |
| 476.0 | A | -1.098 | 0.703 | 0.123 | -0.510 | -0.367 | -0.476 |
| 477.3 | A | -1.192 | 1.535 | -0.251 | -0.970 | -0.472 | -0.616 |
| 481.8 | A | 0.819 | 1.150 | -1.421 | -0.182 | 0.523 | 0.516 |
| 485.9 | A | 0.478 | -0.104 | -0.113 | 0.259 | 0.265 | 0.348 |
| 490.2 | A | 0.660 | 1.165 | -0.675 | -0.354 | -0.007 | -0.021 |
| 493.8 | A | 0.310 | -0.819 | -0.864 | -0.395 | 0.443 | 0.009 |
| 496.0 | A | -0.275 | 1.105 | 0.723 | 0.177 | -0.531 | -0.211 |
| 527.6 | A | 0.408 | -2.753 | -1.764 | 0.469 | -0.671 | -0.702 |
| 530.5 | A | 0.151 | -0.499 | -0.397 | 0.032 | -0.078 | -0.156 |
| 535.8 | A | 0.103 | -0.523 | -0.405 | 0.076 | -0.138 | -0.182 |
| 539.6 | A | -0.472 | -0.587 | 2.103 | 0.686 | -0.285 | 0.405 |
| 548.3 | A | 0.046 | 0.113 | -0.251 | -0.063 | 0.041 | -0.036 |
| 555.9 | A | -0.831 | 0.457 | 0.836 | -0.233 | 0.520 | 0.377 |
| 569.9 | A | -0.143 | -0.157 | -0.063 | 0.108 | -0.081 | -0.037 |
| 579.5 | A | 0.158 | -1.750 | 1.265 | 0.877 | -0.371 | 0.188 |
| 580.3 | A | -0.007 | -0.108 | -0.069 | 0.112 | -0.025 | -0.011 |
| 583.5 | A | 0.300 | 0.251 | 0.208 | -0.735 | 0.033 | 0.456 |
| 586.8 | A | -0.091 | -0.051 | 0.003 | 0.101 | -0.046 | -0.057 |
| 594.5 | A | 0.030 | -0.128 | 0.078 | 0.226 | -0.103 | -0.088 |
| 599.0 | A | 0.140 | 0.110 | 0.214 | -0.100 | 0.134 | 0.122 |
| 602.1 | A | 0.404 | 0.534 | 0.517 | -0.841 | 0.510 | 0.447 |
| 603.9 | A | 2.309 | 1.675 | 2.383 | 0.243 | 0.589 | 0.981 |
| 612.1 | A | -0.728 | 0.125 | -0.858 | 0.061 | 0.505 | 0.050 |
| 620.5 | A | -0.423 | -0.178 | -0.449 | 0.142 | -0.312 | 0.411 |
| 632.7 | A | 0.062 | -0.005 | 0.025 | -0.052 | 0.038 | -0.053 |
| 641.9 | A | -0.129 | 0.600 | -0.344 | -0.155 | -0.731 | 0.531 |
| 647.5 | A | -0.136 | 0.890 | -0.442 | -0.338 | -1.043 | 0.712 |
| 660.6 | A | 0.130 | 0.235 | 0.137 | 0.101 | 0.094 | 0.104 |
| 665.8 | A | -0.641 | -1.621 | 0.007 | -0.206 | 0.594 | -1.430 |
| 682.4 | A | -0.055 | 0.077 | -0.127 | -0.131 | -0.237 | 0.038 |
| 693.2 | A | 0.599 | -0.362 | 1.053 | 1.406 | 3.037 | -0.355 |
| 715.8 | A | 0.206 | 0.270 | 0.696 | 0.542 | -0.522 | 0.280 |
| 758.3 | A | 1.390 | 2.889 | 0.517 | -0.341 | -0.348 | 1.162 |
| 767.2 | A | 0.461 | 0.653 | 0.313 | -0.036 | 0.009 | 0.039 |
| 799.6 | A | 0.152 | -0.039 | 0.232 | -0.048 | -0.145 | -0.045 |
| 813.1 | A | -1.783 | -2.631 | -1.432 | -0.145 | -0.180 | -0.032 |
| 828.6 | A | -2.558 | -3.526 | -1.735 | -0.525 | -0.434 | -0.302 |
| 851.7 | A | -2.719 | -2.373 | -3.095 | -0.820 | 0.086 | 0.196 |
| 853.9 | A | 5.126 | 5.380 | 5.400 | 1.222 | 0.090 | -0.292 |
| 859.6 | A | 0.929 | -0.010 | 0.612 | 0.831 | 0.171 | 0.480 |
| 862.3 | A | -1.981 | -4.857 | -2.492 | 0.904 | 0.047 | 1.380 |
| 873.0 | A | 1.825 | 0.740 | -0.693 | 0.638 | 1.699 | 1.542 |
| 885.2 | A | -0.394 | -0.745 | -0.503 | 0.042 | -0.060 | 0.016 |
| 907.5 | A | -0.208 | -0.243 | -0.419 | -0.042 | -0.044 | 0.031 |
| 929.0 | A | 0.537 | 1.226 | 2.415 | -0.807 | 0.680 | 0.683 |
| 944.1 | A | -0.553 | -0.152 | -1.729 | 0.156 | -0.577 | -0.410 |
| 951.6 | A | 0.737 | 0.098 | 1.771 | 0.201 | 0.489 | 0.114 |

#### The lines of a powder

A powder sees only a tensor's mean a and its anisotropy γ, summed in squares over any partners. The activity, here for each primitive cell, is 45a² + 7γ², and the depolarisation ratio is 3γ²/(45a² + 4γ²), which is 0.75 unless the mode keeps the whole symmetry. For the strongest line, at 854 cm⁻¹ (A), a² = 28.1123 and γ² = 4.8295 Å⁴/amu, so 45a² + 7γ² = 1298.86. A line's area is the activity times (ν₀ − ν)⁴ (n + 1)/ν, where ν₀ is the laser's 18,797 cm⁻¹ and n is the mode's occupation, here 0.017 at 300 K. These modes include polar ones. Light that is sent straight back makes a wave along its own path, whose field mixes those modes and moves some of their scattering to other frequencies. So the waves were found for 300 directions, and each one's scattering was shared among the modes that it is made of, with a weight of 1/(1 + (Δ/15 cm⁻¹)⁴) for its distance Δ from each. That usually lowers a polar line's activity, and mixing can raise it. The depolarisation ratios are those of the plain tensors. For this line the activity that is seen becomes 890.81. As the share of the light that is sent straight back, this line's is 68.7 × 10⁻⁹ per cm and steradian.

| cm⁻¹ | Symmetry | a² | γ² | Activity (Å⁴/amu) | Activity seen | Depolarisation | Area (strongest = 100) | Kinetic energy and motion |
| --- | --- | --- | --- | --- | --- | --- | --- | --- |
| 34.1 | A | 0.0003 | 0.0094 | 0.0813 | 0.0958 | 0.53 | 2.1 | Rb 63%, Ta 18% |
| 38.5 | A | 0.0012 | 0.0077 | 0.110 | 0.102 | 0.27 | 1.8 | Rb 65%, Ta 17% |
| 42.6 | A | 0.0005 | 0.0317 | 0.244 | 0.480 | 0.64 | 6.9 | Rb 42%, Ta 27%, Au 19% |
| 44.2 | A | 0.0043 | 0.464 | 3.44 | 3.19 | 0.68 | 42.5 | Au 37%, Ta 36% |
| 48.1 | A | 0.0039 | 0.198 | 1.56 | 1.54 | 0.62 | 17.5 | Rb 44%, Ta 35% |
| 50.8 | A | 0.0003 | 0.264 | 1.86 | 1.91 | 0.74 | 19.5 | Ta 45%, Rb 32% |
| 52.7 | A | 0.0001 | 0.247 | 1.73 | 1.68 | 0.75 | 16.1 | Ta 60% |
| 59.7 | A | 0.0015 | 0.0901 | 0.697 | 0.718 | 0.63 | 5.4 | Rb 49%, Ta 35% |
| 62.5 | A | 0.0006 | 0.310 | 2.19 | 2.21 | 0.74 | 15.3 | Au 34%, Rb 29%, Ta 28% |
| 64.3 | A | 0 | 0.0479 | 0.336 | 0.315 | 0.75 | 2.1 | Rb 63% |
| 68.3 | A | 0.0001 | 0.0586 | 0.413 | 0.553 | 0.74 | 3.2 | Ta 40%, Au 29%, Rb 21% |
| 68.4 | A | 0.0002 | 0.0727 | 0.520 | 0.377 | 0.72 | 2.2 | Ta 38%, Au 24%, Rb 20% |
| 70.6 | A | 0.0011 | 0.0707 | 0.545 | 0.549 | 0.64 | 3.0 | Au 36%, Ta 30%, Rb 22% |
| 72.6 | A | 0.0044 | 0.113 | 0.993 | 1.01 | 0.52 | 5.3 | Au 62%, Ta 20% |
| 74.6 | A | 0.0004 | 0.0051 | 0.0546 | 0.187 | 0.39 | 0.9 | Au 49%, Ta 38% |
| 75.0 | A | 0.0287 | 0.0883 | 1.91 | 1.79 | 0.16 | 8.8 | Au 40%, Ta 38% |
| 77.1 | A | 0.0149 | 0.114 | 1.47 | 1.41 | 0.30 | 6.6 | Ta 31%, K 29%, Au 28% |
| 80.5 | A | 0.0030 | 0.0310 | 0.351 | 0.470 | 0.36 | 2.0 | Ta 32%, Rb 30%, Au 22% |
| 81.4 | A | 0 | 0.186 | 1.30 | 1.24 | 0.75 | 5.3 | Au 74% |
| 83.4 | A | 0.0001 | 0.0281 | 0.200 | 0.338 | 0.73 | 1.4 | Ta 38%, Rb 24%, K 16% |
| 83.7 | A | 0.0001 | 0.0680 | 0.479 | 0.427 | 0.74 | 1.7 | Ta 37%, Rb 26%, Au 24% |
| 85.3 | A | 0.0030 | 0.501 | 3.64 | 3.57 | 0.70 | 13.9 | Rb 56%, Ta 16% |
| 87.3 | A | 0.0031 | 0.0894 | 0.766 | 0.684 | 0.54 | 2.6 | Rb 30%, Ta 28%, K 16% |
| 90.4 | A | 0 | 0.235 | 1.64 | 1.65 | 0.75 | 5.8 | Ta 37%, Au 21%, Rb 18% |
| 95.0 | A | 0.0004 | 0.175 | 1.25 | 1.21 | 0.73 | 3.9 | K 37%, Au 22%, Rb 18% |
| 96.4 | A | 0.0007 | 0.247 | 1.76 | 2.01 | 0.73 | 6.3 | K 29%, Au 25%, Ta 20% |
| 98.6 | A | 0.0024 | 0.204 | 1.54 | 1.55 | 0.66 | 4.6 | Rb 34%, Ta 33% |
| 99.0 | A | 0 | 0.228 | 1.59 | 1.53 | 0.75 | 4.5 | Au 34%, Ta 21%, Rb 20% |
| 99.8 | A | 0 | 0.157 | 1.10 | 1.06 | 0.75 | 3.1 | Au 44%, Rb 21%, Ta 19% |
| 102.6 | A | 0 | 0.0727 | 0.509 | 0.742 | 0.75 | 2.1 | Ta 42%, K 25%, Au 18% |
| 103.0 | A | 0.0117 | 0.195 | 1.89 | 1.54 | 0.45 | 4.2 | Ta 34%, K 26%, Au 16% |
| 106.0 | A | 0.0138 | 0.0587 | 1.03 | 1.18 | 0.21 | 3.1 | Au 44%, Ta 28% |
| 106.8 | A | 0.0150 | 0.0245 | 0.845 | 0.717 | 0.10 | 1.9 | Au 36%, Ta 30%, K 18% |
| 109.2 | A | 0.0088 | 0.251 | 2.15 | 2.21 | 0.54 | 5.5 | K 36%, Ta 25%, Rb 21% |
| 112.1 | A | 0.0001 | 0.0769 | 0.541 | 0.504 | 0.74 | 1.2 | Ta 30%, K 27%, Rb 19% |
| 114.1 | A | 0.0008 | 0.0623 | 0.474 | 1.09 | 0.65 | 2.5 | K 44%, Ta 20%, Rb 17% |
| 115.8 | A | 0.0344 | 0.349 | 3.99 | 3.32 | 0.36 | 7.5 | Ta 44%, O 18% |
| 120.1 | A | 0.0001 | 0.0871 | 0.616 | 1.96 | 0.74 | 4.1 | Au 38%, Ta 33% |
| 120.4 | A | 0.0071 | 0.948 | 6.95 | 5.73 | 0.69 | 12.0 | Ta 47%, O 20% |
| 121.8 | A | 0.0035 | 0.368 | 2.73 | 2.63 | 0.68 | 5.4 | Ta 26%, K 22%, Au 19% |
| 125.5 | A | 0.0005 | 0.0056 | 0.0626 | 0.151 | 0.37 | 0.3 | Rb 41%, Ta 27%, O 16% |
| 127.6 | A | 0.0118 | 0.0639 | 0.980 | 1.30 | 0.24 | 2.5 | K 27%, Ta 27%, O 24% |
| 128.3 | A | 0.0156 | 0.264 | 2.55 | 2.17 | 0.45 | 4.1 | K 38%, Ta 22%, O 21% |
| 130.5 | A | 0.0032 | 0.451 | 3.30 | 3.21 | 0.69 | 5.8 | Ta 47%, O 37% |
| 133.9 | A | 0.0061 | 0.189 | 1.60 | 1.83 | 0.55 | 3.2 | O 34%, Ta 24%, K 20% |
| 137.9 | A | 0.0006 | 0.156 | 1.12 | 0.909 | 0.72 | 1.5 | K 34%, Ta 25%, O 19% |
| 140.6 | A | 0.0072 | 0.569 | 4.31 | 4.42 | 0.66 | 7.1 | O 44%, K 23%, Ta 21% |
| 142.3 | A | 0.0196 | 0.685 | 5.67 | 5.64 | 0.57 | 8.8 | K 37%, O 31%, Ta 17% |
| 145.7 | A | 0.0169 | 0.617 | 5.08 | 5.13 | 0.57 | 7.7 | K 44%, Ta 26%, O 19% |
| 146.5 | A | 0.0006 | 0.238 | 1.69 | 1.60 | 0.73 | 2.4 | O 41%, Ta 32%, K 19% |
| 149.0 | A | 0.0167 | 0.146 | 1.78 | 1.81 | 0.33 | 2.6 | O 35%, Ta 29%, K 19% |
| 152.2 | A | 0.0444 | 0.371 | 4.60 | 4.64 | 0.32 | 6.5 | K 31%, Ta 31%, O 22% |
| 156.7 | A | 0.0037 | 1.24 | 8.85 | 8.79 | 0.73 | 11.7 | O 38%, Ta 31%, K 28% |
| 160.0 | A | 0.0164 | 0.0435 | 1.04 | 1.08 | 0.14 | 1.4 | K 31%, O 26%, Ta 24% |
| 162.1 | A | 0.0033 | 0.0204 | 0.290 | 0.448 | 0.27 | 0.6 | Ta 36%, O 30%, K 21% |
| 164.7 | A | 0.0284 | 1.21 | 9.77 | 9.96 | 0.59 | 12.1 | Ta 31%, K 31%, O 29% |
| 166.0 | A | 0.0953 | 0.806 | 9.93 | 9.64 | 0.32 | 11.6 | Ta 57%, O 19% |
| 168.8 | A | 0.0206 | 1.02 | 8.05 | 7.78 | 0.61 | 9.1 | Ta 45%, K 22%, O 21% |
| 170.3 | A | 0.0043 | 0.199 | 1.58 | 1.69 | 0.60 | 1.9 | Ta 46%, O 32% |
| 171.2 | A | 0.0004 | 0.0950 | 0.685 | 1.19 | 0.71 | 1.4 | Ta 46%, O 30%, K 20% |
| 173.5 | A | 0.0001 | 0.492 | 3.45 | 3.20 | 0.75 | 3.6 | Ta 40%, O 27%, K 26% |
| 175.9 | A | 0.0006 | 0.260 | 1.85 | 2.92 | 0.73 | 3.2 | Ta 44%, O 37% |
| 179.3 | A | 0.0155 | 2.99 | 21.6 | 20.4 | 0.71 | 21.6 | Ta 46%, O 32%, K 16% |
| 182.5 | A | 0.0507 | 0.0441 | 2.59 | 2.60 | 0.05 | 2.7 | O 53%, Ta 28% |
| 185.1 | A | 0.0196 | 0.212 | 2.36 | 3.13 | 0.37 | 3.1 | Ta 52%, O 28% |
| 186.4 | A | 0.0013 | 1.63 | 11.5 | 11.5 | 0.74 | 11.4 | O 37%, Ta 31%, K 27% |
| 189.9 | A | 0.0338 | 1.87 | 14.6 | 13.5 | 0.62 | 12.9 | O 48%, Ta 38% |
| 197.0 | A | 0.0548 | 0.636 | 6.92 | 9.24 | 0.38 | 8.4 | Ta 55%, O 36% |
| 199.9 | A | 0.143 | 1.65 | 18.0 | 15.6 | 0.38 | 13.7 | O 46%, Ta 43% |
| 200.9 | A | 0.0018 | 1.10 | 7.80 | 7.43 | 0.74 | 6.5 | O 49%, Ta 44% |
| 201.2 | A | 0.0899 | 3.01 | 25.1 | 25.4 | 0.56 | 22.1 | O 53%, Ta 40% |
| 209.7 | A | 0.0129 | 0.363 | 3.12 | 3.22 | 0.54 | 2.6 | O 60%, Ta 35% |
| 214.3 | A | 0.0046 | 0.0419 | 0.501 | 2.11 | 0.34 | 1.7 | O 60%, Ta 36% |
| 217.9 | A | 0.0008 | 2.56 | 18.0 | 16.3 | 0.75 | 12.5 | O 75%, Ta 20% |
| 220.1 | A | 0 | 0.336 | 2.35 | 2.17 | 0.75 | 1.6 | O 66%, Ta 32% |
| 223.1 | A | 0.0005 | 0.134 | 0.959 | 2.17 | 0.72 | 1.6 | O 61%, Ta 34% |
| 224.1 | A | 0.0160 | 0.663 | 5.36 | 4.61 | 0.59 | 3.4 | O 61%, Ta 35% |
| 226.0 | A | 0.0002 | 0.142 | 1.00 | 2.15 | 0.74 | 1.6 | O 67%, Ta 31% |
| 228.4 | A | 0.0140 | 1.26 | 9.42 | 8.07 | 0.67 | 5.7 | Ta 57%, O 41% |
| 230.8 | A | 0.0258 | 1.04 | 8.43 | 7.75 | 0.59 | 5.4 | Ta 50%, O 49% |
| 233.0 | A | 0.0003 | 0.233 | 1.65 | 2.06 | 0.74 | 1.4 | O 59%, Ta 38% |
| 235.2 | A | 0.0017 | 0.0402 | 0.360 | 1.15 | 0.50 | 0.8 | O 74%, Ta 22% |
| 236.4 | A | 0.0265 | 0.335 | 3.54 | 2.35 | 0.40 | 1.6 | O 72%, Ta 24% |
| 244.9 | A | 0.0029 | 0.0753 | 0.658 | 2.02 | 0.52 | 1.3 | O 50%, Ta 48% |
| 245.9 | A | 0.0993 | 0.474 | 7.79 | 6.33 | 0.22 | 4.0 | O 67%, Ta 29% |
| 250.3 | A | 0.0032 | 1.74 | 12.3 | 12.7 | 0.73 | 7.8 | O 68%, Ta 28% |
| 252.1 | A | 0.0011 | 0.231 | 1.66 | 1.28 | 0.71 | 0.8 | O 66%, Ta 31% |
| 254.6 | A | 0.0027 | 0.0244 | 0.295 | 1.09 | 0.33 | 0.7 | O 71%, Ta 28% |
| 260.4 | A | 0.0152 | 0.111 | 1.46 | 2.16 | 0.30 | 1.3 | O 66%, Ta 31% |
| 265.1 | A | 0 | 0.505 | 3.53 | 3.64 | 0.75 | 2.0 | O 71%, Ta 27% |
| 266.3 | A | 0.0634 | 0.432 | 5.87 | 5.31 | 0.28 | 3.0 | O 85% |
| 268.1 | A | 0.102 | 2.22 | 20.1 | 22.5 | 0.49 | 12.4 | O 77%, Ta 20% |
| 268.9 | A | 0.0187 | 7.63 | 54.2 | 48.9 | 0.73 | 26.9 | O 74%, Ta 24% |
| 274.6 | A | 0.0055 | 0.218 | 1.77 | 2.03 | 0.58 | 1.1 | O 91% |
| 281.6 | A | 0.0016 | 0.0537 | 0.449 | 0.583 | 0.56 | 0.3 | O 88% |
| 286.8 | A | 0.0021 | 0.0884 | 0.715 | 1.20 | 0.59 | 0.6 | O 90% |
| 287.0 | A | 0.0004 | 0.430 | 3.03 | 2.98 | 0.74 | 1.5 | O 91% |
| 293.0 | A | 0.0450 | 0.640 | 6.50 | 6.39 | 0.42 | 3.1 | O 84% |
| 297.8 | A | 0.0199 | 0.800 | 6.50 | 5.97 | 0.59 | 2.8 | O 91% |
| 298.6 | A | 0.0028 | 0.944 | 6.73 | 7.56 | 0.73 | 3.5 | O 91% |
| 301.3 | A | 0.0248 | 0.410 | 3.99 | 3.79 | 0.45 | 1.8 | O 93% |
| 306.5 | A | 0.0142 | 0.401 | 3.45 | 5.90 | 0.54 | 2.7 | O 91% |
| 311.3 | A | 0.0067 | 5.81 | 40.9 | 34.8 | 0.74 | 15.3 | O 79%, Ta 20% |
| 315.8 | A | 0.0171 | 1.14 | 8.73 | 9.22 | 0.64 | 4.0 | O 90% |
| 322.4 | A | 0.0289 | 1.23 | 9.93 | 12.0 | 0.59 | 5.0 | O 89% |
| 323.0 | A | 0.0071 | 1.92 | 13.8 | 10.9 | 0.72 | 4.5 | O 90% |
| 325.5 | A | 0.0116 | 1.15 | 8.58 | 8.53 | 0.67 | 3.5 | O 91% |
| 341.1 | A | 0.0006 | 0.0344 | 0.269 | 2.68 | 0.62 | 1.0 | O 92% |
| 344.8 | A | 0.0005 | 4.95 | 34.7 | 31.7 | 0.75 | 12.0 | O 79%, Ta 19% |
| 350.6 | A | 0.0031 | 0.451 | 3.30 | 3.84 | 0.70 | 1.4 | O 86% |
| 352.0 | A | 0.0088 | 1.21 | 8.85 | 8.94 | 0.69 | 3.3 | O 96% |
| 355.2 | A | 0.0007 | 0.219 | 1.57 | 1.64 | 0.72 | 0.6 | O 94% |
| 362.0 | A | 0.103 | 2.82 | 24.4 | 23.6 | 0.53 | 8.3 | O 94% |
| 367.3 | A | 0.129 | 1.74 | 18.0 | 16.9 | 0.41 | 5.8 | O 95% |
| 371.1 | A | 0.0035 | 0.0693 | 0.643 | 1.76 | 0.48 | 0.6 | O 94% |
| 379.5 | A | 0.0458 | 1.50 | 12.6 | 11.1 | 0.56 | 3.6 | O 92% |
| 387.0 | A | 0.0009 | 0.0434 | 0.345 | 0.774 | 0.61 | 0.2 | O 91% |
| 396.6 | A | 0.0020 | 0.0932 | 0.743 | 0.714 | 0.60 | 0.2 | O 91% |
| 400.2 | A | 0.0576 | 1.44 | 12.7 | 12.7 | 0.52 | 3.9 | O 95% |
| 405.2 | A | 0.0023 | 0.134 | 1.04 | 0.878 | 0.63 | 0.3 | O 88% |
| 417.7 | A | 0.350 | 3.42 | 39.7 | 39.7 | 0.35 | 11.4 | O 91% |
| 419.4 | A | 0.0297 | 2.12 | 16.2 | 15.9 | 0.65 | 4.6 | O 96%; stretches Ta–O |
| 429.8 | A | 0.0005 | 0.118 | 0.848 | 0.792 | 0.71 | 0.2 | O 96%; stretches Ta–O |
| 434.3 | A | 0.0002 | 0.0731 | 0.519 | 0.808 | 0.73 | 0.2 | O 98%; stretches Ta–O |
| 440.0 | A | 0.0002 | 0.523 | 3.67 | 4.89 | 0.75 | 1.3 | O 94%; stretches Ta–O |
| 441.8 | A | 0.0016 | 2.87 | 20.2 | 18.8 | 0.75 | 5.0 | O 96%; stretches Ta–O |
| 452.0 | A | 0.192 | 1.54 | 19.4 | 18.5 | 0.31 | 4.8 | O 97%; stretches Ta–O |
| 457.9 | A | 0.0079 | 0.219 | 1.89 | 3.92 | 0.53 | 1.0 | O 98%; stretches Ta–O |
| 460.3 | A | 0.0506 | 1.90 | 15.5 | 12.6 | 0.58 | 3.2 | O 95%; stretches Ta–O |
| 465.6 | A | 0.0016 | 0.146 | 1.09 | 2.12 | 0.67 | 0.5 | O 95%; stretches Ta–O |
| 476.0 | A | 0.0082 | 4.40 | 31.2 | 39.3 | 0.73 | 9.4 | O 94%; stretches Ta–O |
| 477.3 | A | 0.0010 | 10.4 | 72.7 | 63.9 | 0.75 | 15.3 | O 96%; stretches Ta–O |
| 481.8 | A | 0.0334 | 7.59 | 54.6 | 48.7 | 0.71 | 11.5 | O 96%; stretches Ta–O |
| 485.9 | A | 0.0076 | 1.12 | 8.18 | 14.5 | 0.70 | 3.4 | O 95%; stretches Ta–O |
| 490.2 | A | 0.147 | 3.09 | 28.2 | 22.6 | 0.49 | 5.2 | O 96%; stretches Ta–O |
| 493.8 | A | 0.209 | 2.39 | 26.1 | 24.4 | 0.38 | 5.6 | O 96%; stretches Ta–O |
| 496.0 | A | 0.268 | 2.60 | 30.2 | 31.9 | 0.35 | 7.2 | O 95%; stretches Ta–O |
| 527.6 | A | 1.88 | 11.3 | 164 | 163 | 0.26 | 33.9 | O 95%; stretches Ta–O |
| 530.5 | A | 0.0617 | 0.462 | 6.01 | 8.59 | 0.30 | 1.8 | O 96%; stretches Ta–O |
| 535.8 | A | 0.0756 | 0.505 | 6.94 | 6.43 | 0.28 | 1.3 | O 97%; stretches Ta–O |
| 539.6 | A | 0.121 | 9.09 | 69.0 | 64.7 | 0.65 | 13.1 | O 97%; stretches Ta–O |
| 548.3 | A | 0.0010 | 0.134 | 0.978 | 3.52 | 0.69 | 0.7 | O 93%; stretches Ta–O |
| 555.9 | A | 0.0238 | 3.69 | 26.9 | 25.1 | 0.70 | 4.9 | O 97%; stretches Ta–O |
| 569.9 | A | 0.0146 | 0.0667 | 1.13 | 1.17 | 0.22 | 0.2 | O 97%; stretches Ta–O |
| 579.5 | A | 0.0119 | 9.80 | 69.2 | 69.0 | 0.74 | 12.7 | O 96%; stretches Ta–O |
| 580.3 | A | 0.0038 | 0.0474 | 0.501 | 1.73 | 0.40 | 0.3 | O 96%; stretches Ta–O |
| 583.5 | A | 0.0641 | 2.25 | 18.6 | 16.7 | 0.57 | 3.1 | O 95%; stretches Ta–O |
| 586.8 | A | 0.0021 | 0.0530 | 0.467 | 1.69 | 0.52 | 0.3 | O 97%; stretches Ta–O |
| 594.5 | A | 0 | 0.242 | 1.70 | 2.63 | 0.75 | 0.5 | O 97%; stretches Ta–O |
| 599.0 | A | 0.0238 | 0.137 | 2.03 | 3.60 | 0.25 | 0.6 | O 97%; stretches Ta–O |
| 602.1 | A | 0.236 | 3.52 | 35.2 | 35.9 | 0.43 | 6.3 | O 96%; stretches Ta–O |
| 603.9 | A | 4.50 | 4.56 | 235 | 229 | 0.06 | 40.0 | O 98%; stretches Ta–O |
| 612.1 | A | 0.237 | 1.64 | 22.2 | 19.0 | 0.29 | 3.3 | O 97%; stretches Ta–O |
| 620.5 | A | 0.122 | 0.926 | 12.0 | 11.0 | 0.30 | 1.9 | O 98%; stretches Ta–O |
| 632.7 | A | 0.0008 | 0.0245 | 0.206 | 2.76 | 0.56 | 0.5 | O 97%; stretches Ta–O |
| 641.9 | A | 0.0018 | 3.26 | 22.9 | 22.5 | 0.75 | 3.6 | O 98%; stretches Ta–O |
| 647.5 | A | 0.0108 | 6.59 | 46.6 | 40.6 | 0.74 | 6.5 | O 98%; stretches Ta–O |
| 660.6 | A | 0.0280 | 0.0999 | 1.96 | 7.39 | 0.18 | 1.1 | O 98%; stretches Ta–O |
| 665.8 | A | 0.565 | 9.34 | 90.8 | 80.4 | 0.45 | 12.4 | O 97%; stretches Ta–O |
| 682.4 | A | 0.0012 | 0.257 | 1.86 | 8.94 | 0.71 | 1.3 | O 97%; stretches Ta–O |
| 693.2 | A | 0.185 | 35.5 | 257 | 245 | 0.71 | 35.7 | O 96%; stretches Ta–O |
| 715.8 | A | 0.153 | 2.15 | 21.9 | 21.3 | 0.42 | 3.0 | O 96%; stretches Ta–O |
| 758.3 | A | 2.56 | 9.08 | 179 | 182 | 0.18 | 23.7 | O 95%; stretches Ta–O |
| 767.2 | A | 0.226 | 0.0960 | 10.9 | 4.54 | 0.03 | 0.6 | O 95%; stretches Ta–O |
| 799.6 | A | 0.0132 | 0.134 | 1.53 | 9.34 | 0.36 | 1.1 | O 92%; stretches Ta–O |
| 813.1 | A | 3.80 | 1.30 | 180 | 163 | 0.02 | 19.4 | O 94%; stretches Ta–O |
| 828.6 | A | 6.79 | 4.08 | 334 | 308 | 0.04 | 36.0 | O 95%; stretches Ta–O |
| 851.7 | A | 7.45 | 2.54 | 353 | 635 | 0.02 | 71.5 | O 97%; stretches Ta–O |
| 853.9 | A | 28.1 | 4.83 | 1299 | 891 | 0.01 | 100.0 | O 95%; stretches Ta–O |
| 859.6 | A | 0.260 | 3.54 | 36.5 | 213 | 0.41 | 23.7 | O 99%; stretches Ta–O |
| 862.3 | A | 9.67 | 15.2 | 542 | 426 | 0.09 | 47.2 | O 97%; stretches Ta–O |
| 873.0 | A | 0.389 | 21.8 | 170 | 159 | 0.62 | 17.4 | O 98%; stretches Ta–O |
| 885.2 | A | 0.300 | 0.114 | 14.3 | 15.5 | 0.02 | 1.7 | O 98%; stretches Ta–O |
| 907.5 | A | 0.0839 | 0.0522 | 4.14 | 4.26 | 0.04 | 0.4 | O 97%; stretches Ta–O |
| 929.0 | A | 1.94 | 7.45 | 139 | 141 | 0.19 | 14.2 | O 99%; stretches Ta–O |
| 944.1 | A | 0.659 | 3.59 | 54.8 | 63.5 | 0.24 | 6.3 | O 98%; stretches Ta–O |
| 951.6 | A | 0.754 | 3.02 | 55.0 | 41.7 | 0.20 | 4.1 | O 97%; stretches Ta–O |

The Raman tensors are static ones, which hold for a laser well below the crystal's electronic transitions. On its k-mesh, r²SCAN+rVV10 gives a gap of 2.43 eV and a smallest direct gap of 2.46 eV. The r²SCAN run for the field gives a gap of 2.43 eV on its own mesh. HSE06 gives 3.21 eV, on the mesh of its run in a field. The laser's 2.33 eV is 0.10 eV below the smallest calculated gap, where the approach to resonance can already strengthen some lines more than others.

These gaps are only a guide to where absorption starts, since semilocal functionals tend to make gaps too small, a k-mesh can miss the band edges, and excitons are left out. The modes' frequencies and symmetries don't depend on the laser, but the strengths are those of scattering far from resonance, and a spectrum measured with this laser may have different ones.

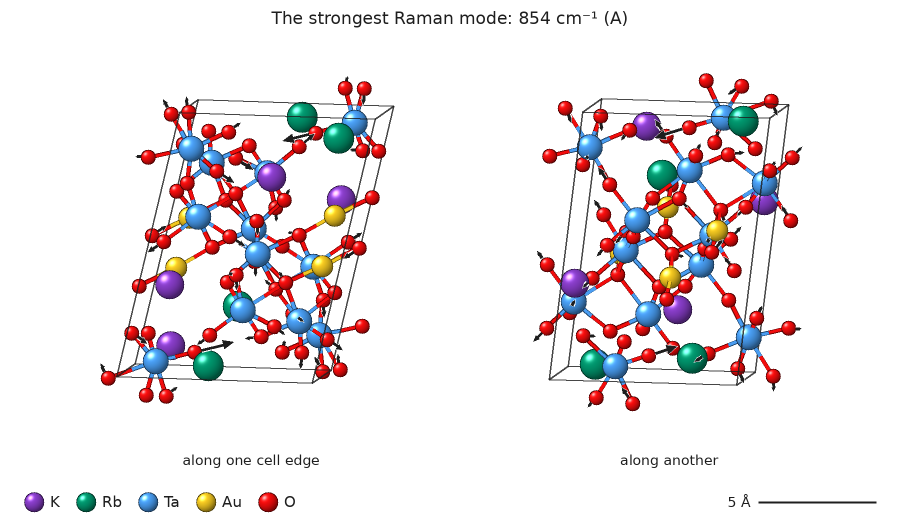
The strongest Raman mode of ordering F1-8 (P1), at 854 cm⁻¹ (A). Its kinetic energy and motion: O 95%; stretches Ta–O. The arrows give the atoms' displacements, much enlarged and seen along two edges of the cell. Those under 15% of the largest are left out.

With each line a Lorentzian of 6 cm⁻¹, an assumed width, the spectrum's peaks are as follows, in % of the tallest.

| cm⁻¹ | Height |
| --- | --- |
| 44 | 38.0 |
| 62 | 17.4 |
| 75 | 16.0 |
| 85 | 17.0 |
| 98 | 15.2 |
| 120 | 17.2 |
| 129 | 10.9 |
| 142 | 14.5 |
| 153 | 11.2 |
| 157 | 13.1 |
| 166 | 20.8 |
| 179 | 20.1 |
| 187 | 17.5 |
| 200 | 29.5 |
| 218 | 11.9 |
| 224 | 8.7 |
| 229 | 9.5 |
| 250 | 7.9 |
| 268 | 26.6 |
| 287 | 3.3 |
| 298 | 6.4 |
| 311 | 11.9 |
| 323 | 8.7 |
| 345 | 8.9 |
| 351 | 5.2 |
| 362 | 6.9 |
| 367 | 5.8 |
| 380 | 3.1 |
| 400 | 3.1 |
| 418 | 9.7 |
| 442 | 4.5 |
| 452 | 4.2 |
| 460 | 3.8 |
| 477 | 17.5 |
| 494 | 9.3 |
| 528 | 22.4 |
| 540 | 10.2 |
| 556 | 4.0 |
| 580 | 9.5 |
| 604 | 28.4 |
| 620 | 2.7 |
| 643 | 3.8 |
| 647 | 5.1 |
| 666 | 8.4 |
| 693 | 22.4 |
| 716 | 2.5 |
| 758 | 15.0 |
| 801 | 2.1 |
| 813 | 13.7 |
| 829 | 24.6 |
| 853 | 100.0 |
| 861 | 50.6 |
| 873 | 16.2 |
| 907 | 1.2 |
| 929 | 9.3 |
| 944 | 4.8 |
| 951 | 3.4 |

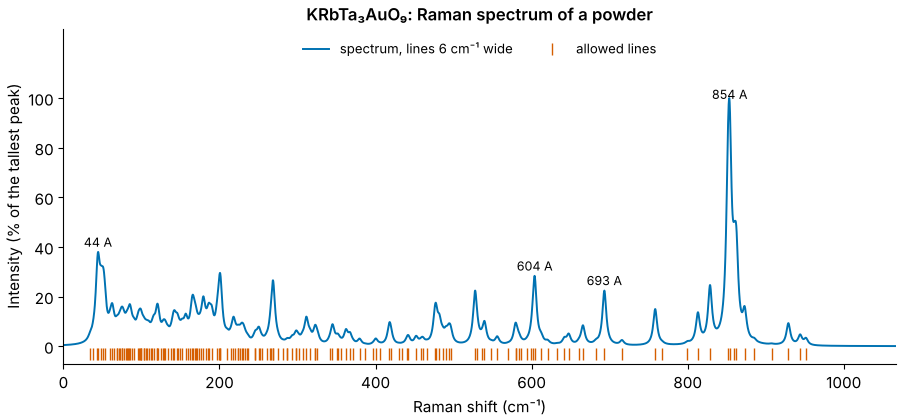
The Stokes Raman spectrum of a powder of ordering F1-8 (P1), for a laser at 532 nm and 300 K, with resonance left out, with an assumed width of 6 cm⁻¹. The ticks mark every real line that symmetry allows.

#### Error bars

The program's estimate of 0.824 Å² is 5% of the largest slope, 16.5 Å². An area goes as a slope's square, so the strongest lines' areas are within about 11%, and weak lines' less well.

The error bars are numerical, and rounded up. They leave out the functional's own error, which is usually the larger, and all effects of temperature.

### The polymorph's average

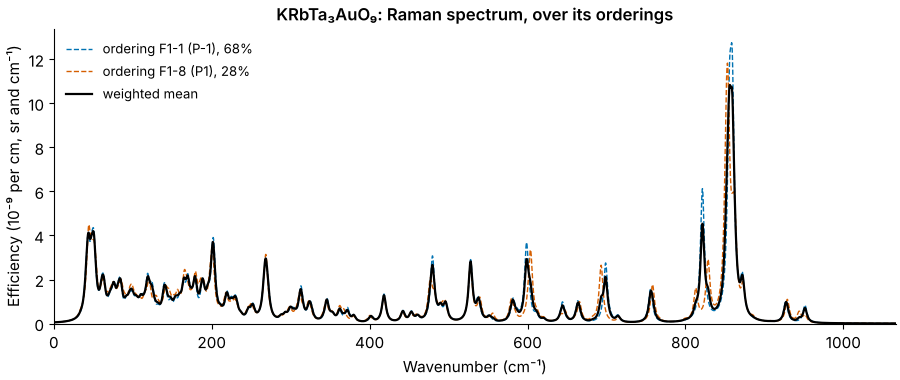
The Raman spectrum of each ordering that was calculated, with the share of the polymorph that it stands for at 300 K, and their mean, weighted by those shares alone. Real disorder would also widen the lines.


```
Our DFT code, r²SCAN, the Raman tensors by third-order perturbation theory: 60 atoms (P-1 at rest), 3×3×2 k-points, 500 eV, 23 s on one NVIDIA H100 GPU
Our DFT code, r²SCAN, the Raman tensors by third-order perturbation theory: 60 atoms (P1 at rest), 3×3×2 k-points, 500 eV, 14.0 min on one NVIDIA GB200 GPU
```

### Limits

The polarisability is the static one. Widths are assumed, and overtones and longitudinal lines are left out.

## The vibrations under pressure: polymorph F1 of KRbTa3AuO9

### Ordering F1-1 (P-1)

It stands for 68% of the polymorph at 300 K. Its modes are its own, so what follows isn't averaged with other orderings.

The modes are from r²SCAN+rVV10, in our DFT code.

Pressure shortens bonds and usually raises their frequencies, and a mode that falls instead may point to a coming distortion. The elastic constants and the atoms' shifts under strain, from strained cells, gave the cell and the atoms for a small pressure of each sign. Each of those cells then had its force constants calculated as the relaxed one had, by displacements of 0.015 Å in r²SCAN+rVV10, in our DFT code.

### The squeezed cell

Its vectors, as rows in Å, are:

```
 9.4440   0.0341  -0.0145
-4.6591   8.6303   0.0083
-0.0599  -2.7350  11.2820
```

It returned this stress in GPa, positive in tension:

```
-0.9536  -0.0034   0.0004
-0.0034  -0.9530  -0.0029
 0.0004  -0.0029  -0.9580
```

So its pressure is +0.9555 GPa from the relaxed cell's -0.0006, at a volume -1.20% from it. The largest force left on an atom is 11.1 meV/Å. Its displaced cells returned these forces in eV/Å, with the shifts in Å:

```
at rest
O1 -0.00073 0.00059 -0.00015
O2 0.00262 -0.00824 0.00697
O3 -0.00090 0.00006 0.00138
O4 -0.00118 -0.00014 -0.00072
O5 0.00097 -0.00128 -0.00074
O6 0.00094 -0.00042 -0.00244
O7 0.00007 -0.00058 -0.00083
O8 0.00028 0.00072 -0.00046
O9 -0.00211 -0.00117 0.00114
O10 -0.00116 -0.00101 -0.00052
O11 -0.00493 0.00754 -0.00206
O12 0.00151 -0.00028 -0.00040
O13 -0.00151 0.00028 0.00040
O14 0.00493 -0.00754 0.00206
O15 0.00211 0.00117 -0.00114
O16 0.00116 0.00101 0.00052
O17 -0.00007 0.00058 0.00083
O18 -0.00028 -0.00072 0.00046
O19 -0.00097 0.00128 0.00074
O20 -0.00094 0.00042 0.00244
O21 0.00090 -0.00006 -0.00138
O22 0.00118 0.00014 0.00072
O23 -0.00262 0.00824 -0.00697
O24 0.00073 -0.00059 0.00015
O25 0.00120 -0.00222 0.00225
O26 0.00106 -0.00026 0.00131
O27 0.00105 -0.00151 0.00080
O28 0.00011 0.00048 0.00011
O29 0.00171 0.00355 -0.00099
O30 0.00172 0.00092 -0.00047
O31 -0.00171 -0.00355 0.00099
O32 -0.00172 -0.00092 0.00047
O33 -0.00105 0.00151 -0.00080
O34 -0.00011 -0.00048 -0.00011
O35 -0.00106 0.00026 -0.00131
O36 -0.00120 0.00222 -0.00225
K1 0.00186 0.00314 -0.00004
K2 -0.00186 -0.00314 0.00004
K3 -0.00176 0.00118 0.00110
K4 0.00176 -0.00118 -0.00110
Rb1 -0.00114 -0.00023 -0.00072
Rb2 -0.00154 0.00171 -0.00048
Rb3 0.00154 -0.00171 0.00048
Rb4 0.00114 0.00023 0.00072
Ta1 -0.00236 0.00529 -0.00384
Ta2 -0.00162 0.00042 -0.00130
Ta3 0.00162 -0.00042 0.00130
Ta4 0.00214 -0.00762 0.00127
Ta5 -0.00214 0.00762 -0.00127
Ta6 -0.00343 -0.00216 -0.00009
Ta7 -0.00329 0.00070 0.00075
Ta8 0.00236 -0.00529 0.00384
Ta9 0.00082 0.00016 -0.00056
Ta10 0.00329 -0.00070 -0.00075
Ta11 0.00343 0.00216 0.00009
Ta12 -0.00082 -0.00016 0.00056
Au1 -0.00016 0.00048 0.00016
Au2 0.00016 -0.00048 -0.00016
Au3 0.00081 0.00039 0.00007
Au4 -0.00081 -0.00039 -0.00007

O1 moved by 0.01500 0.00005 -0.00002
O1 -0.21220 -0.04191 0.03005
O2 0.00235 -0.00359 0.00443
O3 -0.00103 0.00057 0.00253
O4 0.01757 0.02011 0.00737
O5 0.00039 -0.00079 -0.00347
O6 0.00103 0.00101 0.00054
O7 -0.01775 -0.00313 -0.00768
O8 0.00255 0.00030 -0.00171
O9 0.00655 -0.00043 -0.00381
O10 0.00753 0.00380 0.00311
O11 -0.00074 0.00232 -0.00117
O12 0.00158 -0.00110 -0.00207
O13 0.00065 0.00003 0.00181
O14 0.01692 -0.03033 0.00481
O15 0.02483 -0.01108 -0.01646
O16 0.01557 0.00330 0.01299
O17 0.01548 -0.01001 0.00016
O18 -0.00033 -0.00106 0.00031
O19 0.00293 0.00142 0.00270
O20 0.00432 -0.00207 0.00167
O21 0.00036 -0.00013 -0.00051
O22 -0.01094 -0.00573 0.00094
O23 -0.00234 0.00852 -0.00626
O24 0.05191 0.02071 -0.00455
O25 0.00298 -0.00292 0.00069
O26 0.00107 0.00099 0.00008
O27 0.02198 0.00224 -0.02277
O28 -0.00087 -0.00162 -0.00127
O29 0.00192 0.00378 -0.00024
O30 0.01562 -0.00567 0.00799
O31 -0.00027 -0.00370 0.00194
O32 -0.01869 0.00620 0.00313
O33 -0.00905 -0.00048 0.00266
O34 -0.00055 -0.00107 -0.00034
O35 -0.00144 0.00034 -0.00147
O36 -0.00101 0.00236 -0.00113
K1 0.00388 0.00199 0.00019
K2 -0.00510 -0.00435 0.00031
K3 -0.00119 0.00045 0.00118
K4 0.00274 -0.00104 -0.00093
Rb1 -0.00083 -0.00200 -0.00050
Rb2 -0.00124 0.00222 0.00000
Rb3 0.00166 0.00001 0.00001
Rb4 0.00279 0.00102 0.00069
Ta1 -0.00932 -0.00234 -0.00531
Ta2 -0.01723 0.00154 0.00999
Ta3 -0.01274 -0.00684 -0.00404
Ta4 -0.02118 -0.00074 -0.00357
Ta5 -0.00706 0.05530 -0.01224
Ta6 0.06553 -0.00096 -0.03326
Ta7 -0.00284 0.00296 0.00143
Ta8 0.00532 -0.00606 0.00012
Ta9 -0.00800 0.00242 0.00752
Ta10 0.00312 -0.00014 -0.00232
Ta11 0.06185 0.00620 0.02317
Ta12 0.00192 0.00083 0.00236
Au1 -0.00063 -0.00046 0.00057
Au2 -0.00004 -0.00066 -0.00024
Au3 0.00042 -0.00019 0.00008
Au4 -0.00070 -0.00032 -0.00020

O1 moved by -0.01500 -0.00005 0.00002
O1 0.20692 0.04070 -0.02904
O2 0.00289 -0.01291 0.00952
O3 -0.00078 -0.00045 0.00024
O4 -0.01986 -0.02048 -0.00889
O5 0.00158 -0.00178 0.00203
O6 0.00089 -0.00190 -0.00545
O7 0.01793 0.00150 0.00587
O8 -0.00199 0.00114 0.00079
O9 -0.01077 -0.00194 0.00608
O10 -0.00987 -0.00581 -0.00412
O11 -0.00912 0.01270 -0.00294
O12 0.00146 0.00056 0.00129
O13 -0.00368 0.00051 -0.00103
O14 -0.00724 0.01543 -0.00070
O15 -0.02100 0.01375 0.01441
O16 -0.01343 -0.00123 -0.01216
O17 -0.01548 0.01097 0.00144
O18 -0.00022 -0.00039 0.00060
O19 -0.00488 0.00115 -0.00125
O20 -0.00623 0.00297 0.00323
O21 0.00144 0.00002 -0.00221
O22 0.01331 0.00610 0.00071
O23 -0.00289 0.00799 -0.00770
O24 -0.04898 -0.02110 0.00467
O25 -0.00060 -0.00151 0.00384
O26 0.00105 -0.00150 0.00253
O27 -0.01970 -0.00522 0.02439
O28 0.00108 0.00257 0.00147
O29 0.00152 0.00330 -0.00175
O30 -0.01210 0.00739 -0.00872
O31 -0.00316 -0.00339 0.00005
O32 0.01521 -0.00832 -0.00190
O33 0.00695 0.00347 -0.00434
O34 0.00033 0.00011 0.00012
O35 -0.00068 0.00018 -0.00114
O36 -0.00136 0.00208 -0.00339
K1 -0.00068 0.00402 -0.00008
K2 0.00137 -0.00195 -0.00021
K3 -0.00232 0.00192 0.00101
K4 0.00079 -0.00134 -0.00125
Rb1 -0.00143 0.00156 -0.00093
Rb2 -0.00185 0.00121 -0.00095
Rb3 0.00143 -0.00343 0.00095
Rb4 -0.00052 -0.00064 0.00076
Ta1 0.00467 0.01291 -0.00238
Ta2 0.01405 -0.00077 -0.01272
Ta3 0.01601 0.00610 0.00672
Ta4 0.02554 -0.01436 0.00604
Ta5 0.00218 -0.03972 0.00950
Ta6 -0.07042 -0.00337 0.02841
Ta7 -0.00372 -0.00158 0.00003
Ta8 -0.00074 -0.00461 0.00753
Ta9 0.00967 -0.00209 -0.00861
Ta10 0.00345 -0.00124 0.00084
Ta11 -0.05336 0.00023 -0.01980
Ta12 -0.00364 -0.00115 -0.00120
Au1 0.00031 0.00142 -0.00025
Au2 0.00036 -0.00030 -0.00008
Au3 0.00121 0.00097 0.00005
Au4 -0.00093 -0.00046 0.00007

O1 moved by -0.00713 0.01320 0.00001
O1 0.06368 -0.12476 -0.03170
O2 0.00354 -0.00657 0.00644
O3 -0.00142 0.00024 0.00274
O4 0.00025 0.00403 0.00041
O5 0.00103 -0.00289 0.00041
O6 0.00376 -0.00194 -0.00231
O7 0.01132 0.04512 0.01711
O8 -0.00159 0.00127 0.00134
O9 -0.00821 -0.00362 0.00457
O10 -0.00782 -0.00712 -0.00377
O11 -0.00706 0.01199 -0.00314
O12 0.00069 0.00024 0.00151
O13 -0.00287 0.00054 0.00000
O14 -0.01123 0.02307 -0.00134
O15 -0.01890 0.00588 0.01315
O16 -0.01087 -0.00757 -0.00970
O17 -0.02437 0.00634 0.00221
O18 -0.00095 -0.00032 0.00103
O19 -0.00331 0.00056 -0.00015
O20 -0.00300 0.00280 0.00273
O21 -0.00061 0.00099 0.00223
O22 0.00837 0.00926 0.01904
O23 -0.00256 0.01039 -0.00735
O24 -0.00505 -0.01649 -0.00345
O25 0.00015 -0.00145 0.00413
O26 0.00125 -0.00179 0.00237
O27 -0.01569 -0.00278 0.02104
O28 0.00070 0.00204 0.00140
O29 0.00369 0.00383 0.00047
O30 -0.01169 -0.00471 -0.00873
O31 -0.00087 -0.00319 0.00192
O32 0.01301 0.00267 -0.02351
O33 -0.00082 -0.00050 0.00386
O34 0.00062 0.00049 0.00078
O35 -0.00095 -0.00061 -0.00082
O36 -0.00068 0.00175 -0.00186
K1 0.00080 0.00560 0.00008
K2 -0.00015 -0.00285 0.00037
K3 -0.00264 0.00160 0.00168
K4 0.00152 -0.00120 -0.00001
Rb1 -0.00326 -0.00237 0.00003
Rb2 -0.00157 0.00009 -0.00200
Rb3 0.00214 -0.00425 0.00080
Rb4 0.00201 -0.00678 0.00142
Ta1 -0.00376 0.00286 -0.00594
Ta2 0.01012 0.00246 -0.01023
Ta3 0.00935 0.00777 0.00253
Ta4 0.02194 -0.00340 0.00898
Ta5 0.02181 -0.00898 0.01094
Ta6 -0.01522 0.03595 -0.00816
Ta7 -0.00207 -0.00097 -0.00313
Ta8 -0.00618 -0.01360 -0.00093
Ta9 0.00755 -0.00092 -0.00745
Ta10 0.00285 -0.00133 -0.00270
Ta11 -0.01783 0.04135 0.00438
Ta12 0.00033 -0.00026 -0.00322
Au1 0.00008 0.00116 -0.00003
Au2 0.00040 -0.00023 -0.00016
Au3 0.00104 0.00102 -0.00014
Au4 -0.00077 0.00013 -0.00018

O1 moved by 0.00713 -0.01320 -0.00001
O1 -0.06363 0.12215 0.03260
O2 0.00170 -0.00995 0.00754
O3 -0.00037 -0.00013 -0.00002
O4 -0.00301 -0.00477 -0.00204
O5 0.00093 0.00032 -0.00187
O6 -0.00188 0.00109 -0.00257
O7 -0.01070 -0.04502 -0.01812
O8 0.00214 0.00017 -0.00224
O9 0.00399 0.00130 -0.00228
O10 0.00548 0.00511 0.00274
O11 -0.00279 0.00314 -0.00096
O12 0.00234 -0.00079 -0.00228
O13 -0.00017 0.00002 0.00077
O14 0.02070 -0.03715 0.00541
O15 0.02271 -0.00342 -0.01517
O16 0.01306 0.00947 0.01061
O17 0.02479 -0.00531 -0.00070
O18 0.00040 -0.00113 -0.00013
O19 0.00135 0.00200 0.00162
O20 0.00105 -0.00194 0.00218
O21 0.00242 -0.00110 -0.00500
O22 -0.00603 -0.00886 -0.01767
O23 -0.00268 0.00610 -0.00662
O24 0.00599 0.01529 0.00383
O25 0.00222 -0.00298 0.00039
O26 0.00088 0.00127 0.00026
O27 0.01764 -0.00039 -0.01916
O28 -0.00048 -0.00107 -0.00118
O29 -0.00027 0.00327 -0.00248
O30 0.01520 0.00662 0.00795
O31 -0.00260 -0.00390 0.00005
O32 -0.01616 -0.00456 0.02410
O33 -0.00120 0.00348 -0.00565
O34 -0.00084 -0.00146 -0.00101
O35 -0.00118 0.00113 -0.00180
O36 -0.00171 0.00269 -0.00266
K1 0.00294 0.00069 -0.00017
K2 -0.00354 -0.00341 -0.00030
K3 -0.00089 0.00078 0.00052
K4 0.00200 -0.00118 -0.00220
Rb1 0.00096 0.00191 -0.00146
Rb2 -0.00153 0.00332 0.00101
Rb3 0.00095 0.00082 0.00020
Rb4 0.00032 0.00718 0.00000
Ta1 -0.00081 0.00783 -0.00169
Ta2 -0.01325 -0.00163 0.00751
Ta3 -0.00606 -0.00857 0.00011
Ta4 -0.01759 -0.01208 -0.00658
Ta5 -0.02726 0.02585 -0.01432
Ta6 0.00825 -0.03987 0.00742
Ta7 -0.00450 0.00235 0.00463
Ta8 0.01088 0.00299 0.00862
Ta9 -0.00580 0.00120 0.00624
Ta10 0.00371 -0.00006 0.00125
Ta11 0.02477 -0.03674 -0.00417
Ta12 -0.00206 -0.00003 0.00441
Au1 -0.00041 -0.00020 0.00035
Au2 -0.00008 -0.00073 -0.00016
Au3 0.00059 -0.00024 0.00028
Au4 -0.00086 -0.00091 0.00005

O1 moved by -0.00008 -0.00353 0.01458
O1 0.03480 0.01788 -0.21530
O2 0.00216 -0.00789 0.00647
O3 -0.00452 0.00117 0.00876
O4 0.02918 0.03614 0.01784
O5 -0.00173 -0.00262 0.00090
O6 0.00375 -0.00001 -0.00448
O7 -0.00833 0.01828 -0.01781
O8 -0.00377 0.00180 0.00347
O9 0.00021 0.00015 -0.00436
O10 -0.00005 -0.00088 -0.00221
O11 -0.00557 0.00712 -0.00432
O12 0.00031 0.00125 0.00212
O13 -0.00308 0.00187 0.00266
O14 0.01078 -0.01852 0.00128
O15 -0.00071 0.00755 -0.00708
O16 0.00925 0.00088 0.00292
O17 -0.01678 0.01113 -0.01303
O18 -0.00282 0.00035 0.00397
O19 -0.00330 0.00008 0.00144
O20 0.00136 0.00001 0.00213
O21 -0.00252 0.00178 0.00703
O22 0.01121 0.02712 0.02839
O23 -0.00286 0.01071 -0.00896
O24 -0.00916 -0.00558 -0.02571
O25 0.00216 -0.00262 0.00500
O26 0.00167 -0.00381 0.00610
O27 -0.03080 -0.00803 0.04425
O28 0.00272 0.00458 0.00423
O29 0.00510 0.00265 0.00332
O30 0.03455 -0.00874 0.00095
O31 0.00335 -0.00455 0.00689
O32 0.00035 -0.04222 0.02461
O33 -0.00917 0.01039 0.02856
O34 0.00244 0.00415 0.00452
O35 -0.00015 -0.00317 0.00298
O36 -0.00014 0.00232 -0.00001
K1 0.00208 0.00266 0.00324
K2 -0.00178 -0.00293 0.00177
K3 -0.00176 0.00260 -0.00118
K4 0.00085 0.00046 -0.00465
Rb1 -0.00059 0.00051 0.00212
Rb2 -0.00107 0.00065 -0.00122
Rb3 0.00188 -0.00244 -0.00034
Rb4 -0.00024 0.00258 0.00435
Ta1 -0.01311 -0.00318 -0.01433
Ta2 -0.00112 -0.00021 -0.00376
Ta3 -0.00301 -0.00381 0.00117
Ta4 -0.00348 -0.00519 0.02807
Ta5 -0.01648 0.01663 0.04427
Ta6 -0.00888 -0.00805 0.05673
Ta7 -0.00342 -0.00077 -0.01020
Ta8 -0.01086 -0.02042 -0.00492
Ta9 0.01381 -0.00337 -0.01873
Ta10 0.00314 -0.00323 -0.01061
Ta11 -0.01843 -0.03529 0.03445
Ta12 0.01074 -0.00396 -0.01946
Au1 0.00059 0.00223 -0.00086
Au2 0.00078 0.00087 -0.00106
Au3 0.00114 0.00200 -0.00111
Au4 -0.00065 0.00094 -0.00128

O1 moved by 0.00008 0.00353 -0.01458
O1 -0.04352 -0.01901 0.22081
O2 0.00306 -0.00856 0.00744
O3 0.00274 -0.00104 -0.00603
O4 -0.03139 -0.03626 -0.01895
O5 0.00361 0.00007 -0.00244
O6 -0.00194 -0.00080 -0.00033
O7 0.00841 -0.01991 0.01581
O8 0.00436 -0.00036 -0.00442
O9 -0.00444 -0.00247 0.00667
O10 -0.00223 -0.00109 0.00117
O11 -0.00427 0.00794 0.00020
O12 0.00270 -0.00181 -0.00296
O13 0.00008 -0.00131 -0.00184
O14 -0.00083 0.00325 0.00283
O15 0.00515 -0.00530 0.00463
O16 -0.00691 0.00120 -0.00180
O17 0.01661 -0.01008 0.01489
O18 0.00224 -0.00179 -0.00304
O19 0.00141 0.00248 0.00007
O20 -0.00319 0.00082 0.00271
O21 0.00435 -0.00192 -0.00987
O22 -0.00910 -0.02751 -0.02750
O23 -0.00236 0.00573 -0.00493
O24 0.01021 0.00430 0.02624
O25 0.00024 -0.00183 -0.00054
O26 0.00046 0.00332 -0.00353
O27 0.03319 0.00522 -0.04334
O28 -0.00251 -0.00365 -0.00405
O29 -0.00169 0.00445 -0.00533
O30 -0.03066 0.01043 -0.00182
O31 -0.00680 -0.00254 -0.00493
O32 -0.00383 0.04162 -0.02429
O33 0.00701 -0.00716 -0.02967
O34 -0.00264 -0.00506 -0.00470
O35 -0.00199 0.00368 -0.00559
O36 -0.00226 0.00214 -0.00448
K1 0.00146 0.00352 -0.00328
K2 -0.00195 -0.00335 -0.00171
K3 -0.00177 -0.00025 0.00337
K4 0.00267 -0.00281 0.00246
Rb1 -0.00167 -0.00096 -0.00359
Rb2 -0.00201 0.00277 0.00029
Rb3 0.00121 -0.00096 0.00127
Rb4 0.00252 -0.00218 -0.00289
Ta1 0.00839 0.01373 0.00677
Ta2 -0.00223 0.00105 0.00138
Ta3 0.00619 0.00290 0.00129
Ta4 0.00773 -0.01014 -0.02545
Ta5 0.01154 -0.00010 -0.04740
Ta6 0.00772 0.00327 -0.06311
Ta7 -0.00316 0.00218 0.01177
Ta8 0.01577 0.01002 0.01259
Ta9 -0.01233 0.00372 0.01775
Ta10 0.00341 0.00179 0.00914
Ta11 0.02731 0.04110 -0.03253
Ta12 -0.01223 0.00359 0.02049
Au1 -0.00091 -0.00128 0.00118
Au2 -0.00046 -0.00182 0.00073
Au3 0.00048 -0.00124 0.00125
Au4 -0.00097 -0.00170 0.00115

O2 moved by 0.01500 0.00005 -0.00002
O1 -0.00098 0.00151 -0.00039
O2 -0.08596 0.10770 -0.07575
O3 -0.01187 0.00850 0.00140
O4 -0.01270 0.00462 -0.01035
O5 0.00165 -0.00538 0.00108
O6 -0.00003 -0.00142 -0.00058
O7 0.00087 0.00220 -0.00067
O8 0.00072 0.00163 -0.00215
O9 -0.00214 -0.00167 0.00154
O10 -0.00304 -0.00499 -0.00257
O11 0.00066 0.00285 -0.00041
O12 0.00408 -0.00098 -0.00035
O13 -0.00118 0.00032 0.00020
O14 0.00676 -0.00861 0.00159
O15 0.00489 -0.00011 -0.00370
O16 0.00112 0.00062 0.00040
O17 0.00146 0.00220 0.00093
O18 0.00069 -0.00343 0.00115
O19 -0.00060 0.00109 0.00086
O20 0.01493 -0.02313 0.00245
O21 -0.00087 -0.00030 0.00178
O22 0.00112 0.00061 0.00095
O23 -0.00412 0.00798 -0.00744
O24 0.00099 -0.00036 -0.00003
O25 0.00529 -0.00657 0.00425
O26 0.00158 -0.00052 0.00170
O27 0.00099 -0.00130 0.00108
O28 0.00261 0.00238 0.00156
O29 0.00114 0.00357 -0.00105
O30 0.00289 0.00243 -0.00129
O31 0.00887 -0.01157 0.01676
O32 -0.00107 0.00034 0.00042
O33 -0.00072 0.00204 -0.00142
O34 0.00030 0.00013 -0.00012
O35 -0.00115 0.00019 -0.00103
O36 -0.00162 0.00211 -0.00185
K1 0.00413 0.00097 0.00158
K2 -0.00129 -0.00254 0.00102
K3 -0.00173 0.00090 0.00050
K4 0.00020 -0.00343 -0.00264
Rb1 0.00166 0.00001 0.00068
Rb2 -0.00697 -0.00026 0.00158
Rb3 0.00101 -0.00166 0.00042
Rb4 0.00393 -0.00187 0.00150
Ta1 0.07851 -0.09091 0.07350
Ta2 -0.00845 0.01303 -0.00384
Ta3 0.00150 0.00108 -0.00001
Ta4 -0.00140 -0.00264 0.00129
Ta5 -0.00554 0.00721 -0.00098
Ta6 -0.00328 -0.00403 -0.00029
Ta7 -0.00863 0.00689 -0.00606
Ta8 0.00557 -0.00566 0.00153
Ta9 -0.00179 -0.00039 -0.00099
Ta10 0.00432 -0.00229 0.00050
Ta11 0.00351 -0.00217 0.00130
Ta12 -0.00193 0.00023 0.00098
Au1 0.00002 0.00147 0.00031
Au2 0.00040 -0.00007 -0.00031
Au3 0.00129 0.00176 -0.00044
Au4 -0.00057 -0.00031 -0.00010

O2 moved by -0.01500 -0.00005 0.00002
O1 -0.00047 -0.00032 0.00009
O2 0.09267 -0.12374 0.08997
O3 0.01022 -0.00835 0.00128
O4 0.01051 -0.00479 0.00893
O5 0.00027 0.00285 -0.00256
O6 0.00191 0.00059 -0.00431
O7 -0.00070 -0.00339 -0.00098
O8 -0.00016 -0.00020 0.00126
O9 -0.00207 -0.00066 0.00073
O10 0.00075 0.00302 0.00157
O11 -0.01059 0.01231 -0.00374
O12 -0.00111 0.00041 -0.00044
O13 -0.00184 0.00024 0.00059
O14 0.00311 -0.00650 0.00251
O15 -0.00071 0.00245 0.00145
O16 0.00120 0.00138 0.00063
O17 -0.00161 -0.00101 0.00071
O18 -0.00128 0.00200 -0.00024
O19 -0.00133 0.00147 0.00062
O20 -0.01677 0.02365 0.00251
O21 0.00269 0.00017 -0.00458
O22 0.00123 -0.00033 0.00047
O23 -0.00111 0.00851 -0.00653
O24 0.00045 -0.00081 0.00035
O25 -0.00318 0.00246 0.00007
O26 0.00055 0.00003 0.00090
O27 0.00113 -0.00172 0.00051
O28 -0.00243 -0.00146 -0.00137
O29 0.00228 0.00352 -0.00096
O30 0.00053 -0.00055 0.00037
O31 -0.01234 0.00432 -0.01464
O32 -0.00237 -0.00219 0.00051
O33 -0.00139 0.00098 -0.00018
O34 -0.00051 -0.00108 -0.00008
O35 -0.00098 0.00033 -0.00158
O36 -0.00077 0.00233 -0.00266
K1 -0.00034 0.00520 -0.00161
K2 -0.00243 -0.00374 -0.00095
K3 -0.00180 0.00146 0.00171
K4 0.00332 0.00105 0.00042
Rb1 -0.00400 -0.00050 -0.00226
Rb2 0.00389 0.00370 -0.00257
Rb3 0.00208 -0.00176 0.00055
Rb4 -0.00129 0.00236 -0.00027
Ta1 -0.08505 0.10122 -0.08099
Ta2 0.00532 -0.01226 0.00111
Ta3 0.00174 -0.00192 0.00264
Ta4 0.00568 -0.01272 0.00124
Ta5 0.00129 0.00806 -0.00157
Ta6 -0.00357 -0.00030 0.00013
Ta7 0.00219 -0.00541 0.00767
Ta8 -0.00086 -0.00492 0.00619
Ta9 0.00345 0.00071 -0.00011
Ta10 0.00219 0.00090 -0.00194
Ta11 0.00328 0.00641 -0.00120
Ta12 0.00032 -0.00057 0.00013
Au1 -0.00033 -0.00054 -0.00002
Au2 -0.00008 -0.00090 -0.00001
Au3 0.00030 -0.00103 0.00059
Au4 -0.00106 -0.00047 -0.00003

O2 moved by -0.00713 0.01320 0.00001
O1 0.00351 0.00407 0.00122
O2 0.14565 -0.38182 0.24280
O3 0.02332 -0.00997 -0.02052
O4 0.02584 0.03160 0.01269
O5 -0.00080 0.00761 -0.00170
O6 0.00136 0.00050 -0.00776
O7 0.00268 -0.00315 0.00190
O8 0.00067 -0.00298 0.00135
O9 -0.00250 -0.00023 -0.00007
O10 0.00049 0.00641 0.00347
O11 -0.01184 0.01281 -0.00363
O12 -0.00271 0.00168 -0.00052
O13 -0.00141 -0.00101 -0.00107
O14 0.00481 -0.00849 0.00207
O15 -0.00322 0.00550 0.00415
O16 0.00140 0.00208 0.00045
O17 -0.00073 0.00167 0.00018
O18 -0.00226 0.00261 -0.00092
O19 -0.00198 0.00142 0.00001
O20 -0.03246 0.02745 0.01015
O21 0.00328 -0.00001 -0.00708
O22 0.00162 0.00013 -0.00017
O23 -0.00214 0.00891 -0.00955
O24 0.00083 0.00158 0.00305
O25 -0.01515 0.01700 -0.00785
O26 0.00100 0.00064 0.00090
O27 0.00196 -0.00160 -0.00072
O28 -0.00422 -0.00286 -0.00264
O29 0.00042 0.00415 -0.00406
O30 0.00008 0.00498 0.00111
O31 -0.01921 -0.01244 -0.01340
O32 -0.00211 -0.00133 0.00045
O33 0.00157 0.00359 -0.00147
O34 0.00122 0.00088 0.00027
O35 -0.00124 0.00157 -0.00155
O36 -0.00113 0.00158 -0.00444
K1 -0.00225 0.01730 -0.00702
K2 -0.00191 -0.00315 -0.00143
K3 -0.00192 0.00117 0.00180
K4 -0.00076 -0.00130 -0.00326
Rb1 0.00009 0.00382 0.00224
Rb2 0.00188 0.00511 -0.00283
Rb3 0.00170 -0.00179 0.00145
Rb4 -0.00257 0.00372 0.00148
Ta1 -0.11973 0.31798 -0.21399
Ta2 0.01487 -0.02316 -0.00319
Ta3 0.00297 -0.00280 0.00628
Ta4 0.00696 -0.01669 -0.00083
Ta5 -0.00127 0.00679 -0.00377
Ta6 -0.00558 -0.00374 0.00143
Ta7 0.00808 -0.00242 0.01402
Ta8 -0.00005 -0.00464 0.01262
Ta9 0.00406 0.00196 0.00138
Ta10 -0.00553 0.00210 0.00986
Ta11 -0.01212 -0.01350 -0.01294
Ta12 -0.00174 -0.00579 -0.00099
Au1 0.00047 -0.00070 -0.00087
Au2 0.00003 -0.00125 0.00001
Au3 -0.00123 -0.00332 0.00166
Au4 -0.00105 -0.00022 -0.00021

O2 moved by 0.00713 -0.01320 -0.00001
O1 -0.00493 -0.00287 -0.00154
O2 -0.14636 0.38349 -0.24654
O3 -0.02547 0.01041 0.02333
O4 -0.02845 -0.03199 -0.01429
O5 0.00276 -0.01012 0.00025
O6 0.00052 -0.00139 0.00288
O7 -0.00251 0.00204 -0.00357
O8 -0.00012 0.00441 -0.00225
O9 -0.00174 -0.00212 0.00235
O10 -0.00286 -0.00843 -0.00453
O11 0.00195 0.00224 -0.00051
O12 0.00576 -0.00222 -0.00027
O13 -0.00161 0.00156 0.00188
O14 0.00504 -0.00655 0.00205
O15 0.00748 -0.00311 -0.00648
O16 0.00093 -0.00005 0.00058
O17 0.00056 -0.00054 0.00149
O18 0.00170 -0.00403 0.00185
O19 0.00005 0.00114 0.00148
O20 0.03103 -0.02691 -0.00544
O21 -0.00149 -0.00011 0.00435
O22 0.00074 0.00014 0.00160
O23 -0.00309 0.00754 -0.00433
O24 0.00063 -0.00275 -0.00275
O25 0.01779 -0.02170 0.01244
O26 0.00112 -0.00117 0.00172
O27 0.00014 -0.00142 0.00235
O28 0.00445 0.00382 0.00286
O29 0.00303 0.00293 0.00210
O30 0.00334 -0.00315 -0.00204
O31 0.01587 0.00566 0.01532
O32 -0.00131 -0.00049 0.00048
O33 -0.00366 -0.00056 -0.00015
O34 -0.00144 -0.00183 -0.00048
O35 -0.00088 -0.00106 -0.00106
O36 -0.00126 0.00286 -0.00005
K1 0.00570 -0.00965 0.00626
K2 -0.00179 -0.00317 0.00149
K3 -0.00160 0.00119 0.00038
K4 0.00431 -0.00103 0.00109
Rb1 -0.00242 -0.00426 -0.00374
Rb2 -0.00503 -0.00168 0.00189
Rb3 0.00139 -0.00162 -0.00050
Rb4 0.00499 -0.00319 -0.00013
Ta1 0.12098 -0.32693 0.22517
Ta2 -0.01811 0.02395 0.00062
Ta3 0.00026 0.00197 -0.00367
Ta4 -0.00260 0.00148 0.00339
Ta5 -0.00307 0.00838 0.00126
Ta6 -0.00129 -0.00057 -0.00163
Ta7 -0.01469 0.00376 -0.01259
Ta8 0.00474 -0.00589 -0.00501
Ta9 -0.00241 -0.00163 -0.00252
Ta10 0.01208 -0.00348 -0.01138
Ta11 0.01896 0.01776 0.01317
Ta12 0.00006 0.00544 0.00208
Au1 -0.00074 0.00161 0.00110
Au2 0.00029 0.00029 -0.00035
Au3 0.00289 0.00413 -0.00154
Au4 -0.00058 -0.00056 0.00008

O2 moved by -0.00008 -0.00353 0.01458
O1 -0.00428 -0.00239 -0.00145
O2 -0.10982 0.31416 -0.26620
O3 -0.02215 -0.00559 0.03542
O4 -0.02591 -0.02308 -0.02158
O5 0.00173 -0.00362 -0.00333
O6 0.00104 -0.00347 0.00463
O7 -0.00154 0.00298 -0.00479
O8 -0.00166 0.00307 0.00036
O9 -0.00267 -0.00195 0.00345
O10 -0.00238 -0.00606 -0.00451
O11 0.00030 0.00277 -0.00233
O12 0.00431 -0.00177 -0.00245
O13 -0.00198 0.00187 0.00499
O14 0.00423 -0.00495 0.00277
O15 0.00675 -0.00160 -0.00652
O16 0.00192 0.00120 0.00190
O17 -0.00050 -0.00197 0.00228
O18 0.00202 -0.00380 0.00170
O19 0.00021 0.00055 0.00325
O20 0.00790 0.00139 -0.01726
O21 -0.00285 -0.00009 0.00674
O22 0.00106 0.00029 0.00260
O23 -0.00296 0.00499 0.00104
O24 0.00136 -0.00123 -0.00260
O25 0.01878 -0.02272 0.01266
O26 0.00072 -0.00161 0.00259
O27 -0.00168 -0.00122 0.00526
O28 0.00408 0.00367 0.00310
O29 0.00518 0.00167 0.00621
O30 0.00307 -0.00275 -0.00284
O31 0.02048 -0.00206 0.01711
O32 -0.00117 0.00069 0.00137
O33 -0.00070 0.00018 -0.00351
O34 -0.00263 -0.00298 -0.00078
O35 -0.00078 -0.00040 -0.00116
O36 -0.00094 0.00255 0.00215
K1 0.00358 -0.00254 0.00485
K2 -0.00056 -0.00549 -0.00101
K3 -0.00164 0.00103 -0.00074
K4 0.00209 -0.00201 0.00109
Rb1 -0.00143 -0.00164 0.00236
Rb2 -0.00221 0.00002 0.00331
Rb3 0.00149 -0.00152 -0.00177
Rb4 0.00404 0.00036 0.00096
Ta1 0.09490 -0.27393 0.24373
Ta2 -0.01118 0.01099 0.01205
Ta3 -0.00099 0.00242 -0.00803
Ta4 -0.00001 0.00030 0.00377
Ta5 -0.00391 0.00559 0.00040
Ta6 -0.00114 -0.00077 -0.00490
Ta7 -0.01433 0.00519 -0.01296
Ta8 0.00260 -0.00330 -0.01258
Ta9 0.00019 -0.00194 -0.00660
Ta10 0.01583 0.00034 -0.02242
Ta11 0.01363 0.01263 0.01523
Ta12 -0.00132 0.00399 0.00396
Au1 -0.00114 0.00001 0.00141
Au2 0.00054 0.00030 -0.00078
Au3 0.00315 0.00366 -0.00116
Au4 -0.00068 -0.00042 -0.00044

O2 moved by 0.00008 0.00353 -0.01458
O1 0.00284 0.00358 0.00116
O2 0.10811 -0.31219 0.27086
O3 0.02017 0.00557 -0.03231
O4 0.02331 0.02292 0.01990
O5 0.00020 0.00104 0.00183
O6 0.00082 0.00266 -0.00954
O7 0.00169 -0.00414 0.00315
O8 0.00222 -0.00160 -0.00131
O9 -0.00156 -0.00039 -0.00116
O10 0.00006 0.00407 0.00349
O11 -0.01016 0.01230 -0.00176
O12 -0.00126 0.00122 0.00163
O13 -0.00106 -0.00130 -0.00420
O14 0.00563 -0.01013 0.00134
O15 -0.00253 0.00396 0.00425
O16 0.00040 0.00082 -0.00087
O17 0.00036 0.00313 -0.00061
O18 -0.00257 0.00234 -0.00079
O19 -0.00214 0.00202 -0.00179
O20 -0.00988 -0.00022 0.02193
O21 0.00468 -0.00003 -0.00953
O22 0.00132 0.00002 -0.00116
O23 -0.00226 0.01151 -0.01503
O24 0.00009 0.00004 0.00293
O25 -0.01618 0.01800 -0.00794
O26 0.00141 0.00110 0.00001
O27 0.00380 -0.00180 -0.00367
O28 -0.00385 -0.00271 -0.00289
O29 -0.00176 0.00542 -0.00821
O30 0.00035 0.00459 0.00192
O31 -0.02375 -0.00492 -0.01508
O32 -0.00227 -0.00256 -0.00044
O33 -0.00140 0.00284 0.00191
O34 0.00238 0.00201 0.00055
O35 -0.00135 0.00092 -0.00146
O36 -0.00145 0.00191 -0.00666
K1 -0.00001 0.00938 -0.00507
K2 -0.00318 -0.00078 0.00108
K3 -0.00189 0.00134 0.00296
K4 0.00147 -0.00032 -0.00326
Rb1 -0.00108 0.00107 -0.00421
Rb2 -0.00095 0.00337 -0.00427
Rb3 0.00160 -0.00190 0.00274
Rb4 -0.00159 0.00013 0.00036
Ta1 -0.09225 0.26544 -0.24160
Ta2 0.00791 -0.01018 -0.01459
Ta3 0.00425 -0.00331 0.01066
Ta4 0.00430 -0.01554 -0.00128
Ta5 -0.00036 0.00966 -0.00297
Ta6 -0.00575 -0.00354 0.00470
Ta7 0.00772 -0.00382 0.01448
Ta8 0.00209 -0.00731 0.02032
Ta9 0.00144 0.00226 0.00552
Ta10 -0.00917 -0.00178 0.02090
Ta11 -0.00680 -0.00837 -0.01511
Ta12 -0.00030 -0.00428 -0.00281
Au1 0.00081 0.00096 -0.00108
Au2 -0.00022 -0.00126 0.00046
Au3 -0.00150 -0.00285 0.00129
Au4 -0.00095 -0.00037 0.00031

O3 moved by 0.01500 0.00005 -0.00002
O1 -0.00085 -0.00007 -0.00406
O2 -0.00865 0.01369 -0.00973
O3 -0.25362 0.00204 0.24567
O4 -0.02151 -0.02184 -0.01287
O5 0.00600 -0.00431 0.00488
O6 -0.00054 -0.00114 -0.00616
O7 -0.00235 0.00037 -0.00232
O8 0.02334 -0.02894 -0.00823
O9 0.00053 -0.00173 -0.00519
O10 -0.00301 -0.00591 -0.00299
O11 -0.00526 0.00667 -0.00199
O12 0.01050 -0.00406 0.00318
O13 0.02005 -0.02286 -0.02314
O14 0.00531 -0.00736 0.00053
O15 0.00740 0.00005 -0.00592
O16 -0.00251 -0.00385 -0.00325
O17 -0.00027 0.00091 -0.00190
O18 0.00651 -0.00496 0.00187
O19 -0.00220 -0.00317 -0.00081
O20 0.03111 -0.02161 -0.00990
O21 -0.00448 -0.00145 0.00968
O22 -0.00187 -0.00283 -0.00097
O23 -0.00442 0.01000 -0.01045
O24 0.00019 -0.00260 -0.00388
O25 0.01262 -0.01512 0.00357
O26 0.00282 -0.00522 0.00432
O27 0.00621 -0.00262 -0.00542
O28 0.01060 0.00687 0.00601
O29 -0.02370 0.01590 -0.01831
O30 0.00289 -0.00035 -0.00135
O31 0.04665 -0.00497 0.01196
O32 -0.00061 -0.00126 -0.00177
O33 -0.00638 0.00327 0.00820
O34 0.03870 0.03506 0.00585
O35 -0.00112 0.00235 -0.00064
O36 -0.01008 -0.00350 -0.00515
K1 0.00259 0.00117 0.00125
K2 -0.00194 -0.00244 0.00261
K3 -0.00166 -0.00096 0.00187
K4 0.00053 -0.00400 -0.00240
Rb1 -0.00001 -0.00057 0.00221
Rb2 -0.00166 0.00209 -0.00541
Rb3 -0.00004 -0.00242 0.00200
Rb4 -0.00064 -0.00119 0.00335
Ta1 0.03913 0.00541 -0.04551
Ta2 -0.01615 0.01983 -0.00605
Ta3 0.00904 0.00997 0.01460
Ta4 0.00071 -0.00514 0.00826
Ta5 -0.00258 0.00858 0.00591
Ta6 -0.00448 -0.00073 0.00874
Ta7 -0.02665 0.01684 -0.02615
Ta8 0.02166 0.00025 0.00868
Ta9 -0.01777 0.01086 0.00034
Ta10 0.11788 0.01178 -0.11446
Ta11 0.01705 0.01283 0.00486
Ta12 -0.01995 -0.01869 -0.01817
Au1 0.00311 0.00538 -0.00199
Au2 0.00104 0.00058 -0.00076
Au3 0.00295 0.00483 -0.00209
Au4 -0.00016 0.00031 -0.00097

O3 moved by -0.01500 -0.00005 0.00002
O1 -0.00059 0.00126 0.00374
O2 0.01359 -0.02978 0.02355
O3 0.25374 -0.00117 -0.24763
O4 0.01896 0.02154 0.01162
O5 -0.00408 0.00172 -0.00636
O6 0.00240 0.00031 0.00126
O7 0.00250 -0.00153 0.00066
O8 -0.02294 0.03073 0.00748
O9 -0.00473 -0.00062 0.00743
O10 0.00067 0.00387 0.00195
O11 -0.00460 0.00842 -0.00213
O12 -0.00743 0.00344 -0.00399
O13 -0.02324 0.02348 0.02396
O14 0.00455 -0.00773 0.00357
O15 -0.00316 0.00230 0.00359
O16 0.00481 0.00583 0.00426
O17 0.00012 0.00025 0.00356
O18 -0.00708 0.00346 -0.00092
O19 0.00029 0.00573 0.00230
O20 -0.03277 0.02243 0.01473
O21 0.00621 0.00133 -0.01231
O22 0.00422 0.00312 0.00239
O23 -0.00082 0.00649 -0.00351
O24 0.00127 0.00142 0.00418
O25 -0.01012 0.01048 0.00088
O26 -0.00068 0.00472 -0.00171
O27 -0.00409 -0.00040 0.00704
O28 -0.01031 -0.00586 -0.00574
O29 0.02741 -0.00896 0.01615
O30 0.00055 0.00220 0.00042
O31 -0.04894 -0.00201 -0.00992
O32 -0.00282 -0.00058 0.00269
O33 0.00433 -0.00022 -0.00982
O34 -0.03930 -0.03642 -0.00595
O35 -0.00099 -0.00189 -0.00194
O36 0.00774 0.00787 0.00040
K1 0.00114 0.00510 -0.00133
K2 -0.00179 -0.00383 -0.00252
K3 -0.00187 0.00332 0.00033
K4 0.00299 0.00160 0.00019
Rb1 -0.00225 0.00012 -0.00363
Rb2 -0.00160 0.00135 0.00436
Rb3 0.00312 -0.00100 -0.00105
Rb4 0.00290 0.00164 -0.00189
Ta1 -0.04166 0.00432 0.03334
Ta2 0.01289 -0.01892 0.00349
Ta3 -0.00584 -0.01078 -0.01191
Ta4 0.00355 -0.01011 -0.00570
Ta5 -0.00169 0.00668 -0.00841
Ta6 -0.00239 -0.00358 -0.00890
Ta7 0.02005 -0.01520 0.02735
Ta8 -0.01684 -0.01087 -0.00097
Ta9 0.01930 -0.01056 -0.00150
Ta10 -0.11587 -0.01342 0.12241
Ta11 -0.01022 -0.00855 -0.00468
Ta12 0.01831 0.01853 0.01936
Au1 -0.00345 -0.00446 0.00231
Au2 -0.00071 -0.00152 0.00043
Au3 -0.00130 -0.00402 0.00221
Au4 -0.00145 -0.00105 0.00081

O3 moved by -0.00713 0.01320 0.00001
O1 -0.00021 0.00134 0.00280
O2 0.01527 -0.02468 0.00832
O3 0.12096 -0.05781 -0.12356
O4 0.00956 0.01882 0.02211
O5 -0.00085 0.00182 -0.00339
O6 0.00163 -0.00155 -0.00057
O7 0.00238 -0.00162 0.00065
O8 -0.02692 0.02286 0.01357
O9 -0.00424 -0.00127 0.00459
O10 -0.00076 0.00148 0.00056
O11 -0.00507 0.00847 -0.00243
O12 -0.00259 0.00080 -0.00188
O13 -0.00638 0.00719 0.00508
O14 0.00496 -0.00777 0.00275
O15 -0.00041 0.00150 0.00131
O16 0.00284 0.00314 0.00287
O17 0.00006 0.00065 0.00222
O18 -0.00218 0.00139 -0.00069
O19 -0.00064 0.00291 0.00237
O20 -0.01363 0.01127 0.00805
O21 0.00222 0.00016 -0.00571
O22 0.00273 0.00117 0.00180
O23 -0.00197 0.00735 -0.00537
O24 0.00092 0.00136 0.00398
O25 -0.01064 0.00610 0.00359
O26 -0.00042 0.00287 -0.00003
O27 -0.00255 -0.00099 0.00616
O28 -0.00537 -0.00359 -0.00228
O29 0.01534 -0.00426 -0.00154
O30 0.00056 0.00266 0.00012
O31 -0.01564 -0.00698 -0.00398
O32 -0.00209 -0.00073 0.00197
O33 0.00308 0.00157 -0.00582
O34 -0.00607 -0.01395 -0.00805
O35 -0.00115 0.00115 -0.00249
O36 0.00142 0.00527 0.00709
K1 0.00149 0.00369 -0.00033
K2 -0.00166 -0.00338 -0.00129
K3 -0.00202 0.00129 0.00097
K4 0.00196 -0.00068 -0.00028
Rb1 -0.00157 0.00016 -0.00191
Rb2 -0.00110 0.00295 0.00254
Rb3 0.00197 -0.00152 -0.00008
Rb4 0.00173 0.00066 -0.00018
Ta1 -0.03935 0.02894 0.02600
Ta2 0.00710 -0.00801 -0.00076
Ta3 0.00212 -0.00274 -0.00693
Ta4 0.00390 -0.00982 -0.00220
Ta5 -0.00288 0.00699 -0.00551
Ta6 -0.00317 -0.00320 -0.00608
Ta7 0.00853 -0.00106 0.01127
Ta8 -0.00434 -0.00400 0.00259
Ta9 0.01226 -0.00334 -0.00790
Ta10 -0.04978 0.01795 0.05023
Ta11 -0.00827 -0.00839 -0.00639
Ta12 0.00284 0.00266 0.00793
Au1 -0.00243 -0.00240 0.00163
Au2 -0.00007 -0.00150 0.00019
Au3 -0.00036 -0.00285 0.00148
Au4 -0.00105 -0.00052 0.00085

O3 moved by 0.00713 -0.01320 -0.00001
O1 -0.00124 -0.00015 -0.00312
O2 -0.01017 0.00835 0.00554
O3 -0.12331 0.05798 0.12727
O4 -0.01206 -0.01923 -0.02385
O5 0.00279 -0.00433 0.00190
O6 0.00022 0.00072 -0.00432
O7 -0.00225 0.00047 -0.00233
O8 0.02674 -0.02104 -0.01399
O9 0.00003 -0.00108 -0.00236
O10 -0.00156 -0.00348 -0.00160
O11 -0.00479 0.00661 -0.00169
O12 0.00564 -0.00135 0.00108
O13 0.00361 -0.00691 -0.00465
O14 0.00489 -0.00730 0.00136
O15 0.00462 0.00087 -0.00361
O16 -0.00055 -0.00117 -0.00185
O17 -0.00021 0.00051 -0.00057
O18 0.00165 -0.00283 0.00161
O19 -0.00128 -0.00039 -0.00086
O20 0.01149 -0.01025 -0.00305
O21 -0.00042 -0.00029 0.00299
O22 -0.00039 -0.00090 -0.00037
O23 -0.00326 0.00914 -0.00858
O24 0.00054 -0.00256 -0.00370
O25 0.01340 -0.01072 0.00077
O26 0.00255 -0.00342 0.00267
O27 0.00464 -0.00204 -0.00450
O28 0.00560 0.00454 0.00251
O29 -0.01193 0.01138 -0.00042
O30 0.00288 -0.00083 -0.00106
O31 0.01220 -0.00004 0.00598
O32 -0.00135 -0.00111 -0.00104
O33 -0.00521 0.00147 0.00427
O34 0.00603 0.01317 0.00782
O35 -0.00097 -0.00063 -0.00012
O36 -0.00383 -0.00091 -0.01162
K1 0.00223 0.00258 0.00026
K2 -0.00207 -0.00290 0.00136
K3 -0.00150 0.00107 0.00123
K4 0.00157 -0.00169 -0.00192
Rb1 -0.00069 -0.00062 0.00049
Rb2 -0.00204 0.00048 -0.00353
Rb3 0.00111 -0.00190 0.00104
Rb4 0.00054 -0.00019 0.00162
Ta1 0.03511 -0.01805 -0.03419
Ta2 -0.01034 0.00870 -0.00166
Ta3 0.00122 0.00200 0.00961
Ta4 0.00035 -0.00543 0.00477
Ta5 -0.00135 0.00826 0.00299
Ta6 -0.00369 -0.00109 0.00592
Ta7 -0.01516 0.00241 -0.00982
Ta8 0.00911 -0.00659 0.00510
Ta9 -0.01067 0.00380 0.00656
Ta10 0.05697 -0.02008 -0.05187
Ta11 0.01521 0.01276 0.00660
Ta12 -0.00457 -0.00308 -0.00689
Au1 0.00208 0.00335 -0.00131
Au2 0.00039 0.00054 -0.00052
Au3 0.00200 0.00366 -0.00136
Au4 -0.00056 -0.00023 -0.00098

O3 moved by -0.00008 -0.00353 0.01458
O1 0.00027 0.00260 0.00746
O2 0.00093 -0.03056 0.03641
O3 0.24247 0.00683 -0.37541
O4 0.02087 0.04892 0.03488
O5 -0.00489 0.00166 -0.00863
O6 0.00123 0.00222 0.00536
O7 0.00529 -0.00078 0.00455
O8 -0.00964 0.02032 -0.01032
O9 -0.00889 -0.00073 0.01337
O10 0.00038 0.00493 0.00201
O11 -0.00418 0.00630 -0.00017
O12 -0.00521 0.00256 -0.00754
O13 -0.02839 0.03257 0.03583
O14 0.00479 -0.00785 0.00484
O15 -0.00391 0.00327 0.00426
O16 0.00744 0.00993 0.00765
O17 0.00070 0.00040 0.00569
O18 -0.00514 0.00202 -0.00219
O19 -0.00068 0.00728 0.00100
O20 -0.04551 0.03538 0.02302
O21 0.01190 0.00102 -0.01140
O22 0.00854 0.00833 0.00598
O23 0.00058 0.00362 0.00006
O24 0.00157 0.00357 0.00916
O25 -0.00363 0.00587 -0.00690
O26 -0.00035 0.00487 -0.00252
O27 -0.00440 -0.00039 0.00711
O28 -0.00820 -0.00402 -0.00576
O29 0.02337 -0.01325 0.03824
O30 -0.00085 0.00455 0.00092
O31 -0.03358 -0.00048 -0.02112
O32 -0.00307 -0.00033 0.00457
O33 0.00835 0.00078 -0.01502
O34 -0.03744 -0.03733 -0.02314
O35 -0.00165 0.00057 -0.00405
O36 0.00485 0.01947 0.01940
K1 0.00090 0.00621 -0.00246
K2 -0.00157 -0.00389 -0.00406
K3 -0.00147 0.00455 0.00016
K4 0.00281 0.00103 0.00141
Rb1 -0.00221 0.00087 -0.00650
Rb2 -0.00493 0.00166 0.00248
Rb3 0.00324 -0.00061 -0.00187
Rb4 0.00328 0.00221 -0.00309
Ta1 -0.01634 -0.01813 0.06406
Ta2 0.01595 -0.02569 0.01289
Ta3 -0.00186 -0.01816 -0.02174
Ta4 0.00564 -0.00966 -0.01102
Ta5 -0.00454 0.00457 -0.01506
Ta6 -0.00506 -0.00707 -0.01621
Ta7 0.00822 -0.01149 0.03042
Ta8 -0.02749 -0.01364 -0.01650
Ta9 0.01856 -0.01437 0.00650
Ta10 -0.11401 -0.02564 0.18180
Ta11 -0.02214 -0.02294 -0.01327
Ta12 0.01664 0.01751 0.02637
Au1 -0.00324 -0.00285 0.00271
Au2 -0.00082 -0.00143 0.00071
Au3 -0.00112 -0.00289 0.00249
Au4 -0.00234 -0.00425 0.00217

O3 moved by 0.00008 0.00353 -0.01458
O1 -0.00173 -0.00142 -0.00782
O2 0.00442 0.01463 -0.02327
O3 -0.23784 -0.00541 0.37162
O4 -0.02362 -0.05002 -0.03660
O5 0.00683 -0.00429 0.00721
O6 0.00064 -0.00300 -0.01027
O7 -0.00517 -0.00035 -0.00621
O8 0.01062 -0.01907 0.00897
O9 0.00468 -0.00161 -0.01109
O10 -0.00270 -0.00699 -0.00302
O11 -0.00569 0.00875 -0.00391
O12 0.00828 -0.00313 0.00680
O13 0.02499 -0.03160 -0.03443
O14 0.00507 -0.00723 -0.00074
O15 0.00817 -0.00094 -0.00655
O16 -0.00512 -0.00791 -0.00665
O17 -0.00085 0.00077 -0.00405
O18 0.00459 -0.00349 0.00312
O19 -0.00125 -0.00468 0.00041
O20 0.04436 -0.03508 -0.01866
O21 -0.01013 -0.00115 0.00855
O22 -0.00617 -0.00803 -0.00458
O23 -0.00579 0.01287 -0.01405
O24 -0.00012 -0.00477 -0.00891
O25 0.00583 -0.01029 0.01160
O26 0.00248 -0.00534 0.00509
O27 0.00657 -0.00263 -0.00563
O28 0.00846 0.00499 0.00597
O29 -0.01975 0.02004 -0.03965
O30 0.00430 -0.00274 -0.00183
O31 0.03027 -0.00664 0.02352
O32 -0.00036 -0.00152 -0.00367
O33 -0.01053 0.00227 0.01355
O34 0.03735 0.03628 0.02243
O35 -0.00047 -0.00007 0.00146
O36 -0.00717 -0.01484 -0.02389
K1 0.00285 0.00002 0.00239
K2 -0.00216 -0.00238 0.00417
K3 -0.00205 -0.00216 0.00207
K4 0.00070 -0.00341 -0.00364
Rb1 -0.00003 -0.00131 0.00509
Rb2 0.00174 0.00179 -0.00362
Rb3 -0.00014 -0.00280 0.00285
Rb4 -0.00105 -0.00177 0.00455
Ta1 0.01772 0.02812 -0.07827
Ta2 -0.01935 0.02682 -0.01579
Ta3 0.00502 0.01721 0.02444
Ta4 -0.00139 -0.00555 0.01356
Ta5 0.00027 0.01067 0.01258
Ta6 -0.00182 0.00275 0.01614
Ta7 -0.01470 0.01301 -0.02902
Ta8 0.03201 0.00290 0.02429
Ta9 -0.01699 0.01459 -0.00730
Ta10 0.10749 0.02422 -0.16931
Ta11 0.02921 0.02740 0.01348
Ta12 -0.01832 -0.01789 -0.02539
Au1 0.00293 0.00385 -0.00242
Au2 0.00114 0.00047 -0.00102
Au3 0.00276 0.00365 -0.00236
Au4 0.00070 0.00344 -0.00228

O4 moved by 0.01500 0.00005 -0.00002
O1 0.01795 0.01256 0.03405
O2 -0.00924 0.01649 -0.01267
O3 -0.02122 0.00133 0.02453
O4 -0.25270 -0.20155 -0.11649
O5 0.00904 -0.00257 0.00213
O6 0.00028 0.00104 -0.00141
O7 0.03851 -0.01087 0.03050
O8 -0.00151 0.00156 0.00029
O9 -0.00500 -0.00200 0.00329
O10 -0.00580 -0.01152 -0.00720
O11 -0.00787 0.00906 -0.00265
O12 0.01012 -0.00423 0.00098
O13 -0.00188 0.00152 0.00379
O14 0.00984 -0.01288 0.00327
O15 0.01533 0.00089 -0.01179
O16 0.00760 0.00665 0.00548
O17 -0.00246 0.00419 0.00190
O18 0.00573 -0.00598 0.00027
O19 -0.00042 0.00053 0.00244
O20 0.04858 -0.00799 -0.00452
O21 -0.00215 0.00007 0.00624
O22 0.00570 0.00782 0.00708
O23 -0.00268 0.00871 -0.00700
O24 -0.01134 0.00117 0.01114
O25 0.01757 -0.00739 0.01510
O26 0.00068 -0.00172 0.00273
O27 -0.00459 -0.00121 0.00951
O28 0.00586 0.00497 0.00434
O29 0.00289 0.00272 0.00206
O30 -0.01632 0.01848 -0.00018
O31 0.03156 -0.00255 0.02659
O32 -0.00211 -0.00208 0.00511
O33 0.03570 0.01382 -0.03325
O34 -0.00420 -0.00679 -0.00421
O35 -0.00083 0.00233 -0.00366
O36 -0.00126 0.00353 0.00039
K1 0.00081 -0.00017 0.00170
K2 -0.00198 -0.00190 0.00259
K3 -0.00113 0.00169 0.00030
K4 0.00110 -0.00522 0.00027
Rb1 0.00252 0.00262 -0.00021
Rb2 -0.00272 0.00588 0.00246
Rb3 0.00129 -0.00161 -0.00094
Rb4 -0.00200 -0.00352 0.00345
Ta1 0.05068 0.06102 0.01515
Ta2 -0.02680 0.03119 -0.00050
Ta3 -0.00044 -0.00396 -0.00477
Ta4 0.02155 -0.00654 0.00047
Ta5 -0.02710 0.00669 -0.01249
Ta6 0.00500 -0.00832 -0.02319
Ta7 -0.01743 0.00961 -0.01632
Ta8 0.00082 -0.01110 -0.00424
Ta9 0.00160 -0.00264 -0.00802
Ta10 0.01549 0.00263 -0.01269
Ta11 0.09133 0.07496 0.03809
Ta12 -0.02392 0.00816 0.02333
Au1 0.00002 -0.00032 0.00006
Au2 0.00034 0.00012 -0.00065
Au3 0.00261 0.00393 -0.00176
Au4 -0.00099 -0.00129 -0.00026

O4 moved by -0.01500 -0.00005 0.00002
O1 -0.01962 -0.01140 -0.03449
O2 0.01413 -0.03283 0.02625
O3 0.01930 -0.00139 -0.02193
O4 0.25142 0.20286 0.11747
O5 -0.00713 -0.00003 -0.00359
O6 0.00159 -0.00189 -0.00347
O7 -0.03883 0.00985 -0.03268
O8 0.00208 -0.00013 -0.00121
O9 0.00076 -0.00034 -0.00100
O10 0.00342 0.00940 0.00609
O11 -0.00200 0.00603 -0.00147
O12 -0.00707 0.00367 -0.00173
O13 -0.00115 -0.00097 -0.00300
O14 0.00002 -0.00218 0.00083
O15 -0.01105 0.00143 0.00946
O16 -0.00531 -0.00468 -0.00448
O17 0.00231 -0.00299 -0.00024
O18 -0.00632 0.00453 0.00068
O19 -0.00152 0.00203 -0.00096
O20 -0.04944 0.00891 0.00916
O21 0.00393 -0.00019 -0.00897
O22 -0.00331 -0.00749 -0.00562
O23 -0.00256 0.00777 -0.00696
O24 0.01294 -0.00208 -0.01052
O25 -0.01498 0.00292 -0.01033
O26 0.00145 0.00122 -0.00013
O27 0.00669 -0.00181 -0.00788
O28 -0.00562 -0.00398 -0.00411
O29 0.00053 0.00437 -0.00405
O30 0.01995 -0.01662 -0.00064
O31 -0.03482 -0.00451 -0.02459
O32 -0.00127 0.00021 -0.00420
O33 -0.03814 -0.01103 0.03192
O34 0.00405 0.00587 0.00400
O35 -0.00129 -0.00184 0.00108
O36 -0.00113 0.00091 -0.00490
K1 0.00291 0.00645 -0.00176
K2 -0.00171 -0.00437 -0.00251
K3 -0.00240 0.00067 0.00190
K4 0.00241 0.00285 -0.00247
Rb1 -0.00481 -0.00302 -0.00128
Rb2 -0.00045 -0.00244 -0.00342
Rb3 0.00180 -0.00181 0.00190
Rb4 0.00426 0.00396 -0.00199
Ta1 -0.05272 -0.04565 -0.02009
Ta2 0.02358 -0.03004 -0.00216
Ta3 0.00370 0.00313 0.00737
Ta4 -0.01717 -0.00877 0.00209
Ta5 0.02277 0.00861 0.01002
Ta6 -0.01196 0.00394 0.02292
Ta7 0.01087 -0.00823 0.01776
Ta8 0.00389 0.00052 0.01190
Ta9 0.00004 0.00294 0.00689
Ta10 -0.00899 -0.00403 0.01127
Ta11 -0.08842 -0.07741 -0.04238
Ta12 0.02228 -0.00855 -0.02235
Au1 -0.00033 0.00129 0.00025
Au2 -0.00001 -0.00107 0.00032
Au3 -0.00095 -0.00313 0.00189
Au4 -0.00063 0.00052 0.00012

O4 moved by -0.00713 0.01320 0.00001
O1 0.00829 0.00895 0.02002
O2 0.01237 0.01431 0.00362
O3 -0.01036 0.00813 0.03741
O4 -0.05943 -0.15585 -0.06296
O5 0.00214 -0.00091 -0.00121
O6 0.00068 0.00096 -0.00177
O7 -0.00973 -0.01415 -0.00993
O8 -0.00191 0.00324 0.00097
O9 -0.00588 -0.00156 0.00554
O10 -0.00936 -0.00306 -0.00182
O11 -0.00823 0.01259 -0.00330
O12 0.00194 -0.00317 -0.00139
O13 -0.00311 0.00237 0.00339
O14 0.00590 -0.00891 0.00231
O15 0.00339 0.00022 -0.00213
O16 0.00203 0.00107 0.00144
O17 -0.00025 0.00275 0.00382
O18 0.00150 -0.00417 0.00057
O19 -0.00106 0.00171 0.00156
O20 0.00478 -0.01244 -0.00098
O21 -0.00026 -0.00050 0.00233
O22 0.00577 0.00653 0.00552
O23 -0.00217 0.00824 -0.00679
O24 0.00125 0.00493 0.02126
O25 -0.00452 -0.00950 -0.00225
O26 0.00057 0.00099 0.00086
O27 -0.00241 -0.00130 0.00695
O28 0.00271 0.00223 0.00297
O29 0.00399 0.00210 0.00246
O30 -0.00270 0.01910 0.00620
O31 0.02376 -0.00164 0.02519
O32 0.00028 -0.00397 0.00165
O33 0.01349 -0.00089 -0.01610
O34 -0.00470 -0.00625 -0.00244
O35 -0.00092 0.00098 -0.00214
O36 -0.00107 0.00399 0.00115
K1 0.00178 0.00042 0.00108
K2 -0.00128 -0.00188 -0.00016
K3 -0.00187 0.00178 0.00082
K4 0.00049 -0.00410 0.00010
Rb1 0.00035 -0.00075 0.00350
Rb2 0.00270 -0.00037 -0.00028
Rb3 0.00163 -0.00190 -0.00039
Rb4 -0.00077 -0.00187 0.00212
Ta1 -0.00047 0.06991 -0.00830
Ta2 0.00195 0.01152 0.00071
Ta3 0.00347 -0.00300 -0.00395
Ta4 0.01693 -0.01578 -0.00783
Ta5 -0.00686 0.01377 -0.00104
Ta6 -0.00443 -0.00571 -0.01647
Ta7 -0.00967 0.01505 -0.00806
Ta8 -0.00119 -0.00909 -0.00188
Ta9 0.00354 -0.00458 -0.00544
Ta10 0.01700 0.00167 -0.01841
Ta11 0.01540 0.05347 0.01144
Ta12 -0.00612 0.00548 0.01042
Au1 -0.00003 -0.00092 0.00040
Au2 0.00052 -0.00026 -0.00027
Au3 0.00116 0.00111 0.00018
Au4 -0.00099 -0.00106 -0.00023

O4 moved by 0.00713 -0.01320 -0.00001
O1 -0.00965 -0.00774 -0.02011
O2 -0.00675 -0.03033 0.01032
O3 0.00856 -0.00802 -0.03430
O4 0.05608 0.15480 0.06126
O5 -0.00019 -0.00164 -0.00027
O6 0.00120 -0.00179 -0.00311
O7 0.00989 0.01292 0.00824
O8 0.00246 -0.00178 -0.00188
O9 0.00165 -0.00078 -0.00327
O10 0.00714 0.00099 0.00077
O11 -0.00163 0.00250 -0.00082
O12 0.00110 0.00261 0.00059
O13 0.00007 -0.00181 -0.00258
O14 0.00397 -0.00620 0.00180
O15 0.00087 0.00214 -0.00018
O16 0.00033 0.00097 -0.00038
O17 0.00006 -0.00155 -0.00219
O18 -0.00206 0.00273 0.00035
O19 -0.00087 0.00085 -0.00008
O20 -0.00674 0.01327 0.00583
O21 0.00207 0.00038 -0.00507
O22 -0.00340 -0.00620 -0.00405
O23 -0.00306 0.00825 -0.00717
O24 0.00011 -0.00603 -0.02099
O25 0.00701 0.00510 0.00682
O26 0.00156 -0.00151 0.00176
O27 0.00449 -0.00172 -0.00529
O28 -0.00248 -0.00127 -0.00276
O29 -0.00055 0.00498 -0.00443
O30 0.00603 -0.01751 -0.00731
O31 -0.02722 -0.00532 -0.02316
O32 -0.00371 0.00211 -0.00069
O33 -0.01547 0.00400 0.01440
O34 0.00446 0.00525 0.00220
O35 -0.00121 -0.00045 -0.00048
O36 -0.00131 0.00047 -0.00563
K1 0.00194 0.00582 -0.00114
K2 -0.00244 -0.00440 0.00024
K3 -0.00166 0.00059 0.00138
K4 0.00304 0.00173 -0.00231
Rb1 -0.00262 0.00032 -0.00491
Rb2 -0.00580 0.00382 -0.00067
Rb3 0.00146 -0.00151 0.00135
Rb4 0.00303 0.00233 -0.00066
Ta1 -0.00317 -0.05955 0.00077
Ta2 -0.00524 -0.01073 -0.00328
Ta3 -0.00024 0.00213 0.00653
Ta4 -0.01266 0.00050 0.01047
Ta5 0.00249 0.00152 -0.00154
Ta6 -0.00234 0.00136 0.01611
Ta7 0.00307 -0.01368 0.00954
Ta8 0.00587 -0.00152 0.00952
Ta9 -0.00188 0.00490 0.00429
Ta10 -0.01037 -0.00304 0.01684
Ta11 -0.00903 -0.04863 -0.01134
Ta12 0.00443 -0.00577 -0.00922
Au1 -0.00030 0.00187 -0.00008
Au2 -0.00020 -0.00069 -0.00006
Au3 0.00046 -0.00033 -0.00006
Au4 -0.00064 0.00028 0.00009

O4 moved by -0.00008 -0.00353 0.01458
O1 0.00240 0.00245 0.00993
O2 -0.00783 -0.00762 -0.00791
O3 -0.00763 0.01683 0.02917
O4 -0.06533 -0.06094 -0.11192
O5 0.00036 -0.00077 -0.00245
O6 0.00060 -0.00028 -0.00084
O7 0.02504 -0.00201 0.01142
O8 -0.00170 0.00202 0.00051
O9 -0.00474 -0.00096 0.00377
O10 -0.00343 -0.00290 -0.00338
O11 -0.00631 0.00917 -0.00300
O12 0.00245 -0.00036 -0.00262
O13 -0.00222 0.00168 0.00375
O14 0.00679 -0.00956 0.00302
O15 0.00684 0.00234 -0.00559
O16 0.00457 0.00459 0.00366
O17 -0.00103 0.00435 0.00150
O18 0.00074 -0.00110 0.00065
O19 -0.00070 0.00047 0.00270
O20 -0.00701 -0.00151 -0.00439
O21 0.00000 0.00036 0.00197
O22 0.00551 0.00604 0.00446
O23 -0.00248 0.00734 -0.00534
O24 0.00222 0.01780 0.02571
O25 0.01516 -0.00112 0.00647
O26 0.00116 -0.00249 0.00323
O27 -0.00286 -0.00106 0.00740
O28 0.00135 0.00204 0.00113
O29 0.00419 0.00261 0.00297
O30 -0.00358 0.00605 -0.00511
O31 0.00011 -0.00294 0.00513
O32 -0.00103 -0.00130 0.00303
O33 -0.00525 -0.00402 -0.01231
O34 -0.00293 -0.00321 -0.00132
O35 -0.00084 -0.00002 -0.00130
O36 -0.00092 0.00346 0.00141
K1 0.00172 0.00251 0.00084
K2 -0.00022 -0.00274 -0.00152
K3 -0.00154 0.00169 -0.00027
K4 0.00167 -0.00108 -0.00039
Rb1 -0.00126 0.00384 -0.00397
Rb2 -0.00078 0.00170 0.00235
Rb3 0.00155 -0.00175 -0.00087
Rb4 0.00055 -0.00016 0.00127
Ta1 0.01118 0.00095 0.02761
Ta2 -0.00538 0.00084 0.01065
Ta3 0.00109 -0.00253 -0.00546
Ta4 0.01041 -0.01255 0.00332
Ta5 -0.01315 0.00462 -0.00774
Ta6 -0.00814 -0.01066 -0.01404
Ta7 -0.00766 -0.00216 -0.00261
Ta8 -0.00071 -0.00776 -0.00330
Ta9 0.00310 -0.00022 -0.00679
Ta10 0.01405 0.00006 -0.01632
Ta11 0.04162 0.03700 0.04993
Ta12 0.00028 0.00200 0.00274
Au1 -0.00042 0.00016 0.00034
Au2 0.00018 0.00006 -0.00069
Au3 0.00111 0.00117 -0.00026
Au4 -0.00093 -0.00044 -0.00038

O4 moved by 0.00008 0.00353 -0.01458
O1 -0.00366 -0.00113 -0.00988
O2 0.01305 -0.00883 0.02197
O3 0.00579 -0.01632 -0.02606
O4 0.06397 0.06199 0.11017
O5 0.00157 -0.00178 0.00095
O6 0.00128 -0.00056 -0.00404
O7 -0.02523 0.00077 -0.01315
O8 0.00224 -0.00057 -0.00142
O9 0.00051 -0.00139 -0.00147
O10 0.00109 0.00089 0.00233
O11 -0.00355 0.00591 -0.00111
O12 0.00059 -0.00018 0.00182
O13 -0.00082 -0.00111 -0.00293
O14 0.00307 -0.00554 0.00110
O15 -0.00261 0.00000 0.00329
O16 -0.00223 -0.00258 -0.00261
O17 0.00086 -0.00323 0.00016
O18 -0.00132 -0.00031 0.00026
O19 -0.00123 0.00208 -0.00121
O20 0.00516 0.00236 0.00935
O21 0.00182 -0.00047 -0.00475
O22 -0.00316 -0.00575 -0.00299
O23 -0.00274 0.00915 -0.00861
O24 -0.00086 -0.01942 -0.02586
O25 -0.01250 -0.00325 -0.00191
O26 0.00097 0.00194 -0.00060
O27 0.00494 -0.00197 -0.00576
O28 -0.00117 -0.00110 -0.00095
O29 -0.00075 0.00448 -0.00494
O30 0.00699 -0.00417 0.00419
O31 -0.00392 -0.00415 -0.00347
O32 -0.00241 -0.00056 -0.00209
O33 0.00310 0.00705 0.01064
O34 0.00270 0.00222 0.00106
O35 -0.00129 0.00053 -0.00132
O36 -0.00146 0.00100 -0.00589
K1 0.00199 0.00377 -0.00092
K2 -0.00352 -0.00354 0.00161
K3 -0.00198 0.00068 0.00247
K4 0.00186 -0.00127 -0.00180
Rb1 -0.00101 -0.00433 0.00254
Rb2 -0.00231 0.00172 -0.00331
Rb3 0.00154 -0.00166 0.00183
Rb4 0.00172 0.00061 0.00016
Ta1 -0.01664 0.00821 -0.03591
Ta2 0.00214 -0.00001 -0.01318
Ta3 0.00214 0.00168 0.00803
Ta4 -0.00611 -0.00267 -0.00085
Ta5 0.00884 0.01074 0.00520
Ta6 0.00149 0.00642 0.01371
Ta7 0.00115 0.00337 0.00419
Ta8 0.00538 -0.00285 0.01096
Ta9 -0.00143 0.00057 0.00566
Ta10 -0.00739 -0.00142 0.01474
Ta11 -0.03475 -0.03279 -0.04879
Ta12 -0.00191 -0.00230 -0.00159
Au1 0.00009 0.00079 -0.00002
Au2 0.00014 -0.00102 0.00036
Au3 0.00049 -0.00039 0.00038
Au4 -0.00070 -0.00033 0.00024

O5 moved by 0.01500 0.00005 -0.00002
O1 -0.00133 0.00031 -0.00301
O2 0.00330 -0.00983 0.00735
O3 0.00413 0.00073 -0.00447
O4 0.00695 0.00560 0.00011
O5 -0.18015 -0.05901 -0.04938
O6 0.00025 0.00000 -0.00171
O7 -0.00246 0.00125 -0.00416
O8 -0.00758 0.00607 -0.00359
O9 -0.00331 -0.00065 0.00449
O10 0.01821 0.00192 0.01879
O11 -0.00475 0.00942 -0.00162
O12 -0.01492 0.01509 -0.00367
O13 -0.00233 0.00288 0.00067
O14 0.00401 -0.00786 0.00297
O15 -0.01312 0.00177 0.00941
O16 0.00095 0.00170 0.00183
O17 0.00218 -0.00011 0.00291
O18 -0.01153 0.00351 0.00574
O19 -0.00113 0.00155 0.00076
O20 0.01909 -0.02067 0.00244
O21 -0.00035 -0.00037 -0.00115
O22 0.00172 0.00032 0.00103
O23 -0.00224 0.00729 -0.00600
O24 0.00464 -0.00114 -0.00242
O25 0.00828 -0.01495 -0.00420
O26 0.00248 0.00257 -0.00071
O27 0.00182 -0.00165 0.00003
O28 -0.00048 0.00160 0.00066
O29 0.00397 0.00309 0.00019
O30 0.00752 -0.00129 -0.00289
O31 -0.00400 -0.00604 -0.00152
O32 -0.00284 -0.00082 0.00131
O33 0.04351 0.01444 -0.02465
O34 0.02664 0.03725 0.01757
O35 0.01027 -0.00825 0.01716
O36 -0.00092 0.00351 0.00067
K1 0.00468 0.00246 -0.00026
K2 -0.00228 -0.00287 -0.00124
K3 -0.00360 0.00147 0.00028
K4 -0.00138 0.00128 -0.00109
Rb1 -0.00126 -0.00054 -0.00107
Rb2 -0.00190 -0.00048 0.00047
Rb3 0.00189 -0.00192 -0.00073
Rb4 0.00132 0.00141 0.00045
Ta1 -0.01467 0.00901 0.00315
Ta2 0.02855 0.00027 0.01830
Ta3 0.00419 -0.00199 -0.00292
Ta4 -0.00917 -0.01447 -0.00701
Ta5 0.00610 0.00845 -0.00502
Ta6 -0.00516 -0.00096 0.00049
Ta7 0.00882 0.00172 0.00425
Ta8 0.00121 -0.00451 0.00157
Ta9 -0.00046 -0.00313 0.00214
Ta10 -0.00620 -0.01427 -0.00430
Ta11 -0.01600 -0.00255 0.02220
Ta12 0.03948 -0.01193 0.01172
Au1 0.04285 0.04353 -0.01732
Au2 0.00161 0.00048 -0.00184
Au3 0.00413 -0.00264 -0.00127
Au4 0.00083 0.00296 -0.00193

O5 moved by -0.01500 -0.00005 0.00002
O1 -0.00015 0.00085 0.00265
O2 0.00194 -0.00660 0.00657
O3 -0.00589 -0.00058 0.00717
O4 -0.00917 -0.00576 -0.00151
O5 0.17907 0.05353 0.04500
O6 0.00162 -0.00084 -0.00316
O7 0.00257 -0.00237 0.00244
O8 0.00819 -0.00482 0.00277
O9 -0.00089 -0.00169 -0.00224
O10 -0.02093 -0.00396 -0.02029
O11 -0.00507 0.00561 -0.00249
O12 0.01766 -0.01569 0.00292
O13 -0.00071 -0.00230 0.00013
O14 0.00584 -0.00721 0.00114
O15 0.01743 0.00046 -0.01172
O16 0.00136 0.00030 -0.00081
O17 -0.00234 0.00125 -0.00127
O18 0.01084 -0.00507 -0.00491
O19 -0.00080 0.00102 0.00070
O20 -0.02089 0.02116 0.00239
O21 0.00216 0.00025 -0.00162
O22 0.00063 -0.00005 0.00039
O23 -0.00298 0.00919 -0.00795
O24 -0.00316 -0.00005 0.00266
O25 -0.00608 0.01071 0.00875
O26 -0.00032 -0.00307 0.00330
O27 0.00032 -0.00137 0.00153
O28 0.00071 -0.00064 -0.00045
O29 -0.00051 0.00400 -0.00216
O30 -0.00405 0.00310 0.00193
O31 0.00058 -0.00106 0.00350
O32 -0.00060 -0.00103 -0.00038
O33 -0.04445 -0.01108 0.02246
O34 -0.02634 -0.03764 -0.01757
O35 -0.01208 0.00847 -0.01915
O36 -0.00146 0.00097 -0.00515
K1 -0.00096 0.00380 0.00011
K2 -0.00145 -0.00342 0.00133
K3 0.00006 0.00090 0.00191
K4 0.00488 -0.00360 -0.00111
Rb1 -0.00102 0.00007 -0.00037
Rb2 -0.00120 0.00386 -0.00144
Rb3 0.00120 -0.00149 0.00169
Rb4 0.00097 -0.00094 0.00098
Ta1 0.00978 0.00145 -0.01069
Ta2 -0.03192 0.00238 -0.02165
Ta3 -0.00095 0.00113 0.00554
Ta4 0.01344 -0.00065 0.00963
Ta5 -0.01031 0.00679 0.00253
Ta6 -0.00170 -0.00332 -0.00060
Ta7 -0.01542 -0.00027 -0.00278
Ta8 0.00349 -0.00606 0.00610
Ta9 0.00205 0.00341 -0.00319
Ta10 0.01267 0.01266 0.00276
Ta11 0.02261 0.00677 -0.02168
Ta12 -0.03830 0.01422 -0.00782
Au1 -0.04373 -0.04409 0.01852
Au2 -0.00128 -0.00144 0.00153
Au3 -0.00255 0.00346 0.00142
Au4 -0.00245 -0.00365 0.00169

O5 moved by -0.00713 0.01320 0.00001
O1 0.00000 -0.00065 -0.00035
O2 -0.00139 -0.00054 0.00632
O3 -0.00598 0.00139 0.00729
O4 -0.00619 -0.00313 -0.00071
O5 0.04053 -0.20740 0.07604
O6 0.00075 -0.00009 -0.00256
O7 0.00264 -0.00109 0.00004
O8 0.00669 -0.00060 -0.00535
O9 -0.00053 -0.00161 -0.00235
O10 -0.01601 -0.01531 -0.01252
O11 -0.00355 0.00580 -0.00150
O12 0.01226 0.04470 0.01468
O13 -0.00123 0.00087 -0.00222
O14 0.00574 -0.00647 0.00013
O15 0.01715 0.00233 -0.02371
O16 -0.00025 -0.00155 -0.00349
O17 -0.00137 0.00118 -0.00109
O18 0.00193 -0.00227 0.00960
O19 -0.00065 0.00177 -0.00097
O20 -0.02678 0.03622 0.00221
O21 -0.00242 -0.00038 0.00383
O22 0.00026 0.00012 -0.00016
O23 -0.00296 0.00875 -0.00810
O24 -0.00103 -0.00099 0.00012
O25 -0.01189 0.00453 0.01129
O26 0.00203 -0.00049 0.00034
O27 0.00277 -0.00118 -0.00204
O28 0.00444 0.00585 0.00367
O29 0.00002 0.00413 -0.00245
O30 -0.00056 0.00085 0.00068
O31 -0.00321 -0.00051 0.00367
O32 0.00046 -0.00195 -0.00219
O33 -0.01248 -0.00893 0.00680
O34 -0.00372 -0.00315 -0.00246
O35 -0.00719 -0.00932 -0.00620
O36 -0.00090 0.00361 -0.00466
K1 0.00086 0.00565 -0.00194
K2 -0.00130 -0.00318 0.00231
K3 -0.00106 0.00150 0.00202
K4 0.00460 -0.00305 -0.00152
Rb1 -0.00121 -0.00075 -0.00036
Rb2 -0.00338 -0.00025 -0.00156
Rb3 0.00144 -0.00154 0.00116
Rb4 0.00119 -0.00157 0.00145
Ta1 0.01609 -0.00396 -0.01393
Ta2 -0.02888 0.05064 -0.04084
Ta3 0.00099 0.00153 0.00791
Ta4 0.00724 -0.00140 0.00738
Ta5 -0.01210 0.00721 0.01027
Ta6 -0.00302 -0.00205 0.00342
Ta7 0.00103 -0.00570 -0.01822
Ta8 0.00613 -0.00670 0.00401
Ta9 -0.00696 -0.00173 0.00433
Ta10 0.00737 -0.00692 0.00004
Ta11 0.01004 0.00634 -0.00692
Ta12 -0.00091 0.05040 0.00191
Au1 0.01524 0.05673 -0.01818
Au2 0.00072 0.00127 -0.00178
Au3 0.00175 0.00448 -0.00098
Au4 -0.00323 -0.00144 -0.00161

O5 moved by 0.00713 -0.01320 -0.00001
O1 -0.00143 0.00184 0.00007
O2 0.00657 -0.01590 0.00762
O3 0.00409 -0.00127 -0.00441
O4 0.00371 0.00274 -0.00073
O5 -0.03281 0.20037 -0.07350
O6 0.00113 -0.00075 -0.00234
O7 -0.00244 -0.00009 -0.00167
O8 -0.00646 0.00177 0.00470
O9 -0.00368 -0.00074 0.00459
O10 0.01344 0.01297 0.01129
O11 -0.00629 0.00926 -0.00260
O12 -0.00882 -0.04394 -0.01510
O13 -0.00179 -0.00034 0.00302
O14 0.00413 -0.00858 0.00395
O15 -0.01254 -0.00007 0.02107
O16 0.00255 0.00353 0.00447
O17 0.00120 -0.00002 0.00272
O18 -0.00235 0.00063 -0.00879
O19 -0.00127 0.00081 0.00245
O20 0.02447 -0.03455 0.00266
O21 0.00421 0.00025 -0.00653
O22 0.00209 0.00016 0.00158
O23 -0.00228 0.00775 -0.00587
O24 0.00244 -0.00019 0.00021
O25 0.01395 -0.00872 -0.00660
O26 0.00008 0.00000 0.00226
O27 -0.00067 -0.00184 0.00365
O28 -0.00420 -0.00488 -0.00341
O29 0.00337 0.00296 0.00043
O30 0.00394 0.00102 -0.00159
O31 -0.00021 -0.00657 -0.00161
O32 -0.00386 0.00009 0.00309
O33 0.00980 0.01193 -0.00813
O34 0.00312 0.00159 0.00199
O35 0.00515 0.00995 0.00383
O36 -0.00150 0.00081 0.00012
K1 0.00287 0.00058 0.00174
K2 -0.00241 -0.00311 -0.00220
K3 -0.00246 0.00087 0.00019
K4 -0.00110 0.00066 -0.00070
Rb1 -0.00106 0.00029 -0.00107
Rb2 0.00028 0.00366 0.00059
Rb3 0.00165 -0.00187 -0.00018
Rb4 0.00108 0.00200 0.00001
Ta1 -0.02055 0.01447 0.00610
Ta2 0.02199 -0.04510 0.03323
Ta3 0.00225 -0.00235 -0.00523
Ta4 -0.00286 -0.01377 -0.00477
Ta5 0.00765 0.00799 -0.01265
Ta6 -0.00383 -0.00226 -0.00358
Ta7 -0.00764 0.00722 0.01940
Ta8 -0.00138 -0.00388 0.00370
Ta9 0.00861 0.00201 -0.00549
Ta10 -0.00068 0.00575 -0.00151
Ta11 -0.00296 -0.00195 0.00682
Ta12 -0.00055 -0.05054 -0.00084
Au1 -0.01684 -0.05732 0.01960
Au2 -0.00040 -0.00229 0.00146
Au3 -0.00005 -0.00369 0.00107
Au4 0.00156 0.00068 0.00139

O5 moved by -0.00008 -0.00353 0.01458
O1 -0.00349 0.00077 0.00189
O2 0.00533 -0.01018 0.00451
O3 0.00521 -0.00035 -0.00727
O4 0.00184 0.00087 -0.00226
O5 -0.02909 0.11772 -0.17562
O6 0.00048 -0.00027 0.00097
O7 -0.00278 -0.00065 -0.00170
O8 -0.00125 0.00014 -0.00551
O9 -0.00448 -0.00098 0.00733
O10 0.02318 0.00752 0.01573
O11 -0.00515 0.01015 -0.00232
O12 -0.00486 -0.01696 -0.02121
O13 -0.00105 0.00091 0.00323
O14 0.00428 -0.00999 0.00537
O15 -0.00871 -0.01259 0.02861
O16 0.00344 0.00421 0.00646
O17 0.00206 0.00024 0.00448
O18 -0.00556 0.02019 0.01432
O19 -0.00099 -0.00075 0.00372
O20 0.02559 -0.03744 0.00455
O21 0.00043 0.00103 -0.00227
O22 0.00299 0.00190 0.00329
O23 -0.00245 0.00750 -0.00447
O24 0.00258 -0.00036 0.00121
O25 0.00482 -0.00115 -0.00851
O26 0.00045 -0.00154 0.00257
O27 -0.00192 -0.00165 0.00584
O28 -0.00171 0.00009 -0.00131
O29 0.00413 0.00314 0.00183
O30 0.00445 0.00095 -0.00209
O31 -0.00433 -0.00322 -0.00587
O32 -0.00491 0.00010 0.00473
O33 0.00137 0.00036 -0.01740
O34 0.01168 0.01750 0.01174
O35 0.00852 0.00291 0.00460
O36 -0.00163 0.00152 0.00175
K1 0.00250 -0.00014 0.00108
K2 -0.00257 -0.00271 -0.00325
K3 -0.00261 0.00117 -0.00058
K4 0.00094 -0.00022 0.00101
Rb1 -0.00117 -0.00031 -0.00177
Rb2 -0.00070 0.00244 0.00164
Rb3 0.00149 -0.00228 -0.00193
Rb4 0.00164 0.00151 -0.00035
Ta1 -0.01644 0.01097 0.01698
Ta2 0.00234 -0.00382 0.04762
Ta3 0.00136 -0.00177 -0.01091
Ta4 -0.00729 -0.01614 -0.00931
Ta5 0.01063 0.01003 -0.01812
Ta6 -0.00276 -0.00299 -0.00869
Ta7 0.00132 -0.00875 0.01778
Ta8 0.00068 -0.00588 -0.00217
Ta9 0.00512 0.00054 -0.00638
Ta10 -0.00504 -0.00221 -0.00256
Ta11 0.00037 0.00074 0.00675
Ta12 0.01510 -0.01682 0.03865
Au1 -0.03520 -0.06727 0.04823
Au2 0.00115 0.00231 0.00129
Au3 -0.00193 -0.00066 0.00196
Au4 0.00266 0.00062 0.00216

O5 moved by 0.00008 0.00353 -0.01458
O1 0.00207 0.00040 -0.00220
O2 -0.00014 -0.00625 0.00947
O3 -0.00706 0.00048 0.01009
O4 -0.00423 -0.00116 0.00085
O5 0.03565 -0.12150 0.17598
O6 0.00140 -0.00058 -0.00588
O7 0.00298 -0.00050 0.00007
O8 0.00161 0.00100 0.00455
O9 0.00028 -0.00137 -0.00511
O10 -0.02607 -0.00975 -0.01709
O11 -0.00469 0.00487 -0.00177
O12 0.00786 0.01625 0.02070
O13 -0.00198 -0.00035 -0.00247
O14 0.00559 -0.00504 -0.00131
O15 0.01315 0.01537 -0.03172
O16 -0.00115 -0.00224 -0.00551
O17 -0.00224 0.00092 -0.00285
O18 0.00491 -0.02128 -0.01305
O19 -0.00094 0.00332 -0.00227
O20 -0.02785 0.03898 0.00008
O21 0.00135 -0.00115 -0.00049
O22 -0.00065 -0.00164 -0.00189
O23 -0.00279 0.00900 -0.00950
O24 -0.00115 -0.00083 -0.00091
O25 -0.00240 -0.00341 0.01308
O26 0.00169 0.00105 0.00001
O27 0.00406 -0.00137 -0.00429
O28 0.00193 0.00088 0.00152
O29 -0.00073 0.00395 -0.00385
O30 -0.00106 0.00089 0.00118
O31 0.00091 -0.00387 0.00790
O32 0.00153 -0.00196 -0.00385
O33 -0.00357 0.00257 0.01587
O34 -0.01204 -0.01882 -0.01193
O35 -0.01035 -0.00238 -0.00698
O36 -0.00077 0.00292 -0.00630
K1 0.00124 0.00633 -0.00146
K2 -0.00114 -0.00357 0.00337
K3 -0.00092 0.00119 0.00280
K4 0.00259 -0.00215 -0.00321
Rb1 -0.00110 -0.00015 0.00034
Rb2 -0.00241 0.00095 -0.00264
Rb3 0.00160 -0.00113 0.00291
Rb4 0.00063 -0.00107 0.00179
Ta1 0.01189 -0.00048 -0.02488
Ta2 -0.00803 0.00801 -0.05226
Ta3 0.00189 0.00096 0.01363
Ta4 0.01169 0.00105 0.01197
Ta5 -0.01514 0.00517 0.01583
Ta6 -0.00411 -0.00130 0.00858
Ta7 -0.00785 0.01018 -0.01619
Ta8 0.00406 -0.00469 0.00991
Ta9 -0.00351 -0.00028 0.00533
Ta10 0.01166 0.00086 0.00112
Ta11 0.00654 0.00359 -0.00668
Ta12 -0.01621 0.01729 -0.03798
Au1 0.03304 0.06504 -0.04667
Au2 -0.00082 -0.00324 -0.00159
Au3 0.00356 0.00144 -0.00185
Au4 -0.00428 -0.00138 -0.00233

O6 moved by 0.01500 0.00005 -0.00002
O1 -0.00069 0.00383 0.00359
O2 0.00163 -0.00827 0.00703
O3 -0.00238 0.00007 0.00169
O4 -0.00183 -0.00077 -0.00122
O5 0.00028 -0.00187 -0.00137
O6 -0.21332 0.13031 0.04944
O7 -0.00147 0.00081 -0.00245
O8 -0.00175 0.00168 0.00237
O9 0.02862 -0.01967 -0.01922
O10 -0.00281 -0.00387 -0.00447
O11 -0.00353 0.00824 -0.00421
O12 0.00369 -0.00354 -0.00428
O13 0.01041 -0.00061 0.02421
O14 0.00596 -0.00955 0.00173
O15 0.00275 0.00074 -0.00424
O16 -0.02228 -0.01482 -0.01257
O17 0.00886 -0.00020 0.00531
O18 0.00150 -0.00377 0.00051
O19 0.01900 -0.01697 0.02387
O20 -0.00025 -0.00138 0.00200
O21 0.03299 0.00295 -0.04689
O22 0.05062 0.03340 0.00266
O23 0.01338 -0.01950 -0.00427
O24 0.00600 -0.00003 0.00269
O25 0.00075 -0.00429 0.00012
O26 0.00245 -0.00240 0.00394
O27 0.00992 0.00036 -0.00475
O28 0.00694 0.00666 0.00321
O29 -0.01718 0.00425 -0.01323
O30 0.00599 -0.00050 -0.00258
O31 -0.00360 -0.00232 -0.00205
O32 -0.00575 0.00296 0.00165
O33 -0.00018 0.00134 -0.00171
O34 -0.00128 -0.00018 -0.00017
O35 -0.00088 0.00004 -0.00139
O36 -0.01504 0.00986 -0.00600
K1 0.00506 0.00232 0.00163
K2 -0.00319 0.00187 -0.00021
K3 -0.00125 0.00186 0.00111
K4 0.00145 -0.00165 -0.00103
Rb1 0.00298 0.00416 -0.00399
Rb2 -0.00169 0.00132 0.00021
Rb3 -0.00264 -0.00214 -0.00032
Rb4 -0.00150 0.00081 -0.00170
Ta1 -0.00024 0.00712 -0.00124
Ta2 -0.00072 0.00507 0.00359
Ta3 0.06186 -0.04099 0.00494
Ta4 -0.01690 -0.01075 0.01653
Ta5 0.00858 0.01217 0.00560
Ta6 -0.02792 -0.02432 -0.01513
Ta7 -0.01711 0.00185 0.01681
Ta8 0.07045 -0.04763 -0.01028
Ta9 -0.01521 -0.00096 -0.00959
Ta10 0.01745 -0.01111 -0.00508
Ta11 0.00176 0.00141 -0.00043
Ta12 -0.00175 0.00152 0.00139
Au1 0.00037 0.00092 0.00021
Au2 0.00251 0.00346 -0.00208
Au3 0.00139 0.00145 -0.00002
Au4 -0.00130 -0.00073 0.00012

O6 moved by -0.01500 -0.00005 0.00002
O1 -0.00082 -0.00263 -0.00383
O2 0.00358 -0.00819 0.00689
O3 0.00056 0.00007 0.00110
O4 -0.00053 0.00051 -0.00020
O5 0.00165 -0.00071 -0.00012
O6 0.21096 -0.13198 -0.04752
O7 0.00161 -0.00194 0.00077
O8 0.00235 -0.00023 -0.00329
O9 -0.03324 0.01775 0.02177
O10 0.00052 0.00186 0.00345
O11 -0.00627 0.00679 0.00009
O12 -0.00063 0.00294 0.00345
O13 -0.01355 0.00125 -0.02363
O14 0.00390 -0.00555 0.00237
O15 0.00148 0.00159 0.00193
O16 0.02471 0.01652 0.01369
O17 -0.00896 0.00134 -0.00359
O18 -0.00204 0.00229 0.00040
O19 -0.02103 0.01940 -0.02222
O20 -0.00163 0.00222 0.00289
O21 -0.03063 -0.00299 0.04360
O22 -0.04714 -0.03238 -0.00130
O23 -0.01835 0.03533 -0.00951
O24 -0.00454 -0.00113 -0.00231
O25 0.00164 -0.00017 0.00436
O26 -0.00031 0.00191 -0.00135
O27 -0.00772 -0.00336 0.00626
O28 -0.00668 -0.00567 -0.00300
O29 0.02038 0.00293 0.01135
O30 -0.00257 0.00235 0.00168
O31 0.00014 -0.00475 0.00401
O32 0.00226 -0.00473 -0.00071
O33 -0.00194 0.00168 0.00012
O34 0.00108 -0.00076 -0.00004
O35 -0.00126 0.00044 -0.00121
O36 0.01250 -0.00556 0.00192
K1 -0.00134 0.00398 -0.00167
K2 -0.00055 -0.00813 0.00028
K3 -0.00227 0.00050 0.00109
K4 0.00208 -0.00072 -0.00117
Rb1 -0.00522 -0.00472 0.00259
Rb2 -0.00141 0.00209 -0.00117
Rb3 0.00570 -0.00125 0.00128
Rb4 0.00377 -0.00035 0.00311
Ta1 -0.00443 0.00343 -0.00642
Ta2 -0.00256 -0.00420 -0.00616
Ta3 -0.05946 0.04406 -0.00436
Ta4 0.02114 -0.00441 -0.01413
Ta5 -0.01272 0.00314 -0.00807
Ta6 0.02084 0.01969 0.01473
Ta7 0.01044 -0.00042 -0.01514
Ta8 -0.06156 0.03398 0.01284
Ta9 0.01669 0.00121 0.00853
Ta10 -0.01099 0.00963 0.00353
Ta11 0.00515 0.00286 0.00056
Ta12 0.00010 -0.00180 -0.00028
Au1 -0.00070 0.00004 0.00012
Au2 -0.00216 -0.00439 0.00177
Au3 0.00024 -0.00067 0.00016
Au4 -0.00028 0.00001 -0.00024

O6 moved by -0.00713 0.01320 0.00001
O1 0.00050 -0.00180 -0.00175
O2 0.00217 -0.00772 0.00424
O3 -0.00084 -0.00141 0.00325
O4 0.00041 0.00224 0.00017
O5 0.00166 -0.00049 -0.00018
O6 0.22116 -0.31386 0.02481
O7 0.00580 0.00174 0.00176
O8 0.00236 -0.00413 -0.00305
O9 -0.04607 0.01229 0.03387
O10 0.00031 0.00200 0.00415
O11 -0.00307 0.00247 -0.00079
O12 -0.00084 0.00377 0.00388
O13 -0.01100 -0.00826 -0.01963
O14 0.00433 -0.00130 0.00298
O15 0.00065 0.00201 0.00480
O16 0.02972 0.04790 0.01905
O17 -0.00834 0.00034 -0.00237
O18 -0.00181 0.00360 0.00003
O19 -0.02940 0.03582 -0.03921
O20 -0.00287 0.00343 0.00306
O21 -0.03346 -0.00126 0.05189
O22 -0.02966 -0.03233 -0.00606
O23 -0.03043 0.03699 -0.00378
O24 -0.00405 0.00032 -0.00112
O25 0.00113 0.00055 0.00467
O26 -0.00142 0.00175 -0.00197
O27 -0.00734 -0.00325 0.00525
O28 -0.00809 -0.00798 -0.00409
O29 0.02156 0.00240 0.04017
O30 -0.00275 0.00261 0.00194
O31 -0.00047 -0.00504 0.00354
O32 0.00499 -0.00182 -0.00088
O33 -0.00163 0.00201 -0.00006
O34 0.00253 -0.00017 0.00119
O35 -0.00094 0.00226 -0.00178
O36 0.01236 -0.00707 -0.02454
K1 -0.00056 0.00769 0.00107
K2 0.00134 -0.01055 -0.00038
K3 -0.00265 -0.00209 0.00003
K4 0.00201 -0.00058 -0.00088
Rb1 -0.00523 0.00639 -0.00139
Rb2 -0.00190 0.00207 -0.00056
Rb3 0.00395 -0.00148 0.00088
Rb4 0.00466 0.00005 0.00332
Ta1 -0.00215 0.00122 -0.00587
Ta2 -0.00094 -0.00570 -0.00778
Ta3 -0.09278 0.15090 -0.03392
Ta4 0.02263 0.00092 -0.01912
Ta5 -0.02429 -0.00820 -0.01939
Ta6 0.01470 0.01482 0.01072
Ta7 0.01336 -0.00065 -0.01683
Ta8 -0.02403 0.05451 -0.02267
Ta9 0.02055 0.00961 0.01277
Ta10 -0.01251 0.02727 -0.00599
Ta11 0.00387 -0.00046 -0.00050
Ta12 -0.00105 -0.00443 0.00006
Au1 -0.00043 0.00029 0.00022
Au2 -0.00418 -0.00711 0.00284
Au3 0.00015 -0.00107 0.00014
Au4 -0.00172 -0.00203 -0.00019

O6 moved by 0.00713 -0.01320 -0.00001
O1 -0.00201 0.00291 0.00144
O2 0.00303 -0.00870 0.00964
O3 -0.00097 0.00154 -0.00047
O4 -0.00277 -0.00250 -0.00159
O5 0.00028 -0.00210 -0.00132
O6 -0.21375 0.29875 -0.01842
O7 -0.00558 -0.00288 -0.00338
O8 -0.00175 0.00552 0.00211
O9 0.04069 -0.01442 -0.03063
O10 -0.00260 -0.00400 -0.00513
O11 -0.00668 0.01247 -0.00333
O12 0.00388 -0.00434 -0.00469
O13 0.00800 0.00854 0.02038
O14 0.00554 -0.01370 0.00115
O15 0.00356 0.00031 -0.00703
O16 -0.02668 -0.04510 -0.01758
O17 0.00810 0.00081 0.00400
O18 0.00128 -0.00501 0.00086
O19 0.02678 -0.03238 0.03987
O20 0.00098 -0.00256 0.00184
O21 0.03550 0.00097 -0.05496
O22 0.03158 0.03265 0.00759
O23 0.02600 -0.02119 -0.01033
O24 0.00541 -0.00150 0.00144
O25 0.00125 -0.00499 -0.00018
O26 0.00351 -0.00226 0.00454
O27 0.00934 0.00018 -0.00359
O28 0.00828 0.00889 0.00428
O29 -0.01834 0.00478 -0.04212
O30 0.00612 -0.00075 -0.00283
O31 -0.00298 -0.00204 -0.00156
O32 -0.00836 -0.00004 0.00180
O33 -0.00048 0.00101 -0.00154
O34 -0.00271 -0.00077 -0.00139
O35 -0.00119 -0.00178 -0.00082
O36 -0.01463 0.01112 0.02034
K1 0.00428 -0.00136 -0.00103
K2 -0.00504 0.00423 0.00042
K3 -0.00086 0.00443 0.00216
K4 0.00152 -0.00178 -0.00132
Rb1 0.00277 -0.00738 0.00026
Rb2 -0.00119 0.00134 -0.00040
Rb3 -0.00090 -0.00195 0.00007
Rb4 -0.00236 0.00038 -0.00189
Ta1 -0.00251 0.00928 -0.00179
Ta2 -0.00234 0.00655 0.00516
Ta3 0.08661 -0.13618 0.02867
Ta4 -0.01813 -0.01591 0.02130
Ta5 0.01975 0.02330 0.01662
Ta6 -0.02129 -0.01894 -0.01085
Ta7 -0.01989 0.00202 0.01834
Ta8 0.03325 -0.06657 0.02641
Ta9 -0.01873 -0.00905 -0.01374
Ta10 0.01891 -0.02864 0.00434
Ta11 0.00305 0.00478 0.00069
Ta12 -0.00063 0.00414 0.00108
Au1 0.00010 0.00067 0.00012
Au2 0.00440 0.00607 -0.00309
Au3 0.00147 0.00184 0.00000
Au4 0.00013 0.00132 0.00007

O6 moved by -0.00008 -0.00353 0.01458
O1 0.00185 0.00251 -0.00189
O2 0.00471 -0.01329 0.01363
O3 -0.00433 0.00057 0.00868
O4 -0.00053 0.00058 0.00103
O5 0.00158 -0.00114 0.00270
O6 0.01720 0.11185 -0.21624
O7 -0.00228 -0.00318 0.00022
O8 0.00237 -0.00010 0.00140
O9 -0.00205 0.00886 -0.01338
O10 -0.00062 0.00127 0.00147
O11 -0.00957 0.01099 -0.00046
O12 0.00189 0.00037 0.00230
O13 0.00536 0.00039 0.00403
O14 0.00408 -0.00848 0.00128
O15 0.00103 0.00290 -0.00023
O16 -0.00808 -0.00436 -0.01102
O17 -0.00123 0.00103 -0.00103
O18 -0.00083 -0.00083 0.00129
O19 0.00399 -0.00573 0.01049
O20 -0.00094 0.00029 0.00391
O21 -0.00610 -0.00048 0.01107
O22 -0.00385 -0.00292 -0.00639
O23 0.00266 0.01268 -0.02567
O24 0.00054 -0.00102 -0.00017
O25 0.00132 -0.00243 0.00477
O26 0.00176 -0.00109 0.00203
O27 0.00435 -0.00154 -0.00366
O28 0.00080 0.00102 0.00063
O29 0.00415 0.01211 0.01165
O30 0.00086 0.00114 0.00099
O31 0.00003 -0.00380 0.00421
O32 -0.00263 -0.00255 -0.00127
O33 -0.00324 0.00191 0.00348
O34 0.00287 0.00240 0.00215
O35 -0.00138 -0.00283 0.00016
O36 -0.00847 -0.01848 0.04038
K1 0.00224 0.00239 0.00270
K2 -0.00276 -0.00246 0.00116
K3 -0.00177 0.00125 0.00260
K4 0.00179 -0.00111 -0.00238
Rb1 -0.00092 -0.00647 0.00268
Rb2 -0.00118 0.00194 -0.00256
Rb3 0.00220 -0.00173 0.00227
Rb4 -0.00120 0.00132 0.00009
Ta1 -0.00347 0.00786 -0.01439
Ta2 -0.00184 -0.00229 -0.00766
Ta3 0.06288 -0.11313 0.08152
Ta4 0.00630 -0.01240 0.00101
Ta5 0.00243 0.00938 0.00408
Ta6 -0.00500 -0.00166 0.00822
Ta7 -0.00120 0.00018 -0.00548
Ta8 -0.06235 0.01241 0.09664
Ta9 -0.00526 0.00089 0.00007
Ta10 -0.00441 -0.00514 -0.01169
Ta11 0.00292 0.00244 -0.00529
Ta12 -0.00206 -0.00061 -0.00594
Au1 0.00039 0.00149 -0.00045
Au2 0.00087 0.00101 -0.00032
Au3 0.00112 0.00084 -0.00034
Au4 0.00298 0.00493 0.00089

O6 moved by 0.00008 0.00353 -0.01458
O1 -0.00327 -0.00132 0.00153
O2 0.00054 -0.00326 0.00038
O3 0.00251 -0.00047 -0.00589
O4 -0.00184 -0.00088 -0.00247
O5 0.00035 -0.00139 -0.00415
O6 -0.01590 -0.11536 0.21384
O7 0.00240 0.00200 -0.00190
O8 -0.00184 0.00153 -0.00229
O9 -0.00214 -0.01130 0.01564
O10 -0.00171 -0.00326 -0.00251
O11 -0.00035 0.00412 -0.00364
O12 0.00112 -0.00090 -0.00307
O13 -0.00846 0.00017 -0.00320
O14 0.00577 -0.00661 0.00281
O15 0.00320 -0.00053 -0.00208
O16 0.01040 0.00614 0.01204
O17 0.00106 0.00013 0.00266
O18 0.00024 -0.00060 -0.00035
O19 -0.00579 0.00815 -0.00890
O20 -0.00092 0.00055 0.00097
O21 0.00775 0.00038 -0.01372
O22 0.00596 0.00308 0.00785
O23 -0.00805 0.00384 0.01181
O24 0.00091 -0.00018 0.00044
O25 0.00108 -0.00202 -0.00024
O26 0.00038 0.00056 0.00060
O27 -0.00225 -0.00149 0.00527
O28 -0.00057 -0.00006 -0.00040
O29 -0.00072 -0.00522 -0.01372
O30 0.00258 0.00070 -0.00192
O31 -0.00342 -0.00331 -0.00219
O32 -0.00080 0.00068 0.00219
O33 0.00113 0.00112 -0.00508
O34 -0.00309 -0.00334 -0.00234
O35 -0.00073 0.00340 -0.00277
O36 0.00635 0.02367 -0.04620
K1 0.00155 0.00407 -0.00214
K2 -0.00097 -0.00382 -0.00106
K3 -0.00176 0.00111 -0.00040
K4 0.00172 -0.00125 0.00018
Rb1 -0.00150 0.00551 -0.00392
Rb2 -0.00190 0.00148 0.00159
Rb3 0.00089 -0.00168 -0.00131
Rb4 0.00344 -0.00085 0.00136
Ta1 -0.00127 0.00278 0.00665
Ta2 -0.00140 0.00309 0.00503
Ta3 -0.06297 0.11724 -0.07910
Ta4 -0.00199 -0.00291 0.00162
Ta5 -0.00663 0.00590 -0.00649
Ta6 -0.00179 -0.00253 -0.00826
Ta7 -0.00536 0.00121 0.00689
Ta8 0.07117 -0.02505 -0.09104
Ta9 0.00684 -0.00061 -0.00128
Ta10 0.01104 0.00385 0.01003
Ta11 0.00394 0.00189 0.00549
Ta12 0.00044 0.00022 0.00702
Au1 -0.00070 -0.00053 0.00076
Au2 -0.00052 -0.00195 -0.00002
Au3 0.00051 -0.00006 0.00047
Au4 -0.00467 -0.00580 -0.00107

O7 moved by 0.01500 0.00005 -0.00002
O1 -0.01863 0.00390 -0.00788
O2 0.00338 -0.00486 0.00612
O3 -0.00334 0.00138 0.00708
O4 0.03775 0.00951 0.02798
O5 -0.00153 0.00024 -0.00334
O6 -0.00060 0.00520 -0.00350
O7 -0.23694 0.03937 -0.13071
O8 -0.00011 0.00099 -0.00028
O9 0.00657 0.00104 -0.00653
O10 0.01003 0.00650 0.00206
O11 -0.00237 0.00250 -0.00259
O12 0.00098 -0.00055 -0.00385
O13 0.00033 0.00198 0.00494
O14 0.02330 -0.02491 0.01792
O15 0.05105 0.02137 -0.02565
O16 0.03288 0.03813 0.02657
O17 -0.00189 -0.00297 -0.00430
O18 -0.00135 -0.00064 0.00171
O19 0.00128 0.00104 0.00289
O20 0.00798 -0.00408 0.00022
O21 0.00071 -0.00001 -0.00057
O22 -0.00118 -0.00129 -0.00058
O23 -0.00109 0.00835 -0.00740
O24 0.01635 -0.02031 -0.02175
O25 0.00612 -0.00356 0.00106
O26 0.00172 -0.00101 0.00251
O27 0.00079 -0.00100 -0.00076
O28 0.00115 0.00082 0.00097
O29 0.00207 0.00367 0.00001
O30 0.02885 -0.03653 -0.00693
O31 0.00236 -0.00409 0.00449
O32 -0.02466 0.00940 0.00905
O33 -0.01861 0.00076 0.01553
O34 -0.00009 0.00081 0.00135
O35 -0.00108 -0.00125 0.00064
O36 -0.00147 0.00341 -0.00036
K1 0.00227 0.00021 0.00077
K2 -0.00662 -0.00342 0.00059
K3 -0.00111 0.00159 0.00029
K4 0.00211 -0.00029 -0.00258
Rb1 0.00861 0.00813 -0.00698
Rb2 0.00063 -0.00096 -0.00266
Rb3 0.00160 0.00050 -0.00144
Rb4 -0.00058 0.00301 0.00232
Ta1 -0.02158 -0.01152 -0.01223
Ta2 -0.02810 0.00028 0.02225
Ta3 -0.01182 -0.01529 -0.00582
Ta4 -0.02183 -0.00223 0.01243
Ta5 0.06984 -0.00549 0.05266
Ta6 0.01453 -0.00454 0.01709
Ta7 -0.00609 0.00267 -0.00079
Ta8 0.00344 -0.00673 0.00249
Ta9 -0.00196 0.00105 -0.00260
Ta10 0.00575 -0.00268 -0.00692
Ta11 0.06091 -0.01610 0.03341
Ta12 0.00951 -0.00257 -0.00651
Au1 -0.00025 0.00023 0.00009
Au2 0.00021 0.00012 -0.00085
Au3 0.00056 0.00060 -0.00056
Au4 -0.00069 0.00012 -0.00056

O7 moved by -0.01500 -0.00005 0.00002
O1 0.01709 -0.00215 0.00787
O2 0.00181 -0.01158 0.00777
O3 0.00150 -0.00125 -0.00428
O4 -0.03944 -0.00974 -0.02878
O5 0.00350 -0.00281 0.00188
O6 0.00250 -0.00607 -0.00138
O7 0.23900 -0.03427 0.13334
O8 0.00066 0.00045 -0.00067
O9 -0.01083 -0.00341 0.00883
O10 -0.01244 -0.00861 -0.00313
O11 -0.00746 0.01248 -0.00150
O12 0.00211 0.00001 0.00306
O13 -0.00337 -0.00143 -0.00417
O14 -0.01375 0.01023 -0.01412
O15 -0.04774 -0.01952 0.02370
O16 -0.03095 -0.03641 -0.02571
O17 0.00167 0.00412 0.00597
O18 0.00080 -0.00081 -0.00081
O19 -0.00323 0.00152 -0.00143
O20 -0.00986 0.00496 0.00466
O21 0.00109 -0.00011 -0.00218
O22 0.00356 0.00160 0.00206
O23 -0.00416 0.00815 -0.00655
O24 -0.01462 0.01876 0.02180
O25 -0.00372 -0.00088 0.00349
O26 0.00041 0.00049 0.00011
O27 0.00127 -0.00204 0.00241
O28 -0.00092 0.00014 -0.00077
O29 0.00136 0.00343 -0.00200
O30 -0.02517 0.03831 0.00602
O31 -0.00575 -0.00298 -0.00247
O32 0.02145 -0.01118 -0.00793
O33 0.01645 0.00242 -0.01734
O34 -0.00014 -0.00178 -0.00158
O35 -0.00104 0.00179 -0.00327
O36 -0.00091 0.00104 -0.00415
K1 0.00142 0.00608 -0.00084
K2 0.00292 -0.00287 -0.00050
K3 -0.00241 0.00078 0.00190
K4 0.00142 -0.00209 0.00039
Rb1 -0.01069 -0.00815 0.00519
Rb2 -0.00367 0.00438 0.00172
Rb3 0.00148 -0.00393 0.00241
Rb4 0.00286 -0.00259 -0.00090
Ta1 0.01684 0.02187 0.00452
Ta2 0.02497 0.00057 -0.02506
Ta3 0.01512 0.01454 0.00847
Ta4 0.02622 -0.01286 -0.00992
Ta5 -0.07782 0.01872 -0.06151
Ta6 -0.02113 0.00026 -0.01747
Ta7 -0.00052 -0.00128 0.00227
Ta8 0.00124 -0.00388 0.00517
Ta9 0.00361 -0.00072 0.00149
Ta10 0.00085 0.00129 0.00545
Ta11 -0.05237 0.01584 -0.03118
Ta12 -0.01127 0.00225 0.00775
Au1 -0.00007 0.00074 0.00023
Au2 0.00012 -0.00108 0.00053
Au3 0.00107 0.00019 0.00068
Au4 -0.00093 -0.00091 0.00043

O7 moved by -0.00713 0.01320 0.00001
O1 0.00539 0.04262 0.03117
O2 0.00471 -0.01108 0.01028
O3 0.00107 -0.00115 -0.00162
O4 -0.02835 -0.02284 -0.01981
O5 0.00373 -0.00164 0.00051
O6 0.00285 -0.00013 -0.00355
O7 0.14144 -0.24140 0.04992
O8 0.00071 0.00155 0.00214
O9 -0.00941 -0.00271 0.00787
O10 -0.00933 -0.00619 -0.00260
O11 -0.01118 0.02048 -0.00287
O12 0.00109 -0.00269 0.00225
O13 -0.00294 -0.00036 -0.00206
O14 -0.01363 -0.00944 -0.01673
O15 -0.01721 -0.01198 0.01246
O16 -0.01705 -0.02025 -0.01575
O17 -0.00238 0.00417 0.00539
O18 0.00137 -0.00151 -0.00090
O19 -0.00262 0.00167 -0.00051
O20 -0.00580 0.00193 0.00374
O21 0.00127 0.00014 -0.00186
O22 0.00544 0.00469 0.00571
O23 -0.00194 0.01006 -0.00862
O24 -0.01569 0.00946 0.02001
O25 -0.00164 -0.00203 0.00278
O26 0.00035 0.00037 0.00055
O27 -0.00185 -0.00229 0.00643
O28 -0.00076 0.00051 0.00022
O29 0.00198 0.00381 -0.00181
O30 -0.02683 0.04787 0.00754
O31 -0.00405 -0.00305 -0.00097
O32 0.01280 -0.01687 -0.00459
O33 0.01660 0.00503 -0.03003
O34 -0.00112 -0.00365 -0.00163
O35 -0.00097 0.00229 -0.00398
O36 -0.00075 0.00213 -0.00347
K1 -0.00024 0.00274 -0.00051
K2 0.00090 -0.00196 -0.00046
K3 -0.00218 0.00151 0.00255
K4 0.00176 -0.00290 0.00065
Rb1 0.00030 0.00334 -0.00479
Rb2 -0.00542 0.01098 0.00699
Rb3 0.00199 -0.00382 0.00216
Rb4 0.00242 -0.00387 -0.00023
Ta1 0.00760 0.01945 0.00003
Ta2 0.01371 0.00362 -0.01273
Ta3 0.01053 0.00606 0.00470
Ta4 0.03113 -0.01769 -0.01023
Ta5 0.00841 0.07807 0.03107
Ta6 -0.00596 0.00483 -0.03090
Ta7 -0.00089 0.00023 0.00096
Ta8 -0.00180 -0.00905 0.00569
Ta9 0.00517 -0.00182 -0.00226
Ta10 0.00185 0.00152 0.00156
Ta11 -0.08078 0.10741 -0.05373
Ta12 -0.01340 0.00585 0.01219
Au1 -0.00044 -0.00015 0.00042
Au2 0.00005 -0.00095 0.00036
Au3 0.00104 0.00027 0.00063
Au4 -0.00109 -0.00117 0.00027

O7 moved by 0.00713 -0.01320 -0.00001
O1 -0.00727 -0.04242 -0.03224
O2 0.00051 -0.00536 0.00362
O3 -0.00290 0.00129 0.00445
O4 0.02647 0.02322 0.01872
O5 -0.00184 -0.00091 -0.00202
O6 -0.00101 -0.00070 -0.00131
O7 -0.15137 0.25253 -0.05874
O8 -0.00015 -0.00009 -0.00302
O9 0.00534 0.00040 -0.00574
O10 0.00718 0.00431 0.00160
O11 0.00141 -0.00550 -0.00127
O12 0.00193 0.00212 -0.00309
O13 -0.00006 0.00094 0.00293
O14 0.02334 -0.00597 0.02054
O15 0.02213 0.01450 -0.01508
O16 0.01974 0.02285 0.01713
O17 0.00219 -0.00301 -0.00386
O18 -0.00196 0.00008 0.00184
O19 0.00072 0.00089 0.00203
O20 0.00403 -0.00115 0.00111
O21 0.00051 -0.00027 -0.00088
O22 -0.00312 -0.00441 -0.00433
O23 -0.00329 0.00642 -0.00532
O24 0.01750 -0.01077 -0.02022
O25 0.00409 -0.00243 0.00170
O26 0.00179 -0.00090 0.00209
O27 0.00394 -0.00070 -0.00485
O28 0.00099 0.00045 0.00001
O29 0.00145 0.00327 -0.00015
O30 0.03090 -0.04729 -0.00872
O31 0.00066 -0.00406 0.00301
O32 -0.01651 0.01549 0.00603
O33 -0.01914 -0.00192 0.02886
O34 0.00091 0.00272 0.00145
O35 -0.00115 -0.00181 0.00141
O36 -0.00164 0.00233 -0.00099
K1 0.00398 0.00351 0.00045
K2 -0.00466 -0.00432 0.00055
K3 -0.00133 0.00087 -0.00040
K4 0.00178 0.00055 -0.00288
Rb1 -0.00243 -0.00372 0.00331
Rb2 0.00228 -0.00711 -0.00734
Rb3 0.00109 0.00044 -0.00121
Rb4 -0.00015 0.00437 0.00170
Ta1 -0.01252 -0.00908 -0.00777
Ta2 -0.01733 -0.00279 0.01048
Ta3 -0.00753 -0.00710 -0.00222
Ta4 -0.02730 0.00249 0.01307
Ta5 -0.01304 -0.06286 -0.03377
Ta6 -0.00065 -0.00957 0.03110
Ta7 -0.00570 0.00120 0.00050
Ta8 0.00656 -0.00153 0.00193
Ta9 -0.00356 0.00215 0.00107
Ta10 0.00472 -0.00293 -0.00316
Ta11 0.09709 -0.11452 0.06080
Ta12 0.01193 -0.00620 -0.01121
Au1 0.00012 0.00110 -0.00010
Au2 0.00027 0.00001 -0.00069
Au3 0.00059 0.00050 -0.00051
Au4 -0.00053 0.00041 -0.00042

O7 moved by -0.00008 -0.00353 0.01458
O1 -0.00675 0.00497 -0.02043
O2 0.00207 -0.00481 0.00296
O3 -0.00256 0.00107 0.00702
O4 0.03194 0.01133 0.01475
O5 -0.00267 -0.00216 -0.00184
O6 -0.00094 0.00074 -0.00046
O7 -0.13510 0.05351 -0.21652
O8 -0.00001 0.00120 0.00257
O9 0.00470 0.00089 -0.00636
O10 0.00174 -0.00031 -0.00157
O11 -0.00202 0.00360 -0.00547
O12 -0.00160 -0.00011 0.00008
O13 0.00031 0.00190 0.00647
O14 0.02585 -0.02264 0.01210
O15 0.00943 0.00504 -0.02162
O16 0.02969 0.03696 0.03032
O17 -0.00424 0.00250 -0.00569
O18 -0.00307 -0.00031 0.00396
O19 0.00122 0.00020 0.00422
O20 0.00354 -0.00058 0.00027
O21 -0.00182 -0.00001 0.00353
O22 0.00138 0.00299 0.00119
O23 -0.00289 0.00708 -0.00518
O24 0.00242 0.00061 -0.01595
O25 0.00303 -0.00276 0.00265
O26 0.00179 -0.00164 0.00371
O27 -0.00223 0.00014 0.00341
O28 0.00143 0.00202 0.00251
O29 0.00365 0.00272 0.00293
O30 0.02318 -0.03616 -0.00438
O31 0.00068 -0.00410 0.00392
O32 -0.01871 0.02782 0.03265
O33 -0.01460 -0.01723 0.03700
O34 0.00225 0.00326 0.00439
O35 -0.00040 -0.00487 0.00462
O36 -0.00124 0.00288 0.00171
K1 0.00243 0.00306 0.00219
K2 -0.00398 -0.00381 0.00109
K3 -0.00101 0.00186 -0.00234
K4 0.00179 0.00038 -0.00260
Rb1 -0.00849 -0.00952 0.00975
Rb2 -0.00341 0.00932 0.00943
Rb3 0.00126 0.00033 -0.00231
Rb4 0.00032 0.00221 0.00339
Ta1 -0.01551 -0.01005 -0.00873
Ta2 -0.00690 0.00195 0.00817
Ta3 -0.01283 -0.01198 -0.00830
Ta4 -0.01246 -0.00458 0.02068
Ta5 0.04649 -0.00903 0.07577
Ta6 0.01171 -0.02410 0.01311
Ta7 -0.00224 0.00064 -0.00623
Ta8 0.00330 -0.00701 -0.00432
Ta9 0.00035 -0.00021 -0.00846
Ta10 0.00198 -0.00276 -0.01172
Ta11 0.03080 -0.01473 0.05349
Ta12 0.01585 -0.00191 -0.02209
Au1 0.00010 0.00106 -0.00032
Au2 0.00068 0.00079 -0.00122
Au3 0.00076 0.00107 -0.00071
Au4 -0.00041 0.00128 -0.00118

O7 moved by 0.00008 0.00353 -0.01458
O1 0.00523 -0.00323 0.02044
O2 0.00314 -0.01165 0.01095
O3 0.00076 -0.00095 -0.00427
O4 -0.03390 -0.01148 -0.01611
O5 0.00457 -0.00039 0.00033
O6 0.00282 -0.00160 -0.00441
O7 0.13742 -0.05010 0.21843
O8 0.00057 0.00024 -0.00350
O9 -0.00899 -0.00325 0.00872
O10 -0.00406 -0.00170 0.00051
O11 -0.00782 0.01143 0.00136
O12 0.00463 -0.00043 -0.00093
O13 -0.00334 -0.00134 -0.00568
O14 -0.01637 0.00785 -0.00812
O15 -0.00496 -0.00264 0.01936
O16 -0.02751 -0.03518 -0.02971
O17 0.00409 -0.00134 0.00741
O18 0.00249 -0.00112 -0.00303
O19 -0.00316 0.00235 -0.00274
O20 -0.00538 0.00141 0.00460
O21 0.00362 -0.00011 -0.00629
O22 0.00099 -0.00272 0.00029
O23 -0.00235 0.00940 -0.00875
O24 -0.00107 -0.00168 0.01635
O25 -0.00063 -0.00169 0.00184
O26 0.00034 0.00112 -0.00110
O27 0.00434 -0.00318 -0.00177
O28 -0.00121 -0.00106 -0.00230
O29 -0.00022 0.00437 -0.00492
O30 -0.01972 0.03792 0.00368
O31 -0.00411 -0.00300 -0.00193
O32 0.01561 -0.03027 -0.03254
O33 0.01236 0.01976 -0.03798
O34 -0.00246 -0.00418 -0.00459
O35 -0.00173 0.00534 -0.00719
O36 -0.00116 0.00155 -0.00621
K1 0.00128 0.00321 -0.00226
K2 0.00028 -0.00246 -0.00102
K3 -0.00253 0.00049 0.00455
K4 0.00172 -0.00274 0.00042
Rb1 0.00667 0.00958 -0.01143
Rb2 0.00025 -0.00551 -0.01012
Rb3 0.00183 -0.00376 0.00328
Rb4 0.00196 -0.00177 -0.00196
Ta1 0.01078 0.02054 0.00109
Ta2 0.00359 -0.00109 -0.01063
Ta3 0.01614 0.01120 0.01086
Ta4 0.01680 -0.01065 -0.01820
Ta5 -0.05604 0.02208 -0.08153
Ta6 -0.01861 0.02003 -0.01376
Ta7 -0.00433 0.00076 0.00775
Ta8 0.00140 -0.00357 0.01197
Ta9 0.00129 0.00055 0.00735
Ta10 0.00459 0.00135 0.01024
Ta11 -0.02146 0.01600 -0.05334
Ta12 -0.01734 0.00152 0.02310
Au1 -0.00043 -0.00010 0.00065
Au2 -0.00035 -0.00175 0.00090
Au3 0.00087 -0.00030 0.00085
Au4 -0.00121 -0.00203 0.00105

O8 moved by 0.01500 0.00005 -0.00002
O1 0.00152 -0.00029 -0.00452
O2 0.00304 -0.00755 0.00513
O3 0.02243 -0.01813 -0.01335
O4 -0.00298 -0.00359 -0.00359
O5 -0.00695 0.00205 -0.00154
O6 -0.00112 0.00078 0.00000
O7 -0.00032 -0.00029 -0.00106
O8 -0.17865 0.01720 0.06491
O9 -0.00407 -0.00119 0.00147
O10 -0.00239 -0.00161 -0.00152
O11 -0.00575 0.00774 -0.00241
O12 -0.00002 0.00399 0.00103
O13 -0.01757 0.01115 -0.01258
O14 0.00528 -0.00763 0.00191
O15 0.00315 0.00150 -0.00230
O16 0.00021 0.00117 0.00096
O17 -0.00114 0.00188 -0.00170
O18 -0.00222 0.00195 0.00107
O19 -0.01207 -0.00234 -0.00557
O20 0.00083 -0.00037 0.00170
O21 0.00762 0.00142 -0.00593
O22 0.00714 0.00536 0.00307
O23 -0.00164 0.00652 -0.00504
O24 0.00067 -0.00139 -0.00263
O25 0.00275 -0.00249 0.00440
O26 0.01454 -0.02224 -0.00012
O27 0.03114 -0.00556 -0.03941
O28 0.03425 0.02502 0.00018
O29 0.01975 -0.00434 0.01645
O30 0.00194 0.00023 -0.00068
O31 0.00394 -0.00393 0.00426
O32 0.00104 -0.00263 -0.00038
O33 0.00037 0.00104 -0.00342
O34 -0.01352 -0.00889 -0.00570
O35 0.00023 0.00181 -0.00177
O36 0.00901 -0.00020 0.01578
K1 0.00172 0.00267 0.00080
K2 -0.00153 -0.00243 0.00066
K3 -0.00311 0.00353 0.00079
K4 -0.00096 -0.00044 -0.00220
Rb1 -0.00063 0.00017 -0.00068
Rb2 0.00070 0.00246 0.00261
Rb3 0.00143 -0.00322 0.00100
Rb4 0.00057 -0.00016 0.00086
Ta1 -0.01419 0.00770 0.00747
Ta2 0.00010 -0.00137 -0.00068
Ta3 0.01527 -0.00380 -0.00252
Ta4 0.00470 -0.00727 0.00398
Ta5 -0.00429 0.00779 -0.00029
Ta6 -0.01599 -0.00491 0.01323
Ta7 -0.01964 -0.01474 -0.00749
Ta8 -0.00944 -0.00691 -0.00236
Ta9 0.03221 -0.00784 0.01086
Ta10 0.03331 -0.01735 -0.01285
Ta11 0.00418 0.00518 0.00539
Ta12 0.00316 -0.00023 0.00275
Au1 0.04688 0.03963 -0.02884
Au2 0.00144 0.00166 -0.00010
Au3 0.00267 0.00497 -0.00193
Au4 0.00100 -0.00123 0.00244

O8 moved by -0.01500 -0.00005 0.00002
O1 -0.00301 0.00149 0.00426
O2 0.00216 -0.00888 0.00878
O3 -0.02376 0.01776 0.01579
O4 0.00060 0.00329 0.00214
O5 0.00880 -0.00441 -0.00009
O6 0.00298 -0.00164 -0.00489
O7 0.00046 -0.00084 -0.00059
O8 0.18176 -0.01753 -0.06939
O9 -0.00014 -0.00116 0.00082
O10 0.00007 -0.00043 0.00050
O11 -0.00408 0.00730 -0.00167
O12 0.00309 -0.00458 -0.00186
O13 0.01488 -0.01054 0.01337
O14 0.00458 -0.00744 0.00220
O15 0.00107 0.00084 0.00002
O16 0.00211 0.00084 0.00007
O17 0.00102 -0.00074 0.00341
O18 0.00168 -0.00346 -0.00015
O19 0.01028 0.00489 0.00696
O20 -0.00269 0.00120 0.00317
O21 -0.00592 -0.00157 0.00326
O22 -0.00484 -0.00513 -0.00166
O23 -0.00361 0.00994 -0.00891
O24 0.00079 0.00021 0.00297
O25 -0.00036 -0.00200 0.00007
O26 -0.01282 0.02247 0.00276
O27 -0.02969 0.00258 0.04164
O28 -0.03490 -0.02467 0.00009
O29 -0.01649 0.01153 -0.01885
O30 0.00150 0.00161 -0.00025
O31 -0.00740 -0.00316 -0.00230
O32 -0.00451 0.00082 0.00133
O33 -0.00250 0.00198 0.00183
O34 0.01325 0.00793 0.00541
O35 -0.00237 -0.00132 -0.00084
O36 -0.01118 0.00456 -0.02004
K1 0.00202 0.00362 -0.00090
K2 -0.00221 -0.00385 -0.00058
K3 -0.00040 -0.00119 0.00140
K4 0.00452 -0.00194 0.00003
Rb1 -0.00164 -0.00063 -0.00076
Rb2 -0.00376 0.00093 -0.00360
Rb3 0.00166 -0.00017 -0.00005
Rb4 0.00170 0.00062 0.00058
Ta1 0.00946 0.00284 -0.01499
Ta2 -0.00337 0.00228 -0.00192
Ta3 -0.01203 0.00294 0.00516
Ta4 -0.00049 -0.00794 -0.00149
Ta5 0.00004 0.00744 -0.00226
Ta6 0.00926 0.00062 -0.01359
Ta7 0.01330 0.01643 0.00910
Ta8 0.01436 -0.00353 0.01004
Ta9 -0.03324 0.00932 -0.00875
Ta10 -0.02667 0.01487 0.01248
Ta11 0.00272 -0.00088 -0.00523
Ta12 -0.00479 -0.00001 -0.00164
Au1 -0.04644 -0.03705 0.02829
Au2 -0.00113 -0.00260 -0.00022
Au3 -0.00106 -0.00429 0.00209
Au4 -0.00261 0.00043 -0.00254

O8 moved by -0.00713 0.01320 0.00001
O1 -0.00217 0.00137 0.00298
O2 0.00320 -0.01175 0.00914
O3 -0.03754 0.01612 0.02744
O4 0.00038 0.00437 0.00250
O5 0.00959 -0.00143 -0.00050
O6 0.00275 -0.00533 -0.00538
O7 0.00048 0.00026 -0.00004
O8 0.09992 -0.21943 0.02625
O9 -0.00048 -0.00299 -0.00003
O10 -0.00075 0.00018 -0.00117
O11 -0.00470 0.00628 -0.00216
O12 0.00449 0.00015 0.00036
O13 0.01251 -0.00942 -0.02704
O14 0.00490 -0.00700 0.00216
O15 0.00220 0.00168 -0.00169
O16 0.00084 -0.00186 0.00007
O17 0.00053 -0.00080 0.00224
O18 0.00300 0.00095 -0.00077
O19 0.00821 0.00360 0.02273
O20 -0.00441 0.00362 0.00335
O21 -0.00596 -0.00065 0.00327
O22 -0.00624 -0.00824 -0.00221
O23 -0.00546 0.01107 -0.01017
O24 0.00046 0.00002 0.00251
O25 0.00045 0.00140 0.00089
O26 -0.01769 0.01600 0.00918
O27 -0.02212 0.00502 0.03534
O28 -0.01213 -0.01742 -0.00331
O29 -0.03256 0.02629 -0.04379
O30 0.00116 0.00184 -0.00090
O31 -0.00677 -0.00315 -0.00103
O32 -0.00384 0.00060 0.00180
O33 -0.00099 0.00349 0.00181
O34 0.02069 0.03251 0.00965
O35 -0.00109 0.00477 -0.00255
O36 -0.01176 -0.00541 -0.01476
K1 0.00154 0.00365 0.00070
K2 -0.00184 -0.00417 -0.00112
K3 -0.00044 -0.00311 0.00084
K4 0.00400 -0.00117 0.00026
Rb1 -0.00158 -0.00083 -0.00008
Rb2 -0.00160 0.00540 0.00177
Rb3 0.00044 -0.00174 0.00077
Rb4 0.00156 0.00054 0.00081
Ta1 0.01360 0.00304 -0.02178
Ta2 -0.00119 -0.00556 0.00203
Ta3 -0.00546 0.01998 0.00409
Ta4 0.00101 -0.00726 0.00155
Ta5 -0.00153 0.00690 -0.00212
Ta6 0.00806 0.00241 -0.01158
Ta7 0.00544 0.00499 0.00314
Ta8 0.02279 0.00553 0.01563
Ta9 -0.02127 0.03227 -0.02098
Ta10 -0.01735 0.05718 0.01618
Ta11 0.00306 -0.00216 -0.00416
Ta12 -0.01835 -0.01961 -0.00927
Au1 0.01291 0.05830 -0.02653
Au2 -0.00093 -0.00168 0.00213
Au3 -0.00308 -0.00203 0.00265
Au4 0.00111 0.00241 -0.00108

O8 moved by 0.00713 -0.01320 -0.00001
O1 0.00073 -0.00018 -0.00332
O2 0.00198 -0.00459 0.00474
O3 0.03702 -0.01649 -0.02565
O4 -0.00279 -0.00473 -0.00400
O5 -0.00748 -0.00117 -0.00114
O6 -0.00090 0.00457 0.00053
O7 -0.00036 -0.00137 -0.00160
O8 -0.10374 0.22891 -0.03212
O9 -0.00377 0.00065 0.00236
O10 -0.00156 -0.00222 0.00015
O11 -0.00513 0.00875 -0.00190
O12 -0.00148 -0.00073 -0.00120
O13 -0.01562 0.01030 0.02823
O14 0.00495 -0.00808 0.00196
O15 0.00203 0.00066 -0.00060
O16 0.00150 0.00391 0.00098
O17 -0.00066 0.00195 -0.00056
O18 -0.00361 -0.00244 0.00170
O19 -0.01003 -0.00101 -0.02117
O20 0.00263 -0.00286 0.00150
O21 0.00788 0.00055 -0.00610
O22 0.00868 0.00864 0.00368
O23 0.00028 0.00538 -0.00372
O24 0.00099 -0.00122 -0.00221
O25 0.00200 -0.00589 0.00360
O26 0.01908 -0.01580 -0.00637
O27 0.02428 -0.00782 -0.03393
O28 0.01257 0.01842 0.00342
O29 0.03689 -0.01998 0.04288
O30 0.00229 -0.00001 -0.00004
O31 0.00344 -0.00393 0.00305
O32 0.00038 -0.00245 -0.00086
O33 -0.00112 -0.00050 -0.00347
O34 -0.02144 -0.03426 -0.01014
O35 -0.00107 -0.00438 -0.00002
O36 0.00943 0.01010 0.01029
K1 0.00220 0.00263 -0.00082
K2 -0.00189 -0.00210 0.00121
K3 -0.00307 0.00554 0.00135
K4 -0.00047 -0.00119 -0.00244
Rb1 -0.00067 0.00038 -0.00139
Rb2 -0.00149 -0.00203 -0.00273
Rb3 0.00267 -0.00167 0.00018
Rb4 0.00069 -0.00008 0.00062
Ta1 -0.01860 0.00748 0.01460
Ta2 -0.00213 0.00655 -0.00467
Ta3 0.00869 -0.02100 -0.00145
Ta4 0.00322 -0.00793 0.00092
Ta5 -0.00276 0.00834 -0.00045
Ta6 -0.01497 -0.00673 0.01139
Ta7 -0.01219 -0.00364 -0.00164
Ta8 -0.01840 -0.01639 -0.00816
Ta9 0.02122 -0.03247 0.02179
Ta10 0.02770 -0.06699 -0.01417
Ta11 0.00385 0.00651 0.00442
Ta12 0.01708 0.01970 0.01060
Au1 -0.01214 -0.05585 0.02593
Au2 0.00125 0.00074 -0.00246
Au3 0.00469 0.00272 -0.00252
Au4 -0.00279 -0.00321 0.00093

O8 moved by -0.00008 -0.00353 0.01458
O1 -0.00185 0.00182 0.00384
O2 0.00074 -0.00629 0.00772
O3 -0.00167 0.00919 -0.01078
O4 -0.00064 0.00107 0.00025
O5 -0.00318 -0.00856 -0.00754
O6 0.00351 -0.00064 -0.00046
O7 0.00021 0.00209 0.00273
O8 0.06115 0.12489 -0.21340
O9 -0.00476 -0.00088 0.00808
O10 0.00034 -0.00087 0.00222
O11 -0.00368 0.00413 0.00165
O12 0.00221 -0.00279 -0.00373
O13 -0.00507 -0.01962 0.05620
O14 0.00498 -0.00751 0.00317
O15 0.00052 0.00082 0.00208
O16 0.00566 0.00621 0.00365
O17 0.00113 -0.00007 0.00409
O18 -0.00032 -0.00257 -0.00123
O19 0.00324 0.01416 0.01264
O20 -0.00019 -0.00075 0.00301
O21 0.00322 -0.00064 -0.00481
O22 0.00217 0.00170 0.00138
O23 -0.00130 0.00655 -0.00541
O24 0.00066 -0.00009 0.00353
O25 0.00067 -0.00392 0.00115
O26 0.00287 0.00693 -0.01206
O27 -0.01318 0.00074 0.02381
O28 -0.01244 -0.00674 -0.00702
O29 0.01168 -0.00404 0.01498
O30 0.00161 0.00078 0.00117
O31 -0.00305 -0.00326 -0.00120
O32 -0.00324 0.00025 0.00145
O33 -0.00245 0.00098 -0.00041
O34 -0.00892 -0.01307 -0.00880
O35 -0.00256 -0.00127 -0.00256
O36 0.01043 0.00489 0.00173
K1 0.00243 0.00358 -0.00260
K2 -0.00216 -0.00364 -0.00096
K3 -0.00138 0.00187 0.00210
K4 0.00131 -0.00103 -0.00076
Rb1 -0.00066 0.00016 -0.00271
Rb2 0.00137 0.00483 0.00931
Rb3 0.00281 0.00006 -0.00013
Rb4 0.00098 0.00052 -0.00042
Ta1 -0.00067 0.00375 -0.00261
Ta2 -0.00490 0.00583 -0.00699
Ta3 -0.01128 -0.01133 -0.01182
Ta4 0.00093 -0.00495 -0.00800
Ta5 -0.00330 0.00529 -0.00753
Ta6 0.00181 -0.00319 -0.00986
Ta7 -0.00024 0.00655 0.01011
Ta8 -0.00558 -0.00627 0.00256
Ta9 -0.02476 -0.00893 0.04856
Ta10 0.01503 -0.04771 0.04048
Ta11 0.00389 -0.00038 -0.00462
Ta12 0.00926 0.01061 0.01002
Au1 -0.03006 -0.04961 0.05183
Au2 -0.00166 -0.00412 0.00132
Au3 0.00168 -0.00146 0.00006
Au4 -0.00338 -0.00406 0.00153

O8 moved by 0.00008 0.00353 -0.01458
O1 0.00041 -0.00064 -0.00416
O2 0.00450 -0.01021 0.00624
O3 -0.00013 -0.00899 0.01356
O4 -0.00171 -0.00134 -0.00166
O5 0.00545 0.00663 0.00602
O6 -0.00157 -0.00023 -0.00444
O7 -0.00004 -0.00328 -0.00441
O8 -0.06149 -0.12489 0.21068
O9 0.00052 -0.00145 -0.00575
O10 -0.00267 -0.00113 -0.00325
O11 -0.00618 0.01095 -0.00577
O12 0.00082 0.00231 0.00299
O13 0.00184 0.01931 -0.05342
O14 0.00488 -0.00757 0.00094
O15 0.00371 0.00153 -0.00438
O16 -0.00330 -0.00415 -0.00260
O17 -0.00130 0.00124 -0.00243
O18 -0.00025 0.00115 0.00216
O19 -0.00515 -0.01141 -0.01098
O20 -0.00171 0.00163 0.00188
O21 -0.00140 0.00052 0.00204
O22 0.00017 -0.00145 0.00003
O23 -0.00394 0.00994 -0.00856
O24 0.00078 -0.00109 -0.00323
O25 0.00171 -0.00052 0.00338
O26 -0.00073 -0.00736 0.01459
O27 0.01537 -0.00383 -0.02210
O28 0.01283 0.00777 0.00712
O29 -0.00848 0.01124 -0.01702
O30 0.00182 0.00106 -0.00210
O31 -0.00037 -0.00383 0.00321
O32 -0.00017 -0.00210 -0.00054
O33 0.00036 0.00205 -0.00118
O34 0.00874 0.01237 0.00857
O35 0.00046 0.00179 -0.00002
O36 -0.01269 -0.00048 -0.00620
K1 0.00129 0.00271 0.00253
K2 -0.00156 -0.00265 0.00105
K3 -0.00215 0.00049 0.00011
K4 0.00221 -0.00133 -0.00146
Rb1 -0.00162 -0.00061 0.00127
Rb2 -0.00467 -0.00177 -0.01094
Rb3 0.00029 -0.00346 0.00110
Rb4 0.00129 -0.00007 0.00186
Ta1 -0.00400 0.00680 -0.00517
Ta2 0.00176 -0.00511 0.00442
Ta3 0.01433 0.01032 0.01441
Ta4 0.00339 -0.01030 0.01051
Ta5 -0.00101 0.00995 0.00502
Ta6 -0.00867 -0.00114 0.00974
Ta7 -0.00637 -0.00523 -0.00869
Ta8 0.01033 -0.00423 0.00522
Ta9 0.02317 0.01048 -0.04780
Ta10 -0.00663 0.04328 -0.04156
Ta11 0.00295 0.00470 0.00479
Ta12 -0.01109 -0.01110 -0.00908
Au1 0.03202 0.05412 -0.05320
Au2 0.00197 0.00313 -0.00168
Au3 -0.00003 0.00221 0.00005
Au4 0.00171 0.00328 -0.00173

O9 moved by 0.01500 0.00005 -0.00002
O1 0.00793 -0.00165 0.00176
O2 0.00258 -0.00868 0.00629
O3 0.00171 -0.00095 -0.00583
O4 -0.00404 -0.00596 -0.00484
O5 -0.00026 -0.00015 -0.00292
O6 0.03205 -0.03317 -0.01012
O7 0.00882 -0.00425 0.00540
O8 -0.00169 0.00152 -0.00298
O9 -0.28717 -0.03449 0.24666
O10 -0.01768 -0.01549 -0.01650
O11 -0.01770 0.02892 -0.00880
O12 0.00075 -0.00074 -0.00377
O13 -0.01292 -0.00252 -0.00417
O14 0.00543 -0.00314 0.00392
O15 -0.00107 0.00155 0.00593
O16 0.04692 0.03914 0.00770
O17 0.04884 0.00469 0.00950
O18 0.00076 -0.00007 -0.00102
O19 -0.01636 0.00989 -0.00846
O20 -0.00030 -0.00090 0.00101
O21 0.00619 -0.00007 -0.00759
O22 0.01432 0.00866 0.00770
O23 0.00021 0.00366 -0.00328
O24 0.02351 -0.01175 -0.00536
O25 0.00109 -0.00277 -0.00018
O26 -0.00025 0.00030 0.00003
O27 -0.00234 -0.00292 0.01210
O28 -0.00122 -0.00020 -0.00066
O29 0.00052 0.00079 -0.00381
O30 0.03248 -0.01418 -0.01808
O31 -0.00263 -0.00312 -0.00187
O32 0.00862 -0.00651 0.00156
O33 0.00596 0.00006 -0.00903
O34 -0.00347 -0.00420 -0.00321
O35 -0.00114 0.00350 -0.00388
O36 0.01877 -0.01117 -0.03255
K1 0.00191 0.00431 -0.00454
K2 0.00209 -0.00219 -0.00295
K3 -0.00191 0.00185 0.00085
K4 0.00074 -0.00191 0.00130
Rb1 0.00106 0.00130 -0.00317
Rb2 -0.00129 0.00036 0.00194
Rb3 0.00110 -0.00433 -0.00267
Rb4 -0.00135 -0.00212 0.00034
Ta1 -0.00228 0.00964 0.00425
Ta2 0.01058 0.00881 0.00354
Ta3 0.13710 0.00786 -0.13165
Ta4 0.03153 0.01445 -0.02097
Ta5 -0.02691 -0.00808 -0.02497
Ta6 -0.03364 0.01536 -0.02303
Ta7 -0.00487 0.00058 0.00699
Ta8 -0.01948 0.00176 0.01019
Ta9 0.01545 0.00042 -0.00215
Ta10 0.01154 0.00717 0.01243
Ta11 -0.01346 0.01993 0.00937
Ta12 -0.00207 -0.00017 0.00917
Au1 -0.00041 -0.00053 0.00099
Au2 -0.00045 -0.00261 0.00122
Au3 0.00068 0.00006 0.00075
Au4 -0.00290 -0.00556 0.00207

O9 moved by -0.01500 -0.00005 0.00002
O1 -0.00943 0.00287 -0.00204
O2 0.00265 -0.00780 0.00766
O3 -0.00354 0.00106 0.00864
O4 0.00171 0.00572 0.00343
O5 0.00218 -0.00242 0.00145
O6 -0.02995 0.03193 0.00513
O7 -0.00866 0.00311 -0.00704
O8 0.00225 -0.00008 0.00210
O9 0.27919 0.03397 -0.23745
O10 0.01549 0.01356 0.01541
O11 0.00822 -0.01412 0.00457
O12 0.00228 0.00018 0.00298
O13 0.00981 0.00313 0.00528
O14 0.00439 -0.01190 0.00019
O15 0.00526 0.00078 -0.00822
O16 -0.04399 -0.03661 -0.00678
O17 -0.05017 -0.00388 -0.00800
O18 -0.00132 -0.00139 0.00194
O19 0.01431 -0.00739 0.01020
O20 -0.00157 0.00173 0.00386
O21 -0.00437 -0.00006 0.00479
O22 -0.01205 -0.00842 -0.00633
O23 -0.00543 0.01277 -0.01065
O24 -0.02233 0.01079 0.00582
O25 0.00130 -0.00168 0.00468
O26 0.00239 -0.00083 0.00259
O27 0.00452 -0.00010 -0.01063
O28 0.00146 0.00117 0.00088
O29 0.00287 0.00631 0.00180
O30 -0.02925 0.01601 0.01719
O31 -0.00079 -0.00398 0.00387
O32 -0.01204 0.00471 -0.00064
O33 -0.00810 0.00295 0.00747
O34 0.00327 0.00327 0.00301
O35 -0.00099 -0.00298 0.00127
O36 -0.02087 0.01551 0.02785
K1 0.00193 0.00193 0.00453
K2 -0.00583 -0.00406 0.00303
K3 -0.00162 0.00051 0.00135
K4 0.00279 -0.00046 -0.00351
Rb1 -0.00334 -0.00177 0.00175
Rb2 -0.00180 0.00306 -0.00292
Rb3 0.00196 0.00090 0.00364
Rb4 0.00364 0.00261 0.00109
Ta1 -0.00245 0.00092 -0.01195
Ta2 -0.01382 -0.00797 -0.00611
Ta3 -0.12804 -0.00883 0.12347
Ta4 -0.02909 -0.03075 0.02740
Ta5 0.02263 0.02322 0.02230
Ta6 0.02685 -0.01994 0.02305
Ta7 -0.00173 0.00083 -0.00550
Ta8 0.02425 -0.01228 -0.00247
Ta9 -0.01399 -0.00005 0.00094
Ta10 -0.00487 -0.00860 -0.01400
Ta11 0.02032 -0.01564 -0.00928
Ta12 0.00045 -0.00017 -0.00809
Au1 0.00009 0.00150 -0.00067
Au2 0.00078 0.00169 -0.00154
Au3 0.00095 0.00072 -0.00062
Au4 0.00127 0.00477 -0.00220

O9 moved by -0.00713 0.01320 0.00001
O1 -0.00419 -0.00045 -0.00037
O2 0.00218 -0.00733 0.00677
O3 -0.00264 0.00018 0.00515
O4 -0.00054 0.00185 0.00125
O5 0.00201 -0.00200 0.00044
O6 -0.02992 0.01935 0.01110
O7 -0.00212 0.00067 -0.00202
O8 0.00122 -0.00148 0.00057
O9 0.10213 -0.07787 -0.07804
O10 0.00427 0.00039 0.01195
O11 0.00789 0.00415 -0.01207
O12 0.00217 0.00032 0.00139
O13 0.00326 0.00037 0.01085
O14 0.00591 -0.00786 0.00134
O15 0.00396 0.00085 -0.00308
O16 -0.00379 -0.01467 -0.00964
O17 -0.00544 -0.00500 -0.00058
O18 -0.00049 -0.00037 0.00100
O19 0.00689 -0.00132 -0.00715
O20 -0.00161 0.00169 0.00485
O21 -0.00257 -0.00027 0.00337
O22 -0.00530 -0.00499 -0.00182
O23 -0.00511 0.01413 -0.01038
O24 -0.02134 0.00356 0.00839
O25 0.00099 -0.00169 0.00376
O26 0.00124 -0.00081 0.00162
O27 0.00045 -0.00234 -0.00398
O28 0.00040 -0.00023 0.00005
O29 0.00222 0.00479 0.00114
O30 0.00339 -0.00071 -0.00066
O31 -0.00133 -0.00345 0.00223
O32 -0.00400 0.00022 -0.00024
O33 -0.00343 0.00110 0.00240
O34 0.00165 0.00144 0.00146
O35 -0.00099 -0.00068 -0.00049
O36 -0.00803 0.00850 0.00812
K1 0.00290 0.00401 0.00290
K2 -0.00340 0.00713 0.00169
K3 -0.00147 0.00051 0.00136
K4 0.00194 -0.00110 -0.00141
Rb1 -0.00098 -0.00314 0.00051
Rb2 -0.00164 0.00165 -0.00088
Rb3 0.00050 -0.00215 0.00068
Rb4 0.00137 -0.00032 0.00073
Ta1 -0.00083 0.00233 -0.00802
Ta2 -0.00791 -0.00360 -0.00644
Ta3 -0.07162 0.02524 0.07920
Ta4 -0.00210 0.02883 -0.01648
Ta5 0.00186 0.01100 0.00501
Ta6 0.00985 0.00196 0.00843
Ta7 -0.00205 0.00020 -0.00252
Ta8 0.01626 -0.01038 -0.00333
Ta9 -0.00378 0.00658 0.00273
Ta10 0.00157 -0.00288 -0.00877
Ta11 0.01045 0.00287 -0.00974
Ta12 -0.00143 -0.00068 -0.00244
Au1 0.00003 0.00107 -0.00007
Au2 -0.00018 -0.00118 -0.00043
Au3 0.00092 0.00050 -0.00011
Au4 0.00035 0.00155 -0.00129

O9 moved by 0.00713 -0.01320 -0.00001
O1 0.00272 0.00161 0.00007
O2 0.00305 -0.00915 0.00720
O3 0.00083 -0.00006 -0.00235
O4 -0.00182 -0.00213 -0.00267
O5 -0.00007 -0.00056 -0.00191
O6 0.03254 -0.02052 -0.01642
O7 0.00226 -0.00183 0.00036
O8 -0.00064 0.00292 -0.00149
O9 -0.10736 0.07294 0.08234
O10 -0.00661 -0.00254 -0.01310
O11 -0.01791 0.01088 0.00814
O12 0.00086 -0.00089 -0.00219
O13 -0.00629 0.00023 -0.01003
O14 0.00397 -0.00723 0.00277
O15 0.00026 0.00150 0.00080
O16 0.00591 0.01656 0.01074
O17 0.00551 0.00612 0.00229
O18 -0.00007 -0.00108 -0.00009
O19 -0.00879 0.00386 0.00859
O20 -0.00025 -0.00085 0.00007
O21 0.00441 0.00016 -0.00621
O22 0.00769 0.00530 0.00326
O23 -0.00014 0.00241 -0.00361
O24 0.02231 -0.00466 -0.00786
O25 0.00140 -0.00277 0.00074
O26 0.00089 0.00030 0.00098
O27 0.00163 -0.00070 0.00553
O28 -0.00018 0.00117 0.00016
O29 0.00117 0.00232 -0.00317
O30 0.00031 0.00236 -0.00042
O31 -0.00210 -0.00363 -0.00024
O32 0.00053 -0.00207 0.00117
O33 0.00131 0.00191 -0.00399
O34 -0.00185 -0.00238 -0.00166
O35 -0.00114 0.00118 -0.00211
O36 0.00554 -0.00399 -0.01241
K1 0.00086 0.00225 -0.00296
K2 -0.00030 -0.01239 -0.00157
K3 -0.00204 0.00186 0.00085
K4 0.00159 -0.00127 -0.00078
Rb1 -0.00128 0.00270 -0.00196
Rb2 -0.00145 0.00176 -0.00008
Rb3 0.00259 -0.00126 0.00028
Rb4 0.00089 0.00076 0.00070
Ta1 -0.00387 0.00824 0.00031
Ta2 0.00469 0.00451 0.00384
Ta3 0.07490 -0.02484 -0.07769
Ta4 0.00697 -0.04329 0.01800
Ta5 -0.00609 0.00431 -0.00748
Ta6 -0.01667 -0.00614 -0.00861
Ta7 -0.00454 0.00121 0.00404
Ta8 -0.01157 -0.00028 0.01118
Ta9 0.00536 -0.00623 -0.00382
Ta10 0.00497 0.00140 0.00725
Ta11 -0.00356 0.00157 0.00978
Ta12 -0.00022 0.00036 0.00355
Au1 -0.00035 -0.00011 0.00039
Au2 0.00050 0.00023 0.00011
Au3 0.00071 0.00027 0.00025
Au4 -0.00197 -0.00229 0.00115

O9 moved by -0.00008 -0.00353 0.01458
O1 -0.00578 0.00236 -0.00563
O2 0.00314 -0.00954 0.00915
O3 -0.00691 0.00068 0.01368
O4 0.00110 0.00610 0.00339
O5 0.00415 -0.00331 0.00499
O6 -0.01510 0.02343 -0.01344
O7 -0.00801 0.00306 -0.00810
O8 0.00062 0.00005 0.00627
O9 0.23902 0.06376 -0.34846
O10 0.01868 0.03208 0.05222
O11 -0.00327 -0.02382 0.01448
O12 0.00397 0.00130 0.00672
O13 0.00522 0.01108 0.02652
O14 0.00379 -0.01129 -0.00102
O15 0.00894 0.00278 -0.01208
O16 -0.03643 -0.03412 -0.02545
O17 -0.02919 0.00380 -0.02024
O18 -0.00148 -0.00210 0.00345
O19 0.00935 -0.01818 0.02951
O20 -0.00387 0.00519 0.00407
O21 -0.00351 0.00021 0.00366
O22 -0.00918 -0.00628 -0.00565
O23 -0.00485 0.01177 -0.01085
O24 -0.01145 0.00735 -0.00550
O25 0.00079 -0.00047 0.00828
O26 0.00364 -0.00394 0.00555
O27 0.01036 -0.00037 -0.00783
O28 0.00477 0.00500 0.00406
O29 0.00105 0.00690 -0.00005
O30 -0.04240 0.02593 0.02803
O31 0.00004 -0.00390 0.00568
O32 -0.00832 0.00239 -0.00258
O33 -0.00870 0.00420 0.00858
O34 0.00473 0.00579 0.00513
O35 -0.00077 -0.00395 0.00248
O36 -0.02144 0.01717 0.03307
K1 -0.00394 0.00403 0.00038
K2 -0.00432 -0.00622 0.00579
K3 -0.00200 0.00112 0.00118
K4 0.00286 -0.00012 -0.00476
Rb1 -0.00381 0.00018 0.00254
Rb2 -0.00191 0.00365 -0.00438
Rb3 0.00099 -0.00140 0.00367
Rb4 0.00371 0.00264 0.00202
Ta1 -0.00021 -0.00013 -0.01705
Ta2 -0.02649 -0.02423 -0.01669
Ta3 -0.10738 -0.01185 0.16671
Ta4 -0.01119 -0.06080 0.06247
Ta5 0.01634 0.02043 0.02640
Ta6 0.01222 -0.01496 0.02670
Ta7 -0.00460 -0.00115 -0.01013
Ta8 0.02053 -0.01274 0.00304
Ta9 -0.02141 -0.00001 -0.01556
Ta10 0.00145 -0.01252 -0.02174
Ta11 0.02167 -0.02194 -0.00154
Ta12 -0.00121 -0.00118 -0.01366
Au1 0.00086 0.00312 -0.00152
Au2 0.00214 0.00562 -0.00222
Au3 0.00140 0.00186 -0.00139
Au4 0.00158 0.00552 -0.00236

O9 moved by 0.00008 0.00353 -0.01458
O1 0.00430 -0.00117 0.00525
O2 0.00210 -0.00693 0.00479
O3 0.00509 -0.00056 -0.01088
O4 -0.00345 -0.00634 -0.00481
O5 -0.00219 0.00073 -0.00644
O6 0.01644 -0.02414 0.00910
O7 0.00810 -0.00420 0.00637
O8 -0.00007 0.00138 -0.00713
O9 -0.24914 -0.06224 0.35523
O10 -0.02065 -0.03337 -0.05217
O11 -0.00646 0.03793 -0.01829
O12 -0.00093 -0.00183 -0.00745
O13 -0.00829 -0.01065 -0.02575
O14 0.00603 -0.00379 0.00509
O15 -0.00462 -0.00044 0.00961
O16 0.03853 0.03614 0.02697
O17 0.02900 -0.00256 0.02144
O18 0.00092 0.00067 -0.00251
O19 -0.01127 0.02101 -0.02831
O20 0.00196 -0.00430 0.00076
O21 0.00524 -0.00034 -0.00629
O22 0.01146 0.00651 0.00706
O23 -0.00038 0.00468 -0.00308
O24 0.01300 -0.00849 0.00559
O25 0.00160 -0.00394 -0.00372
O26 -0.00150 0.00338 -0.00290
O27 -0.00821 -0.00264 0.00948
O28 -0.00453 -0.00402 -0.00382
O29 0.00240 0.00019 -0.00186
O30 0.04512 -0.02373 -0.02830
O31 -0.00345 -0.00319 -0.00366
O32 0.00486 -0.00422 0.00349
O33 0.00655 -0.00114 -0.01015
O34 -0.00492 -0.00672 -0.00531
O35 -0.00136 0.00446 -0.00507
O36 0.01927 -0.01282 -0.03805
K1 0.00772 0.00219 -0.00030
K2 0.00060 0.00005 -0.00566
K3 -0.00153 0.00125 0.00100
K4 0.00068 -0.00223 0.00253
Rb1 0.00151 -0.00066 -0.00392
Rb2 -0.00118 -0.00021 0.00338
Rb3 0.00207 -0.00205 -0.00272
Rb4 -0.00140 -0.00215 -0.00055
Ta1 -0.00451 0.01065 0.00934
Ta2 0.02292 0.02478 0.01414
Ta3 0.12324 0.00995 -0.17624
Ta4 0.00951 0.04276 -0.05410
Ta5 -0.02048 -0.00510 -0.02873
Ta6 -0.01912 0.01057 -0.02673
Ta7 -0.00197 0.00253 0.01150
Ta8 -0.01568 0.00219 0.00439
Ta9 0.02305 0.00037 0.01421
Ta10 0.00515 0.01113 0.02013
Ta11 -0.01468 0.02598 0.00191
Ta12 -0.00042 0.00085 0.01469
Au1 -0.00118 -0.00214 0.00183
Au2 -0.00183 -0.00661 0.00187
Au3 0.00023 -0.00107 0.00150
Au4 -0.00321 -0.00632 0.00223

O10 moved by 0.01500 0.00005 -0.00002
O1 0.00798 -0.00227 0.00029
O2 0.00071 -0.00735 0.00593
O3 -0.00275 -0.00047 0.00285
O4 -0.00575 -0.01193 -0.00590
O5 0.02064 -0.00750 0.02335
O6 -0.00074 0.00034 -0.00171
O7 0.01136 -0.00388 0.00141
O8 -0.00095 0.00053 0.00104
O9 -0.01865 -0.00392 0.02076
O10 -0.26122 -0.21048 -0.13060
O11 -0.02059 0.03131 -0.00605
O12 0.02379 0.01198 0.03044
O13 -0.00189 0.00087 0.00363
O14 0.00614 -0.00408 0.00014
O15 0.04792 0.02042 -0.03517
O16 -0.00234 -0.00364 -0.00487
O17 0.03188 -0.00313 0.02959
O18 -0.00124 -0.00162 0.00487
O19 -0.00116 -0.00042 0.00269
O20 -0.02466 0.01976 -0.00259
O21 -0.00276 -0.00012 0.00505
O22 0.00762 0.00457 0.00532
O23 -0.00266 0.00849 -0.00614
O24 0.01520 -0.00635 0.00706
O25 -0.00760 -0.00263 0.00845
O26 0.00077 -0.00117 0.00174
O27 -0.00193 -0.00223 0.00783
O28 0.00236 0.00465 0.00350
O29 0.00316 0.00323 0.00127
O30 0.04660 -0.00089 -0.00567
O31 -0.00308 -0.00163 0.00208
O32 0.00622 -0.00745 -0.00096
O33 0.00933 -0.00027 -0.00982
O34 0.00471 0.00368 0.00321
O35 0.00076 -0.00273 0.00136
O36 -0.00202 0.00242 0.00074
K1 0.00411 0.00748 0.00187
K2 0.00088 -0.00135 0.00069
K3 -0.00212 0.00147 0.00025
K4 -0.00004 -0.00232 0.00138
Rb1 0.00043 -0.00064 -0.00113
Rb2 -0.00239 -0.00142 0.00228
Rb3 0.00131 -0.00330 -0.00196
Rb4 -0.00155 -0.00394 0.00199
Ta1 0.01537 0.00684 -0.00835
Ta2 0.12087 0.11381 0.05604
Ta3 0.01309 0.00244 -0.00932
Ta4 0.03777 0.01798 0.01467
Ta5 -0.02657 0.00304 0.02231
Ta6 -0.01948 0.01072 -0.01389
Ta7 0.00397 -0.00503 -0.01370
Ta8 0.00102 -0.00893 -0.00266
Ta9 0.00262 -0.00221 -0.00787
Ta10 0.00155 -0.00242 -0.00533
Ta11 -0.02262 0.03049 0.00862
Ta12 -0.01840 0.00305 -0.00794
Au1 0.00241 0.00377 -0.00213
Au2 0.00121 0.00093 -0.00080
Au3 0.00163 0.00280 0.00053
Au4 -0.00022 0.00065 -0.00069

O10 moved by -0.01500 -0.00005 0.00002
O1 -0.00946 0.00347 -0.00066
O2 0.00453 -0.00915 0.00805
O3 0.00095 0.00060 -0.00008
O4 0.00345 0.01179 0.00455
O5 -0.01857 0.00491 -0.02454
O6 0.00260 -0.00117 -0.00319
O7 -0.01119 0.00275 -0.00308
O8 0.00151 0.00093 -0.00195
O9 0.01449 0.00169 -0.01824
O10 0.25604 0.20308 0.12801
O11 0.01109 -0.01648 0.00213
O12 -0.02056 -0.01253 -0.03114
O13 -0.00114 -0.00030 -0.00283
O14 0.00369 -0.01097 0.00394
O15 -0.04300 -0.01762 0.03244
O16 0.00458 0.00557 0.00586
O17 -0.03225 0.00423 -0.02799
O18 0.00065 0.00018 -0.00394
O19 -0.00077 0.00298 -0.00121
O20 0.02255 -0.01916 0.00725
O21 0.00457 -0.00001 -0.00784
O22 -0.00529 -0.00433 -0.00392
O23 -0.00257 0.00799 -0.00782
O24 -0.01384 0.00521 -0.00691
O25 0.00992 -0.00194 -0.00405
O26 0.00136 0.00067 0.00086
O27 0.00408 -0.00080 -0.00628
O28 -0.00215 -0.00371 -0.00330
O29 0.00026 0.00386 -0.00327
O30 -0.04427 0.00252 0.00484
O31 -0.00034 -0.00548 -0.00010
O32 -0.00962 0.00560 0.00185
O33 -0.01150 0.00332 0.00829
O34 -0.00493 -0.00462 -0.00340
O35 -0.00289 0.00322 -0.00395
O36 -0.00037 0.00204 -0.00525
K1 -0.00007 -0.00135 -0.00205
K2 -0.00461 -0.00488 -0.00067
K3 -0.00141 0.00090 0.00196
K4 0.00357 -0.00003 -0.00361
Rb1 -0.00272 0.00018 -0.00030
Rb2 -0.00070 0.00483 -0.00327
Rb3 0.00178 -0.00012 0.00294
Rb4 0.00385 0.00443 -0.00055
Ta1 -0.02023 0.00378 0.00068
Ta2 -0.11952 -0.10463 -0.05378
Ta3 -0.00975 -0.00327 0.01187
Ta4 -0.03523 -0.03574 -0.01533
Ta5 0.02223 0.01219 -0.02462
Ta6 0.01260 -0.01497 0.01382
Ta7 -0.01049 0.00646 0.01523
Ta8 0.00372 -0.00162 0.01038
Ta9 -0.00101 0.00252 0.00679
Ta10 0.00502 0.00100 0.00383
Ta11 0.02953 -0.02651 -0.00848
Ta12 0.01684 -0.00340 0.00900
Au1 -0.00271 -0.00278 0.00242
Au2 -0.00088 -0.00189 0.00048
Au3 0.00000 -0.00203 -0.00041
Au4 -0.00141 -0.00142 0.00056

O10 moved by -0.00713 0.01320 0.00001
O1 -0.00061 -0.00187 -0.00120
O2 -0.00004 -0.00316 0.00421
O3 -0.00434 0.00047 0.00613
O4 -0.00825 -0.00149 -0.00170
O5 -0.00567 -0.01102 -0.00732
O6 -0.00080 0.00087 -0.00036
O7 0.00137 -0.00067 -0.00164
O8 0.00034 0.00173 -0.00082
O9 -0.00701 -0.00524 0.02022
O10 -0.06054 -0.15279 -0.06824
O11 0.00613 0.02466 0.00921
O12 0.01247 0.00870 0.01743
O13 -0.00135 0.00089 0.00276
O14 0.00563 -0.00591 0.00154
O15 0.01374 -0.00553 -0.01617
O16 -0.00124 -0.00252 -0.00206
O17 0.01771 -0.00157 0.01919
O18 0.00033 -0.00309 0.00238
O19 -0.00025 -0.00012 0.00221
O20 -0.00360 0.03054 0.00948
O21 -0.00161 -0.00018 0.00359
O22 0.00312 0.00078 0.00247
O23 -0.00293 0.00901 -0.00699
O24 -0.00420 -0.00531 -0.00515
O25 0.00013 0.00182 0.01344
O26 0.00135 -0.00162 0.00218
O27 0.00015 -0.00223 0.00346
O28 0.00289 0.00384 0.00271
O29 0.00195 0.00373 0.00017
O30 0.00867 -0.00901 -0.00508
O31 -0.00089 -0.00204 0.00500
O32 -0.00003 -0.00344 -0.00039
O33 -0.00046 0.00025 -0.00139
O34 0.00091 -0.00074 0.00062
O35 -0.00087 -0.00146 -0.00022
O36 -0.00187 0.00286 -0.00043
K1 0.00451 0.00386 -0.00002
K2 -0.00201 -0.00342 0.00381
K3 -0.00164 0.00131 0.00074
K4 0.00145 -0.00175 -0.00060
Rb1 0.00012 -0.00195 -0.00082
Rb2 -0.00209 -0.00093 0.00122
Rb3 0.00121 -0.00252 -0.00090
Rb4 -0.00048 -0.00238 0.00203
Ta1 0.01224 -0.00477 -0.01443
Ta2 0.03198 0.07892 0.02755
Ta3 0.00925 0.00190 -0.00833
Ta4 -0.01721 0.03245 -0.00445
Ta5 -0.00749 0.00681 0.00721
Ta6 -0.00874 0.01045 -0.00237
Ta7 -0.00364 -0.00157 -0.01082
Ta8 0.00410 -0.00821 -0.00075
Ta9 -0.00130 -0.00049 -0.00438
Ta10 0.00493 -0.00275 -0.00473
Ta11 0.00709 0.01286 0.00323
Ta12 -0.00392 0.00909 -0.00173
Au1 0.00001 0.00069 0.00029
Au2 0.00046 0.00048 -0.00034
Au3 0.00144 0.00282 -0.00039
Au4 -0.00064 -0.00005 -0.00025

O10 moved by 0.00713 -0.01320 -0.00001
O1 -0.00083 0.00307 0.00087
O2 0.00527 -0.01334 0.00976
O3 0.00251 -0.00035 -0.00332
O4 0.00580 0.00124 0.00027
O5 0.00767 0.00857 0.00590
O6 0.00267 -0.00170 -0.00454
O7 -0.00126 -0.00049 -0.00003
O8 0.00022 -0.00029 -0.00008
O9 0.00274 0.00298 -0.01786
O10 0.05684 0.15062 0.06650
O11 -0.01635 -0.00999 -0.01366
O12 -0.00958 -0.00927 -0.01842
O13 -0.00168 -0.00033 -0.00195
O14 0.00422 -0.00920 0.00258
O15 -0.00974 0.00777 0.01396
O16 0.00356 0.00454 0.00312
O17 -0.01767 0.00264 -0.01739
O18 -0.00089 0.00166 -0.00147
O19 -0.00169 0.00268 -0.00073
O20 0.00188 -0.02909 -0.00445
O21 0.00342 0.00006 -0.00636
O22 -0.00073 -0.00049 -0.00103
O23 -0.00230 0.00748 -0.00697
O24 0.00556 0.00410 0.00537
O25 0.00233 -0.00625 -0.00885
O26 0.00077 0.00110 0.00043
O27 0.00195 -0.00080 -0.00184
O28 -0.00267 -0.00290 -0.00251
O29 0.00147 0.00336 -0.00216
O30 -0.00515 0.01084 0.00416
O31 -0.00249 -0.00506 -0.00295
O32 -0.00340 0.00158 0.00132
O33 -0.00166 0.00278 -0.00021
O34 -0.00115 -0.00022 -0.00084
O35 -0.00126 0.00200 -0.00240
O36 -0.00052 0.00159 -0.00407
K1 -0.00054 0.00223 -0.00014
K2 -0.00172 -0.00284 -0.00374
K3 -0.00189 0.00106 0.00146
K4 0.00207 -0.00062 -0.00160
Rb1 -0.00240 0.00152 -0.00060
Rb2 -0.00099 0.00437 -0.00220
Rb3 0.00189 -0.00090 0.00186
Rb4 0.00275 0.00283 -0.00058
Ta1 -0.01688 0.01536 0.00662
Ta2 -0.03408 -0.07893 -0.02971
Ta3 -0.00599 -0.00277 0.01091
Ta4 0.02175 -0.04690 0.00747
Ta5 0.00327 0.00847 -0.00982
Ta6 0.00183 -0.01465 0.00219
Ta7 -0.00303 0.00302 0.01237
Ta8 0.00059 -0.00238 0.00843
Ta9 0.00296 0.00081 0.00325
Ta10 0.00167 0.00137 0.00321
Ta11 -0.00019 -0.00850 -0.00303
Ta12 0.00232 -0.00950 0.00288
Au1 -0.00035 0.00026 0.00001
Au2 -0.00014 -0.00144 0.00001
Au3 0.00021 -0.00203 0.00048
Au4 -0.00099 -0.00073 0.00011

O10 moved by -0.00008 -0.00353 0.01458
O1 0.00160 -0.00007 -0.00202
O2 0.00156 -0.00640 0.00465
O3 -0.00212 -0.00008 0.00238
O4 -0.00513 -0.00311 -0.00384
O5 0.01933 -0.00067 0.01372
O6 -0.00221 0.00216 -0.00039
O7 0.00074 -0.00107 -0.00217
O8 -0.00055 -0.00079 0.00187
O9 -0.01400 0.00559 0.04635
O10 -0.07576 -0.07404 -0.12799
O11 -0.01364 0.02148 -0.01064
O12 0.00571 0.00145 0.00801
O13 -0.00061 0.00103 0.00630
O14 0.00531 -0.00688 0.00179
O15 -0.00004 -0.00704 -0.02053
O16 -0.00290 -0.00306 -0.00084
O17 0.01651 -0.00283 0.02124
O18 0.00012 -0.00022 0.00240
O19 0.00017 -0.00181 0.00517
O20 -0.00987 0.00311 -0.00713
O21 -0.00156 0.00062 0.00370
O22 0.00466 0.00299 0.00369
O23 -0.00263 0.00788 -0.00573
O24 0.01227 -0.00318 0.00192
O25 0.00117 0.00762 0.01185
O26 0.00155 -0.00369 0.00411
O27 -0.00155 -0.00218 0.00736
O28 0.00227 0.00303 0.00219
O29 0.00278 0.00414 0.00172
O30 0.00549 -0.00242 -0.01089
O31 -0.00229 -0.00152 0.00028
O32 0.00036 -0.00374 0.00094
O33 0.00415 0.00159 -0.00653
O34 0.00246 0.00295 0.00179
O35 -0.00005 -0.00058 -0.00020
O36 -0.00259 0.00267 0.00213
K1 0.00308 0.00351 0.00336
K2 -0.00134 0.00136 -0.00308
K3 -0.00142 0.00141 -0.00035
K4 0.00155 -0.00112 -0.00025
Rb1 -0.00032 -0.00073 -0.00079
Rb2 -0.00160 0.00114 0.00153
Rb3 0.00119 -0.00282 -0.00148
Rb4 -0.00011 -0.00107 0.00177
Ta1 0.00412 0.00143 -0.00064
Ta2 0.02466 0.02713 0.04260
Ta3 0.01677 0.00057 -0.02004
Ta4 0.03125 0.01996 0.04072
Ta5 -0.00478 0.00806 0.00448
Ta6 -0.01280 0.00436 -0.00838
Ta7 -0.00572 -0.00565 -0.00628
Ta8 0.00295 -0.00861 -0.00384
Ta9 0.00048 0.00204 -0.01085
Ta10 0.00274 -0.00148 -0.00611
Ta11 -0.00261 0.00728 0.01289
Ta12 -0.01006 -0.00436 -0.00265
Au1 0.00132 0.00180 -0.00019
Au2 0.00059 0.00084 -0.00128
Au3 -0.00043 0.00122 0.00293
Au4 -0.00021 0.00081 -0.00074

O10 moved by 0.00008 0.00353 -0.01458
O1 -0.00307 0.00125 0.00172
O2 0.00369 -0.01009 0.00930
O3 0.00035 0.00020 0.00034
O4 0.00280 0.00284 0.00241
O5 -0.01710 -0.00175 -0.01510
O6 0.00413 -0.00304 -0.00449
O7 -0.00062 -0.00008 0.00051
O8 0.00111 0.00221 -0.00279
O9 0.00992 -0.00823 -0.04519
O10 0.07525 0.07414 0.12885
O11 0.00397 -0.00649 0.00663
O12 -0.00299 -0.00223 -0.00924
O13 -0.00243 -0.00050 -0.00556
O14 0.00455 -0.00821 0.00233
O15 0.00420 0.00930 0.01844
O16 0.00530 0.00517 0.00198
O17 -0.01648 0.00396 -0.01952
O18 -0.00067 -0.00119 -0.00153
O19 -0.00211 0.00438 -0.00372
O20 0.00807 -0.00244 0.01203
O21 0.00341 -0.00073 -0.00651
O22 -0.00227 -0.00271 -0.00224
O23 -0.00260 0.00861 -0.00822
O24 -0.01098 0.00200 -0.00166
O25 0.00133 -0.01186 -0.00728
O26 0.00058 0.00316 -0.00149
O27 0.00363 -0.00085 -0.00575
O28 -0.00208 -0.00212 -0.00202
O29 0.00064 0.00296 -0.00372
O30 -0.00208 0.00434 0.00999
O31 -0.00113 -0.00557 0.00168
O32 -0.00380 0.00189 0.00000
O33 -0.00627 0.00144 0.00493
O34 -0.00272 -0.00391 -0.00203
O35 -0.00208 0.00114 -0.00244
O36 0.00022 0.00175 -0.00667
K1 0.00065 0.00273 -0.00345
K2 -0.00240 -0.00768 0.00314
K3 -0.00209 0.00095 0.00254
K4 0.00198 -0.00124 -0.00195
Rb1 -0.00195 0.00028 -0.00065
Rb2 -0.00147 0.00230 -0.00250
Rb3 0.00191 -0.00059 0.00244
Rb4 0.00238 0.00153 -0.00034
Ta1 -0.00894 0.00918 -0.00691
Ta2 -0.02842 -0.02668 -0.04605
Ta3 -0.01377 -0.00143 0.02282
Ta4 -0.02849 -0.03636 -0.03843
Ta5 0.00056 0.00718 -0.00717
Ta6 0.00594 -0.00856 0.00817
Ta7 -0.00099 0.00706 0.00795
Ta8 0.00170 -0.00197 0.01154
Ta9 0.00120 -0.00168 0.00976
Ta10 0.00383 0.00012 0.00467
Ta11 0.00952 -0.00303 -0.01277
Ta12 0.00851 0.00385 0.00386
Au1 -0.00163 -0.00086 0.00053
Au2 -0.00029 -0.00182 0.00096
Au3 0.00202 -0.00047 -0.00275
Au4 -0.00143 -0.00160 0.00061

O11 moved by 0.01500 0.00005 -0.00002
O1 0.00347 0.00045 -0.00084
O2 0.00828 -0.01306 0.01124
O3 -0.00124 -0.00028 0.00208
O4 -0.00411 -0.00547 -0.00344
O5 0.00113 0.00036 -0.00057
O6 0.00230 0.00237 -0.00652
O7 0.00263 -0.00631 0.00077
O8 -0.00055 0.00051 0.00075
O9 -0.01504 0.00646 0.00447
O10 -0.01697 0.00321 -0.00854
O11 -0.14092 0.20717 -0.03988
O12 0.00082 -0.00039 -0.00040
O13 -0.00222 0.00062 0.00062
O14 0.00448 -0.00626 0.00299
O15 0.00264 0.00257 -0.00197
O16 0.00240 0.00249 0.00128
O17 0.01841 -0.01033 0.01984
O18 0.00007 -0.00056 0.00055
O19 -0.00189 0.00171 0.00015
O20 0.00009 0.00030 0.00155
O21 0.00129 0.00019 -0.00147
O22 0.00608 0.00388 0.00356
O23 -0.00079 0.00909 -0.00748
O24 0.01284 -0.01221 0.00339
O25 0.00137 -0.00272 0.00237
O26 0.00067 -0.00044 0.00137
O27 -0.00125 -0.00206 0.00526
O28 0.00015 0.00091 0.00062
O29 0.00225 0.00360 -0.00117
O30 0.01779 -0.01482 -0.00837
O31 -0.00080 -0.00322 0.00135
O32 0.00080 -0.00596 0.00062
O33 0.00228 0.00075 -0.00424
O34 -0.00048 -0.00115 -0.00024
O35 -0.00072 0.00045 -0.00157
O36 -0.00107 0.00294 -0.00224
K1 -0.00372 -0.00110 0.00010
K2 -0.00191 -0.00259 -0.00026
K3 -0.00172 0.00178 0.00136
K4 0.00082 -0.00160 0.00034
Rb1 0.00167 0.00032 -0.00164
Rb2 -0.00058 0.00437 -0.00307
Rb3 0.00229 -0.00251 -0.00074
Rb4 -0.00432 -0.00272 0.00078
Ta1 -0.00417 0.01225 -0.00605
Ta2 0.00093 -0.00046 0.00032
Ta3 0.00281 -0.00533 0.00355
Ta4 0.13181 -0.18867 0.03215
Ta5 -0.00479 0.00717 -0.00039
Ta6 -0.01477 0.00610 -0.00932
Ta7 -0.00342 0.00048 0.00014
Ta8 -0.00291 -0.00780 0.00526
Ta9 0.00436 -0.00063 -0.00340
Ta10 0.00359 -0.00020 -0.00155
Ta11 -0.00707 0.01633 0.00535
Ta12 -0.00313 0.00020 0.00173
Au1 -0.00014 0.00042 -0.00025
Au2 0.00016 -0.00059 -0.00020
Au3 0.00103 0.00053 0.00016
Au4 -0.00098 -0.00054 -0.00023

O11 moved by -0.01500 -0.00005 0.00002
O1 -0.00487 0.00076 0.00052
O2 -0.00297 -0.00350 0.00277
O3 -0.00058 0.00040 0.00070
O4 0.00172 0.00514 0.00198
O5 0.00080 -0.00290 -0.00091
O6 -0.00043 -0.00317 0.00159
O7 -0.00247 0.00515 -0.00243
O8 0.00111 0.00093 -0.00167
O9 0.01074 -0.00894 -0.00213
O10 0.01458 -0.00541 0.00752
O11 0.12998 -0.19755 0.03721
O12 0.00221 -0.00016 -0.00040
O13 -0.00082 -0.00006 0.00019
O14 0.00538 -0.00882 0.00111
O15 0.00159 -0.00021 -0.00032
O16 -0.00008 -0.00047 -0.00024
O17 -0.01860 0.01169 -0.01831
O18 -0.00063 -0.00088 0.00037
O19 -0.00005 0.00085 0.00133
O20 -0.00195 0.00052 0.00333
O21 0.00052 -0.00031 -0.00130
O22 -0.00368 -0.00356 -0.00211
O23 -0.00443 0.00740 -0.00649
O24 -0.01123 0.01083 -0.00303
O25 0.00103 -0.00173 0.00213
O26 0.00146 -0.00008 0.00124
O27 0.00335 -0.00096 -0.00363
O28 0.00008 0.00005 -0.00041
O29 0.00117 0.00350 -0.00082
O30 -0.01435 0.01686 0.00741
O31 -0.00261 -0.00388 0.00065
O32 -0.00421 0.00410 0.00032
O33 -0.00436 0.00228 0.00260
O34 0.00025 0.00020 0.00003
O35 -0.00141 0.00007 -0.00104
O36 -0.00132 0.00151 -0.00227
K1 0.00760 0.00740 -0.00017
K2 -0.00181 -0.00367 0.00034
K3 -0.00181 0.00059 0.00084
K4 0.00270 -0.00077 -0.00253
Rb1 -0.00376 -0.00095 0.00006
Rb2 -0.00246 -0.00086 0.00200
Rb3 0.00079 -0.00091 0.00168
Rb4 0.00658 0.00319 0.00066
Ta1 -0.00056 -0.00158 -0.00167
Ta2 -0.00411 0.00135 -0.00288
Ta3 0.00053 0.00444 -0.00100
Ta4 -0.12684 0.17901 -0.03070
Ta5 0.00049 0.00805 -0.00214
Ta6 0.00778 -0.01046 0.00903
Ta7 -0.00317 0.00093 0.00136
Ta8 0.00758 -0.00280 0.00244
Ta9 -0.00272 0.00096 0.00227
Ta10 0.00300 -0.00120 0.00006
Ta11 0.01385 -0.01197 -0.00504
Ta12 0.00147 -0.00054 -0.00060
Au1 -0.00018 0.00053 0.00056
Au2 0.00016 -0.00037 -0.00013
Au3 0.00060 0.00025 -0.00002
Au4 -0.00064 -0.00024 0.00009

O11 moved by -0.00713 0.01320 0.00001
O1 -0.00733 0.00261 0.00024
O2 -0.00423 -0.00292 0.00135
O3 -0.00152 0.00074 0.00007
O4 0.00155 0.00817 0.00348
O5 0.00257 -0.00290 0.00139
O6 0.00094 -0.00639 0.00150
O7 -0.00561 0.01277 -0.00260
O8 0.00087 -0.00029 -0.00441
O9 0.02311 0.00190 -0.02676
O10 0.02755 0.02559 0.02321
O11 0.24866 -0.54158 0.10536
O12 0.00533 0.00322 0.00061
O13 -0.00110 -0.00118 -0.00155
O14 0.00622 0.00258 0.00422
O15 0.00571 0.00227 -0.00370
O16 0.00359 0.00358 0.00157
O17 -0.02441 -0.00453 -0.02472
O18 -0.00053 -0.00030 0.00057
O19 -0.00082 0.00197 -0.00101
O20 -0.00319 0.00573 0.00328
O21 0.00089 -0.00033 -0.00166
O22 -0.00588 -0.00555 -0.00344
O23 -0.00439 0.00638 -0.00476
O24 -0.02557 0.02441 -0.00680
O25 0.00110 -0.00054 0.00339
O26 0.00142 -0.00030 0.00089
O27 0.00367 -0.00109 -0.00569
O28 0.00029 -0.00026 -0.00122
O29 0.00053 0.00325 -0.00130
O30 -0.02769 0.01127 0.02066
O31 -0.00222 -0.00318 0.00060
O32 -0.00684 0.00665 0.00085
O33 -0.00633 0.00357 0.00466
O34 0.00047 0.00169 -0.00089
O35 -0.00131 0.00036 -0.00099
O36 -0.00052 0.00047 -0.00414
K1 0.00552 0.00964 -0.00026
K2 -0.00241 -0.00590 0.00082
K3 -0.00156 0.00018 0.00056
K4 0.00190 0.00037 -0.00194
Rb1 -0.00023 -0.00111 -0.00130
Rb2 -0.00228 0.00767 -0.00718
Rb3 -0.00016 -0.00029 -0.00117
Rb4 0.00007 0.00315 -0.00013
Ta1 0.00200 -0.00573 -0.00279
Ta2 -0.01755 -0.01541 -0.01050
Ta3 -0.01028 0.00575 0.01101
Ta4 -0.22571 0.48483 -0.08503
Ta5 0.00069 -0.00623 -0.00306
Ta6 0.01567 -0.00965 0.01622
Ta7 -0.00468 -0.00036 0.00191
Ta8 0.00745 0.00040 0.00285
Ta9 -0.00314 0.00286 0.00640
Ta10 0.00438 -0.00091 0.00376
Ta11 0.02457 -0.02371 -0.01076
Ta12 0.00065 -0.00395 -0.00177
Au1 0.00023 0.00150 0.00018
Au2 -0.00003 -0.00085 -0.00003
Au3 0.00067 0.00039 -0.00035
Au4 -0.00071 -0.00045 0.00027

O11 moved by 0.00713 -0.01320 -0.00001
O1 0.00580 -0.00146 -0.00056
O2 0.00949 -0.01353 0.01260
O3 -0.00029 -0.00061 0.00271
O4 -0.00386 -0.00839 -0.00486
O5 -0.00065 0.00031 -0.00286
O6 0.00091 0.00555 -0.00634
O7 0.00569 -0.01391 0.00093
O8 -0.00030 0.00176 0.00347
O9 -0.02696 -0.00451 0.02886
O10 -0.02944 -0.02766 -0.02392
O11 -0.24066 0.51823 -0.10080
O12 -0.00230 -0.00378 -0.00141
O13 -0.00193 0.00174 0.00235
O14 0.00360 -0.01755 -0.00010
O15 -0.00149 0.00006 0.00142
O16 -0.00129 -0.00159 -0.00054
O17 0.02412 0.00518 0.02611
O18 -0.00004 -0.00115 0.00036
O19 -0.00110 0.00058 0.00249
O20 0.00134 -0.00488 0.00160
O21 0.00092 0.00020 -0.00112
O22 0.00817 0.00577 0.00483
O23 -0.00082 0.01013 -0.00920
O24 0.02638 -0.02500 0.00689
O25 0.00129 -0.00391 0.00111
O26 0.00072 -0.00022 0.00171
O27 -0.00153 -0.00195 0.00724
O28 -0.00006 0.00121 0.00143
O29 0.00288 0.00385 -0.00070
O30 0.03077 -0.00960 -0.02116
O31 -0.00119 -0.00390 0.00140
O32 0.00334 -0.00849 0.00007
O33 0.00415 -0.00055 -0.00618
O34 -0.00069 -0.00264 0.00069
O35 -0.00082 0.00015 -0.00161
O36 -0.00187 0.00397 -0.00037
K1 -0.00163 -0.00332 0.00018
K2 -0.00135 -0.00040 -0.00073
K3 -0.00196 0.00218 0.00165
K4 0.00160 -0.00272 -0.00024
Rb1 -0.00163 0.00022 -0.00042
Rb2 -0.00085 -0.00469 0.00679
Rb3 0.00323 -0.00313 0.00207
Rb4 0.00207 -0.00271 0.00154
Ta1 -0.00677 0.01625 -0.00492
Ta2 0.01428 0.01629 0.00789
Ta3 0.01356 -0.00653 -0.00847
Ta4 0.21190 -0.46055 0.07860
Ta5 -0.00481 0.02142 0.00055
Ta6 -0.02237 0.00549 -0.01619
Ta7 -0.00190 0.00176 -0.00040
Ta8 -0.00269 -0.01097 0.00483
Ta9 0.00473 -0.00253 -0.00747
Ta10 0.00221 -0.00052 -0.00526
Ta11 -0.01751 0.02797 0.01072
Ta12 -0.00223 0.00364 0.00285
Au1 -0.00056 -0.00055 0.00013
Au2 0.00036 -0.00010 -0.00030
Au3 0.00096 0.00039 0.00048
Au4 -0.00092 -0.00032 -0.00040

O11 moved by -0.00008 -0.00353 0.01458
O1 0.00135 -0.00067 -0.00261
O2 0.00533 -0.00988 0.00743
O3 -0.00061 -0.00045 0.00342
O4 -0.00209 -0.00335 -0.00285
O5 0.00092 -0.00023 -0.00142
O6 -0.00134 0.00108 -0.00130
O7 0.00074 -0.00457 -0.00429
O8 -0.00012 0.00069 0.00409
O9 -0.01353 -0.01752 0.02090
O10 -0.01076 0.00165 -0.01196
O11 -0.08940 0.21469 -0.10433
O12 -0.00113 -0.00228 0.00089
O13 -0.00141 0.00057 0.00441
O14 0.00554 -0.00752 0.00057
O15 0.00289 0.00088 -0.00335
O16 -0.00149 -0.00144 -0.00052
O17 0.01954 -0.00875 0.01239
O18 -0.00040 -0.00083 0.00154
O19 0.00002 -0.00059 0.00424
O20 -0.00077 -0.00016 0.00176
O21 -0.00062 -0.00005 0.00149
O22 0.00362 0.00211 0.00266
O23 -0.00283 0.00840 -0.00684
O24 0.00889 -0.00807 0.00026
O25 0.00101 -0.00272 0.00219
O26 0.00116 -0.00092 0.00281
O27 -0.00097 -0.00173 0.00541
O28 0.00021 0.00116 0.00198
O29 0.00308 0.00323 0.00139
O30 0.00680 0.01037 -0.01410
O31 -0.00171 -0.00405 0.00181
O32 0.00065 -0.00408 -0.00018
O33 0.00122 0.00058 -0.00351
O34 0.00038 -0.00137 0.00197
O35 -0.00075 -0.00019 -0.00074
O36 -0.00199 0.00263 0.00091
K1 0.00091 0.00134 0.00275
K2 -0.00145 -0.00200 0.00023
K3 -0.00181 0.00132 0.00034
K4 0.00293 -0.00208 -0.00182
Rb1 -0.00416 0.00215 0.00376
Rb2 -0.00130 -0.01421 0.01927
Rb3 0.00051 -0.00310 -0.00222
Rb4 0.00193 -0.00078 0.00313
Ta1 -0.00379 0.00876 -0.00405
Ta2 0.00099 0.00217 0.00278
Ta3 0.01222 0.00022 -0.01344
Ta4 0.07310 -0.18168 0.07854
Ta5 -0.00216 0.01046 0.00448
Ta6 -0.01165 0.00539 -0.00539
Ta7 -0.00130 0.00123 -0.00355
Ta8 0.00252 -0.00789 -0.00078
Ta9 0.00230 -0.00080 -0.00907
Ta10 0.00149 0.00019 -0.00849
Ta11 -0.00139 0.00898 0.00915
Ta12 -0.00184 0.00261 -0.00055
Au1 -0.00034 0.00032 -0.00033
Au2 0.00049 0.00021 -0.00062
Au3 0.00096 0.00039 -0.00007
Au4 -0.00061 0.00018 -0.00056

O11 moved by 0.00008 0.00353 -0.01458
O1 -0.00278 0.00186 0.00229
O2 -0.00009 -0.00661 0.00650
O3 -0.00117 0.00057 -0.00066
O4 -0.00027 0.00302 0.00137
O5 0.00099 -0.00232 -0.00010
O6 0.00321 -0.00192 -0.00356
O7 -0.00055 0.00338 0.00259
O8 0.00068 0.00076 -0.00495
O9 0.00929 0.01550 -0.01870
O10 0.00835 -0.00391 0.01075
O11 0.08127 -0.20141 0.09702
O12 0.00410 0.00168 -0.00169
O13 -0.00162 -0.00001 -0.00358
O14 0.00432 -0.00755 0.00355
O15 0.00133 0.00146 0.00106
O16 0.00383 0.00347 0.00157
O17 -0.01978 0.01006 -0.01064
O18 -0.00016 -0.00062 -0.00062
O19 -0.00195 0.00315 -0.00275
O20 -0.00109 0.00097 0.00310
O21 0.00241 -0.00007 -0.00423
O22 -0.00121 -0.00178 -0.00119
O23 -0.00241 0.00808 -0.00710
O24 -0.00717 0.00664 0.00007
O25 0.00137 -0.00173 0.00229
O26 0.00096 0.00040 -0.00019
O27 0.00304 -0.00129 -0.00373
O28 0.00000 -0.00021 -0.00175
O29 0.00036 0.00386 -0.00336
O30 -0.00341 -0.00861 0.01313
O31 -0.00172 -0.00305 0.00017
O32 -0.00405 0.00222 0.00113
O33 -0.00328 0.00243 0.00184
O34 -0.00059 0.00039 -0.00215
O35 -0.00138 0.00070 -0.00187
O36 -0.00040 0.00182 -0.00539
K1 0.00285 0.00494 -0.00281
K2 -0.00226 -0.00427 -0.00016
K3 -0.00172 0.00105 0.00184
K4 0.00061 -0.00030 -0.00037
Rb1 0.00195 -0.00265 -0.00520
Rb2 -0.00177 0.01647 -0.01910
Rb3 0.00258 -0.00031 0.00317
Rb4 0.00031 0.00122 -0.00167
Ta1 -0.00096 0.00185 -0.00357
Ta2 -0.00411 -0.00120 -0.00525
Ta3 -0.00900 -0.00107 0.01600
Ta4 -0.07060 0.16951 -0.07384
Ta5 -0.00215 0.00477 -0.00700
Ta6 0.00465 -0.00973 0.00504
Ta7 -0.00523 0.00018 0.00502
Ta8 0.00216 -0.00271 0.00840
Ta9 -0.00062 0.00111 0.00786
Ta10 0.00503 -0.00158 0.00692
Ta11 0.00813 -0.00462 -0.00875
Ta12 0.00021 -0.00288 0.00168
Au1 -0.00001 0.00062 0.00063
Au2 -0.00016 -0.00116 0.00029
Au3 0.00066 0.00038 0.00021
Au4 -0.00102 -0.00095 0.00042

O12 moved by 0.01500 0.00005 -0.00002
O1 -0.00067 -0.00031 -0.00161
O2 0.00522 -0.01162 0.00902
O3 0.00804 0.00023 -0.00545
O4 0.00738 0.00495 0.00151
O5 -0.01524 0.00230 -0.00660
O6 0.00310 -0.00193 -0.00240
O7 -0.00052 -0.00135 -0.00425
O8 -0.00128 0.00330 0.00085
O9 -0.00287 -0.00084 0.00373
O10 0.02084 0.02344 0.01002
O11 -0.00564 0.01150 -0.00380
O12 -0.20733 0.00542 -0.00747
O13 -0.00261 0.00195 0.00206
O14 0.00422 -0.00744 0.00218
O15 -0.00920 0.00048 0.00562
O16 0.00079 0.00100 0.00145
O17 0.00179 -0.00006 0.00256
O18 -0.01641 0.00667 -0.00181
O19 -0.00176 0.00119 0.00119
O20 0.01098 -0.00389 0.00849
O21 0.02237 0.00592 -0.02725
O22 0.00082 -0.00186 -0.00049
O23 -0.00228 0.00852 -0.00738
O24 0.00289 -0.00096 -0.00156
O25 0.04889 0.01573 -0.00736
O26 0.00080 0.00269 -0.00005
O27 0.00114 -0.00200 0.00082
O28 -0.01000 -0.00502 -0.00206
O29 0.00834 0.00244 0.00302
O30 0.00655 -0.00087 -0.00213
O31 0.01181 -0.01322 0.00153
O32 -0.00193 -0.00160 0.00115
O33 0.01783 -0.00985 -0.01443
O34 0.02677 0.00850 0.02237
O35 0.00315 -0.03706 0.02445
O36 -0.00184 0.00059 0.00048
K1 0.00252 0.00312 0.00031
K2 -0.00192 -0.00321 -0.00108
K3 -0.00346 0.00144 0.00017
K4 0.00086 0.00091 -0.00059
Rb1 -0.00188 -0.00052 -0.00059
Rb2 0.00666 0.00664 -0.00148
Rb3 0.00244 -0.00216 -0.00004
Rb4 0.00184 0.00111 0.00025
Ta1 -0.02449 0.01028 -0.00529
Ta2 0.03620 -0.00726 0.01235
Ta3 0.00302 -0.00033 -0.00351
Ta4 -0.00526 -0.01424 -0.00552
Ta5 0.00317 0.00929 -0.00150
Ta6 -0.00401 0.00085 0.00044
Ta7 0.03386 -0.01929 -0.00011
Ta8 -0.00789 -0.00228 0.01014
Ta9 0.00611 -0.00065 -0.00034
Ta10 -0.01298 -0.01166 -0.00676
Ta11 -0.01258 0.00049 0.01295
Ta12 0.03723 0.02383 -0.01808
Au1 0.00018 0.00050 0.00033
Au2 0.00076 -0.00029 -0.00038
Au3 0.00163 -0.00764 0.00329
Au4 0.00388 0.00412 -0.00135

O12 moved by -0.01500 -0.00005 0.00002
O1 -0.00079 0.00149 0.00128
O2 0.00000 -0.00483 0.00491
O3 -0.00983 -0.00009 0.00820
O4 -0.00975 -0.00523 -0.00297
O5 0.01727 -0.00442 0.00509
O6 -0.00122 0.00108 -0.00248
O7 0.00061 0.00023 0.00256
O8 0.00182 -0.00181 -0.00179
O9 -0.00135 -0.00151 -0.00145
O10 -0.02336 -0.02548 -0.01101
O11 -0.00421 0.00357 -0.00031
O12 0.21269 -0.00329 0.00490
O13 -0.00043 -0.00136 -0.00124
O14 0.00562 -0.00763 0.00194
O15 0.01351 0.00194 -0.00780
O16 0.00154 0.00103 -0.00039
O17 -0.00193 0.00120 -0.00089
O18 0.01599 -0.00782 0.00227
O19 -0.00015 0.00141 0.00030
O20 -0.01296 0.00480 -0.00375
O21 -0.02071 -0.00608 0.02441
O22 0.00155 0.00215 0.00193
O23 -0.00293 0.00795 -0.00657
O24 -0.00143 -0.00023 0.00183
O25 -0.04793 -0.02075 0.01220
O26 0.00136 -0.00329 0.00270
O27 0.00097 -0.00103 0.00077
O28 0.01025 0.00589 0.00215
O29 -0.00486 0.00466 -0.00495
O30 -0.00309 0.00268 0.00117
O31 -0.01536 0.00631 0.00048
O32 -0.00152 -0.00024 -0.00020
O33 -0.01963 0.01261 0.01262
O34 -0.02647 -0.00932 -0.02205
O35 -0.00499 0.03726 -0.02679
O36 -0.00055 0.00386 -0.00495
K1 0.00121 0.00315 -0.00040
K2 -0.00181 -0.00307 0.00116
K3 -0.00006 0.00093 0.00201
K4 0.00266 -0.00325 -0.00161
Rb1 -0.00039 0.00006 -0.00084
Rb2 -0.00936 -0.00280 0.00034
Rb3 0.00066 -0.00125 0.00101
Rb4 0.00042 -0.00064 0.00118
Ta1 0.01975 0.00021 -0.00233
Ta2 -0.04104 0.00586 -0.01754
Ta3 0.00023 -0.00055 0.00608
Ta4 0.00950 -0.00096 0.00807
Ta5 -0.00734 0.00596 -0.00109
Ta6 -0.00286 -0.00515 -0.00060
Ta7 -0.04193 0.02206 0.00479
Ta8 0.01254 -0.00828 -0.00250
Ta9 -0.00445 0.00106 -0.00077
Ta10 0.01945 0.01006 0.00517
Ta11 0.01939 0.00379 -0.01256
Ta12 -0.03770 -0.02625 0.02025
Au1 -0.00056 0.00042 0.00005
Au2 -0.00049 -0.00075 0.00003
Au3 -0.00005 0.00855 -0.00321
Au4 -0.00547 -0.00491 0.00122

O12 moved by -0.00713 0.01320 0.00001
O1 -0.00149 0.00114 0.00194
O2 0.00076 -0.00502 0.00502
O3 -0.00845 -0.00074 0.00699
O4 -0.00870 -0.00733 -0.00304
O5 0.02173 0.04820 -0.00050
O6 -0.00297 0.00282 -0.00127
O7 0.00007 -0.00271 0.00030
O8 0.00477 0.00197 -0.00277
O9 -0.00217 -0.00094 0.00147
O10 -0.00062 0.00247 -0.00006
O11 -0.00470 0.00910 -0.00218
O12 0.10442 -0.18319 -0.00085
O13 0.00046 0.00002 0.00024
O14 0.00557 -0.00888 0.00196
O15 0.00496 0.00030 0.00533
O16 0.00186 0.00192 0.00103
O17 0.00059 0.00103 0.00156
O18 0.01691 -0.00868 -0.01743
O19 0.00170 0.00318 0.00157
O20 -0.00734 -0.00643 -0.00254
O21 -0.02988 -0.00683 0.03907
O22 0.00246 0.00379 0.00323
O23 -0.00272 0.00682 -0.00564
O24 -0.00049 -0.00028 0.00243
O25 -0.01593 -0.01987 0.00234
O26 0.00105 0.00097 0.00091
O27 -0.00002 0.00020 0.00381
O28 0.01105 0.01813 0.01861
O29 -0.00362 0.00431 -0.00362
O30 -0.00044 0.00266 0.00081
O31 -0.03009 0.00690 -0.00080
O32 -0.00253 -0.00002 0.00035
O33 -0.02146 0.00939 0.01370
O34 -0.01553 -0.01510 -0.01332
O35 -0.00333 0.04354 -0.03003
O36 -0.00015 0.00554 -0.00452
K1 0.00191 0.00180 -0.00161
K2 -0.00216 -0.00253 0.00036
K3 -0.00006 0.00128 0.00212
K4 0.00360 -0.00562 -0.00150
Rb1 -0.00074 -0.00002 -0.00046
Rb2 -0.00063 0.00419 -0.00124
Rb3 0.00060 -0.00073 0.00005
Rb4 0.00114 -0.00101 0.00208
Ta1 0.02018 0.01122 0.00393
Ta2 -0.01128 0.03850 0.00988
Ta3 0.00042 -0.00313 0.00339
Ta4 0.00128 -0.00886 -0.00072
Ta5 -0.00146 0.00929 -0.00412
Ta6 -0.00286 -0.00532 -0.00420
Ta7 -0.00394 0.04571 -0.02660
Ta8 0.01574 -0.00997 -0.00725
Ta9 -0.01169 -0.01069 -0.00648
Ta10 0.01297 0.00404 0.00063
Ta11 0.01686 0.00722 -0.01183
Ta12 -0.04251 0.02473 0.01151
Au1 -0.00593 -0.00390 0.00686
Au2 -0.00181 -0.00207 -0.00039
Au3 0.00026 0.00435 -0.00124
Au4 -0.00562 -0.00684 0.00274

O12 moved by 0.00713 -0.01320 -0.00001
O1 0.00002 0.00005 -0.00226
O2 0.00447 -0.01149 0.00891
O3 0.00665 0.00083 -0.00427
O4 0.00638 0.00705 0.00160
O5 -0.02048 -0.05187 -0.00109
O6 0.00481 -0.00365 -0.00357
O7 0.00001 0.00161 -0.00199
O8 -0.00424 -0.00055 0.00187
O9 -0.00209 -0.00140 0.00091
O10 -0.00115 -0.00390 -0.00070
O11 -0.00515 0.00598 -0.00191
O12 -0.10420 0.18821 -0.00649
O13 -0.00350 0.00056 0.00060
O14 0.00428 -0.00620 0.00218
O15 -0.00088 0.00215 -0.00737
O16 0.00048 0.00013 0.00008
O17 -0.00067 0.00010 0.00017
O18 -0.01758 0.00763 0.01810
O19 -0.00362 -0.00059 -0.00006
O20 0.00561 0.00713 0.00737
O21 0.03134 0.00680 -0.04156
O22 -0.00007 -0.00348 -0.00177
O23 -0.00249 0.00963 -0.00829
O24 0.00199 -0.00091 -0.00214
O25 0.01877 0.01531 0.00204
O26 0.00108 -0.00145 0.00169
O27 0.00210 -0.00322 -0.00214
O28 -0.01073 -0.01705 -0.01820
O29 0.00706 0.00276 0.00165
O30 0.00400 -0.00085 -0.00180
O31 0.02595 -0.01368 0.00276
O32 -0.00095 -0.00181 0.00063
O33 0.01992 -0.00659 -0.01575
O34 0.01545 0.01443 0.01327
O35 0.00136 -0.04417 0.02809
O36 -0.00229 -0.00114 0.00010
K1 0.00184 0.00447 0.00154
K2 -0.00158 -0.00375 -0.00031
K3 -0.00349 0.00107 0.00005
K4 -0.00010 0.00325 -0.00068
Rb1 -0.00152 -0.00043 -0.00099
Rb2 -0.00240 -0.00078 0.00029
Rb3 0.00249 -0.00268 0.00090
Rb4 0.00112 0.00149 -0.00064
Ta1 -0.02492 -0.00035 -0.01138
Ta2 0.00721 -0.03826 -0.01293
Ta3 0.00288 0.00223 -0.00094
Ta4 0.00278 -0.00646 0.00307
Ta5 -0.00265 0.00596 0.00140
Ta6 -0.00402 0.00102 0.00394
Ta7 -0.00401 -0.04355 0.03062
Ta8 -0.01105 -0.00057 0.01484
Ta9 0.01330 0.01093 0.00528
Ta10 -0.00642 -0.00546 -0.00214
Ta11 -0.01020 -0.00300 0.01232
Ta12 0.04591 -0.02995 -0.00678
Au1 0.00567 0.00489 -0.00662
Au2 0.00211 0.00105 0.00006
Au3 0.00137 -0.00364 0.00140
Au4 0.00407 0.00616 -0.00298

O12 moved by -0.00008 -0.00353 0.01458
O1 -0.00216 0.00177 0.00231
O2 0.00280 -0.00877 0.00517
O3 0.00341 0.00050 -0.00631
O4 0.00101 0.00072 -0.00269
O5 -0.00576 -0.00015 -0.01751
O6 -0.00207 0.00161 0.00056
O7 -0.00320 0.00124 0.00009
O8 0.00068 0.00167 -0.00300
O9 -0.00528 -0.00108 0.00785
O10 0.02563 0.03076 0.01538
O11 -0.00489 0.00770 -0.00021
O12 -0.00399 0.04979 -0.20420
O13 -0.00029 0.00079 0.00230
O14 0.00507 -0.00923 0.00557
O15 -0.00173 0.01042 0.02433
O16 0.00415 0.00504 0.00724
O17 0.00395 0.00017 0.00643
O18 -0.01539 -0.03735 0.05200
O19 -0.00132 -0.00199 0.00265
O20 0.02231 -0.00667 0.00435
O21 -0.01657 -0.00608 0.02468
O22 0.00418 0.00451 0.00479
O23 -0.00281 0.00686 -0.00310
O24 0.00215 -0.00031 0.00211
O25 -0.00472 -0.00436 -0.01207
O26 0.00085 0.00060 0.00049
O27 -0.00167 -0.00093 0.00605
O28 0.00544 0.01363 0.00830
O29 0.00152 0.00370 0.00001
O30 0.00471 0.00069 -0.00166
O31 -0.00619 -0.00016 -0.01345
O32 -0.00471 0.00023 0.00425
O33 0.00355 0.00317 -0.01499
O34 0.01585 0.00446 0.00636
O35 -0.00058 -0.01880 0.01189
O36 -0.00256 0.00170 -0.00021
K1 0.00271 0.00157 -0.00022
K2 -0.00254 -0.00246 -0.00313
K3 -0.00225 0.00150 0.00002
K4 0.00103 -0.00068 0.00110
Rb1 -0.00051 0.00018 -0.00230
Rb2 -0.00489 -0.00134 0.00359
Rb3 0.00113 -0.00199 -0.00272
Rb4 0.00032 0.00203 -0.00130
Ta1 -0.01203 0.01070 0.01598
Ta2 -0.02547 -0.03652 0.02401
Ta3 0.00145 -0.00344 -0.00946
Ta4 -0.00791 -0.01164 -0.01145
Ta5 0.00785 0.00862 -0.01968
Ta6 -0.00410 -0.00411 -0.00999
Ta7 -0.01351 0.01419 0.04846
Ta8 0.00886 -0.00935 -0.00853
Ta9 -0.00240 -0.00503 -0.00435
Ta10 -0.00278 -0.00718 0.00183
Ta11 0.00190 -0.00152 0.00408
Ta12 0.02484 -0.01955 0.04533
Au1 -0.00037 -0.00091 0.00117
Au2 0.00613 0.00808 0.00068
Au3 0.00048 -0.00043 0.00100
Au4 0.00068 0.00343 0.00014

O12 moved by 0.00008 0.00353 -0.01458
O1 0.00072 -0.00059 -0.00260
O2 0.00242 -0.00771 0.00881
O3 -0.00521 -0.00038 0.00908
O4 -0.00339 -0.00102 0.00128
O5 0.00779 -0.00190 0.01594
O6 0.00394 -0.00247 -0.00545
O7 0.00339 -0.00239 -0.00172
O8 -0.00010 -0.00021 0.00203
O9 0.00104 -0.00128 -0.00555
O10 -0.02804 -0.03284 -0.01664
O11 -0.00496 0.00736 -0.00387
O12 0.00887 -0.04796 0.19977
O13 -0.00273 -0.00025 -0.00153
O14 0.00479 -0.00584 -0.00146
O15 0.00599 -0.00833 -0.02711
O16 -0.00185 -0.00307 -0.00625
O17 -0.00410 0.00099 -0.00476
O18 0.01438 0.03476 -0.04945
O19 -0.00066 0.00447 -0.00117
O20 -0.02456 0.00760 0.00045
O21 0.01839 0.00582 -0.02723
O22 -0.00182 -0.00422 -0.00336
O23 -0.00244 0.00964 -0.01085
O24 -0.00070 -0.00087 -0.00179
O25 0.00743 0.00002 0.01645
O26 0.00127 -0.00108 0.00208
O27 0.00379 -0.00209 -0.00446
O28 -0.00515 -0.01252 -0.00804
O29 0.00189 0.00339 -0.00202
O30 -0.00128 0.00115 0.00075
O31 0.00287 -0.00693 0.01534
O32 0.00130 -0.00209 -0.00333
O33 -0.00570 -0.00010 0.01336
O34 -0.01591 -0.00538 -0.00657
O35 -0.00153 0.01945 -0.01447
O36 0.00018 0.00274 -0.00432
K1 0.00102 0.00472 0.00012
K2 -0.00118 -0.00382 0.00321
K3 -0.00127 0.00087 0.00219
K4 0.00250 -0.00168 -0.00330
Rb1 -0.00176 -0.00064 0.00086
Rb2 0.00197 0.00490 -0.00458
Rb3 0.00195 -0.00143 0.00368
Rb4 0.00196 -0.00159 0.00274
Ta1 0.00734 -0.00012 -0.02385
Ta2 0.02111 0.03631 -0.02738
Ta3 0.00179 0.00266 0.01207
Ta4 0.01217 -0.00360 0.01391
Ta5 -0.01227 0.00659 0.01725
Ta6 -0.00278 -0.00020 0.00980
Ta7 0.00392 -0.01080 -0.04421
Ta8 -0.00409 -0.00125 0.01620
Ta9 0.00402 0.00534 0.00330
Ta10 0.00937 0.00577 -0.00327
Ta11 0.00499 0.00586 -0.00399
Ta12 -0.02414 0.01636 -0.04330
Au1 -0.00001 0.00183 -0.00077
Au2 -0.00571 -0.00889 -0.00096
Au3 0.00117 0.00114 -0.00084
Au4 -0.00237 -0.00419 -0.00024

O25 moved by 0.01500 0.00005 -0.00002
O1 0.00106 0.00038 0.00077
O2 0.00684 -0.02456 0.02095
O3 0.01032 -0.00733 -0.00516
O4 0.01490 0.00205 0.01396
O5 0.00824 -0.01219 0.00040
O6 0.00049 -0.00072 -0.00240
O7 0.00498 -0.00117 0.00092
O8 0.00183 0.00072 -0.00099
O9 -0.00221 -0.00146 0.00065
O10 -0.00996 -0.00701 -0.00206
O11 -0.00476 0.00753 -0.00225
O12 0.05076 0.00627 -0.00495
O13 -0.00217 0.00116 -0.00080
O14 0.00505 -0.00671 0.00143
O15 0.02196 0.00419 -0.02125
O16 0.00033 -0.00020 -0.00123
O17 -0.00036 0.00093 0.00087
O18 0.00994 -0.00740 0.01095
O19 -0.00070 0.00179 0.00041
O20 -0.01481 0.00830 -0.00337
O21 -0.00806 -0.00193 0.00434
O22 0.00111 0.00024 0.00101
O23 -0.00304 0.00809 -0.00675
O24 0.00090 0.00008 0.00139
O25 -0.20085 -0.08623 0.04290
O26 -0.00917 0.01308 -0.00615
O27 0.00230 -0.00079 -0.00015
O28 0.02058 0.02118 0.00820
O29 0.00103 0.00272 -0.00304
O30 0.00096 0.00226 0.00094
O31 -0.01540 0.00928 -0.00371
O32 0.00067 -0.00195 -0.00083
O33 0.00536 0.00080 -0.00496
O34 0.00651 0.00345 0.00296
O35 0.00073 -0.00387 0.00132
O36 -0.00172 0.00141 -0.00281
K1 0.00169 0.00482 0.00006
K2 -0.00121 -0.00329 0.00044
K3 -0.00318 0.00090 0.00218
K4 0.00061 -0.00241 -0.00116
Rb1 -0.00166 -0.00029 -0.00135
Rb2 -0.00343 0.00063 -0.00004
Rb3 0.00137 -0.00183 -0.00013
Rb4 0.00181 -0.00033 0.00061
Ta1 0.01843 0.02721 -0.02066
Ta2 0.02797 -0.00595 -0.01055
Ta3 0.00283 0.00129 0.00312
Ta4 0.00538 -0.00721 0.00115
Ta5 -0.00922 0.00671 0.00530
Ta6 -0.00478 -0.00211 -0.00020
Ta7 0.02752 0.00485 0.00871
Ta8 0.00621 -0.00415 0.00340
Ta9 -0.00139 -0.01311 0.00025
Ta10 -0.00607 -0.00199 0.00596
Ta11 -0.00845 -0.00494 -0.00500
Ta12 -0.01907 0.01149 -0.00581
Au1 0.00155 0.00322 -0.00118
Au2 0.00216 0.00215 -0.00153
Au3 0.05754 0.05168 -0.02472
Au4 -0.00025 0.00030 -0.00033

O25 moved by -0.01500 -0.00005 0.00002
O1 -0.00252 0.00080 -0.00110
O2 -0.00176 0.00806 -0.00697
O3 -0.01236 0.00767 0.00801
O4 -0.01761 -0.00232 -0.01573
O5 -0.00614 0.00939 -0.00191
O6 0.00138 -0.00012 -0.00248
O7 -0.00485 0.00002 -0.00262
O8 -0.00128 0.00077 0.00008
O9 -0.00201 -0.00088 0.00163
O10 0.00754 0.00495 0.00106
O11 -0.00509 0.00755 -0.00187
O12 -0.04616 -0.00648 0.00392
O13 -0.00085 -0.00060 0.00161
O14 0.00480 -0.00836 0.00268
O15 -0.01759 -0.00180 0.01897
O16 0.00198 0.00221 0.00226
O17 0.00020 0.00022 0.00080
O18 -0.01026 0.00583 -0.00975
O19 -0.00123 0.00079 0.00106
O20 0.01274 -0.00751 0.00848
O21 0.00977 0.00174 -0.00711
O22 0.00124 0.00003 0.00041
O23 -0.00219 0.00839 -0.00719
O24 0.00056 -0.00127 -0.00111
O25 0.20130 0.08219 -0.03831
O26 0.01140 -0.01394 0.00893
O27 -0.00019 -0.00223 0.00176
O28 -0.02016 -0.02013 -0.00802
O29 0.00243 0.00435 0.00107
O30 0.00250 -0.00045 -0.00187
O31 0.01170 -0.01657 0.00568
O32 -0.00410 0.00011 0.00177
O33 -0.00742 0.00220 0.00332
O34 -0.00668 -0.00438 -0.00313
O35 -0.00283 0.00430 -0.00388
O36 -0.00067 0.00304 -0.00168
K1 0.00204 0.00147 -0.00014
K2 -0.00251 -0.00299 -0.00037
K3 -0.00036 0.00147 0.00002
K4 0.00292 0.00005 -0.00104
Rb1 -0.00062 -0.00017 -0.00008
Rb2 0.00033 0.00276 -0.00091
Rb3 0.00172 -0.00158 0.00108
Rb4 0.00047 0.00079 0.00082
Ta1 -0.02345 -0.01586 0.01245
Ta2 -0.03026 0.00604 0.00570
Ta3 0.00042 -0.00215 -0.00052
Ta4 -0.00113 -0.00804 0.00137
Ta5 0.00497 0.00854 -0.00777
Ta6 -0.00208 -0.00219 0.00004
Ta7 -0.03290 -0.00160 -0.00545
Ta8 -0.00152 -0.00642 0.00430
Ta9 0.00301 0.01331 -0.00134
Ta10 0.01264 0.00058 -0.00757
Ta11 0.01531 0.00934 0.00526
Ta12 0.01730 -0.01160 0.00681
Au1 -0.00187 -0.00221 0.00148
Au2 -0.00184 -0.00306 0.00116
Au3 -0.05684 -0.05301 0.02577
Au4 -0.00137 -0.00107 0.00020

O25 moved by -0.00713 0.01320 0.00001
O1 -0.00219 0.00112 -0.00087
O2 -0.00355 0.01709 -0.01422
O3 -0.01778 0.00606 0.01246
O4 -0.01344 -0.01100 -0.00921
O5 -0.01348 0.00421 -0.00021
O6 -0.00067 0.00152 -0.00223
O7 -0.00345 -0.00073 -0.00227
O8 -0.00071 0.00428 -0.00088
O9 -0.00254 -0.00075 0.00301
O10 0.00268 0.00568 0.00995
O11 -0.00545 0.00899 -0.00206
O12 -0.00565 -0.01220 -0.00231
O13 -0.00267 0.00242 0.00112
O14 0.00551 -0.00934 0.00237
O15 -0.01897 -0.00043 0.02192
O16 0.00171 0.00231 0.00193
O17 0.00110 0.00087 0.00153
O18 -0.00714 -0.00644 -0.00414
O19 0.00001 0.00305 0.00074
O20 0.01243 -0.00882 -0.01521
O21 0.00018 0.00118 0.01152
O22 0.00236 0.00247 0.00226
O23 -0.00251 0.00763 -0.00697
O24 0.00077 -0.00132 -0.00046
O25 0.02483 -0.20852 0.01799
O26 0.00644 -0.00009 -0.00442
O27 0.00166 -0.00059 -0.00030
O28 0.01105 0.01386 0.00566
O29 0.00105 0.00221 -0.00031
O30 0.00382 0.00056 -0.00070
O31 0.01362 0.03980 0.00224
O32 -0.00372 0.00019 0.00122
O33 -0.00576 0.00078 0.00228
O34 -0.00468 -0.00494 -0.00177
O35 -0.00214 0.00104 -0.00182
O36 -0.00167 0.00391 -0.00150
K1 0.00265 0.00063 -0.00032
K2 -0.00253 -0.00222 0.00040
K3 -0.00194 0.00163 0.00154
K4 0.00091 -0.00340 -0.00157
Rb1 -0.00009 0.00010 0.00030
Rb2 -0.00086 0.00175 -0.00038
Rb3 0.00124 -0.00117 0.00037
Rb4 -0.00029 -0.00028 0.00208
Ta1 -0.00113 0.00612 0.02087
Ta2 -0.01247 0.03424 0.00131
Ta3 0.00291 -0.00365 0.00028
Ta4 -0.00341 -0.01156 -0.00309
Ta5 0.00440 0.00994 -0.00698
Ta6 -0.00437 -0.00410 0.00004
Ta7 -0.02557 0.02506 -0.00322
Ta8 0.00663 -0.00722 -0.00206
Ta9 -0.00131 -0.01050 0.00136
Ta10 0.01377 -0.00039 -0.01035
Ta11 0.01080 0.00840 0.00276
Ta12 0.01206 0.00423 0.00387
Au1 -0.00220 0.00013 0.00123
Au2 -0.00078 -0.00048 -0.00083
Au3 0.03156 0.08817 -0.03396
Au4 -0.00101 -0.00147 0.00002

O25 moved by 0.00713 -0.01320 -0.00001
O1 0.00076 0.00007 0.00054
O2 0.00866 -0.03283 0.02769
O3 0.01556 -0.00573 -0.00946
O4 0.01103 0.01058 0.00773
O5 0.01598 -0.00711 -0.00130
O6 0.00255 -0.00236 -0.00267
O7 0.00359 -0.00043 0.00060
O8 0.00122 -0.00280 -0.00002
O9 -0.00168 -0.00159 -0.00074
O10 -0.00503 -0.00774 -0.01108
O11 -0.00441 0.00609 -0.00205
O12 0.00818 0.01169 0.00161
O13 -0.00039 -0.00186 -0.00031
O14 0.00435 -0.00573 0.00173
O15 0.02330 0.00259 -0.02423
O16 0.00060 -0.00030 -0.00091
O17 -0.00125 0.00029 0.00012
O18 0.00658 0.00504 0.00514
O19 -0.00196 -0.00047 0.00072
O20 -0.01423 0.00956 0.01993
O21 0.00169 -0.00135 -0.01431
O22 0.00000 -0.00220 -0.00085
O23 -0.00272 0.00887 -0.00700
O24 0.00068 0.00013 0.00076
O25 -0.01965 0.20223 -0.01150
O26 -0.00459 -0.00060 0.00727
O27 0.00046 -0.00243 0.00189
O28 -0.01116 -0.01312 -0.00559
O29 0.00240 0.00486 -0.00166
O30 -0.00038 0.00129 -0.00022
O31 -0.01650 -0.04566 -0.00018
O32 0.00027 -0.00202 -0.00029
O33 0.00367 0.00228 -0.00387
O34 0.00442 0.00398 0.00155
O35 0.00000 -0.00051 -0.00077
O36 -0.00072 0.00055 -0.00300
K1 0.00107 0.00564 0.00025
K2 -0.00120 -0.00405 -0.00031
K3 -0.00159 0.00074 0.00067
K4 0.00260 0.00102 -0.00064
Rb1 -0.00217 -0.00056 -0.00172
Rb2 -0.00221 0.00168 -0.00059
Rb3 0.00186 -0.00224 0.00060
Rb4 0.00254 0.00073 -0.00063
Ta1 -0.00522 0.00639 -0.02989
Ta2 0.00973 -0.03299 -0.00537
Ta3 0.00035 0.00278 0.00235
Ta4 0.00771 -0.00367 0.00564
Ta5 -0.00866 0.00526 0.00448
Ta6 -0.00249 -0.00021 -0.00017
Ta7 0.01948 -0.02339 0.00486
Ta8 -0.00197 -0.00335 0.00979
Ta9 0.00302 0.01091 -0.00246
Ta10 -0.00707 -0.00098 0.00868
Ta11 -0.00394 -0.00409 -0.00257
Ta12 -0.01365 -0.00483 -0.00283
Au1 0.00190 0.00088 -0.00093
Au2 0.00110 -0.00048 0.00049
Au3 -0.03185 -0.08913 0.03519
Au4 -0.00062 0.00069 -0.00016

O25 moved by -0.00008 -0.00353 0.01458
O1 -0.00210 0.00172 0.00298
O2 0.00578 -0.02281 0.01851
O3 0.00337 0.00170 -0.00937
O4 0.01222 0.00410 0.00424
O5 -0.00241 0.00509 -0.01025
O6 -0.00065 0.00067 0.00036
O7 -0.00080 -0.00050 -0.00029
O8 0.00243 -0.00057 -0.00147
O9 -0.00433 -0.00086 0.00676
O10 0.00494 0.01338 0.01012
O11 -0.00470 0.00846 -0.00176
O12 -0.01259 -0.00292 -0.01471
O13 0.00152 -0.00153 0.00215
O14 0.00479 -0.00924 0.00468
O15 -0.02401 -0.00324 0.02941
O16 0.00402 0.00438 0.00562
O17 0.00149 0.00008 0.00451
O18 0.01785 -0.00280 0.00341
O19 0.00156 -0.00036 0.00453
O20 -0.00628 -0.02450 0.04389
O21 -0.00041 0.00883 0.01843
O22 0.00344 0.00465 0.00518
O23 -0.00219 0.00622 -0.00315
O24 0.00178 0.00054 0.00264
O25 0.06070 0.10277 -0.21342
O26 0.00003 -0.00994 -0.00387
O27 -0.00305 -0.00102 0.00775
O28 0.01484 0.01475 0.00851
O29 0.00007 0.00488 -0.00010
O30 0.00274 0.00211 -0.00188
O31 -0.01031 -0.01238 -0.01834
O32 -0.00566 0.00121 0.00432
O33 0.00246 0.00176 -0.00715
O34 0.00060 -0.00041 -0.00226
O35 -0.00101 0.00147 -0.00394
O36 -0.00155 0.00242 -0.00087
K1 0.00209 0.00261 -0.00031
K2 -0.00237 -0.00333 -0.00348
K3 -0.00066 0.00129 -0.00051
K4 0.00290 -0.00073 0.00092
Rb1 -0.00143 0.00007 -0.00236
Rb2 -0.00160 0.00246 0.00144
Rb3 0.00107 -0.00162 -0.00210
Rb4 0.00193 0.00196 -0.00091
Ta1 -0.01116 0.01863 0.01807
Ta2 0.00540 -0.00012 0.03190
Ta3 -0.00023 -0.00231 -0.00819
Ta4 -0.00412 -0.01263 -0.00718
Ta5 0.00582 0.00725 -0.01422
Ta6 -0.00245 -0.00531 -0.01076
Ta7 -0.01087 -0.01479 0.03541
Ta8 0.00882 -0.00777 -0.01047
Ta9 -0.00596 0.00444 -0.00986
Ta10 0.00117 -0.00116 0.00327
Ta11 -0.00172 -0.00471 0.00044
Ta12 -0.00585 -0.00040 0.01785
Au1 -0.00092 -0.00194 0.00155
Au2 0.00178 -0.00011 0.00114
Au3 -0.04534 -0.07958 0.06328
Au4 -0.00090 -0.00029 -0.00011

O25 moved by 0.00008 0.00353 -0.01458
O1 0.00065 -0.00053 -0.00328
O2 -0.00051 0.00640 -0.00472
O3 -0.00512 -0.00164 0.01215
O4 -0.01474 -0.00440 -0.00568
O5 0.00429 -0.00768 0.00887
O6 0.00250 -0.00150 -0.00525
O7 0.00098 -0.00066 -0.00136
O8 -0.00188 0.00203 0.00053
O9 0.00012 -0.00149 -0.00453
O10 -0.00739 -0.01573 -0.01141
O11 -0.00515 0.00660 -0.00235
O12 0.01553 0.00229 0.01410
O13 -0.00456 0.00208 -0.00139
O14 0.00508 -0.00584 -0.00060
O15 0.02848 0.00574 -0.03220
O16 -0.00172 -0.00240 -0.00464
O17 -0.00165 0.00109 -0.00287
O18 -0.01801 0.00124 -0.00231
O19 -0.00352 0.00294 -0.00309
O20 0.00460 0.02633 -0.04061
O21 0.00222 -0.00870 -0.02071
O22 -0.00107 -0.00433 -0.00372
O23 -0.00305 0.01027 -0.01082
O24 -0.00034 -0.00173 -0.00233
O25 -0.05863 -0.10427 0.22184
O26 0.00187 0.00904 0.00635
O27 0.00520 -0.00200 -0.00621
O28 -0.01483 -0.01408 -0.00822
O29 0.00330 0.00221 -0.00195
O30 0.00065 -0.00027 0.00099
O31 0.00680 0.00517 0.02052
O32 0.00227 -0.00307 -0.00342
O33 -0.00458 0.00126 0.00557
O34 -0.00079 -0.00052 0.00205
O35 -0.00112 -0.00097 0.00134
O36 -0.00085 0.00204 -0.00366
K1 0.00163 0.00369 0.00022
K2 -0.00135 -0.00295 0.00360
K3 -0.00288 0.00107 0.00273
K4 0.00061 -0.00165 -0.00313
Rb1 -0.00084 -0.00053 0.00093
Rb2 -0.00149 0.00095 -0.00243
Rb3 0.00202 -0.00179 0.00307
Rb4 0.00034 -0.00153 0.00235
Ta1 0.00563 -0.00675 -0.02655
Ta2 -0.00595 -0.00053 -0.03728
Ta3 0.00349 0.00147 0.01089
Ta4 0.00851 -0.00253 0.00979
Ta5 -0.01020 0.00803 0.01176
Ta6 -0.00445 0.00097 0.01062
Ta7 0.00480 0.01689 -0.03419
Ta8 -0.00397 -0.00282 0.01809
Ta9 0.00764 -0.00407 0.00890
Ta10 0.00536 -0.00027 -0.00465
Ta11 0.00858 0.00903 -0.00034
Ta12 0.00422 0.00008 -0.01664
Au1 0.00060 0.00291 -0.00123
Au2 -0.00145 -0.00083 -0.00147
Au3 0.04483 0.07669 -0.06200
Au4 -0.00073 -0.00048 -0.00002

O26 moved by 0.01500 0.00005 -0.00002
O1 -0.00070 0.00080 0.00048
O2 0.00312 -0.00804 0.00666
O3 0.00081 -0.00069 -0.00020
O4 -0.00157 -0.00092 -0.00081
O5 0.00236 0.00059 -0.00093
O6 0.00231 -0.00247 -0.00223
O7 0.00072 -0.00104 -0.00021
O8 0.01398 -0.01290 -0.00171
O9 -0.00342 -0.00169 0.00363
O10 -0.00146 -0.00085 0.00000
O11 -0.00533 0.00772 -0.00192
O12 0.00123 -0.00043 -0.00065
O13 0.00218 -0.00002 0.00073
O14 0.00527 -0.00763 0.00236
O15 0.00206 0.00122 -0.00085
O16 0.00295 0.00219 0.00184
O17 -0.00011 0.00068 0.00150
O18 0.00101 0.00001 -0.00092
O19 0.01018 0.00015 0.01033
O20 -0.00075 0.00067 0.00215
O21 0.00084 -0.00019 -0.00201
O22 0.00143 0.00045 0.00102
O23 -0.00270 0.00800 -0.00675
O24 0.00035 -0.00067 0.00105
O25 -0.00909 -0.00130 0.00132
O26 -0.12706 0.01799 -0.01800
O27 -0.01133 0.00863 0.00165
O28 -0.01037 0.00011 -0.00914
O29 0.00250 0.00024 0.00111
O30 0.00024 -0.00041 0.00213
O31 -0.00119 0.00003 0.00004
O32 -0.00112 0.00061 -0.00091
O33 -0.00038 -0.00005 -0.00016
O34 -0.00141 -0.00365 -0.00122
O35 0.00465 -0.00183 -0.00030
O36 0.00054 0.00196 -0.00223
K1 0.00153 0.00313 -0.00015
K2 -0.00159 -0.00345 -0.00056
K3 0.00412 -0.00239 -0.00340
K4 0.01180 0.00118 0.00754
Rb1 -0.00103 0.00011 -0.00047
Rb2 -0.00102 0.00184 0.00002
Rb3 0.00137 -0.00152 0.00028
Rb4 0.00108 -0.00010 0.00005
Ta1 -0.00305 0.00527 -0.00293
Ta2 -0.00062 0.00013 -0.00208
Ta3 -0.00248 0.00347 -0.00298
Ta4 0.00463 -0.00771 -0.00178
Ta5 -0.00440 0.00713 -0.00208
Ta6 -0.00160 -0.00356 -0.00217
Ta7 -0.00061 0.00046 0.00345
Ta8 0.00153 -0.00434 0.00454
Ta9 0.05676 -0.08153 0.05174
Ta10 -0.00086 0.00776 -0.00307
Ta11 0.00344 0.00439 -0.00245
Ta12 -0.00577 0.00455 -0.00022
Au1 0.00388 -0.00358 -0.00133
Au2 0.00314 -0.00104 0.00387
Au3 0.05072 0.06456 -0.03332
Au4 -0.00170 -0.00205 0.00063

O26 moved by -0.01500 -0.00005 0.00002
O1 -0.00074 0.00038 -0.00082
O2 0.00210 -0.00846 0.00728
O3 -0.00264 0.00079 0.00299
O4 -0.00079 0.00062 -0.00060
O5 -0.00045 -0.00314 -0.00056
O6 -0.00045 0.00162 -0.00266
O7 -0.00058 -0.00011 -0.00146
O8 -0.01332 0.01403 0.00087
O9 -0.00081 -0.00066 -0.00136
O10 -0.00086 -0.00117 -0.00104
O11 -0.00453 0.00735 -0.00220
O12 0.00176 -0.00012 -0.00014
O13 -0.00562 0.00065 0.00005
O14 0.00458 -0.00745 0.00175
O15 0.00217 0.00113 -0.00144
O16 -0.00066 -0.00020 -0.00083
O17 -0.00005 0.00049 0.00014
O18 -0.00159 -0.00142 0.00184
O19 -0.01208 0.00224 -0.00870
O20 -0.00113 0.00017 0.00272
O21 0.00095 0.00006 -0.00074
O22 0.00094 -0.00015 0.00041
O23 -0.00253 0.00849 -0.00720
O24 0.00111 -0.00052 -0.00076
O25 0.01136 -0.00283 0.00301
O26 0.12981 -0.01985 0.02156
O27 0.01363 -0.01161 -0.00024
O28 0.01067 0.00093 0.00934
O29 0.00093 0.00687 -0.00310
O30 0.00323 0.00228 -0.00310
O31 -0.00223 -0.00715 0.00197
O32 -0.00231 -0.00249 0.00186
O33 -0.00172 0.00310 -0.00148
O34 0.00122 0.00275 0.00103
O35 -0.00690 0.00240 -0.00233
O36 -0.00298 0.00248 -0.00226
K1 0.00220 0.00315 0.00008
K2 -0.00214 -0.00283 0.00065
K3 -0.00788 0.00504 0.00589
K4 -0.00881 -0.00370 -0.01036
Rb1 -0.00124 -0.00057 -0.00097
Rb2 -0.00207 0.00157 -0.00098
Rb3 0.00171 -0.00191 0.00068
Rb4 0.00119 0.00056 0.00140
Ta1 -0.00160 0.00535 -0.00474
Ta2 -0.00260 0.00073 -0.00051
Ta3 0.00580 -0.00424 0.00563
Ta4 -0.00037 -0.00753 0.00435
Ta5 0.00015 0.00812 -0.00045
Ta6 -0.00536 -0.00074 0.00211
Ta7 -0.00600 0.00093 -0.00202
Ta8 0.00318 -0.00625 0.00312
Ta9 -0.05533 0.08189 -0.05280
Ta10 0.00748 -0.00922 0.00146
Ta11 0.00339 -0.00011 0.00268
Ta12 0.00421 -0.00499 0.00138
Au1 -0.00404 0.00449 0.00159
Au2 -0.00272 0.00011 -0.00413
Au3 -0.04877 -0.06266 0.03293
Au4 0.00010 0.00131 -0.00078

O26 moved by -0.00713 0.01320 0.00001
O1 0.00036 -0.00044 -0.00391
O2 0.00212 -0.00756 0.00608
O3 -0.00607 0.00120 0.00690
O4 -0.00230 0.00076 -0.00255
O5 0.00280 -0.00107 -0.00155
O6 -0.00162 0.00153 -0.00306
O7 -0.00089 -0.00008 -0.00231
O8 -0.02569 0.01226 0.00775
O9 -0.00101 -0.00121 -0.00341
O10 -0.00184 -0.00289 -0.00432
O11 -0.00490 0.00732 -0.00275
O12 0.00429 0.00241 0.00113
O13 -0.03587 0.02630 -0.01084
O14 0.00493 -0.00730 0.00156
O15 0.00499 0.00177 -0.00493
O16 -0.00230 -0.00268 -0.00167
O17 -0.00141 0.00187 -0.00380
O18 0.00046 0.00423 0.00103
O19 -0.01356 -0.01169 -0.00473
O20 -0.00121 0.00223 0.00021
O21 0.00278 0.00190 -0.00031
O22 0.00291 0.00171 0.00075
O23 -0.00264 0.00963 -0.00737
O24 0.00098 -0.00139 -0.00358
O25 0.01813 0.00428 -0.00441
O26 0.07627 -0.35800 0.19428
O27 0.02540 -0.01118 -0.02888
O28 0.02433 0.03703 0.01283
O29 -0.00153 0.01034 -0.00192
O30 0.00271 0.00115 -0.00527
O31 0.00160 -0.00349 0.00478
O32 0.00009 -0.00503 0.00081
O33 -0.00099 0.00299 -0.00286
O34 0.00224 0.00628 0.00303
O35 -0.00568 0.00213 -0.00280
O36 -0.00560 0.00121 -0.00146
K1 0.00199 0.00319 0.00084
K2 -0.00178 -0.00247 0.00073
K3 -0.00909 0.00965 0.00666
K4 0.00063 0.00118 -0.00250
Rb1 -0.00104 -0.00072 -0.00064
Rb2 -0.00132 0.00131 -0.00171
Rb3 0.00097 -0.00407 0.00126
Rb4 0.00093 0.00009 0.00163
Ta1 0.00154 -0.00187 -0.00352
Ta2 -0.00977 0.00100 0.00931
Ta3 0.01282 0.00633 0.01119
Ta4 0.00182 -0.00575 0.01064
Ta5 -0.00177 0.00884 0.00219
Ta6 -0.01562 -0.00148 0.01678
Ta7 -0.02506 -0.02247 -0.01600
Ta8 0.00229 -0.00951 0.00164
Ta9 -0.06607 0.21732 -0.13446
Ta10 0.01791 -0.01552 -0.00973
Ta11 0.00483 0.00146 0.00782
Ta12 0.00028 -0.00783 -0.00010
Au1 0.00007 0.00620 -0.00056
Au2 0.00026 0.00170 -0.00323
Au3 0.02273 0.08474 -0.02964
Au4 0.00016 0.00219 -0.00105

O26 moved by 0.00713 -0.01320 -0.00001
O1 -0.00181 0.00163 0.00361
O2 0.00310 -0.00891 0.00787
O3 0.00432 -0.00107 -0.00421
O4 -0.00007 -0.00106 0.00112
O5 -0.00083 -0.00149 0.00007
O6 0.00351 -0.00237 -0.00181
O7 0.00105 -0.00108 0.00066
O8 0.02671 -0.01108 -0.00878
O9 -0.00323 -0.00113 0.00573
O10 -0.00050 0.00086 0.00326
O11 -0.00496 0.00775 -0.00136
O12 -0.00122 -0.00299 -0.00194
O13 0.03358 -0.02641 0.01183
O14 0.00492 -0.00778 0.00256
O15 -0.00076 0.00059 0.00264
O16 0.00465 0.00473 0.00271
O17 0.00126 -0.00070 0.00547
O18 -0.00101 -0.00571 -0.00010
O19 0.01166 0.01453 0.00618
O20 -0.00066 -0.00138 0.00465
O21 -0.00100 -0.00202 -0.00243
O22 -0.00053 -0.00141 0.00069
O23 -0.00258 0.00684 -0.00657
O24 0.00047 0.00020 0.00390
O25 -0.01533 -0.00834 0.00865
O26 -0.08233 0.37034 -0.20370
O27 -0.02368 0.00869 0.03035
O28 -0.02450 -0.03647 -0.01283
O29 0.00500 -0.00327 -0.00006
O30 0.00070 0.00066 0.00438
O31 -0.00505 -0.00354 -0.00282
O32 -0.00353 0.00317 0.00014
O33 -0.00110 0.00001 0.00125
O34 -0.00249 -0.00729 -0.00328
O35 0.00354 -0.00166 0.00019
O36 0.00327 0.00329 -0.00306
K1 0.00173 0.00310 -0.00093
K2 -0.00195 -0.00382 -0.00065
K3 0.00500 -0.00679 -0.00383
K4 0.00285 -0.00356 0.00026
Rb1 -0.00123 0.00026 -0.00081
Rb2 -0.00177 0.00208 0.00074
Rb3 0.00213 0.00068 -0.00031
Rb4 0.00134 0.00037 -0.00020
Ta1 -0.00623 0.01242 -0.00412
Ta2 0.00649 -0.00014 -0.01185
Ta3 -0.00969 -0.00734 -0.00870
Ta4 0.00251 -0.00948 -0.00816
Ta5 -0.00252 0.00640 -0.00475
Ta6 0.00873 -0.00282 -0.01698
Ta7 0.01859 0.02394 0.01756
Ta8 0.00240 -0.00108 0.00601
Ta9 0.07341 -0.23294 0.14729
Ta10 -0.01149 0.01415 0.00840
Ta11 0.00202 0.00290 -0.00768
Ta12 -0.00193 0.00759 0.00123
Au1 -0.00047 -0.00526 0.00090
Au2 -0.00003 -0.00268 0.00287
Au3 -0.01869 -0.08113 0.02776
Au4 -0.00179 -0.00298 0.00092

O26 moved by -0.00008 -0.00353 0.01458
O1 -0.00221 0.00137 0.00573
O2 0.00307 -0.00868 0.00848
O3 0.00319 -0.00005 -0.00366
O4 0.00056 -0.00003 0.00178
O5 -0.00164 -0.00370 0.00026
O6 0.00403 -0.00288 -0.00211
O7 0.00142 -0.00087 0.00184
O8 0.00397 0.00729 -0.01400
O9 -0.00347 -0.00141 0.00618
O10 -0.00051 0.00067 0.00352
O11 -0.00481 0.00715 -0.00049
O12 -0.00050 -0.00214 -0.00185
O13 0.03254 -0.02560 0.01240
O14 0.00462 -0.00738 0.00276
O15 -0.00114 0.00055 0.00348
O16 0.00443 0.00444 0.00269
O17 0.00221 -0.00174 0.00745
O18 -0.00109 -0.00378 -0.00118
O19 0.01867 0.00892 0.00783
O20 -0.00097 -0.00067 0.00439
O21 0.00104 -0.00153 -0.00457
O22 -0.00163 -0.00249 0.00013
O23 -0.00233 0.00777 -0.00678
O24 0.00055 0.00008 0.00544
O25 -0.00903 -0.01407 -0.00360
O26 -0.02739 0.30757 -0.26584
O27 -0.01943 -0.01282 0.04138
O28 -0.02048 -0.02521 -0.01846
O29 0.00327 0.00143 -0.00384
O30 0.00059 -0.00034 0.00596
O31 -0.00420 -0.00340 -0.00243
O32 -0.00545 0.00156 0.00320
O33 -0.00124 -0.00039 0.00134
O34 -0.00154 -0.00468 -0.00323
O35 0.00041 -0.00111 -0.00236
O36 0.00230 0.00333 -0.00492
K1 0.00179 0.00325 -0.00149
K2 -0.00236 -0.00388 -0.00133
K3 -0.00686 0.00264 0.01130
K4 0.00947 -0.00032 0.00785
Rb1 -0.00121 -0.00014 -0.00174
Rb2 -0.00120 0.00053 -0.00116
Rb3 0.00234 0.00044 0.00008
Rb4 0.00132 0.00034 -0.00078
Ta1 -0.00632 0.01016 -0.00601
Ta2 0.00483 0.00075 -0.01163
Ta3 -0.01046 -0.00439 -0.00765
Ta4 0.00203 -0.00895 -0.01099
Ta5 -0.00078 0.00610 -0.00725
Ta6 0.01126 0.00060 -0.02293
Ta7 0.01428 0.01738 0.01722
Ta8 0.00193 -0.00183 0.00822
Ta9 0.04731 -0.17893 0.16392
Ta10 -0.00607 0.00381 0.01678
Ta11 0.00125 0.00322 -0.01012
Ta12 0.00008 0.00548 0.00399
Au1 -0.00225 -0.00091 0.00114
Au2 -0.00086 -0.00405 0.00366
Au3 -0.03591 -0.07631 0.06097
Au4 -0.00144 -0.00216 0.00099

O26 moved by 0.00008 0.00353 -0.01458
O1 0.00074 -0.00017 -0.00598
O2 0.00216 -0.00779 0.00546
O3 -0.00499 0.00019 0.00642
O4 -0.00292 -0.00025 -0.00320
O5 0.00359 0.00112 -0.00173
O6 -0.00213 0.00202 -0.00278
O7 -0.00127 -0.00029 -0.00350
O8 -0.00353 -0.00566 0.01296
O9 -0.00075 -0.00093 -0.00389
O10 -0.00180 -0.00268 -0.00455
O11 -0.00504 0.00792 -0.00362
O12 0.00357 0.00157 0.00106
O13 -0.03495 0.02562 -0.01117
O14 0.00523 -0.00769 0.00135
O15 0.00537 0.00180 -0.00577
O16 -0.00209 -0.00240 -0.00165
O17 -0.00234 0.00287 -0.00573
O18 0.00055 0.00234 0.00210
O19 -0.02039 -0.00631 -0.00626
O20 -0.00090 0.00151 0.00048
O21 0.00078 0.00142 0.00180
O22 0.00395 0.00274 0.00128
O23 -0.00291 0.00870 -0.00717
O24 0.00090 -0.00126 -0.00510
O25 0.01181 0.01028 0.00801
O26 0.02173 -0.29991 0.26263
O27 0.02114 0.00946 -0.03888
O28 0.02060 0.02643 0.01841
O29 0.00014 0.00562 0.00183
O30 0.00283 0.00220 -0.00687
O31 0.00079 -0.00365 0.00444
O32 0.00198 -0.00336 -0.00227
O33 -0.00088 0.00342 -0.00291
O34 0.00132 0.00370 0.00300
O35 -0.00251 0.00158 -0.00020
O36 -0.00465 0.00114 0.00038
K1 0.00194 0.00303 0.00140
K2 -0.00137 -0.00241 0.00141
K3 0.00308 -0.00005 -0.00891
K4 -0.00646 -0.00220 -0.01041
Rb1 -0.00107 -0.00031 0.00031
Rb2 -0.00189 0.00288 0.00018
Rb3 0.00075 -0.00382 0.00089
Rb4 0.00096 0.00013 0.00221
Ta1 0.00164 0.00036 -0.00164
Ta2 -0.00815 0.00013 0.00906
Ta3 0.01360 0.00345 0.01022
Ta4 0.00223 -0.00630 0.01346
Ta5 -0.00349 0.00912 0.00471
Ta6 -0.01794 -0.00490 0.02253
Ta7 -0.02102 -0.01612 -0.01583
Ta8 0.00280 -0.00871 -0.00050
Ta9 -0.04018 0.16606 -0.15855
Ta10 0.01258 -0.00522 -0.01809
Ta11 0.00562 0.00108 0.01024
Ta12 -0.00173 -0.00574 -0.00294
Au1 0.00186 0.00191 -0.00079
Au2 0.00107 0.00305 -0.00402
Au3 0.04022 0.08190 -0.06223
Au4 -0.00020 0.00138 -0.00112

O27 moved by 0.01500 0.00005 -0.00002
O1 0.02002 -0.00708 -0.03487
O2 0.00254 -0.00725 0.00439
O3 0.00425 -0.00124 -0.00457
O4 -0.00681 -0.00711 -0.00645
O5 0.00170 0.00108 -0.00325
O6 0.00977 -0.00513 -0.00013
O7 -0.00014 -0.00400 -0.00502
O8 0.03083 -0.00918 -0.01744
O9 -0.00556 -0.00371 0.01012
O10 -0.00418 -0.00367 -0.00386
O11 -0.00725 0.00926 -0.00372
O12 0.00160 -0.00143 -0.00349
O13 0.01731 -0.01317 0.00201
O14 0.00826 -0.01167 0.00338
O15 0.00913 0.00226 -0.00867
O16 0.01157 0.00730 0.00747
O17 -0.01761 0.01146 -0.01076
O18 0.00115 0.00015 -0.00078
O19 0.04344 0.01253 0.00617
O20 -0.00006 0.00025 0.00015
O21 -0.00442 0.00176 0.00873
O22 0.03780 0.03621 0.00545
O23 -0.00228 0.01137 -0.00584
O24 -0.00724 -0.00469 -0.00926
O25 0.00244 -0.00086 -0.00167
O26 -0.01161 0.02098 -0.01459
O27 -0.21723 0.00242 0.20056
O28 -0.01817 -0.01741 -0.00894
O29 0.00871 0.00111 0.00618
O30 -0.00061 0.00244 -0.00493
O31 -0.00419 -0.00317 -0.00200
O32 0.02362 -0.02233 -0.01525
O33 0.00392 0.00102 -0.01071
O34 -0.00141 -0.00458 -0.00216
O35 -0.00040 0.00069 -0.00139
O36 0.00521 0.00031 0.00095
K1 0.00009 0.00230 0.00131
K2 -0.00177 -0.00472 -0.00289
K3 0.00340 0.00159 -0.00364
K4 0.00326 -0.00157 0.00096
Rb1 -0.00039 0.00143 -0.00053
Rb2 -0.00152 0.00259 0.00255
Rb3 0.00323 -0.00143 -0.00288
Rb4 0.00060 -0.00183 0.00236
Ta1 -0.00034 0.00780 0.00575
Ta2 -0.00415 0.00143 0.01012
Ta3 -0.02091 0.00838 -0.02188
Ta4 0.01971 -0.00468 0.00738
Ta5 -0.02413 0.01265 0.00498
Ta6 0.03598 0.00278 -0.02774
Ta7 0.00816 0.00706 0.00166
Ta8 -0.01854 -0.02502 -0.01358
Ta9 0.07194 -0.01666 -0.07574
Ta10 -0.00968 0.01353 -0.00069
Ta11 0.01195 0.01143 0.02361
Ta12 -0.00546 0.00279 0.00804
Au1 -0.00240 -0.00409 0.00235
Au2 -0.00157 -0.00689 0.00184
Au3 -0.00089 -0.00358 0.00184
Au4 -0.00064 -0.00019 -0.00097

O27 moved by -0.01500 -0.00005 0.00002
O1 -0.02172 0.00829 0.03467
O2 0.00270 -0.00924 0.00956
O3 -0.00605 0.00138 0.00731
O4 0.00446 0.00682 0.00503
O5 0.00023 -0.00364 0.00177
O6 -0.00794 0.00429 -0.00475
O7 0.00031 0.00284 0.00339
O8 -0.03011 0.01068 0.01649
O9 0.00130 0.00135 -0.00777
O10 0.00185 0.00165 0.00282
O11 -0.00262 0.00583 -0.00039
O12 0.00144 0.00088 0.00270
O13 -0.02021 0.01358 -0.00127
O14 0.00158 -0.00337 0.00073
O15 -0.00492 0.00007 0.00643
O16 -0.00925 -0.00529 -0.00642
O17 0.01762 -0.01029 0.01215
O18 -0.00171 -0.00156 0.00169
O19 -0.04461 -0.00957 -0.00477
O20 -0.00181 0.00060 0.00473
O21 0.00629 -0.00187 -0.01156
O22 -0.03599 -0.03655 -0.00399
O23 -0.00294 0.00505 -0.00809
O24 0.00879 0.00354 0.00949
O25 -0.00004 -0.00359 0.00617
O26 0.01349 -0.02128 0.01724
O27 0.21775 -0.00347 -0.19722
O28 0.01824 0.01844 0.00940
O29 -0.00534 0.00596 -0.00821
O30 0.00406 -0.00062 0.00399
O31 0.00078 -0.00392 0.00399
O32 -0.02730 0.02084 0.01644
O33 -0.00603 0.00200 0.00910
O34 0.00118 0.00362 0.00194
O35 -0.00172 -0.00017 -0.00122
O36 -0.00760 0.00413 -0.00547
K1 0.00363 0.00398 -0.00140
K2 -0.00191 -0.00154 0.00299
K3 -0.00698 0.00093 0.00580
K4 0.00026 -0.00080 -0.00317
Rb1 -0.00188 -0.00188 -0.00091
Rb2 -0.00156 0.00082 -0.00352
Rb3 -0.00014 -0.00205 0.00385
Rb4 0.00167 0.00229 -0.00093
Ta1 -0.00438 0.00278 -0.01343
Ta2 0.00092 -0.00059 -0.01273
Ta3 0.02423 -0.00922 0.02440
Ta4 -0.01537 -0.01054 -0.00478
Ta5 0.01991 0.00258 -0.00760
Ta6 -0.04494 -0.00778 0.03239
Ta7 -0.01482 -0.00575 -0.00017
Ta8 0.02340 0.01467 0.02140
Ta9 -0.06667 0.01518 0.06775
Ta10 0.01627 -0.01497 -0.00072
Ta11 -0.00511 -0.00708 -0.02342
Ta12 0.00382 -0.00311 -0.00692
Au1 0.00208 0.00505 -0.00201
Au2 0.00191 0.00585 -0.00214
Au3 0.00248 0.00437 -0.00168
Au4 -0.00098 -0.00060 0.00085

O27 moved by -0.00713 0.01320 0.00001
O1 -0.00727 0.00480 0.01032
O2 0.00284 -0.00871 0.00846
O3 -0.00431 0.00070 0.00519
O4 0.00175 0.00350 0.00249
O5 0.00049 -0.00214 0.00038
O6 -0.00161 0.00099 -0.00375
O7 0.00066 0.00048 0.00256
O8 -0.01784 0.00990 0.01078
O9 -0.00174 -0.00147 -0.00242
O10 -0.00037 -0.00081 0.00020
O11 -0.00432 0.00690 -0.00143
O12 0.00105 0.00174 0.00194
O13 -0.02012 0.00920 0.00163
O14 0.00266 -0.00388 0.00100
O15 -0.00249 -0.00046 0.00461
O16 -0.00536 -0.00410 -0.00323
O17 0.00749 -0.00150 -0.00972
O18 -0.00138 0.00064 0.00098
O19 -0.01069 -0.00831 -0.00385
O20 -0.00151 0.00092 0.00398
O21 0.00496 -0.00003 -0.00662
O22 -0.00530 -0.01359 -0.00565
O23 -0.00231 0.00908 -0.00815
O24 0.00281 -0.00160 0.01181
O25 0.00124 -0.00161 0.00485
O26 0.01588 -0.01536 -0.00243
O27 0.10640 -0.07393 -0.08746
O28 0.01057 0.01689 0.01887
O29 -0.00109 0.00738 -0.00497
O30 0.00337 -0.00188 0.00062
O31 0.00061 -0.00386 0.00344
O32 -0.02871 0.01124 0.01980
O33 -0.00383 0.00147 0.00416
O34 0.00069 0.00303 0.00122
O35 -0.00279 0.00080 -0.00284
O36 -0.00484 0.00206 -0.00381
K1 0.00251 0.00353 -0.00061
K2 -0.00400 -0.00329 -0.00041
K3 -0.00430 0.00209 0.00406
K4 0.00111 -0.00044 -0.00151
Rb1 -0.00136 -0.00228 -0.00163
Rb2 -0.00139 0.00119 -0.00232
Rb3 0.00104 -0.00643 0.00256
Rb4 0.00114 0.00048 0.00022
Ta1 -0.00366 0.00313 -0.00968
Ta2 0.00006 -0.00039 -0.00768
Ta3 0.01416 0.00346 0.01215
Ta4 -0.00238 -0.00400 0.00331
Ta5 0.01284 0.00676 -0.00977
Ta6 -0.00462 0.02461 -0.01092
Ta7 -0.01428 -0.00899 -0.00329
Ta8 0.00717 -0.00111 0.01152
Ta9 -0.05959 0.04144 0.05995
Ta10 0.01312 -0.01023 -0.00191
Ta11 0.00201 0.00140 -0.01291
Ta12 0.00267 -0.00440 -0.00209
Au1 0.00148 0.00316 -0.00120
Au2 0.00030 0.00109 -0.00049
Au3 0.00117 0.00053 -0.00063
Au4 -0.00076 0.00018 0.00030

O27 moved by 0.00713 -0.01320 -0.00001
O1 0.00600 -0.00367 -0.01102
O2 0.00239 -0.00777 0.00548
O3 0.00253 -0.00055 -0.00248
O4 -0.00414 -0.00384 -0.00396
O5 0.00144 -0.00043 -0.00188
O6 0.00352 -0.00183 -0.00112
O7 -0.00048 -0.00168 -0.00419
O8 0.01831 -0.00851 -0.01163
O9 -0.00252 -0.00088 0.00475
O10 -0.00198 -0.00122 -0.00125
O11 -0.00555 0.00819 -0.00269
O12 0.00198 -0.00231 -0.00276
O13 0.01752 -0.00882 -0.00096
O14 0.00720 -0.01121 0.00312
O15 0.00672 0.00277 -0.00687
O16 0.00768 0.00611 0.00428
O17 -0.00772 0.00267 0.01146
O18 0.00082 -0.00210 -0.00007
O19 0.00862 0.01093 0.00535
O20 -0.00036 -0.00008 0.00089
O21 -0.00319 -0.00006 0.00393
O22 0.00788 0.01406 0.00709
O23 -0.00291 0.00743 -0.00580
O24 -0.00137 0.00036 -0.01158
O25 0.00115 -0.00284 -0.00037
O26 -0.01390 0.01497 0.00504
O27 -0.10598 0.06954 0.09251
O28 -0.01048 -0.01605 -0.01889
O29 0.00455 -0.00023 0.00298
O30 0.00004 0.00373 -0.00157
O31 -0.00405 -0.00323 -0.00147
O32 0.02484 -0.01298 -0.01845
O33 0.00176 0.00154 -0.00585
O34 -0.00091 -0.00399 -0.00146
O35 0.00063 -0.00027 0.00019
O36 0.00248 0.00241 -0.00068
K1 0.00120 0.00274 0.00053
K2 0.00027 -0.00298 0.00049
K3 0.00052 0.00089 -0.00207
K4 0.00242 -0.00193 -0.00067
Rb1 -0.00092 0.00181 0.00017
Rb2 -0.00170 0.00222 0.00136
Rb3 0.00208 0.00303 -0.00162
Rb4 0.00113 -0.00004 0.00122
Ta1 -0.00103 0.00746 0.00205
Ta2 -0.00330 0.00125 0.00512
Ta3 -0.01096 -0.00440 -0.00965
Ta4 0.00674 -0.01125 -0.00072
Ta5 -0.01713 0.00859 0.00711
Ta6 -0.00172 -0.02881 0.01007
Ta7 0.00780 0.01044 0.00479
Ta8 -0.00259 -0.00961 -0.00395
Ta9 0.06281 -0.04054 -0.06352
Ta10 -0.00659 0.00872 0.00057
Ta11 0.00493 0.00304 0.01328
Ta12 -0.00431 0.00409 0.00330
Au1 -0.00181 -0.00218 0.00153
Au2 0.00002 -0.00204 0.00016
Au3 0.00044 0.00023 0.00079
Au4 -0.00085 -0.00095 -0.00044

O27 moved by -0.00008 -0.00353 0.01458
O1 -0.02479 0.01031 0.04805
O2 0.00285 -0.00979 0.01101
O3 -0.00674 0.00268 0.00815
O4 0.00723 0.01114 0.00858
O5 0.00030 -0.00489 0.00351
O6 -0.00493 0.00183 -0.00641
O7 -0.00162 0.00500 0.00270
O8 -0.03811 0.01650 0.02542
O9 0.00929 -0.00003 -0.00757
O10 0.00590 0.00592 0.00794
O11 -0.00042 0.00266 0.00143
O12 0.00166 0.00262 0.00545
O13 -0.01229 0.00882 -0.01208
O14 0.00174 -0.00376 0.00047
O15 -0.00559 0.00066 0.00745
O16 -0.00729 -0.00387 -0.00651
O17 0.01650 -0.02450 0.03730
O18 -0.00274 0.00032 0.00124
O19 -0.02725 -0.00173 -0.01638
O20 -0.00179 0.00065 0.00669
O21 0.00926 -0.00114 -0.01574
O22 -0.03358 -0.03499 -0.01833
O23 -0.00334 0.00653 -0.00978
O24 0.00470 0.00737 0.02927
O25 0.00011 -0.00426 0.00864
O26 -0.00010 -0.03083 0.03637
O27 0.19411 0.02402 -0.31642
O28 0.01911 0.03815 0.02493
O29 -0.00635 0.00406 -0.00987
O30 0.00237 0.00026 0.00961
O31 0.00342 -0.00408 0.00701
O32 -0.02156 0.01917 0.00270
O33 -0.01060 0.00192 0.01628
O34 0.00065 0.00375 0.00205
O35 -0.00003 -0.00188 0.00081
O36 -0.00511 0.00375 -0.00834
K1 0.00362 0.00429 -0.00224
K2 -0.00439 -0.00446 0.00179
K3 -0.00505 0.00181 0.00981
K4 -0.00067 -0.00021 -0.00635
Rb1 -0.00192 -0.00201 -0.00048
Rb2 -0.00129 0.00073 -0.00533
Rb3 0.00055 0.00036 0.00644
Rb4 0.00241 0.00334 -0.00148
Ta1 -0.00736 0.00063 -0.01952
Ta2 -0.00128 -0.00293 -0.02000
Ta3 0.01079 -0.00558 0.03064
Ta4 -0.02672 -0.01103 -0.02258
Ta5 0.01903 0.00029 -0.00395
Ta6 -0.03887 -0.01744 0.07532
Ta7 -0.02393 -0.01625 -0.00442
Ta8 0.02110 0.01474 0.02758
Ta9 -0.04015 -0.00198 0.09734
Ta10 0.01717 -0.01795 0.00595
Ta11 0.00058 -0.01335 -0.03772
Ta12 0.00533 -0.00264 -0.01209
Au1 0.00285 0.00694 -0.00235
Au2 0.00156 0.00221 -0.00084
Au3 0.00242 0.00915 -0.00219
Au4 -0.00075 -0.00102 0.00106

O27 moved by 0.00008 0.00353 -0.01458
O1 0.02294 -0.00907 -0.04753
O2 0.00237 -0.00670 0.00294
O3 0.00490 -0.00257 -0.00531
O4 -0.00953 -0.01134 -0.00995
O5 0.00165 0.00233 -0.00496
O6 0.00676 -0.00264 0.00152
O7 0.00173 -0.00610 -0.00438
O8 0.03909 -0.01512 -0.02680
O9 -0.01347 -0.00227 0.00972
O10 -0.00816 -0.00789 -0.00894
O11 -0.00938 0.01237 -0.00553
O12 0.00138 -0.00318 -0.00622
O13 0.00901 -0.00819 0.01310
O14 0.00809 -0.01127 0.00361
O15 0.00980 0.00169 -0.00974
O16 0.00955 0.00584 0.00749
O17 -0.01631 0.02497 -0.03497
O18 0.00217 -0.00179 -0.00029
O19 0.02501 0.00425 0.01811
O20 -0.00009 0.00020 -0.00180
O21 -0.00745 0.00103 0.01300
O22 0.03579 0.03497 0.01922
O23 -0.00189 0.00991 -0.00417
O24 -0.00314 -0.00838 -0.02864
O25 0.00229 -0.00015 -0.00412
O26 0.00237 0.03097 -0.03452
O27 -0.19235 -0.02340 0.31765
O28 -0.01909 -0.03748 -0.02467
O29 0.00975 0.00300 0.00788
O30 0.00106 0.00159 -0.01048
O31 -0.00682 -0.00301 -0.00499
O32 0.01809 -0.02078 -0.00197
O33 0.00842 0.00111 -0.01776
O34 -0.00085 -0.00469 -0.00223
O35 -0.00207 0.00236 -0.00336
O36 0.00270 0.00071 0.00384
K1 0.00012 0.00199 0.00216
K2 0.00072 -0.00179 -0.00163
K3 0.00143 0.00085 -0.00772
K4 0.00422 -0.00214 0.00412
Rb1 -0.00037 0.00155 -0.00093
Rb2 -0.00180 0.00269 0.00435
Rb3 0.00253 -0.00387 -0.00543
Rb4 -0.00013 -0.00285 0.00292
Ta1 0.00263 0.00989 0.01177
Ta2 -0.00200 0.00375 0.01737
Ta3 -0.00733 0.00469 -0.02789
Ta4 0.03065 -0.00433 0.02499
Ta5 -0.02319 0.01489 0.00152
Ta6 0.02460 0.01216 -0.06734
Ta7 0.01735 0.01763 0.00581
Ta8 -0.01630 -0.02522 -0.01985
Ta9 0.04993 -0.00025 -0.10642
Ta10 -0.01058 0.01661 -0.00763
Ta11 0.00627 0.01752 0.03770
Ta12 -0.00695 0.00233 0.01307
Au1 -0.00318 -0.00602 0.00267
Au2 -0.00124 -0.00310 0.00049
Au3 -0.00080 -0.00850 0.00231
Au4 -0.00087 0.00025 -0.00120

O28 moved by 0.01500 0.00005 -0.00002
O1 -0.00170 0.00074 0.00258
O2 0.00515 -0.01180 0.01020
O3 0.00955 -0.00054 -0.00729
O4 0.00454 0.00588 0.00207
O5 0.00036 0.00334 -0.00150
O6 0.00777 -0.00604 -0.00305
O7 0.00111 -0.00101 0.00043
O8 0.03520 0.00547 -0.01232
O9 -0.00346 -0.00157 0.00585
O10 0.00110 0.00338 0.00280
O11 -0.00490 0.00775 -0.00189
O12 -0.00857 0.00673 0.00675
O13 0.02530 -0.00299 0.01628
O14 0.00456 -0.00706 0.00265
O15 -0.00126 0.00134 0.00386
O16 0.00599 0.00480 0.00414
O17 -0.00004 -0.00058 0.00298
O18 -0.01366 0.01609 -0.00462
O19 0.02566 0.01174 0.01565
O20 -0.00210 0.00274 0.00607
O21 0.03962 0.01397 -0.03604
O22 -0.00291 -0.00726 -0.00400
O23 -0.00221 0.00996 -0.00912
O24 0.00028 0.00000 0.00291
O25 0.02145 0.02136 0.02333
O26 -0.00965 0.02192 -0.01468
O27 -0.01728 0.00053 0.02093
O28 -0.23002 -0.17140 -0.09197
O29 0.01109 0.00163 0.00259
O30 0.00084 0.00153 0.00054
O31 0.02823 -0.00802 0.03199
O32 -0.00335 -0.00025 0.00224
O33 -0.00236 0.00172 0.00003
O34 0.00017 -0.00957 -0.00398
O35 -0.00239 0.00225 -0.00231
O36 0.00541 0.00062 -0.00189
K1 0.00153 0.00346 -0.00046
K2 -0.00196 -0.00437 -0.00147
K3 -0.00084 0.00001 0.00089
K4 0.00430 0.00301 -0.00116
Rb1 -0.00167 -0.00025 -0.00133
Rb2 -0.00146 0.00314 0.00288
Rb3 0.00481 0.00015 0.00104
Rb4 0.00186 0.00084 -0.00028
Ta1 -0.02314 0.00052 -0.01376
Ta2 0.00429 -0.00947 -0.01190
Ta3 -0.01174 0.00074 -0.01067
Ta4 0.00215 -0.00903 -0.00451
Ta5 -0.00178 0.00611 -0.00667
Ta6 0.00838 0.00357 -0.01069
Ta7 0.08383 0.06253 0.02828
Ta8 -0.01996 0.00073 0.02718
Ta9 0.03881 0.02781 0.01498
Ta10 -0.02032 0.01665 0.00380
Ta11 0.00128 -0.00086 -0.00455
Ta12 0.01227 -0.00250 0.00094
Au1 -0.00231 -0.00506 0.00453
Au2 -0.00271 -0.00701 0.00354
Au3 -0.00221 -0.00749 0.00681
Au4 -0.00093 -0.00066 0.00040

O28 moved by -0.01500 -0.00005 0.00002
O1 0.00025 0.00045 -0.00288
O2 0.00007 -0.00467 0.00372
O3 -0.01136 0.00065 0.01005
O4 -0.00693 -0.00621 -0.00353
O5 0.00158 -0.00585 0.00001
O6 -0.00593 0.00523 -0.00181
O7 -0.00097 -0.00014 -0.00209
O8 -0.03405 -0.00375 0.01112
O9 -0.00079 -0.00077 -0.00354
O10 -0.00341 -0.00538 -0.00384
O11 -0.00497 0.00732 -0.00221
O12 0.01174 -0.00712 -0.00747
O13 -0.02800 0.00354 -0.01512
O14 0.00530 -0.00799 0.00144
O15 0.00549 0.00101 -0.00615
O16 -0.00365 -0.00274 -0.00309
O17 -0.00011 0.00172 -0.00133
O18 0.01328 -0.01748 0.00563
O19 -0.02750 -0.00915 -0.01419
O20 0.00026 -0.00193 -0.00120
O21 -0.03841 -0.01439 0.03383
O22 0.00534 0.00762 0.00546
O23 -0.00300 0.00650 -0.00479
O24 0.00117 -0.00119 -0.00261
O25 -0.01930 -0.02593 -0.01897
O26 0.01158 -0.02239 0.01709
O27 0.01919 -0.00374 -0.01941
O28 0.23273 0.17577 0.09365
O29 -0.00772 0.00546 -0.00459
O30 0.00259 0.00030 -0.00147
O31 -0.03196 0.00103 -0.03048
O32 -0.00007 -0.00159 -0.00131
O33 0.00026 0.00130 -0.00163
O34 -0.00039 0.00852 0.00372
O35 0.00027 -0.00173 -0.00030
O36 -0.00781 0.00385 -0.00261
K1 0.00220 0.00281 0.00038
K2 -0.00176 -0.00191 0.00156
K3 -0.00268 0.00237 0.00131
K4 -0.00084 -0.00530 -0.00110
Rb1 -0.00060 -0.00020 -0.00011
Rb2 -0.00158 0.00027 -0.00388
Rb3 -0.00173 -0.00360 0.00000
Rb4 0.00040 -0.00038 0.00172
Ta1 0.01848 0.01013 0.00616
Ta2 -0.00758 0.01029 0.00930
Ta3 0.01500 -0.00171 0.01326
Ta4 0.00214 -0.00620 0.00704
Ta5 -0.00249 0.00910 0.00414
Ta6 -0.01532 -0.00790 0.01055
Ta7 -0.09500 -0.06825 -0.03038
Ta8 0.02480 -0.01138 -0.01976
Ta9 -0.03502 -0.02370 -0.01372
Ta10 0.02695 -0.01799 -0.00524
Ta11 0.00560 0.00520 0.00475
Ta12 -0.01388 0.00211 0.00017
Au1 0.00199 0.00595 -0.00415
Au2 0.00303 0.00605 -0.00387
Au3 0.00382 0.00827 -0.00668
Au4 -0.00070 -0.00013 -0.00054

O28 moved by -0.00713 0.01320 0.00001
O1 -0.00211 0.00108 0.00241
O2 0.00312 -0.00898 0.00776
O3 -0.00025 -0.00070 0.00118
O4 0.00004 0.00087 0.00035
O5 0.00221 0.00243 0.00068
O6 0.00314 -0.00325 -0.00296
O7 -0.00012 -0.00017 0.00002
O8 0.00570 -0.00760 -0.00284
O9 -0.00207 -0.00201 0.00275
O10 0.00144 0.00227 0.00157
O11 -0.00456 0.00691 -0.00164
O12 0.00145 0.01141 0.01164
O13 -0.00626 -0.00868 -0.00508
O14 0.00450 -0.00592 0.00141
O15 0.00042 0.00123 0.00218
O16 0.00252 0.00093 0.00235
O17 0.00107 -0.00145 0.00258
O18 -0.00146 0.02055 -0.00157
O19 0.01935 0.01178 0.01404
O20 -0.00012 -0.00025 0.00344
O21 0.01390 -0.00332 -0.01721
O22 -0.00243 -0.00510 -0.00167
O23 -0.00228 0.00907 -0.00781
O24 0.00043 -0.00018 0.00320
O25 0.00973 0.00991 0.01110
O26 0.00570 0.02605 -0.00578
O27 -0.00608 0.00544 0.02754
O28 -0.04273 -0.14447 -0.04824
O29 0.00284 0.00358 -0.00148
O30 0.00170 0.00168 -0.00053
O31 -0.00417 -0.01623 0.00065
O32 -0.00415 0.00043 0.00223
O33 -0.00404 0.00297 0.00298
O34 -0.00814 0.00244 0.00048
O35 -0.00328 0.00458 -0.00337
O36 -0.00088 0.00039 -0.00298
K1 0.00191 0.00309 -0.00040
K2 -0.00229 -0.00393 -0.00106
K3 -0.00022 -0.00150 0.00091
K4 0.00519 -0.00403 0.00386
Rb1 -0.00109 -0.00047 -0.00095
Rb2 -0.00088 0.00324 -0.00151
Rb3 0.00144 -0.00101 0.00405
Rb4 0.00120 0.00065 0.00065
Ta1 -0.00576 0.00661 -0.00638
Ta2 -0.00493 -0.00465 -0.00872
Ta3 -0.00282 0.00913 -0.00235
Ta4 -0.00002 -0.00768 -0.00188
Ta5 -0.00001 0.00565 -0.00476
Ta6 0.00787 0.00271 -0.01365
Ta7 0.00508 0.04626 0.01014
Ta8 -0.00293 -0.00127 0.01312
Ta9 -0.00141 0.04749 0.00526
Ta10 0.00776 0.00814 0.00094
Ta11 0.00502 0.00005 -0.00421
Ta12 0.00816 -0.01383 -0.00463
Au1 -0.00122 -0.00043 0.00102
Au2 -0.00228 -0.00601 0.00494
Au3 -0.00071 -0.00522 0.00590
Au4 -0.00120 -0.00070 0.00034

O28 moved by 0.00713 -0.01320 -0.00001
O1 0.00065 0.00011 -0.00271
O2 0.00212 -0.00752 0.00620
O3 -0.00153 0.00082 0.00157
O4 -0.00237 -0.00113 -0.00176
O5 -0.00030 -0.00499 -0.00218
O6 -0.00126 0.00241 -0.00192
O7 0.00026 -0.00098 -0.00168
O8 -0.00523 0.00901 0.00192
O9 -0.00215 -0.00034 -0.00047
O10 -0.00376 -0.00427 -0.00259
O11 -0.00529 0.00817 -0.00247
O12 0.00149 -0.01200 -0.01254
O13 0.00326 0.00928 0.00593
O14 0.00536 -0.00916 0.00270
O15 0.00378 0.00112 -0.00445
O16 -0.00021 0.00108 -0.00132
O17 -0.00121 0.00260 -0.00090
O18 0.00079 -0.02228 0.00248
O19 -0.02137 -0.00913 -0.01256
O20 -0.00176 0.00109 0.00146
O21 -0.01193 0.00330 0.01438
O22 0.00476 0.00534 0.00307
O23 -0.00295 0.00743 -0.00615
O24 0.00103 -0.00100 -0.00287
O25 -0.00722 -0.01423 -0.00646
O26 -0.00335 -0.02601 0.00826
O27 0.00816 -0.00844 -0.02560
O28 0.04206 0.14490 0.04802
O29 0.00061 0.00352 -0.00051
O30 0.00174 0.00017 -0.00041
O31 0.00084 0.00915 0.00135
O32 0.00070 -0.00226 -0.00128
O33 0.00194 0.00005 -0.00461
O34 0.00807 -0.00350 -0.00072
O35 0.00115 -0.00406 0.00075
O36 -0.00152 0.00405 -0.00152
K1 0.00181 0.00319 0.00032
K2 -0.00144 -0.00236 0.00114
K3 -0.00330 0.00385 0.00127
K4 -0.00166 0.00170 -0.00603
Rb1 -0.00119 0.00001 -0.00049
Rb2 -0.00220 0.00017 0.00054
Rb3 0.00165 -0.00245 -0.00303
Rb4 0.00107 -0.00018 0.00079
Ta1 0.00099 0.00398 -0.00134
Ta2 0.00176 0.00546 0.00606
Ta3 0.00607 -0.01000 0.00495
Ta4 0.00426 -0.00757 0.00440
Ta5 -0.00424 0.00960 0.00222
Ta6 -0.01465 -0.00697 0.01339
Ta7 -0.01219 -0.04455 -0.00884
Ta8 0.00759 -0.00929 -0.00536
Ta9 0.00407 -0.04733 -0.00604
Ta10 -0.00122 -0.00960 -0.00245
Ta11 0.00183 0.00423 0.00439
Ta12 -0.00978 0.01350 0.00582
Au1 0.00089 0.00140 -0.00071
Au2 0.00261 0.00508 -0.00530
Au3 0.00233 0.00591 -0.00565
Au4 -0.00042 -0.00007 -0.00048

O28 moved by -0.00008 -0.00353 0.01458
O1 -0.00156 0.00115 0.00311
O2 0.00358 -0.00985 0.00880
O3 0.00325 0.00078 -0.00315
O4 0.00183 0.00416 0.00101
O5 0.00122 0.00131 -0.00142
O6 0.00246 -0.00190 -0.00241
O7 0.00083 -0.00006 0.00132
O8 -0.00570 -0.00135 -0.00620
O9 -0.00268 -0.00135 0.00391
O10 0.00115 0.00221 0.00176
O11 -0.00452 0.00649 -0.00061
O12 0.00074 0.01477 0.00822
O13 0.01798 0.00011 0.00567
O14 0.00497 -0.00899 0.00399
O15 -0.00003 0.00122 0.00255
O16 0.00335 0.00306 0.00207
O17 0.00105 0.00034 0.00437
O18 -0.00366 -0.00065 -0.00511
O19 0.00701 0.00380 0.00870
O20 -0.00106 0.00167 0.00429
O21 -0.00200 -0.00669 -0.01671
O22 -0.00130 -0.00220 -0.00040
O23 -0.00278 0.00820 -0.00704
O24 0.00065 0.00009 0.00381
O25 0.00419 0.00200 0.00817
O26 -0.00781 -0.00080 -0.01094
O27 -0.00358 0.01250 0.01980
O28 -0.04818 -0.03973 -0.09205
O29 0.00140 0.00378 -0.00269
O30 0.00105 0.00064 0.00141
O31 0.02156 0.00131 0.01501
O32 -0.00358 0.00028 0.00192
O33 -0.00208 0.00150 0.00031
O34 -0.00173 -0.00143 -0.00296
O35 -0.00141 0.00173 -0.00304
O36 0.00081 0.00270 -0.00430
K1 0.00181 0.00338 -0.00081
K2 -0.00210 -0.00363 -0.00097
K3 -0.00138 0.00042 0.00197
K4 -0.00009 0.00406 -0.00251
Rb1 -0.00131 -0.00023 -0.00164
Rb2 0.00120 0.00171 -0.00387
Rb3 0.00243 0.00061 -0.00124
Rb4 0.00148 0.00071 -0.00088
Ta1 -0.01185 -0.00008 -0.00880
Ta2 -0.00398 -0.00645 -0.00750
Ta3 -0.00502 -0.00231 -0.00292
Ta4 0.00058 -0.00786 -0.00515
Ta5 -0.00174 0.00758 -0.00638
Ta6 0.00569 -0.00088 -0.01295
Ta7 0.00963 0.00756 0.04367
Ta8 0.00230 -0.00306 0.00748
Ta9 0.01473 0.00791 0.03688
Ta10 -0.00144 -0.00037 0.01208
Ta11 0.00282 0.00021 -0.00552
Ta12 0.00355 -0.00573 0.00631
Au1 -0.00058 0.00046 0.00014
Au2 -0.00128 -0.00234 0.00047
Au3 0.00019 -0.00137 0.00038
Au4 -0.00108 -0.00108 0.00062

O28 moved by 0.00008 0.00353 -0.01458
O1 0.00010 0.00004 -0.00341
O2 0.00165 -0.00665 0.00517
O3 -0.00505 -0.00066 0.00591
O4 -0.00418 -0.00445 -0.00242
O5 0.00069 -0.00388 -0.00006
O6 -0.00060 0.00108 -0.00247
O7 -0.00069 -0.00110 -0.00299
O8 0.00628 0.00279 0.00535
O9 -0.00153 -0.00098 -0.00164
O10 -0.00346 -0.00420 -0.00276
O11 -0.00533 0.00860 -0.00350
O12 0.00223 -0.01551 -0.00906
O13 -0.02073 0.00050 -0.00481
O14 0.00489 -0.00612 0.00014
O15 0.00422 0.00112 -0.00481
O16 -0.00106 -0.00105 -0.00107
O17 -0.00119 0.00082 -0.00268
O18 0.00305 -0.00076 0.00601
O19 -0.00922 -0.00134 -0.00736
O20 -0.00081 -0.00085 0.00061
O21 0.00378 0.00659 0.01386
O22 0.00364 0.00245 0.00179
O23 -0.00245 0.00829 -0.00692
O24 0.00081 -0.00126 -0.00348
O25 -0.00162 -0.00621 -0.00343
O26 0.00989 0.00035 0.01357
O27 0.00565 -0.01523 -0.01794
O28 0.04797 0.04032 0.09191
O29 0.00204 0.00331 0.00070
O30 0.00239 0.00121 -0.00234
O31 -0.02533 -0.00857 -0.01311
O32 0.00013 -0.00212 -0.00098
O33 -0.00004 0.00153 -0.00190
O34 0.00149 0.00047 0.00274
O35 -0.00073 -0.00121 0.00044
O36 -0.00318 0.00177 -0.00020
K1 0.00192 0.00290 0.00073
K2 -0.00163 -0.00265 0.00106
K3 -0.00215 0.00194 0.00024
K4 0.00362 -0.00644 0.00029
Rb1 -0.00097 -0.00023 0.00021
Rb2 -0.00431 0.00172 0.00292
Rb3 0.00070 -0.00412 0.00235
Rb4 0.00080 -0.00025 0.00231
Ta1 0.00711 0.01077 0.00110
Ta2 0.00085 0.00729 0.00480
Ta3 0.00829 0.00132 0.00556
Ta4 0.00365 -0.00741 0.00767
Ta5 -0.00250 0.00769 0.00384
Ta6 -0.01245 -0.00340 0.01268
Ta7 -0.01530 -0.00537 -0.04145
Ta8 0.00240 -0.00750 0.00025
Ta9 -0.01332 -0.00813 -0.03869
Ta10 0.00798 -0.00101 -0.01353
Ta11 0.00404 0.00409 0.00568
Ta12 -0.00515 0.00542 -0.00525
Au1 0.00026 0.00049 0.00018
Au2 0.00160 0.00141 -0.00083
Au3 0.00142 0.00210 -0.00020
Au4 -0.00054 0.00030 -0.00075

O29 moved by 0.01500 0.00005 -0.00002
O1 -0.00053 0.00295 0.00392
O2 0.00205 -0.01002 0.01011
O3 -0.02631 0.00167 0.02382
O4 0.00000 0.00307 0.00261
O5 0.00320 -0.00199 0.00161
O6 -0.01799 0.01202 0.00294
O7 0.00043 -0.00008 0.00128
O8 0.01839 -0.02885 0.00282
O9 -0.00328 -0.00121 0.00043
O10 0.00029 0.00005 0.00086
O11 -0.00438 0.00649 -0.00091
O12 0.00813 -0.00280 -0.00118
O13 0.01205 -0.02403 -0.01008
O14 0.00584 -0.00764 0.00204
O15 0.00120 0.00112 0.00063
O16 -0.00022 0.00116 -0.00005
O17 0.00400 0.00009 0.00321
O18 0.00541 -0.00348 -0.00155
O19 -0.00324 -0.00165 -0.00268
O20 -0.00280 0.00083 0.00431
O21 0.04916 0.01004 -0.03184
O22 0.03449 0.04721 0.01435
O23 0.00811 -0.00619 0.01258
O24 0.00218 0.00118 0.00582
O25 0.00048 -0.00340 0.00030
O26 0.00184 -0.00349 0.00211
O27 0.00807 -0.00090 -0.00732
O28 0.00954 0.00686 0.00138
O29 -0.21435 0.00566 -0.14176
O30 0.00122 0.00143 0.00101
O31 -0.00610 -0.00133 -0.00294
O32 -0.00292 0.00301 -0.00015
O33 -0.00353 0.00281 0.00477
O34 0.02976 0.01279 0.02717
O35 -0.00054 0.00428 -0.00285
O36 -0.01485 0.01193 -0.00875
K1 0.00230 0.00300 -0.00185
K2 -0.00247 -0.00079 -0.00091
K3 0.00288 0.00820 0.00274
K4 0.00185 -0.00182 -0.00171
Rb1 0.00105 0.00019 -0.00123
Rb2 -0.00236 0.00215 -0.00313
Rb3 -0.00347 -0.00151 0.00228
Rb4 0.00029 0.00044 -0.00152
Ta1 0.00975 0.00457 -0.01530
Ta2 -0.00352 0.00100 -0.00434
Ta3 0.01733 -0.00121 0.01570
Ta4 -0.00060 -0.00755 -0.00215
Ta5 -0.00130 0.00615 -0.00386
Ta6 -0.01916 -0.01868 -0.00941
Ta7 -0.02626 -0.00191 0.02669
Ta8 0.07384 -0.00691 0.05318
Ta9 -0.01512 0.00845 0.00636
Ta10 0.06976 -0.02048 0.03887
Ta11 0.00468 -0.00070 -0.00955
Ta12 -0.01642 -0.01535 -0.00910
Au1 0.00217 0.00323 -0.00100
Au2 0.00013 0.00020 -0.00003
Au3 0.00168 0.00143 -0.00034
Au4 -0.00179 -0.00168 0.00159

O29 moved by -0.01500 -0.00005 0.00002
O1 -0.00092 -0.00174 -0.00419
O2 0.00316 -0.00647 0.00387
O3 0.02461 -0.00173 -0.02086
O4 -0.00234 -0.00332 -0.00401
O5 -0.00129 -0.00061 -0.00308
O6 0.01959 -0.01287 -0.00793
O7 -0.00028 -0.00107 -0.00293
O8 -0.01796 0.03010 -0.00372
O9 -0.00091 -0.00113 0.00182
O10 -0.00260 -0.00206 -0.00187
O11 -0.00547 0.00858 -0.00319
O12 -0.00507 0.00219 0.00034
O13 -0.01519 0.02483 0.01087
O14 0.00403 -0.00745 0.00208
O15 0.00302 0.00123 -0.00291
O16 0.00252 0.00083 0.00105
O17 -0.00410 0.00106 -0.00151
O18 -0.00594 0.00198 0.00246
O19 0.00134 0.00421 0.00413
O20 0.00092 0.00001 0.00060
O21 -0.04623 -0.00986 0.02846
O22 -0.03152 -0.04626 -0.01280
O23 -0.01316 0.02226 -0.02611
O24 -0.00071 -0.00234 -0.00547
O25 0.00187 -0.00109 0.00418
O26 0.00028 0.00304 0.00047
O27 -0.00590 -0.00209 0.00885
O28 -0.00920 -0.00580 -0.00114
O29 0.21303 -0.00503 0.13765
O30 0.00222 0.00041 -0.00193
O31 0.00260 -0.00573 0.00487
O32 -0.00053 -0.00481 0.00106
O33 0.00142 0.00020 -0.00636
O34 -0.03029 -0.01378 -0.02784
O35 -0.00157 -0.00383 0.00030
O36 0.01223 -0.00802 0.00417
K1 0.00143 0.00328 0.00176
K2 -0.00126 -0.00546 0.00098
K3 -0.00634 -0.00602 -0.00051
K4 0.00167 -0.00055 -0.00050
Rb1 -0.00330 -0.00065 -0.00019
Rb2 -0.00074 0.00125 0.00215
Rb3 0.00654 -0.00189 -0.00132
Rb4 0.00198 0.00002 0.00293
Ta1 -0.01431 0.00599 0.00749
Ta2 0.00029 -0.00011 0.00172
Ta3 -0.01417 0.00037 -0.01291
Ta4 0.00483 -0.00770 0.00465
Ta5 -0.00296 0.00910 0.00133
Ta6 0.01215 0.01417 0.00913
Ta7 0.01946 0.00327 -0.02484
Ta8 -0.06434 -0.00039 -0.04031
Ta9 0.01660 -0.00822 -0.00739
Ta10 -0.06404 0.02265 -0.04316
Ta11 0.00217 0.00498 0.00968
Ta12 0.01477 0.01520 0.01019
Au1 -0.00245 -0.00226 0.00130
Au2 0.00020 -0.00114 -0.00029
Au3 -0.00004 -0.00066 0.00047
Au4 0.00023 0.00094 -0.00177

O29 moved by -0.00713 0.01320 0.00001
O1 -0.00061 -0.00014 -0.00283
O2 0.00289 -0.00676 0.00392
O3 0.02241 -0.00274 -0.02492
O4 -0.00247 -0.00352 -0.00361
O5 -0.00051 -0.00058 -0.00215
O6 0.01055 -0.00737 0.00257
O7 0.00001 -0.00049 -0.00252
O8 -0.01554 0.03434 -0.00429
O9 -0.00396 -0.00124 0.00448
O10 -0.00214 -0.00148 -0.00064
O11 -0.00514 0.00776 -0.00296
O12 -0.00262 0.00117 0.00015
O13 -0.01678 0.01770 0.00987
O14 0.00478 -0.00697 0.00174
O15 0.00293 0.00149 -0.00225
O16 0.00350 0.00333 0.00321
O17 -0.00252 0.00105 -0.00075
O18 -0.00334 0.00079 0.00173
O19 -0.00206 0.00451 0.00313
O20 0.00104 -0.00070 0.00110
O21 -0.02321 -0.00893 0.01484
O22 -0.01379 -0.02003 -0.00470
O23 -0.01462 0.00233 -0.01801
O24 -0.00011 -0.00116 -0.00341
O25 0.00083 -0.00338 0.00396
O26 -0.00225 0.00652 0.00027
O27 -0.00445 0.00085 0.00581
O28 -0.00606 -0.00343 -0.00050
O29 0.11245 -0.23736 0.11802
O30 0.00181 0.00077 -0.00102
O31 0.00233 -0.00527 0.00330
O32 0.00089 0.00017 -0.00212
O33 0.00047 0.00075 -0.00399
O34 -0.01843 -0.02186 -0.01235
O35 0.00185 0.00006 -0.00002
O36 0.01671 0.04678 0.00480
K1 0.00157 0.00326 0.00096
K2 -0.00087 -0.00504 0.00097
K3 0.00143 0.01554 -0.00111
K4 0.00124 -0.00142 -0.00113
Rb1 -0.00264 -0.00026 0.00316
Rb2 -0.00070 0.00164 0.00172
Rb3 0.00309 -0.00109 -0.00037
Rb4 0.00157 0.00016 0.00223
Ta1 -0.01384 0.00791 0.00816
Ta2 0.00032 0.00037 -0.00057
Ta3 -0.00095 -0.00199 -0.01615
Ta4 0.00495 -0.00744 0.00205
Ta5 -0.00570 0.00653 0.00078
Ta6 0.00349 0.00180 0.00518
Ta7 0.01012 0.00452 -0.01415
Ta8 0.02882 0.06364 0.01779
Ta9 0.01862 -0.01106 -0.00583
Ta10 -0.09943 0.12093 -0.11046
Ta11 0.00327 0.00416 0.00636
Ta12 0.00695 0.00815 0.00507
Au1 -0.00220 -0.00266 0.00232
Au2 0.00034 -0.00118 0.00016
Au3 0.00059 -0.00018 -0.00024
Au4 -0.00488 -0.00323 0.00324

O29 moved by 0.00713 -0.01320 -0.00001
O1 -0.00084 0.00130 0.00247
O2 0.00233 -0.00969 0.00998
O3 -0.02366 0.00271 0.02731
O4 0.00008 0.00318 0.00212
O5 0.00243 -0.00196 0.00063
O6 -0.00850 0.00619 -0.00758
O7 0.00014 -0.00067 0.00082
O8 0.01587 -0.03238 0.00337
O9 -0.00023 -0.00112 -0.00220
O10 -0.00021 -0.00055 -0.00043
O11 -0.00471 0.00732 -0.00117
O12 0.00561 -0.00170 -0.00095
O13 0.01342 -0.01681 -0.00887
O14 0.00507 -0.00810 0.00237
O15 0.00132 0.00085 -0.00007
O16 -0.00119 -0.00136 -0.00217
O17 0.00232 0.00011 0.00238
O18 0.00273 -0.00221 -0.00078
O19 0.00017 -0.00196 -0.00157
O20 -0.00288 0.00153 0.00375
O21 0.02466 0.00886 -0.01735
O22 0.01585 0.01975 0.00596
O23 0.00941 0.01447 0.00406
O24 0.00155 -0.00005 0.00364
O25 0.00159 -0.00105 0.00054
O26 0.00437 -0.00705 0.00235
O27 0.00647 -0.00389 -0.00409
O28 0.00622 0.00433 0.00072
O29 -0.10193 0.23705 -0.11010
O30 0.00164 0.00107 0.00006
O31 -0.00569 -0.00184 -0.00127
O32 -0.00431 -0.00205 0.00307
O33 -0.00254 0.00226 0.00232
O34 0.01797 0.02044 0.01205
O35 -0.00398 0.00046 -0.00261
O36 -0.01861 -0.04148 -0.00922
K1 0.00215 0.00302 -0.00101
K2 -0.00285 -0.00126 -0.00089
K3 -0.00542 -0.01405 0.00332
K4 0.00229 -0.00094 -0.00106
Rb1 0.00036 -0.00023 -0.00455
Rb2 -0.00237 0.00176 -0.00264
Rb3 0.00000 -0.00232 0.00132
Rb4 0.00070 0.00030 -0.00076
Ta1 0.00898 0.00267 -0.01564
Ta2 -0.00357 0.00048 -0.00195
Ta3 0.00396 0.00143 0.01854
Ta4 -0.00066 -0.00779 0.00056
Ta5 0.00142 0.00873 -0.00325
Ta6 -0.01015 -0.00589 -0.00527
Ta7 -0.01653 -0.00310 0.01539
Ta8 -0.02389 -0.07449 -0.01009
Ta9 -0.01687 0.01134 0.00458
Ta10 0.09931 -0.11467 0.09914
Ta11 0.00360 0.00019 -0.00604
Ta12 -0.00846 -0.00838 -0.00386
Au1 0.00185 0.00358 -0.00196
Au2 -0.00001 0.00022 -0.00049
Au3 0.00101 0.00098 0.00043
Au4 0.00324 0.00245 -0.00334

O29 moved by -0.00008 -0.00353 0.01458
O1 -0.00005 0.00249 0.00482
O2 0.00260 -0.01179 0.01372
O3 -0.02019 -0.00893 0.04149
O4 0.00195 0.00569 0.00487
O5 0.00220 -0.00235 0.00193
O6 -0.01124 0.03892 0.01769
O7 0.00103 -0.00106 0.00316
O8 0.01923 -0.04243 0.00675
O9 -0.00418 -0.00024 0.00145
O10 0.00110 0.00145 0.00267
O11 -0.00511 0.00720 0.00030
O12 0.00559 -0.00114 0.00040
O13 0.00125 -0.00285 -0.01546
O14 0.00519 -0.00793 0.00290
O15 -0.00077 0.00095 0.00353
O16 0.00176 0.00532 0.00037
O17 0.00341 0.00015 0.00378
O18 0.00294 -0.00129 -0.00191
O19 -0.00281 0.00240 -0.00594
O20 -0.00413 0.00187 0.00602
O21 0.01141 0.00121 -0.02384
O22 0.02551 0.03934 0.01456
O23 0.01466 0.00419 0.00783
O24 0.00168 0.00084 0.00662
O25 -0.00061 -0.00210 0.00290
O26 0.00387 -0.00154 -0.00133
O27 0.00856 -0.00283 -0.00843
O28 0.00397 0.00201 -0.00124
O29 -0.13258 0.11415 -0.21246
O30 0.00083 0.00151 0.00201
O31 -0.00597 -0.00291 -0.00079
O32 -0.00376 -0.00051 0.00202
O33 -0.00403 0.00267 0.00556
O34 0.03085 0.01918 0.01751
O35 -0.00285 0.00342 -0.00395
O36 -0.00873 -0.01226 -0.02290
K1 0.00212 0.00291 -0.00334
K2 -0.00276 -0.00092 -0.00131
K3 -0.00235 -0.00414 0.00480
K4 0.00192 -0.00118 -0.00162
Rb1 0.00118 0.00202 -0.00799
Rb2 -0.00271 0.00193 -0.00427
Rb3 0.00100 -0.00188 0.00257
Rb4 0.00044 0.00059 -0.00217
Ta1 0.01308 0.00329 -0.02681
Ta2 -0.00178 -0.00096 -0.00877
Ta3 0.01501 -0.02168 0.02447
Ta4 0.00064 -0.00880 -0.00568
Ta5 -0.00050 0.00649 -0.00835
Ta6 -0.01705 -0.01285 -0.00807
Ta7 -0.01047 -0.00056 0.01375
Ta8 0.01219 -0.04440 0.04756
Ta9 -0.01422 0.00597 0.01870
Ta10 0.06698 -0.06536 0.11101
Ta11 0.00278 -0.00139 -0.01319
Ta12 -0.01204 -0.01503 -0.00708
Au1 0.00356 0.00445 -0.00209
Au2 -0.00041 -0.00088 0.00080
Au3 0.00074 0.00033 0.00043
Au4 0.00008 -0.00074 0.00001

O29 moved by 0.00008 0.00353 -0.01458
O1 -0.00140 -0.00131 -0.00516
O2 0.00264 -0.00465 0.00017
O3 0.01870 0.00936 -0.03959
O4 -0.00434 -0.00604 -0.00634
O5 -0.00029 -0.00021 -0.00342
O6 0.01299 -0.03926 -0.02227
O7 -0.00089 -0.00010 -0.00484
O8 -0.01897 0.04465 -0.00796
O9 -0.00004 -0.00210 0.00083
O10 -0.00343 -0.00347 -0.00370
O11 -0.00475 0.00789 -0.00442
O12 -0.00262 0.00060 -0.00118
O13 -0.00421 0.00328 0.01638
O14 0.00467 -0.00714 0.00121
O15 0.00500 0.00140 -0.00583
O16 0.00057 -0.00328 0.00065
O17 -0.00358 0.00101 -0.00214
O18 -0.00355 -0.00015 0.00286
O19 0.00089 0.00017 0.00743
O20 0.00231 -0.00106 -0.00116
O21 -0.00998 -0.00140 0.02121
O22 -0.02319 -0.03905 -0.01298
O23 -0.01957 0.01241 -0.02162
O24 -0.00023 -0.00204 -0.00634
O25 0.00299 -0.00236 0.00165
O26 -0.00178 0.00107 0.00395
O27 -0.00648 -0.00018 0.01005
O28 -0.00380 -0.00109 0.00147
O29 0.14081 -0.11629 0.21559
O30 0.00261 0.00033 -0.00294
O31 0.00262 -0.00420 0.00284
O32 0.00035 -0.00134 -0.00113
O33 0.00193 0.00034 -0.00718
O34 -0.03160 -0.02056 -0.01792
O35 0.00074 -0.00299 0.00142
O36 0.00630 0.01620 0.01860
K1 0.00160 0.00336 0.00326
K2 -0.00097 -0.00536 0.00140
K3 -0.00122 0.00641 -0.00267
K4 0.00160 -0.00119 -0.00059
Rb1 -0.00343 -0.00247 0.00654
Rb2 -0.00036 0.00148 0.00333
Rb3 0.00208 -0.00154 -0.00160
Rb4 0.00183 -0.00014 0.00361
Ta1 -0.01806 0.00732 0.01938
Ta2 -0.00145 0.00183 0.00614
Ta3 -0.01179 0.02081 -0.02168
Ta4 0.00365 -0.00645 0.00823
Ta5 -0.00379 0.00875 0.00586
Ta6 0.01026 0.00859 0.00797
Ta7 0.00407 0.00200 -0.01250
Ta8 -0.00525 0.03462 -0.03923
Ta9 0.01600 -0.00570 -0.01996
Ta10 -0.06688 0.07174 -0.11813
Ta11 0.00410 0.00575 0.01342
Ta12 0.01052 0.01493 0.00821
Au1 -0.00393 -0.00354 0.00243
Au2 0.00074 -0.00008 -0.00113
Au3 0.00089 0.00043 -0.00031
Au4 -0.00165 -0.00001 -0.00020

O30 moved by 0.01500 0.00005 -0.00002
O1 0.01309 -0.00714 0.03138
O2 0.00381 -0.00945 0.00809
O3 0.00027 -0.00063 -0.00143
O4 -0.01918 -0.01486 -0.00975
O5 0.00675 -0.00072 0.00227
O6 0.00524 -0.00315 -0.00397
O7 0.02711 -0.01878 0.01700
O8 0.00050 0.00021 -0.00069
O9 0.02886 0.01735 -0.03946
O10 0.04464 0.03160 0.01153
O11 0.01132 -0.01726 -0.00258
O12 0.00634 -0.00018 0.00275
O13 -0.00173 -0.00072 -0.00296
O14 0.00744 -0.01194 0.00342
O15 0.01246 0.00419 -0.00717
O16 0.00908 0.00720 0.00420
O17 -0.02331 0.00475 -0.01584
O18 0.00247 -0.00162 -0.00131
O19 -0.00211 0.00314 -0.00215
O20 -0.00497 0.00587 0.00279
O21 0.00201 0.00011 -0.00274
O22 0.00076 0.00218 0.00192
O23 -0.00196 0.00813 -0.00642
O24 -0.01625 0.00675 0.00406
O25 0.00041 -0.00025 0.00382
O26 -0.00045 0.00009 0.00020
O27 -0.00128 -0.00088 0.00161
O28 -0.00077 0.00000 -0.00071
O29 0.00122 0.00337 -0.00196
O30 -0.21099 0.06310 0.09822
O31 -0.00291 -0.00121 -0.00057
O32 -0.00314 -0.00091 0.00449
O33 0.02426 -0.01500 -0.02490
O34 -0.00173 -0.00409 -0.00289
O35 -0.00046 0.00260 -0.00453
O36 0.00119 0.00124 -0.00657
K1 -0.00390 0.00301 -0.00099
K2 -0.00163 -0.00528 0.00031
K3 -0.00121 0.00136 0.00157
K4 0.00748 -0.00082 -0.00622
Rb1 -0.00209 0.00276 -0.00106
Rb2 -0.00216 0.00620 -0.00208
Rb3 0.00207 -0.00051 0.00169
Rb4 0.00390 -0.00059 -0.00052
Ta1 0.00668 0.01081 -0.00136
Ta2 -0.02330 -0.02203 -0.01212
Ta3 -0.01485 -0.00144 0.01912
Ta4 0.09932 -0.03735 -0.04925
Ta5 -0.02181 0.00807 -0.01070
Ta6 0.01734 -0.01591 -0.01342
Ta7 -0.00327 -0.00095 0.00209
Ta8 -0.00073 -0.00441 0.00586
Ta9 0.00378 0.00001 0.00254
Ta10 0.00357 0.00271 0.00401
Ta11 0.03089 -0.00070 -0.01429
Ta12 -0.01692 0.00455 0.01530
Au1 -0.00054 0.00042 -0.00013
Au2 -0.00047 -0.00149 0.00026
Au3 0.00112 0.00048 -0.00021
Au4 -0.00126 -0.00200 0.00044

O30 moved by -0.01500 -0.00005 0.00002
O1 -0.01470 0.00849 -0.03199
O2 0.00143 -0.00706 0.00587
O3 -0.00206 0.00074 0.00417
O4 0.01689 0.01439 0.00835
O5 -0.00481 -0.00185 -0.00373
O6 -0.00333 0.00228 -0.00093
O7 -0.02685 0.01736 -0.01840
O8 0.00006 0.00124 -0.00022
O9 -0.03257 -0.01938 0.04126
O10 -0.04604 -0.03297 -0.01240
O11 -0.02090 0.03176 -0.00149
O12 -0.00330 -0.00034 -0.00351
O13 -0.00131 0.00128 0.00372
O14 0.00243 -0.00314 0.00071
O15 -0.00812 -0.00180 0.00479
O16 -0.00669 -0.00512 -0.00314
O17 0.02284 -0.00357 0.01759
O18 -0.00306 0.00018 0.00225
O19 0.00016 -0.00055 0.00360
O20 0.00305 -0.00497 0.00209
O21 -0.00020 -0.00023 -0.00003
O22 0.00163 -0.00185 -0.00047
O23 -0.00327 0.00834 -0.00752
O24 0.01765 -0.00820 -0.00330
O25 0.00195 -0.00419 0.00071
O26 0.00256 -0.00059 0.00238
O27 0.00337 -0.00213 0.00002
O28 0.00099 0.00097 0.00092
O29 0.00221 0.00371 -0.00004
O30 0.20831 -0.06254 -0.09172
O31 -0.00052 -0.00585 0.00254
O32 -0.00023 -0.00091 -0.00354
O33 -0.02661 0.01832 0.02357
O34 0.00153 0.00316 0.00270
O35 -0.00164 -0.00212 0.00195
O36 -0.00356 0.00319 0.00203
K1 0.00759 0.00328 0.00092
K2 -0.00207 -0.00102 -0.00023
K3 -0.00232 0.00101 0.00063
K4 -0.00402 -0.00167 0.00431
Rb1 -0.00020 -0.00318 -0.00038
Rb2 -0.00092 -0.00277 0.00111
Rb3 0.00102 -0.00290 -0.00072
Rb4 -0.00167 0.00095 0.00190
Ta1 -0.01131 -0.00017 -0.00629
Ta2 0.01987 0.02261 0.00941
Ta3 0.01796 0.00058 -0.01636
Ta4 -0.08885 0.02082 0.04450
Ta5 0.01731 0.00706 0.00808
Ta6 -0.02435 0.01144 0.01307
Ta7 -0.00328 0.00231 -0.00060
Ta8 0.00540 -0.00616 0.00183
Ta9 -0.00208 0.00027 -0.00363
Ta10 0.00298 -0.00411 -0.00548
Ta11 -0.02483 0.00785 0.01376
Ta12 0.01530 -0.00488 -0.01428
Au1 0.00022 0.00054 0.00044
Au2 0.00080 0.00053 -0.00058
Au3 0.00051 0.00030 0.00035
Au4 -0.00037 0.00122 -0.00058

O30 moved by -0.00713 0.01320 0.00001
O1 -0.01312 -0.00461 -0.02618
O2 0.00336 -0.00285 0.00426
O3 -0.00259 0.00153 0.00633
O4 0.02311 0.03379 0.01496
O5 -0.00375 -0.00268 -0.00244
O6 -0.00237 0.00188 -0.00128
O7 -0.04651 0.03841 -0.03625
O8 -0.00044 0.00158 -0.00033
O9 -0.02993 -0.01865 0.04066
O10 -0.02449 -0.02721 -0.01190
O11 -0.02636 0.02216 0.00723
O12 -0.00239 0.00059 -0.00189
O13 -0.00203 0.00134 0.00318
O14 -0.00077 -0.00022 -0.00024
O15 -0.00780 -0.00181 0.00436
O16 -0.00838 -0.00758 -0.00521
O17 0.02003 -0.01271 0.03262
O18 -0.00315 0.00041 0.00256
O19 -0.00034 -0.00056 0.00281
O20 0.00440 -0.00124 0.00105
O21 0.00008 -0.00011 -0.00019
O22 0.00040 -0.00442 -0.00107
O23 -0.00180 0.00848 -0.00571
O24 0.01529 0.00279 -0.03808
O25 0.00276 -0.00290 0.00268
O26 0.00058 -0.00080 0.00055
O27 0.00352 -0.00390 -0.00067
O28 0.00107 0.00177 0.00050
O29 0.00240 0.00371 0.00003
O30 0.16017 -0.22386 -0.00708
O31 0.00233 -0.00166 0.00287
O32 -0.00098 -0.00446 -0.00524
O33 -0.03249 0.01133 0.02954
O34 0.00126 0.00293 0.00274
O35 0.00005 -0.00428 0.00168
O36 -0.00323 0.00330 0.00189
K1 0.00546 0.00414 0.00053
K2 -0.00317 -0.00250 0.00035
K3 -0.00230 0.00120 0.00148
K4 0.00015 0.00328 -0.00214
Rb1 -0.00080 -0.00499 0.00026
Rb2 0.00124 -0.00561 0.00064
Rb3 0.00137 -0.00345 -0.00124
Rb4 -0.00323 -0.00310 -0.00024
Ta1 -0.02077 -0.01305 -0.01112
Ta2 0.01336 0.01534 0.00378
Ta3 0.01762 0.00205 -0.01352
Ta4 -0.02535 0.05822 -0.01382
Ta5 0.02534 0.01353 0.01859
Ta6 -0.01877 0.03153 0.01591
Ta7 -0.00353 -0.00108 -0.00056
Ta8 0.00423 -0.00519 0.00152
Ta9 -0.00033 -0.00065 -0.00108
Ta10 0.00403 -0.00448 -0.00657
Ta11 -0.03894 0.10404 0.00602
Ta12 0.01495 -0.00255 -0.01698
Au1 0.00024 0.00082 0.00024
Au2 0.00073 0.00048 -0.00047
Au3 0.00110 0.00164 0.00002
Au4 -0.00053 0.00089 -0.00031

O30 moved by 0.00713 -0.01320 -0.00001
O1 0.01156 0.00549 0.02562
O2 0.00190 -0.01354 0.00965
O3 0.00076 -0.00139 -0.00348
O4 -0.02482 -0.03339 -0.01599
O5 0.00561 0.00010 0.00093
O6 0.00422 -0.00271 -0.00360
O7 0.04543 -0.03838 0.03369
O8 0.00099 -0.00011 -0.00058
O9 0.02574 0.01621 -0.03838
O10 0.02154 0.02493 0.01081
O11 0.01688 -0.00695 -0.01177
O12 0.00533 -0.00115 0.00108
O13 -0.00102 -0.00076 -0.00237
O14 0.01052 -0.01476 0.00430
O15 0.01185 0.00408 -0.00653
O16 0.01059 0.00948 0.00616
O17 -0.02019 0.01384 -0.03058
O18 0.00253 -0.00185 -0.00160
O19 -0.00160 0.00313 -0.00133
O20 -0.00618 0.00203 0.00382
O21 0.00172 -0.00002 -0.00257
O22 0.00198 0.00467 0.00249
O23 -0.00341 0.00801 -0.00824
O24 -0.01345 -0.00423 0.03796
O25 -0.00036 -0.00159 0.00184
O26 0.00152 0.00031 0.00202
O27 -0.00140 0.00085 0.00228
O28 -0.00084 -0.00079 -0.00028
O29 0.00103 0.00337 -0.00201
O30 -0.15140 0.21085 0.01104
O31 -0.00568 -0.00539 -0.00084
O32 -0.00238 0.00252 0.00609
O33 0.02970 -0.00821 -0.03044
O34 -0.00147 -0.00385 -0.00291
O35 -0.00215 0.00470 -0.00424
O36 0.00084 0.00115 -0.00638
K1 -0.00174 0.00213 -0.00062
K2 -0.00055 -0.00377 -0.00027
K3 -0.00124 0.00118 0.00073
K4 0.00331 -0.00563 0.00000
Rb1 -0.00149 0.00449 -0.00166
Rb2 -0.00432 0.00900 -0.00165
Rb3 0.00172 0.00002 0.00220
Rb4 0.00545 0.00340 0.00161
Ta1 0.01571 0.02332 0.00330
Ta2 -0.01629 -0.01419 -0.00630
Ta3 -0.01421 -0.00288 0.01603
Ta4 0.03220 -0.07349 0.01412
Ta5 -0.02921 0.00195 -0.02073
Ta6 0.01168 -0.03548 -0.01611
Ta7 -0.00303 0.00247 0.00204
Ta8 0.00046 -0.00539 0.00615
Ta9 0.00201 0.00091 -0.00002
Ta10 0.00256 0.00305 0.00500
Ta11 0.03898 -0.08618 -0.00779
Ta12 -0.01635 0.00223 0.01782
Au1 -0.00056 0.00014 0.00008
Au2 -0.00040 -0.00143 0.00015
Au3 0.00053 -0.00085 0.00012
Au4 -0.00109 -0.00166 0.00017

O30 moved by -0.00008 -0.00353 0.01458
O1 0.00881 -0.00182 0.00290
O2 0.00145 -0.00822 0.00548
O3 -0.00146 -0.00006 0.00184
O4 -0.00506 0.00028 -0.00652
O5 -0.00089 -0.00098 -0.00235
O6 -0.00082 0.00083 -0.00073
O7 0.00266 -0.00303 0.00358
O8 0.00025 -0.00003 0.00103
O9 -0.01582 -0.00830 0.02168
O10 -0.00619 -0.00617 -0.01141
O11 -0.00907 0.02565 -0.01348
O12 0.00030 0.00005 -0.00151
O13 -0.00068 0.00032 0.00395
O14 0.00627 -0.00840 0.00197
O15 0.00446 0.00137 -0.00490
O16 0.00132 0.00082 0.00164
O17 0.00588 0.00211 0.02659
O18 -0.00071 0.00011 0.00136
O19 -0.00014 -0.00094 0.00427
O20 -0.00068 -0.00071 0.00083
O21 -0.00119 0.00042 0.00272
O22 0.00596 0.00482 0.00453
O23 -0.00296 0.00815 -0.00648
O24 0.00172 -0.02705 0.02793
O25 0.00225 -0.00183 0.00060
O26 0.00397 -0.00412 0.00715
O27 -0.00363 -0.00209 0.01085
O28 0.00094 0.00064 0.00210
O29 0.00302 0.00370 0.00139
O30 0.07749 0.09028 -0.20930
O31 -0.00322 -0.00756 0.00149
O32 0.00218 -0.00411 0.00188
O33 -0.01152 0.01390 -0.00035
O34 0.00146 0.00196 0.00166
O35 -0.00279 0.00082 0.00097
O36 -0.00223 0.00221 0.00112
K1 0.00322 0.00299 0.00166
K2 -0.00066 -0.00177 -0.00029
K3 -0.00171 0.00117 -0.00102
K4 -0.00543 -0.00627 0.01254
Rb1 -0.00046 0.00019 -0.00060
Rb2 -0.00304 0.00291 0.00115
Rb3 0.00134 -0.00270 -0.00140
Rb4 0.00058 0.00054 0.00493
Ta1 0.00019 0.00676 -0.00024
Ta2 -0.00090 0.00328 0.00693
Ta3 0.00780 -0.00077 -0.01146
Ta4 -0.07291 -0.01306 0.10380
Ta5 -0.00759 0.00891 0.00168
Ta6 -0.01730 0.00063 -0.01631
Ta7 -0.00350 0.00208 -0.00360
Ta8 0.00124 -0.00889 -0.00264
Ta9 0.00043 0.00346 -0.01296
Ta10 0.00201 -0.00157 -0.00479
Ta11 0.02999 -0.06908 0.04493
Ta12 0.00521 -0.00432 -0.00462
Au1 -0.00019 0.00099 0.00012
Au2 0.00035 0.00037 -0.00088
Au3 0.00043 0.00000 -0.00055
Au4 -0.00040 0.00113 -0.00086

O30 moved by 0.00008 0.00353 -0.01458
O1 -0.01039 0.00306 -0.00310
O2 0.00378 -0.00829 0.00846
O3 -0.00033 0.00017 0.00088
O4 0.00259 -0.00076 0.00499
O5 0.00282 -0.00156 0.00084
O6 0.00270 -0.00168 -0.00414
O7 -0.00214 0.00157 -0.00500
O8 0.00033 0.00146 -0.00195
O9 0.01154 0.00597 -0.01946
O10 0.00368 0.00411 0.01042
O11 -0.00087 -0.01089 0.00959
O12 0.00272 -0.00061 0.00068
O13 -0.00233 0.00023 -0.00314
O14 0.00362 -0.00670 0.00217
O15 -0.00020 0.00098 0.00259
O16 0.00105 0.00124 -0.00055
O17 -0.00609 -0.00107 -0.02554
O18 0.00016 -0.00156 -0.00046
O19 -0.00177 0.00349 -0.00277
O20 -0.00120 0.00155 0.00404
O21 0.00299 -0.00054 -0.00547
O22 -0.00361 -0.00453 -0.00308
O23 -0.00226 0.00833 -0.00745
O24 -0.00021 0.02666 -0.02827
O25 0.00015 -0.00261 0.00386
O26 -0.00181 0.00357 -0.00448
O27 0.00571 -0.00093 -0.00923
O28 -0.00073 0.00028 -0.00189
O29 0.00040 0.00340 -0.00337
O30 -0.07834 -0.08857 0.21122
O31 -0.00024 0.00041 0.00047
O32 -0.00568 0.00230 -0.00089
O33 0.00946 -0.01085 -0.00144
O34 -0.00167 -0.00291 -0.00188
O35 0.00063 -0.00025 -0.00359
O36 -0.00017 0.00223 -0.00561
K1 0.00049 0.00329 -0.00173
K2 -0.00307 -0.00452 0.00036
K3 -0.00181 0.00119 0.00321
K4 0.00828 0.00334 -0.01361
Rb1 -0.00180 -0.00064 -0.00085
Rb2 -0.00006 0.00054 -0.00208
Rb3 0.00175 -0.00070 0.00235
Rb4 0.00167 -0.00013 -0.00350
Ta1 -0.00479 0.00393 -0.00732
Ta2 -0.00231 -0.00239 -0.00941
Ta3 -0.00460 -0.00009 0.01401
Ta4 0.08338 -0.00298 -0.10491
Ta5 0.00316 0.00624 -0.00443
Ta6 0.01066 -0.00499 0.01593
Ta7 -0.00306 -0.00064 0.00510
Ta8 0.00348 -0.00168 0.01029
Ta9 0.00116 -0.00308 0.01179
Ta10 0.00454 0.00018 0.00332
Ta11 -0.02423 0.07499 -0.04394
Ta12 -0.00689 0.00397 0.00585
Au1 -0.00014 -0.00004 0.00021
Au2 -0.00003 -0.00133 0.00055
Au3 0.00116 0.00073 0.00064
Au4 -0.00122 -0.00190 0.00071

K1 moved by 0.01500 0.00005 -0.00002
O1 0.00182 0.00079 0.00008
O2 0.00482 -0.01150 0.00803
O3 -0.00020 0.00003 0.00040
O4 -0.00226 -0.00084 -0.00104
O5 0.00378 -0.00088 0.00000
O6 0.00413 -0.00141 -0.00232
O7 0.00050 -0.00276 -0.00077
O8 0.00013 0.00027 0.00003
O9 -0.00217 -0.00002 -0.00455
O10 0.00077 0.00304 0.00173
O11 -0.01069 0.00855 -0.00284
O12 0.00217 0.00012 0.00056
O13 -0.00157 -0.00007 -0.00038
O14 0.00489 -0.00817 0.00232
O15 0.00607 0.00154 -0.00358
O16 0.00391 0.00232 0.00141
O17 -0.00485 0.00116 -0.00124
O18 0.00006 -0.00051 0.00020
O19 -0.00138 0.00168 0.00011
O20 -0.00224 0.00330 0.00221
O21 0.00083 0.00013 -0.00103
O22 0.00106 0.00074 0.00257
O23 -0.00204 0.00848 -0.00557
O24 -0.00250 -0.00042 0.00026
O25 0.00103 -0.00143 0.00268
O26 0.00073 -0.00030 0.00122
O27 -0.00072 -0.00172 0.00256
O28 -0.00022 0.00036 0.00002
O29 0.00215 0.00345 -0.00074
O30 -0.00403 0.00190 0.00114
O31 -0.00230 -0.00275 0.00028
O32 -0.00150 -0.00230 0.00138
O33 -0.00097 -0.00089 -0.00404
O34 -0.00021 -0.00102 -0.00048
O35 -0.00079 0.00050 -0.00176
O36 -0.00055 0.00182 -0.00287
K1 -0.02667 0.01412 0.00126
K2 -0.00172 -0.00424 0.00024
K3 -0.00170 0.00124 0.00112
K4 0.00307 -0.00133 0.00034
Rb1 -0.00243 0.00269 0.00040
Rb2 -0.00099 0.00313 -0.00129
Rb3 0.00190 -0.00158 0.00053
Rb4 0.00566 -0.00320 -0.00039
Ta1 -0.00095 0.00176 -0.00178
Ta2 -0.00564 -0.01485 -0.00765
Ta3 -0.00338 -0.00162 0.00980
Ta4 0.02752 -0.01366 0.00466
Ta5 -0.00674 0.01311 -0.00286
Ta6 0.00445 -0.00147 -0.00642
Ta7 -0.00258 -0.00023 0.00062
Ta8 -0.00045 -0.00577 0.00170
Ta9 0.00257 0.00012 -0.00080
Ta10 0.00265 0.00044 -0.00003
Ta11 0.01211 0.00766 0.00253
Ta12 -0.00411 0.00089 0.00339
Au1 -0.00022 0.00061 -0.00116
Au2 0.00006 -0.00074 -0.00012
Au3 0.00086 0.00034 -0.00002
Au4 -0.00092 -0.00059 -0.00005

K1 moved by -0.01500 -0.00005 0.00002
O1 -0.00274 0.00074 -0.00058
O2 0.00035 -0.00503 0.00595
O3 -0.00162 0.00009 0.00238
O4 -0.00013 0.00052 -0.00041
O5 -0.00185 -0.00166 -0.00148
O6 -0.00226 0.00060 -0.00255
O7 -0.00034 0.00159 -0.00089
O8 0.00043 0.00117 -0.00094
O9 -0.00215 -0.00233 0.00689
O10 -0.00341 -0.00496 -0.00273
O11 0.00067 0.00651 -0.00127
O12 0.00086 -0.00067 -0.00137
O13 -0.00146 0.00063 0.00118
O14 0.00497 -0.00689 0.00179
O15 -0.00186 0.00070 0.00128
O16 -0.00159 -0.00029 -0.00039
O17 0.00471 -0.00002 0.00293
O18 -0.00062 -0.00093 0.00072
O19 -0.00055 0.00088 0.00138
O20 0.00039 -0.00247 0.00266
O21 0.00098 -0.00025 -0.00173
O22 0.00132 -0.00045 -0.00112
O23 -0.00318 0.00800 -0.00838
O24 0.00398 -0.00078 0.00005
O25 0.00137 -0.00302 0.00182
O26 0.00140 -0.00022 0.00139
O27 0.00282 -0.00130 -0.00093
O28 0.00044 0.00060 0.00019
O29 0.00128 0.00364 -0.00125
O30 0.00746 -0.00009 -0.00208
O31 -0.00111 -0.00434 0.00172
O32 -0.00193 0.00044 -0.00045
O33 -0.00111 0.00388 0.00239
O34 -0.00001 0.00006 0.00027
O35 -0.00133 0.00002 -0.00086
O36 -0.00184 0.00263 -0.00164
K1 0.03067 -0.00831 -0.00116
K2 -0.00200 -0.00204 -0.00016
K3 -0.00182 0.00112 0.00108
K4 0.00045 -0.00104 -0.00252
Rb1 0.00019 -0.00313 -0.00183
Rb2 -0.00209 0.00027 0.00034
Rb3 0.00119 -0.00183 0.00042
Rb4 -0.00334 0.00359 0.00181
Ta1 -0.00380 0.00891 -0.00594
Ta2 0.00252 0.01573 0.00509
Ta3 0.00673 0.00075 -0.00722
Ta4 -0.02367 -0.00147 -0.00221
Ta5 0.00240 0.00211 0.00033
Ta6 -0.01130 -0.00279 0.00619
Ta7 -0.00400 0.00163 0.00087
Ta8 0.00511 -0.00481 0.00599
Ta9 -0.00092 0.00021 -0.00033
Ta10 0.00394 -0.00184 -0.00148
Ta11 -0.00519 -0.00322 -0.00234
Ta12 0.00243 -0.00124 -0.00226
Au1 -0.00009 0.00035 0.00148
Au2 0.00026 -0.00022 -0.00021
Au3 0.00077 0.00044 0.00015
Au4 -0.00071 -0.00018 -0.00009

K1 moved by -0.00713 0.01320 0.00001
O1 -0.00271 0.00257 -0.00022
O2 -0.00024 0.00506 0.00442
O3 -0.00296 -0.00030 0.00454
O4 -0.00357 -0.00407 -0.00218
O5 -0.00099 0.00079 -0.00347
O6 -0.00134 0.00420 -0.00229
O7 -0.00272 -0.00132 -0.00137
O8 -0.00007 0.00122 -0.00023
O9 -0.00109 -0.00026 0.00505
O10 0.00164 0.00013 -0.00045
O11 -0.00601 0.01153 -0.00226
O12 0.00118 -0.00181 -0.00262
O13 -0.00155 0.00102 0.00152
O14 0.00543 -0.00972 0.00236
O15 0.00100 0.01171 -0.00032
O16 0.00141 0.00095 0.00435
O17 0.00195 0.00134 0.00147
O18 0.00018 -0.00151 -0.00003
O19 -0.00053 0.00119 0.00145
O20 0.00411 -0.00596 0.00197
O21 0.00156 -0.00007 -0.00221
O22 0.00233 0.00170 0.00065
O23 -0.00236 0.00841 -0.00968
O24 0.00122 -0.00097 0.00022
O25 0.00276 -0.00431 0.00114
O26 0.00122 -0.00020 0.00146
O27 0.00116 -0.00141 0.00101
O28 0.00055 0.00063 0.00038
O29 0.00137 0.00364 -0.00131
O30 0.00433 0.00139 -0.00114
O31 0.00062 -0.00470 0.00316
O32 -0.00370 -0.00063 0.00118
O33 -0.00249 0.00174 -0.00071
O34 -0.00114 -0.00159 -0.00071
O35 -0.00147 0.00067 -0.00163
O36 -0.00164 0.00326 -0.00193
K1 0.02575 -0.06846 -0.00238
K2 -0.00291 -0.00135 -0.00043
K3 -0.00167 0.00142 0.00128
K4 0.00085 -0.00178 -0.00215
Rb1 0.00231 0.00526 0.00220
Rb2 -0.00057 0.00223 -0.00082
Rb3 0.00139 -0.00169 0.00057
Rb4 -0.00439 0.00267 0.00211
Ta1 -0.00787 0.01968 -0.01165
Ta2 -0.01405 0.02718 0.01700
Ta3 0.00275 -0.00640 -0.00798
Ta4 -0.01232 -0.01295 -0.00122
Ta5 0.00742 0.01589 -0.00737
Ta6 -0.00454 -0.00393 -0.00061
Ta7 -0.00537 0.00321 0.00088
Ta8 0.00241 -0.00725 0.00762
Ta9 0.00032 -0.00025 -0.00140
Ta10 0.00548 -0.00098 -0.00265
Ta11 0.00597 0.00339 0.00118
Ta12 0.00195 0.00137 0.00337
Au1 -0.00044 -0.00107 0.00108
Au2 0.00016 -0.00035 -0.00027
Au3 0.00081 0.00036 0.00020
Au4 -0.00092 -0.00054 -0.00012

K1 moved by 0.00713 -0.01320 -0.00001
O1 0.00127 -0.00135 -0.00008
O2 0.00572 -0.02295 0.01021
O3 0.00118 0.00043 -0.00182
O4 0.00124 0.00383 0.00076
O5 0.00289 -0.00327 0.00203
O6 0.00320 -0.00502 -0.00265
O7 0.00285 0.00018 -0.00029
O8 0.00063 0.00022 -0.00069
O9 -0.00319 -0.00205 -0.00276
O10 -0.00414 -0.00190 -0.00050
O11 -0.00388 0.00357 -0.00185
O12 0.00184 0.00125 0.00180
O13 -0.00148 -0.00047 -0.00073
O14 0.00442 -0.00534 0.00175
O15 0.00319 -0.00830 -0.00189
O16 0.00091 0.00110 -0.00328
O17 -0.00209 -0.00020 0.00020
O18 -0.00075 0.00008 0.00095
O19 -0.00141 0.00138 0.00002
O20 -0.00598 0.00682 0.00291
O21 0.00026 -0.00006 -0.00057
O22 0.00004 -0.00143 0.00077
O23 -0.00287 0.00805 -0.00422
O24 0.00026 -0.00021 0.00009
O25 -0.00036 -0.00014 0.00335
O26 0.00091 -0.00032 0.00115
O27 0.00096 -0.00161 0.00059
O28 -0.00034 0.00031 -0.00018
O29 0.00205 0.00345 -0.00069
O30 -0.00089 0.00045 0.00021
O31 -0.00407 -0.00238 -0.00119
O32 0.00026 -0.00118 -0.00024
O33 0.00039 0.00130 -0.00088
O34 0.00093 0.00064 0.00050
O35 -0.00066 -0.00015 -0.00098
O36 -0.00075 0.00119 -0.00258
K1 -0.02174 0.07443 0.00112
K2 -0.00082 -0.00493 0.00049
K3 -0.00186 0.00094 0.00092
K4 0.00267 -0.00057 -0.00004
Rb1 -0.00464 -0.00576 -0.00369
Rb2 -0.00252 0.00119 -0.00014
Rb3 0.00170 -0.00172 0.00039
Rb4 0.00675 -0.00223 -0.00069
Ta1 0.00316 -0.00924 0.00411
Ta2 0.01059 -0.02587 -0.01922
Ta3 0.00054 0.00546 0.01061
Ta4 0.01652 -0.00238 0.00371
Ta5 -0.01160 -0.00063 0.00478
Ta6 -0.00239 -0.00039 0.00047
Ta7 -0.00119 -0.00182 0.00064
Ta8 0.00225 -0.00326 0.00008
Ta9 0.00132 0.00058 0.00029
Ta10 0.00108 -0.00042 0.00118
Ta11 0.00083 0.00085 -0.00104
Ta12 -0.00357 -0.00172 -0.00227
Au1 0.00013 0.00203 -0.00078
Au2 0.00017 -0.00061 -0.00006
Au3 0.00082 0.00041 -0.00007
Au4 -0.00071 -0.00024 -0.00001

K1 moved by -0.00008 -0.00353 0.01458
O1 -0.00029 0.00031 0.00311
O2 0.00477 -0.01835 0.01107
O3 0.00080 0.00052 -0.00166
O4 0.00128 0.00314 0.00113
O5 0.00093 -0.00393 0.00082
O6 0.00268 0.00043 0.00007
O7 0.00155 -0.00019 0.00150
O8 0.00122 0.00194 -0.00284
O9 -0.00678 -0.00070 0.00133
O10 -0.00031 -0.00070 0.00287
O11 -0.00378 0.00617 0.00084
O12 0.00187 -0.00147 -0.00047
O13 -0.00258 -0.00009 -0.00302
O14 0.00451 -0.00618 0.00230
O15 -0.00101 -0.00131 0.00473
O16 0.00136 0.00533 -0.00263
O17 0.00054 0.00003 0.00191
O18 0.00015 -0.00150 -0.00060
O19 -0.00228 0.00307 -0.00224
O20 -0.00235 0.00118 0.00357
O21 0.00322 -0.00020 -0.00533
O22 0.00334 0.00075 -0.00079
O23 -0.00180 0.00708 -0.00774
O24 0.00128 -0.00001 0.00198
O25 0.00090 -0.00204 0.00217
O26 0.00096 0.00064 0.00005
O27 0.00258 -0.00143 -0.00167
O28 -0.00037 -0.00016 -0.00088
O29 -0.00002 0.00367 -0.00423
O30 0.00085 0.00080 0.00123
O31 -0.00318 -0.00281 -0.00071
O32 -0.00095 -0.00033 -0.00005
O33 -0.00354 -0.00027 0.00082
O34 -0.00128 -0.00210 -0.00140
O35 -0.00158 0.00055 -0.00242
O36 -0.00077 0.00261 -0.00564
K1 0.00042 0.01971 -0.03209
K2 -0.00141 -0.00388 -0.00017
K3 -0.00167 0.00126 0.00176
K4 0.00323 -0.00118 -0.00021
Rb1 -0.00057 0.00208 -0.00255
Rb2 -0.00250 0.00075 -0.00064
Rb3 0.00161 -0.00150 0.00105
Rb4 0.00139 0.00078 -0.00123
Ta1 -0.00034 -0.00351 0.00102
Ta2 -0.00326 0.00919 -0.00848
Ta3 0.01021 -0.00537 0.02209
Ta4 0.00561 -0.00614 -0.00681
Ta5 -0.00613 -0.00233 -0.00398
Ta6 -0.00882 -0.00405 0.00222
Ta7 -0.00380 0.00075 0.00442
Ta8 -0.00168 -0.00152 0.01436
Ta9 0.00046 -0.00001 0.00437
Ta10 0.00412 -0.00167 0.00523
Ta11 0.00177 0.00033 -0.00825
Ta12 0.00249 0.00466 0.00496
Au1 -0.00221 -0.00074 0.00444
Au2 -0.00026 -0.00104 0.00049
Au3 0.00055 0.00033 0.00019
Au4 -0.00111 -0.00134 0.00059

K1 moved by 0.00008 0.00353 -0.01458
O1 -0.00102 0.00096 -0.00346
O2 0.00061 0.00124 0.00299
O3 -0.00262 -0.00039 0.00444
O4 -0.00364 -0.00341 -0.00256
O5 0.00098 0.00150 -0.00197
O6 -0.00090 -0.00142 -0.00565
O7 -0.00140 -0.00096 -0.00318
O8 -0.00065 -0.00049 0.00191
O9 0.00260 -0.00163 0.00086
O10 -0.00203 -0.00128 -0.00389
O11 -0.00612 0.00891 -0.00495
O12 0.00117 0.00092 -0.00030
O13 -0.00044 0.00065 0.00383
O14 0.00535 -0.00891 0.00180
O15 0.00525 0.00368 -0.00702
O16 0.00095 -0.00340 0.00367
O17 -0.00070 0.00114 -0.00027
O18 -0.00072 0.00005 0.00153
O19 0.00036 -0.00051 0.00373
O20 0.00047 -0.00033 0.00132
O21 -0.00143 0.00008 0.00258
O22 -0.00102 -0.00048 0.00223
O23 -0.00343 0.00942 -0.00622
O24 0.00018 -0.00118 -0.00169
O25 0.00149 -0.00241 0.00235
O26 0.00118 -0.00116 0.00256
O27 -0.00046 -0.00160 0.00326
O28 0.00060 0.00112 0.00109
O29 0.00344 0.00342 0.00223
O30 0.00258 0.00105 -0.00215
O31 -0.00024 -0.00427 0.00272
O32 -0.00248 -0.00151 0.00097
O33 0.00141 0.00329 -0.00239
O34 0.00107 0.00116 0.00120
O35 -0.00055 -0.00005 -0.00018
O36 -0.00161 0.00185 0.00115
K1 0.00328 -0.01290 0.03252
K2 -0.00232 -0.00240 0.00026
K3 -0.00186 0.00111 0.00044
K4 0.00031 -0.00119 -0.00199
Rb1 -0.00169 -0.00251 0.00115
Rb2 -0.00059 0.00266 -0.00033
Rb3 0.00147 -0.00191 -0.00009
Rb4 0.00085 -0.00030 0.00268
Ta1 -0.00436 0.01405 -0.00873
Ta2 0.00005 -0.00846 0.00570
Ta3 -0.00717 0.00458 -0.01983
Ta4 -0.00124 -0.00914 0.00944
Ta5 0.00190 0.01767 0.00156
Ta6 0.00198 -0.00024 -0.00232
Ta7 -0.00278 0.00065 -0.00295
Ta8 0.00641 -0.00909 -0.00675
Ta9 0.00115 0.00033 -0.00548
Ta10 0.00246 0.00024 -0.00673
Ta11 0.00506 0.00394 0.00840
Ta12 -0.00412 -0.00497 -0.00388
Au1 0.00184 0.00171 -0.00398
Au2 0.00058 0.00009 -0.00082
Au3 0.00108 0.00046 -0.00006
Au4 -0.00052 0.00056 -0.00072

K3 moved by 0.01500 0.00005 -0.00002
O1 -0.00016 -0.00010 -0.00030
O2 0.00265 -0.00841 0.00707
O3 -0.00080 -0.00018 0.00163
O4 -0.00054 0.00009 -0.00043
O5 -0.00087 -0.00148 -0.00167
O6 0.00145 -0.00116 -0.00263
O7 0.00072 -0.00071 -0.00007
O8 -0.00106 0.00147 0.00011
O9 -0.00226 -0.00093 0.00096
O10 -0.00151 -0.00105 -0.00018
O11 -0.00488 0.00779 -0.00204
O12 -0.00020 0.00075 -0.00066
O13 -0.00241 0.00188 0.00002
O14 0.00398 -0.00785 0.00315
O15 0.00108 0.00082 -0.00010
O16 -0.00066 -0.00032 -0.00004
O17 0.00028 0.00073 0.00092
O18 -0.00302 0.00032 0.00025
O19 -0.00410 0.00285 0.00025
O20 -0.00125 0.00053 0.00251
O21 -0.00033 -0.00051 -0.00041
O22 0.00051 -0.00168 0.00017
O23 -0.00416 0.00451 -0.00758
O24 0.00170 -0.00034 -0.00070
O25 -0.00021 -0.00318 0.00316
O26 0.00719 -0.00516 -0.00510
O27 0.00627 -0.00150 -0.00251
O28 0.00101 0.00269 0.00104
O29 0.00630 0.01006 -0.00003
O30 0.00227 0.00061 -0.00048
O31 -0.00162 -0.00410 0.00103
O32 0.00399 0.00034 -0.00613
O33 0.00043 0.00158 -0.00328
O34 0.00243 0.00476 -0.00071
O35 0.00894 0.00448 0.00763
O36 -0.00234 0.00065 -0.00146
K1 0.00192 0.00328 0.00009
K2 -0.00055 -0.00347 0.00147
K3 -0.04232 -0.00287 0.00828
K4 0.00045 -0.00080 -0.00071
Rb1 -0.00257 -0.00032 -0.00038
Rb2 -0.00156 0.00141 -0.00052
Rb3 0.00321 -0.00360 -0.00014
Rb4 0.00142 0.00027 0.00081
Ta1 -0.00284 0.00596 -0.00435
Ta2 0.00104 0.00035 -0.00239
Ta3 0.00436 -0.00061 0.00152
Ta4 0.00185 -0.00821 0.00137
Ta5 0.00094 0.00956 -0.00571
Ta6 -0.01008 0.00179 0.00209
Ta7 -0.00145 -0.00023 0.00006
Ta8 0.00352 0.00298 0.00328
Ta9 0.00761 -0.01549 -0.00160
Ta10 -0.00097 -0.00086 -0.00352
Ta11 0.00092 0.00259 0.00132
Ta12 0.00599 -0.00692 0.01063
Au1 0.00069 0.00059 0.00006
Au2 0.00150 0.00015 -0.00061
Au3 0.00483 0.00211 -0.00493
Au4 0.00327 0.00409 0.00046

K3 moved by -0.01500 -0.00005 0.00002
O1 -0.00129 0.00128 0.00001
O2 0.00258 -0.00808 0.00689
O3 -0.00099 0.00030 0.00112
O4 -0.00181 -0.00037 -0.00100
O5 0.00279 -0.00109 0.00019
O6 0.00042 0.00035 -0.00225
O7 -0.00058 -0.00045 -0.00159
O8 0.00164 -0.00001 -0.00103
O9 -0.00196 -0.00141 0.00132
O10 -0.00080 -0.00095 -0.00085
O11 -0.00497 0.00729 -0.00207
O12 0.00321 -0.00131 -0.00013
O13 -0.00061 -0.00131 0.00078
O14 0.00586 -0.00720 0.00094
O15 0.00314 0.00153 -0.00218
O16 0.00297 0.00234 0.00107
O17 -0.00042 0.00041 0.00075
O18 0.00246 -0.00179 0.00070
O19 0.00215 -0.00024 0.00123
O20 -0.00061 0.00031 0.00238
O21 0.00214 0.00039 -0.00236
O22 0.00184 0.00196 0.00126
O23 -0.00106 0.01195 -0.00638
O24 -0.00024 -0.00085 0.00102
O25 0.00260 -0.00127 0.00135
O26 -0.00481 0.00431 0.00738
O27 -0.00411 -0.00162 0.00409
O28 -0.00080 -0.00176 -0.00084
O29 -0.00293 -0.00282 -0.00199
O30 0.00116 0.00123 -0.00045
O31 -0.00180 -0.00300 0.00097
O32 -0.00749 -0.00232 0.00734
O33 -0.00255 0.00144 0.00168
O34 -0.00270 -0.00575 0.00049
O35 -0.01166 -0.00413 -0.01094
O36 -0.00003 0.00383 -0.00304
K1 0.00180 0.00300 -0.00018
K2 -0.00317 -0.00281 -0.00138
K3 0.03925 0.00602 -0.00493
K4 0.00308 -0.00156 -0.00147
Rb1 0.00030 -0.00015 -0.00109
Rb2 -0.00152 0.00200 -0.00044
Rb3 -0.00013 0.00022 0.00111
Rb4 0.00085 0.00019 0.00063
Ta1 -0.00189 0.00462 -0.00333
Ta2 -0.00428 0.00049 -0.00023
Ta3 -0.00111 -0.00028 0.00111
Ta4 0.00241 -0.00704 0.00115
Ta5 -0.00515 0.00565 0.00319
Ta6 0.00323 -0.00600 -0.00234
Ta7 -0.00512 0.00167 0.00143
Ta8 0.00113 -0.01352 0.00438
Ta9 -0.00601 0.01565 0.00044
Ta10 0.00756 -0.00064 0.00208
Ta11 0.00594 0.00172 -0.00116
Ta12 -0.00761 0.00664 -0.00964
Au1 -0.00102 0.00037 0.00025
Au2 -0.00117 -0.00111 0.00028
Au3 -0.00312 -0.00134 0.00492
Au4 -0.00499 -0.00496 -0.00065

K3 moved by -0.00713 0.01320 0.00001
O1 -0.00163 0.00098 0.00122
O2 0.00235 -0.00831 0.00676
O3 -0.00284 -0.00074 0.00408
O4 -0.00103 0.00059 -0.00018
O5 0.00208 -0.00074 -0.00020
O6 0.00130 -0.00300 -0.00300
O7 0.00013 0.00000 -0.00044
O8 0.00301 -0.00284 -0.00086
O9 -0.00145 -0.00164 0.00109
O10 -0.00074 -0.00072 -0.00041
O11 -0.00443 0.00671 -0.00211
O12 0.00254 -0.00054 0.00007
O13 0.00076 -0.00394 0.00021
O14 0.00500 -0.00602 0.00105
O15 0.00196 0.00109 -0.00074
O16 0.00100 0.00052 0.00056
O17 0.00057 -0.00080 0.00190
O18 0.00168 -0.00085 0.00080
O19 0.00265 -0.00015 0.00169
O20 -0.00120 0.00075 0.00257
O21 -0.00097 -0.00067 -0.00004
O22 -0.00204 -0.00382 -0.00014
O23 -0.00385 0.00882 -0.00776
O24 0.00040 -0.00066 0.00205
O25 0.00161 -0.00146 0.00199
O26 -0.00483 0.00820 0.00682
O27 -0.00099 -0.00109 0.00304
O28 -0.00135 -0.00380 -0.00181
O29 0.00593 0.01910 -0.00186
O30 0.00161 0.00116 -0.00045
O31 -0.00231 -0.00383 0.00085
O32 -0.00406 0.00308 0.00042
O33 -0.00210 0.00205 0.00138
O34 0.00236 -0.00386 0.00478
O35 -0.00381 0.00176 -0.00400
O36 -0.00173 0.00019 -0.00289
K1 0.00189 0.00334 0.00003
K2 -0.00261 -0.00365 -0.00079
K3 0.01309 -0.05344 -0.00170
K4 0.00272 -0.00100 0.00096
Rb1 -0.00065 -0.00053 0.00158
Rb2 -0.00172 0.00208 -0.00065
Rb3 -0.00066 0.00017 0.00136
Rb4 0.00121 0.00041 0.00086
Ta1 -0.00050 0.00454 -0.00508
Ta2 -0.00260 -0.00009 -0.00141
Ta3 -0.00059 0.00419 0.00084
Ta4 0.00085 -0.00682 0.00048
Ta5 -0.00041 0.00551 -0.00183
Ta6 0.00401 0.00524 -0.01270
Ta7 -0.00219 0.00340 0.00026
Ta8 0.01047 0.00153 0.00746
Ta9 -0.01640 0.02076 0.00565
Ta10 0.00392 0.01563 -0.00569
Ta11 0.00466 0.00105 -0.00251
Ta12 -0.00765 -0.00318 -0.00744
Au1 -0.00034 0.00043 0.00033
Au2 -0.00059 -0.00150 0.00030
Au3 -0.00125 -0.00263 0.00259
Au4 -0.00025 -0.00093 0.00067

K3 moved by 0.00713 -0.01320 -0.00001
O1 0.00019 0.00019 -0.00153
O2 0.00288 -0.00818 0.00720
O3 0.00102 0.00086 -0.00131
O4 -0.00132 -0.00087 -0.00125
O5 -0.00016 -0.00182 -0.00129
O6 0.00056 0.00216 -0.00189
O7 0.00003 -0.00116 -0.00121
O8 -0.00245 0.00428 -0.00004
O9 -0.00278 -0.00070 0.00120
O10 -0.00158 -0.00129 -0.00063
O11 -0.00543 0.00837 -0.00201
O12 0.00048 -0.00001 -0.00086
O13 -0.00379 0.00447 0.00059
O14 0.00485 -0.00904 0.00306
O15 0.00225 0.00126 -0.00154
O16 0.00129 0.00147 0.00047
O17 -0.00071 0.00195 -0.00024
O18 -0.00225 -0.00058 0.00013
O19 -0.00463 0.00272 -0.00021
O20 -0.00068 0.00010 0.00232
O21 0.00278 0.00055 -0.00272
O22 0.00441 0.00411 0.00156
O23 -0.00137 0.00769 -0.00619
O24 0.00106 -0.00053 -0.00176
O25 0.00078 -0.00299 0.00251
O26 0.00746 -0.00921 -0.00464
O27 0.00337 -0.00254 -0.00133
O28 0.00157 0.00478 0.00204
O29 -0.00210 -0.01113 -0.00023
O30 0.00183 0.00068 -0.00049
O31 -0.00111 -0.00327 0.00115
O32 0.00069 -0.00496 0.00047
O33 0.00000 0.00098 -0.00300
O34 -0.00255 0.00292 -0.00492
O35 0.00169 -0.00121 0.00137
O36 -0.00067 0.00427 -0.00161
K1 0.00184 0.00294 -0.00011
K2 -0.00112 -0.00262 0.00088
K3 -0.01823 0.05632 0.00443
K4 0.00080 -0.00135 -0.00316
Rb1 -0.00162 0.00005 -0.00302
Rb2 -0.00137 0.00133 -0.00031
Rb3 0.00372 -0.00357 -0.00039
Rb4 0.00106 0.00005 0.00057
Ta1 -0.00421 0.00603 -0.00261
Ta2 -0.00064 0.00093 -0.00119
Ta3 0.00388 -0.00501 0.00177
Ta4 0.00342 -0.00843 0.00207
Ta5 -0.00380 0.00972 -0.00075
Ta6 -0.01100 -0.00955 0.01267
Ta7 -0.00440 -0.00202 0.00121
Ta8 -0.00574 -0.01211 0.00021
Ta9 0.01839 -0.02082 -0.00694
Ta10 0.00274 -0.01687 0.00413
Ta11 0.00219 0.00327 0.00270
Ta12 0.00602 0.00271 0.00853
Au1 0.00002 0.00053 -0.00001
Au2 0.00092 0.00055 -0.00063
Au3 0.00285 0.00342 -0.00243
Au4 -0.00135 0.00019 -0.00080

K3 moved by -0.00008 -0.00353 0.01458
O1 -0.00048 0.00126 -0.00260
O2 0.00209 -0.00774 0.00528
O3 0.00035 0.00056 -0.00027
O4 -0.00209 -0.00110 -0.00245
O5 0.00011 -0.00082 -0.00233
O6 0.00078 -0.00080 -0.00104
O7 -0.00081 0.00049 -0.00420
O8 -0.00056 0.00114 0.00046
O9 -0.00252 -0.00093 0.00132
O10 -0.00206 -0.00192 -0.00225
O11 -0.00481 0.00727 -0.00291
O12 0.00056 0.00031 -0.00143
O13 -0.00150 0.00101 0.00266
O14 0.00643 -0.00809 0.00141
O15 0.00462 0.00216 -0.00481
O16 0.00387 0.00318 0.00190
O17 -0.00175 0.00209 -0.00069
O18 -0.00153 0.00008 0.00096
O19 -0.00151 0.00101 0.00256
O20 -0.00076 0.00060 0.00119
O21 0.00032 0.00039 0.00070
O22 0.00347 0.00351 0.00223
O23 -0.00354 0.00538 -0.00528
O24 0.00083 0.00070 -0.00350
O25 0.00231 -0.00125 0.00084
O26 -0.00247 0.00126 0.01142
O27 -0.00365 -0.00087 0.00969
O28 0.00018 0.00101 0.00129
O29 0.00162 -0.00289 0.00247
O30 0.00212 0.00157 -0.00242
O31 -0.00216 -0.00375 0.00042
O32 -0.00726 -0.00643 0.01402
O33 0.00104 0.00197 -0.00614
O34 -0.00114 0.00514 -0.00142
O35 0.00675 0.00241 0.00795
O36 -0.00095 0.00245 -0.00028
K1 0.00187 0.00328 0.00064
K2 -0.00043 -0.00337 0.00087
K3 0.00626 0.01715 -0.05372
K4 0.00205 0.00117 0.00208
Rb1 -0.00079 0.00240 0.00323
Rb2 -0.00159 0.00163 0.00066
Rb3 0.00116 -0.00130 -0.00080
Rb4 0.00101 0.00025 0.00133
Ta1 -0.00205 0.00497 -0.00005
Ta2 -0.00243 0.00027 0.00407
Ta3 0.00057 -0.00197 -0.00246
Ta4 0.00370 -0.00727 0.00422
Ta5 -0.01051 0.00557 0.00759
Ta6 -0.00226 -0.01913 0.00799
Ta7 -0.00293 -0.00076 -0.00060
Ta8 -0.00112 -0.00603 -0.00358
Ta9 0.00349 0.00251 -0.01384
Ta10 0.00063 -0.00949 -0.00299
Ta11 0.00253 0.00068 0.00881
Ta12 0.00800 -0.00344 0.00990
Au1 -0.00035 0.00069 0.00019
Au2 0.00039 0.00023 -0.00079
Au3 -0.00354 -0.00029 0.00405
Au4 0.00044 0.00188 -0.00151

K3 moved by 0.00008 0.00353 -0.01458
O1 -0.00097 -0.00008 0.00231
O2 0.00314 -0.00875 0.00866
O3 -0.00214 -0.00045 0.00301
O4 -0.00028 0.00081 0.00101
O5 0.00181 -0.00174 0.00083
O6 0.00108 -0.00004 -0.00382
O7 0.00097 -0.00164 0.00252
O8 0.00113 0.00032 -0.00138
O9 -0.00172 -0.00142 0.00099
O10 -0.00027 -0.00009 0.00121
O11 -0.00504 0.00781 -0.00121
O12 0.00246 -0.00087 0.00062
O13 -0.00152 -0.00044 -0.00186
O14 0.00344 -0.00699 0.00269
O15 -0.00038 0.00019 0.00250
O16 -0.00152 -0.00114 -0.00085
O17 0.00159 -0.00092 0.00236
O18 0.00097 -0.00152 -0.00005
O19 -0.00041 0.00155 -0.00106
O20 -0.00111 0.00025 0.00369
O21 0.00150 -0.00051 -0.00348
O22 -0.00108 -0.00318 -0.00078
O23 -0.00168 0.01110 -0.00864
O24 0.00062 -0.00185 0.00378
O25 0.00007 -0.00319 0.00366
O26 0.00486 -0.00203 -0.00895
O27 0.00572 -0.00228 -0.00794
O28 0.00004 -0.00007 -0.00108
O29 0.00180 0.01007 -0.00443
O30 0.00130 0.00029 0.00149
O31 -0.00127 -0.00333 0.00156
O32 0.00317 0.00397 -0.01196
O33 -0.00312 0.00105 0.00453
O34 0.00094 -0.00615 0.00118
O35 -0.00940 -0.00199 -0.01092
O36 -0.00144 0.00202 -0.00421
K1 0.00186 0.00300 -0.00072
K2 -0.00328 -0.00291 -0.00079
K3 -0.00883 -0.01353 0.05507
K4 0.00148 -0.00358 -0.00429
Rb1 -0.00148 -0.00281 -0.00463
Rb2 -0.00149 0.00178 -0.00161
Rb3 0.00194 -0.00211 0.00174
Rb4 0.00126 0.00021 0.00011
Ta1 -0.00266 0.00562 -0.00759
Ta2 -0.00081 0.00057 -0.00664
Ta3 0.00266 0.00111 0.00501
Ta4 0.00060 -0.00798 -0.00169
Ta5 0.00615 0.00961 -0.01005
Ta6 -0.00463 0.01450 -0.00808
Ta7 -0.00364 0.00216 0.00212
Ta8 0.00576 -0.00462 0.01119
Ta9 -0.00189 -0.00207 0.01267
Ta10 0.00598 0.00809 0.00161
Ta11 0.00433 0.00362 -0.00860
Ta12 -0.00979 0.00310 -0.00878
Au1 0.00003 0.00026 0.00014
Au2 -0.00007 -0.00119 0.00047
Au3 0.00530 0.00106 -0.00401
Au4 -0.00204 -0.00263 0.00139

Rb1 moved by 0.01500 0.00005 -0.00002
O1 -0.00043 -0.00166 -0.00015
O2 0.00548 -0.00526 0.00762
O3 0.00021 0.00017 0.00031
O4 0.00248 0.00351 0.00009
O5 0.00084 -0.00143 -0.00081
O6 0.00508 -0.00272 -0.00271
O7 0.00963 0.00600 -0.00685
O8 0.00079 0.00047 -0.00002
O9 0.00008 0.00017 -0.00126
O10 0.00041 0.00126 0.00088
O11 -0.00234 0.00991 -0.00455
O12 0.00077 -0.00023 0.00025
O13 -0.00080 0.00067 -0.00034
O14 -0.00051 -0.01156 0.00188
O15 -0.00038 0.00010 0.00121
O16 -0.00154 -0.00229 -0.00158
O17 -0.00179 0.00108 0.00011
O18 -0.00085 -0.00054 0.00035
O19 -0.00078 0.00144 0.00131
O20 -0.00358 0.00299 0.00064
O21 -0.00087 -0.00034 0.00078
O22 -0.00196 -0.00373 -0.00084
O23 0.00020 0.00541 -0.00488
O24 0.00238 0.00121 -0.00081
O25 0.00068 -0.00133 0.00217
O26 0.00117 -0.00010 0.00127
O27 0.00181 -0.00136 0.00004
O28 -0.00043 0.00024 -0.00013
O29 0.00390 0.00302 0.00127
O30 0.00079 0.00078 0.00019
O31 -0.00255 -0.00351 0.00029
O32 0.00104 -0.00439 -0.00092
O33 -0.00160 0.00123 0.00046
O34 0.00062 -0.00001 0.00036
O35 -0.00112 -0.00001 -0.00118
O36 -0.00052 0.00098 -0.00172
K1 0.00053 0.00639 0.00133
K2 0.00266 -0.00707 -0.00061
K3 -0.00320 0.00096 0.00141
K4 0.00204 -0.00095 -0.00117
Rb1 -0.03960 -0.02522 0.01501
Rb2 -0.00091 0.00172 -0.00500
Rb3 0.00362 -0.00246 0.00247
Rb4 0.00563 0.00138 0.00115
Ta1 -0.00126 0.00012 0.00333
Ta2 0.00049 -0.00278 -0.00243
Ta3 -0.00135 0.00385 0.00202
Ta4 0.00545 -0.01717 0.00208
Ta5 0.01033 0.02657 -0.00055
Ta6 -0.00401 0.00154 0.00156
Ta7 -0.00108 0.00020 -0.00008
Ta8 0.00571 0.00700 -0.00819
Ta9 0.00049 -0.00047 -0.00032
Ta10 0.00063 0.00031 -0.00123
Ta11 -0.00252 0.00573 -0.00292
Ta12 -0.00022 -0.00007 -0.00043
Au1 -0.00021 0.00057 0.00013
Au2 0.00034 -0.00050 -0.00025
Au3 0.00072 0.00022 0.00005
Au4 -0.00061 -0.00006 -0.00011

Rb1 moved by -0.01500 -0.00005 0.00002
O1 -0.00103 0.00284 -0.00017
O2 -0.00016 -0.01118 0.00654
O3 -0.00202 -0.00004 0.00246
O4 -0.00484 -0.00381 -0.00151
O5 0.00109 -0.00112 -0.00067
O6 -0.00319 0.00185 -0.00218
O7 -0.00967 -0.00758 0.00546
O8 -0.00023 0.00097 -0.00090
O9 -0.00432 -0.00252 0.00355
O10 -0.00272 -0.00327 -0.00191
O11 -0.00775 0.00540 0.00062
O12 0.00226 -0.00032 -0.00106
O13 -0.00223 -0.00011 0.00114
O14 0.01037 -0.00345 0.00225
O15 0.00461 0.00226 -0.00351
O16 0.00388 0.00433 0.00263
O17 0.00164 0.00004 0.00156
O18 0.00029 -0.00091 0.00058
O19 -0.00115 0.00113 0.00018
O20 0.00170 -0.00213 0.00420
O21 0.00268 0.00022 -0.00355
O22 0.00432 0.00400 0.00227
O23 -0.00504 0.01115 -0.00930
O24 -0.00092 -0.00244 0.00112
O25 0.00172 -0.00312 0.00233
O26 0.00096 -0.00042 0.00134
O27 0.00030 -0.00167 0.00157
O28 0.00064 0.00071 0.00034
O29 -0.00046 0.00409 -0.00327
O30 0.00264 0.00104 -0.00112
O31 -0.00086 -0.00359 0.00170
O32 -0.00454 0.00248 0.00186
O33 -0.00051 0.00179 -0.00205
O34 -0.00084 -0.00094 -0.00058
O35 -0.00102 0.00052 -0.00143
O36 -0.00187 0.00348 -0.00278
K1 0.00316 -0.00013 -0.00142
K2 -0.00634 0.00072 0.00067
K3 -0.00033 0.00142 0.00082
K4 0.00148 -0.00142 -0.00102
Rb1 0.03733 0.02507 -0.01680
Rb2 -0.00216 0.00169 0.00407
Rb3 -0.00054 -0.00094 -0.00154
Rb4 -0.00332 -0.00090 0.00031
Ta1 -0.00351 0.01047 -0.01097
Ta2 -0.00373 0.00359 -0.00013
Ta3 0.00461 -0.00477 0.00057
Ta4 -0.00119 0.00198 0.00045
Ta5 -0.01469 -0.01166 -0.00199
Ta6 -0.00285 -0.00577 -0.00174
Ta7 -0.00550 0.00121 0.00157
Ta8 -0.00104 -0.01747 0.01574
Ta9 0.00114 0.00080 -0.00080
Ta10 0.00595 -0.00173 -0.00025
Ta11 0.00942 -0.00135 0.00306
Ta12 -0.00140 -0.00027 0.00155
Au1 -0.00011 0.00039 0.00019
Au2 -0.00001 -0.00046 -0.00007
Au3 0.00091 0.00055 0.00009
Au4 -0.00101 -0.00071 -0.00003

Rb1 moved by -0.00713 0.01320 0.00001
O1 -0.00242 -0.00133 -0.00022
O2 0.00149 -0.00551 0.00652
O3 -0.00174 0.00024 0.00294
O4 -0.00044 -0.00110 0.00280
O5 0.00076 -0.00187 -0.00095
O6 0.00295 0.00990 -0.00571
O7 0.00260 0.00357 -0.00472
O8 0.00039 0.00043 -0.00041
O9 -0.00181 -0.00402 0.00216
O10 -0.00227 -0.00403 -0.00212
O11 -0.00587 0.00629 0.00143
O12 0.00161 -0.00024 -0.00033
O13 -0.00108 -0.00074 0.00221
O14 0.00488 -0.00409 0.00160
O15 0.00122 0.00002 -0.00050
O16 -0.00124 -0.00202 -0.00080
O17 0.00324 -0.00246 0.00233
O18 -0.00036 -0.00069 0.00081
O19 -0.00001 -0.00002 0.00136
O20 0.00083 -0.00070 0.00429
O21 0.00051 -0.00018 -0.00068
O22 -0.00060 -0.00188 0.00016
O23 -0.00569 0.01209 -0.00738
O24 0.00071 -0.00806 0.00118
O25 0.00139 -0.00235 0.00263
O26 0.00132 -0.00067 0.00132
O27 0.00216 -0.00284 -0.00074
O28 0.00035 0.00034 0.00015
O29 0.00105 0.00400 0.00000
O30 0.00480 -0.00235 -0.00120
O31 -0.00112 -0.00354 0.00167
O32 -0.00372 -0.00296 0.00054
O33 -0.00260 0.00093 0.00122
O34 0.00008 0.00000 0.00027
O35 -0.00133 0.00009 -0.00134
O36 -0.00201 0.00205 -0.00111
K1 0.00507 0.00851 0.00310
K2 -0.00695 -0.00046 0.00101
K3 -0.00115 0.00097 0.00325
K4 0.00166 -0.00110 -0.00100
Rb1 -0.00472 -0.03774 0.00457
Rb2 -0.00180 0.00003 0.00126
Rb3 -0.00004 -0.00191 -0.00077
Rb4 0.00001 -0.00074 0.00068
Ta1 -0.00473 0.00204 -0.00943
Ta2 -0.00175 0.00396 -0.00176
Ta3 0.00197 0.00864 -0.00374
Ta4 -0.00867 0.00660 0.00175
Ta5 0.00922 0.00879 0.00005
Ta6 -0.00260 0.00835 0.00264
Ta7 -0.00368 0.00086 0.00001
Ta8 0.00965 -0.00830 0.00068
Ta9 -0.00124 0.00185 -0.00011
Ta10 0.00403 -0.00092 -0.00318
Ta11 0.00712 0.01426 -0.00790
Ta12 0.00034 -0.00055 -0.00048
Au1 -0.00010 0.00053 0.00022
Au2 0.00019 -0.00039 -0.00018
Au3 0.00081 0.00048 0.00001
Au4 -0.00065 -0.00007 -0.00007

Rb1 moved by 0.00713 -0.01320 -0.00001
O1 0.00098 0.00250 -0.00009
O2 0.00375 -0.01102 0.00746
O3 -0.00008 -0.00012 -0.00016
O4 -0.00194 0.00077 -0.00427
O5 0.00117 -0.00069 -0.00054
O6 -0.00087 -0.01025 0.00051
O7 -0.00251 -0.00477 0.00309
O8 0.00016 0.00102 -0.00050
O9 -0.00244 0.00164 0.00016
O10 -0.00007 0.00199 0.00106
O11 -0.00442 0.00915 -0.00522
O12 0.00142 -0.00033 -0.00048
O13 -0.00195 0.00130 -0.00138
O14 0.00494 -0.01099 0.00252
O15 0.00300 0.00232 -0.00178
O16 0.00354 0.00402 0.00183
O17 -0.00335 0.00361 -0.00065
O18 -0.00021 -0.00076 0.00011
O19 -0.00192 0.00258 0.00014
O20 -0.00270 0.00152 0.00057
O21 0.00131 0.00006 -0.00209
O22 0.00299 0.00220 0.00129
O23 0.00054 0.00446 -0.00666
O24 0.00077 0.00685 -0.00087
O25 0.00100 -0.00210 0.00187
O26 0.00082 0.00014 0.00129
O27 -0.00005 -0.00018 0.00237
O28 -0.00012 0.00062 0.00006
O29 0.00237 0.00312 -0.00201
O30 -0.00134 0.00419 0.00025
O31 -0.00229 -0.00356 0.00032
O32 0.00027 0.00101 0.00038
O33 0.00050 0.00210 -0.00284
O34 -0.00030 -0.00096 -0.00049
O35 -0.00080 0.00043 -0.00127
O36 -0.00039 0.00241 -0.00339
K1 -0.00127 -0.00218 -0.00313
K2 0.00331 -0.00584 -0.00095
K3 -0.00238 0.00142 -0.00104
K4 0.00186 -0.00127 -0.00120
Rb1 0.00268 0.03656 -0.00607
Rb2 -0.00127 0.00337 -0.00224
Rb3 0.00312 -0.00152 0.00171
Rb4 0.00224 0.00119 0.00076
Ta1 -0.00001 0.00865 0.00173
Ta2 -0.00147 -0.00309 -0.00081
Ta3 0.00136 -0.00945 0.00625
Ta4 0.01286 -0.02176 0.00083
Ta5 -0.01344 0.00656 -0.00256
Ta6 -0.00436 -0.01270 -0.00288
Ta7 -0.00291 0.00054 0.00149
Ta8 -0.00496 -0.00240 0.00705
Ta9 0.00288 -0.00153 -0.00105
Ta10 0.00257 -0.00050 0.00167
Ta11 -0.00036 -0.01000 0.00822
Ta12 -0.00197 0.00023 0.00161
Au1 -0.00022 0.00042 0.00010
Au2 0.00014 -0.00057 -0.00014
Au3 0.00082 0.00030 0.00012
Au4 -0.00097 -0.00071 -0.00006

Rb1 moved by -0.00008 -0.00353 0.01458
O1 -0.00010 0.00233 0.00295
O2 0.00411 -0.00526 0.01153
O3 0.00200 0.00020 -0.00462
O4 -0.00137 0.00459 -0.00384
O5 0.00070 -0.00089 -0.00167
O6 -0.00322 -0.00520 0.00097
O7 -0.00797 -0.01053 0.00985
O8 0.00022 0.00157 -0.00234
O9 -0.00487 -0.00052 0.00441
O10 -0.00147 -0.00082 -0.00042
O11 -0.00594 0.00673 0.00166
O12 0.00171 0.00006 -0.00200
O13 -0.00218 0.00174 -0.00171
O14 0.00571 -0.00883 0.00439
O15 0.00231 0.00145 -0.00037
O16 0.00337 0.00434 0.00271
O17 0.00084 0.00110 0.00316
O18 -0.00005 -0.00058 -0.00072
O19 -0.00150 0.00226 -0.00041
O20 -0.00341 0.00199 0.00193
O21 0.00378 0.00039 -0.00557
O22 0.00469 0.00413 0.00235
O23 -0.00123 0.00899 -0.00659
O24 0.00048 0.00191 0.00383
O25 0.00059 -0.00153 0.00070
O26 0.00122 0.00005 0.00033
O27 0.00086 -0.00207 0.00131
O28 -0.00047 -0.00002 -0.00094
O29 0.00106 0.00746 -0.00784
O30 0.00068 0.00270 -0.00001
O31 -0.00392 -0.00307 -0.00187
O32 -0.00273 -0.00163 0.00443
O33 0.00103 0.00202 -0.00362
O34 -0.00122 -0.00126 -0.00201
O35 -0.00165 0.00099 -0.00265
O36 -0.00118 0.00387 -0.00392
K1 0.00225 0.00509 -0.00199
K2 -0.00217 -0.00237 -0.00186
K3 -0.00140 0.00397 0.00506
K4 0.00184 -0.00103 -0.00046
Rb1 0.02018 0.02713 -0.04201
Rb2 -0.00478 0.00205 0.00499
Rb3 0.00311 -0.00199 0.00095
Rb4 0.00125 0.00051 -0.00070
Ta1 0.00543 0.00256 0.00996
Ta2 -0.00038 -0.00135 0.00033
Ta3 0.00447 -0.01063 0.00312
Ta4 0.00332 -0.00626 -0.00376
Ta5 -0.00843 0.00363 -0.01182
Ta6 -0.00606 -0.00388 -0.00676
Ta7 -0.00363 -0.00009 0.00608
Ta8 -0.01021 -0.01692 0.01678
Ta9 0.00163 -0.00012 0.00187
Ta10 0.00419 -0.00461 0.00877
Ta11 0.00059 -0.01262 0.00181
Ta12 -0.00105 -0.00023 0.00496
Au1 -0.00043 0.00022 0.00045
Au2 -0.00013 -0.00071 0.00013
Au3 0.00060 -0.00012 0.00050
Au4 -0.00107 -0.00088 0.00018

Rb1 moved by 0.00008 0.00353 -0.01458
O1 -0.00135 -0.00115 -0.00325
O2 0.00141 -0.01113 0.00286
O3 -0.00381 -0.00009 0.00738
O4 -0.00100 -0.00478 0.00238
O5 0.00124 -0.00167 0.00020
O6 0.00527 0.00485 -0.00605
O7 0.00769 0.00881 -0.01127
O8 0.00035 -0.00014 0.00142
O9 0.00066 -0.00183 -0.00215
O10 -0.00084 -0.00116 -0.00060
O11 -0.00398 0.00842 -0.00575
O12 0.00133 -0.00061 0.00121
O13 -0.00084 -0.00121 0.00250
O14 0.00412 -0.00628 -0.00028
O15 0.00190 0.00090 -0.00189
O16 -0.00107 -0.00235 -0.00169
O17 -0.00099 0.00005 -0.00150
O18 -0.00051 -0.00087 0.00164
O19 -0.00043 0.00029 0.00188
O20 0.00152 -0.00114 0.00297
O21 -0.00198 -0.00051 0.00281
O22 -0.00236 -0.00388 -0.00093
O23 -0.00392 0.00756 -0.00746
O24 0.00096 -0.00312 -0.00349
O25 0.00180 -0.00292 0.00380
O26 0.00090 -0.00057 0.00228
O27 0.00127 -0.00095 0.00026
O28 0.00069 0.00097 0.00115
O29 0.00234 -0.00041 0.00591
O30 0.00274 -0.00085 -0.00091
O31 0.00050 -0.00402 0.00387
O32 -0.00073 -0.00029 -0.00351
O33 -0.00313 0.00101 0.00203
O34 0.00101 0.00032 0.00181
O35 -0.00048 -0.00047 0.00004
O36 -0.00122 0.00056 -0.00060
K1 0.00146 0.00115 0.00187
K2 -0.00158 -0.00389 0.00195
K3 -0.00213 -0.00165 -0.00290
K4 0.00169 -0.00133 -0.00174
Rb1 -0.02265 -0.02777 0.04017
Rb2 0.00162 0.00138 -0.00589
Rb3 -0.00003 -0.00142 0.00003
Rb4 0.00102 -0.00005 0.00213
Ta1 -0.01000 0.00804 -0.01752
Ta2 -0.00287 0.00217 -0.00297
Ta3 -0.00121 0.00986 -0.00048
Ta4 0.00098 -0.00904 0.00628
Ta5 0.00424 0.01171 0.00922
Ta6 -0.00081 -0.00036 0.00661
Ta7 -0.00294 0.00149 -0.00458
Ta8 0.01518 0.00652 -0.00921
Ta9 -0.00002 0.00046 -0.00296
Ta10 0.00236 0.00326 -0.01030
Ta11 0.00622 0.01676 -0.00168
Ta12 -0.00060 -0.00012 -0.00386
Au1 0.00011 0.00074 -0.00013
Au2 0.00045 -0.00025 -0.00046
Au3 0.00103 0.00090 -0.00036
Au4 -0.00055 0.00011 -0.00032

Rb2 moved by 0.01500 0.00005 -0.00002
O1 -0.00042 0.00073 0.00037
O2 -0.00282 -0.00723 0.00654
O3 -0.00084 0.00058 -0.00192
O4 -0.00229 0.00409 0.00109
O5 0.00061 -0.00355 -0.00042
O6 0.00080 -0.00090 -0.00219
O7 0.00220 -0.00375 -0.00343
O8 0.00248 0.00186 0.00293
O9 -0.00186 -0.00114 0.00078
O10 -0.00201 -0.00209 -0.00085
O11 -0.00399 0.00726 -0.00192
O12 0.00932 0.00483 -0.00250
O13 -0.00063 -0.00031 -0.00016
O14 0.00568 -0.00905 0.00063
O15 0.00167 -0.00024 -0.00204
O16 0.00092 0.00049 0.00002
O17 -0.00002 0.00111 0.00067
O18 -0.00040 -0.00205 0.00144
O19 -0.00062 0.00135 0.00070
O20 -0.00510 0.00095 0.00322
O21 -0.00067 -0.00043 0.00026
O22 0.00092 0.00010 0.00071
O23 -0.00315 0.00813 -0.00706
O24 0.00085 0.00015 0.00068
O25 -0.00069 -0.00246 0.00212
O26 0.00158 0.00028 0.00179
O27 0.00107 -0.00132 0.00111
O28 0.00016 0.00125 0.00313
O29 0.00090 0.00406 -0.00208
O30 0.00109 0.00372 -0.00132
O31 -0.00671 -0.00448 0.00016
O32 -0.00119 -0.00084 0.00028
O33 0.00063 0.00180 -0.00173
O34 0.00317 0.00117 0.00120
O35 -0.00123 -0.00050 -0.00067
O36 -0.00137 0.00178 -0.00285
K1 0.00241 0.00455 -0.00069
K2 -0.00150 -0.00313 0.00012
K3 -0.00178 0.00097 0.00100
K4 0.00343 -0.00276 -0.00187
Rb1 -0.00052 -0.00020 -0.00401
Rb2 -0.02340 -0.00714 -0.00185
Rb3 0.00144 -0.00168 0.00052
Rb4 0.00322 -0.00043 0.00217
Ta1 0.01603 0.00094 -0.00146
Ta2 0.00404 0.00606 -0.00075
Ta3 0.00145 0.00048 0.00183
Ta4 0.00098 -0.00905 0.00285
Ta5 -0.00524 0.00973 0.00051
Ta6 -0.00322 -0.00269 -0.00049
Ta7 0.00377 0.00375 -0.00499
Ta8 0.00416 -0.00498 0.00365
Ta9 -0.00263 -0.00131 -0.00226
Ta10 0.00074 -0.00302 0.01090
Ta11 0.00107 -0.00572 -0.00312
Ta12 -0.00426 0.00576 -0.00289
Au1 0.00130 0.00460 0.00208
Au2 0.00030 -0.00022 -0.00008
Au3 0.00072 0.00029 0.00020
Au4 -0.00058 -0.00016 -0.00004

Rb2 moved by -0.01500 -0.00005 0.00002
O1 -0.00103 0.00045 -0.00067
O2 0.00806 -0.00926 0.00742
O3 -0.00079 -0.00047 0.00471
O4 -0.00001 -0.00432 -0.00250
O5 0.00132 0.00100 -0.00107
O6 0.00108 0.00005 -0.00270
O7 -0.00211 0.00262 0.00183
O8 -0.00198 -0.00044 -0.00386
O9 -0.00235 -0.00120 0.00149
O10 -0.00029 0.00012 -0.00016
O11 -0.00589 0.00778 -0.00210
O12 -0.00669 -0.00585 0.00192
O13 -0.00240 0.00086 0.00095
O14 0.00416 -0.00603 0.00348
O15 0.00254 0.00260 -0.00023
O16 0.00140 0.00152 0.00101
O17 -0.00015 0.00004 0.00098
O18 -0.00017 0.00062 -0.00052
O19 -0.00131 0.00121 0.00078
O20 0.00324 -0.00006 0.00167
O21 0.00249 0.00031 -0.00304
O22 0.00143 0.00017 0.00071
O23 -0.00208 0.00835 -0.00689
O24 0.00060 -0.00132 -0.00037
O25 0.00308 -0.00197 0.00238
O26 0.00054 -0.00079 0.00082
O27 0.00103 -0.00170 0.00049
O28 0.00003 -0.00033 -0.00294
O29 0.00252 0.00304 0.00009
O30 0.00232 -0.00188 0.00040
O31 0.00331 -0.00259 0.00179
O32 -0.00224 -0.00101 0.00065
O33 -0.00274 0.00120 0.00014
O34 -0.00338 -0.00212 -0.00143
O35 -0.00090 0.00102 -0.00195
O36 -0.00102 0.00266 -0.00166
K1 0.00131 0.00174 0.00060
K2 -0.00222 -0.00316 -0.00004
K3 -0.00174 0.00139 0.00120
K4 0.00009 0.00041 -0.00032
Rb1 -0.00178 -0.00026 0.00256
Rb2 0.02050 0.01119 0.00034
Rb3 0.00165 -0.00173 0.00045
Rb4 -0.00095 0.00091 -0.00076
Ta1 -0.02051 0.00953 -0.00617
Ta2 -0.00731 -0.00534 -0.00185
Ta3 0.00178 -0.00132 0.00078
Ta4 0.00336 -0.00631 -0.00029
Ta5 0.00101 0.00555 -0.00301
Ta6 -0.00364 -0.00163 0.00032
Ta7 -0.01037 -0.00243 0.00659
Ta8 0.00055 -0.00559 0.00404
Ta9 0.00429 0.00165 0.00113
Ta10 0.00575 0.00162 -0.01233
Ta11 0.00572 0.01002 0.00326
Ta12 0.00266 -0.00609 0.00400
Au1 -0.00163 -0.00359 -0.00173
Au2 0.00002 -0.00074 -0.00025
Au3 0.00090 0.00048 -0.00007
Au4 -0.00105 -0.00062 -0.00009

Rb2 moved by -0.00713 0.01320 0.00001
O1 -0.00042 -0.00085 -0.00168
O2 0.00346 -0.00628 0.00625
O3 -0.00053 0.00120 0.00325
O4 0.00300 -0.00228 -0.00159
O5 -0.00077 -0.00318 -0.00095
O6 0.00066 -0.00001 -0.00231
O7 -0.00327 0.00849 0.00875
O8 -0.00010 0.00425 0.00194
O9 -0.00342 -0.00188 0.00289
O10 -0.00351 -0.00463 -0.00189
O11 -0.00308 0.01525 -0.01447
O12 0.00184 0.00190 -0.00100
O13 -0.00234 0.00132 0.00060
O14 0.00386 -0.00579 0.00171
O15 0.00003 0.00016 -0.00084
O16 -0.00012 -0.00031 -0.00064
O17 0.00186 -0.00076 0.00252
O18 -0.00156 -0.00085 0.00140
O19 -0.00132 0.00131 0.00025
O20 0.00065 0.00020 0.00205
O21 0.00102 -0.00003 -0.00120
O22 0.00140 0.00002 0.00064
O23 -0.00231 0.00824 -0.00677
O24 0.00219 -0.00265 -0.00116
O25 0.00114 -0.00258 0.00287
O26 0.00093 -0.00083 -0.00008
O27 0.00182 -0.00169 -0.00024
O28 0.00133 0.00232 -0.00078
O29 0.00249 0.00345 -0.00023
O30 0.00599 -0.00561 -0.00020
O31 0.00083 -0.00239 0.00139
O32 -0.00091 -0.00213 -0.00063
O33 -0.00154 -0.00319 0.00043
O34 -0.00001 0.00031 0.00184
O35 -0.00080 -0.00166 -0.00023
O36 -0.00122 0.00291 -0.00177
K1 0.00286 0.00367 -0.00030
K2 -0.00192 -0.00307 0.00021
K3 -0.00201 0.00152 0.00114
K4 -0.00073 0.00053 -0.00013
Rb1 -0.00142 -0.00190 0.00075
Rb2 0.00078 -0.04091 0.00273
Rb3 0.00162 -0.00196 0.00016
Rb4 -0.00052 -0.00001 -0.00038
Ta1 -0.01393 0.00243 -0.00489
Ta2 0.00268 0.00443 -0.00132
Ta3 0.00341 -0.00035 0.00076
Ta4 -0.00195 0.00470 -0.00446
Ta5 0.00205 0.00981 0.00523
Ta6 -0.00545 0.00058 0.00105
Ta7 -0.00370 -0.00240 -0.00052
Ta8 0.00171 -0.00565 0.00325
Ta9 0.00087 -0.00043 0.00408
Ta10 0.00248 -0.00640 -0.00989
Ta11 -0.00403 0.01967 0.00757
Ta12 0.00639 0.00915 -0.00668
Au1 0.00302 0.00399 0.00203
Au2 0.00034 -0.00009 -0.00013
Au3 0.00094 0.00125 -0.00030
Au4 -0.00075 -0.00027 -0.00007

Rb2 moved by 0.00713 -0.01320 -0.00001
O1 -0.00102 0.00203 0.00140
O2 0.00180 -0.01023 0.00770
O3 -0.00120 -0.00112 -0.00046
O4 -0.00542 0.00194 0.00014
O5 0.00270 0.00062 -0.00053
O6 0.00121 -0.00083 -0.00257
O7 0.00351 -0.01009 -0.01096
O8 0.00069 -0.00281 -0.00281
O9 -0.00081 -0.00046 -0.00059
O10 0.00116 0.00259 0.00086
O11 -0.00670 0.00016 0.00982
O12 0.00116 -0.00247 0.00021
O13 -0.00069 -0.00076 0.00021
O14 0.00600 -0.00931 0.00239
O15 0.00421 0.00218 -0.00145
O16 0.00245 0.00233 0.00168
O17 -0.00200 0.00191 -0.00084
O18 0.00100 -0.00061 -0.00048
O19 -0.00060 0.00125 0.00124
O20 -0.00254 0.00063 0.00283
O21 0.00077 -0.00009 -0.00155
O22 0.00097 0.00028 0.00080
O23 -0.00292 0.00825 -0.00717
O24 -0.00074 0.00147 0.00150
O25 0.00123 -0.00187 0.00162
O26 0.00119 0.00033 0.00267
O27 0.00027 -0.00133 0.00187
O28 -0.00113 -0.00136 0.00102
O29 0.00094 0.00363 -0.00174
O30 -0.00254 0.00740 -0.00070
O31 -0.00427 -0.00470 0.00058
O32 -0.00252 0.00029 0.00157
O33 -0.00052 0.00626 -0.00209
O34 -0.00020 -0.00135 -0.00200
O35 -0.00133 0.00218 -0.00239
O36 -0.00116 0.00154 -0.00272
K1 0.00087 0.00261 0.00022
K2 -0.00180 -0.00321 -0.00013
K3 -0.00151 0.00085 0.00106
K4 0.00423 -0.00290 -0.00205
Rb1 -0.00086 0.00146 -0.00218
Rb2 -0.00426 0.04464 -0.00258
Rb3 0.00147 -0.00146 0.00080
Rb4 0.00279 0.00046 0.00181
Ta1 0.00933 0.00824 -0.00275
Ta2 -0.00588 -0.00352 -0.00123
Ta3 -0.00017 -0.00049 0.00182
Ta4 0.00626 -0.01987 0.00686
Ta5 -0.00637 0.00544 -0.00779
Ta6 -0.00142 -0.00490 -0.00128
Ta7 -0.00280 0.00382 0.00198
Ta8 0.00300 -0.00493 0.00441
Ta9 0.00081 0.00069 -0.00523
Ta10 0.00404 0.00508 0.00835
Ta11 0.01096 -0.01556 -0.00757
Ta12 -0.00815 -0.00949 0.00792
Au1 -0.00329 -0.00303 -0.00167
Au2 -0.00001 -0.00087 -0.00019
Au3 0.00068 -0.00047 0.00044
Au4 -0.00088 -0.00051 -0.00006

Rb2 moved by -0.00008 -0.00353 0.01458
O1 -0.00038 -0.00046 -0.00092
O2 0.00515 -0.01042 0.01065
O3 -0.00574 0.00046 0.00459
O4 0.00072 0.00161 0.00254
O5 0.00241 -0.00115 0.00125
O6 0.00169 -0.00020 -0.00451
O7 -0.00141 0.00391 0.00813
O8 0.00320 0.00390 0.00993
O9 0.00055 -0.00016 -0.00294
O10 0.00226 0.00343 0.00273
O11 -0.00793 -0.00288 0.01755
O12 -0.00059 -0.00296 0.00385
O13 -0.00193 -0.00067 -0.00297
O14 0.00395 -0.01019 -0.00094
O15 -0.00033 0.00020 0.00171
O16 -0.00084 -0.00138 -0.00176
O17 -0.00247 0.00170 -0.00219
O18 0.00059 0.00009 -0.00038
O19 -0.00210 0.00136 -0.00152
O20 -0.00158 0.00044 0.00423
O21 0.00255 0.00016 -0.00394
O22 -0.00022 -0.00152 -0.00103
O23 -0.00270 0.00930 -0.00902
O24 -0.00014 -0.00006 -0.00036
O25 0.00187 -0.00175 0.00413
O26 0.00152 -0.00127 0.00068
O27 0.00379 -0.00193 -0.00389
O28 0.00307 0.00052 -0.00328
O29 -0.00097 0.00453 -0.00462
O30 -0.00088 0.00271 0.00128
O31 0.00002 -0.00372 0.00310
O32 -0.00082 -0.00187 -0.00140
O33 -0.00441 0.00326 0.00505
O34 -0.00007 0.00323 -0.00148
O35 -0.00131 0.00163 -0.00189
O36 -0.00176 0.00165 -0.00499
K1 0.00074 0.00202 -0.00024
K2 -0.00184 -0.00303 0.00059
K3 -0.00173 0.00091 0.00218
K4 0.00160 -0.00080 -0.00237
Rb1 -0.00550 -0.00023 0.00461
Rb2 -0.00071 0.01628 -0.07127
Rb3 0.00158 -0.00198 0.00251
Rb4 0.00324 0.00006 0.00122
Ta1 -0.00112 0.00562 -0.01438
Ta2 -0.00476 -0.00309 -0.01015
Ta3 0.00190 0.00077 0.00834
Ta4 0.00687 -0.02314 0.00592
Ta5 0.00099 0.01603 0.00456
Ta6 -0.00338 -0.00207 0.00567
Ta7 -0.01128 -0.00242 0.00284
Ta8 0.00353 -0.00444 0.00967
Ta9 -0.00127 0.00490 0.00999
Ta10 0.01619 -0.00290 0.02068
Ta11 0.00280 0.00594 -0.00763
Ta12 -0.00475 -0.01372 -0.00032
Au1 0.00194 0.00455 0.00010
Au2 -0.00001 -0.00090 0.00012
Au3 0.00101 0.00073 -0.00031
Au4 -0.00084 -0.00057 0.00032

Rb2 moved by 0.00008 0.00353 -0.01458
O1 -0.00107 0.00162 0.00059
O2 0.00011 -0.00606 0.00328
O3 0.00393 -0.00035 -0.00172
O4 -0.00305 -0.00192 -0.00399
O5 -0.00048 -0.00141 -0.00273
O6 0.00018 -0.00066 -0.00037
O7 0.00162 -0.00547 -0.01010
O8 -0.00247 -0.00213 -0.01018
O9 -0.00478 -0.00219 0.00523
O10 -0.00460 -0.00548 -0.00379
O11 -0.00189 0.01916 -0.02289
O12 0.00345 0.00225 -0.00459
O13 -0.00111 0.00121 0.00376
O14 0.00592 -0.00482 0.00507
O15 0.00455 0.00214 -0.00403
O16 0.00316 0.00339 0.00279
O17 0.00234 -0.00056 0.00386
O18 -0.00115 -0.00153 0.00132
O19 0.00016 0.00119 0.00302
O20 -0.00029 0.00039 0.00065
O21 -0.00076 -0.00028 0.00120
O22 0.00258 0.00180 0.00246
O23 -0.00254 0.00718 -0.00493
O24 0.00160 -0.00113 0.00064
O25 0.00051 -0.00270 0.00039
O26 0.00061 0.00074 0.00194
O27 -0.00168 -0.00110 0.00550
O28 -0.00281 0.00043 0.00348
O29 0.00438 0.00257 0.00262
O30 0.00433 -0.00089 -0.00224
O31 -0.00345 -0.00338 -0.00109
O32 -0.00260 0.00003 0.00232
O33 0.00230 -0.00026 -0.00662
O34 -0.00013 -0.00424 0.00145
O35 -0.00081 -0.00111 -0.00071
O36 -0.00064 0.00278 0.00049
K1 0.00300 0.00428 0.00016
K2 -0.00188 -0.00325 -0.00051
K3 -0.00179 0.00145 0.00001
K4 0.00194 -0.00158 0.00017
Rb1 0.00330 -0.00024 -0.00611
Rb2 -0.00279 -0.01375 0.07061
Rb3 0.00151 -0.00144 -0.00156
Rb4 -0.00098 0.00039 0.00023
Ta1 -0.00366 0.00496 0.00667
Ta2 0.00157 0.00400 0.00758
Ta3 0.00135 -0.00159 -0.00576
Ta4 -0.00267 0.00808 -0.00340
Ta5 -0.00522 -0.00088 -0.00705
Ta6 -0.00350 -0.00222 -0.00583
Ta7 0.00466 0.00378 -0.00142
Ta8 0.00120 -0.00612 -0.00200
Ta9 0.00292 -0.00452 -0.01107
Ta10 -0.00933 0.00145 -0.02184
Ta11 0.00402 -0.00152 0.00788
Ta12 0.00305 0.01328 0.00136
Au1 -0.00226 -0.00359 0.00020
Au2 0.00033 -0.00006 -0.00045
Au3 0.00061 0.00005 0.00044
Au4 -0.00079 -0.00021 -0.00045

Ta1 moved by 0.01500 0.00005 -0.00002
O1 -0.00777 -0.00488 -0.01266
O2 0.08484 -0.09865 0.07975
O3 0.03800 -0.01987 -0.01830
O4 0.04874 0.02672 0.01950
O5 -0.01140 0.01297 -0.01200
O6 0.00303 0.00092 -0.00324
O7 -0.01927 0.00056 -0.01426
O8 -0.01163 0.01266 0.00406
O9 -0.00202 0.00060 0.00379
O10 0.01662 0.02515 0.01265
O11 -0.00673 0.01150 -0.00253
O12 -0.02068 0.01345 -0.00719
O13 -0.01178 0.01000 0.00938
O14 -0.00036 -0.00459 0.00293
O15 -0.01978 0.00521 0.01837
O16 -0.00020 0.00227 0.00146
O17 0.00104 -0.00360 0.00080
O18 -0.01230 0.01631 -0.00370
O19 -0.00212 0.00493 -0.00013
O20 0.06705 0.00251 -0.06765
O21 0.02016 0.00270 -0.03133
O22 -0.00035 -0.00471 -0.00362
O23 0.00062 0.00725 -0.00693
O24 0.00379 -0.00868 -0.01559
O25 0.02204 0.01158 -0.00301
O26 0.00030 0.00373 -0.00182
O27 0.00308 -0.00192 -0.00445
O28 -0.02072 -0.01459 -0.01347
O29 0.01384 -0.00294 0.01357
O30 0.01082 -0.01503 -0.00170
O31 0.06963 0.06562 0.02880
O32 -0.00480 -0.00043 -0.00059
O33 -0.02210 -0.00426 0.01706
O34 -0.02252 -0.01858 -0.00470
O35 -0.00189 -0.00026 -0.00188
O36 0.00268 0.00921 0.00606
K1 0.00331 -0.00236 0.00070
K2 -0.00466 -0.00456 -0.00450
K3 -0.00225 0.00303 0.00186
K4 0.00293 0.00873 -0.00225
Rb1 0.00001 -0.00230 0.00669
Rb2 0.01664 -0.00163 0.00010
Rb3 0.00336 -0.00146 0.00175
Rb4 0.00450 0.01042 -0.00999
Ta1 -0.50233 0.06243 -0.06723
Ta2 0.06024 -0.10906 0.00509
Ta3 0.00305 -0.00836 -0.00285
Ta4 -0.01582 -0.01338 -0.00398
Ta5 0.02337 0.00909 -0.00357
Ta6 -0.00325 0.00513 0.01381
Ta7 0.05386 -0.05561 0.09032
Ta8 -0.02032 -0.00433 0.01205
Ta9 0.01927 0.00102 0.00732
Ta10 0.06196 0.00153 -0.08464
Ta11 0.06476 0.07731 0.04758
Ta12 0.03766 0.00037 -0.00168
Au1 -0.00170 -0.00523 0.00156
Au2 -0.00163 -0.00308 0.00076
Au3 -0.00817 -0.00845 0.00281
Au4 -0.00264 -0.00211 0.00085

Ta1 moved by -0.01500 -0.00005 0.00002
O1 0.00628 0.00604 0.01222
O2 -0.07867 0.08327 -0.06667
O3 -0.04301 0.02091 0.02656
O4 -0.05485 -0.03287 -0.02402
O5 0.01318 -0.01538 0.01044
O6 -0.00116 -0.00173 -0.00169
O7 0.01929 -0.00162 0.01257
O8 0.01211 -0.01116 -0.00501
O9 -0.00220 -0.00293 -0.00150
O10 -0.01886 -0.02702 -0.01358
O11 -0.00315 0.00356 -0.00155
O12 0.02364 -0.01389 0.00636
O13 0.00869 -0.00937 -0.00853
O14 0.01017 -0.01047 0.00120
O15 0.02389 -0.00279 -0.02054
O16 0.00251 -0.00024 -0.00042
O17 -0.00118 0.00473 0.00085
O18 0.01162 -0.01763 0.00458
O19 0.00018 -0.00234 0.00158
O20 -0.06450 -0.00407 0.06765
O21 -0.01825 -0.00283 0.02835
O22 0.00271 0.00497 0.00501
O23 -0.00582 0.00924 -0.00707
O24 -0.00228 0.00745 0.01578
O25 -0.01994 -0.01570 0.00742
O26 0.00179 -0.00424 0.00440
O27 -0.00094 -0.00111 0.00599
O28 0.02085 0.01547 0.01357
O29 -0.01033 0.00999 -0.01552
O30 -0.00731 0.01676 0.00078
O31 -0.06801 -0.06909 -0.02218
O32 0.00134 -0.00141 0.00152
O33 0.01984 0.00731 -0.01847
O34 0.02215 0.01749 0.00437
O35 -0.00024 0.00078 -0.00073
O36 -0.00504 -0.00472 -0.01054
K1 0.00046 0.00849 -0.00073
K2 0.00090 -0.00173 0.00455
K3 -0.00128 -0.00066 0.00036
K4 0.00056 -0.01101 0.00002
Rb1 -0.00223 0.00188 -0.00812
Rb2 -0.01988 0.00510 -0.00111
Rb3 -0.00026 -0.00195 -0.00077
Rb4 -0.00227 -0.00984 0.01131
Ta1 0.49345 -0.04827 0.05771
Ta2 -0.06274 0.10851 -0.00799
Ta3 0.00022 0.00744 0.00548
Ta4 0.01998 -0.00187 0.00647
Ta5 -0.02746 0.00612 0.00098
Ta6 -0.00364 -0.00940 -0.01385
Ta7 -0.05974 0.05665 -0.08759
Ta8 0.02490 -0.00624 -0.00425
Ta9 -0.01752 -0.00070 -0.00831
Ta10 -0.05530 -0.00290 0.08319
Ta11 -0.05771 -0.07296 -0.04731
Ta12 -0.03900 -0.00075 0.00277
Au1 0.00139 0.00614 -0.00124
Au2 0.00194 0.00209 -0.00108
Au3 0.00974 0.00916 -0.00267
Au4 0.00101 0.00131 -0.00099

Ta1 moved by -0.00713 0.01320 0.00001
O1 -0.00413 -0.00292 -0.00344
O2 -0.12552 0.32218 -0.21538
O3 -0.02090 0.03371 -0.00209
O4 0.02001 0.07577 0.00738
O5 0.01005 -0.01541 0.00793
O6 0.00157 -0.00418 -0.00050
O7 -0.00556 0.00526 -0.00689
O8 0.00798 -0.00586 -0.00426
O9 0.00167 -0.00289 -0.00514
O10 -0.00819 -0.02265 -0.01245
O11 0.00206 -0.00205 -0.00051
O12 0.01641 0.00133 0.00966
O13 0.00593 -0.00750 -0.00824
O14 0.00520 -0.00444 0.00039
O15 0.01858 -0.00245 -0.01746
O16 -0.00140 -0.00422 -0.00406
O17 -0.00183 -0.00189 -0.00177
O18 0.00387 0.00130 0.00396
O19 0.00027 -0.00146 0.00036
O20 -0.06653 0.03967 0.05951
O21 -0.00335 0.00252 0.00629
O22 -0.00317 -0.00408 -0.00106
O23 -0.00446 0.00914 -0.00507
O24 -0.00133 -0.00541 -0.00832
O25 0.01069 0.00048 0.01915
O26 0.00139 -0.00925 0.00545
O27 0.00231 -0.00228 -0.00113
O28 0.00579 0.00665 0.00140
O29 -0.00459 0.00885 -0.00909
O30 0.00235 -0.00711 -0.00232
O31 -0.03773 0.03209 -0.03069
O32 0.00049 -0.00064 -0.00217
O33 -0.00858 -0.00094 0.00756
O34 0.01570 0.01485 0.00570
O35 0.00018 -0.00326 0.00117
O36 -0.00201 -0.00243 -0.00872
K1 -0.00202 0.01849 -0.00530
K2 -0.00097 -0.00469 0.00505
K3 -0.00095 -0.00011 0.00035
K4 0.00845 0.00485 0.00145
Rb1 -0.00621 -0.00501 -0.00816
Rb2 -0.01402 -0.00166 -0.00167
Rb3 0.00096 -0.00203 0.00058
Rb4 0.01028 -0.00173 -0.00409
Ta1 0.28766 -0.57612 0.15536
Ta2 -0.08393 0.08116 0.00784
Ta3 -0.00181 0.01025 0.00888
Ta4 0.00297 0.01128 0.01518
Ta5 -0.00847 0.00744 0.01182
Ta6 0.00132 0.00286 0.00637
Ta7 -0.02834 -0.04591 -0.02914
Ta8 0.01387 -0.00226 0.00318
Ta9 -0.01037 0.01024 -0.00084
Ta10 -0.03675 -0.00829 0.05141
Ta11 0.03929 0.03268 0.02107
Ta12 -0.01303 -0.00146 -0.01470
Au1 -0.00076 0.00737 -0.00029
Au2 -0.00024 0.00091 -0.00056
Au3 0.00972 0.01939 -0.00913
Au4 0.00020 0.00186 0.00024

Ta1 moved by 0.00713 -0.01320 -0.00001
O1 0.00263 0.00411 0.00311
O2 0.12420 -0.31787 0.21034
O3 0.01685 -0.03317 0.00705
O4 -0.02419 -0.07605 -0.00957
O5 -0.00836 0.01290 -0.00956
O6 0.00027 0.00338 -0.00434
O7 0.00564 -0.00637 0.00520
O8 -0.00758 0.00758 0.00332
O9 -0.00593 0.00055 0.00753
O10 0.00593 0.02082 0.01156
O11 -0.01189 0.01713 -0.00357
O12 -0.01349 -0.00203 -0.01060
O13 -0.00909 0.00824 0.00917
O14 0.00464 -0.01064 0.00375
O15 -0.01454 0.00479 0.01534
O16 0.00374 0.00628 0.00515
O17 0.00172 0.00302 0.00349
O18 -0.00444 -0.00288 -0.00303
O19 -0.00219 0.00408 0.00112
O20 0.06809 -0.03949 -0.05833
O21 0.00513 -0.00273 -0.00901
O22 0.00558 0.00442 0.00252
O23 -0.00075 0.00730 -0.00885
O24 0.00282 0.00419 0.00859
O25 -0.00727 -0.00675 -0.01390
O26 0.00069 0.00887 -0.00293
O27 -0.00021 -0.00072 0.00276
O28 -0.00548 -0.00569 -0.00109
O29 0.00817 -0.00187 0.00729
O30 0.00118 0.00893 0.00142
O31 0.03393 -0.03897 0.03245
O32 -0.00396 -0.00120 0.00312
O33 0.00640 0.00392 -0.00912
O34 -0.01617 -0.01606 -0.00603
O35 -0.00232 0.00377 -0.00380
O36 -0.00035 0.00698 0.00432
K1 0.00575 -0.01219 0.00516
K2 -0.00278 -0.00158 -0.00503
K3 -0.00259 0.00250 0.00186
K4 -0.00489 -0.00725 -0.00363
Rb1 0.00395 0.00454 0.00669
Rb2 0.01086 0.00502 0.00075
Rb3 0.00214 -0.00137 0.00036
Rb4 -0.00803 0.00218 0.00556
Ta1 -0.28747 0.56818 -0.14130
Ta2 0.08252 -0.08154 -0.01086
Ta3 0.00510 -0.01123 -0.00642
Ta4 0.00115 -0.02661 -0.01284
Ta5 0.00434 0.00780 -0.01446
Ta6 -0.00820 -0.00718 -0.00660
Ta7 0.02161 0.04861 0.03046
Ta8 -0.00928 -0.00837 0.00432
Ta9 0.01204 -0.01021 -0.00026
Ta10 0.04396 0.00682 -0.05368
Ta11 -0.03243 -0.02825 -0.02084
Ta12 0.01173 0.00134 0.01601
Au1 0.00049 -0.00653 0.00057
Au2 0.00056 -0.00187 0.00023
Au3 -0.00809 -0.01892 0.00944
Au4 -0.00183 -0.00267 -0.00037

Ta1 moved by -0.00008 -0.00353 0.01458
O1 -0.00035 -0.00089 -0.00904
O2 0.09753 -0.27345 0.24304
O3 -0.04255 0.00710 0.08265
O4 0.00305 -0.01995 0.02689
O5 0.00695 -0.00682 0.01764
O6 0.00301 -0.00051 -0.01359
O7 -0.00411 -0.00231 -0.00251
O8 0.01077 -0.01326 -0.00216
O9 0.00476 -0.00129 -0.01081
O10 -0.00600 -0.01269 0.00066
O11 -0.00867 0.00957 -0.00265
O12 -0.00099 0.00514 0.01964
O13 0.00400 -0.00780 -0.01299
O14 0.00690 -0.00907 -0.00230
O15 0.00683 -0.00312 -0.00119
O16 -0.00433 -0.00627 -0.00820
O17 -0.00108 0.00313 -0.00632
O18 -0.00593 0.00638 0.00111
O19 -0.00335 0.00052 -0.00536
O20 -0.00086 -0.04436 0.07986
O21 0.00410 0.00000 -0.01959
O22 -0.00531 -0.00866 -0.00800
O23 -0.00487 0.01662 -0.02187
O24 -0.00270 -0.00549 -0.00616
O25 -0.01998 0.01414 0.02574
O26 0.00194 0.00245 -0.00139
O27 0.00980 -0.00269 -0.01399
O28 -0.00832 -0.00719 -0.00537
O29 -0.00929 0.01011 -0.02220
O30 0.00282 -0.00158 0.00212
O31 0.04491 0.01842 0.05947
O32 0.00006 -0.00255 -0.00555
O33 -0.01335 0.00228 0.01823
O34 0.02143 0.02033 0.00813
O35 -0.00058 -0.00080 0.00201
O36 -0.00191 -0.00424 -0.01759
K1 0.00475 -0.00781 0.00432
K2 -0.00379 0.00046 0.01056
K3 -0.00241 -0.00035 0.00458
K4 -0.00074 -0.00039 -0.00814
Rb1 0.00698 -0.00108 0.01342
Rb2 0.00165 0.00308 -0.01076
Rb3 0.00129 -0.00239 0.00595
Rb4 -0.01320 -0.01028 0.01391
Ta1 -0.07115 0.27069 -0.57091
Ta2 -0.02247 0.06380 -0.08991
Ta3 0.00182 0.00691 0.02764
Ta4 0.00299 -0.00618 0.01188
Ta5 -0.00240 0.01185 0.01398
Ta6 -0.00330 0.00213 0.02509
Ta7 0.05658 -0.01433 0.03646
Ta8 0.01025 -0.00254 0.04232
Ta9 -0.00195 0.00824 0.01535
Ta10 -0.07068 -0.00425 0.09042
Ta11 0.02836 0.02575 0.00024
Ta12 -0.00538 -0.01778 -0.02813
Au1 0.00319 0.00472 -0.00365
Au2 0.00008 -0.00197 0.00119
Au3 -0.00466 -0.01182 0.00530
Au4 -0.00012 0.00233 0.00051

Ta1 moved by 0.00008 0.00353 -0.01458
O1 -0.00116 0.00200 0.00853
O2 -0.09994 0.27658 -0.23978
O3 0.03464 -0.00555 -0.07371
O4 -0.00575 0.02003 -0.02859
O5 -0.00494 0.00418 -0.01898
O6 -0.00111 -0.00040 0.00868
O7 0.00410 0.00125 0.00067
O8 -0.01012 0.01462 0.00122
O9 -0.00891 -0.00106 0.01298
O10 0.00359 0.01051 -0.00175
O11 -0.00115 0.00544 -0.00148
O12 0.00401 -0.00567 -0.02026
O13 -0.00698 0.00829 0.01370
O14 0.00292 -0.00594 0.00637
O15 -0.00241 0.00537 -0.00126
O16 0.00658 0.00819 0.00913
O17 0.00090 -0.00202 0.00791
O18 0.00525 -0.00774 -0.00016
O19 0.00141 0.00204 0.00681
O20 0.00250 0.04388 -0.07808
O21 -0.00240 -0.00015 0.01680
O22 0.00758 0.00881 0.00934
O23 -0.00038 -0.00015 0.00796
O24 0.00418 0.00423 0.00622
O25 0.02260 -0.01897 -0.02062
O26 0.00018 -0.00294 0.00399
O27 -0.00761 -0.00034 0.01548
O28 0.00852 0.00813 0.00560
O29 0.01276 -0.00304 0.02010
O30 0.00069 0.00325 -0.00308
O31 -0.04671 -0.02444 -0.05726
O32 -0.00346 0.00072 0.00640
O33 0.01103 0.00072 -0.01956
O34 -0.02144 -0.02112 -0.00830
O35 -0.00153 0.00127 -0.00456
O36 -0.00046 0.00861 0.01296
K1 -0.00104 0.01415 -0.00438
K2 0.00011 -0.00681 -0.01049
K3 -0.00113 0.00270 -0.00236
K4 0.00425 -0.00197 0.00589
Rb1 -0.00940 0.00063 -0.01497
Rb2 -0.00472 0.00030 0.00975
Rb3 0.00181 -0.00102 -0.00496
Rb4 0.01573 0.01091 -0.01260
Ta1 0.07499 -0.28191 0.56963
Ta2 0.01881 -0.06222 0.08689
Ta3 0.00140 -0.00763 -0.02486
Ta4 0.00122 -0.00892 -0.00914
Ta5 -0.00186 0.00337 -0.01622
Ta6 -0.00355 -0.00633 -0.02499
Ta7 -0.06218 0.01584 -0.03491
Ta8 -0.00548 -0.00792 -0.03445
Ta9 0.00353 -0.00790 -0.01638
Ta10 0.07608 0.00297 -0.09074
Ta11 -0.02084 -0.02076 0.00048
Ta12 0.00377 0.01730 0.02885
Au1 -0.00344 -0.00377 0.00387
Au2 0.00024 0.00101 -0.00152
Au3 0.00626 0.01248 -0.00516
Au4 -0.00149 -0.00308 -0.00065

Ta2 moved by 0.01500 0.00005 -0.00002
O1 -0.01639 0.00544 0.00155
O2 -0.00429 0.00668 0.00076
O3 -0.01530 0.00211 0.01982
O4 -0.02617 -0.00960 -0.00697
O5 0.03149 -0.01412 0.00176
O6 0.00188 0.00084 -0.00237
O7 -0.02643 0.00273 -0.00548
O8 0.00198 0.00211 -0.00349
O9 0.01011 -0.00174 -0.02452
O10 0.11640 0.09735 0.04959
O11 -0.00234 -0.00931 -0.00347
O12 0.04077 0.01094 -0.02114
O13 -0.00012 -0.00039 0.00004
O14 0.00611 -0.02040 0.00984
O15 0.13789 -0.01073 -0.12764
O16 0.01256 0.01579 0.01984
O17 -0.01367 0.00357 -0.01351
O18 0.01336 -0.00131 -0.01286
O19 0.00159 0.00196 0.00063
O20 0.05944 -0.06630 0.04939
O21 0.00835 0.00447 -0.00381
O22 -0.00091 0.00112 0.00040
O23 -0.00274 0.00970 -0.00931
O24 -0.01368 0.00045 -0.00439
O25 0.02976 0.00116 0.00980
O26 0.00208 -0.00894 0.00587
O27 -0.00148 -0.00097 0.00128
O28 0.00603 -0.00013 -0.00251
O29 -0.00021 0.00472 -0.00091
O30 -0.02004 0.00619 0.00147
O31 0.01403 0.00213 0.01615
O32 -0.01814 0.00830 0.00898
O33 -0.02362 0.00366 0.00884
O34 -0.01347 -0.01270 -0.01002
O35 -0.00525 0.01083 -0.01118
O36 0.00001 0.00431 -0.00369
K1 -0.00226 -0.01299 -0.00565
K2 -0.00689 -0.00464 0.00854
K3 0.00089 0.00150 0.00037
K4 0.00450 -0.00224 -0.00242
Rb1 0.00096 0.00077 0.00080
Rb2 0.00414 0.00970 -0.00180
Rb3 0.00138 0.00024 0.00125
Rb4 -0.00181 -0.00098 0.00329
Ta1 0.05882 -0.05544 -0.03923
Ta2 -0.51205 -0.00379 0.01884
Ta3 -0.02015 -0.01110 0.00767
Ta4 0.05585 0.04475 0.06585
Ta5 0.06019 0.02399 -0.07779
Ta6 0.01518 -0.01525 0.00332
Ta7 -0.08113 -0.00583 0.01385
Ta8 0.00377 -0.00841 0.00333
Ta9 -0.00382 0.00933 -0.00110
Ta10 0.01842 0.00223 -0.00445
Ta11 0.06230 -0.00615 0.00215
Ta12 0.05715 -0.01652 0.06790
Au1 -0.01001 -0.01083 0.00759
Au2 -0.00305 -0.00291 -0.00033
Au3 0.01038 0.01789 -0.01173
Au4 -0.00236 -0.00329 0.00102

Ta2 moved by -0.01500 -0.00005 0.00002
O1 0.01494 -0.00424 -0.00178
O2 0.00951 -0.02317 0.01319
O3 0.01355 -0.00203 -0.01711
O4 0.02395 0.00919 0.00562
O5 -0.02903 0.01045 -0.00304
O6 0.00003 -0.00172 -0.00255
O7 0.02676 -0.00391 0.00401
O8 -0.00145 -0.00075 0.00259
O9 -0.01427 -0.00062 0.02660
O10 -0.12405 -0.10811 -0.05624
O11 -0.00748 0.02419 -0.00063
O12 -0.03627 -0.00997 0.02163
O13 -0.00293 0.00091 0.00068
O14 0.00376 0.00542 -0.00579
O15 -0.12743 0.01245 0.11442
O16 -0.01029 -0.01388 -0.01897
O17 0.01342 -0.00240 0.01505
O18 -0.01389 -0.00013 0.01367
O19 -0.00355 0.00063 0.00080
O20 -0.06221 0.07047 -0.04649
O21 -0.00653 -0.00459 0.00105
O22 0.00325 -0.00085 0.00101
O23 -0.00249 0.00679 -0.00467
O24 0.01511 -0.00158 0.00476
O25 -0.02846 -0.00528 -0.00365
O26 0.00001 0.00847 -0.00331
O27 0.00362 -0.00205 0.00027
O28 -0.00580 0.00110 0.00273
O29 0.00359 0.00236 -0.00114
O30 0.02328 -0.00421 -0.00227
O31 -0.01742 -0.00928 -0.01412
O32 0.01478 -0.01015 -0.00811
O33 0.02138 -0.00056 -0.01046
O34 0.01316 0.01167 0.00972
O35 0.00310 -0.01028 0.00850
O36 -0.00239 0.00012 -0.00090
K1 0.00589 0.01924 0.00552
K2 0.00321 -0.00165 -0.00846
K3 -0.00442 0.00086 0.00186
K4 -0.00097 -0.00015 0.00021
Rb1 -0.00324 -0.00121 -0.00224
Rb2 -0.00719 -0.00619 0.00080
Rb3 0.00171 -0.00364 -0.00025
Rb4 0.00410 0.00142 -0.00186
Ta1 -0.06368 0.06686 0.03149
Ta2 0.50757 0.00952 -0.00675
Ta3 0.02338 0.01035 -0.00484
Ta4 -0.05110 -0.05978 -0.06313
Ta5 -0.06495 -0.00892 0.07539
Ta6 -0.02202 0.01088 -0.00347
Ta7 0.07448 0.00729 -0.01233
Ta8 0.00096 -0.00213 0.00444
Ta9 0.00548 -0.00908 0.00010
Ta10 -0.01185 -0.00354 0.00310
Ta11 -0.05544 0.01027 -0.00236
Ta12 -0.05823 0.01593 -0.06571
Au1 0.00967 0.01193 -0.00730
Au2 0.00334 0.00193 0.00000
Au3 -0.00869 -0.01715 0.01185
Au4 0.00071 0.00249 -0.00114

Ta2 moved by -0.00713 0.01320 0.00001
O1 0.00776 0.00085 -0.00089
O2 0.01714 -0.03283 0.01531
O3 0.02311 -0.00007 -0.03104
O4 0.03782 0.03010 0.00909
O5 -0.01239 0.04906 0.00639
O6 0.00462 -0.00498 -0.00586
O7 0.01271 0.00098 0.00361
O8 -0.00213 -0.00693 0.00426
O9 -0.00050 -0.00099 -0.00903
O10 0.03662 0.08137 0.03046
O11 -0.00684 -0.00088 -0.00378
O12 -0.02318 0.02994 -0.01507
O13 -0.00209 -0.00205 -0.00290
O14 0.00005 0.00252 -0.00024
O15 -0.05329 0.03616 0.05266
O16 -0.00180 -0.00243 -0.00700
O17 -0.00684 -0.00136 -0.00311
O18 -0.00985 0.01848 0.00149
O19 -0.00359 0.00217 -0.00020
O20 -0.07285 0.16435 -0.09940
O21 0.00648 0.00033 -0.01564
O22 -0.00097 -0.00462 -0.00212
O23 -0.00122 0.00588 -0.00367
O24 0.00181 0.00404 0.00048
O25 -0.01820 0.02682 0.00674
O26 0.00029 0.00429 -0.00050
O27 0.00318 -0.00212 -0.00260
O28 -0.01144 -0.00903 -0.00732
O29 0.00309 0.00319 -0.00229
O30 -0.00778 0.00261 0.00216
O31 -0.00990 -0.00837 -0.02607
O32 0.00529 -0.00335 -0.00349
O33 0.01734 0.00860 -0.00802
O34 0.00727 0.01547 0.00541
O35 0.00431 0.00387 0.00198
O36 -0.00023 -0.00118 -0.00391
K1 -0.00966 0.02988 0.01503
K2 -0.00047 -0.00898 -0.01011
K3 -0.00309 0.00048 0.00120
K4 0.00031 0.00385 -0.00078
Rb1 -0.00498 0.00131 -0.00257
Rb2 0.00075 0.00460 -0.00146
Rb3 0.00242 -0.00213 0.00134
Rb4 0.00633 0.01195 -0.00715
Ta1 -0.12833 0.06451 0.07717
Ta2 0.24077 -0.44810 -0.05691
Ta3 0.00252 0.00490 0.01134
Ta4 0.03842 0.01318 0.02870
Ta5 -0.03004 -0.00938 0.03143
Ta6 -0.00664 0.00080 0.00469
Ta7 0.02378 0.00248 0.06038
Ta8 -0.00530 0.00323 0.01242
Ta9 0.01111 0.00305 0.00286
Ta10 -0.01295 0.00458 0.01152
Ta11 -0.02920 -0.02250 -0.00921
Ta12 -0.04634 -0.07710 -0.04165
Au1 0.01153 0.02622 -0.01665
Au2 0.00049 -0.00176 -0.00130
Au3 -0.00483 -0.01662 0.00471
Au4 -0.00041 0.00167 -0.00090

Ta2 moved by 0.00713 -0.01320 -0.00001
O1 -0.00914 0.00026 0.00057
O2 -0.01185 0.01645 -0.00142
O3 -0.02469 0.00019 0.03354
O4 -0.03981 -0.03017 -0.01040
O5 0.01863 -0.05735 -0.00346
O6 -0.00269 0.00407 0.00097
O7 -0.01230 -0.00214 -0.00518
O8 0.00265 0.00828 -0.00518
O9 -0.00364 -0.00139 0.01110
O10 -0.04088 -0.08266 -0.03256
O11 -0.00292 0.01576 -0.00029
O12 0.02532 -0.03068 0.01362
O13 -0.00095 0.00258 0.00360
O14 0.00980 -0.01739 0.00421
O15 0.05825 -0.03286 -0.05660
O16 0.00404 0.00429 0.00782
O17 0.00663 0.00248 0.00473
O18 0.00919 -0.01987 -0.00060
O19 0.00162 0.00040 0.00163
O20 0.06127 -0.14735 0.09601
O21 -0.00468 -0.00047 0.01280
O22 0.00328 0.00482 0.00350
O23 -0.00400 0.01060 -0.01027
O24 -0.00042 -0.00518 -0.00020
O25 0.02022 -0.03167 -0.00206
O26 0.00180 -0.00484 0.00309
O27 -0.00101 -0.00092 0.00410
O28 0.01156 0.00988 0.00747
O29 0.00032 0.00390 0.00025
O30 0.01102 -0.00078 -0.00302
O31 0.00649 0.00122 0.02789
O32 -0.00856 0.00144 0.00430
O33 -0.01949 -0.00560 0.00645
O34 -0.00747 -0.01640 -0.00561
O35 -0.00639 -0.00344 -0.00449
O36 -0.00214 0.00560 -0.00066
K1 0.01353 -0.02396 -0.01549
K2 -0.00320 0.00259 0.01014
K3 -0.00044 0.00188 0.00102
K4 0.00323 -0.00618 -0.00142
Rb1 0.00265 -0.00178 0.00112
Rb2 -0.00386 -0.00121 0.00045
Rb3 0.00068 -0.00128 -0.00034
Rb4 -0.00398 -0.01137 0.00848
Ta1 0.12173 -0.05291 -0.08411
Ta2 -0.23532 0.43625 0.05998
Ta3 0.00072 -0.00558 -0.00849
Ta4 -0.03379 -0.02772 -0.02580
Ta5 0.02497 0.02448 -0.03314
Ta6 -0.00026 -0.00497 -0.00473
Ta7 -0.02976 -0.00098 -0.05836
Ta8 0.00999 -0.01372 -0.00462
Ta9 -0.00946 -0.00269 -0.00382
Ta10 0.01940 -0.00598 -0.01282
Ta11 0.03589 0.02664 0.00907
Ta12 0.04494 0.07709 0.04288
Au1 -0.01183 -0.02533 0.01720
Au2 -0.00017 0.00078 0.00097
Au3 0.00650 0.01734 -0.00457
Au4 -0.00121 -0.00244 0.00076

Ta2 moved by -0.00008 -0.00353 0.01458
O1 0.01016 -0.00397 -0.00366
O2 -0.00277 -0.00695 0.01805
O3 -0.01009 -0.00218 0.02157
O4 -0.00749 -0.00437 0.01012
O5 0.02220 -0.04579 0.04112
O6 0.00460 -0.00398 -0.00901
O7 0.02331 -0.00182 0.00809
O8 0.00127 0.00659 -0.00604
O9 0.00062 -0.00427 -0.00914
O10 0.02585 0.02374 0.04327
O11 -0.00314 0.00256 0.00036
O12 0.01771 0.01098 0.03689
O13 -0.00625 0.00087 -0.00956
O14 0.00818 0.00355 -0.01025
O15 -0.11768 0.01253 0.16938
O16 -0.00991 -0.01625 -0.02553
O17 -0.00352 0.00078 -0.00594
O18 -0.00332 -0.00474 -0.01098
O19 -0.00477 0.00603 -0.01013
O20 0.01211 -0.06159 0.09414
O21 0.01132 -0.00296 -0.02088
O22 -0.00390 -0.00773 -0.00749
O23 -0.00429 0.01346 -0.01577
O24 -0.00292 -0.00343 0.00017
O25 -0.00635 -0.01049 0.03591
O26 0.00030 0.01099 -0.00648
O27 0.01197 -0.00250 -0.01737
O28 -0.00790 -0.01067 -0.00713
O29 -0.00137 0.00265 -0.00837
O30 -0.00347 -0.00030 0.00674
O31 0.01249 -0.01472 0.02669
O32 0.01591 -0.00850 -0.01403
O33 -0.02557 -0.00076 0.02913
O34 -0.01200 -0.01349 -0.00711
O35 -0.00620 0.00661 -0.00772
O36 0.00016 0.00267 -0.01126
K1 -0.00080 0.01474 -0.00645
K2 0.00669 -0.00716 0.02109
K3 -0.00281 0.00063 0.00639
K4 0.00199 -0.00280 -0.00488
Rb1 -0.00152 -0.00190 0.00097
Rb2 -0.00238 0.00013 -0.00891
Rb3 0.00186 -0.00215 0.00717
Rb4 0.00087 -0.00785 0.00303
Ta1 0.02939 0.01133 -0.10627
Ta2 0.00755 0.06013 -0.51504
Ta3 0.01031 0.01379 0.03442
Ta4 0.02143 0.01019 0.01303
Ta5 -0.07729 -0.00535 0.08062
Ta6 -0.01040 0.00686 0.02334
Ta7 0.00027 0.06462 0.04840
Ta8 0.00018 -0.00085 0.02949
Ta9 0.00228 -0.00309 0.02526
Ta10 0.01432 0.00039 0.00565
Ta11 0.00602 0.01566 -0.03207
Ta12 0.07782 0.00872 0.02967
Au1 -0.00681 -0.02013 0.01173
Au2 -0.00196 -0.00556 0.00398
Au3 -0.01001 -0.01893 0.00917
Au4 -0.00227 -0.00403 0.00240

Ta2 moved by 0.00008 0.00353 -0.01458
O1 -0.01155 0.00512 0.00327
O2 0.00790 -0.00939 -0.00409
O3 0.00809 0.00231 -0.01848
O4 0.00500 0.00399 -0.01145
O5 -0.01731 0.04003 -0.04098
O6 -0.00269 0.00311 0.00405
O7 -0.02304 0.00070 -0.00967
O8 -0.00073 -0.00512 0.00513
O9 -0.00468 0.00197 0.01104
O10 -0.02809 -0.02589 -0.04437
O11 -0.00669 0.01230 -0.00448
O12 -0.01404 -0.01084 -0.03786
O13 0.00317 -0.00030 0.01026
O14 0.00159 -0.01840 0.01426
O15 0.13521 -0.01154 -0.18460
O16 0.01211 0.01817 0.02644
O17 0.00321 0.00039 0.00738
O18 0.00269 0.00326 0.01184
O19 0.00281 -0.00338 0.01151
O20 -0.01710 0.06751 -0.09054
O21 -0.00944 0.00280 0.01798
O22 0.00617 0.00791 0.00882
O23 -0.00094 0.00300 0.00176
O24 0.00431 0.00227 0.00005
O25 0.00679 0.00710 -0.02881
O26 0.00180 -0.01138 0.00902
O27 -0.00974 -0.00052 0.01876
O28 0.00806 0.01152 0.00728
O29 0.00477 0.00442 0.00632
O30 0.00668 0.00214 -0.00757
O31 -0.01569 0.00749 -0.02439
O32 -0.01922 0.00665 0.01482
O33 0.02321 0.00381 -0.03043
O34 0.01163 0.01239 0.00682
O35 0.00401 -0.00607 0.00510
O36 -0.00253 0.00179 0.00666
K1 0.00444 -0.00838 0.00642
K2 -0.01056 0.00094 -0.02128
K3 -0.00074 0.00173 -0.00413
K4 0.00154 0.00041 0.00261
Rb1 -0.00078 0.00144 -0.00237
Rb2 -0.00069 0.00330 0.00785
Rb3 0.00124 -0.00125 -0.00613
Rb4 0.00139 0.00832 -0.00158
Ta1 -0.03359 -0.00094 0.09756
Ta2 -0.02384 -0.06205 0.52200
Ta3 -0.00712 -0.01463 -0.03151
Ta4 -0.01648 -0.02487 -0.00971
Ta5 0.07285 0.02035 -0.08268
Ta6 0.00355 -0.01117 -0.02319
Ta7 -0.00690 -0.06216 -0.04629
Ta8 0.00452 -0.00964 -0.02159
Ta9 -0.00065 0.00330 -0.02611
Ta10 -0.00760 -0.00178 -0.00717
Ta11 0.00106 -0.01132 0.03203
Ta12 -0.07823 -0.00900 -0.02834
Au1 0.00639 0.02085 -0.01137
Au2 0.00225 0.00454 -0.00424
Au3 0.01157 0.01952 -0.00909
Au4 0.00062 0.00321 -0.00252

Ta4 moved by 0.01500 0.00005 -0.00002
O1 -0.02415 0.01044 -0.00367
O2 -0.00091 -0.00473 0.00559
O3 -0.00232 0.00130 0.00530
O4 0.01809 0.02701 0.01441
O5 -0.01033 -0.00165 -0.01066
O6 -0.01811 0.01247 0.00487
O7 -0.02394 0.01952 -0.01112
O8 0.00287 0.00087 -0.00164
O9 0.02958 0.01087 -0.00900
O10 0.03663 -0.00180 0.03186
O11 0.12452 -0.17208 0.02965
O12 -0.00588 -0.00511 -0.01192
O13 0.00374 0.00380 0.01167
O14 0.00227 -0.00594 0.00243
O15 -0.02254 -0.00768 0.01544
O16 -0.02321 -0.01826 -0.00700
O17 0.07144 0.05168 0.06359
O18 -0.00244 -0.00119 -0.00084
O19 0.00728 -0.00551 0.01243
O20 0.00975 -0.01881 0.00247
O21 0.00045 -0.00116 -0.00410
O22 -0.02365 -0.01854 -0.01522
O23 -0.00602 0.00742 -0.00901
O24 -0.00375 0.02457 -0.00813
O25 0.00444 -0.00677 -0.00533
O26 0.00356 0.00070 0.00146
O27 0.01851 0.00278 -0.02750
O28 0.00012 -0.00194 -0.00205
O29 -0.00100 0.00527 -0.00212
O30 0.09227 0.01971 -0.07264
O31 -0.00087 -0.00714 0.00182
O32 -0.02126 0.01942 -0.00021
O33 -0.02300 0.00663 0.02195
O34 0.00024 0.00210 0.00092
O35 -0.00333 -0.00055 -0.00012
O36 -0.00828 0.00580 0.00681
K1 0.02763 0.00051 0.00304
K2 -0.00644 0.00524 -0.00212
K3 -0.00204 -0.00042 0.00230
K4 0.00480 0.00237 -0.00878
Rb1 0.00215 -0.01058 -0.00199
Rb2 -0.00272 -0.00349 0.00305
Rb3 -0.00156 0.00138 0.00444
Rb4 0.01358 0.01971 -0.00096
Ta1 -0.02022 -0.00328 -0.00508
Ta2 0.05173 0.07028 0.03557
Ta3 0.06431 0.00209 -0.07538
Ta4 -0.55057 0.11776 -0.03464
Ta5 0.04749 0.01241 -0.00139
Ta6 0.06846 -0.06232 0.07789
Ta7 -0.00442 0.00660 0.00832
Ta8 0.02771 0.00110 0.00520
Ta9 -0.02337 0.00375 0.00742
Ta10 0.00488 -0.00655 -0.00635
Ta11 0.07870 -0.10745 -0.03588
Ta12 0.01885 -0.00379 -0.00612
Au1 -0.00034 -0.00106 0.00214
Au2 0.00087 0.00181 -0.00082
Au3 -0.00042 -0.00115 0.00011
Au4 0.00018 0.00158 -0.00039

Ta4 moved by -0.01500 -0.00005 0.00002
O1 0.02259 -0.00926 0.00340
O2 0.00616 -0.01171 0.00833
O3 0.00052 -0.00118 -0.00255
O4 -0.02050 -0.02737 -0.01593
O5 0.01233 -0.00093 0.00919
O6 0.02007 -0.01337 -0.00969
O7 0.02428 -0.02082 0.00950
O8 -0.00231 0.00058 0.00075
O9 -0.03119 -0.01203 0.00694
O10 -0.03665 0.00257 -0.02907
O11 -0.13408 0.18106 -0.03247
O12 0.00890 0.00455 0.01116
O13 -0.00679 -0.00325 -0.01086
O14 0.00757 -0.00922 0.00166
O15 0.02692 0.01001 -0.01790
O16 0.02558 0.02033 0.00812
O17 -0.07582 -0.05252 -0.06761
O18 0.00189 -0.00026 0.00176
O19 -0.00923 0.00809 -0.01095
O20 -0.01169 0.01972 0.00238
O21 0.00135 0.00105 0.00137
O22 0.02611 0.01888 0.01674
O23 0.00082 0.00906 -0.00491
O24 0.00532 -0.02616 0.00855
O25 -0.00207 0.00236 0.00986
O26 -0.00144 -0.00121 0.00115
O27 -0.01646 -0.00580 0.02921
O28 0.00009 0.00290 0.00227
O29 0.00444 0.00182 0.00015
O30 -0.09551 -0.01689 0.07874
O31 -0.00255 0.00007 0.00017
O32 0.01797 -0.02136 0.00117
O33 0.02099 -0.00366 -0.02371
O34 -0.00046 -0.00308 -0.00113
O35 0.00121 0.00106 -0.00250
O36 0.00593 -0.00138 -0.01138
K1 -0.02353 0.00570 -0.00306
K2 0.00272 -0.01152 0.00220
K3 -0.00148 0.00279 -0.00011
K4 -0.00128 -0.00477 0.00665
Rb1 -0.00449 0.01018 0.00057
Rb2 -0.00038 0.00699 -0.00408
Rb3 0.00468 -0.00480 -0.00346
Rb4 -0.01142 -0.01954 0.00242
Ta1 0.01556 0.01386 -0.00254
Ta2 -0.05500 -0.06941 -0.03795
Ta3 -0.06093 -0.00290 0.07758
Ta4 0.56126 -0.13032 0.03523
Ta5 -0.05203 0.00287 -0.00112
Ta6 -0.07590 0.05825 -0.07913
Ta7 -0.00214 -0.00521 -0.00687
Ta8 -0.02310 -0.01172 0.00240
Ta9 0.02508 -0.00345 -0.00861
Ta10 0.00168 0.00518 0.00484
Ta11 -0.07271 0.11289 0.03694
Ta12 -0.02058 0.00352 0.00730
Au1 0.00001 0.00201 -0.00183
Au2 -0.00055 -0.00276 0.00049
Au3 0.00205 0.00191 -0.00001
Au4 -0.00181 -0.00237 0.00025

Ta4 moved by -0.00713 0.01320 0.00001
O1 0.01642 0.00356 0.00569
O2 0.00874 -0.01658 0.01318
O3 0.00198 -0.00155 -0.00264
O4 -0.00937 -0.02074 -0.01434
O5 0.00028 0.00178 -0.00312
O6 0.00723 0.00024 -0.00850
O7 0.01635 -0.01770 0.00504
O8 -0.00065 0.00115 0.00264
O9 0.00341 0.03963 -0.03055
O10 0.00527 0.05183 0.02345
O11 -0.22071 0.45646 -0.07936
O12 -0.00080 -0.00232 0.00035
O13 -0.00257 0.00103 -0.00349
O14 0.00586 -0.02228 0.00107
O15 0.00017 0.00131 0.00141
O16 0.00884 0.00728 0.00382
O17 -0.04551 0.04021 -0.02848
O18 0.00091 -0.00113 -0.00120
O19 -0.00418 0.00455 -0.00264
O20 -0.00208 -0.00396 0.00070
O21 0.00196 0.00028 -0.00290
O22 0.01212 0.01476 0.00689
O23 -0.00137 0.00760 -0.00807
O24 0.04438 -0.00659 0.01300
O25 0.00001 -0.00379 0.00038
O26 -0.00021 0.00112 0.00046
O27 -0.00471 0.00151 0.01249
O28 -0.00115 0.00089 0.00074
O29 0.00307 0.00293 -0.00147
O30 -0.06959 0.04393 0.04444
O31 -0.00343 -0.00364 -0.00089
O32 0.00804 -0.00452 0.00350
O33 0.01390 0.00057 -0.01800
O34 -0.00159 -0.00440 -0.00131
O35 -0.00043 0.00164 -0.00301
O36 0.00142 0.00238 -0.00656
K1 -0.01556 -0.00374 -0.00214
K2 0.00519 0.00378 -0.00538
K3 -0.00215 0.00247 0.00096
K4 0.00204 -0.00406 0.00048
Rb1 -0.01113 0.01430 0.00341
Rb2 -0.00225 0.01575 -0.01344
Rb3 0.00486 0.00001 0.00702
Rb4 0.01200 0.00114 0.00041
Ta1 0.00113 0.02561 0.00199
Ta2 0.01890 0.01230 0.00833
Ta3 -0.01386 -0.01066 0.02407
Ta4 0.36976 -0.66237 0.04549
Ta5 -0.02179 0.02037 -0.00925
Ta6 -0.04713 -0.04456 -0.06095
Ta7 -0.00050 0.00122 0.00228
Ta8 -0.00842 -0.00775 0.00714
Ta9 0.01147 -0.00467 -0.00527
Ta10 0.00083 0.00302 0.00205
Ta11 -0.08597 0.05935 0.05954
Ta12 -0.00848 0.00460 0.00933
Au1 -0.00071 -0.00050 -0.00016
Au2 0.00001 -0.00134 0.00016
Au3 0.00113 -0.00002 0.00127
Au4 -0.00137 -0.00170 -0.00006

Ta4 moved by 0.00713 -0.01320 -0.00001
O1 -0.01776 -0.00223 -0.00590
O2 -0.00358 0.00013 0.00070
O3 -0.00375 0.00166 0.00529
O4 0.00696 0.02032 0.01271
O5 0.00175 -0.00436 0.00171
O6 -0.00527 -0.00130 0.00371
O7 -0.01599 0.01660 -0.00665
O8 0.00122 0.00029 -0.00360
O9 -0.00710 -0.04307 0.03289
O10 -0.00698 -0.05507 -0.02437
O11 0.22973 -0.48200 0.08413
O12 0.00387 0.00179 -0.00114
O13 -0.00048 -0.00053 0.00416
O14 0.00403 0.00734 0.00308
O15 0.00421 0.00108 -0.00379
O16 -0.00629 -0.00504 -0.00267
O17 0.04621 -0.03973 0.03075
O18 -0.00145 -0.00030 0.00210
O19 0.00219 -0.00192 0.00405
O20 0.00005 0.00495 0.00414
O21 -0.00014 -0.00040 0.00012
O22 -0.00979 -0.01436 -0.00548
O23 -0.00387 0.00882 -0.00583
O24 -0.04367 0.00720 -0.01304
O25 0.00236 -0.00063 0.00413
O26 0.00234 -0.00162 0.00214
O27 0.00678 -0.00444 -0.01083
O28 0.00135 0.00005 -0.00054
O29 0.00035 0.00414 -0.00052
O30 0.07117 -0.04274 -0.04322
O31 -0.00003 -0.00345 0.00284
O32 -0.01145 0.00279 -0.00251
O33 -0.01585 0.00251 0.01618
O34 0.00136 0.00343 0.00108
O35 -0.00170 -0.00110 0.00039
O36 -0.00371 0.00198 0.00188
K1 0.01943 0.01015 0.00206
K2 -0.00877 -0.01001 0.00538
K3 -0.00138 -0.00011 0.00121
K4 0.00147 0.00169 -0.00264
Rb1 0.00896 -0.01482 -0.00491
Rb2 -0.00083 -0.01250 0.01265
Rb3 -0.00180 -0.00340 -0.00612
Rb4 -0.00974 -0.00059 0.00101
Ta1 -0.00562 -0.01497 -0.00952
Ta2 -0.02233 -0.01190 -0.01100
Ta3 0.01661 0.00994 -0.02104
Ta4 -0.38213 0.69021 -0.05505
Ta5 0.01722 -0.00537 0.00654
Ta6 0.04011 0.03900 0.06011
Ta7 -0.00607 0.00017 -0.00075
Ta8 0.01310 -0.00271 0.00051
Ta9 -0.00977 0.00498 0.00423
Ta10 0.00574 -0.00436 -0.00339
Ta11 0.09109 -0.05473 -0.05798
Ta12 0.00675 -0.00495 -0.00812
Au1 0.00036 0.00146 0.00042
Au2 0.00031 0.00036 -0.00048
Au3 0.00050 0.00078 -0.00114
Au4 -0.00027 0.00089 -0.00006

Ta4 moved by -0.00008 -0.00353 0.01458
O1 -0.00682 0.00457 0.02685
O2 0.00149 -0.00879 0.00747
O3 0.00525 0.00015 -0.01031
O4 -0.00225 -0.00870 0.00044
O5 -0.00542 0.00026 -0.00884
O6 0.01664 -0.01649 -0.00543
O7 0.00981 -0.00562 0.01669
O8 0.00281 0.00238 -0.00991
O9 -0.02800 -0.04405 0.05829
O10 0.00793 -0.01288 0.02968
O11 0.06997 -0.17003 0.07347
O12 -0.00346 -0.00471 -0.01308
O13 -0.00217 -0.00352 -0.01919
O14 0.00588 -0.00536 0.00761
O15 -0.01689 -0.00315 0.02194
O16 0.02499 0.02348 0.01182
O17 0.05551 0.04753 0.09330
O18 0.00063 -0.00096 -0.00527
O19 -0.00493 0.01192 -0.01423
O20 0.00460 -0.01205 0.00426
O21 0.00759 -0.00094 -0.01457
O22 -0.00935 -0.00688 -0.00672
O23 -0.00220 0.00590 -0.00536
O24 -0.02071 0.00597 0.04540
O25 0.00097 -0.00605 -0.00586
O26 -0.00194 0.00799 -0.00859
O27 0.00617 0.00252 -0.02096
O28 -0.00513 -0.00576 -0.00775
O29 -0.00159 0.00252 -0.00790
O30 -0.04044 -0.05272 0.09473
O31 -0.00388 -0.00218 -0.00549
O32 -0.01082 0.01404 0.00679
O33 0.00395 -0.00488 -0.00335
O34 -0.00498 -0.00642 -0.00664
O35 -0.00174 0.00337 -0.00614
O36 0.00540 -0.00118 -0.01596
K1 0.00643 0.00441 -0.00819
K2 -0.00462 -0.01354 -0.00281
K3 -0.00152 0.00024 0.00372
K4 -0.00304 -0.00381 0.00759
Rb1 0.00185 -0.00178 -0.00641
Rb2 0.00037 -0.00683 0.00586
Rb3 0.00276 0.00548 0.00597
Rb4 -0.00269 -0.00075 -0.00904
Ta1 -0.00600 0.01366 0.00827
Ta2 0.04812 0.05157 0.01832
Ta3 -0.07626 -0.00253 0.08486
Ta4 -0.05887 0.19462 -0.45292
Ta5 -0.00367 -0.00513 -0.03771
Ta6 0.07191 -0.06387 0.02357
Ta7 -0.00217 0.00462 0.02197
Ta8 -0.00034 0.00779 0.02102
Ta9 0.00178 -0.00215 0.03569
Ta10 0.00217 0.00342 0.02262
Ta11 -0.02995 0.07689 -0.06803
Ta12 0.00169 0.00215 0.01744
Au1 -0.00129 -0.00330 0.00290
Au2 -0.00151 -0.00483 0.00243
Au3 0.00019 -0.00147 0.00345
Au4 -0.00219 -0.00412 0.00224

Ta4 moved by 0.00008 0.00353 -0.01458
O1 0.00544 -0.00338 -0.02738
O2 0.00377 -0.00771 0.00651
O3 -0.00713 -0.00002 0.01320
O4 -0.00002 0.00853 -0.00184
O5 0.00741 -0.00288 0.00747
O6 -0.01495 0.01583 0.00059
O7 -0.00974 0.00452 -0.01851
O8 -0.00227 -0.00091 0.00906
O9 0.02957 0.04445 -0.06175
O10 -0.00837 0.01253 -0.02944
O11 -0.07789 0.18103 -0.07898
O12 0.00654 0.00420 0.01243
O13 -0.00090 0.00413 0.02019
O14 0.00394 -0.00978 -0.00357
O15 0.02131 0.00556 -0.02448
O16 -0.02290 -0.02166 -0.01084
O17 -0.06032 -0.04855 -0.09492
O18 -0.00121 -0.00049 0.00625
O19 0.00301 -0.00945 0.01589
O20 -0.00654 0.01301 0.00060
O21 -0.00585 0.00082 0.01192
O22 0.01180 0.00719 0.00815
O23 -0.00303 0.01060 -0.00861
O24 0.02267 -0.00750 -0.04540
O25 0.00141 0.00163 0.01047
O26 0.00409 -0.00854 0.01124
O27 -0.00400 -0.00557 0.02267
O28 0.00541 0.00680 0.00804
O29 0.00504 0.00457 0.00595
O30 0.03724 0.05510 -0.09074
O31 0.00051 -0.00491 0.00756
O32 0.00756 -0.01602 -0.00591
O33 -0.00617 0.00799 0.00187
O34 0.00481 0.00553 0.00650
O35 -0.00037 -0.00291 0.00359
O36 -0.00779 0.00566 0.01150
K1 -0.00281 0.00185 0.00815
K2 0.00096 0.00742 0.00294
K3 -0.00202 0.00214 -0.00154
K4 0.00651 0.00146 -0.00979
Rb1 -0.00421 0.00139 0.00505
Rb2 -0.00342 0.01017 -0.00687
Rb3 0.00032 -0.00898 -0.00503
Rb4 0.00507 0.00126 0.01051
Ta1 0.00129 -0.00316 -0.01612
Ta2 -0.05174 -0.05112 -0.02115
Ta3 0.08074 0.00167 -0.08361
Ta4 0.06448 -0.20778 0.46121
Ta5 -0.00063 0.02054 0.03560
Ta6 -0.08003 0.05988 -0.02405
Ta7 -0.00442 -0.00326 -0.02069
Ta8 0.00508 -0.01845 -0.01346
Ta9 -0.00019 0.00244 -0.03714
Ta10 0.00445 -0.00491 -0.02432
Ta11 0.03699 -0.07333 0.06871
Ta12 -0.00330 -0.00247 -0.01655
Au1 0.00096 0.00428 -0.00262
Au2 0.00185 0.00392 -0.00278
Au3 0.00144 0.00226 -0.00334
Au4 0.00056 0.00336 -0.00240

Ta6 moved by 0.01500 0.00005 -0.00002
O1 0.06638 0.02396 -0.00120
O2 0.00276 -0.01059 0.00877
O3 -0.00195 -0.00021 -0.00036
O4 0.00734 0.00331 -0.00477
O5 -0.00077 -0.00176 -0.00019
O6 -0.02363 0.00698 -0.00241
O7 0.01788 0.00606 0.01639
O8 -0.01237 0.00700 0.00638
O9 -0.03234 -0.00233 0.01675
O10 -0.01719 -0.01562 -0.01381
O11 -0.01623 0.02300 -0.00675
O12 0.00095 0.00005 -0.00103
O13 -0.01754 0.00705 0.00040
O14 -0.00557 0.01065 0.00150
O15 -0.01466 0.00001 0.01709
O16 -0.02473 -0.00888 -0.00822
O17 0.05735 -0.07122 0.01168
O18 0.00046 -0.00080 0.00093
O19 -0.02029 -0.00175 -0.00322
O20 -0.00261 -0.00006 0.00178
O21 0.01459 -0.00605 -0.02934
O22 0.08883 0.05920 0.05318
O23 -0.00244 -0.00947 -0.00066
O24 0.05897 0.00712 -0.02080
O25 -0.00015 -0.00404 0.00281
O26 0.00300 -0.01303 0.01324
O27 0.04272 0.01909 -0.02926
O28 0.01193 0.01967 0.01418
O29 -0.01404 0.00283 -0.01536
O30 0.02256 -0.00503 -0.01619
O31 -0.00047 -0.00305 0.00043
O32 0.02564 -0.02860 0.02101
O33 0.00745 0.00448 -0.00294
O34 -0.00228 0.00017 -0.00059
O35 -0.00104 0.00185 -0.00315
O36 -0.01313 0.00421 -0.00714
K1 0.00971 0.00614 -0.00480
K2 0.00682 0.00451 0.00024
K3 -0.00843 0.00615 0.00343
K4 -0.00075 -0.00113 -0.00204
Rb1 -0.00171 0.00050 -0.00325
Rb2 -0.00133 -0.00047 -0.00094
Rb3 -0.00079 -0.01144 -0.00251
Rb4 -0.00483 0.00133 -0.00200
Ta1 -0.00220 0.01079 -0.00235
Ta2 0.01691 0.00686 -0.00673
Ta3 0.06052 -0.00586 0.00278
Ta4 0.07440 -0.01866 0.07739
Ta5 0.07322 -0.05145 -0.04932
Ta6 -0.44237 0.01303 -0.02482
Ta7 -0.02394 -0.00903 0.01074
Ta8 0.06382 0.06873 0.04746
Ta9 0.06130 -0.01757 -0.07887
Ta10 0.01852 -0.01032 0.00615
Ta11 -0.11037 -0.02011 0.00964
Ta12 0.00145 -0.00277 -0.00048
Au1 0.00139 0.00206 -0.00028
Au2 0.00163 0.00256 -0.00103
Au3 0.00191 0.00440 -0.00083
Au4 -0.00026 -0.00249 0.00330

Ta6 moved by -0.01500 -0.00005 0.00002
O1 -0.06952 -0.02305 0.00393
O2 0.00246 -0.00586 0.00515
O3 0.00016 0.00034 0.00311
O4 -0.00961 -0.00351 0.00341
O5 0.00267 -0.00080 -0.00134
O6 0.02529 -0.00762 -0.00237
O7 -0.01771 -0.00726 -0.01802
O8 0.01296 -0.00556 -0.00734
O9 0.02790 0.00007 -0.01442
O10 0.01470 0.01348 0.01262
O11 0.00636 -0.00791 0.00257
O12 0.00208 -0.00064 0.00016
O13 0.01452 -0.00648 0.00051
O14 0.01540 -0.02567 0.00258
O15 0.01895 0.00223 -0.01942
O16 0.02721 0.01078 0.00930
O17 -0.05627 0.06828 -0.00861
O18 -0.00101 -0.00067 -0.00001
O19 0.01841 0.00431 0.00483
O20 0.00078 0.00086 0.00305
O21 -0.01270 0.00590 0.02639
O22 -0.09108 -0.06608 -0.05691
O23 -0.00278 0.02576 -0.01317
O24 -0.05610 -0.00696 0.02262
O25 0.00254 -0.00043 0.00163
O26 -0.00089 0.01262 -0.01069
O27 -0.03812 -0.02156 0.02600
O28 -0.01175 -0.01876 -0.01397
O29 0.01739 0.00426 0.01331
O30 -0.01906 0.00686 0.01516
O31 -0.00298 -0.00403 0.00152
O32 -0.03040 0.02883 -0.02050
O33 -0.00959 -0.00145 0.00139
O34 0.00205 -0.00112 0.00037
O35 -0.00109 -0.00134 0.00053
O36 0.01069 0.00028 0.00268
K1 -0.00602 0.00009 0.00477
K2 -0.01046 -0.01067 -0.00016
K3 0.00489 -0.00382 -0.00120
K4 0.00427 -0.00123 -0.00014
Rb1 -0.00057 -0.00096 0.00179
Rb2 -0.00176 0.00387 0.00000
Rb3 0.00385 0.00798 0.00343
Rb4 0.00708 -0.00088 0.00343
Ta1 -0.00256 -0.00024 -0.00524
Ta2 -0.02012 -0.00590 0.00433
Ta3 -0.05720 0.00473 -0.00058
Ta4 -0.06960 0.00301 -0.07392
Ta5 -0.07778 0.06787 0.04691
Ta6 0.43762 -0.01045 0.02833
Ta7 0.01731 0.01045 -0.00911
Ta8 -0.05865 -0.07898 -0.03980
Ta9 -0.05970 0.01785 0.07761
Ta10 -0.01192 0.00886 -0.00764
Ta11 0.11708 0.02445 -0.00938
Ta12 -0.00304 0.00247 0.00162
Au1 -0.00171 -0.00112 0.00062
Au2 -0.00130 -0.00350 0.00070
Au3 -0.00030 -0.00365 0.00098
Au4 -0.00134 0.00170 -0.00339

Ta6 moved by -0.00713 0.01320 0.00001
O1 -0.03181 0.02778 0.00481
O2 0.00091 -0.00959 0.00675
O3 0.00086 -0.00019 -0.00237
O4 -0.01061 -0.00823 -0.00814
O5 0.00282 -0.00038 -0.00162
O6 -0.00697 0.00257 -0.00055
O7 -0.01056 0.00237 -0.02762
O8 0.00386 0.00099 -0.00389
O9 0.02762 0.01181 -0.01474
O10 0.01769 0.02455 0.01621
O11 0.00781 -0.00354 0.00618
O12 0.00444 -0.00220 -0.00233
O13 0.00465 0.00135 -0.00187
O14 0.02244 -0.03519 0.00389
O15 0.02581 0.01083 -0.02936
O16 0.03873 0.03001 0.01542
O17 -0.03669 0.13052 0.01002
O18 0.00207 -0.00359 -0.00275
O19 0.00417 0.00466 0.00183
O20 -0.00075 -0.00232 0.00225
O21 0.00388 -0.00274 -0.01236
O22 0.02473 0.05783 0.02752
O23 -0.00640 -0.00119 -0.00465
O24 -0.02461 0.03641 -0.01498
O25 0.00188 -0.00330 -0.00138
O26 -0.00112 0.00590 -0.00194
O27 -0.01399 0.01792 0.00813
O28 -0.00050 -0.00114 -0.00362
O29 -0.00534 -0.00010 -0.00496
O30 -0.02035 0.03076 0.01599
O31 -0.00484 -0.00314 -0.00187
O32 -0.02302 0.11302 -0.05366
O33 0.00303 0.00369 -0.01291
O34 -0.00176 -0.00433 -0.00251
O35 0.00091 -0.00014 0.00064
O36 -0.00190 0.00415 -0.00553
K1 -0.00130 0.00024 0.00015
K2 -0.00120 -0.00289 -0.00075
K3 0.00484 0.00811 -0.01311
K4 0.00334 -0.00211 -0.00218
Rb1 0.00234 0.01175 0.00188
Rb2 -0.00212 0.00523 0.00042
Rb3 -0.00430 0.01667 0.00852
Rb4 0.00698 0.01345 -0.00792
Ta1 0.00396 0.01116 0.00146
Ta2 -0.02196 -0.00593 0.00873
Ta3 -0.03347 -0.02652 0.00567
Ta4 -0.08474 -0.07278 -0.10783
Ta5 -0.13602 0.04098 0.09094
Ta6 0.21804 -0.43798 -0.01577
Ta7 -0.00542 0.00430 0.01295
Ta8 0.03962 0.02626 0.02070
Ta9 -0.01466 -0.00522 0.02174
Ta10 0.00181 0.00168 0.00561
Ta11 0.03813 -0.02375 0.05752
Ta12 -0.00832 0.00630 0.00735
Au1 -0.00111 -0.00077 0.00037
Au2 -0.00048 -0.00065 -0.00013
Au3 0.00066 -0.00051 0.00036
Au4 -0.00172 -0.00284 -0.00071

Ta6 moved by 0.00713 -0.01320 -0.00001
O1 0.03087 -0.02686 -0.00596
O2 0.00432 -0.00689 0.00717
O3 -0.00264 0.00031 0.00507
O4 0.00824 0.00790 0.00665
O5 -0.00089 -0.00216 0.00012
O6 0.00863 -0.00336 -0.00428
O7 0.01068 -0.00343 0.02585
O8 -0.00327 0.00044 0.00294
O9 -0.03200 -0.01420 0.01703
O10 -0.02000 -0.02657 -0.01723
O11 -0.01756 0.01842 -0.01027
O12 -0.00139 0.00162 0.00148
O13 -0.00764 -0.00087 0.00270
O14 -0.01262 0.02030 0.00018
O15 -0.02140 -0.00844 0.02687
O16 -0.03605 -0.02777 -0.01426
O17 0.04635 -0.14255 -0.00221
O18 -0.00260 0.00213 0.00368
O19 -0.00599 -0.00207 -0.00031
O20 -0.00110 0.00317 0.00260
O21 -0.00198 0.00257 0.00940
O22 -0.02358 -0.05713 -0.02654
O23 0.00117 0.01742 -0.00914
O24 0.02516 -0.03786 0.01403
O25 0.00052 -0.00116 0.00582
O26 0.00321 -0.00628 0.00446
O27 0.01536 -0.02121 -0.00547
O28 0.00068 0.00198 0.00376
O29 0.00870 0.00714 0.00295
O30 0.02370 -0.02891 -0.01696
O31 0.00138 -0.00394 0.00381
O32 0.01213 -0.10045 0.05185
O33 -0.00514 -0.00066 0.01123
O34 0.00151 0.00334 0.00229
O35 -0.00303 0.00067 -0.00324
O36 -0.00060 0.00031 0.00096
K1 0.00501 0.00602 -0.00024
K2 -0.00255 -0.00339 0.00079
K3 -0.00825 -0.00565 0.01508
K4 0.00019 -0.00026 0.00001
Rb1 -0.00456 -0.01208 -0.00329
Rb2 -0.00097 -0.00180 -0.00136
Rb3 0.00745 -0.02030 -0.00772
Rb4 -0.00480 -0.01313 0.00943
Ta1 -0.00864 -0.00055 -0.00902
Ta2 0.01863 0.00677 -0.01116
Ta3 0.03671 0.02539 -0.00333
Ta4 0.08968 0.05777 0.11104
Ta5 0.12983 -0.02508 -0.09230
Ta6 -0.22423 0.43149 0.01159
Ta7 -0.00119 -0.00283 -0.01130
Ta8 -0.03433 -0.03589 -0.01282
Ta9 0.01592 0.00564 -0.02234
Ta10 0.00480 -0.00303 -0.00702
Ta11 -0.03110 0.02784 -0.05709
Ta12 0.00664 -0.00659 -0.00617
Au1 0.00078 0.00171 -0.00003
Au2 0.00079 -0.00032 -0.00018
Au3 0.00096 0.00126 -0.00022
Au4 0.00012 0.00203 0.00065

Ta6 moved by -0.00008 -0.00353 0.01458
O1 -0.03352 -0.03448 0.05580
O2 0.00283 -0.00599 0.00237
O3 0.00734 -0.00183 -0.01406
O4 -0.02215 -0.02855 -0.01954
O5 0.00121 0.00268 -0.00822
O6 -0.00840 0.00193 0.00623
O7 0.01753 -0.02744 0.01155
O8 0.01406 -0.00580 -0.01158
O9 -0.02851 -0.00715 0.02935
O10 -0.01761 -0.01573 -0.01400
O11 -0.01583 0.02148 -0.00573
O12 0.00133 -0.00404 -0.01075
O13 0.01136 -0.00753 0.00350
O14 0.00672 -0.01157 0.00838
O15 0.00707 -0.00715 0.00092
O16 0.00288 0.00251 0.01252
O17 0.03625 -0.07408 0.04011
O18 0.00418 -0.00191 -0.00391
O19 0.02153 0.00473 0.00877
O20 -0.00125 0.00030 -0.00305
O21 0.00303 -0.00326 -0.00947
O22 0.02155 0.00963 0.04384
O23 -0.00034 -0.00079 0.00350
O24 0.02142 0.00525 0.04473
O25 0.00105 -0.00165 -0.00756
O26 -0.00084 0.01736 -0.01792
O27 -0.02551 -0.03609 0.06273
O28 -0.01160 -0.02209 -0.01857
O29 -0.00344 0.00550 -0.00597
O30 -0.00814 0.00449 -0.01633
O31 -0.01044 -0.00190 -0.01113
O32 -0.01452 -0.02521 0.05631
O33 0.01957 -0.00160 -0.03547
O34 -0.00391 -0.00674 -0.00679
O35 -0.00411 0.00734 -0.01002
O36 -0.00447 0.00173 -0.00036
K1 -0.00447 -0.00040 0.00183
K2 -0.00082 -0.00169 -0.00750
K3 -0.00042 -0.01398 0.00942
K4 0.00290 -0.00317 0.00750
Rb1 -0.00040 0.00042 -0.00682
Rb2 -0.00181 0.00212 0.00536
Rb3 0.00027 0.00131 -0.00744
Rb4 -0.00254 -0.01400 0.00258
Ta1 0.00942 0.01743 0.02323
Ta2 0.00471 0.00828 0.02176
Ta3 0.00550 -0.00176 -0.03431
Ta4 0.09279 -0.01451 0.03849
Ta5 -0.01222 0.05236 -0.07709
Ta6 -0.03427 0.08296 -0.45171
Ta7 0.00583 0.01365 0.02460
Ta8 0.03077 0.02506 0.00560
Ta9 -0.08334 0.02214 0.09596
Ta10 -0.00120 0.00544 0.01487
Ta11 0.01831 0.08067 0.13277
Ta12 -0.01070 0.00181 0.03076
Au1 -0.00227 -0.00372 0.00308
Au2 -0.00125 -0.00438 0.00144
Au3 -0.00076 -0.00621 0.00346
Au4 -0.00037 -0.00218 0.00199

Ta6 moved by 0.00008 0.00353 -0.01458
O1 0.02735 0.03574 -0.04958
O2 0.00240 -0.01049 0.01157
O3 -0.00911 0.00195 0.01672
O4 0.01972 0.02809 0.01797
O5 0.00073 -0.00526 0.00673
O6 0.00999 -0.00270 -0.01107
O7 -0.01722 0.02613 -0.01305
O8 -0.01345 0.00728 0.01060
O9 0.02414 0.00483 -0.02692
O10 0.01514 0.01363 0.01288
O11 0.00590 -0.00641 0.00163
O12 0.00173 0.00345 0.00990
O13 -0.01444 0.00810 -0.00272
O14 0.00313 -0.00337 -0.00431
O15 -0.00291 0.00945 -0.00308
O16 -0.00061 -0.00051 -0.01146
O17 -0.03409 0.07264 -0.03872
O18 -0.00470 0.00043 0.00479
O19 -0.02351 -0.00211 -0.00727
O20 -0.00064 0.00054 0.00792
O21 -0.00106 0.00306 0.00631
O22 -0.01985 -0.01034 -0.04261
O23 -0.00488 0.01705 -0.01734
O24 -0.01841 -0.00497 -0.04370
O25 0.00132 -0.00281 0.01202
O26 0.00286 -0.01775 0.02053
O27 0.03550 0.03434 -0.07007
O28 0.01176 0.02307 0.01883
O29 0.00669 0.00156 0.00382
O30 0.01145 -0.00256 0.01552
O31 0.00697 -0.00516 0.01305
O32 0.01067 0.02356 -0.05526
O33 -0.02160 0.00459 0.03371
O34 0.00365 0.00574 0.00653
O35 0.00201 -0.00686 0.00743
O36 0.00201 0.00277 -0.00424
K1 0.00814 0.00665 -0.00192
K2 -0.00286 -0.00455 0.00755
K3 -0.00308 0.01666 -0.00738
K4 0.00063 0.00079 -0.00968
Rb1 -0.00187 -0.00085 0.00534
Rb2 -0.00128 0.00129 -0.00631
Rb3 0.00278 -0.00471 0.00842
Rb4 0.00477 0.01428 -0.00116
Ta1 -0.01403 -0.00676 -0.03078
Ta2 -0.00786 -0.00737 -0.02433
Ta3 -0.00204 0.00076 0.03693
Ta4 -0.08763 -0.00104 -0.03600
Ta5 0.00797 -0.03715 0.07410
Ta6 0.02008 -0.08784 0.45205
Ta7 -0.01256 -0.01229 -0.02287
Ta8 -0.02522 -0.03470 0.00258
Ta9 0.08564 -0.02209 -0.09763
Ta10 0.00783 -0.00687 -0.01619
Ta11 -0.01169 -0.07528 -0.13035
Ta12 0.00897 -0.00203 -0.02954
Au1 0.00195 0.00466 -0.00275
Au2 0.00157 0.00342 -0.00175
Au3 0.00237 0.00697 -0.00333
Au4 -0.00119 0.00136 -0.00205

Ta7 moved by 0.01500 0.00005 -0.00002
O1 -0.00029 0.00223 0.00017
O2 -0.00283 0.00175 -0.00193
O3 -0.02409 0.00090 0.01320
O4 -0.01520 -0.01486 -0.00886
O5 0.01307 0.01021 0.00677
O6 -0.01295 0.01106 0.00243
O7 -0.00269 0.00066 0.00057
O8 -0.01620 0.00179 0.00284
O9 -0.00370 -0.00061 -0.00006
O10 0.00606 0.00255 -0.00206
O11 -0.00504 0.00588 -0.00042
O12 0.03992 0.02012 -0.00519
O13 -0.01776 0.00249 -0.00545
O14 0.00522 -0.00615 0.00059
O15 0.01030 0.00367 -0.00239
O16 -0.00057 0.00193 0.00018
O17 0.00240 0.00027 -0.00054
O18 0.03001 -0.01013 0.00970
O19 -0.01044 0.00070 -0.00800
O20 0.01329 -0.00968 -0.00783
O21 0.11512 0.00253 -0.10918
O22 0.01345 0.02243 0.01729
O23 -0.00150 -0.00125 0.00372
O24 0.00057 -0.00115 -0.00007
O25 0.03082 -0.01199 -0.00838
O26 0.00383 -0.02353 0.01379
O27 0.01252 -0.00785 -0.02192
O28 0.09217 0.06250 0.02954
O29 -0.02132 0.00637 -0.00805
O30 0.00171 0.00064 -0.00074
O31 0.06491 -0.07782 0.05007
O32 -0.00144 0.00009 -0.00058
O33 -0.01399 0.00571 0.01438
O34 -0.02379 -0.00801 -0.00696
O35 -0.00527 0.01470 -0.00746
O36 -0.01061 0.00902 -0.00286
K1 0.00257 0.00116 -0.00106
K2 -0.00251 -0.00098 0.00139
K3 0.00007 0.00342 0.00203
K4 -0.00250 -0.00275 -0.00427
Rb1 0.00108 0.00054 -0.00090
Rb2 0.00555 0.00504 -0.00791
Rb3 -0.00099 -0.00396 0.01304
Rb4 -0.00152 -0.00037 0.00147
Ta1 0.05416 0.00747 0.05760
Ta2 -0.07940 -0.01125 -0.00078
Ta3 0.01682 -0.01061 0.01021
Ta4 0.00099 -0.00507 0.00297
Ta5 -0.00054 0.00569 -0.00295
Ta6 -0.02408 -0.01576 0.00589
Ta7 -0.47807 0.00714 0.02266
Ta8 0.06133 -0.01952 -0.07514
Ta9 0.05339 0.07833 0.04077
Ta10 0.05620 -0.00538 0.00098
Ta11 0.01858 0.00860 -0.00299
Ta12 0.05394 -0.06756 -0.01333
Au1 -0.00111 0.00096 0.00036
Au2 -0.00882 -0.00920 0.00279
Au3 0.01149 0.02281 -0.01051
Au4 -0.00233 -0.00589 0.00141

Ta7 moved by -0.01500 -0.00005 0.00002
O1 -0.00117 -0.00101 -0.00038
O2 0.00803 -0.01821 0.01590
O3 0.02239 -0.00087 -0.01038
O4 0.01290 0.01462 0.00751
O5 -0.01111 -0.01269 -0.00823
O6 0.01471 -0.01182 -0.00726
O7 0.00286 -0.00180 -0.00218
O8 0.01682 -0.00044 -0.00385
O9 -0.00053 -0.00174 0.00237
O10 -0.00837 -0.00457 0.00104
O11 -0.00481 0.00917 -0.00367
O12 -0.03559 -0.02117 0.00238
O13 0.01477 -0.00203 0.00618
O14 0.00464 -0.00892 0.00353
O15 -0.00611 -0.00134 0.00013
O16 0.00291 0.00010 0.00086
O17 -0.00251 0.00087 0.00225
O18 -0.03000 0.00815 -0.00800
O19 0.00853 0.00183 0.00956
O20 -0.01513 0.01042 0.01277
O21 -0.11874 -0.00257 0.11686
O22 -0.01098 -0.02191 -0.01569
O23 -0.00372 0.01760 -0.01752
O24 0.00088 -0.00001 0.00047
O25 -0.02965 0.00629 0.01205
O26 -0.00176 0.02321 -0.01130
O27 -0.01048 0.00485 0.02362
O28 -0.08672 -0.05410 -0.02530
O29 0.02453 0.00075 0.00584
O30 0.00171 0.00123 -0.00017
O31 -0.06933 0.07423 -0.05055
O32 -0.00203 -0.00190 0.00153
O33 0.01183 -0.00264 -0.01591
O34 0.02334 0.00714 0.00669
O35 0.00312 -0.01410 0.00481
O36 0.00819 -0.00455 -0.00173
K1 0.00115 0.00512 0.00096
K2 -0.00122 -0.00529 -0.00133
K3 -0.00358 -0.00108 0.00020
K4 0.00602 0.00035 0.00208
Rb1 -0.00334 -0.00099 -0.00056
Rb2 -0.00858 -0.00156 0.00685
Rb3 0.00402 0.00055 -0.01202
Rb4 0.00378 0.00083 -0.00004
Ta1 -0.05893 0.00358 -0.06593
Ta2 0.07621 0.01212 -0.00199
Ta3 -0.01358 0.00974 -0.00757
Ta4 0.00326 -0.01017 -0.00053
Ta5 -0.00373 0.00952 0.00035
Ta6 0.01716 0.01133 -0.00627
Ta7 0.47172 -0.01422 -0.03031
Ta8 -0.05607 0.00892 0.08245
Ta9 -0.05189 -0.07815 -0.04178
Ta10 -0.04957 0.00415 -0.00204
Ta11 -0.01171 -0.00437 0.00299
Ta12 -0.05524 0.06624 0.01432
Au1 0.00077 0.00000 -0.00002
Au2 0.00909 0.00836 -0.00321
Au3 -0.00990 -0.02218 0.01067
Au4 0.00071 0.00507 -0.00153

Ta7 moved by -0.00713 0.01320 0.00001
O1 0.00105 -0.00074 -0.00171
O2 0.01057 -0.01308 0.01523
O3 0.02418 0.00550 -0.01378
O4 0.01323 0.02535 0.00519
O5 -0.00385 -0.01264 -0.01425
O6 0.00840 -0.00656 -0.00536
O7 0.00312 -0.00071 -0.00140
O8 -0.00551 -0.00286 0.00242
O9 -0.00148 -0.00200 -0.00006
O10 -0.00960 -0.00768 -0.00675
O11 -0.00507 0.00716 -0.00262
O12 -0.03420 0.02471 0.02017
O13 -0.00331 -0.00119 -0.00283
O14 0.00523 -0.00815 0.00357
O15 0.00513 0.00158 -0.01080
O16 0.00050 -0.00226 -0.00075
O17 -0.00297 0.00199 -0.00004
O18 -0.02683 0.05400 -0.02994
O19 -0.00829 -0.01115 0.00040
O20 -0.01680 0.02811 0.00879
O21 -0.04423 0.02353 0.03649
O22 -0.00163 -0.00630 -0.00537
O23 -0.00453 0.01464 -0.01048
O24 0.00128 -0.00069 -0.00204
O25 -0.01009 0.02823 -0.00078
O26 -0.00039 -0.01232 0.00479
O27 0.00121 -0.00512 -0.00525
O28 0.01559 0.04939 0.01201
O29 0.01014 0.00480 0.00168
O30 0.00028 -0.00148 0.00030
O31 -0.05704 0.14491 -0.06444
O32 0.00113 -0.00351 -0.00032
O33 0.01748 -0.00316 -0.02407
O34 0.02609 0.02006 0.00758
O35 0.00842 -0.01735 0.00312
O36 0.00211 -0.00123 -0.00251
K1 0.00070 0.00613 0.00096
K2 -0.00056 -0.00389 -0.00140
K3 -0.00346 0.00238 -0.00010
K4 0.00365 0.01581 -0.00367
Rb1 -0.00262 -0.00066 -0.00138
Rb2 -0.00217 -0.00148 -0.00016
Rb3 0.00068 -0.00740 -0.00910
Rb4 0.00327 0.00079 -0.00314
Ta1 -0.07841 -0.06937 -0.06501
Ta2 0.02943 0.00459 0.05519
Ta3 -0.00306 0.01092 -0.00028
Ta4 0.00785 -0.00552 0.00477
Ta5 -0.00803 0.00942 0.00344
Ta6 -0.00223 0.00313 0.00836
Ta7 0.23353 -0.39991 0.00417
Ta8 -0.02311 -0.00511 0.03588
Ta9 0.03679 0.03853 0.01891
Ta10 -0.02586 -0.01371 0.00336
Ta11 -0.01211 -0.00309 0.00640
Ta12 -0.09444 0.05364 0.04850
Au1 0.00204 0.00641 -0.00283
Au2 0.01319 0.02971 -0.01510
Au3 0.00525 0.00876 -0.00258
Au4 0.00033 0.00612 -0.00139

Ta7 moved by 0.00713 -0.01320 -0.00001
O1 -0.00253 0.00196 0.00149
O2 -0.00544 -0.00326 -0.00139
O3 -0.02606 -0.00541 0.01664
O4 -0.01572 -0.02586 -0.00667
O5 0.00587 0.01022 0.01293
O6 -0.00675 0.00590 0.00056
O7 -0.00299 -0.00045 -0.00022
O8 0.00625 0.00438 -0.00344
O9 -0.00277 -0.00033 0.00240
O10 0.00737 0.00575 0.00581
O11 -0.00479 0.00792 -0.00147
O12 0.03829 -0.02528 -0.02275
O13 0.00041 0.00177 0.00369
O14 0.00462 -0.00693 0.00054
O15 -0.00093 0.00075 0.00861
O16 0.00185 0.00435 0.00179
O17 0.00288 -0.00086 0.00176
O18 0.03069 -0.06355 0.03492
O19 0.00636 0.01377 0.00114
O20 0.01515 -0.02750 -0.00391
O21 0.04491 -0.02403 -0.03785
O22 0.00413 0.00689 0.00702
O23 -0.00066 0.00161 -0.00328
O24 0.00017 -0.00048 0.00244
O25 0.01319 -0.03199 0.00572
O26 0.00247 0.01211 -0.00238
O27 0.00084 0.00218 0.00702
O28 -0.01418 -0.04816 -0.01139
O29 -0.00706 0.00231 -0.00382
O30 0.00313 0.00334 -0.00118
O31 0.04575 -0.14246 0.05590
O32 -0.00462 0.00172 0.00127
O33 -0.01989 0.00622 0.02285
O34 -0.02673 -0.02134 -0.00794
O35 -0.01062 0.01794 -0.00575
O36 -0.00455 0.00586 -0.00206
K1 0.00304 0.00011 -0.00108
K2 -0.00319 -0.00237 0.00149
K3 -0.00002 -0.00001 0.00233
K4 -0.00007 -0.01806 0.00140
Rb1 0.00038 0.00022 -0.00007
Rb2 -0.00091 0.00493 -0.00079
Rb3 0.00235 0.00414 0.01008
Rb4 -0.00103 -0.00033 0.00457
Ta1 0.07385 0.08033 0.05739
Ta2 -0.03312 -0.00374 -0.05854
Ta3 0.00633 -0.01205 0.00294
Ta4 -0.00364 -0.00976 -0.00238
Ta5 0.00383 0.00579 -0.00607
Ta6 -0.00469 -0.00762 -0.00881
Ta7 -0.23970 0.40110 0.00526
Ta8 0.02874 -0.00562 -0.02932
Ta9 -0.03584 -0.03926 -0.02038
Ta10 0.03268 0.01241 -0.00456
Ta11 0.01916 0.00747 -0.00645
Ta12 0.09475 -0.05497 -0.04836
Au1 -0.00241 -0.00557 0.00321
Au2 -0.01296 -0.03120 0.01496
Au3 -0.00360 -0.00799 0.00291
Au4 -0.00193 -0.00703 0.00126

Ta7 moved by -0.00008 -0.00353 0.01458
O1 -0.00059 -0.00316 -0.01166
O2 -0.00550 0.00283 -0.00515
O3 -0.03039 -0.00391 0.03281
O4 -0.01964 -0.02359 -0.00919
O5 0.00411 -0.01858 0.01426
O6 0.01629 -0.01129 -0.01105
O7 -0.00188 -0.00124 -0.00798
O8 -0.00394 -0.00016 0.00722
O9 0.00396 -0.00137 -0.00920
O10 -0.01384 -0.02000 -0.01073
O11 -0.00548 0.00880 -0.00617
O12 0.00499 -0.04297 0.03126
O13 -0.00461 -0.00123 0.00421
O14 0.00399 -0.00297 -0.00477
O15 0.01300 -0.00117 -0.01968
O16 -0.00285 -0.00498 -0.00613
O17 -0.00563 -0.00043 -0.00989
O18 -0.00813 -0.00626 0.05191
O19 -0.00114 0.00372 -0.00004
O20 -0.00266 -0.01362 -0.01069
O21 -0.12441 -0.01224 0.18439
O22 -0.01118 -0.02669 -0.02162
O23 -0.00107 0.02000 -0.02600
O24 -0.00094 -0.00349 -0.00980
O25 0.00718 -0.00973 0.03948
O26 0.00380 -0.01088 0.01104
O27 0.00032 -0.00365 -0.00050
O28 0.01255 0.00561 0.04234
O29 0.02747 0.00005 0.01174
O30 0.00341 0.00087 -0.00514
O31 0.04025 -0.12169 0.09958
O32 0.00207 -0.00423 -0.00414
O33 -0.00424 0.00083 0.00985
O34 0.00035 -0.00077 0.01256
O35 -0.00515 -0.00815 0.01302
O36 0.00576 -0.00467 0.00020
K1 0.00197 0.00266 0.00352
K2 -0.00141 -0.00495 0.00580
K3 -0.00221 -0.00032 -0.00028
K4 -0.00086 -0.01232 -0.00395
Rb1 -0.00181 -0.00146 0.00449
Rb2 -0.00788 -0.00226 0.00146
Rb3 0.01353 -0.00384 0.02190
Rb4 0.00046 -0.00276 0.01044
Ta1 0.09641 0.03876 0.04371
Ta2 0.01299 0.07272 0.04802
Ta3 -0.00285 0.00927 0.00965
Ta4 0.00814 -0.00287 0.02277
Ta5 -0.00613 0.00742 0.02110
Ta6 0.00862 0.01679 0.02500
Ta7 0.03046 0.11695 -0.55435
Ta8 -0.08013 0.01060 0.09905
Ta9 0.01074 0.01909 -0.00694
Ta10 0.00542 0.00858 -0.04043
Ta11 0.01224 0.01325 0.01690
Ta12 0.00388 0.03912 -0.09510
Au1 0.00256 0.00247 -0.00404
Au2 -0.00593 -0.02007 0.00708
Au3 0.00449 0.01109 -0.00972
Au4 0.00105 0.00252 -0.00245

Ta7 moved by 0.00008 0.00353 -0.01458
O1 -0.00088 0.00435 0.01141
O2 0.01080 -0.01930 0.01908
O3 0.02878 0.00401 -0.03022
O4 0.01740 0.02344 0.00782
O5 -0.00230 0.01613 -0.01587
O6 -0.01442 0.01044 0.00620
O7 0.00202 0.00011 0.00633
O8 0.00464 0.00162 -0.00821
O9 -0.00822 -0.00098 0.01156
O10 0.01155 0.01807 0.00975
O11 -0.00438 0.00625 0.00207
O12 0.00001 0.04145 -0.03504
O13 0.00167 0.00177 -0.00332
O14 0.00584 -0.01203 0.00886
O15 -0.00885 0.00353 0.01745
O16 0.00521 0.00705 0.00722
O17 0.00551 0.00152 0.01158
O18 0.00899 0.00244 -0.04990
O19 -0.00070 -0.00111 0.00164
O20 0.00091 0.01448 0.01559
O21 0.11248 0.01257 -0.17272
O22 0.01367 0.02705 0.02307
O23 -0.00403 -0.00371 0.01220
O24 0.00240 0.00231 0.01016
O25 -0.00489 0.00546 -0.03428
O26 -0.00171 0.01055 -0.00853
O27 0.00167 0.00068 0.00235
O28 -0.01279 -0.00455 -0.04210
O29 -0.02412 0.00703 -0.01379
O30 0.00004 0.00095 0.00422
O31 -0.05025 0.12302 -0.10326
O32 -0.00555 0.00242 0.00511
O33 0.00227 0.00214 -0.01161
O34 -0.00055 -0.00018 -0.01281
O35 0.00311 0.00858 -0.01565
O36 -0.00815 0.00913 -0.00469
K1 0.00176 0.00362 -0.00361
K2 -0.00233 -0.00133 -0.00575
K3 -0.00132 0.00267 0.00247
K4 0.00441 0.01007 0.00182
Rb1 -0.00045 0.00101 -0.00595
Rb2 0.00486 0.00571 -0.00240
Rb3 -0.01024 0.00042 -0.02063
Rb4 0.00181 0.00324 -0.00906
Ta1 -0.10226 -0.02817 -0.05163
Ta2 -0.01598 -0.07273 -0.05130
Ta3 0.00605 -0.01015 -0.00720
Ta4 -0.00389 -0.01236 -0.02034
Ta5 0.00193 0.00774 -0.02372
Ta6 -0.01542 -0.02105 -0.02539
Ta7 -0.01845 -0.12052 0.54891
Ta8 0.08445 -0.02095 -0.09142
Ta9 -0.00972 -0.01956 0.00540
Ta10 0.00097 -0.00997 0.03910
Ta11 -0.00549 -0.00901 -0.01671
Ta12 -0.00575 -0.03922 0.09664
Au1 -0.00289 -0.00153 0.00441
Au2 0.00625 0.01905 -0.00748
Au3 -0.00286 -0.01034 0.00990
Au4 -0.00265 -0.00332 0.00228

Ta9 moved by 0.01500 0.00005 -0.00002
O1 -0.00961 0.00342 0.01401
O2 -0.00004 -0.00596 0.00686
O3 -0.01947 0.00312 0.02035
O4 -0.00041 0.00336 0.00248
O5 -0.00023 -0.01082 0.00138
O6 -0.01516 0.01337 -0.00546
O7 -0.00274 0.00289 -0.00049
O8 0.03424 -0.00627 -0.02807
O9 0.01264 0.00161 -0.02108
O10 0.00067 -0.00245 -0.00122
O11 -0.00135 0.00497 -0.00114
O12 0.00688 -0.01170 -0.00646
O13 0.03644 -0.03047 0.01906
O14 0.00261 -0.00715 0.00108
O15 0.00086 -0.00020 -0.00190
O16 -0.01649 -0.01204 -0.01237
O17 0.01043 -0.00823 0.01590
O18 0.00383 -0.01876 0.00662
O19 0.03916 0.02340 0.02336
O20 -0.00186 -0.00032 0.00095
O21 -0.01835 -0.00619 0.01521
O22 -0.02200 -0.01841 -0.00280
O23 -0.00374 0.00659 -0.00789
O24 0.00353 0.00228 0.01276
O25 -0.00102 -0.00587 -0.00574
O26 0.05650 -0.04752 0.03357
O27 0.06806 -0.03263 -0.04921
O28 0.03548 0.01516 0.01740
O29 -0.01428 0.01518 -0.01390
O30 0.00465 0.00117 -0.00075
O31 -0.01745 -0.00315 -0.01071
O32 -0.01793 0.00821 0.00882
O33 -0.00572 0.00296 0.00589
O34 0.01298 0.01677 0.00862
O35 -0.00607 -0.00125 -0.00070
O36 -0.01942 0.00707 -0.00640
K1 0.00362 0.00352 -0.00030
K2 -0.00515 -0.00176 0.00380
K3 0.00507 -0.01477 0.00006
K4 0.00858 -0.00527 0.00703
Rb1 -0.00146 -0.00275 -0.00048
Rb2 -0.00503 -0.00014 -0.00311
Rb3 -0.00192 0.00477 -0.00204
Rb4 0.00173 0.00187 0.00089
Ta1 0.01616 0.00247 -0.00723
Ta2 -0.00634 0.00965 0.00244
Ta3 0.05974 -0.02161 0.07748
Ta4 -0.02219 -0.00863 0.00188
Ta5 0.01767 0.00962 0.00193
Ta6 0.05719 0.01320 -0.08331
Ta7 0.04954 0.07063 0.02855
Ta8 0.04090 0.00134 0.00089
Ta9 -0.43545 0.07743 -0.00951
Ta10 0.05824 -0.07919 -0.01424
Ta11 0.00571 -0.00515 -0.01185
Ta12 -0.00517 0.00057 -0.00628
Au1 0.01334 0.02212 -0.01339
Au2 0.01409 0.02442 -0.01306
Au3 -0.00587 -0.00745 0.00273
Au4 0.00139 0.00298 -0.00086

Ta9 moved by -0.01500 -0.00005 0.00002
O1 0.00805 -0.00221 -0.01418
O2 0.00523 -0.01048 0.00707
O3 0.01749 -0.00294 -0.01737
O4 -0.00196 -0.00361 -0.00389
O5 0.00224 0.00825 -0.00289
O6 0.01683 -0.01404 0.00052
O7 0.00285 -0.00400 -0.00119
O8 -0.03110 0.00642 0.02422
O9 -0.01671 -0.00394 0.02312
O10 -0.00298 0.00041 0.00015
O11 -0.00846 0.01007 -0.00297
O12 -0.00374 0.01101 0.00562
O13 -0.03899 0.02902 -0.01704
O14 0.00721 -0.00791 0.00301
O15 0.00339 0.00254 -0.00045
O16 0.01864 0.01392 0.01324
O17 -0.01046 0.00929 -0.01416
O18 -0.00427 0.01726 -0.00567
O19 -0.03843 -0.01848 -0.01924
O20 -0.00002 0.00118 0.00389
O21 0.01989 0.00607 -0.01765
O22 0.02408 0.01845 0.00411
O23 -0.00150 0.00989 -0.00606
O24 -0.00204 -0.00343 -0.01232
O25 0.00347 0.00156 0.01002
O26 -0.05526 0.04827 -0.03194
O27 -0.07074 0.03137 0.05855
O28 -0.03844 -0.01891 -0.02010
O29 0.01752 -0.00793 0.01178
O30 -0.00120 0.00068 -0.00022
O31 0.01386 -0.00384 0.01259
O32 0.01434 -0.00996 -0.00785
O33 0.00355 0.00008 -0.00742
O34 -0.01305 -0.01755 -0.00873
O35 0.00387 0.00166 -0.00184
O36 0.01690 -0.00257 0.00187
K1 0.00013 0.00277 0.00023
K2 0.00139 -0.00450 -0.00365
K3 -0.00855 0.01726 0.00215
K4 -0.00500 0.00295 -0.00930
Rb1 -0.00082 0.00227 -0.00095
Rb2 0.00189 0.00354 0.00212
Rb3 0.00500 -0.00813 0.00299
Rb4 0.00055 -0.00139 0.00057
Ta1 -0.02062 0.00799 -0.00046
Ta2 0.00294 -0.00871 -0.00488
Ta3 -0.05571 0.02042 -0.07349
Ta4 0.02624 -0.00659 0.00073
Ta5 -0.02175 0.00565 -0.00435
Ta6 -0.06356 -0.01727 0.08268
Ta7 -0.05576 -0.06895 -0.02706
Ta8 -0.03572 -0.01193 0.00671
Ta9 0.43830 -0.07417 0.00318
Ta10 -0.05102 0.07650 0.01242
Ta11 0.00122 0.00937 0.01196
Ta12 0.00345 -0.00080 0.00723
Au1 -0.01357 -0.02087 0.01359
Au2 -0.01369 -0.02509 0.01256
Au3 0.00757 0.00782 -0.00227
Au4 -0.00294 -0.00370 0.00070

Ta9 moved by -0.00713 0.01320 0.00001
O1 0.00541 -0.00073 -0.01000
O2 0.00336 -0.00777 0.00549
O3 0.01716 0.00015 -0.02015
O4 -0.00398 -0.00784 -0.00405
O5 -0.00127 -0.00013 -0.00224
O6 0.00755 0.00184 0.00177
O7 0.00218 -0.00376 -0.00171
O8 -0.02262 0.03213 0.00952
O9 -0.00889 0.00398 0.01300
O10 -0.00409 -0.00210 0.00105
O11 -0.00731 0.01105 -0.00279
O12 -0.00169 -0.00611 -0.00496
O13 0.00447 0.05090 -0.01318
O14 0.00635 -0.01132 0.00411
O15 0.00271 0.00130 -0.00184
O16 0.01228 0.01792 0.00550
O17 -0.00713 0.00956 -0.00662
O18 -0.00215 -0.01187 0.00261
O19 -0.03139 0.03555 -0.01436
O20 0.00096 -0.00270 0.00192
O21 -0.00644 -0.00313 0.00540
O22 0.01936 0.01840 0.00663
O23 -0.00172 0.00360 -0.00411
O24 0.00027 -0.00158 -0.00908
O25 -0.00927 -0.01729 0.00560
O26 -0.10211 0.21761 -0.13325
O27 -0.04739 0.04734 0.03509
O28 0.00435 0.05209 0.01269
O29 0.01652 -0.00917 0.00861
O30 0.00021 -0.00004 0.00243
O31 -0.00784 -0.00267 -0.00694
O32 0.01003 -0.00531 -0.00724
O33 0.00374 -0.00200 -0.00685
O34 -0.00823 -0.02327 -0.01278
O35 0.00555 -0.00451 0.00223
O36 0.01747 0.00990 0.00193
K1 0.00100 0.00253 -0.00018
K2 0.00063 -0.00175 0.00313
K3 -0.01893 0.02237 0.00691
K4 -0.00743 -0.00540 -0.00951
Rb1 -0.00155 0.00234 -0.00076
Rb2 -0.00121 0.00132 0.00469
Rb3 0.00829 0.00732 -0.00755
Rb4 0.00095 -0.00089 0.00051
Ta1 -0.01023 0.01719 0.00762
Ta2 0.00863 0.00331 -0.00411
Ta3 -0.03967 -0.07475 -0.04690
Ta4 0.01675 -0.01024 -0.00185
Ta5 -0.01468 0.00969 0.00006
Ta6 -0.04738 -0.02316 0.05562
Ta7 0.04051 0.04369 0.02388
Ta8 -0.01520 -0.00952 -0.01090
Ta9 0.27995 -0.48899 0.07304
Ta10 -0.08078 0.05823 0.04591
Ta11 0.00007 0.01076 0.00867
Ta12 0.00164 0.02173 0.00768
Au1 -0.00583 -0.01661 0.00582
Au2 0.00690 0.00717 -0.00251
Au3 0.01263 0.03945 -0.02382
Au4 -0.00146 -0.00579 0.00108

Ta9 moved by 0.00713 -0.01320 -0.00001
O1 -0.00694 0.00194 0.00981
O2 0.00185 -0.00869 0.00847
O3 -0.01924 -0.00002 0.02320
O4 0.00163 0.00761 0.00267
O5 0.00331 -0.00234 0.00074
O6 -0.00568 -0.00276 -0.00668
O7 -0.00204 0.00264 0.00006
O8 0.02372 -0.03050 -0.01132
O9 0.00469 -0.00642 -0.01081
O10 0.00179 0.00010 -0.00209
O11 -0.00252 0.00398 -0.00131
O12 0.00481 0.00553 0.00416
O13 -0.00345 -0.05587 0.01738
O14 0.00349 -0.00371 -0.00003
O15 0.00151 0.00104 -0.00044
O16 -0.01002 -0.01606 -0.00450
O17 0.00708 -0.00854 0.00843
O18 0.00173 0.01043 -0.00169
O19 0.02886 -0.03311 0.01544
O20 -0.00286 0.00358 0.00296
O21 0.00812 0.00299 -0.00805
O22 -0.01722 -0.01831 -0.00528
O23 -0.00353 0.01289 -0.00986
O24 0.00119 0.00042 0.00950
O25 0.01177 0.01316 -0.00124
O26 0.09689 -0.20054 0.12148
O27 0.04684 -0.04994 -0.03054
O28 -0.00555 -0.05102 -0.01324
O29 -0.01335 0.01629 -0.01074
O30 0.00321 0.00189 -0.00334
O31 0.00427 -0.00436 0.00883
O32 -0.01361 0.00361 0.00822
O33 -0.00588 0.00505 0.00533
O34 0.00812 0.02256 0.01276
O35 -0.00763 0.00500 -0.00481
O36 -0.02008 -0.00556 -0.00652
K1 0.00273 0.00376 0.00010
K2 -0.00436 -0.00455 -0.00306
K3 0.01508 -0.01963 -0.00458
K4 0.01094 0.00302 0.00723
Rb1 -0.00072 -0.00282 -0.00067
Rb2 -0.00191 0.00209 -0.00572
Rb3 -0.00533 -0.01083 0.00861
Rb4 0.00133 0.00136 0.00093
Ta1 0.00577 -0.00670 -0.01540
Ta2 -0.01195 -0.00246 0.00156
Ta3 0.04320 0.07489 0.04999
Ta4 -0.01262 -0.00499 0.00434
Ta5 0.01051 0.00551 -0.00259
Ta6 0.04108 0.01901 -0.05649
Ta7 -0.04700 -0.04212 -0.02238
Ta8 0.02026 -0.00096 0.01870
Ta9 -0.27247 0.47631 -0.06345
Ta10 0.08914 -0.06079 -0.04810
Ta11 0.00684 -0.00654 -0.00863
Ta12 -0.00352 -0.02216 -0.00674
Au1 0.00545 0.01767 -0.00549
Au2 -0.00676 -0.00824 0.00220
Au3 -0.01083 -0.03881 0.02393
Au4 -0.00015 0.00504 -0.00123

Ta9 moved by -0.00008 -0.00353 0.01458
O1 0.00661 -0.00276 -0.01839
O2 0.00230 -0.00672 0.00177
O3 -0.00235 -0.00785 0.00971
O4 -0.00778 -0.00784 -0.00876
O5 0.00429 0.00647 -0.00484
O6 -0.00761 0.00706 -0.00014
O7 -0.00211 -0.00308 -0.00926
O8 0.01285 -0.02559 0.04296
O9 -0.00383 -0.00012 -0.01336
O10 -0.00775 -0.00860 -0.01316
O11 -0.00754 0.01309 -0.00896
O12 0.00192 -0.00364 -0.00380
O13 -0.02535 -0.01102 0.04711
O14 0.00598 -0.00850 0.00004
O15 0.01049 0.00253 -0.01472
O16 -0.00775 -0.00880 -0.00413
O17 -0.00648 0.00845 -0.01955
O18 0.00193 -0.00517 0.00624
O19 0.01134 -0.00382 0.04169
O20 -0.00051 0.00123 -0.00376
O21 -0.01290 -0.00011 0.02012
O22 0.02147 0.02045 0.00738
O23 -0.00228 0.00822 -0.00457
O24 0.00221 -0.00398 -0.01979
O25 0.00506 0.00490 -0.00649
O26 0.06822 -0.17087 0.15810
O27 -0.06929 0.02167 0.11193
O28 0.00767 -0.00162 0.03541
O29 0.00657 0.00327 0.01698
O30 0.00472 0.00216 -0.01330
O31 -0.00748 -0.00392 -0.00316
O32 0.01162 -0.01234 -0.00646
O33 0.00554 0.00320 -0.01240
O34 0.00074 -0.00220 0.00657
O35 -0.00293 0.00056 0.00086
O36 -0.00994 -0.00007 0.01450
K1 0.00165 0.00220 0.00470
K2 0.00064 0.00092 0.00428
K3 0.00084 0.00410 -0.01200
K4 0.01313 -0.00300 0.00857
Rb1 -0.00074 0.00006 0.00183
Rb2 -0.00282 0.00626 0.00998
Rb3 -0.00316 -0.01490 -0.00029
Rb4 0.00015 -0.00137 0.00475
Ta1 0.00500 0.00624 0.01044
Ta2 -0.00432 0.00186 0.02555
Ta3 0.07055 0.01061 0.03088
Ta4 0.00923 -0.00782 0.03828
Ta5 -0.00786 0.01291 0.01641
Ta6 -0.07558 -0.01512 0.08828
Ta7 0.01826 0.02354 -0.00444
Ta8 -0.00008 -0.02315 -0.02482
Ta9 -0.01669 0.18336 -0.48225
Ta10 0.00493 0.03981 -0.09618
Ta11 0.00304 0.00773 0.03121
Ta12 -0.00753 -0.00163 0.00072
Au1 -0.01594 -0.01687 0.01196
Au2 0.00486 0.01035 -0.01055
Au3 -0.00449 -0.03473 0.01389
Au4 -0.00074 0.00402 -0.00358

Ta9 moved by 0.00008 0.00353 -0.01458
O1 -0.00807 0.00392 0.01805
O2 0.00290 -0.00971 0.01214
O3 0.00064 0.00797 -0.00707
O4 0.00538 0.00749 0.00730
O5 -0.00237 -0.00907 0.00331
O6 0.00937 -0.00782 -0.00471
O7 0.00226 0.00193 0.00760
O8 -0.01024 0.02630 -0.04594
O9 -0.00051 -0.00222 0.01559
O10 0.00538 0.00651 0.01207
O11 -0.00231 0.00197 0.00485
O12 0.00114 0.00300 0.00291
O13 0.02385 0.00948 -0.04477
O14 0.00387 -0.00656 0.00406
O15 -0.00625 -0.00020 0.01239
O16 0.00999 0.01080 0.00513
O17 0.00647 -0.00737 0.02122
O18 -0.00240 0.00371 -0.00536
O19 -0.01352 0.00683 -0.04060
O20 -0.00134 -0.00040 0.00859
O21 0.01455 -0.00004 -0.02271
O22 -0.01909 -0.02017 -0.00596
O23 -0.00294 0.00824 -0.00934
O24 -0.00071 0.00278 0.02007
O25 -0.00267 -0.00927 0.01078
O26 -0.07321 0.18386 -0.16232
O27 0.06326 -0.02185 -0.10258
O28 -0.00781 0.00296 -0.03509
O29 -0.00308 0.00380 -0.01893
O30 -0.00126 -0.00036 0.01239
O31 0.00392 -0.00312 0.00500
O32 -0.01513 0.01055 0.00746
O33 -0.00761 -0.00020 0.01073
O34 -0.00100 0.00120 -0.00683
O35 0.00081 -0.00006 -0.00347
O36 0.00751 0.00457 -0.01894
K1 0.00209 0.00408 -0.00478
K2 -0.00436 -0.00715 -0.00417
K3 -0.00438 -0.00171 0.01421
K4 -0.00974 0.00066 -0.01083
Rb1 -0.00152 -0.00052 -0.00327
Rb2 -0.00026 -0.00293 -0.01102
Rb3 0.00620 0.01135 0.00122
Rb4 0.00211 0.00182 -0.00331
Ta1 -0.00964 0.00435 -0.01794
Ta2 0.00106 -0.00090 -0.02801
Ta3 -0.06635 -0.01171 -0.02814
Ta4 -0.00502 -0.00742 -0.03564
Ta5 0.00364 0.00235 -0.01893
Ta6 0.06842 0.01101 -0.08839
Ta7 -0.02437 -0.02163 0.00620
Ta8 0.00487 0.01249 0.03228
Ta9 0.02974 -0.19804 0.48043
Ta10 0.00144 -0.04125 0.09492
Ta11 0.00381 -0.00336 -0.03095
Ta12 0.00587 0.00145 0.00051
Au1 0.01571 0.01797 -0.01160
Au2 -0.00462 -0.01142 0.01023
Au3 0.00641 0.03582 -0.01348
Au4 -0.00089 -0.00480 0.00344

Au1 moved by 0.01500 0.00005 -0.00002
O1 -0.00120 0.00062 0.00062
O2 0.00278 -0.00746 0.00615
O3 0.00244 -0.00073 -0.00203
O4 -0.00101 0.00010 -0.00092
O5 0.04453 0.04207 -0.02651
O6 0.00147 -0.00043 -0.00188
O7 -0.00001 -0.00095 -0.00065
O8 0.04650 0.03901 -0.02189
O9 -0.00236 -0.00109 0.00222
O10 0.00137 0.00055 0.00139
O11 -0.00491 0.00800 -0.00211
O12 0.00188 -0.00661 -0.00210
O13 -0.00086 -0.00161 0.00614
O14 0.00493 -0.00776 0.00234
O15 0.00150 0.00046 0.00070
O16 0.00221 0.00192 0.00119
O17 -0.00003 0.00048 0.00135
O18 0.00099 -0.00129 -0.00152
O19 0.00050 0.00273 0.00212
O20 0.00142 -0.00318 0.00229
O21 0.00177 0.00014 -0.00233
O22 0.00135 0.00065 0.00086
O23 -0.00237 0.00822 -0.00659
O24 0.00053 -0.00042 0.00083
O25 0.00288 -0.00365 0.00115
O26 0.00486 0.00230 -0.00020
O27 -0.00121 -0.00085 0.00409
O28 -0.00210 -0.00190 -0.00092
O29 0.00406 0.00246 0.00265
O30 0.00134 0.00117 -0.00043
O31 -0.00175 -0.00337 0.00045
O32 -0.00235 -0.00062 0.00072
O33 -0.00278 0.00071 0.00044
O34 -0.00300 -0.00486 -0.00268
O35 0.00196 0.00195 -0.00175
O36 0.00085 0.00227 -0.00058
K1 0.00180 0.00278 -0.00223
K2 -0.00196 -0.00320 -0.00041
K3 -0.00091 0.00145 0.00098
K4 0.00310 -0.00133 -0.00089
Rb1 -0.00119 -0.00019 -0.00099
Rb2 -0.00009 0.00606 0.00276
Rb3 0.00169 -0.00142 0.00037
Rb4 0.00131 0.00035 0.00045
Ta1 -0.00390 0.00376 -0.00079
Ta2 -0.01140 0.00835 -0.00616
Ta3 -0.00161 -0.00180 -0.00123
Ta4 0.00195 -0.00832 -0.00008
Ta5 -0.00144 0.00783 -0.00292
Ta6 -0.00187 -0.00239 -0.00231
Ta7 -0.00417 0.00277 0.00404
Ta8 0.00056 -0.00672 0.00339
Ta9 0.01449 0.00084 -0.01669
Ta10 -0.00590 0.00962 -0.00475
Ta11 0.00488 0.00223 -0.00134
Ta12 0.01299 0.01516 0.00914
Au1 -0.12741 -0.08665 0.04599
Au2 -0.00395 -0.00222 -0.00009
Au3 0.00867 -0.01038 0.00053
Au4 0.00816 -0.00558 0.01062

Au1 moved by -0.01500 -0.00005 0.00002
O1 -0.00025 0.00057 -0.00094
O2 0.00243 -0.00902 0.00779
O3 -0.00416 0.00085 0.00471
O4 -0.00134 -0.00038 -0.00050
O5 -0.04202 -0.04170 0.02356
O6 0.00040 -0.00041 -0.00301
O7 0.00017 -0.00021 -0.00102
O8 -0.04682 -0.04045 0.02276
O9 -0.00186 -0.00125 0.00006
O10 -0.00377 -0.00264 -0.00246
O11 -0.00494 0.00707 -0.00200
O12 0.00110 0.00620 0.00138
O13 -0.00214 0.00218 -0.00519
O14 0.00493 -0.00731 0.00177
O15 0.00274 0.00191 -0.00308
O16 0.00011 0.00009 -0.00018
O17 -0.00012 0.00068 0.00032
O18 -0.00160 -0.00018 0.00249
O19 -0.00240 -0.00012 -0.00063
O20 -0.00331 0.00408 0.00259
O21 0.00001 -0.00027 -0.00041
O22 0.00101 -0.00036 0.00057
O23 -0.00285 0.00826 -0.00737
O24 0.00092 -0.00076 -0.00053
O25 -0.00057 -0.00084 0.00340
O26 -0.00301 -0.00261 0.00281
O27 0.00330 -0.00218 -0.00247
O28 0.00224 0.00285 0.00113
O29 -0.00061 0.00458 -0.00460
O30 0.00210 0.00067 -0.00050
O31 -0.00168 -0.00373 0.00155
O32 -0.00107 -0.00123 0.00018
O33 0.00075 0.00229 -0.00207
O34 0.00278 0.00387 0.00245
O35 -0.00387 -0.00155 -0.00061
O36 -0.00317 0.00224 -0.00392
K1 0.00193 0.00352 0.00215
K2 -0.00176 -0.00308 0.00049
K3 -0.00262 0.00094 0.00124
K4 0.00042 -0.00105 -0.00132
Rb1 -0.00109 -0.00027 -0.00045
Rb2 -0.00302 -0.00272 -0.00373
Rb3 0.00140 -0.00198 0.00059
Rb4 0.00096 0.00011 0.00099
Ta1 -0.00080 0.00681 -0.00690
Ta2 0.00847 -0.00776 0.00381
Ta3 0.00480 0.00092 0.00384
Ta4 0.00232 -0.00691 0.00261
Ta5 -0.00287 0.00740 0.00047
Ta6 -0.00498 -0.00192 0.00216
Ta7 -0.00229 -0.00133 -0.00258
Ta8 0.00415 -0.00388 0.00429
Ta9 -0.01256 -0.00080 0.01551
Ta10 0.01218 -0.01066 0.00312
Ta11 0.00194 0.00208 0.00154
Ta12 -0.01492 -0.01548 -0.00831
Au1 0.12746 0.08729 -0.04672
Au2 0.00429 0.00121 -0.00033
Au3 -0.00749 0.01174 -0.00030
Au4 -0.00933 0.00465 -0.01016

Au1 moved by -0.00713 0.01320 0.00001
O1 -0.00132 0.00081 0.00112
O2 0.00340 -0.00926 0.00677
O3 0.00193 -0.00019 -0.00022
O4 -0.00196 -0.00202 -0.00133
O5 0.01985 0.05787 -0.03059
O6 0.00107 -0.00040 -0.00179
O7 -0.00010 -0.00115 -0.00058
O8 0.01064 0.05619 -0.01766
O9 -0.00289 -0.00110 0.00304
O10 0.00046 -0.00001 0.00017
O11 -0.00498 0.00831 -0.00192
O12 0.00135 -0.00153 -0.00184
O13 -0.00158 -0.00028 0.00513
O14 0.00484 -0.00786 0.00243
O15 0.00053 -0.00020 0.00305
O16 0.00191 0.00220 0.00179
O17 0.00043 0.00043 0.00170
O18 0.00096 -0.00065 -0.00190
O19 -0.00080 0.00287 0.00316
O20 0.00140 -0.00254 0.00273
O21 0.00140 -0.00069 -0.00190
O22 0.00162 0.00040 0.00126
O23 -0.00236 0.00768 -0.00659
O24 0.00066 -0.00051 0.00109
O25 0.00274 -0.00059 0.00082
O26 -0.00441 0.00249 0.00160
O27 -0.00191 -0.00133 0.00523
O28 -0.00375 -0.00194 -0.00031
O29 0.00305 0.00222 0.00050
O30 0.00185 0.00111 0.00007
O31 -0.00112 -0.00400 0.00079
O32 -0.00230 -0.00059 0.00122
O33 -0.00579 0.00042 0.00060
O34 -0.00445 -0.00705 -0.00271
O35 -0.00296 0.00127 -0.00374
O36 0.00016 0.00346 -0.00239
K1 0.00201 0.00184 -0.00048
K2 -0.00204 -0.00310 -0.00025
K3 -0.00208 0.00107 0.00136
K4 0.00169 -0.00184 -0.00073
Rb1 -0.00104 -0.00015 -0.00081
Rb2 0.00132 0.00505 0.00300
Rb3 0.00171 -0.00132 0.00028
Rb4 0.00104 0.00025 0.00066
Ta1 -0.00660 0.01021 -0.00043
Ta2 -0.00690 0.01690 -0.01259
Ta3 0.00098 -0.00221 -0.00268
Ta4 0.00088 -0.00898 -0.00196
Ta5 -0.00048 0.00775 -0.00435
Ta6 -0.00277 -0.00253 -0.00294
Ta7 -0.00238 0.00596 0.00249
Ta8 0.00092 -0.00445 0.00272
Ta9 0.01353 -0.00727 -0.01040
Ta10 -0.00043 0.02083 -0.01026
Ta11 0.00537 0.00339 -0.00243
Ta12 0.01422 0.01199 0.01099
Au1 -0.01521 -0.16662 0.04926
Au2 0.00065 0.00214 0.01287
Au3 -0.01409 0.00934 0.00203
Au4 -0.00789 -0.00209 -0.00416

Au1 moved by 0.00713 -0.01320 -0.00001
O1 -0.00012 0.00037 -0.00143
O2 0.00179 -0.00715 0.00717
O3 -0.00361 0.00013 0.00288
O4 -0.00038 0.00176 -0.00009
O5 -0.01561 -0.05802 0.02748
O6 0.00081 -0.00044 -0.00309
O7 0.00026 -0.00001 -0.00109
O8 -0.01201 -0.05665 0.01832
O9 -0.00134 -0.00124 -0.00075
O10 -0.00286 -0.00203 -0.00130
O11 -0.00486 0.00675 -0.00218
O12 0.00163 0.00113 0.00111
O13 -0.00142 0.00082 -0.00418
O14 0.00502 -0.00721 0.00167
O15 0.00370 0.00256 -0.00540
O16 0.00043 -0.00018 -0.00077
O17 -0.00058 0.00072 -0.00003
O18 -0.00156 -0.00077 0.00285
O19 -0.00110 -0.00025 -0.00167
O20 -0.00331 0.00346 0.00216
O21 0.00038 0.00056 -0.00085
O22 0.00074 -0.00011 0.00017
O23 -0.00287 0.00880 -0.00736
O24 0.00079 -0.00068 -0.00078
O25 -0.00039 -0.00376 0.00369
O26 0.00647 -0.00281 0.00092
O27 0.00400 -0.00169 -0.00361
O28 0.00388 0.00287 0.00051
O29 0.00039 0.00484 -0.00245
O30 0.00159 0.00072 -0.00099
O31 -0.00234 -0.00306 0.00118
O32 -0.00113 -0.00125 -0.00029
O33 0.00375 0.00259 -0.00226
O34 0.00426 0.00609 0.00251
O35 0.00085 -0.00090 0.00124
O36 -0.00251 0.00101 -0.00208
K1 0.00171 0.00447 0.00039
K2 -0.00168 -0.00318 0.00034
K3 -0.00146 0.00131 0.00085
K4 0.00184 -0.00052 -0.00147
Rb1 -0.00124 -0.00031 -0.00064
Rb2 -0.00448 -0.00169 -0.00398
Rb3 0.00139 -0.00208 0.00068
Rb4 0.00124 0.00021 0.00078
Ta1 0.00197 0.00026 -0.00723
Ta2 0.00392 -0.01619 0.01008
Ta3 0.00221 0.00133 0.00526
Ta4 0.00340 -0.00623 0.00447
Ta5 -0.00382 0.00748 0.00185
Ta6 -0.00409 -0.00178 0.00276
Ta7 -0.00408 -0.00453 -0.00101
Ta8 0.00378 -0.00613 0.00495
Ta9 -0.01152 0.00736 0.00907
Ta10 0.00669 -0.02209 0.00883
Ta11 0.00144 0.00091 0.00263
Ta12 -0.01607 -0.01237 -0.01013
Au1 0.01534 0.16628 -0.04942
Au2 -0.00027 -0.00304 -0.01280
Au3 0.01461 -0.00784 -0.00164
Au4 0.00645 0.00140 0.00419

Au1 moved by -0.00008 -0.00353 0.01458
O1 -0.00010 0.00054 -0.00161
O2 0.00253 -0.00906 0.00814
O3 -0.00413 0.00070 0.00488
O4 -0.00108 0.00055 -0.00029
O5 -0.02556 -0.05046 0.04976
O6 0.00087 -0.00035 -0.00327
O7 0.00007 -0.00012 -0.00135
O8 -0.03795 -0.06580 0.04988
O9 -0.00107 -0.00102 -0.00112
O10 -0.00420 -0.00252 -0.00166
O11 -0.00530 0.00707 -0.00259
O12 0.00160 0.00848 0.00304
O13 -0.00176 0.00032 -0.00078
O14 0.00492 -0.00729 0.00149
O15 0.00396 0.00207 -0.00449
O16 0.00020 0.00004 -0.00118
O17 -0.00089 0.00085 -0.00047
O18 -0.00075 0.00188 0.00351
O19 -0.00282 -0.00199 0.00076
O20 -0.00376 0.00399 0.00277
O21 0.00007 0.00016 -0.00023
O22 0.00057 -0.00036 -0.00007
O23 -0.00286 0.00851 -0.00772
O24 0.00069 -0.00068 -0.00109
O25 -0.00076 -0.00198 0.00430
O26 0.00055 -0.00281 0.00197
O27 0.00425 -0.00201 -0.00338
O28 0.00559 0.00465 0.00113
O29 -0.00007 0.00578 -0.00368
O30 0.00146 0.00077 -0.00067
O31 -0.00175 -0.00302 0.00219
O32 -0.00107 -0.00117 -0.00051
O33 0.00242 0.00259 -0.00186
O34 0.00501 0.00942 0.00343
O35 0.00296 -0.00160 0.00304
O36 -0.00311 0.00045 -0.00144
K1 0.00058 0.00388 0.00458
K2 -0.00176 -0.00324 0.00082
K3 -0.00189 0.00132 0.00111
K4 0.00117 -0.00071 -0.00179
Rb1 -0.00119 -0.00021 -0.00036
Rb2 -0.00068 0.00323 -0.00114
Rb3 0.00157 -0.00177 0.00085
Rb4 0.00105 0.00014 0.00105
Ta1 0.00035 0.00440 -0.00883
Ta2 0.00853 -0.01980 0.01046
Ta3 0.00204 -0.00114 0.00649
Ta4 0.00442 -0.00641 0.00523
Ta5 -0.00332 0.00756 0.00240
Ta6 -0.00424 -0.00204 0.00387
Ta7 -0.00317 -0.00418 -0.00517
Ta8 0.00386 -0.00528 0.00555
Ta9 -0.01738 0.00110 0.01562
Ta10 0.00831 -0.02275 0.00594
Ta11 0.00186 0.00139 0.00246
Ta12 -0.01926 -0.01478 -0.01625
Au1 0.06540 0.13522 -0.15073
Au2 0.00067 0.01361 0.01256
Au3 0.00136 0.00408 -0.00238
Au4 0.01297 -0.00019 0.00686

Au1 moved by 0.00008 0.00353 -0.01458
O1 -0.00135 0.00065 0.00131
O2 0.00268 -0.00741 0.00581
O3 0.00239 -0.00059 -0.00220
O4 -0.00127 -0.00083 -0.00114
O5 0.02986 0.05204 -0.05243
O6 0.00100 -0.00049 -0.00160
O7 0.00008 -0.00102 -0.00031
O8 0.03553 0.06265 -0.04909
O9 -0.00316 -0.00132 0.00343
O10 0.00178 0.00051 0.00048
O11 -0.00454 0.00798 -0.00149
O12 0.00140 -0.00893 -0.00380
O13 -0.00124 0.00024 0.00174
O14 0.00494 -0.00778 0.00262
O15 0.00027 0.00029 0.00215
O16 0.00212 0.00198 0.00220
O17 0.00074 0.00030 0.00214
O18 0.00015 -0.00335 -0.00253
O19 0.00090 0.00455 0.00084
O20 0.00188 -0.00310 0.00211
O21 0.00173 -0.00028 -0.00252
O22 0.00179 0.00065 0.00150
O23 -0.00236 0.00796 -0.00623
O24 0.00076 -0.00051 0.00139
O25 0.00312 -0.00249 0.00023
O26 0.00151 0.00239 0.00059
O27 -0.00217 -0.00102 0.00502
O28 -0.00543 -0.00372 -0.00093
O29 0.00352 0.00128 0.00175
O30 0.00198 0.00106 -0.00026
O31 -0.00168 -0.00407 -0.00020
O32 -0.00237 -0.00067 0.00144
O33 -0.00445 0.00043 0.00022
O34 -0.00523 -0.01041 -0.00366
O35 -0.00508 0.00198 -0.00555
O36 0.00074 0.00398 -0.00298
K1 0.00320 0.00241 -0.00480
K2 -0.00197 -0.00305 -0.00073
K3 -0.00164 0.00105 0.00109
K4 0.00235 -0.00166 -0.00041
Rb1 -0.00108 -0.00025 -0.00108
Rb2 -0.00243 0.00012 0.00019
Rb3 0.00153 -0.00164 0.00011
Rb4 0.00122 0.00032 0.00039
Ta1 -0.00505 0.00613 0.00118
Ta2 -0.01160 0.02068 -0.01294
Ta3 0.00117 0.00023 -0.00388
Ta4 -0.00017 -0.00877 -0.00274
Ta5 -0.00097 0.00767 -0.00491
Ta6 -0.00261 -0.00227 -0.00406
Ta7 -0.00334 0.00562 0.00665
Ta8 0.00083 -0.00530 0.00211
Ta9 0.01907 -0.00093 -0.01684
Ta10 -0.00193 0.02139 -0.00752
Ta11 0.00497 0.00292 -0.00224
Ta12 0.01739 0.01439 0.01713
Au1 -0.06561 -0.13413 0.14960
Au2 -0.00036 -0.01388 -0.01225
Au3 0.00033 -0.00337 0.00250
Au4 -0.01385 -0.00058 -0.00657

Au3 moved by 0.01500 0.00005 -0.00002
O1 -0.00113 0.00064 0.00021
O2 0.00312 -0.01032 0.00888
O3 0.00123 -0.00014 -0.00066
O4 0.00060 0.00120 -0.00003
O5 0.00437 0.00149 -0.00288
O6 0.00152 -0.00087 -0.00223
O7 -0.00017 -0.00046 -0.00085
O8 0.00222 -0.00268 -0.00043
O9 -0.00224 -0.00113 0.00176
O10 -0.00036 0.00012 -0.00153
O11 -0.00471 0.00749 -0.00191
O12 0.00237 -0.00048 -0.00079
O13 0.00323 -0.00277 0.00130
O14 0.00476 -0.00751 0.00227
O15 0.00003 0.00137 0.00136
O16 0.00176 0.00153 0.00127
O17 0.00005 0.00032 0.00120
O18 0.00157 0.00245 -0.00136
O19 0.00074 -0.00050 0.00389
O20 -0.00146 -0.00089 0.00601
O21 0.00152 0.00001 -0.00290
O22 0.00099 -0.00016 0.00052
O23 -0.00237 0.00811 -0.00686
O24 0.00084 -0.00048 0.00036
O25 0.05878 0.06687 -0.02873
O26 0.05074 0.04922 -0.02496
O27 -0.00066 -0.00202 0.00241
O28 -0.00294 -0.00296 -0.00139
O29 0.00257 0.00376 -0.00103
O30 0.00202 0.00142 -0.00072
O31 -0.00274 -0.00866 0.00063
O32 -0.00217 -0.00084 0.00092
O33 -0.00088 0.00166 -0.00071
O34 -0.00021 -0.00098 -0.00051
O35 -0.00198 0.00088 -0.00179
O36 -0.00063 0.00230 -0.00233
K1 0.00191 0.00316 -0.00031
K2 -0.00197 -0.00332 -0.00031
K3 0.00218 0.00097 -0.00342
K4 0.00586 0.00162 0.00089
Rb1 -0.00123 -0.00028 -0.00096
Rb2 -0.00164 0.00181 -0.00025
Rb3 0.00178 -0.00150 0.00050
Rb4 0.00134 0.00052 0.00052
Ta1 -0.01125 0.01062 -0.00824
Ta2 0.00788 -0.00081 -0.01266
Ta3 0.00006 -0.00080 -0.00030
Ta4 0.00091 -0.00793 0.00052
Ta5 -0.00115 0.00753 -0.00271
Ta6 -0.00229 -0.00172 -0.00165
Ta7 0.00740 0.01158 0.00717
Ta8 0.00055 -0.00510 0.00459
Ta9 -0.00606 0.01026 -0.00410
Ta10 0.00172 -0.00021 0.00130
Ta11 0.00394 0.00137 0.00029
Ta12 0.00137 0.00027 0.00076
Au1 0.00817 -0.01175 -0.00220
Au2 0.00917 -0.00401 0.01321
Au3 -0.14799 -0.11896 0.05894
Au4 -0.00102 -0.00032 0.00002

Au3 moved by -0.01500 -0.00005 0.00002
O1 -0.00032 0.00055 -0.00050
O2 0.00210 -0.00615 0.00507
O3 -0.00305 0.00025 0.00343
O4 -0.00298 -0.00153 -0.00136
O5 -0.00226 -0.00416 0.00138
O6 0.00036 0.00002 -0.00266
O7 0.00034 -0.00069 -0.00080
O8 -0.00157 0.00413 -0.00054
O9 -0.00198 -0.00122 0.00052
O10 -0.00200 -0.00218 0.00043
O11 -0.00515 0.00758 -0.00220
O12 0.00076 -0.00013 0.00000
O13 -0.00618 0.00323 -0.00046
O14 0.00510 -0.00756 0.00183
O15 0.00424 0.00099 -0.00369
O16 0.00057 0.00048 -0.00025
O17 -0.00020 0.00083 0.00048
O18 -0.00201 -0.00394 0.00234
O19 -0.00259 0.00314 -0.00239
O20 -0.00045 0.00178 -0.00124
O21 0.00023 -0.00013 0.00022
O22 0.00135 0.00044 0.00091
O23 -0.00286 0.00837 -0.00709
O24 0.00061 -0.00070 -0.00003
O25 -0.05546 -0.06777 0.03156
O26 -0.04884 -0.05241 0.02895
O27 0.00274 -0.00101 -0.00071
O28 0.00314 0.00384 0.00157
O29 0.00085 0.00331 -0.00098
O30 0.00141 0.00043 -0.00021
O31 -0.00074 0.00169 0.00136
O32 -0.00127 -0.00100 0.00003
O33 -0.00122 0.00137 -0.00090
O34 0.00001 0.00003 0.00030
O35 -0.00017 -0.00039 -0.00080
O36 -0.00176 0.00215 -0.00219
K1 0.00181 0.00312 0.00022
K2 -0.00176 -0.00297 0.00040
K3 -0.00579 0.00136 0.00575
K4 -0.00241 -0.00409 -0.00311
Rb1 -0.00104 -0.00017 -0.00048
Rb2 -0.00146 0.00160 -0.00071
Rb3 0.00131 -0.00190 0.00046
Rb4 0.00094 -0.00007 0.00092
Ta1 0.00679 -0.00008 0.00061
Ta2 -0.01134 0.00184 0.01026
Ta3 0.00316 -0.00006 0.00290
Ta4 0.00339 -0.00730 0.00200
Ta5 -0.00314 0.00771 0.00019
Ta6 -0.00453 -0.00259 0.00140
Ta7 -0.01412 -0.01017 -0.00589
Ta8 0.00422 -0.00545 0.00309
Ta9 0.00754 -0.00948 0.00270
Ta10 0.00479 -0.00117 -0.00275
Ta11 0.00288 0.00290 -0.00017
Ta12 -0.00299 -0.00054 0.00034
Au1 -0.00799 0.01205 0.00239
Au2 -0.00831 0.00287 -0.01279
Au3 0.14791 0.11943 -0.05898
Au4 -0.00059 -0.00046 -0.00015

Au3 moved by -0.00713 0.01320 0.00001
O1 -0.00105 0.00092 0.00123
O2 0.00362 -0.01032 0.00829
O3 0.00197 -0.00097 -0.00087
O4 0.00105 0.00160 0.00024
O5 -0.00330 -0.00004 -0.00005
O6 0.00160 -0.00116 -0.00236
O7 0.00038 -0.00065 -0.00020
O8 0.00348 0.00208 -0.00217
O9 -0.00234 -0.00124 0.00217
O10 0.00056 0.00200 0.00159
O11 -0.00491 0.00763 -0.00210
O12 -0.00597 -0.00007 -0.00092
O13 0.00030 -0.00271 0.00241
O14 0.00488 -0.00769 0.00243
O15 -0.00142 0.00055 0.00285
O16 0.00179 0.00159 0.00145
O17 0.00033 0.00015 0.00204
O18 -0.00188 0.00013 -0.00138
O19 0.00119 0.00267 0.00032
O20 -0.00101 -0.00077 0.00508
O21 0.00117 0.00010 -0.00403
O22 0.00047 -0.00082 0.00049
O23 -0.00267 0.00851 -0.00700
O24 0.00073 -0.00009 0.00140
O25 0.02111 0.08057 -0.02740
O26 0.03148 0.08705 -0.02872
O27 -0.00163 -0.00301 0.00764
O28 -0.00537 -0.00725 -0.00307
O29 0.00223 0.00333 -0.00104
O30 0.00164 0.00199 -0.00036
O31 -0.00240 -0.00449 0.00000
O32 -0.00292 -0.00044 0.00174
O33 -0.00096 0.00210 -0.00125
O34 -0.00028 -0.00068 -0.00065
O35 -0.00212 0.00175 -0.00224
O36 -0.00085 0.00144 -0.00232
K1 0.00179 0.00308 0.00001
K2 -0.00199 -0.00331 -0.00071
K3 -0.00214 -0.00094 0.00216
K4 0.00379 -0.00096 0.00041
Rb1 -0.00124 -0.00020 -0.00107
Rb2 -0.00159 0.00246 -0.00008
Rb3 0.00164 -0.00157 0.00036
Rb4 0.00132 0.00056 0.00048
Ta1 -0.00581 0.01772 -0.00919
Ta2 0.00916 -0.00751 -0.01518
Ta3 -0.00021 0.00043 -0.00107
Ta4 0.00138 -0.00859 -0.00036
Ta5 -0.00089 0.00731 -0.00404
Ta6 -0.00042 -0.00134 -0.00508
Ta7 0.01135 0.01457 0.01200
Ta8 0.00175 -0.00391 0.00628
Ta9 -0.00295 0.03104 -0.02234
Ta10 -0.00086 0.00307 0.00189
Ta11 0.00134 -0.00091 -0.00249
Ta12 0.00111 -0.00415 0.00355
Au1 -0.01321 0.00909 0.00523
Au2 -0.00836 -0.00297 -0.00707
Au3 -0.03321 -0.21671 0.08303
Au4 -0.00065 -0.00003 0.00003

Au3 moved by 0.00713 -0.01320 -0.00001
O1 -0.00040 0.00026 -0.00153
O2 0.00162 -0.00617 0.00566
O3 -0.00380 0.00114 0.00364
O4 -0.00346 -0.00189 -0.00173
O5 0.00525 -0.00263 -0.00142
O6 0.00027 0.00031 -0.00253
O7 -0.00023 -0.00050 -0.00146
O8 -0.00287 -0.00081 0.00125
O9 -0.00189 -0.00111 0.00012
O10 -0.00290 -0.00406 -0.00262
O11 -0.00495 0.00745 -0.00200
O12 0.00907 -0.00053 0.00013
O13 -0.00323 0.00315 -0.00159
O14 0.00498 -0.00739 0.00168
O15 0.00567 0.00179 -0.00517
O16 0.00053 0.00042 -0.00042
O17 -0.00047 0.00100 -0.00037
O18 0.00131 -0.00167 0.00235
O19 -0.00306 -0.00008 0.00122
O20 -0.00087 0.00165 -0.00031
O21 0.00060 -0.00019 0.00137
O22 0.00189 0.00111 0.00095
O23 -0.00257 0.00797 -0.00695
O24 0.00071 -0.00109 -0.00108
O25 -0.01597 -0.08250 0.03017
O26 -0.03245 -0.09097 0.03371
O27 0.00373 -0.00001 -0.00600
O28 0.00558 0.00814 0.00326
O29 0.00120 0.00372 -0.00094
O30 0.00178 -0.00013 -0.00057
O31 -0.00106 -0.00248 0.00200
O32 -0.00051 -0.00139 -0.00082
O33 -0.00115 0.00092 -0.00034
O34 0.00007 -0.00029 0.00043
O35 -0.00001 -0.00123 -0.00036
O36 -0.00153 0.00301 -0.00220
K1 0.00193 0.00320 -0.00010
K2 -0.00173 -0.00297 0.00080
K3 -0.00141 0.00327 0.00008
K4 -0.00026 -0.00143 -0.00260
Rb1 -0.00103 -0.00026 -0.00037
Rb2 -0.00150 0.00094 -0.00088
Rb3 0.00145 -0.00184 0.00060
Rb4 0.00095 -0.00011 0.00096
Ta1 0.00128 -0.00714 0.00148
Ta2 -0.01261 0.00854 0.01284
Ta3 0.00343 -0.00129 0.00366
Ta4 0.00290 -0.00664 0.00288
Ta5 -0.00341 0.00793 0.00153
Ta6 -0.00643 -0.00298 0.00488
Ta7 -0.01800 -0.01322 -0.01069
Ta8 0.00302 -0.00664 0.00139
Ta9 0.00437 -0.03059 0.02129
Ta10 0.00737 -0.00441 -0.00336
Ta11 0.00552 0.00522 0.00262
Ta12 -0.00275 0.00389 -0.00243
Au1 0.01400 -0.00888 -0.00522
Au2 0.00893 0.00211 0.00700
Au3 0.03409 0.21911 -0.08374
Au4 -0.00098 -0.00075 -0.00016

Au3 moved by -0.00008 -0.00353 0.01458
O1 -0.00057 0.00028 -0.00179
O2 0.00178 -0.00591 0.00550
O3 -0.00405 0.00081 0.00478
O4 -0.00382 -0.00160 -0.00164
O5 0.00039 -0.00387 0.00083
O6 0.00060 -0.00014 -0.00289
O7 -0.00057 -0.00028 -0.00170
O8 -0.00275 0.00260 0.00039
O9 -0.00138 -0.00101 -0.00061
O10 -0.00129 -0.00226 0.00169
O11 -0.00488 0.00711 -0.00230
O12 0.00664 -0.00009 0.00079
O13 -0.00381 0.00389 0.00055
O14 0.00481 -0.00722 0.00151
O15 0.00542 0.00109 -0.00489
O16 0.00031 0.00026 -0.00064
O17 -0.00068 0.00084 -0.00061
O18 0.00232 -0.00124 0.00293
O19 -0.00346 -0.00147 0.00211
O20 -0.00069 0.00088 0.00216
O21 -0.00015 0.00043 0.00194
O22 0.00120 0.00016 0.00042
O23 -0.00267 0.00801 -0.00740
O24 0.00058 -0.00093 -0.00145
O25 -0.03408 -0.08183 0.06345
O26 -0.04752 -0.08261 0.06346
O27 0.00368 -0.00090 -0.00339
O28 0.00849 0.01287 0.00386
O29 0.00107 0.00299 -0.00076
O30 0.00142 0.00036 -0.00108
O31 0.00021 0.00198 0.00251
O32 -0.00084 -0.00105 -0.00071
O33 -0.00197 0.00126 0.00041
O34 0.00041 0.00033 0.00095
O35 0.00003 -0.00095 -0.00010
O36 -0.00161 0.00239 -0.00229
K1 0.00179 0.00326 0.00013
K2 -0.00179 -0.00312 0.00093
K3 -0.00705 0.00195 0.00554
K4 0.00119 -0.00054 -0.00294
Rb1 -0.00111 -0.00030 -0.00018
Rb2 -0.00139 0.00115 -0.00108
Rb3 0.00152 -0.00175 0.00090
Rb4 0.00102 0.00007 0.00105
Ta1 0.00257 -0.00752 0.00132
Ta2 -0.01726 0.00178 0.01289
Ta3 0.00336 -0.00096 0.00452
Ta4 0.00260 -0.00596 0.00549
Ta5 -0.00292 0.00755 0.00195
Ta6 -0.00525 -0.00258 0.00476
Ta7 -0.01900 -0.01309 -0.01522
Ta8 0.00367 -0.00485 0.00387
Ta9 0.00513 -0.03441 0.01332
Ta10 0.00600 -0.00244 -0.00422
Ta11 0.00714 0.00410 0.00298
Ta12 -0.00241 0.00174 -0.00358
Au1 0.00276 0.00192 -0.00283
Au2 0.01178 0.00149 0.00718
Au3 0.08582 0.19769 -0.16301
Au4 -0.00075 -0.00034 0.00025

Au3 moved by 0.00008 0.00353 -0.01458
O1 -0.00088 0.00091 0.00151
O2 0.00345 -0.01056 0.00844
O3 0.00223 -0.00068 -0.00200
O4 0.00140 0.00134 0.00012
O5 0.00157 0.00123 -0.00227
O6 0.00128 -0.00071 -0.00200
O7 0.00074 -0.00089 0.00005
O8 0.00336 -0.00112 -0.00136
O9 -0.00285 -0.00135 0.00290
O10 -0.00107 0.00012 -0.00303
O11 -0.00498 0.00797 -0.00181
O12 -0.00348 -0.00050 -0.00158
O13 0.00088 -0.00343 0.00029
O14 0.00505 -0.00786 0.00260
O15 -0.00117 0.00126 0.00259
O16 0.00202 0.00177 0.00167
O17 0.00054 0.00031 0.00230
O18 -0.00289 -0.00030 -0.00194
O19 0.00161 0.00399 -0.00050
O20 -0.00121 -0.00002 0.00263
O21 0.00190 -0.00056 -0.00462
O22 0.00115 0.00013 0.00101
O23 -0.00256 0.00847 -0.00655
O24 0.00087 -0.00025 0.00178
O25 0.03948 0.08224 -0.06002
O26 0.04662 0.07640 -0.05944
O27 -0.00161 -0.00211 0.00509
O28 -0.00827 -0.01193 -0.00367
O29 0.00235 0.00410 -0.00125
O30 0.00201 0.00147 0.00020
O31 -0.00365 -0.00894 -0.00052
O32 -0.00259 -0.00079 0.00165
O33 -0.00011 0.00175 -0.00202
O34 -0.00063 -0.00130 -0.00116
O35 -0.00215 0.00145 -0.00251
O36 -0.00077 0.00207 -0.00222
K1 0.00193 0.00302 -0.00021
K2 -0.00193 -0.00316 -0.00085
K3 0.00337 0.00040 -0.00322
K4 0.00230 -0.00187 0.00076
Rb1 -0.00116 -0.00016 -0.00126
Rb2 -0.00170 0.00226 0.00012
Rb3 0.00158 -0.00165 0.00006
Rb4 0.00125 0.00038 0.00039
Ta1 -0.00711 0.01814 -0.00892
Ta2 0.01398 -0.00074 -0.01525
Ta3 -0.00014 0.00010 -0.00193
Ta4 0.00175 -0.00928 -0.00303
Ta5 -0.00137 0.00769 -0.00448
Ta6 -0.00159 -0.00172 -0.00501
Ta7 0.01225 0.01435 0.01645
Ta8 0.00106 -0.00571 0.00381
Ta9 -0.00368 0.03469 -0.01451
Ta10 0.00054 0.00107 0.00277
Ta11 -0.00034 0.00026 -0.00288
Ta12 0.00074 -0.00202 0.00468
Au1 -0.00314 -0.00091 0.00315
Au2 -0.01074 -0.00244 -0.00708
Au3 -0.08460 -0.19594 0.16247
Au4 -0.00088 -0.00043 -0.00038
```

### The stretched cell

Its vectors, as rows in Å, are:

```
 9.5080  -0.0356   0.0175
-4.7548   8.7720  -0.0094
-0.0017  -2.7709  11.3384
```

It returned this stress in GPa, positive in tension:

```
 0.9230  -0.0040   0.0007
-0.0040   0.9246  -0.0030
 0.0007  -0.0030   0.9188
```

So its pressure is -0.9215 GPa from the relaxed cell's -0.0006, at a volume +1.20% from it. The largest force left on an atom is 10.5 meV/Å. Its displaced cells returned these forces in eV/Å, with the shifts in Å:

```
at rest
O1 -0.00069 0.00022 -0.00026
O2 0.00251 -0.00781 0.00656
O3 -0.00098 0.00004 0.00145
O4 -0.00119 -0.00017 -0.00066
O5 0.00113 -0.00145 -0.00062
O6 0.00110 -0.00050 -0.00211
O7 -0.00004 -0.00030 -0.00066
O8 0.00004 0.00085 -0.00049
O9 -0.00181 -0.00116 0.00099
O10 -0.00111 -0.00078 -0.00029
O11 -0.00380 0.00749 -0.00216
O12 0.00151 -0.00011 -0.00050
O13 -0.00151 0.00011 0.00050
O14 0.00380 -0.00749 0.00216
O15 0.00181 0.00116 -0.00099
O16 0.00111 0.00078 0.00029
O17 0.00004 0.00030 0.00066
O18 -0.00004 -0.00085 0.00049
O19 -0.00113 0.00145 0.00062
O20 -0.00110 0.00050 0.00211
O21 0.00098 -0.00004 -0.00145
O22 0.00119 0.00017 0.00066
O23 -0.00251 0.00781 -0.00656
O24 0.00069 -0.00022 0.00026
O25 0.00132 -0.00233 0.00223
O26 0.00094 -0.00020 0.00122
O27 0.00100 -0.00143 0.00069
O28 -0.00007 0.00041 0.00009
O29 0.00170 0.00335 -0.00092
O30 0.00184 0.00075 -0.00053
O31 -0.00170 -0.00335 0.00092
O32 -0.00184 -0.00075 0.00053
O33 -0.00100 0.00143 -0.00069
O34 0.00007 -0.00041 -0.00009
O35 -0.00094 0.00020 -0.00122
O36 -0.00132 0.00233 -0.00223
K1 0.00172 0.00270 -0.00004
K2 -0.00172 -0.00270 0.00004
K3 -0.00157 0.00095 0.00115
K4 0.00157 -0.00095 -0.00115
Rb1 -0.00122 -0.00058 -0.00091
Rb2 -0.00163 0.00153 -0.00021
Rb3 0.00163 -0.00153 0.00021
Rb4 0.00122 0.00058 0.00091
Ta1 -0.00229 0.00496 -0.00373
Ta2 -0.00140 0.00028 -0.00133
Ta3 0.00140 -0.00028 0.00133
Ta4 0.00155 -0.00764 0.00156
Ta5 -0.00155 0.00764 -0.00156
Ta6 -0.00351 -0.00235 -0.00030
Ta7 -0.00321 0.00081 0.00087
Ta8 0.00229 -0.00496 0.00373
Ta9 0.00078 -0.00003 -0.00041
Ta10 0.00321 -0.00081 -0.00087
Ta11 0.00351 0.00235 0.00030
Ta12 -0.00078 0.00003 0.00041
Au1 -0.00018 0.00037 0.00004
Au2 0.00018 -0.00037 -0.00004
Au3 0.00069 0.00051 0.00004
Au4 -0.00069 -0.00051 -0.00004

O1 moved by 0.01500 -0.00006 0.00003
O1 -0.20659 -0.03984 0.03124
O2 0.00218 -0.00324 0.00408
O3 -0.00115 0.00055 0.00260
O4 0.01731 0.01946 0.00753
O5 0.00063 -0.00105 -0.00331
O6 0.00117 0.00084 0.00087
O7 -0.01805 -0.00278 -0.00769
O8 0.00228 0.00045 -0.00173
O9 0.00686 -0.00048 -0.00403
O10 0.00765 0.00395 0.00343
O11 0.00025 0.00208 -0.00119
O12 0.00162 -0.00095 -0.00214
O13 0.00064 -0.00018 0.00187
O14 0.01493 -0.03089 0.00540
O15 0.02340 -0.01068 -0.01581
O16 0.01509 0.00312 0.01239
O17 0.01575 -0.01039 0.00004
O18 -0.00006 -0.00121 0.00034
O19 0.00265 0.00160 0.00250
O20 0.00403 -0.00205 0.00144
O21 0.00045 -0.00010 -0.00062
O22 -0.01091 -0.00557 0.00067
O23 -0.00236 0.00814 -0.00591
O24 0.05234 0.02091 -0.00428
O25 0.00302 -0.00299 0.00074
O26 0.00095 0.00109 -0.00002
O27 0.02165 0.00189 -0.02241
O28 -0.00106 -0.00170 -0.00128
O29 0.00185 0.00354 -0.00018
O30 0.01550 -0.00555 0.00788
O31 -0.00026 -0.00353 0.00188
O32 -0.01931 0.00643 0.00331
O33 -0.00879 -0.00046 0.00253
O34 -0.00038 -0.00104 -0.00034
O35 -0.00129 0.00028 -0.00138
O36 -0.00113 0.00245 -0.00116
K1 0.00385 0.00182 0.00024
K2 -0.00492 -0.00387 0.00039
K3 -0.00099 0.00023 0.00121
K4 0.00254 -0.00082 -0.00103
Rb1 -0.00087 -0.00220 -0.00070
Rb2 -0.00135 0.00200 0.00028
Rb3 0.00166 0.00020 -0.00019
Rb4 0.00258 0.00154 0.00091
Ta1 -0.00920 -0.00244 -0.00533
Ta2 -0.01686 0.00137 0.00951
Ta3 -0.01281 -0.00646 -0.00390
Ta4 -0.02183 -0.00055 -0.00354
Ta5 -0.00548 0.05641 -0.01355
Ta6 0.06458 -0.00251 -0.03127
Ta7 -0.00281 0.00309 0.00154
Ta8 0.00536 -0.00574 0.00017
Ta9 -0.00795 0.00225 0.00768
Ta10 0.00308 -0.00023 -0.00239
Ta11 0.05970 0.00440 0.02023
Ta12 0.00181 0.00109 0.00224
Au1 -0.00064 -0.00057 0.00043
Au2 -0.00001 -0.00057 -0.00009
Au3 0.00031 -0.00008 0.00007
Au4 -0.00059 -0.00044 -0.00016

O1 moved by -0.01500 0.00006 -0.00003
O1 0.20145 0.03805 -0.03040
O2 0.00286 -0.01239 0.00904
O3 -0.00082 -0.00048 0.00030
O4 -0.01962 -0.01988 -0.00895
O5 0.00167 -0.00186 0.00210
O6 0.00109 -0.00189 -0.00511
O7 0.01799 0.00171 0.00624
O8 -0.00220 0.00124 0.00075
O9 -0.01046 -0.00186 0.00600
O10 -0.00989 -0.00551 -0.00399
O11 -0.00784 0.01285 -0.00313
O12 0.00142 0.00073 0.00115
O13 -0.00366 0.00040 -0.00088
O14 -0.00750 0.01611 -0.00109
O15 -0.02015 0.01330 0.01405
O16 -0.01304 -0.00152 -0.01200
O17 -0.01552 0.01078 0.00121
O18 -0.00002 -0.00049 0.00064
O19 -0.00493 0.00131 -0.00128
O20 -0.00627 0.00311 0.00279
O21 0.00151 0.00004 -0.00224
O22 0.01329 0.00599 0.00086
O23 -0.00266 0.00751 -0.00723
O24 -0.04948 -0.02057 0.00463
O25 -0.00039 -0.00165 0.00375
O26 0.00091 -0.00148 0.00247
O27 -0.01949 -0.00471 0.02381
O28 0.00090 0.00251 0.00145
O29 0.00156 0.00315 -0.00165
O30 -0.01172 0.00694 -0.00873
O31 -0.00314 -0.00316 -0.00005
O32 0.01558 -0.00821 -0.00195
O33 0.00680 0.00329 -0.00398
O34 0.00053 0.00021 0.00015
O35 -0.00058 0.00012 -0.00106
O36 -0.00150 0.00219 -0.00332
K1 -0.00094 0.00329 -0.00012
K2 0.00147 -0.00155 -0.00030
K3 -0.00214 0.00167 0.00109
K4 0.00060 -0.00108 -0.00126
Rb1 -0.00156 0.00106 -0.00112
Rb2 -0.00192 0.00107 -0.00069
Rb3 0.00161 -0.00326 0.00061
Rb4 -0.00012 -0.00044 0.00092
Ta1 0.00468 0.01235 -0.00215
Ta2 0.01412 -0.00086 -0.01229
Ta3 0.01563 0.00600 0.00665
Ta4 0.02501 -0.01459 0.00659
Ta5 0.00176 -0.04081 0.01023
Ta6 -0.06965 -0.00227 0.02607
Ta7 -0.00360 -0.00148 0.00017
Ta8 -0.00091 -0.00426 0.00727
Ta9 0.00954 -0.00230 -0.00847
Ta10 0.00334 -0.00137 0.00067
Ta11 -0.05110 0.00235 -0.01657
Ta12 -0.00345 -0.00103 -0.00139
Au1 0.00027 0.00132 -0.00035
Au2 0.00037 -0.00018 0.00001
Au3 0.00106 0.00109 0.00000
Au4 -0.00078 -0.00057 0.00008

O1 moved by -0.00715 0.01319 -0.00001
O1 0.06257 -0.12364 -0.03059
O2 0.00342 -0.00611 0.00602
O3 -0.00152 0.00024 0.00283
O4 0.00064 0.00415 0.00067
O5 0.00115 -0.00306 0.00052
O6 0.00395 -0.00202 -0.00206
O7 0.01164 0.04568 0.01718
O8 -0.00187 0.00141 0.00130
O9 -0.00809 -0.00354 0.00450
O10 -0.00794 -0.00685 -0.00366
O11 -0.00598 0.01190 -0.00331
O12 0.00067 0.00041 0.00140
O13 -0.00291 0.00042 0.00012
O14 -0.01075 0.02327 -0.00190
O15 -0.01835 0.00576 0.01294
O16 -0.01083 -0.00773 -0.00974
O17 -0.02479 0.00625 0.00180
O18 -0.00075 -0.00043 0.00107
O19 -0.00348 0.00071 -0.00025
O20 -0.00314 0.00272 0.00244
O21 -0.00055 0.00106 0.00214
O22 0.00866 0.00935 0.01873
O23 -0.00234 0.00990 -0.00697
O24 -0.00564 -0.01640 -0.00351
O25 0.00031 -0.00162 0.00409
O26 0.00111 -0.00179 0.00236
O27 -0.01603 -0.00252 0.02119
O28 0.00056 0.00205 0.00143
O29 0.00371 0.00361 0.00058
O30 -0.01095 -0.00508 -0.00855
O31 -0.00082 -0.00303 0.00192
O32 0.01347 0.00219 -0.02411
O33 -0.00080 -0.00039 0.00422
O34 0.00083 0.00062 0.00084
O35 -0.00084 -0.00068 -0.00073
O36 -0.00086 0.00185 -0.00182
K1 0.00062 0.00522 0.00007
K2 -0.00004 -0.00240 0.00036
K3 -0.00248 0.00136 0.00176
K4 0.00131 -0.00095 -0.00011
Rb1 -0.00333 -0.00279 -0.00017
Rb2 -0.00164 -0.00008 -0.00173
Rb3 0.00231 -0.00405 0.00045
Rb4 0.00248 -0.00634 0.00162
Ta1 -0.00370 0.00250 -0.00592
Ta2 0.01029 0.00246 -0.01004
Ta3 0.00925 0.00774 0.00260
Ta4 0.02160 -0.00343 0.00971
Ta5 0.02099 -0.01105 0.01197
Ta6 -0.01542 0.03641 -0.00915
Ta7 -0.00200 -0.00092 -0.00306
Ta8 -0.00648 -0.01313 -0.00113
Ta9 0.00768 -0.00120 -0.00752
Ta10 0.00280 -0.00149 -0.00287
Ta11 -0.01902 0.04151 0.00409
Ta12 0.00052 -0.00016 -0.00349
Au1 0.00007 0.00107 -0.00016
Au2 0.00043 -0.00009 -0.00006
Au3 0.00093 0.00116 -0.00017
Au4 -0.00060 0.00001 -0.00014

O1 moved by 0.00715 -0.01319 0.00001
O1 -0.06261 0.12036 0.03133
O2 0.00161 -0.00955 0.00714
O3 -0.00043 -0.00018 0.00003
O4 -0.00342 -0.00492 -0.00219
O5 0.00114 0.00014 -0.00174
O6 -0.00173 0.00101 -0.00216
O7 -0.01125 -0.04501 -0.01786
O8 0.00194 0.00030 -0.00227
O9 0.00448 0.00126 -0.00251
O10 0.00569 0.00530 0.00308
O11 -0.00162 0.00313 -0.00100
O12 0.00235 -0.00064 -0.00238
O13 -0.00012 -0.00019 0.00086
O14 0.01801 -0.03725 0.00617
O15 0.02157 -0.00334 -0.01467
O16 0.01293 0.00918 0.01019
O17 0.02545 -0.00579 -0.00062
O18 0.00067 -0.00127 -0.00011
O19 0.00119 0.00220 0.00148
O20 0.00086 -0.00169 0.00180
O21 0.00252 -0.00113 -0.00505
O22 -0.00631 -0.00892 -0.01748
O23 -0.00270 0.00574 -0.00618
O24 0.00651 0.01594 0.00411
O25 0.00231 -0.00302 0.00039
O26 0.00076 0.00139 0.00010
O27 0.01788 -0.00049 -0.01956
O28 -0.00071 -0.00121 -0.00125
O29 -0.00032 0.00309 -0.00243
O30 0.01471 0.00665 0.00763
O31 -0.00262 -0.00366 -0.00011
O32 -0.01687 -0.00377 0.02484
O33 -0.00111 0.00321 -0.00576
O34 -0.00068 -0.00145 -0.00104
O35 -0.00103 0.00108 -0.00173
O36 -0.00178 0.00280 -0.00266
K1 0.00283 0.00018 -0.00016
K2 -0.00336 -0.00298 -0.00028
K3 -0.00066 0.00055 0.00056
K4 0.00182 -0.00095 -0.00220
Rb1 0.00086 0.00162 -0.00165
Rb2 -0.00165 0.00313 0.00128
Rb3 0.00096 0.00098 0.00001
Rb4 0.00001 0.00749 0.00017
Ta1 -0.00073 0.00753 -0.00149
Ta2 -0.01298 -0.00191 0.00727
Ta3 -0.00642 -0.00827 0.00011
Ta4 -0.01843 -0.01208 -0.00674
Ta5 -0.02530 0.02784 -0.01590
Ta6 0.00836 -0.04071 0.00789
Ta7 -0.00442 0.00251 0.00480
Ta8 0.01104 0.00319 0.00861
Ta9 -0.00601 0.00110 0.00662
Ta10 0.00362 -0.00012 0.00118
Ta11 0.02615 -0.03649 -0.00340
Ta12 -0.00217 0.00024 0.00438
Au1 -0.00044 -0.00032 0.00024
Au2 -0.00006 -0.00065 -0.00002
Au3 0.00045 -0.00014 0.00025
Au4 -0.00077 -0.00103 0.00007

O1 moved by 0.00000 -0.00356 0.01457
O1 0.03554 0.01909 -0.20922
O2 0.00216 -0.00755 0.00615
O3 -0.00459 0.00124 0.00867
O4 0.02883 0.03485 0.01790
O5 -0.00154 -0.00275 0.00101
O6 0.00394 -0.00016 -0.00403
O7 -0.00844 0.01800 -0.01795
O8 -0.00394 0.00190 0.00331
O9 0.00060 0.00009 -0.00451
O10 0.00005 -0.00059 -0.00186
O11 -0.00435 0.00696 -0.00439
O12 0.00029 0.00142 0.00195
O13 -0.00307 0.00169 0.00271
O14 0.00917 -0.01878 0.00173
O15 -0.00057 0.00730 -0.00707
O16 0.00882 0.00079 0.00258
O17 -0.01627 0.01068 -0.01337
O18 -0.00255 0.00020 0.00391
O19 -0.00345 0.00024 0.00129
O20 0.00123 0.00010 0.00181
O21 -0.00242 0.00188 0.00675
O22 0.01128 0.02648 0.02749
O23 -0.00271 0.01027 -0.00845
O24 -0.00874 -0.00514 -0.02561
O25 0.00222 -0.00275 0.00491
O26 0.00146 -0.00372 0.00588
O27 -0.03020 -0.00706 0.04273
O28 0.00251 0.00451 0.00416
O29 0.00511 0.00244 0.00341
O30 0.03441 -0.00858 0.00075
O31 0.00336 -0.00437 0.00678
O32 -0.00030 -0.04271 0.02651
O33 -0.00916 0.01044 0.02790
O34 0.00260 0.00421 0.00447
O35 -0.00008 -0.00323 0.00299
O36 -0.00033 0.00239 -0.00004
K1 0.00195 0.00209 0.00328
K2 -0.00163 -0.00250 0.00171
K3 -0.00151 0.00236 -0.00118
K4 0.00067 0.00065 -0.00463
Rb1 -0.00066 0.00013 0.00182
Rb2 -0.00112 0.00044 -0.00089
Rb3 0.00198 -0.00230 -0.00055
Rb4 -0.00024 0.00280 0.00419
Ta1 -0.01311 -0.00324 -0.01422
Ta2 -0.00099 -0.00043 -0.00374
Ta3 -0.00317 -0.00350 0.00110
Ta4 -0.00441 -0.00475 0.02802
Ta5 -0.01580 0.01791 0.04347
Ta6 -0.00702 -0.00854 0.05590
Ta7 -0.00333 -0.00075 -0.00992
Ta8 -0.01097 -0.01968 -0.00514
Ta9 0.01359 -0.00356 -0.01813
Ta10 0.00309 -0.00338 -0.01062
Ta11 -0.02070 -0.03582 0.03156
Ta12 0.01062 -0.00376 -0.01921
Au1 0.00053 0.00214 -0.00092
Au2 0.00078 0.00099 -0.00089
Au3 0.00105 0.00210 -0.00106
Au4 -0.00050 0.00081 -0.00118

O1 moved by 0.00000 0.00356 -0.01457
O1 -0.04387 -0.02081 0.21442
O2 0.00285 -0.00805 0.00693
O3 0.00264 -0.00117 -0.00581
O4 -0.03107 -0.03504 -0.01891
O5 0.00375 -0.00016 -0.00232
O6 -0.00179 -0.00082 -0.00012
O7 0.00828 -0.01908 0.01630
O8 0.00404 -0.00020 -0.00432
O9 -0.00422 -0.00238 0.00652
O10 -0.00223 -0.00093 0.00128
O11 -0.00324 0.00801 0.00006
O12 0.00271 -0.00165 -0.00300
O13 0.00008 -0.00146 -0.00168
O14 -0.00150 0.00361 0.00259
O15 0.00438 -0.00509 0.00492
O16 -0.00658 0.00083 -0.00191
O17 0.01632 -0.01018 0.01488
O18 0.00245 -0.00189 -0.00291
O19 0.00123 0.00267 -0.00001
O20 -0.00340 0.00089 0.00237
O21 0.00442 -0.00197 -0.00971
O22 -0.00915 -0.02678 -0.02668
O23 -0.00230 0.00532 -0.00462
O24 0.00970 0.00461 0.02634
O25 0.00043 -0.00191 -0.00048
O26 0.00042 0.00336 -0.00347
O27 0.03245 0.00439 -0.04201
O28 -0.00267 -0.00371 -0.00400
O29 -0.00173 0.00427 -0.00526
O30 -0.03025 0.00994 -0.00173
O31 -0.00678 -0.00232 -0.00497
O32 -0.00342 0.04248 -0.02613
O33 0.00711 -0.00738 -0.02880
O34 -0.00244 -0.00499 -0.00462
O35 -0.00180 0.00361 -0.00543
O36 -0.00232 0.00227 -0.00441
K1 0.00130 0.00320 -0.00331
K2 -0.00181 -0.00290 -0.00166
K3 -0.00163 -0.00047 0.00349
K4 0.00247 -0.00253 0.00232
Rb1 -0.00177 -0.00128 -0.00367
Rb2 -0.00214 0.00262 0.00050
Rb3 0.00128 -0.00074 0.00094
Rb4 0.00269 -0.00168 -0.00236
Ta1 0.00852 0.01313 0.00687
Ta2 -0.00191 0.00098 0.00129
Ta3 0.00591 0.00287 0.00143
Ta4 0.00747 -0.01062 -0.02481
Ta5 0.01204 -0.00133 -0.04721
Ta6 0.00555 0.00325 -0.06254
Ta7 -0.00310 0.00237 0.01173
Ta8 0.01574 0.00994 0.01260
Ta9 -0.01218 0.00353 0.01744
Ta10 0.00332 0.00172 0.00891
Ta11 0.02963 0.04193 -0.02927
Ta12 -0.01203 0.00377 0.01994
Au1 -0.00090 -0.00140 0.00101
Au2 -0.00041 -0.00173 0.00080
Au3 0.00032 -0.00110 0.00114
Au4 -0.00087 -0.00182 0.00111

O2 moved by 0.01500 -0.00006 0.00003
O1 -0.00104 0.00105 -0.00041
O2 -0.08288 0.10234 -0.07024
O3 -0.01137 0.00871 0.00048
O4 -0.01242 0.00516 -0.01029
O5 0.00190 -0.00540 0.00117
O6 0.00022 -0.00159 -0.00021
O7 0.00078 0.00253 -0.00051
O8 0.00050 0.00163 -0.00211
O9 -0.00170 -0.00160 0.00121
O10 -0.00285 -0.00457 -0.00223
O11 0.00095 0.00341 -0.00089
O12 0.00408 -0.00084 -0.00041
O13 -0.00111 0.00010 0.00028
O14 0.00562 -0.00845 0.00174
O15 0.00462 -0.00009 -0.00356
O16 0.00108 0.00040 0.00018
O17 0.00132 0.00194 0.00065
O18 0.00094 -0.00354 0.00116
O19 -0.00077 0.00124 0.00076
O20 0.01427 -0.02297 0.00239
O21 -0.00085 -0.00023 0.00175
O22 0.00104 0.00055 0.00088
O23 -0.00406 0.00757 -0.00684
O24 0.00084 0.00006 0.00011
O25 0.00497 -0.00638 0.00408
O26 0.00143 -0.00049 0.00159
O27 0.00093 -0.00124 0.00095
O28 0.00240 0.00230 0.00154
O29 0.00110 0.00342 -0.00106
O30 0.00279 0.00236 -0.00127
O31 0.00863 -0.01162 0.01667
O32 -0.00132 0.00039 0.00048
O33 -0.00066 0.00192 -0.00131
O34 0.00054 0.00024 -0.00010
O35 -0.00102 0.00010 -0.00096
O36 -0.00172 0.00217 -0.00187
K1 0.00438 0.00181 0.00097
K2 -0.00114 -0.00215 0.00096
K3 -0.00152 0.00067 0.00060
K4 0.00017 -0.00321 -0.00271
Rb1 0.00091 -0.00064 -0.00065
Rb2 -0.00710 -0.00030 0.00173
Rb3 0.00109 -0.00147 0.00020
Rb4 0.00369 -0.00157 0.00181
Ta1 0.07692 -0.08731 0.07031
Ta2 -0.00825 0.01261 -0.00396
Ta3 0.00110 0.00130 0.00012
Ta4 -0.00139 -0.00337 0.00172
Ta5 -0.00484 0.00719 -0.00130
Ta6 -0.00316 -0.00417 -0.00049
Ta7 -0.00846 0.00706 -0.00594
Ta8 0.00556 -0.00525 0.00134
Ta9 -0.00183 -0.00056 -0.00082
Ta10 0.00392 -0.00232 0.00071
Ta11 0.00367 -0.00207 0.00135
Ta12 -0.00203 0.00043 0.00085
Au1 -0.00002 0.00128 0.00008
Au2 0.00043 0.00003 -0.00021
Au3 0.00115 0.00182 -0.00043
Au4 -0.00045 -0.00040 -0.00005

O2 moved by -0.01500 0.00006 -0.00003
O1 -0.00033 -0.00060 -0.00010
O2 0.08933 -0.11769 0.08373
O3 0.00956 -0.00862 0.00233
O4 0.01023 -0.00538 0.00898
O5 0.00035 0.00252 -0.00240
O6 0.00200 0.00059 -0.00402
O7 -0.00084 -0.00316 -0.00079
O8 -0.00041 0.00005 0.00116
O9 -0.00190 -0.00070 0.00076
O10 0.00065 0.00305 0.00169
O11 -0.00860 0.01165 -0.00346
O12 -0.00111 0.00060 -0.00058
O13 -0.00190 0.00013 0.00072
O14 0.00198 -0.00657 0.00258
O15 -0.00105 0.00240 0.00161
O16 0.00113 0.00115 0.00040
O17 -0.00124 -0.00132 0.00065
O18 -0.00105 0.00184 -0.00019
O19 -0.00149 0.00167 0.00048
O20 -0.01646 0.02367 0.00191
O21 0.00283 0.00015 -0.00469
O22 0.00133 -0.00022 0.00043
O23 -0.00098 0.00807 -0.00631
O24 0.00054 -0.00049 0.00043
O25 -0.00259 0.00204 0.00021
O26 0.00045 0.00012 0.00084
O27 0.00108 -0.00163 0.00040
O28 -0.00258 -0.00151 -0.00139
O29 0.00229 0.00328 -0.00080
O30 0.00089 -0.00083 0.00023
O31 -0.01209 0.00477 -0.01472
O32 -0.00237 -0.00191 0.00057
O33 -0.00134 0.00095 -0.00005
O34 -0.00039 -0.00106 -0.00007
O35 -0.00086 0.00030 -0.00148
O36 -0.00092 0.00248 -0.00261
K1 -0.00090 0.00353 -0.00102
K2 -0.00229 -0.00325 -0.00089
K3 -0.00162 0.00123 0.00172
K4 0.00297 0.00130 0.00038
Rb1 -0.00344 -0.00055 -0.00130
Rb2 0.00385 0.00338 -0.00217
Rb3 0.00218 -0.00158 0.00023
Rb4 -0.00090 0.00276 -0.00020
Ta1 -0.08326 0.09709 -0.07769
Ta2 0.00557 -0.01212 0.00117
Ta3 0.00169 -0.00187 0.00257
Ta4 0.00450 -0.01201 0.00139
Ta5 0.00178 0.00812 -0.00183
Ta6 -0.00386 -0.00054 -0.00009
Ta7 0.00216 -0.00537 0.00778
Ta8 -0.00099 -0.00466 0.00618
Ta9 0.00341 0.00051 0.00003
Ta10 0.00243 0.00071 -0.00237
Ta11 0.00326 0.00669 -0.00084
Ta12 0.00049 -0.00039 -0.00005
Au1 -0.00034 -0.00056 -0.00002
Au2 -0.00006 -0.00079 0.00012
Au3 0.00018 -0.00085 0.00052
Au4 -0.00092 -0.00061 -0.00003

O2 moved by -0.00715 0.01319 -0.00001
O1 0.00352 0.00373 0.00098
O2 0.13586 -0.36915 0.23294
O3 0.02275 -0.01082 -0.01923
O4 0.02616 0.03073 0.01316
O5 -0.00075 0.00692 -0.00174
O6 0.00144 0.00064 -0.00714
O7 0.00244 -0.00301 0.00209
O8 0.00043 -0.00267 0.00126
O9 -0.00217 -0.00028 0.00008
O10 0.00063 0.00634 0.00355
O11 -0.00965 0.01251 -0.00340
O12 -0.00273 0.00176 -0.00072
O13 -0.00146 -0.00108 -0.00089
O14 0.00361 -0.00853 0.00222
O15 -0.00360 0.00508 0.00426
O16 0.00130 0.00176 0.00028
O17 -0.00037 0.00135 0.00019
O18 -0.00203 0.00241 -0.00091
O19 -0.00209 0.00160 -0.00008
O20 -0.03213 0.02761 0.00951
O21 0.00345 -0.00006 -0.00714
O22 0.00170 0.00024 -0.00019
O23 -0.00199 0.00863 -0.00943
O24 0.00090 0.00189 0.00311
O25 -0.01396 0.01598 -0.00744
O26 0.00092 0.00070 0.00087
O27 0.00190 -0.00154 -0.00080
O28 -0.00434 -0.00288 -0.00266
O29 0.00043 0.00395 -0.00395
O30 0.00050 0.00484 0.00088
O31 -0.01921 -0.01182 -0.01365
O32 -0.00220 -0.00111 0.00052
O33 0.00155 0.00349 -0.00132
O34 0.00130 0.00081 0.00025
O35 -0.00118 0.00162 -0.00151
O36 -0.00130 0.00172 -0.00431
K1 -0.00107 0.00988 -0.00356
K2 -0.00181 -0.00261 -0.00136
K3 -0.00175 0.00095 0.00184
K4 -0.00113 -0.00116 -0.00345
Rb1 0.00018 0.00319 0.00201
Rb2 0.00191 0.00483 -0.00249
Rb3 0.00180 -0.00163 0.00116
Rb4 -0.00262 0.00419 0.00162
Ta1 -0.11310 0.31414 -0.20945
Ta2 0.01475 -0.02253 -0.00281
Ta3 0.00287 -0.00267 0.00582
Ta4 0.00538 -0.01621 -0.00061
Ta5 -0.00044 0.00703 -0.00415
Ta6 -0.00588 -0.00389 0.00121
Ta7 0.00787 -0.00246 0.01409
Ta8 -0.00006 -0.00455 0.01251
Ta9 0.00393 0.00177 0.00145
Ta10 -0.00523 0.00207 0.00925
Ta11 -0.01207 -0.01301 -0.01269
Ta12 -0.00133 -0.00539 -0.00087
Au1 0.00038 -0.00065 -0.00067
Au2 0.00004 -0.00113 0.00014
Au3 -0.00136 -0.00316 0.00155
Au4 -0.00091 -0.00036 -0.00019

O2 moved by 0.00715 -0.01319 0.00001
O1 -0.00487 -0.00328 -0.00152
O2 -0.13624 0.37180 -0.23729
O3 -0.02505 0.01123 0.02215
O4 -0.02878 -0.03116 -0.01466
O5 0.00303 -0.00978 0.00052
O6 0.00077 -0.00168 0.00292
O7 -0.00251 0.00246 -0.00341
O8 -0.00036 0.00435 -0.00221
O9 -0.00145 -0.00203 0.00190
O10 -0.00289 -0.00790 -0.00415
O11 0.00203 0.00246 -0.00094
O12 0.00576 -0.00196 -0.00028
O13 -0.00155 0.00130 0.00190
O14 0.00397 -0.00642 0.00211
O15 0.00724 -0.00273 -0.00628
O16 0.00093 -0.00020 0.00030
O17 0.00043 -0.00079 0.00113
O18 0.00194 -0.00409 0.00189
O19 -0.00017 0.00130 0.00133
O20 0.03035 -0.02692 -0.00546
O21 -0.00149 -0.00001 0.00427
O22 0.00067 0.00009 0.00152
O23 -0.00303 0.00696 -0.00362
O24 0.00049 -0.00232 -0.00260
O25 0.01683 -0.02087 0.01199
O26 0.00094 -0.00110 0.00159
O27 0.00008 -0.00132 0.00219
O28 0.00420 0.00371 0.00284
O29 0.00298 0.00274 0.00213
O30 0.00317 -0.00335 -0.00193
O31 0.01591 0.00543 0.01542
O32 -0.00148 -0.00038 0.00053
O33 -0.00353 -0.00062 -0.00006
O34 -0.00115 -0.00162 -0.00043
O35 -0.00069 -0.00123 -0.00093
O36 -0.00134 0.00292 -0.00015
K1 0.00425 -0.00342 0.00299
K2 -0.00161 -0.00283 0.00142
K3 -0.00139 0.00095 0.00046
K4 0.00429 -0.00069 0.00117
Rb1 -0.00269 -0.00433 -0.00390
Rb2 -0.00524 -0.00176 0.00209
Rb3 0.00147 -0.00142 -0.00076
Rb4 0.00521 -0.00295 0.00010
Ta1 0.11394 -0.32359 0.22049
Ta2 -0.01754 0.02305 0.00017
Ta3 -0.00008 0.00212 -0.00316
Ta4 -0.00220 0.00095 0.00375
Ta5 -0.00270 0.00818 0.00106
Ta6 -0.00115 -0.00080 -0.00183
Ta7 -0.01433 0.00402 -0.01241
Ta8 0.00461 -0.00532 -0.00510
Ta9 -0.00236 -0.00182 -0.00229
Ta10 0.01163 -0.00367 -0.01100
Ta11 0.01906 0.01764 0.01334
Ta12 -0.00027 0.00542 0.00166
Au1 -0.00070 0.00136 0.00067
Au2 0.00033 0.00038 -0.00024
Au3 0.00275 0.00420 -0.00149
Au4 -0.00046 -0.00065 0.00011

O2 moved by 0.00000 -0.00356 0.01457
O1 -0.00419 -0.00275 -0.00144
O2 -0.10014 0.30713 -0.26100
O3 -0.02282 -0.00507 0.03541
O4 -0.02599 -0.02221 -0.02198
O5 0.00192 -0.00387 -0.00300
O6 0.00129 -0.00350 0.00453
O7 -0.00164 0.00330 -0.00450
O8 -0.00186 0.00328 0.00019
O9 -0.00240 -0.00187 0.00309
O10 -0.00239 -0.00559 -0.00408
O11 0.00052 0.00291 -0.00247
O12 0.00433 -0.00159 -0.00245
O13 -0.00201 0.00169 0.00494
O14 0.00318 -0.00476 0.00279
O15 0.00642 -0.00130 -0.00619
O16 0.00189 0.00104 0.00162
O17 -0.00049 -0.00231 0.00196
O18 0.00222 -0.00394 0.00174
O19 -0.00001 0.00080 0.00301
O20 0.00827 0.00102 -0.01735
O21 -0.00281 0.00004 0.00658
O22 0.00100 0.00022 0.00247
O23 -0.00273 0.00427 0.00184
O24 0.00126 -0.00091 -0.00242
O25 0.01782 -0.02192 0.01208
O26 0.00059 -0.00150 0.00242
O27 -0.00168 -0.00113 0.00501
O28 0.00388 0.00358 0.00308
O29 0.00520 0.00149 0.00626
O30 0.00303 -0.00288 -0.00271
O31 0.02051 -0.00231 0.01726
O32 -0.00147 0.00048 0.00139
O33 -0.00066 0.00007 -0.00332
O34 -0.00250 -0.00291 -0.00079
O35 -0.00066 -0.00052 -0.00109
O36 -0.00103 0.00265 0.00201
K1 0.00225 0.00181 0.00327
K2 -0.00047 -0.00513 -0.00108
K3 -0.00143 0.00083 -0.00055
K4 0.00193 -0.00178 0.00107
Rb1 -0.00294 -0.00232 0.00013
Rb2 -0.00240 -0.00017 0.00349
Rb3 0.00162 -0.00131 -0.00202
Rb4 0.00469 0.00066 0.00114
Ta1 0.08854 -0.27211 0.24289
Ta2 -0.01083 0.01060 0.01117
Ta3 -0.00114 0.00237 -0.00745
Ta4 0.00004 -0.00006 0.00401
Ta5 -0.00325 0.00544 0.00010
Ta6 -0.00113 -0.00077 -0.00501
Ta7 -0.01407 0.00555 -0.01282
Ta8 0.00227 -0.00269 -0.01252
Ta9 0.00010 -0.00217 -0.00617
Ta10 0.01597 -0.00020 -0.02226
Ta11 0.01365 0.01262 0.01512
Ta12 -0.00125 0.00418 0.00372
Au1 -0.00098 -0.00016 0.00099
Au2 0.00055 0.00042 -0.00060
Au3 0.00300 0.00374 -0.00115
Au4 -0.00055 -0.00053 -0.00033

O2 moved by 0.00000 0.00356 -0.01457
O1 0.00282 0.00321 0.00093
O2 0.09856 -0.30409 0.26464
O3 0.02066 0.00501 -0.03218
O4 0.02338 0.02200 0.02041
O5 0.00034 0.00094 0.00174
O6 0.00090 0.00253 -0.00877
O7 0.00156 -0.00390 0.00321
O8 0.00194 -0.00155 -0.00119
O9 -0.00122 -0.00044 -0.00109
O10 0.00018 0.00406 0.00351
O11 -0.00811 0.01207 -0.00183
O12 -0.00130 0.00136 0.00143
O13 -0.00102 -0.00145 -0.00393
O14 0.00441 -0.01024 0.00154
O15 -0.00281 0.00362 0.00422
O16 0.00034 0.00052 -0.00104
O17 0.00058 0.00290 -0.00063
O18 -0.00229 0.00224 -0.00077
O19 -0.00225 0.00212 -0.00178
O20 -0.01057 0.00032 0.02135
O21 0.00480 -0.00010 -0.00951
O22 0.00140 0.00014 -0.00114
O23 -0.00228 0.01137 -0.01501
O24 0.00012 0.00047 0.00297
O25 -0.01497 0.01701 -0.00742
O26 0.00127 0.00111 0.00002
O27 0.00368 -0.00174 -0.00365
O28 -0.00402 -0.00275 -0.00291
O29 -0.00182 0.00521 -0.00811
O30 0.00065 0.00439 0.00167
O31 -0.02375 -0.00428 -0.01538
O32 -0.00222 -0.00200 -0.00033
O33 -0.00133 0.00278 0.00195
O34 0.00262 0.00207 0.00060
O35 -0.00121 0.00090 -0.00136
O36 -0.00161 0.00202 -0.00649
K1 0.00107 0.00401 -0.00347
K2 -0.00298 -0.00026 0.00116
K3 -0.00170 0.00107 0.00288
K4 0.00124 -0.00009 -0.00334
Rb1 0.00031 0.00109 -0.00228
Rb2 -0.00094 0.00321 -0.00390
Rb3 0.00165 -0.00174 0.00245
Rb4 -0.00208 0.00054 0.00055
Ta1 -0.08617 0.26283 -0.24040
Ta2 0.00801 -0.01007 -0.01377
Ta3 0.00396 -0.00298 0.01014
Ta4 0.00306 -0.01523 -0.00094
Ta5 0.00017 0.00984 -0.00325
Ta6 -0.00592 -0.00393 0.00439
Ta7 0.00760 -0.00396 0.01457
Ta8 0.00229 -0.00727 0.02004
Ta9 0.00144 0.00210 0.00540
Ta10 -0.00946 -0.00146 0.02049
Ta11 -0.00667 -0.00798 -0.01458
Ta12 -0.00029 -0.00409 -0.00287
Au1 0.00060 0.00091 -0.00090
Au2 -0.00018 -0.00116 0.00051
Au3 -0.00160 -0.00269 0.00121
Au4 -0.00082 -0.00049 0.00026

O3 moved by 0.01500 -0.00006 0.00003
O1 -0.00085 -0.00049 -0.00416
O2 -0.00801 0.01393 -0.01054
O3 -0.24810 0.00483 0.23408
O4 -0.02169 -0.02173 -0.01321
O5 0.00609 -0.00465 0.00501
O6 -0.00035 -0.00123 -0.00577
O7 -0.00250 0.00064 -0.00222
O8 0.02220 -0.02789 -0.00763
O9 0.00089 -0.00175 -0.00534
O10 -0.00297 -0.00566 -0.00278
O11 -0.00390 0.00656 -0.00206
O12 0.01055 -0.00405 0.00313
O13 0.02000 -0.02284 -0.02281
O14 0.00415 -0.00732 0.00068
O15 0.00704 -0.00005 -0.00567
O16 -0.00258 -0.00402 -0.00352
O17 -0.00013 0.00066 -0.00204
O18 0.00673 -0.00518 0.00191
O19 -0.00230 -0.00301 -0.00088
O20 0.03113 -0.02200 -0.00996
O21 -0.00464 -0.00123 0.00947
O22 -0.00191 -0.00278 -0.00106
O23 -0.00434 0.00963 -0.01003
O24 0.00016 -0.00226 -0.00375
O25 0.01177 -0.01465 0.00390
O26 0.00267 -0.00521 0.00417
O27 0.00611 -0.00260 -0.00544
O28 0.01036 0.00675 0.00600
O29 -0.02372 0.01563 -0.01831
O30 0.00303 -0.00058 -0.00144
O31 0.04648 -0.00585 0.01257
O32 -0.00076 -0.00108 -0.00168
O33 -0.00647 0.00322 0.00846
O34 0.03919 0.03508 0.00589
O35 -0.00100 0.00220 -0.00058
O36 -0.01002 -0.00336 -0.00527
K1 0.00247 0.00079 0.00115
K2 -0.00181 -0.00199 0.00257
K3 -0.00142 -0.00109 0.00186
K4 0.00040 -0.00376 -0.00249
Rb1 -0.00005 -0.00102 0.00190
Rb2 -0.00200 0.00194 -0.00514
Rb3 0.00005 -0.00221 0.00169
Rb4 -0.00063 -0.00084 0.00355
Ta1 0.03641 0.00502 -0.04017
Ta2 -0.01594 0.01986 -0.00648
Ta3 0.00857 0.00997 0.01455
Ta4 0.00003 -0.00503 0.00853
Ta5 -0.00187 0.00869 0.00562
Ta6 -0.00449 -0.00088 0.00849
Ta7 -0.02639 0.01738 -0.02616
Ta8 0.02172 0.00025 0.00863
Ta9 -0.01779 0.01063 0.00035
Ta10 0.11619 0.00862 -0.10896
Ta11 0.01742 0.01308 0.00519
Ta12 -0.01981 -0.01841 -0.01827
Au1 0.00297 0.00542 -0.00196
Au2 0.00106 0.00071 -0.00065
Au3 0.00274 0.00494 -0.00205
Au4 -0.00013 0.00028 -0.00087

O3 moved by -0.01500 0.00006 -0.00003
O1 -0.00053 0.00094 0.00361
O2 0.01276 -0.02915 0.02353
O3 0.24807 -0.00406 -0.23588
O4 0.01913 0.02136 0.01206
O5 -0.00384 0.00171 -0.00626
O6 0.00254 0.00023 0.00153
O7 0.00242 -0.00122 0.00090
O8 -0.02227 0.02990 0.00680
O9 -0.00447 -0.00056 0.00728
O10 0.00073 0.00408 0.00219
O11 -0.00370 0.00843 -0.00227
O12 -0.00749 0.00376 -0.00414
O13 -0.02317 0.02313 0.02384
O14 0.00345 -0.00767 0.00364
O15 -0.00341 0.00237 0.00364
O16 0.00479 0.00554 0.00408
O17 0.00022 -0.00006 0.00335
O18 -0.00682 0.00342 -0.00089
O19 0.00007 0.00591 0.00214
O20 -0.03311 0.02298 0.01412
O21 0.00653 0.00116 -0.01224
O22 0.00427 0.00312 0.00237
O23 -0.00070 0.00601 -0.00311
O24 0.00122 0.00181 0.00427
O25 -0.00905 0.00983 0.00053
O26 -0.00079 0.00484 -0.00174
O27 -0.00411 -0.00025 0.00681
O28 -0.01043 -0.00588 -0.00576
O29 0.02740 -0.00908 0.01628
O30 0.00067 0.00208 0.00038
O31 -0.04876 -0.00075 -0.01067
O32 -0.00293 -0.00043 0.00272
O33 0.00453 -0.00034 -0.00985
O34 -0.03943 -0.03630 -0.00597
O35 -0.00085 -0.00186 -0.00184
O36 0.00743 0.00793 0.00055
K1 0.00097 0.00460 -0.00122
K2 -0.00163 -0.00341 -0.00248
K3 -0.00173 0.00298 0.00046
K4 0.00273 0.00184 0.00018
Rb1 -0.00238 -0.00014 -0.00370
Rb2 -0.00144 0.00114 0.00464
Rb3 0.00322 -0.00084 -0.00127
Rb4 0.00306 0.00200 -0.00171
Ta1 -0.03874 0.00398 0.02834
Ta2 0.01313 -0.01922 0.00385
Ta3 -0.00583 -0.01050 -0.01180
Ta4 0.00305 -0.01025 -0.00539
Ta5 -0.00122 0.00660 -0.00870
Ta6 -0.00253 -0.00382 -0.00907
Ta7 0.01992 -0.01552 0.02759
Ta8 -0.01701 -0.01021 -0.00112
Ta9 0.01926 -0.01071 -0.00119
Ta10 -0.11441 -0.01033 0.11654
Ta11 -0.01042 -0.00843 -0.00458
Ta12 0.01824 0.01862 0.01914
Au1 -0.00335 -0.00470 0.00204
Au2 -0.00068 -0.00144 0.00056
Au3 -0.00134 -0.00391 0.00211
Au4 -0.00122 -0.00126 0.00078

O3 moved by -0.00715 0.01319 -0.00001
O1 -0.00016 0.00101 0.00278
O2 0.01498 -0.02488 0.00840
O3 0.12063 -0.05950 -0.12101
O4 0.01006 0.01897 0.02216
O5 -0.00079 0.00173 -0.00342
O6 0.00185 -0.00165 -0.00017
O7 0.00234 -0.00134 0.00093
O8 -0.02610 0.02258 0.01264
O9 -0.00406 -0.00122 0.00467
O10 -0.00064 0.00180 0.00086
O11 -0.00404 0.00848 -0.00253
O12 -0.00276 0.00112 -0.00211
O13 -0.00708 0.00777 0.00610
O14 0.00383 -0.00773 0.00290
O15 -0.00080 0.00156 0.00151
O16 0.00294 0.00305 0.00278
O17 0.00017 0.00035 0.00212
O18 -0.00208 0.00137 -0.00071
O19 -0.00082 0.00322 0.00224
O20 -0.01492 0.01221 0.00801
O21 0.00259 0.00014 -0.00593
O22 0.00284 0.00129 0.00180
O23 -0.00181 0.00684 -0.00489
O24 0.00088 0.00180 0.00416
O25 -0.00969 0.00576 0.00309
O26 -0.00054 0.00298 -0.00013
O27 -0.00267 -0.00085 0.00606
O28 -0.00571 -0.00373 -0.00246
O29 0.01584 -0.00490 -0.00119
O30 0.00064 0.00257 0.00010
O31 -0.01681 -0.00637 -0.00460
O32 -0.00224 -0.00056 0.00207
O33 0.00332 0.00139 -0.00595
O34 -0.00670 -0.01478 -0.00822
O35 -0.00102 0.00116 -0.00247
O36 0.00133 0.00567 0.00727
K1 0.00132 0.00327 -0.00032
K2 -0.00151 -0.00297 -0.00135
K3 -0.00184 0.00108 0.00105
K4 0.00172 -0.00038 -0.00027
Rb1 -0.00170 -0.00016 -0.00211
Rb2 -0.00104 0.00275 0.00289
Rb3 0.00211 -0.00132 -0.00038
Rb4 0.00190 0.00107 -0.00006
Ta1 -0.03736 0.03000 0.02332
Ta2 0.00757 -0.00874 -0.00027
Ta3 0.00176 -0.00291 -0.00730
Ta4 0.00339 -0.00998 -0.00214
Ta5 -0.00237 0.00692 -0.00603
Ta6 -0.00324 -0.00348 -0.00648
Ta7 0.00889 -0.00168 0.01207
Ta8 -0.00489 -0.00364 0.00228
Ta9 0.01253 -0.00374 -0.00741
Ta10 -0.05090 0.02009 0.04958
Ta11 -0.00860 -0.00842 -0.00642
Ta12 0.00330 0.00326 0.00824
Au1 -0.00233 -0.00308 0.00157
Au2 -0.00007 -0.00141 0.00033
Au3 -0.00044 -0.00293 0.00149
Au4 -0.00098 -0.00091 0.00086

O3 moved by 0.00715 -0.01319 0.00001
O1 -0.00122 -0.00057 -0.00332
O2 -0.01009 0.00943 0.00464
O3 -0.12316 0.05972 0.12477
O4 -0.01259 -0.01943 -0.02379
O5 0.00306 -0.00460 0.00217
O6 0.00034 0.00065 -0.00406
O7 -0.00245 0.00075 -0.00226
O8 0.02551 -0.02053 -0.01315
O9 0.00046 -0.00110 -0.00273
O10 -0.00158 -0.00335 -0.00145
O11 -0.00356 0.00651 -0.00180
O12 0.00580 -0.00135 0.00110
O13 0.00431 -0.00780 -0.00544
O14 0.00375 -0.00726 0.00142
O15 0.00440 0.00077 -0.00352
O16 -0.00074 -0.00153 -0.00222
O17 -0.00008 0.00024 -0.00081
O18 0.00203 -0.00306 0.00169
O19 -0.00143 -0.00035 -0.00097
O20 0.01248 -0.01105 -0.00370
O21 -0.00063 -0.00021 0.00308
O22 -0.00048 -0.00096 -0.00049
O23 -0.00322 0.00880 -0.00825
O24 0.00050 -0.00226 -0.00366
O25 0.01266 -0.01058 0.00126
O26 0.00241 -0.00341 0.00260
O27 0.00466 -0.00202 -0.00465
O28 0.00558 0.00455 0.00265
O29 -0.01244 0.01163 -0.00064
O30 0.00306 -0.00107 -0.00117
O31 0.01342 -0.00025 0.00646
O32 -0.00146 -0.00094 -0.00102
O33 -0.00534 0.00149 0.00463
O34 0.00704 0.01413 0.00802
O35 -0.00085 -0.00076 0.00003
O36 -0.00399 -0.00109 -0.01176
K1 0.00212 0.00212 0.00025
K2 -0.00193 -0.00243 0.00143
K3 -0.00130 0.00081 0.00126
K4 0.00142 -0.00151 -0.00204
Rb1 -0.00074 -0.00101 0.00031
Rb2 -0.00227 0.00032 -0.00334
Rb3 0.00115 -0.00174 0.00080
Rb4 0.00054 0.00011 0.00189
Ta1 0.03339 -0.01984 -0.03147
Ta2 -0.01036 0.00917 -0.00223
Ta3 0.00112 0.00244 0.01005
Ta4 -0.00033 -0.00531 0.00530
Ta5 -0.00069 0.00836 0.00293
Ta6 -0.00377 -0.00120 0.00590
Ta7 -0.01537 0.00326 -0.01040
Ta8 0.00953 -0.00628 0.00521
Ta9 -0.01102 0.00382 0.00638
Ta10 0.05773 -0.02247 -0.05117
Ta11 0.01570 0.01318 0.00705
Ta12 -0.00495 -0.00330 -0.00752
Au1 0.00194 0.00380 -0.00148
Au2 0.00044 0.00067 -0.00043
Au3 0.00183 0.00398 -0.00143
Au4 -0.00038 -0.00008 -0.00093

O3 moved by 0.00000 -0.00356 0.01457
O1 0.00030 0.00226 0.00715
O2 -0.00050 -0.02908 0.03593
O3 0.23018 0.00393 -0.35731
O4 0.02070 0.04715 0.03411
O5 -0.00446 0.00164 -0.00833
O6 0.00131 0.00225 0.00543
O7 0.00509 -0.00047 0.00466
O8 -0.00927 0.01965 -0.01028
O9 -0.00850 -0.00063 0.01290
O10 0.00045 0.00503 0.00222
O11 -0.00331 0.00637 -0.00043
O12 -0.00510 0.00275 -0.00751
O13 -0.02777 0.03146 0.03473
O14 0.00369 -0.00779 0.00483
O15 -0.00404 0.00329 0.00423
O16 0.00733 0.00942 0.00731
O17 0.00078 0.00008 0.00538
O18 -0.00474 0.00191 -0.00209
O19 -0.00091 0.00738 0.00082
O20 -0.04473 0.03505 0.02168
O21 0.01182 0.00081 -0.01139
O22 0.00853 0.00818 0.00592
O23 0.00064 0.00323 0.00033
O24 0.00149 0.00389 0.00901
O25 -0.00301 0.00542 -0.00663
O26 -0.00043 0.00494 -0.00247
O27 -0.00434 -0.00022 0.00677
O28 -0.00815 -0.00395 -0.00562
O29 0.02265 -0.01310 0.03874
O30 -0.00072 0.00444 0.00088
O31 -0.03257 0.00030 -0.02111
O32 -0.00317 -0.00017 0.00449
O33 0.00833 0.00062 -0.01466
O34 -0.03647 -0.03615 -0.02269
O35 -0.00148 0.00062 -0.00389
O36 0.00430 0.01926 0.01848
K1 0.00074 0.00561 -0.00228
K2 -0.00142 -0.00345 -0.00393
K3 -0.00134 0.00418 0.00032
K4 0.00258 0.00121 0.00134
Rb1 -0.00231 0.00064 -0.00644
Rb2 -0.00513 0.00160 0.00254
Rb3 0.00330 -0.00047 -0.00202
Rb4 0.00344 0.00255 -0.00283
Ta1 -0.01113 -0.01867 0.05783
Ta2 0.01583 -0.02543 0.01277
Ta3 -0.00173 -0.01753 -0.02096
Ta4 0.00515 -0.00993 -0.01045
Ta5 -0.00406 0.00454 -0.01503
Ta6 -0.00519 -0.00724 -0.01604
Ta7 0.00791 -0.01122 0.02982
Ta8 -0.02740 -0.01312 -0.01640
Ta9 0.01817 -0.01433 0.00659
Ta10 -0.10853 -0.02225 0.17361
Ta11 -0.02174 -0.02211 -0.01299
Ta12 0.01607 0.01717 0.02547
Au1 -0.00310 -0.00295 0.00232
Au2 -0.00076 -0.00137 0.00082
Au3 -0.00118 -0.00268 0.00222
Au4 -0.00207 -0.00452 0.00211

O3 moved by 0.00000 0.00356 -0.01457
O1 -0.00168 -0.00182 -0.00773
O2 0.00569 0.01397 -0.02361
O3 -0.22584 -0.00279 0.35383
O4 -0.02345 -0.04826 -0.03570
O5 0.00674 -0.00462 0.00714
O6 0.00089 -0.00320 -0.00967
O7 -0.00521 -0.00009 -0.00598
O8 0.00973 -0.01812 0.00890
O9 0.00490 -0.00167 -0.01092
O10 -0.00267 -0.00662 -0.00278
O11 -0.00429 0.00859 -0.00388
O12 0.00816 -0.00299 0.00656
O13 0.02441 -0.03085 -0.03317
O14 0.00391 -0.00720 -0.00052
O15 0.00768 -0.00100 -0.00623
O16 -0.00511 -0.00786 -0.00676
O17 -0.00069 0.00052 -0.00408
O18 0.00467 -0.00362 0.00308
O19 -0.00135 -0.00443 0.00036
O20 0.04319 -0.03454 -0.01796
O21 -0.00988 -0.00088 0.00841
O22 -0.00614 -0.00783 -0.00463
O23 -0.00565 0.01240 -0.01349
O24 -0.00011 -0.00435 -0.00853
O25 0.00549 -0.01005 0.01128
O26 0.00230 -0.00529 0.00488
O27 0.00639 -0.00265 -0.00552
O28 0.00804 0.00479 0.00579
O29 -0.01908 0.01949 -0.03999
O30 0.00443 -0.00296 -0.00192
O31 0.02927 -0.00702 0.02333
O32 -0.00052 -0.00133 -0.00347
O33 -0.01040 0.00227 0.01342
O34 0.03675 0.03525 0.02204
O35 -0.00038 -0.00024 0.00147
O36 -0.00687 -0.01443 -0.02294
K1 0.00272 -0.00026 0.00221
K2 -0.00202 -0.00194 0.00404
K3 -0.00179 -0.00227 0.00202
K4 0.00055 -0.00312 -0.00368
Rb1 -0.00010 -0.00180 0.00464
Rb2 0.00176 0.00148 -0.00312
Rb3 -0.00002 -0.00258 0.00246
Rb4 -0.00104 -0.00139 0.00467
Ta1 0.01222 0.02788 -0.07123
Ta2 -0.01877 0.02625 -0.01571
Ta3 0.00445 0.01687 0.02371
Ta4 -0.00208 -0.00532 0.01358
Ta5 0.00097 0.01074 0.01197
Ta6 -0.00185 0.00255 0.01555
Ta7 -0.01424 0.01295 -0.02817
Ta8 0.03179 0.00305 0.02396
Ta9 -0.01667 0.01418 -0.00711
Ta10 0.10241 0.02094 -0.16216
Ta11 0.02896 0.02694 0.01361
Ta12 -0.01768 -0.01718 -0.02480
Au1 0.00275 0.00374 -0.00226
Au2 0.00112 0.00062 -0.00089
Au3 0.00256 0.00367 -0.00215
Au4 0.00069 0.00348 -0.00216

O4 moved by 0.01500 -0.00006 0.00003
O1 0.01759 0.01250 0.03341
O2 -0.00889 0.01730 -0.01288
O3 -0.02143 0.00176 0.02442
O4 -0.24763 -0.19299 -0.11320
O5 0.00911 -0.00282 0.00227
O6 0.00042 0.00094 -0.00100
O7 0.03714 -0.01042 0.02998
O8 -0.00170 0.00171 0.00024
O9 -0.00468 -0.00192 0.00320
O10 -0.00619 -0.01108 -0.00689
O11 -0.00648 0.00914 -0.00277
O12 0.01014 -0.00422 0.00094
O13 -0.00186 0.00136 0.00389
O14 0.00851 -0.01287 0.00355
O15 0.01496 0.00069 -0.01159
O16 0.00756 0.00626 0.00514
O17 -0.00233 0.00405 0.00174
O18 0.00594 -0.00614 0.00032
O19 -0.00058 0.00071 0.00232
O20 0.04854 -0.00894 -0.00435
O21 -0.00212 0.00019 0.00615
O22 0.00582 0.00785 0.00709
O23 -0.00266 0.00832 -0.00664
O24 -0.01133 0.00188 0.01135
O25 0.01645 -0.00776 0.01418
O26 0.00058 -0.00168 0.00265
O27 -0.00465 -0.00100 0.00937
O28 0.00565 0.00485 0.00436
O29 0.00289 0.00251 0.00217
O30 -0.01630 0.01820 -0.00039
O31 0.03164 -0.00290 0.02683
O32 -0.00220 -0.00180 0.00517
O33 0.03606 0.01325 -0.03309
O34 -0.00414 -0.00683 -0.00423
O35 -0.00069 0.00229 -0.00363
O36 -0.00140 0.00364 0.00039
K1 0.00066 -0.00054 0.00164
K2 -0.00172 -0.00143 0.00250
K3 -0.00092 0.00145 0.00033
K4 0.00093 -0.00493 0.00012
Rb1 0.00227 0.00218 -0.00060
Rb2 -0.00290 0.00572 0.00264
Rb3 0.00135 -0.00145 -0.00114
Rb4 -0.00194 -0.00304 0.00368
Ta1 0.05002 0.05738 0.01516
Ta2 -0.02638 0.03133 -0.00079
Ta3 -0.00063 -0.00374 -0.00479
Ta4 0.02092 -0.00690 0.00074
Ta5 -0.02637 0.00695 -0.01267
Ta6 0.00489 -0.00892 -0.02330
Ta7 -0.01731 0.01020 -0.01628
Ta8 0.00080 -0.01089 -0.00443
Ta9 0.00151 -0.00285 -0.00788
Ta10 0.01557 0.00233 -0.01286
Ta11 0.08940 0.07002 0.03666
Ta12 -0.02373 0.00853 0.02324
Au1 -0.00005 -0.00039 0.00000
Au2 0.00037 0.00024 -0.00049
Au3 0.00237 0.00412 -0.00178
Au4 -0.00089 -0.00140 -0.00016

O4 moved by -0.01500 0.00006 -0.00003
O1 -0.01918 -0.01209 -0.03406
O2 0.01358 -0.03276 0.02562
O3 0.01935 -0.00187 -0.02167
O4 0.24624 0.19413 0.11415
O5 -0.00687 -0.00013 -0.00349
O6 0.00178 -0.00196 -0.00322
O7 -0.03765 0.00995 -0.03179
O8 0.00179 -0.00002 -0.00122
O9 0.00105 -0.00039 -0.00121
O10 0.00390 0.00943 0.00624
O11 -0.00112 0.00585 -0.00156
O12 -0.00710 0.00399 -0.00191
O13 -0.00116 -0.00113 -0.00288
O14 -0.00092 -0.00210 0.00076
O15 -0.01129 0.00160 0.00955
O16 -0.00537 -0.00475 -0.00459
O17 0.00241 -0.00342 -0.00042
O18 -0.00605 0.00444 0.00068
O19 -0.00168 0.00220 -0.00107
O20 -0.04974 0.01001 0.00834
O21 0.00406 -0.00026 -0.00901
O22 -0.00341 -0.00747 -0.00574
O23 -0.00237 0.00731 -0.00648
O24 0.01286 -0.00206 -0.01052
O25 -0.01364 0.00307 -0.00947
O26 0.00129 0.00130 -0.00021
O27 0.00664 -0.00186 -0.00797
O28 -0.00577 -0.00399 -0.00417
O29 0.00051 0.00418 -0.00402
O30 0.02018 -0.01665 -0.00054
O31 -0.03486 -0.00376 -0.02497
O32 -0.00144 0.00027 -0.00413
O33 -0.03838 -0.01062 0.03201
O34 0.00436 0.00605 0.00406
O35 -0.00117 -0.00192 0.00121
O36 -0.00124 0.00100 -0.00487
K1 0.00278 0.00594 -0.00170
K2 -0.00168 -0.00396 -0.00242
K3 -0.00222 0.00045 0.00197
K4 0.00219 0.00302 -0.00243
Rb1 -0.00473 -0.00330 -0.00126
Rb2 -0.00045 -0.00263 -0.00305
Rb3 0.00192 -0.00161 0.00155
Rb4 0.00437 0.00419 -0.00184
Ta1 -0.05184 -0.04274 -0.01983
Ta2 0.02360 -0.03045 -0.00193
Ta3 0.00344 0.00319 0.00746
Ta4 -0.01772 -0.00845 0.00240
Ta5 0.02322 0.00839 0.00962
Ta6 -0.01201 0.00416 0.02260
Ta7 0.01089 -0.00861 0.01796
Ta8 0.00378 0.00097 0.01187
Ta9 0.00006 0.00278 0.00706
Ta10 -0.00922 -0.00395 0.01120
Ta11 -0.08633 -0.07190 -0.04046
Ta12 0.02216 -0.00854 -0.02256
Au1 -0.00031 0.00114 0.00007
Au2 0.00001 -0.00097 0.00040
Au3 -0.00098 -0.00308 0.00185
Au4 -0.00048 0.00040 0.00008

O4 moved by -0.00715 0.01319 -0.00001
O1 0.00784 0.00829 0.01873
O2 0.01283 0.01393 0.00395
O3 -0.01021 0.00810 0.03589
O4 -0.05441 -0.14908 -0.05975
O5 0.00215 -0.00111 -0.00113
O6 0.00082 0.00084 -0.00141
O7 -0.00938 -0.01359 -0.00946
O8 -0.00205 0.00330 0.00087
O9 -0.00554 -0.00150 0.00541
O10 -0.00873 -0.00299 -0.00177
O11 -0.00687 0.01246 -0.00338
O12 0.00184 -0.00292 -0.00152
O13 -0.00304 0.00215 0.00341
O14 0.00468 -0.00888 0.00246
O15 0.00293 0.00023 -0.00188
O16 0.00188 0.00081 0.00117
O17 -0.00003 0.00241 0.00373
O18 0.00167 -0.00418 0.00060
O19 -0.00122 0.00183 0.00146
O20 0.00361 -0.01207 -0.00121
O21 -0.00014 -0.00042 0.00210
O22 0.00574 0.00633 0.00536
O23 -0.00210 0.00783 -0.00643
O24 0.00131 0.00525 0.02063
O25 -0.00407 -0.00908 -0.00211
O26 0.00045 0.00093 0.00088
O27 -0.00239 -0.00115 0.00667
O28 0.00243 0.00210 0.00287
O29 0.00391 0.00195 0.00252
O30 -0.00224 0.01932 0.00640
O31 0.02262 -0.00190 0.02418
O32 0.00015 -0.00368 0.00170
O33 0.01283 -0.00146 -0.01517
O34 -0.00442 -0.00601 -0.00233
O35 -0.00078 0.00087 -0.00203
O36 -0.00123 0.00407 0.00103
K1 0.00163 0.00013 0.00100
K2 -0.00111 -0.00146 -0.00022
K3 -0.00166 0.00152 0.00087
K4 0.00032 -0.00373 -0.00001
Rb1 0.00030 -0.00131 0.00294
Rb2 0.00259 -0.00056 -0.00003
Rb3 0.00171 -0.00173 -0.00062
Rb4 -0.00064 -0.00138 0.00225
Ta1 -0.00243 0.06643 -0.00861
Ta2 0.00229 0.01055 0.00078
Ta3 0.00327 -0.00274 -0.00386
Ta4 0.01621 -0.01576 -0.00758
Ta5 -0.00593 0.01367 -0.00133
Ta6 -0.00472 -0.00590 -0.01620
Ta7 -0.00936 0.01476 -0.00759
Ta8 -0.00116 -0.00872 -0.00190
Ta9 0.00340 -0.00457 -0.00520
Ta10 0.01661 0.00117 -0.01799
Ta11 0.01289 0.05240 0.01065
Ta12 -0.00565 0.00554 0.00982
Au1 -0.00010 -0.00092 0.00033
Au2 0.00054 -0.00014 -0.00015
Au3 0.00106 0.00095 0.00036
Au4 -0.00086 -0.00116 -0.00014

O4 moved by 0.00715 -0.01319 0.00001
O1 -0.00913 -0.00782 -0.01903
O2 -0.00742 -0.02913 0.00918
O3 0.00826 -0.00803 -0.03266
O4 0.05113 0.14811 0.05819
O5 0.00012 -0.00179 -0.00012
O6 0.00139 -0.00185 -0.00281
O7 0.00929 0.01292 0.00810
O8 0.00213 -0.00159 -0.00184
O9 0.00193 -0.00080 -0.00344
O10 0.00660 0.00139 0.00118
O11 -0.00072 0.00254 -0.00095
O12 0.00117 0.00269 0.00051
O13 0.00002 -0.00191 -0.00239
O14 0.00293 -0.00614 0.00187
O15 0.00072 0.00209 -0.00013
O16 0.00037 0.00076 -0.00056
O17 0.00008 -0.00178 -0.00245
O18 -0.00175 0.00249 0.00038
O19 -0.00104 0.00108 -0.00021
O20 -0.00590 0.01308 0.00539
O21 0.00212 0.00035 -0.00499
O22 -0.00335 -0.00595 -0.00400
O23 -0.00292 0.00779 -0.00670
O24 -0.00002 -0.00562 -0.02015
O25 0.00681 0.00447 0.00665
O26 0.00142 -0.00133 0.00157
O27 0.00435 -0.00172 -0.00525
O28 -0.00257 -0.00127 -0.00269
O29 -0.00050 0.00474 -0.00434
O30 0.00582 -0.01808 -0.00763
O31 -0.02607 -0.00468 -0.02232
O32 -0.00384 0.00216 -0.00062
O33 -0.01470 0.00441 0.01371
O34 0.00454 0.00515 0.00212
O35 -0.00109 -0.00047 -0.00042
O36 -0.00141 0.00060 -0.00548
K1 0.00179 0.00524 -0.00106
K2 -0.00232 -0.00394 0.00029
K3 -0.00147 0.00038 0.00144
K4 0.00282 0.00183 -0.00231
Rb1 -0.00274 0.00017 -0.00472
Rb2 -0.00586 0.00365 -0.00038
Rb3 0.00156 -0.00132 0.00104
Rb4 0.00308 0.00254 -0.00042
Ta1 -0.00126 -0.05687 0.00122
Ta2 -0.00512 -0.01005 -0.00342
Ta3 -0.00049 0.00215 0.00650
Ta4 -0.01313 0.00044 0.01080
Ta5 0.00276 0.00166 -0.00183
Ta6 -0.00220 0.00117 0.01543
Ta7 0.00292 -0.01317 0.00932
Ta8 0.00570 -0.00122 0.00933
Ta9 -0.00182 0.00450 0.00435
Ta10 -0.01012 -0.00276 0.01619
Ta11 -0.00626 -0.04711 -0.01008
Ta12 0.00404 -0.00545 -0.00893
Au1 -0.00027 0.00166 -0.00024
Au2 -0.00017 -0.00061 0.00006
Au3 0.00029 0.00006 -0.00029
Au4 -0.00051 0.00014 0.00007

O4 moved by 0.00000 -0.00356 0.01457
O1 0.00272 0.00246 0.01030
O2 -0.00807 -0.00654 -0.00887
O3 -0.00816 0.01658 0.02886
O4 -0.06509 -0.05958 -0.11155
O5 0.00062 -0.00104 -0.00224
O6 0.00076 -0.00026 -0.00052
O7 0.02472 -0.00188 0.01192
O8 -0.00194 0.00223 0.00046
O9 -0.00442 -0.00092 0.00360
O10 -0.00344 -0.00280 -0.00320
O11 -0.00515 0.00927 -0.00312
O12 0.00250 -0.00027 -0.00263
O13 -0.00224 0.00158 0.00385
O14 0.00569 -0.00963 0.00320
O15 0.00673 0.00222 -0.00558
O16 0.00465 0.00437 0.00345
O17 -0.00096 0.00414 0.00128
O18 0.00100 -0.00138 0.00074
O19 -0.00087 0.00072 0.00253
O20 -0.00594 -0.00157 -0.00484
O21 0.00003 0.00041 0.00197
O22 0.00561 0.00610 0.00454
O23 -0.00239 0.00692 -0.00499
O24 0.00195 0.01784 0.02508
O25 0.01446 -0.00172 0.00634
O26 0.00102 -0.00225 0.00301
O27 -0.00294 -0.00090 0.00728
O28 0.00130 0.00207 0.00124
O29 0.00420 0.00240 0.00311
O30 -0.00368 0.00601 -0.00544
O31 0.00113 -0.00276 0.00583
O32 -0.00117 -0.00114 0.00312
O33 -0.00494 -0.00390 -0.01235
O34 -0.00283 -0.00319 -0.00133
O35 -0.00073 -0.00009 -0.00123
O36 -0.00108 0.00360 0.00139
K1 0.00154 0.00200 0.00087
K2 -0.00003 -0.00228 -0.00152
K3 -0.00135 0.00148 -0.00020
K4 0.00144 -0.00092 -0.00047
Rb1 -0.00134 0.00333 -0.00380
Rb2 -0.00089 0.00157 0.00258
Rb3 0.00164 -0.00158 -0.00110
Rb4 0.00060 0.00016 0.00150
Ta1 0.01111 0.00054 0.02866
Ta2 -0.00547 0.00133 0.01018
Ta3 0.00089 -0.00249 -0.00540
Ta4 0.00998 -0.01272 0.00370
Ta5 -0.01292 0.00481 -0.00811
Ta6 -0.00797 -0.01096 -0.01447
Ta7 -0.00779 -0.00152 -0.00288
Ta8 -0.00083 -0.00754 -0.00348
Ta9 0.00307 -0.00065 -0.00659
Ta10 0.01419 -0.00037 -0.01653
Ta11 0.04095 0.03513 0.05025
Ta12 0.00017 0.00230 0.00275
Au1 -0.00043 0.00004 0.00021
Au2 0.00021 0.00018 -0.00053
Au3 0.00098 0.00162 -0.00056
Au4 -0.00079 -0.00058 -0.00032

O4 moved by 0.00000 0.00356 -0.01457
O1 -0.00392 -0.00187 -0.01048
O2 0.01308 -0.00905 0.02209
O3 0.00614 -0.01613 -0.02563
O4 0.06374 0.06054 0.10998
O5 0.00164 -0.00186 0.00098
O6 0.00146 -0.00074 -0.00369
O7 -0.02515 0.00120 -0.01332
O8 0.00201 -0.00053 -0.00143
O9 0.00081 -0.00140 -0.00160
O10 0.00120 0.00124 0.00261
O11 -0.00244 0.00572 -0.00121
O12 0.00052 0.00006 0.00162
O13 -0.00078 -0.00134 -0.00283
O14 0.00191 -0.00537 0.00113
O15 -0.00311 0.00008 0.00358
O16 -0.00241 -0.00282 -0.00285
O17 0.00103 -0.00359 0.00004
O18 -0.00111 -0.00028 0.00023
O19 -0.00139 0.00218 -0.00128
O20 0.00374 0.00260 0.00913
O21 0.00196 -0.00047 -0.00488
O22 -0.00324 -0.00575 -0.00318
O23 -0.00263 0.00871 -0.00814
O24 -0.00066 -0.01870 -0.02499
O25 -0.01157 -0.00287 -0.00182
O26 0.00085 0.00183 -0.00055
O27 0.00491 -0.00197 -0.00588
O28 -0.00148 -0.00126 -0.00109
O29 -0.00079 0.00429 -0.00493
O30 0.00735 -0.00446 0.00439
O31 -0.00490 -0.00392 -0.00431
O32 -0.00253 -0.00039 -0.00205
O33 0.00291 0.00678 0.01091
O34 0.00296 0.00233 0.00111
O35 -0.00114 0.00048 -0.00122
O36 -0.00156 0.00107 -0.00583
K1 0.00188 0.00339 -0.00094
K2 -0.00342 -0.00312 0.00161
K3 -0.00178 0.00042 0.00251
K4 0.00170 -0.00096 -0.00184
Rb1 -0.00110 -0.00453 0.00200
Rb2 -0.00238 0.00149 -0.00299
Rb3 0.00163 -0.00148 0.00151
Rb4 0.00185 0.00100 0.00031
Ta1 -0.01636 0.00810 -0.03672
Ta2 0.00268 -0.00078 -0.01277
Ta3 0.00189 0.00192 0.00803
Ta4 -0.00687 -0.00253 -0.00064
Ta5 0.00980 0.01058 0.00499
Ta6 0.00116 0.00634 0.01373
Ta7 0.00141 0.00295 0.00469
Ta8 0.00536 -0.00240 0.01092
Ta9 -0.00147 0.00062 0.00577
Ta10 -0.00767 -0.00122 0.01471
Ta11 -0.03400 -0.03062 -0.04877
Ta12 -0.00172 -0.00222 -0.00191
Au1 0.00006 0.00070 -0.00012
Au2 0.00015 -0.00093 0.00044
Au3 0.00037 -0.00060 0.00062
Au4 -0.00059 -0.00043 0.00024

O5 moved by 0.01500 -0.00006 0.00003
O1 -0.00122 -0.00006 -0.00307
O2 0.00330 -0.00955 0.00694
O3 0.00403 0.00054 -0.00425
O4 0.00690 0.00539 0.00017
O5 -0.17096 -0.05197 -0.04633
O6 0.00041 -0.00007 -0.00140
O7 -0.00258 0.00147 -0.00398
O8 -0.00794 0.00618 -0.00351
O9 -0.00300 -0.00064 0.00429
O10 0.01767 0.00212 0.01851
O11 -0.00358 0.00936 -0.00176
O12 -0.01489 0.01474 -0.00394
O13 -0.00238 0.00268 0.00076
O14 0.00289 -0.00782 0.00307
O15 -0.01344 0.00176 0.00975
O16 0.00094 0.00149 0.00164
O17 0.00224 -0.00040 0.00268
O18 -0.01097 0.00335 0.00558
O19 -0.00137 0.00170 0.00064
O20 0.01863 -0.02021 0.00189
O21 -0.00018 -0.00033 -0.00132
O22 0.00174 0.00036 0.00097
O23 -0.00215 0.00690 -0.00562
O24 0.00450 -0.00083 -0.00232
O25 0.00846 -0.01500 -0.00408
O26 0.00218 0.00280 -0.00087
O27 0.00173 -0.00153 -0.00010
O28 -0.00070 0.00152 0.00060
O29 0.00392 0.00288 0.00034
O30 0.00758 -0.00151 -0.00288
O31 -0.00390 -0.00574 -0.00153
O32 -0.00296 -0.00062 0.00132
O33 0.04234 0.01389 -0.02405
O34 0.02595 0.03630 0.01710
O35 0.01018 -0.00807 0.01684
O36 -0.00113 0.00353 0.00061
K1 0.00457 0.00204 -0.00009
K2 -0.00215 -0.00245 -0.00119
K3 -0.00346 0.00125 0.00039
K4 -0.00143 0.00142 -0.00115
Rb1 -0.00130 -0.00087 -0.00122
Rb2 -0.00191 -0.00062 0.00074
Rb3 0.00197 -0.00175 -0.00096
Rb4 0.00139 0.00171 0.00059
Ta1 -0.01471 0.00898 0.00291
Ta2 0.02794 0.00176 0.01665
Ta3 0.00398 -0.00184 -0.00286
Ta4 -0.00978 -0.01423 -0.00646
Ta5 0.00667 0.00839 -0.00545
Ta6 -0.00523 -0.00117 0.00033
Ta7 0.00871 0.00174 0.00446
Ta8 0.00106 -0.00422 0.00154
Ta9 -0.00013 -0.00348 0.00224
Ta10 -0.00600 -0.01404 -0.00448
Ta11 -0.01560 -0.00184 0.02199
Ta12 0.03599 -0.01518 0.00867
Au1 0.04021 0.03892 -0.01443
Au2 0.00163 0.00060 -0.00166
Au3 0.00434 -0.00264 -0.00150
Au4 0.00105 0.00286 -0.00177

O5 moved by -0.01500 0.00006 -0.00003
O1 -0.00018 0.00048 0.00249
O2 0.00173 -0.00602 0.00616
O3 -0.00596 -0.00044 0.00709
O4 -0.00914 -0.00561 -0.00146
O5 0.17032 0.04606 0.04252
O6 0.00179 -0.00094 -0.00281
O7 0.00245 -0.00202 0.00261
O8 0.00809 -0.00467 0.00262
O9 -0.00058 -0.00167 -0.00234
O10 -0.02026 -0.00371 -0.01954
O11 -0.00397 0.00557 -0.00255
O12 0.01761 -0.01499 0.00299
O13 -0.00065 -0.00243 0.00024
O14 0.00468 -0.00715 0.00125
O15 0.01713 0.00043 -0.01175
O16 0.00127 0.00005 -0.00108
O17 -0.00216 0.00098 -0.00139
O18 0.01077 -0.00516 -0.00468
O19 -0.00089 0.00122 0.00059
O20 -0.02076 0.02088 0.00226
O21 0.00216 0.00026 -0.00158
O22 0.00062 -0.00004 0.00033
O23 -0.00287 0.00871 -0.00750
O24 -0.00310 0.00038 0.00277
O25 -0.00600 0.01054 0.00860
O26 -0.00027 -0.00318 0.00329
O27 0.00030 -0.00133 0.00142
O28 0.00056 -0.00069 -0.00043
O29 -0.00050 0.00382 -0.00216
O30 -0.00385 0.00298 0.00181
O31 0.00052 -0.00097 0.00336
O32 -0.00073 -0.00089 -0.00028
O33 -0.04321 -0.01069 0.02211
O34 -0.02530 -0.03658 -0.01707
O35 -0.01173 0.00817 -0.01867
O36 -0.00150 0.00115 -0.00506
K1 -0.00113 0.00334 -0.00005
K2 -0.00129 -0.00297 0.00128
K3 0.00030 0.00065 0.00191
K4 0.00454 -0.00327 -0.00116
Rb1 -0.00115 -0.00031 -0.00060
Rb2 -0.00137 0.00364 -0.00116
Rb3 0.00131 -0.00131 0.00137
Rb4 0.00107 -0.00054 0.00122
Ta1 0.00997 0.00082 -0.01025
Ta2 -0.03093 0.00059 -0.02005
Ta3 -0.00118 0.00126 0.00555
Ta4 0.01287 -0.00093 0.00966
Ta5 -0.00970 0.00688 0.00238
Ta6 -0.00178 -0.00349 -0.00086
Ta7 -0.01517 -0.00007 -0.00276
Ta8 0.00351 -0.00569 0.00592
Ta9 0.00163 0.00339 -0.00298
Ta10 0.01234 0.01222 0.00271
Ta11 0.02237 0.00644 -0.02105
Ta12 -0.03484 0.01768 -0.00528
Au1 -0.04104 -0.03944 0.01525
Au2 -0.00125 -0.00135 0.00159
Au3 -0.00302 0.00369 0.00159
Au4 -0.00241 -0.00378 0.00159

O5 moved by -0.00715 0.01319 -0.00001
O1 -0.00007 -0.00105 -0.00044
O2 -0.00133 -0.00049 0.00578
O3 -0.00620 0.00145 0.00744
O4 -0.00625 -0.00314 -0.00075
O5 0.04136 -0.20299 0.07346
O6 0.00090 -0.00018 -0.00228
O7 0.00250 -0.00081 0.00019
O8 0.00639 -0.00027 -0.00540
O9 -0.00022 -0.00159 -0.00252
O10 -0.01574 -0.01469 -0.01222
O11 -0.00245 0.00569 -0.00156
O12 0.01254 0.04512 0.01476
O13 -0.00122 0.00072 -0.00221
O14 0.00459 -0.00644 0.00026
O15 0.01695 0.00217 -0.02345
O16 -0.00035 -0.00178 -0.00373
O17 -0.00123 0.00090 -0.00126
O18 0.00213 -0.00250 0.00950
O19 -0.00080 0.00195 -0.00111
O20 -0.02664 0.03570 0.00227
O21 -0.00239 -0.00024 0.00377
O22 0.00027 0.00009 -0.00015
O23 -0.00288 0.00830 -0.00760
O24 -0.00102 -0.00061 0.00023
O25 -0.01169 0.00430 0.01113
O26 0.00202 -0.00043 0.00023
O27 0.00276 -0.00113 -0.00215
O28 0.00430 0.00578 0.00366
O29 -0.00002 0.00399 -0.00240
O30 -0.00042 0.00069 0.00059
O31 -0.00310 -0.00045 0.00364
O32 0.00033 -0.00179 -0.00209
O33 -0.01215 -0.00875 0.00680
O34 -0.00338 -0.00313 -0.00232
O35 -0.00716 -0.00939 -0.00604
O36 -0.00101 0.00377 -0.00463
K1 0.00077 0.00514 -0.00215
K2 -0.00118 -0.00273 0.00226
K3 -0.00084 0.00123 0.00207
K4 0.00425 -0.00274 -0.00159
Rb1 -0.00135 -0.00113 -0.00058
Rb2 -0.00350 -0.00044 -0.00129
Rb3 0.00152 -0.00137 0.00086
Rb4 0.00123 -0.00120 0.00171
Ta1 0.01592 -0.00409 -0.01371
Ta2 -0.02613 0.04688 -0.03845
Ta3 0.00076 0.00163 0.00801
Ta4 0.00683 -0.00144 0.00761
Ta5 -0.01141 0.00746 0.01005
Ta6 -0.00312 -0.00224 0.00309
Ta7 0.00101 -0.00545 -0.01807
Ta8 0.00615 -0.00641 0.00387
Ta9 -0.00719 -0.00189 0.00457
Ta10 0.00755 -0.00731 -0.00013
Ta11 0.01011 0.00642 -0.00649
Ta12 -0.00262 0.05035 0.00026
Au1 0.01295 0.05603 -0.01717
Au2 0.00073 0.00138 -0.00162
Au3 0.00136 0.00465 -0.00093
Au4 -0.00310 -0.00151 -0.00160

O5 moved by 0.00715 -0.01319 0.00001
O1 -0.00128 0.00150 -0.00006
O2 0.00632 -0.01510 0.00733
O3 0.00414 -0.00138 -0.00443
O4 0.00376 0.00271 -0.00057
O5 -0.03351 0.19590 -0.07094
O6 0.00131 -0.00083 -0.00196
O7 -0.00253 0.00019 -0.00148
O8 -0.00663 0.00167 0.00469
O9 -0.00338 -0.00073 0.00446
O10 0.01327 0.01282 0.01145
O11 -0.00513 0.00928 -0.00276
O12 -0.00911 -0.04404 -0.01539
O13 -0.00178 -0.00052 0.00321
O14 0.00302 -0.00852 0.00404
O15 -0.01296 0.00005 0.02112
O16 0.00255 0.00330 0.00426
O17 0.00129 -0.00030 0.00255
O18 -0.00208 0.00061 -0.00863
O19 -0.00146 0.00097 0.00235
O20 0.02401 -0.03389 0.00194
O21 0.00434 0.00016 -0.00661
O22 0.00210 0.00024 0.00146
O23 -0.00216 0.00734 -0.00554
O24 0.00235 0.00017 0.00033
O25 0.01401 -0.00871 -0.00649
O26 -0.00016 0.00006 0.00221
O27 -0.00077 -0.00173 0.00352
O28 -0.00443 -0.00494 -0.00344
O29 0.00338 0.00270 0.00053
O30 0.00406 0.00084 -0.00161
O31 -0.00029 -0.00623 -0.00173
O32 -0.00399 0.00028 0.00312
O33 0.00960 0.01159 -0.00790
O34 0.00315 0.00171 0.00189
O35 0.00538 0.00990 0.00382
O36 -0.00164 0.00086 0.00012
K1 0.00267 0.00020 0.00194
K2 -0.00225 -0.00267 -0.00216
K3 -0.00228 0.00066 0.00026
K4 -0.00113 0.00082 -0.00073
Rb1 -0.00109 -0.00004 -0.00123
Rb2 0.00022 0.00350 0.00086
Rb3 0.00175 -0.00168 -0.00042
Rb4 0.00120 0.00234 0.00012
Ta1 -0.02024 0.01394 0.00609
Ta2 0.01982 -0.04180 0.03092
Ta3 0.00202 -0.00217 -0.00526
Ta4 -0.00363 -0.01376 -0.00442
Ta5 0.00815 0.00779 -0.01300
Ta6 -0.00390 -0.00245 -0.00367
Ta7 -0.00747 0.00719 0.01950
Ta8 -0.00154 -0.00351 0.00362
Ta9 0.00877 0.00180 -0.00542
Ta10 -0.00101 0.00591 -0.00157
Ta11 -0.00288 -0.00166 0.00681
Ta12 0.00126 -0.05005 0.00054
Au1 -0.01460 -0.05698 0.01841
Au2 -0.00038 -0.00217 0.00153
Au3 0.00008 -0.00363 0.00096
Au4 0.00169 0.00051 0.00145

O5 moved by 0.00000 -0.00356 0.01457
O1 -0.00340 0.00042 0.00177
O2 0.00516 -0.00985 0.00429
O3 0.00523 -0.00053 -0.00716
O4 0.00192 0.00087 -0.00210
O5 -0.02741 0.11467 -0.17022
O6 0.00067 -0.00037 0.00113
O7 -0.00289 -0.00034 -0.00152
O8 -0.00153 0.00022 -0.00536
O9 -0.00421 -0.00093 0.00715
O10 0.02286 0.00753 0.01595
O11 -0.00404 0.01015 -0.00249
O12 -0.00502 -0.01698 -0.02144
O13 -0.00104 0.00069 0.00334
O14 0.00317 -0.00992 0.00544
O15 -0.00923 -0.01225 0.02837
O16 0.00346 0.00398 0.00621
O17 0.00214 -0.00005 0.00426
O18 -0.00536 0.01983 0.01408
O19 -0.00118 -0.00061 0.00358
O20 0.02568 -0.03726 0.00363
O21 0.00058 0.00103 -0.00240
O22 0.00300 0.00197 0.00317
O23 -0.00234 0.00710 -0.00419
O24 0.00247 0.00000 0.00126
O25 0.00493 -0.00118 -0.00843
O26 0.00025 -0.00151 0.00254
O27 -0.00203 -0.00152 0.00569
O28 -0.00192 -0.00002 -0.00136
O29 0.00410 0.00289 0.00187
O30 0.00459 0.00072 -0.00212
O31 -0.00431 -0.00295 -0.00593
O32 -0.00503 0.00029 0.00470
O33 0.00173 0.00038 -0.01716
O34 0.01152 0.01706 0.01115
O35 0.00868 0.00295 0.00462
O36 -0.00177 0.00153 0.00168
K1 0.00247 -0.00058 0.00099
K2 -0.00239 -0.00229 -0.00319
K3 -0.00239 0.00096 -0.00051
K4 0.00073 0.00000 0.00089
Rb1 -0.00121 -0.00065 -0.00190
Rb2 -0.00074 0.00228 0.00187
Rb3 0.00156 -0.00210 -0.00214
Rb4 0.00168 0.00193 -0.00019
Ta1 -0.01652 0.01081 0.01687
Ta2 0.00039 -0.00190 0.04723
Ta3 0.00115 -0.00163 -0.01076
Ta4 -0.00808 -0.01614 -0.00890
Ta5 0.01107 0.00975 -0.01839
Ta6 -0.00277 -0.00322 -0.00872
Ta7 0.00135 -0.00861 0.01784
Ta8 0.00049 -0.00554 -0.00212
Ta9 0.00519 0.00044 -0.00624
Ta10 -0.00514 -0.00197 -0.00261
Ta11 0.00032 0.00096 0.00693
Ta12 0.01267 -0.01921 0.03787
Au1 -0.03103 -0.06378 0.04573
Au2 0.00110 0.00245 0.00145
Au3 -0.00209 -0.00057 0.00191
Au4 0.00274 0.00058 0.00204

O5 moved by 0.00000 0.00356 -0.01457
O1 0.00205 0.00001 -0.00229
O2 -0.00018 -0.00572 0.00886
O3 -0.00725 0.00061 0.01011
O4 -0.00433 -0.00121 0.00081
O5 0.03405 -0.11883 0.17078
O6 0.00154 -0.00064 -0.00537
O7 0.00286 -0.00025 0.00023
O8 0.00142 0.00117 0.00433
O9 0.00062 -0.00138 -0.00522
O10 -0.02566 -0.00931 -0.01686
O11 -0.00353 0.00478 -0.00182
O12 0.00801 0.01660 0.02073
O13 -0.00198 -0.00045 -0.00238
O14 0.00443 -0.00502 -0.00116
O15 0.01306 0.01499 -0.03117
O16 -0.00127 -0.00248 -0.00571
O17 -0.00208 0.00065 -0.00298
O18 0.00519 -0.02119 -0.01277
O19 -0.00109 0.00353 -0.00237
O20 -0.02829 0.03898 0.00034
O21 0.00138 -0.00111 -0.00050
O22 -0.00065 -0.00165 -0.00188
O23 -0.00270 0.00854 -0.00896
O24 -0.00112 -0.00045 -0.00074
O25 -0.00226 -0.00359 0.01296
O26 0.00163 0.00115 -0.00013
O27 0.00406 -0.00135 -0.00438
O28 0.00178 0.00086 0.00153
O29 -0.00073 0.00380 -0.00374
O30 -0.00095 0.00078 0.00110
O31 0.00093 -0.00375 0.00781
O32 0.00140 -0.00182 -0.00370
O33 -0.00384 0.00239 0.01587
O34 -0.01152 -0.01824 -0.01132
O35 -0.01026 -0.00255 -0.00684
O36 -0.00088 0.00311 -0.00619
K1 0.00098 0.00589 -0.00134
K2 -0.00104 -0.00312 0.00331
K3 -0.00075 0.00093 0.00284
K4 0.00241 -0.00191 -0.00321
Rb1 -0.00124 -0.00052 0.00009
Rb2 -0.00255 0.00075 -0.00232
Rb3 0.00171 -0.00096 0.00258
Rb4 0.00076 -0.00078 0.00201
Ta1 0.01210 -0.00098 -0.02456
Ta2 -0.00557 0.00577 -0.05203
Ta3 0.00165 0.00110 0.01354
Ta4 0.01130 0.00102 0.01214
Ta5 -0.01440 0.00550 0.01552
Ta6 -0.00426 -0.00145 0.00819
Ta7 -0.00775 0.01026 -0.01602
Ta8 0.00412 -0.00437 0.00964
Ta9 -0.00366 -0.00056 0.00551
Ta10 0.01162 0.00040 0.00093
Ta11 0.00676 0.00375 -0.00646
Ta12 -0.01369 0.02003 -0.03741
Au1 0.02899 0.06143 -0.04441
Au2 -0.00073 -0.00317 -0.00151
Au3 0.00348 0.00159 -0.00187
Au4 -0.00410 -0.00158 -0.00214

O6 moved by 0.01500 -0.00006 0.00003
O1 -0.00067 0.00350 0.00352
O2 0.00162 -0.00791 0.00674
O3 -0.00244 0.00012 0.00170
O4 -0.00187 -0.00086 -0.00118
O5 0.00044 -0.00207 -0.00122
O6 -0.21113 0.13077 0.04614
O7 -0.00167 0.00113 -0.00234
O8 -0.00201 0.00191 0.00231
O9 0.02889 -0.01947 -0.01948
O10 -0.00276 -0.00361 -0.00426
O11 -0.00246 0.00834 -0.00423
O12 0.00371 -0.00340 -0.00436
O13 0.01044 -0.00084 0.02424
O14 0.00456 -0.00940 0.00180
O15 0.00247 0.00072 -0.00415
O16 -0.02276 -0.01514 -0.01302
O17 0.00900 -0.00052 0.00516
O18 0.00167 -0.00402 0.00062
O19 0.01848 -0.01687 0.02416
O20 -0.00033 -0.00134 0.00162
O21 0.03354 0.00182 -0.04661
O22 0.05103 0.03270 0.00351
O23 0.01295 -0.01983 -0.00349
O24 0.00585 0.00030 0.00281
O25 0.00092 -0.00446 0.00011
O26 0.00233 -0.00233 0.00384
O27 0.01001 0.00036 -0.00492
O28 0.00684 0.00667 0.00322
O29 -0.01729 0.00429 -0.01364
O30 0.00606 -0.00079 -0.00256
O31 -0.00356 -0.00213 -0.00220
O32 -0.00605 0.00326 0.00176
O33 -0.00016 0.00124 -0.00156
O34 -0.00119 -0.00019 -0.00021
O35 -0.00075 -0.00009 -0.00126
O36 -0.01501 0.01007 -0.00599
K1 0.00500 0.00176 0.00119
K2 -0.00315 0.00223 -0.00014
K3 -0.00103 0.00172 0.00125
K4 0.00125 -0.00141 -0.00108
Rb1 0.00310 0.00351 -0.00418
Rb2 -0.00174 0.00113 0.00047
Rb3 -0.00255 -0.00189 -0.00061
Rb4 -0.00129 0.00117 -0.00124
Ta1 -0.00030 0.00692 -0.00110
Ta2 -0.00056 0.00493 0.00361
Ta3 0.06288 -0.04154 0.00421
Ta4 -0.01740 -0.01052 0.01685
Ta5 0.00987 0.01202 0.00539
Ta6 -0.02812 -0.02444 -0.01548
Ta7 -0.01738 0.00223 0.01703
Ta8 0.06727 -0.04557 -0.00757
Ta9 -0.01535 -0.00128 -0.00933
Ta10 0.01747 -0.01157 -0.00485
Ta11 0.00193 0.00165 -0.00027
Ta12 -0.00162 0.00181 0.00117
Au1 0.00032 0.00083 0.00007
Au2 0.00271 0.00358 -0.00203
Au3 0.00126 0.00160 -0.00009
Au4 -0.00128 -0.00081 0.00013

O6 moved by -0.01500 0.00006 -0.00003
O1 -0.00077 -0.00304 -0.00397
O2 0.00339 -0.00768 0.00635
O3 0.00046 -0.00004 0.00123
O4 -0.00050 0.00054 -0.00012
O5 0.00182 -0.00086 -0.00004
O6 0.20924 -0.13278 -0.04369
O7 0.00157 -0.00168 0.00100
O8 0.00214 -0.00021 -0.00330
O9 -0.03290 0.01758 0.02173
O10 0.00057 0.00207 0.00370
O11 -0.00507 0.00659 -0.00010
O12 -0.00066 0.00313 0.00333
O13 -0.01356 0.00115 -0.02345
O14 0.00303 -0.00562 0.00252
O15 0.00115 0.00157 0.00214
O16 0.02510 0.01637 0.01367
O17 -0.00886 0.00109 -0.00379
O18 -0.00173 0.00229 0.00034
O19 -0.02084 0.01966 -0.02277
O20 -0.00188 0.00234 0.00260
O21 -0.03101 -0.00183 0.04319
O22 -0.04753 -0.03165 -0.00224
O23 -0.01773 0.03480 -0.00946
O24 -0.00446 -0.00072 -0.00221
O25 0.00172 -0.00021 0.00434
O26 -0.00045 0.00197 -0.00141
O27 -0.00791 -0.00319 0.00619
O28 -0.00695 -0.00582 -0.00304
O29 0.02047 0.00250 0.01192
O30 -0.00239 0.00230 0.00153
O31 0.00013 -0.00455 0.00400
O32 0.00229 -0.00470 -0.00070
O33 -0.00185 0.00162 0.00021
O34 0.00136 -0.00062 0.00004
O35 -0.00112 0.00045 -0.00118
O36 0.01223 -0.00557 0.00194
K1 -0.00156 0.00366 -0.00120
K2 -0.00030 -0.00761 0.00021
K3 -0.00210 0.00017 0.00106
K4 0.00189 -0.00049 -0.00123
Rb1 -0.00551 -0.00478 0.00241
Rb2 -0.00153 0.00192 -0.00088
Rb3 0.00580 -0.00114 0.00103
Rb4 0.00373 0.00000 0.00303
Ta1 -0.00423 0.00297 -0.00635
Ta2 -0.00227 -0.00434 -0.00625
Ta3 -0.06106 0.04510 -0.00361
Ta4 0.02045 -0.00467 -0.01387
Ta5 -0.01282 0.00332 -0.00844
Ta6 0.02089 0.01942 0.01464
Ta7 0.01085 -0.00058 -0.01513
Ta8 -0.05854 0.03260 0.01004
Ta9 0.01675 0.00115 0.00858
Ta10 -0.01115 0.00987 0.00306
Ta11 0.00514 0.00299 0.00082
Ta12 0.00004 -0.00172 -0.00037
Au1 -0.00069 -0.00009 0.00002
Au2 -0.00232 -0.00429 0.00196
Au3 0.00011 -0.00058 0.00016
Au4 -0.00005 -0.00015 -0.00019

O6 moved by -0.00715 0.01319 -0.00001
O1 0.00045 -0.00223 -0.00195
O2 0.00197 -0.00709 0.00387
O3 -0.00094 -0.00150 0.00344
O4 0.00042 0.00221 0.00031
O5 0.00185 -0.00064 -0.00010
O6 0.21876 -0.31117 0.02504
O7 0.00565 0.00222 0.00197
O8 0.00214 -0.00413 -0.00303
O9 -0.04549 0.01199 0.03386
O10 0.00040 0.00224 0.00442
O11 -0.00213 0.00243 -0.00075
O12 -0.00088 0.00399 0.00379
O13 -0.01102 -0.00824 -0.01957
O14 0.00372 -0.00113 0.00304
O15 0.00034 0.00199 0.00500
O16 0.03006 0.04790 0.01941
O17 -0.00835 0.00007 -0.00265
O18 -0.00154 0.00362 -0.00002
O19 -0.02872 0.03560 -0.03930
O20 -0.00309 0.00356 0.00280
O21 -0.03406 -0.00007 0.05144
O22 -0.03086 -0.03222 -0.00672
O23 -0.02985 0.03663 -0.00379
O24 -0.00407 0.00052 -0.00104
O25 0.00125 0.00054 0.00466
O26 -0.00152 0.00173 -0.00199
O27 -0.00753 -0.00317 0.00517
O28 -0.00836 -0.00809 -0.00411
O29 0.02174 0.00190 0.04049
O30 -0.00265 0.00260 0.00184
O31 -0.00046 -0.00481 0.00359
O32 0.00493 -0.00207 -0.00090
O33 -0.00157 0.00195 0.00005
O34 0.00282 0.00000 0.00128
O35 -0.00082 0.00231 -0.00176
O36 0.01205 -0.00684 -0.02436
K1 -0.00072 0.00711 0.00070
K2 0.00149 -0.00993 -0.00042
K3 -0.00244 -0.00229 0.00009
K4 0.00182 -0.00036 -0.00094
Rb1 -0.00552 0.00531 -0.00138
Rb2 -0.00204 0.00189 -0.00024
Rb3 0.00411 -0.00133 0.00063
Rb4 0.00457 0.00028 0.00324
Ta1 -0.00200 0.00071 -0.00601
Ta2 -0.00072 -0.00582 -0.00790
Ta3 -0.09295 0.14995 -0.03144
Ta4 0.02213 0.00038 -0.01891
Ta5 -0.02458 -0.00805 -0.01966
Ta6 0.01523 0.01512 0.01092
Ta7 0.01386 -0.00089 -0.01694
Ta8 -0.02135 0.05326 -0.02413
Ta9 0.02043 0.00942 0.01263
Ta10 -0.01280 0.02746 -0.00648
Ta11 0.00408 -0.00031 -0.00029
Ta12 -0.00109 -0.00439 -0.00004
Au1 -0.00041 0.00017 0.00010
Au2 -0.00429 -0.00704 0.00302
Au3 0.00000 -0.00095 0.00017
Au4 -0.00145 -0.00229 -0.00018

O6 moved by 0.00715 -0.01319 0.00001
O1 -0.00189 0.00261 0.00143
O2 0.00303 -0.00847 0.00919
O3 -0.00103 0.00158 -0.00052
O4 -0.00279 -0.00253 -0.00162
O5 0.00042 -0.00229 -0.00116
O6 -0.21102 0.29596 -0.01818
O7 -0.00567 -0.00279 -0.00325
O8 -0.00200 0.00577 0.00204
O9 0.04075 -0.01410 -0.03092
O10 -0.00259 -0.00378 -0.00494
O11 -0.00536 0.01242 -0.00357
O12 0.00391 -0.00423 -0.00480
O13 0.00804 0.00820 0.02053
O14 0.00389 -0.01377 0.00129
O15 0.00326 0.00029 -0.00693
O16 -0.02711 -0.04557 -0.01838
O17 0.00835 0.00051 0.00393
O18 0.00150 -0.00529 0.00096
O19 0.02579 -0.03181 0.03972
O20 0.00087 -0.00253 0.00143
O21 0.03627 -0.00017 -0.05464
O22 0.03283 0.03262 0.00814
O23 0.02560 -0.02171 -0.00948
O24 0.00536 -0.00096 0.00159
O25 0.00139 -0.00518 -0.00021
O26 0.00336 -0.00212 0.00439
O27 0.00942 0.00027 -0.00375
O28 0.00819 0.00888 0.00426
O29 -0.01856 0.00489 -0.04229
O30 0.00627 -0.00108 -0.00286
O31 -0.00297 -0.00187 -0.00178
O32 -0.00856 0.00055 0.00194
O33 -0.00044 0.00091 -0.00142
O34 -0.00263 -0.00080 -0.00144
O35 -0.00106 -0.00195 -0.00068
O36 -0.01458 0.01109 0.02021
K1 0.00415 -0.00166 -0.00065
K2 -0.00491 0.00449 0.00045
K3 -0.00068 0.00416 0.00221
K4 0.00133 -0.00154 -0.00136
Rb1 0.00289 -0.00698 -0.00014
Rb2 -0.00124 0.00116 -0.00018
Rb3 -0.00088 -0.00174 -0.00022
Rb4 -0.00211 0.00086 -0.00144
Ta1 -0.00252 0.00913 -0.00144
Ta2 -0.00211 0.00639 0.00522
Ta3 0.08622 -0.13489 0.02641
Ta4 -0.01881 -0.01542 0.02167
Ta5 0.02122 0.02319 0.01631
Ta6 -0.02198 -0.01963 -0.01148
Ta7 -0.02024 0.00249 0.01870
Ta8 0.03049 -0.06477 0.02766
Ta9 -0.01870 -0.00925 -0.01330
Ta10 0.01905 -0.02904 0.00458
Ta11 0.00299 0.00500 0.00089
Ta12 -0.00051 0.00447 0.00087
Au1 0.00003 0.00057 0.00000
Au2 0.00456 0.00622 -0.00304
Au3 0.00137 0.00196 -0.00008
Au4 0.00012 0.00135 0.00012

O6 moved by 0.00000 -0.00356 0.01457
O1 0.00191 0.00209 -0.00187
O2 0.00461 -0.01258 0.01282
O3 -0.00438 0.00066 0.00851
O4 -0.00046 0.00063 0.00106
O5 0.00170 -0.00140 0.00262
O6 0.01407 0.11080 -0.20731
O7 -0.00235 -0.00323 0.00049
O8 0.00214 0.00005 0.00135
O9 -0.00133 0.00884 -0.01372
O10 -0.00052 0.00138 0.00160
O11 -0.00804 0.01092 -0.00078
O12 0.00192 0.00042 0.00206
O13 0.00544 0.00010 0.00423
O14 0.00282 -0.00856 0.00148
O15 0.00066 0.00269 -0.00003
O16 -0.00818 -0.00438 -0.01146
O17 -0.00091 0.00074 -0.00101
O18 -0.00050 -0.00102 0.00125
O19 0.00359 -0.00529 0.01000
O20 -0.00114 0.00041 0.00350
O21 -0.00548 -0.00014 0.00991
O22 -0.00285 -0.00227 -0.00639
O23 0.00323 0.01188 -0.02497
O24 0.00064 -0.00050 -0.00001
O25 0.00141 -0.00253 0.00459
O26 0.00159 -0.00105 0.00192
O27 0.00437 -0.00148 -0.00377
O28 0.00065 0.00097 0.00059
O29 0.00389 0.01195 0.01154
O30 0.00110 0.00092 0.00083
O31 -0.00007 -0.00359 0.00396
O32 -0.00268 -0.00218 -0.00113
O33 -0.00317 0.00184 0.00355
O34 0.00300 0.00240 0.00213
O35 -0.00124 -0.00299 0.00024
O36 -0.00855 -0.01870 0.04018
K1 0.00182 0.00095 -0.00036
K2 -0.00255 -0.00204 0.00109
K3 -0.00156 0.00103 0.00260
K4 0.00163 -0.00087 -0.00240
Rb1 -0.00094 -0.00631 0.00244
Rb2 -0.00127 0.00176 -0.00229
Rb3 0.00226 -0.00157 0.00195
Rb4 -0.00068 0.00157 0.00039
Ta1 -0.00322 0.00726 -0.01379
Ta2 -0.00161 -0.00223 -0.00743
Ta3 0.06197 -0.11111 0.08039
Ta4 0.00515 -0.01231 0.00140
Ta5 0.00309 0.00951 0.00361
Ta6 -0.00564 -0.00228 0.00746
Ta7 -0.00135 0.00030 -0.00485
Ta8 -0.06028 0.01203 0.09424
Ta9 -0.00528 0.00081 0.00029
Ta10 -0.00428 -0.00530 -0.01160
Ta11 0.00278 0.00269 -0.00503
Ta12 -0.00199 -0.00026 -0.00591
Au1 0.00032 0.00139 -0.00046
Au2 0.00083 0.00113 -0.00022
Au3 0.00098 0.00097 -0.00033
Au4 0.00292 0.00507 0.00094

O6 moved by 0.00000 0.00356 -0.01457
O1 -0.00326 -0.00164 0.00129
O2 0.00045 -0.00310 0.00036
O3 0.00239 -0.00060 -0.00558
O4 -0.00193 -0.00099 -0.00239
O5 0.00055 -0.00149 -0.00383
O6 -0.01223 -0.11438 0.20552
O7 0.00223 0.00261 -0.00181
O8 -0.00209 0.00163 -0.00230
O9 -0.00225 -0.01124 0.01568
O10 -0.00171 -0.00292 -0.00218
O11 0.00039 0.00411 -0.00354
O12 0.00108 -0.00063 -0.00304
O13 -0.00852 0.00014 -0.00321
O14 0.00476 -0.00644 0.00283
O15 0.00295 -0.00036 -0.00198
O16 0.01041 0.00571 0.01203
O17 0.00098 -0.00014 0.00229
O18 0.00039 -0.00067 -0.00025
O19 -0.00572 0.00806 -0.00864
O20 -0.00106 0.00059 0.00071
O21 0.00729 0.00009 -0.01268
O22 0.00497 0.00248 0.00773
O23 -0.00841 0.00379 0.01192
O24 0.00074 0.00004 0.00050
O25 0.00124 -0.00212 -0.00010
O26 0.00029 0.00065 0.00055
O27 -0.00238 -0.00139 0.00514
O28 -0.00079 -0.00014 -0.00040
O29 -0.00048 -0.00545 -0.01344
O30 0.00259 0.00058 -0.00188
O31 -0.00330 -0.00313 -0.00209
O32 -0.00101 0.00065 0.00217
O33 0.00117 0.00103 -0.00491
O34 -0.00285 -0.00321 -0.00228
O35 -0.00062 0.00344 -0.00269
O36 0.00618 0.02410 -0.04594
K1 0.00168 0.00457 0.00081
K2 -0.00089 -0.00336 -0.00099
K3 -0.00158 0.00086 -0.00030
K4 0.00150 -0.00102 0.00009
Rb1 -0.00165 0.00465 -0.00405
Rb2 -0.00199 0.00130 0.00186
Rb3 0.00102 -0.00149 -0.00153
Rb4 0.00310 -0.00040 0.00144
Ta1 -0.00139 0.00271 0.00626
Ta2 -0.00118 0.00275 0.00474
Ta3 -0.06244 0.11540 -0.07788
Ta4 -0.00202 -0.00304 0.00180
Ta5 -0.00611 0.00581 -0.00661
Ta6 -0.00130 -0.00230 -0.00792
Ta7 -0.00506 0.00132 0.00649
Ta8 0.06873 -0.02393 -0.08865
Ta9 0.00679 -0.00091 -0.00118
Ta10 0.01075 0.00378 0.00970
Ta11 0.00423 0.00202 0.00565
Ta12 0.00044 0.00026 0.00669
Au1 -0.00067 -0.00064 0.00054
Au2 -0.00043 -0.00186 0.00012
Au3 0.00040 0.00005 0.00039
Au4 -0.00435 -0.00618 -0.00106

O7 moved by 0.01500 -0.00006 0.00003
O1 -0.01873 0.00359 -0.00807
O2 0.00330 -0.00451 0.00566
O3 -0.00347 0.00144 0.00711
O4 0.03661 0.00963 0.02774
O5 -0.00137 0.00004 -0.00321
O6 -0.00049 0.00503 -0.00309
O7 -0.23086 0.04154 -0.12758
O8 -0.00034 0.00113 -0.00029
O9 0.00689 0.00094 -0.00675
O10 0.01025 0.00669 0.00243
O11 -0.00111 0.00210 -0.00267
O12 0.00094 -0.00039 -0.00395
O13 0.00035 0.00180 0.00501
O14 0.02170 -0.02483 0.01868
O15 0.05098 0.02069 -0.02581
O16 0.03344 0.03705 0.02591
O17 -0.00190 -0.00325 -0.00463
O18 -0.00109 -0.00081 0.00172
O19 0.00106 0.00120 0.00273
O20 0.00782 -0.00415 -0.00001
O21 0.00080 0.00001 -0.00067
O22 -0.00118 -0.00117 -0.00069
O23 -0.00125 0.00805 -0.00705
O24 0.01646 -0.02055 -0.02162
O25 0.00606 -0.00367 0.00102
O26 0.00156 -0.00091 0.00237
O27 0.00073 -0.00093 -0.00092
O28 0.00097 0.00077 0.00095
O29 0.00203 0.00343 0.00013
O30 0.02943 -0.03688 -0.00690
O31 0.00239 -0.00395 0.00443
O32 -0.02484 0.01018 0.00918
O33 -0.01862 0.00097 0.01552
O34 0.00010 0.00090 0.00137
O35 -0.00096 -0.00136 0.00076
O36 -0.00159 0.00350 -0.00037
K1 0.00219 -0.00011 0.00075
K2 -0.00638 -0.00297 0.00068
K3 -0.00091 0.00134 0.00029
K4 0.00192 -0.00006 -0.00269
Rb1 0.00747 0.00779 -0.00628
Rb2 0.00068 -0.00084 -0.00197
Rb3 0.00154 0.00068 -0.00158
Rb4 -0.00051 0.00331 0.00245
Ta1 -0.02166 -0.01145 -0.01228
Ta2 -0.02788 0.00018 0.02187
Ta3 -0.01211 -0.01503 -0.00593
Ta4 -0.02270 -0.00174 0.01276
Ta5 0.06617 -0.00658 0.04754
Ta6 0.01472 -0.00499 0.01727
Ta7 -0.00599 0.00281 -0.00071
Ta8 0.00355 -0.00650 0.00239
Ta9 -0.00194 0.00083 -0.00238
Ta10 0.00569 -0.00283 -0.00705
Ta11 0.06068 -0.01594 0.03484
Ta12 0.00952 -0.00232 -0.00672
Au1 -0.00028 0.00013 0.00000
Au2 0.00024 0.00023 -0.00067
Au3 0.00049 0.00069 -0.00052
Au4 -0.00058 0.00002 -0.00052

O7 moved by -0.01500 0.00006 -0.00003
O1 0.01727 -0.00259 0.00784
O2 0.00168 -0.01106 0.00740
O3 0.00147 -0.00136 -0.00419
O4 -0.03835 -0.00991 -0.02845
O5 0.00367 -0.00296 0.00199
O6 0.00272 -0.00608 -0.00112
O7 0.23272 -0.03582 0.13018
O8 0.00042 0.00056 -0.00071
O9 -0.01053 -0.00328 0.00875
O10 -0.01257 -0.00834 -0.00305
O11 -0.00645 0.01279 -0.00163
O12 0.00214 0.00018 0.00296
O13 -0.00338 -0.00158 -0.00403
O14 -0.01441 0.01027 -0.01468
O15 -0.04829 -0.01887 0.02416
O16 -0.03162 -0.03578 -0.02550
O17 0.00191 0.00385 0.00595
O18 0.00102 -0.00089 -0.00076
O19 -0.00334 0.00170 -0.00151
O20 -0.01004 0.00519 0.00422
O21 0.00116 -0.00008 -0.00222
O22 0.00358 0.00154 0.00206
O23 -0.00380 0.00759 -0.00608
O24 -0.01482 0.01973 0.02190
O25 -0.00342 -0.00097 0.00350
O26 0.00031 0.00051 0.00007
O27 0.00122 -0.00194 0.00233
O28 -0.00110 0.00005 -0.00078
O29 0.00136 0.00327 -0.00197
O30 -0.02549 0.03831 0.00587
O31 -0.00575 -0.00273 -0.00256
O32 0.02139 -0.01163 -0.00795
O33 0.01657 0.00205 -0.01711
O34 0.00004 -0.00173 -0.00157
O35 -0.00090 0.00177 -0.00322
O36 -0.00105 0.00115 -0.00411
K1 0.00122 0.00552 -0.00083
K2 0.00297 -0.00244 -0.00060
K3 -0.00223 0.00056 0.00202
K4 0.00122 -0.00185 0.00039
Rb1 -0.00978 -0.00856 0.00417
Rb2 -0.00391 0.00391 0.00159
Rb3 0.00173 -0.00376 0.00201
Rb4 0.00297 -0.00218 -0.00064
Ta1 0.01705 0.02113 0.00478
Ta2 0.02520 0.00040 -0.02474
Ta3 0.01495 0.01456 0.00865
Ta4 0.02591 -0.01339 -0.00966
Ta5 -0.07292 0.01983 -0.05674
Ta6 -0.02148 0.00033 -0.01808
Ta7 -0.00047 -0.00120 0.00242
Ta8 0.00101 -0.00344 0.00506
Ta9 0.00352 -0.00088 0.00158
Ta10 0.00077 0.00122 0.00534
Ta11 -0.05196 0.01598 -0.03207
Ta12 -0.01121 0.00238 0.00765
Au1 -0.00008 0.00062 0.00008
Au2 0.00012 -0.00098 0.00059
Au3 0.00088 0.00034 0.00059
Au4 -0.00079 -0.00103 0.00045

O7 moved by -0.00715 0.01319 -0.00001
O1 0.00582 0.04254 0.03073
O2 0.00461 -0.01073 0.00987
O3 0.00099 -0.00122 -0.00153
O4 -0.02780 -0.02262 -0.01969
O5 0.00384 -0.00183 0.00064
O6 0.00310 0.00003 -0.00349
O7 0.13867 -0.23922 0.05376
O8 0.00042 0.00166 0.00196
O9 -0.00920 -0.00259 0.00786
O10 -0.00957 -0.00608 -0.00256
O11 -0.01009 0.02016 -0.00298
O12 0.00116 -0.00246 0.00214
O13 -0.00295 -0.00048 -0.00194
O14 -0.01487 -0.00939 -0.01702
O15 -0.01826 -0.01197 0.01282
O16 -0.01731 -0.01972 -0.01538
O17 -0.00219 0.00390 0.00538
O18 0.00156 -0.00159 -0.00083
O19 -0.00277 0.00184 -0.00062
O20 -0.00602 0.00209 0.00335
O21 0.00138 0.00017 -0.00195
O22 0.00559 0.00469 0.00573
O23 -0.00168 0.00955 -0.00823
O24 -0.01589 0.01028 0.02004
O25 -0.00143 -0.00213 0.00280
O26 0.00025 0.00039 0.00053
O27 -0.00193 -0.00212 0.00634
O28 -0.00090 0.00046 0.00019
O29 0.00197 0.00365 -0.00178
O30 -0.02678 0.04745 0.00729
O31 -0.00405 -0.00286 -0.00104
O32 0.01270 -0.01699 -0.00416
O33 0.01672 0.00425 -0.02944
O34 -0.00094 -0.00357 -0.00158
O35 -0.00081 0.00224 -0.00388
O36 -0.00090 0.00227 -0.00347
K1 -0.00048 0.00222 -0.00050
K2 0.00104 -0.00155 -0.00049
K3 -0.00201 0.00129 0.00261
K4 0.00151 -0.00260 0.00063
Rb1 0.00033 0.00373 -0.00513
Rb2 -0.00508 0.00936 0.00561
Rb3 0.00219 -0.00367 0.00178
Rb4 0.00259 -0.00339 0.00000
Ta1 0.00793 0.01888 0.00031
Ta2 0.01422 0.00347 -0.01279
Ta3 0.01047 0.00596 0.00482
Ta4 0.03050 -0.01778 -0.00991
Ta5 0.00992 0.07820 0.03027
Ta6 -0.00620 0.00447 -0.03149
Ta7 -0.00091 0.00030 0.00112
Ta8 -0.00212 -0.00864 0.00563
Ta9 0.00508 -0.00197 -0.00213
Ta10 0.00182 0.00133 0.00149
Ta11 -0.07959 0.10635 -0.05511
Ta12 -0.01318 0.00596 0.01186
Au1 -0.00044 -0.00024 0.00030
Au2 0.00008 -0.00084 0.00043
Au3 0.00087 0.00042 0.00054
Au4 -0.00095 -0.00130 0.00030

O7 moved by 0.00715 -0.01319 0.00001
O1 -0.00763 -0.04306 -0.03199
O2 0.00041 -0.00484 0.00321
O3 -0.00299 0.00131 0.00450
O4 0.02591 0.02292 0.01872
O5 -0.00162 -0.00106 -0.00192
O6 -0.00093 -0.00102 -0.00070
O7 -0.14865 0.25072 -0.06223
O8 -0.00033 0.00005 -0.00291
O9 0.00574 0.00032 -0.00602
O10 0.00752 0.00465 0.00202
O11 0.00258 -0.00527 -0.00136
O12 0.00185 0.00223 -0.00319
O13 -0.00003 0.00073 0.00302
O14 0.02231 -0.00591 0.02105
O15 0.02255 0.01443 -0.01513
O16 0.01991 0.02186 0.01631
O17 0.00222 -0.00330 -0.00421
O18 -0.00167 -0.00010 0.00183
O19 0.00054 0.00106 0.00190
O20 0.00391 -0.00115 0.00084
O21 0.00057 -0.00025 -0.00092
O22 -0.00325 -0.00435 -0.00446
O23 -0.00335 0.00607 -0.00489
O24 0.01762 -0.01086 -0.02002
O25 0.00413 -0.00255 0.00165
O26 0.00163 -0.00079 0.00194
O27 0.00390 -0.00072 -0.00500
O28 0.00077 0.00037 0.00000
O29 0.00143 0.00304 -0.00002
O30 0.03111 -0.04721 -0.00857
O31 0.00070 -0.00385 0.00293
O32 -0.01667 0.01595 0.00570
O33 -0.01913 -0.00128 0.02847
O34 0.00109 0.00277 0.00144
O35 -0.00106 -0.00189 0.00148
O36 -0.00174 0.00240 -0.00096
K1 0.00393 0.00315 0.00044
K2 -0.00451 -0.00385 0.00057
K3 -0.00111 0.00062 -0.00034
K4 0.00165 0.00072 -0.00298
Rb1 -0.00258 -0.00477 0.00322
Rb2 0.00176 -0.00590 -0.00548
Rb3 0.00108 0.00064 -0.00138
Rb4 -0.00014 0.00461 0.00184
Ta1 -0.01271 -0.00917 -0.00784
Ta2 -0.01738 -0.00292 0.01046
Ta3 -0.00792 -0.00671 -0.00228
Ta4 -0.02783 0.00255 0.01333
Ta5 -0.01342 -0.06296 -0.03362
Ta6 -0.00055 -0.00958 0.03126
Ta7 -0.00553 0.00135 0.00057
Ta8 0.00675 -0.00128 0.00178
Ta9 -0.00354 0.00192 0.00125
Ta10 0.00461 -0.00296 -0.00333
Ta11 0.09590 -0.11291 0.06280
Ta12 0.01178 -0.00592 -0.01118
Au1 0.00007 0.00098 -0.00022
Au2 0.00029 0.00011 -0.00053
Au3 0.00049 0.00059 -0.00048
Au4 -0.00042 0.00030 -0.00039

O7 moved by 0.00000 -0.00356 0.01457
O1 -0.00690 0.00424 -0.02085
O2 0.00199 -0.00431 0.00266
O3 -0.00272 0.00114 0.00708
O4 0.03144 0.01138 0.01518
O5 -0.00250 -0.00236 -0.00172
O6 -0.00085 0.00063 0.00005
O7 -0.13285 0.05945 -0.21177
O8 -0.00029 0.00132 0.00239
O9 0.00514 0.00080 -0.00664
O10 0.00199 0.00005 -0.00119
O11 -0.00083 0.00345 -0.00545
O12 -0.00159 0.00017 -0.00010
O13 0.00034 0.00173 0.00657
O14 0.02483 -0.02235 0.01314
O15 0.00942 0.00491 -0.02138
O16 0.03039 0.03606 0.02957
O17 -0.00424 0.00230 -0.00610
O18 -0.00281 -0.00047 0.00392
O19 0.00100 0.00035 0.00405
O20 0.00345 -0.00062 0.00007
O21 -0.00173 0.00010 0.00337
O22 0.00136 0.00310 0.00108
O23 -0.00291 0.00679 -0.00488
O24 0.00261 0.00061 -0.01617
O25 0.00310 -0.00288 0.00263
O26 0.00162 -0.00158 0.00355
O27 -0.00224 0.00022 0.00315
O28 0.00127 0.00197 0.00245
O29 0.00363 0.00251 0.00302
O30 0.02401 -0.03718 -0.00427
O31 0.00080 -0.00391 0.00390
O32 -0.01887 0.02894 0.03209
O33 -0.01510 -0.01667 0.03756
O34 0.00246 0.00342 0.00440
O35 -0.00034 -0.00501 0.00473
O36 -0.00138 0.00294 0.00168
K1 0.00236 0.00269 0.00219
K2 -0.00382 -0.00330 0.00108
K3 -0.00081 0.00163 -0.00225
K4 0.00156 0.00064 -0.00270
Rb1 -0.00755 -0.01031 0.00884
Rb2 -0.00303 0.00765 0.00857
Rb3 0.00124 0.00047 -0.00241
Rb4 0.00035 0.00248 0.00349
Ta1 -0.01573 -0.01024 -0.00898
Ta2 -0.00700 0.00174 0.00801
Ta3 -0.01310 -0.01164 -0.00840
Ta4 -0.01355 -0.00417 0.02123
Ta5 0.04164 -0.01138 0.07037
Ta6 0.01202 -0.02458 0.01361
Ta7 -0.00225 0.00069 -0.00604
Ta8 0.00334 -0.00686 -0.00438
Ta9 0.00031 -0.00034 -0.00807
Ta10 0.00199 -0.00299 -0.01177
Ta11 0.03218 -0.01586 0.05529
Ta12 0.01603 -0.00191 -0.02220
Au1 0.00007 0.00099 -0.00043
Au2 0.00070 0.00093 -0.00103
Au3 0.00067 0.00119 -0.00068
Au4 -0.00029 0.00120 -0.00112

O7 moved by 0.00000 0.00356 -0.01457
O1 0.00545 -0.00323 0.02064
O2 0.00302 -0.01129 0.01042
O3 0.00076 -0.00107 -0.00419
O4 -0.03341 -0.01158 -0.01641
O5 0.00473 -0.00054 0.00044
O6 0.00306 -0.00166 -0.00424
O7 0.13461 -0.05533 0.21372
O8 0.00037 0.00037 -0.00338
O9 -0.00881 -0.00312 0.00870
O10 -0.00421 -0.00160 0.00059
O11 -0.00675 0.01149 0.00113
O12 0.00460 -0.00039 -0.00096
O13 -0.00335 -0.00150 -0.00556
O14 -0.01763 0.00765 -0.00896
O15 -0.00555 -0.00254 0.01942
O16 -0.02832 -0.03473 -0.02940
O17 0.00432 -0.00170 0.00747
O18 0.00271 -0.00121 -0.00293
O19 -0.00326 0.00256 -0.00281
O20 -0.00562 0.00162 0.00413
O21 0.00370 -0.00017 -0.00626
O22 0.00102 -0.00278 0.00029
O23 -0.00213 0.00883 -0.00824
O24 -0.00134 -0.00093 0.01679
O25 -0.00044 -0.00178 0.00182
O26 0.00026 0.00119 -0.00111
O27 0.00423 -0.00310 -0.00175
O28 -0.00142 -0.00116 -0.00228
O29 -0.00023 0.00419 -0.00485
O30 -0.02027 0.03856 0.00345
O31 -0.00420 -0.00278 -0.00207
O32 0.01551 -0.03107 -0.03183
O33 0.01295 0.01905 -0.03829
O34 -0.00230 -0.00421 -0.00457
O35 -0.00153 0.00536 -0.00713
O36 -0.00127 0.00170 -0.00615
K1 0.00107 0.00270 -0.00225
K2 0.00041 -0.00209 -0.00101
K3 -0.00234 0.00026 0.00457
K4 0.00157 -0.00253 0.00041
Rb1 0.00551 0.00968 -0.01088
Rb2 -0.00030 -0.00425 -0.00874
Rb3 0.00203 -0.00355 0.00284
Rb4 0.00210 -0.00133 -0.00168
Ta1 0.01113 0.02006 0.00155
Ta2 0.00412 -0.00117 -0.01053
Ta3 0.01596 0.01114 0.01103
Ta4 0.01670 -0.01109 -0.01815
Ta5 -0.04977 0.02457 -0.07657
Ta6 -0.01908 0.02012 -0.01469
Ta7 -0.00417 0.00092 0.00780
Ta8 0.00123 -0.00305 0.01182
Ta9 0.00125 0.00029 0.00726
Ta10 0.00443 0.00135 0.01006
Ta11 -0.02249 0.01727 -0.05458
Ta12 -0.01744 0.00189 0.02291
Au1 -0.00044 -0.00025 0.00051
Au2 -0.00033 -0.00168 0.00094
Au3 0.00070 -0.00018 0.00076
Au4 -0.00108 -0.00219 0.00106

O8 moved by 0.01500 -0.00006 0.00003
O1 0.00154 -0.00073 -0.00457
O2 0.00295 -0.00707 0.00475
O3 0.02153 -0.01755 -0.01282
O4 -0.00295 -0.00351 -0.00352
O5 -0.00694 0.00168 -0.00147
O6 -0.00098 0.00074 0.00038
O7 -0.00043 -0.00007 -0.00093
O8 -0.16894 0.01842 0.05628
O9 -0.00378 -0.00114 0.00135
O10 -0.00234 -0.00143 -0.00123
O11 -0.00456 0.00771 -0.00247
O12 -0.00011 0.00409 0.00086
O13 -0.01756 0.01078 -0.01185
O14 0.00409 -0.00759 0.00204
O15 0.00278 0.00144 -0.00208
O16 0.00018 0.00098 0.00074
O17 -0.00099 0.00155 -0.00185
O18 -0.00205 0.00173 0.00112
O19 -0.01194 -0.00203 -0.00576
O20 0.00062 -0.00032 0.00144
O21 0.00774 0.00129 -0.00593
O22 0.00719 0.00537 0.00302
O23 -0.00153 0.00607 -0.00465
O24 0.00068 -0.00104 -0.00249
O25 0.00267 -0.00266 0.00437
O26 0.01407 -0.02170 -0.00028
O27 0.03014 -0.00556 -0.03876
O28 0.03270 0.02432 0.00029
O29 0.01984 -0.00457 0.01681
O30 0.00212 0.00005 -0.00078
O31 0.00389 -0.00380 0.00419
O32 0.00089 -0.00248 -0.00027
O33 0.00039 0.00096 -0.00334
O34 -0.01338 -0.00893 -0.00577
O35 0.00019 0.00181 -0.00177
O36 0.00873 0.00003 0.01552
K1 0.00157 0.00224 0.00077
K2 -0.00138 -0.00198 0.00066
K3 -0.00298 0.00331 0.00088
K4 -0.00108 -0.00023 -0.00215
Rb1 -0.00071 -0.00022 -0.00092
Rb2 0.00061 0.00196 0.00237
Rb3 0.00157 -0.00302 0.00073
Rb4 0.00065 0.00021 0.00106
Ta1 -0.01414 0.00758 0.00729
Ta2 0.00045 -0.00133 -0.00081
Ta3 0.01492 -0.00379 -0.00238
Ta4 0.00399 -0.00725 0.00416
Ta5 -0.00362 0.00786 -0.00062
Ta6 -0.01597 -0.00480 0.01289
Ta7 -0.01912 -0.01412 -0.00725
Ta8 -0.00974 -0.00657 -0.00266
Ta9 0.02812 -0.00699 0.01572
Ta10 0.03289 -0.01595 -0.01322
Ta11 0.00417 0.00538 0.00561
Ta12 0.00357 0.00009 0.00282
Au1 0.04444 0.03551 -0.02606
Au2 0.00143 0.00173 -0.00002
Au3 0.00264 0.00495 -0.00199
Au4 0.00126 -0.00140 0.00258

O8 moved by -0.01500 0.00006 -0.00003
O1 -0.00295 0.00119 0.00410
O2 0.00204 -0.00850 0.00834
O3 -0.02305 0.01715 0.01541
O4 0.00055 0.00316 0.00218
O5 0.00911 -0.00441 0.00009
O6 0.00317 -0.00177 -0.00460
O7 0.00033 -0.00050 -0.00037
O8 0.17154 -0.01814 -0.06077
O9 0.00018 -0.00117 0.00064
O10 0.00012 -0.00015 0.00066
O11 -0.00301 0.00725 -0.00182
O12 0.00316 -0.00435 -0.00190
O13 0.01488 -0.01049 0.01285
O14 0.00350 -0.00739 0.00229
O15 0.00083 0.00087 0.00010
O16 0.00205 0.00058 -0.00016
O17 0.00110 -0.00098 0.00321
O18 0.00199 -0.00349 -0.00014
O19 0.00981 0.00493 0.00691
O20 -0.00280 0.00132 0.00276
O21 -0.00588 -0.00139 0.00313
O22 -0.00488 -0.00509 -0.00172
O23 -0.00352 0.00954 -0.00847
O24 0.00070 0.00060 0.00304
O25 -0.00003 -0.00204 0.00006
O26 -0.01259 0.02204 0.00275
O27 -0.02876 0.00275 0.04074
O28 -0.03367 -0.02409 -0.00006
O29 -0.01660 0.01135 -0.01903
O30 0.00158 0.00146 -0.00028
O31 -0.00732 -0.00289 -0.00239
O32 -0.00462 0.00100 0.00134
O33 -0.00242 0.00190 0.00199
O34 0.01347 0.00811 0.00551
O35 -0.00208 -0.00145 -0.00068
O36 -0.01116 0.00455 -0.01975
K1 0.00188 0.00317 -0.00087
K2 -0.00206 -0.00342 -0.00058
K3 -0.00015 -0.00144 0.00143
K4 0.00425 -0.00168 -0.00014
Rb1 -0.00173 -0.00095 -0.00090
Rb2 -0.00386 0.00107 -0.00281
Rb3 0.00170 -0.00001 -0.00033
Rb4 0.00179 0.00096 0.00076
Ta1 0.00954 0.00230 -0.01459
Ta2 -0.00329 0.00197 -0.00185
Ta3 -0.01212 0.00320 0.00508
Ta4 -0.00096 -0.00800 -0.00109
Ta5 0.00056 0.00740 -0.00251
Ta6 0.00908 0.00013 -0.01367
Ta7 0.01291 0.01602 0.00909
Ta8 0.01452 -0.00321 0.01013
Ta9 -0.02911 0.00798 -0.01353
Ta10 -0.02635 0.01321 0.01262
Ta11 0.00288 -0.00070 -0.00503
Ta12 -0.00512 0.00006 -0.00200
Au1 -0.04417 -0.03335 0.02544
Au2 -0.00107 -0.00247 -0.00007
Au3 -0.00129 -0.00404 0.00209
Au4 -0.00262 0.00038 -0.00262

O8 moved by -0.00715 0.01319 -0.00001
O1 -0.00210 0.00104 0.00283
O2 0.00295 -0.01122 0.00879
O3 -0.03635 0.01585 0.02667
O4 0.00039 0.00424 0.00261
O5 0.00981 -0.00131 -0.00037
O6 0.00300 -0.00550 -0.00508
O7 0.00038 0.00056 0.00015
O8 0.09420 -0.21328 0.02888
O9 -0.00013 -0.00298 -0.00027
O10 -0.00074 0.00037 -0.00095
O11 -0.00363 0.00635 -0.00238
O12 0.00450 0.00046 0.00035
O13 0.01259 -0.00961 -0.02722
O14 0.00383 -0.00695 0.00225
O15 0.00195 0.00170 -0.00160
O16 0.00076 -0.00207 -0.00022
O17 0.00058 -0.00103 0.00203
O18 0.00321 0.00087 -0.00072
O19 0.00781 0.00360 0.02232
O20 -0.00463 0.00381 0.00297
O21 -0.00598 -0.00050 0.00321
O22 -0.00631 -0.00813 -0.00238
O23 -0.00531 0.01059 -0.00975
O24 0.00038 0.00041 0.00259
O25 0.00070 0.00133 0.00089
O26 -0.01741 0.01552 0.00908
O27 -0.02138 0.00480 0.03439
O28 -0.01196 -0.01706 -0.00324
O29 -0.03226 0.02562 -0.04372
O30 0.00125 0.00172 -0.00091
O31 -0.00676 -0.00285 -0.00114
O32 -0.00392 0.00071 0.00184
O33 -0.00088 0.00342 0.00197
O34 0.02092 0.03267 0.00977
O35 -0.00078 0.00481 -0.00247
O36 -0.01169 -0.00543 -0.01446
K1 0.00137 0.00319 0.00077
K2 -0.00168 -0.00372 -0.00114
K3 -0.00021 -0.00332 0.00084
K4 0.00371 -0.00097 0.00013
Rb1 -0.00168 -0.00113 -0.00024
Rb2 -0.00200 0.00527 0.00160
Rb3 0.00052 -0.00154 0.00047
Rb4 0.00167 0.00086 0.00099
Ta1 0.01386 0.00222 -0.02130
Ta2 -0.00089 -0.00588 0.00216
Ta3 -0.00556 0.01997 0.00407
Ta4 0.00056 -0.00741 0.00191
Ta5 -0.00097 0.00688 -0.00235
Ta6 0.00789 0.00199 -0.01149
Ta7 0.00543 0.00478 0.00311
Ta8 0.02283 0.00584 0.01570
Ta9 -0.01823 0.03245 -0.02407
Ta10 -0.01571 0.05357 0.01757
Ta11 0.00314 -0.00202 -0.00403
Ta12 -0.01866 -0.01963 -0.00957
Au1 0.01067 0.05727 -0.02568
Au2 -0.00096 -0.00164 0.00223
Au3 -0.00320 -0.00190 0.00267
Au4 0.00114 0.00232 -0.00107

O8 moved by 0.00715 -0.01319 0.00001
O1 0.00073 -0.00060 -0.00338
O2 0.00203 -0.00427 0.00426
O3 0.03562 -0.01626 -0.02471
O4 -0.00281 -0.00465 -0.00400
O5 -0.00737 -0.00164 -0.00105
O6 -0.00082 0.00458 0.00090
O7 -0.00049 -0.00111 -0.00144
O8 -0.09841 0.22253 -0.03454
O9 -0.00350 0.00068 0.00230
O10 -0.00147 -0.00195 0.00039
O11 -0.00394 0.00858 -0.00189
O12 -0.00150 -0.00071 -0.00139
O13 -0.01569 0.01018 0.02858
O14 0.00377 -0.00804 0.00208
O15 0.00167 0.00061 -0.00039
O16 0.00149 0.00367 0.00081
O17 -0.00048 0.00162 -0.00069
O18 -0.00333 -0.00261 0.00171
O19 -0.00996 -0.00066 -0.02100
O20 0.00252 -0.00288 0.00122
O21 0.00807 0.00045 -0.00618
O22 0.00877 0.00859 0.00374
O23 0.00034 0.00500 -0.00332
O24 0.00100 -0.00087 -0.00206
O25 0.00200 -0.00603 0.00357
O26 0.01857 -0.01522 -0.00644
O27 0.02344 -0.00745 -0.03322
O28 0.01203 0.01793 0.00332
O29 0.03656 -0.01971 0.04297
O30 0.00246 -0.00023 -0.00015
O31 0.00346 -0.00385 0.00301
O32 0.00021 -0.00223 -0.00078
O33 -0.00111 -0.00058 -0.00339
O34 -0.02132 -0.03428 -0.01023
O35 -0.00111 -0.00455 0.00006
O36 0.00911 0.01033 0.01002
K1 0.00208 0.00222 -0.00088
K2 -0.00177 -0.00168 0.00122
K3 -0.00292 0.00528 0.00147
K4 -0.00057 -0.00092 -0.00243
Rb1 -0.00074 -0.00003 -0.00161
Rb2 -0.00127 -0.00227 -0.00202
Rb3 0.00277 -0.00151 -0.00006
Rb4 0.00076 0.00031 0.00082
Ta1 -0.01875 0.00765 0.01433
Ta2 -0.00198 0.00658 -0.00487
Ta3 0.00835 -0.02070 -0.00136
Ta4 0.00250 -0.00781 0.00114
Ta5 -0.00212 0.00839 -0.00080
Ta6 -0.01496 -0.00669 0.01088
Ta7 -0.01204 -0.00320 -0.00137
Ta8 -0.01857 -0.01604 -0.00845
Ta9 0.01815 -0.03294 0.02511
Ta10 0.02584 -0.06339 -0.01594
Ta11 0.00393 0.00675 0.00471
Ta12 0.01746 0.02011 0.01060
Au1 -0.00995 -0.05485 0.02481
Au2 0.00132 0.00091 -0.00232
Au3 0.00455 0.00284 -0.00260
Au4 -0.00256 -0.00336 0.00099

O8 moved by 0.00000 -0.00356 0.01457
O1 -0.00179 0.00144 0.00358
O2 0.00075 -0.00591 0.00713
O3 -0.00108 0.00843 -0.01071
O4 -0.00067 0.00096 0.00023
O5 -0.00299 -0.00879 -0.00724
O6 0.00360 -0.00064 -0.00013
O7 0.00011 0.00224 0.00273
O8 0.05295 0.12273 -0.20417
O9 -0.00445 -0.00078 0.00787
O10 0.00044 -0.00056 0.00239
O11 -0.00246 0.00409 0.00146
O12 0.00217 -0.00276 -0.00382
O13 -0.00550 -0.01936 0.05635
O14 0.00384 -0.00746 0.00322
O15 0.00022 0.00082 0.00222
O16 0.00562 0.00589 0.00346
O17 0.00122 -0.00032 0.00384
O18 -0.00006 -0.00266 -0.00117
O19 0.00288 0.01416 0.01221
O20 -0.00024 -0.00074 0.00260
O21 0.00337 -0.00067 -0.00487
O22 0.00226 0.00177 0.00143
O23 -0.00124 0.00609 -0.00499
O24 0.00062 0.00029 0.00354
O25 0.00091 -0.00403 0.00114
O26 0.00298 0.00677 -0.01187
O27 -0.01249 0.00092 0.02258
O28 -0.01195 -0.00644 -0.00684
O29 0.01168 -0.00423 0.01529
O30 0.00170 0.00066 0.00105
O31 -0.00291 -0.00307 -0.00122
O32 -0.00333 0.00043 0.00143
O33 -0.00243 0.00090 -0.00030
O34 -0.00887 -0.01319 -0.00887
O35 -0.00242 -0.00144 -0.00240
O36 0.01020 0.00516 0.00174
K1 0.00233 0.00313 -0.00260
K2 -0.00200 -0.00319 -0.00091
K3 -0.00122 0.00166 0.00214
K4 0.00122 -0.00083 -0.00085
Rb1 -0.00074 -0.00015 -0.00291
Rb2 0.00064 0.00383 0.00818
Rb3 0.00289 0.00021 -0.00036
Rb4 0.00107 0.00088 -0.00020
Ta1 -0.00103 0.00359 -0.00223
Ta2 -0.00486 0.00575 -0.00710
Ta3 -0.01127 -0.01121 -0.01173
Ta4 0.00039 -0.00505 -0.00752
Ta5 -0.00270 0.00532 -0.00766
Ta6 0.00150 -0.00358 -0.00981
Ta7 -0.00049 0.00651 0.01009
Ta8 -0.00576 -0.00597 0.00228
Ta9 -0.02023 -0.01101 0.04506
Ta10 0.01429 -0.04541 0.03904
Ta11 0.00403 -0.00011 -0.00425
Ta12 0.00943 0.01097 0.00985
Au1 -0.02698 -0.04658 0.04969
Au2 -0.00151 -0.00394 0.00139
Au3 0.00154 -0.00130 -0.00003
Au4 -0.00316 -0.00420 0.00150

O8 moved by 0.00000 0.00356 -0.01457
O1 0.00043 -0.00101 -0.00412
O2 0.00429 -0.00973 0.00600
O3 -0.00088 -0.00829 0.01361
O4 -0.00169 -0.00128 -0.00153
O5 0.00558 0.00650 0.00595
O6 -0.00134 -0.00039 -0.00410
O7 -0.00018 -0.00286 -0.00406
O8 -0.05379 -0.12229 0.20137
O9 0.00083 -0.00152 -0.00585
O10 -0.00267 -0.00099 -0.00297
O11 -0.00513 0.01090 -0.00579
O12 0.00085 0.00260 0.00287
O13 0.00229 0.01874 -0.05339
O14 0.00375 -0.00753 0.00110
O15 0.00339 0.00150 -0.00422
O16 -0.00336 -0.00430 -0.00286
O17 -0.00116 0.00092 -0.00253
O18 -0.00003 0.00099 0.00216
O19 -0.00512 -0.01107 -0.01079
O20 -0.00200 0.00178 0.00163
O21 -0.00139 0.00060 0.00196
O22 0.00009 -0.00145 -0.00013
O23 -0.00380 0.00954 -0.00816
O24 0.00075 -0.00073 -0.00302
O25 0.00172 -0.00061 0.00335
O26 -0.00109 -0.00710 0.01424
O27 0.01457 -0.00385 -0.02113
O28 0.01197 0.00734 0.00690
O29 -0.00850 0.01103 -0.01718
O30 0.00198 0.00085 -0.00210
O31 -0.00047 -0.00363 0.00308
O32 -0.00034 -0.00195 -0.00040
O33 0.00045 0.00197 -0.00106
O34 0.00905 0.01263 0.00867
O35 0.00058 0.00184 -0.00001
O36 -0.01272 -0.00054 -0.00617
K1 0.00109 0.00228 0.00253
K2 -0.00143 -0.00221 0.00099
K3 -0.00192 0.00023 0.00017
K4 0.00192 -0.00107 -0.00147
Rb1 -0.00172 -0.00101 0.00110
Rb2 -0.00409 -0.00109 -0.00921
Rb3 0.00039 -0.00326 0.00079
Rb4 0.00138 0.00029 0.00202
Ta1 -0.00351 0.00631 -0.00533
Ta2 0.00216 -0.00530 0.00448
Ta3 0.01388 0.01049 0.01438
Ta4 0.00274 -0.01023 0.01061
Ta5 -0.00042 0.00997 0.00457
Ta6 -0.00852 -0.00112 0.00927
Ta7 -0.00598 -0.00498 -0.00843
Ta8 0.01037 -0.00387 0.00528
Ta9 0.01878 0.01207 -0.04408
Ta10 -0.00604 0.04079 -0.04034
Ta11 0.00297 0.00481 0.00485
Ta12 -0.01118 -0.01108 -0.00922
Au1 0.02872 0.05074 -0.05122
Au2 0.00187 0.00317 -0.00151
Au3 -0.00013 0.00229 0.00009
Au4 0.00173 0.00318 -0.00164

O9 moved by 0.01500 -0.00006 0.00003
O1 0.00792 -0.00221 0.00162
O2 0.00262 -0.00818 0.00588
O3 0.00168 -0.00108 -0.00568
O4 -0.00404 -0.00594 -0.00475
O5 -0.00007 -0.00032 -0.00282
O6 0.03204 -0.03303 -0.00965
O7 0.00863 -0.00406 0.00559
O8 -0.00193 0.00170 -0.00297
O9 -0.27990 -0.03091 0.23424
O10 -0.01766 -0.01489 -0.01593
O11 -0.01580 0.02882 -0.00911
O12 0.00070 -0.00055 -0.00384
O13 -0.01288 -0.00259 -0.00427
O14 0.00432 -0.00318 0.00399
O15 -0.00149 0.00148 0.00612
O16 0.04721 0.03859 0.00806
O17 0.04897 0.00385 0.00915
O18 0.00094 -0.00017 -0.00096
O19 -0.01642 0.01013 -0.00849
O20 -0.00045 -0.00080 0.00060
O21 0.00622 -0.00017 -0.00753
O22 0.01427 0.00853 0.00773
O23 0.00030 0.00314 -0.00294
O24 0.02233 -0.01102 -0.00491
O25 0.00122 -0.00284 -0.00016
O26 -0.00036 0.00035 -0.00001
O27 -0.00234 -0.00274 0.01204
O28 -0.00139 -0.00023 -0.00063
O29 0.00051 0.00068 -0.00377
O30 0.03208 -0.01449 -0.01750
O31 -0.00262 -0.00291 -0.00193
O32 0.00852 -0.00653 0.00158
O33 0.00592 -0.00008 -0.00876
O34 -0.00327 -0.00410 -0.00318
O35 -0.00102 0.00349 -0.00380
O36 0.01785 -0.01041 -0.03173
K1 0.00135 0.00380 -0.00441
K2 0.00234 -0.00163 -0.00288
K3 -0.00174 0.00162 0.00093
K4 0.00052 -0.00164 0.00124
Rb1 0.00095 0.00094 -0.00335
Rb2 -0.00127 0.00017 0.00211
Rb3 0.00123 -0.00412 -0.00287
Rb4 -0.00120 -0.00178 0.00061
Ta1 -0.00229 0.00934 0.00434
Ta2 0.01073 0.00854 0.00369
Ta3 0.13546 0.00789 -0.12679
Ta4 0.02733 0.01026 -0.01560
Ta5 -0.02667 -0.00770 -0.02504
Ta6 -0.03353 0.01544 -0.02331
Ta7 -0.00473 0.00069 0.00700
Ta8 -0.01969 0.00246 0.01010
Ta9 0.01536 0.00007 -0.00217
Ta10 0.01132 0.00688 0.01219
Ta11 -0.01321 0.02023 0.00909
Ta12 -0.00195 0.00000 0.00894
Au1 -0.00042 -0.00066 0.00083
Au2 -0.00045 -0.00250 0.00134
Au3 0.00056 0.00016 0.00066
Au4 -0.00259 -0.00576 0.00205

O9 moved by -0.01500 0.00006 -0.00003
O1 -0.00935 0.00269 -0.00211
O2 0.00241 -0.00745 0.00725
O3 -0.00368 0.00115 0.00862
O4 0.00170 0.00565 0.00346
O5 0.00233 -0.00260 0.00157
O6 -0.02960 0.03164 0.00533
O7 -0.00870 0.00349 -0.00689
O8 0.00201 -0.00001 0.00202
O9 0.27240 0.03013 -0.22530
O10 0.01556 0.01341 0.01528
O11 0.00857 -0.01412 0.00469
O12 0.00232 0.00032 0.00284
O13 0.00978 0.00286 0.00559
O14 0.00323 -0.01177 0.00032
O15 0.00506 0.00081 -0.00810
O16 -0.04438 -0.03651 -0.00758
O17 -0.05006 -0.00359 -0.00798
O18 -0.00103 -0.00154 0.00195
O19 0.01403 -0.00727 0.00999
O20 -0.00176 0.00180 0.00360
O21 -0.00424 0.00009 0.00460
O22 -0.01198 -0.00824 -0.00647
O23 -0.00532 0.01243 -0.01016
O24 -0.02120 0.01078 0.00558
O25 0.00143 -0.00182 0.00464
O26 0.00225 -0.00076 0.00246
O27 0.00441 -0.00012 -0.01081
O28 0.00127 0.00107 0.00082
O29 0.00285 0.00603 0.00190
O30 -0.02859 0.01598 0.01649
O31 -0.00077 -0.00379 0.00378
O32 -0.01219 0.00507 -0.00055
O33 -0.00794 0.00294 0.00744
O34 0.00343 0.00330 0.00302
O35 -0.00086 -0.00310 0.00136
O36 -0.02020 0.01496 0.02707
K1 0.00218 0.00157 0.00438
K2 -0.00579 -0.00372 0.00296
K3 -0.00140 0.00027 0.00138
K4 0.00262 -0.00025 -0.00356
Rb1 -0.00340 -0.00213 0.00154
Rb2 -0.00200 0.00290 -0.00255
Rb3 0.00201 0.00105 0.00330
Rb4 0.00367 0.00298 0.00121
Ta1 -0.00230 0.00056 -0.01183
Ta2 -0.01352 -0.00797 -0.00632
Ta3 -0.12679 -0.00853 0.11887
Ta4 -0.02600 -0.02641 0.02241
Ta5 0.02357 0.02287 0.02179
Ta6 0.02658 -0.02039 0.02291
Ta7 -0.00172 0.00094 -0.00527
Ta8 0.02432 -0.01232 -0.00259
Ta9 -0.01396 -0.00009 0.00126
Ta10 -0.00480 -0.00853 -0.01400
Ta11 0.02023 -0.01556 -0.00858
Ta12 0.00042 0.00005 -0.00817
Au1 0.00005 0.00141 -0.00075
Au2 0.00083 0.00179 -0.00142
Au3 0.00081 0.00085 -0.00060
Au4 0.00122 0.00473 -0.00212

O9 moved by -0.00715 0.01319 -0.00001
O1 -0.00421 -0.00070 -0.00054
O2 0.00207 -0.00698 0.00641
O3 -0.00279 0.00023 0.00526
O4 -0.00049 0.00188 0.00134
O5 0.00216 -0.00218 0.00058
O6 -0.02949 0.01897 0.01135
O7 -0.00233 0.00105 -0.00197
O8 0.00099 -0.00138 0.00059
O9 0.10213 -0.07217 -0.07677
O10 0.00464 0.00093 0.01228
O11 0.00893 0.00278 -0.01153
O12 0.00217 0.00047 0.00130
O13 0.00330 0.00013 0.01113
O14 0.00464 -0.00782 0.00141
O15 0.00366 0.00082 -0.00310
O16 -0.00394 -0.01504 -0.00993
O17 -0.00611 -0.00527 -0.00096
O18 -0.00025 -0.00050 0.00104
O19 0.00675 -0.00133 -0.00696
O20 -0.00178 0.00177 0.00438
O21 -0.00255 -0.00015 0.00330
O22 -0.00546 -0.00496 -0.00203
O23 -0.00493 0.01336 -0.00971
O24 -0.02044 0.00385 0.00818
O25 0.00114 -0.00180 0.00374
O26 0.00114 -0.00078 0.00156
O27 0.00044 -0.00228 -0.00426
O28 0.00023 -0.00028 0.00005
O29 0.00224 0.00454 0.00129
O30 0.00257 -0.00033 -0.00013
O31 -0.00129 -0.00328 0.00218
O32 -0.00422 0.00046 -0.00016
O33 -0.00345 0.00112 0.00257
O34 0.00186 0.00154 0.00152
O35 -0.00086 -0.00079 -0.00038
O36 -0.00797 0.00825 0.00811
K1 0.00295 0.00340 0.00289
K2 -0.00333 0.00418 0.00141
K3 -0.00128 0.00028 0.00140
K4 0.00177 -0.00085 -0.00151
Rb1 -0.00111 -0.00353 0.00042
Rb2 -0.00175 0.00150 -0.00063
Rb3 0.00054 -0.00197 0.00039
Rb4 0.00144 0.00011 0.00093
Ta1 -0.00083 0.00198 -0.00797
Ta2 -0.00782 -0.00389 -0.00645
Ta3 -0.06999 0.02671 0.07495
Ta4 -0.00422 0.02803 -0.01424
Ta5 0.00292 0.01099 0.00484
Ta6 0.00996 0.00129 0.00841
Ta7 -0.00196 0.00029 -0.00245
Ta8 0.01635 -0.01018 -0.00346
Ta9 -0.00401 0.00645 0.00280
Ta10 0.00150 -0.00296 -0.00900
Ta11 0.01068 0.00243 -0.00929
Ta12 -0.00137 -0.00051 -0.00268
Au1 0.00001 0.00099 -0.00019
Au2 -0.00010 -0.00106 -0.00033
Au3 0.00078 0.00064 -0.00014
Au4 0.00041 0.00152 -0.00123

O9 moved by 0.00715 -0.01319 0.00001
O1 0.00282 0.00112 0.00002
O2 0.00295 -0.00865 0.00673
O3 0.00081 -0.00016 -0.00233
O4 -0.00189 -0.00222 -0.00265
O5 0.00011 -0.00073 -0.00182
O6 0.03241 -0.02028 -0.01599
O7 0.00223 -0.00165 0.00066
O8 -0.00089 0.00307 -0.00157
O9 -0.10671 0.06757 0.08074
O10 -0.00688 -0.00261 -0.01296
O11 -0.01666 0.01217 0.00737
O12 0.00085 -0.00071 -0.00231
O13 -0.00632 0.00014 -0.01010
O14 0.00297 -0.00718 0.00292
O15 -0.00004 0.00149 0.00112
O16 0.00596 0.01647 0.01057
O17 0.00640 0.00582 0.00231
O18 0.00018 -0.00121 -0.00007
O19 -0.00897 0.00420 0.00816
O20 -0.00041 -0.00077 -0.00012
O21 0.00456 0.00009 -0.00627
O22 0.00786 0.00533 0.00336
O23 -0.00011 0.00231 -0.00344
O24 0.02136 -0.00421 -0.00744
O25 0.00150 -0.00286 0.00073
O26 0.00074 0.00039 0.00087
O27 0.00153 -0.00060 0.00557
O28 -0.00037 0.00110 0.00012
O29 0.00113 0.00218 -0.00317
O30 0.00140 0.00165 -0.00106
O31 -0.00210 -0.00342 -0.00034
O32 0.00050 -0.00197 0.00121
O33 0.00144 0.00173 -0.00392
O34 -0.00170 -0.00234 -0.00169
O35 -0.00101 0.00116 -0.00206
O36 0.00522 -0.00354 -0.01237
K1 0.00052 0.00198 -0.00296
K2 -0.00011 -0.00873 -0.00130
K3 -0.00185 0.00162 0.00092
K4 0.00137 -0.00106 -0.00079
Rb1 -0.00132 0.00239 -0.00225
Rb2 -0.00152 0.00155 0.00021
Rb3 0.00273 -0.00108 0.00003
Rb4 0.00099 0.00103 0.00088
Ta1 -0.00373 0.00792 0.00047
Ta2 0.00505 0.00451 0.00378
Ta3 0.07285 -0.02610 -0.07336
Ta4 0.00787 -0.04263 0.01641
Ta5 -0.00596 0.00435 -0.00789
Ta6 -0.01694 -0.00586 -0.00900
Ta7 -0.00448 0.00133 0.00421
Ta8 -0.01179 0.00019 0.01110
Ta9 0.00552 -0.00648 -0.00359
Ta10 0.00489 0.00127 0.00723
Ta11 -0.00364 0.00238 0.00975
Ta12 -0.00020 0.00057 0.00348
Au1 -0.00038 -0.00025 0.00028
Au2 0.00047 0.00031 0.00025
Au3 0.00059 0.00037 0.00021
Au4 -0.00178 -0.00250 0.00115

O9 moved by 0.00000 -0.00356 0.01457
O1 -0.00573 0.00202 -0.00568
O2 0.00284 -0.00887 0.00856
O3 -0.00700 0.00089 0.01346
O4 0.00116 0.00611 0.00341
O5 0.00422 -0.00353 0.00502
O6 -0.01467 0.02340 -0.01317
O7 -0.00808 0.00343 -0.00793
O8 0.00036 0.00010 0.00613
O9 0.22669 0.05731 -0.33337
O10 0.01900 0.03188 0.05125
O11 -0.00287 -0.02288 0.01440
O12 0.00396 0.00139 0.00652
O13 0.00504 0.01065 0.02647
O14 0.00265 -0.01114 -0.00081
O15 0.00871 0.00261 -0.01185
O16 -0.03616 -0.03335 -0.02607
O17 -0.02890 0.00364 -0.02007
O18 -0.00118 -0.00227 0.00346
O19 0.00905 -0.01779 0.02886
O20 -0.00406 0.00530 0.00386
O21 -0.00329 0.00034 0.00341
O22 -0.00902 -0.00610 -0.00572
O23 -0.00471 0.01137 -0.01029
O24 -0.01088 0.00751 -0.00547
O25 0.00094 -0.00066 0.00814
O26 0.00345 -0.00390 0.00541
O27 0.01031 -0.00044 -0.00780
O28 0.00456 0.00490 0.00398
O29 0.00104 0.00659 0.00003
O30 -0.04195 0.02611 0.02712
O31 0.00005 -0.00373 0.00556
O32 -0.00839 0.00269 -0.00247
O33 -0.00860 0.00417 0.00857
O34 0.00483 0.00576 0.00508
O35 -0.00066 -0.00405 0.00254
O36 -0.02066 0.01641 0.03175
K1 -0.00394 0.00370 0.00009
K2 -0.00410 -0.00516 0.00592
K3 -0.00178 0.00090 0.00122
K4 0.00270 0.00009 -0.00481
Rb1 -0.00390 -0.00014 0.00226
Rb2 -0.00216 0.00349 -0.00397
Rb3 0.00104 -0.00128 0.00330
Rb4 0.00383 0.00298 0.00215
Ta1 -0.00003 -0.00070 -0.01674
Ta2 -0.02612 -0.02384 -0.01696
Ta3 -0.10248 -0.01260 0.16090
Ta4 -0.00644 -0.05569 0.05767
Ta5 0.01710 0.02018 0.02554
Ta6 0.01181 -0.01508 0.02644
Ta7 -0.00463 -0.00102 -0.00980
Ta8 0.02035 -0.01256 0.00278
Ta9 -0.02112 -0.00006 -0.01513
Ta10 0.00160 -0.01245 -0.02149
Ta11 0.02171 -0.02192 -0.00076
Ta12 -0.00111 -0.00093 -0.01361
Au1 0.00080 0.00305 -0.00153
Au2 0.00209 0.00572 -0.00214
Au3 0.00125 0.00203 -0.00137
Au4 0.00149 0.00543 -0.00224

O9 moved by 0.00000 0.00356 -0.01457
O1 0.00431 -0.00157 0.00508
O2 0.00220 -0.00674 0.00455
O3 0.00501 -0.00082 -0.01053
O4 -0.00352 -0.00640 -0.00472
O5 -0.00193 0.00060 -0.00623
O6 0.01636 -0.02429 0.00949
O7 0.00794 -0.00400 0.00655
O8 -0.00029 0.00158 -0.00705
O9 -0.23610 -0.05626 0.33962
O10 -0.02086 -0.03272 -0.05077
O11 -0.00462 0.03693 -0.01841
O12 -0.00092 -0.00160 -0.00746
O13 -0.00808 -0.01055 -0.02549
O14 0.00492 -0.00385 0.00510
O15 -0.00500 -0.00031 0.00967
O16 0.03813 0.03489 0.02713
O17 0.02894 -0.00297 0.02094
O18 0.00109 0.00059 -0.00245
O19 -0.01128 0.02096 -0.02788
O20 0.00182 -0.00424 0.00032
O21 0.00519 -0.00042 -0.00618
O22 0.01132 0.00638 0.00701
O23 -0.00032 0.00423 -0.00282
O24 0.01236 -0.00792 0.00578
O25 0.00170 -0.00396 -0.00362
O26 -0.00157 0.00347 -0.00292
O27 -0.00827 -0.00241 0.00921
O28 -0.00469 -0.00405 -0.00377
O29 0.00238 0.00010 -0.00179
O30 0.04492 -0.02424 -0.02752
O31 -0.00343 -0.00297 -0.00369
O32 0.00467 -0.00418 0.00349
O33 0.00656 -0.00128 -0.00991
O34 -0.00466 -0.00655 -0.00522
O35 -0.00120 0.00443 -0.00496
O36 0.01822 -0.01185 -0.03666
K1 0.00741 0.00165 -0.00002
K2 0.00066 -0.00011 -0.00580
K3 -0.00136 0.00100 0.00108
K4 0.00045 -0.00198 0.00247
Rb1 0.00142 -0.00106 -0.00402
Rb2 -0.00111 -0.00040 0.00352
Rb3 0.00219 -0.00182 -0.00290
Rb4 -0.00134 -0.00178 -0.00030
Ta1 -0.00455 0.01056 0.00924
Ta2 0.02300 0.02411 0.01433
Ta3 0.11749 0.01108 -0.16990
Ta4 0.00393 0.03797 -0.04892
Ta5 -0.02006 -0.00480 -0.02843
Ta6 -0.01887 0.01032 -0.02689
Ta7 -0.00179 0.00262 0.01141
Ta8 -0.01563 0.00265 0.00446
Ta9 0.02267 0.00004 0.01409
Ta10 0.00485 0.01084 0.01963
Ta11 -0.01455 0.02633 0.00155
Ta12 -0.00045 0.00098 0.01433
Au1 -0.00116 -0.00228 0.00160
Au2 -0.00173 -0.00649 0.00203
Au3 0.00013 -0.00100 0.00141
Au4 -0.00287 -0.00646 0.00217

O10 moved by 0.01500 -0.00006 0.00003
O1 0.00804 -0.00276 0.00015
O2 0.00079 -0.00678 0.00552
O3 -0.00282 -0.00043 0.00293
O4 -0.00620 -0.01156 -0.00580
O5 0.02011 -0.00765 0.02297
O6 -0.00056 0.00031 -0.00131
O7 0.01134 -0.00381 0.00166
O8 -0.00119 0.00059 0.00105
O9 -0.01840 -0.00352 0.02099
O10 -0.25503 -0.20185 -0.12750
O11 -0.01868 0.03213 -0.00633
O12 0.02344 0.01180 0.03004
O13 -0.00187 0.00071 0.00378
O14 0.00499 -0.00413 0.00027
O15 0.04795 0.02059 -0.03467
O16 -0.00256 -0.00393 -0.00515
O17 0.03229 -0.00326 0.02989
O18 -0.00100 -0.00176 0.00488
O19 -0.00131 -0.00028 0.00263
O20 -0.02503 0.01981 -0.00283
O21 -0.00270 0.00006 0.00494
O22 0.00763 0.00451 0.00534
O23 -0.00254 0.00801 -0.00572
O24 0.01469 -0.00607 0.00669
O25 -0.00722 -0.00270 0.00828
O26 0.00061 -0.00120 0.00174
O27 -0.00206 -0.00210 0.00779
O28 0.00215 0.00454 0.00347
O29 0.00317 0.00304 0.00139
O30 0.04605 -0.00251 -0.00590
O31 -0.00302 -0.00144 0.00206
O32 0.00614 -0.00744 -0.00086
O33 0.00936 -0.00046 -0.00962
O34 0.00485 0.00370 0.00317
O35 0.00084 -0.00279 0.00142
O36 -0.00214 0.00247 0.00074
K1 0.00286 0.00723 0.00215
K2 0.00094 -0.00085 0.00046
K3 -0.00192 0.00124 0.00031
K4 -0.00022 -0.00203 0.00131
Rb1 0.00027 -0.00104 -0.00129
Rb2 -0.00239 -0.00152 0.00241
Rb3 0.00143 -0.00314 -0.00219
Rb4 -0.00144 -0.00368 0.00221
Ta1 0.01533 0.00616 -0.00817
Ta2 0.11702 0.10574 0.05449
Ta3 0.01306 0.00262 -0.00941
Ta4 0.03733 0.01615 0.01385
Ta5 -0.02600 0.00377 0.02229
Ta6 -0.01965 0.01101 -0.01435
Ta7 0.00395 -0.00492 -0.01341
Ta8 0.00088 -0.00864 -0.00286
Ta9 0.00263 -0.00234 -0.00782
Ta10 0.00148 -0.00250 -0.00547
Ta11 -0.02233 0.03128 0.00848
Ta12 -0.01826 0.00331 -0.00794
Au1 0.00234 0.00376 -0.00235
Au2 0.00120 0.00110 -0.00068
Au3 0.00146 0.00290 0.00051
Au4 -0.00008 0.00056 -0.00063

O10 moved by -0.01500 0.00006 -0.00003
O1 -0.00945 0.00322 -0.00073
O2 0.00426 -0.00886 0.00763
O3 0.00086 0.00050 -0.00002
O4 0.00390 0.01136 0.00457
O5 -0.01773 0.00471 -0.02395
O6 0.00276 -0.00130 -0.00292
O7 -0.01141 0.00325 -0.00299
O8 0.00127 0.00111 -0.00203
O9 0.01486 0.00132 -0.01879
O10 0.25030 0.19531 0.12550
O11 0.01145 -0.01742 0.00221
O12 -0.02023 -0.01202 -0.03096
O13 -0.00115 -0.00047 -0.00278
O14 0.00258 -0.01083 0.00403
O15 -0.04366 -0.01782 0.03224
O16 0.00470 0.00541 0.00568
O17 -0.03246 0.00380 -0.02866
O18 0.00089 0.00007 -0.00389
O19 -0.00095 0.00320 -0.00139
O20 0.02260 -0.01906 0.00682
O21 0.00468 -0.00014 -0.00787
O22 -0.00529 -0.00422 -0.00405
O23 -0.00249 0.00761 -0.00741
O24 -0.01340 0.00568 -0.00631
O25 0.00980 -0.00207 -0.00392
O26 0.00126 0.00083 0.00069
O27 0.00410 -0.00077 -0.00648
O28 -0.00231 -0.00373 -0.00331
O29 0.00022 0.00365 -0.00324
O30 -0.04344 0.00385 0.00496
O31 -0.00037 -0.00528 -0.00023
O32 -0.00980 0.00593 0.00187
O33 -0.01142 0.00335 0.00833
O34 -0.00469 -0.00450 -0.00333
O35 -0.00272 0.00317 -0.00384
O36 -0.00050 0.00219 -0.00522
K1 0.00085 -0.00196 -0.00230
K2 -0.00439 -0.00450 -0.00045
K3 -0.00122 0.00065 0.00201
K4 0.00336 0.00015 -0.00366
Rb1 -0.00274 -0.00012 -0.00051
Rb2 -0.00088 0.00457 -0.00285
Rb3 0.00185 0.00008 0.00262
Rb4 0.00391 0.00488 -0.00039
Ta1 -0.02007 0.00380 0.00072
Ta2 -0.11533 -0.09717 -0.05232
Ta3 -0.01018 -0.00317 0.01203
Ta4 -0.03616 -0.03401 -0.01399
Ta5 0.02285 0.01150 -0.02519
Ta6 0.01262 -0.01565 0.01387
Ta7 -0.01033 0.00657 0.01519
Ta8 0.00372 -0.00125 0.01036
Ta9 -0.00109 0.00227 0.00705
Ta10 0.00495 0.00086 0.00374
Ta11 0.02940 -0.02693 -0.00792
Ta12 0.01678 -0.00328 0.00870
Au1 -0.00268 -0.00299 0.00241
Au2 -0.00083 -0.00184 0.00060
Au3 -0.00009 -0.00191 -0.00045
Au4 -0.00129 -0.00157 0.00055

O10 moved by -0.00715 0.01319 -0.00001
O1 -0.00071 -0.00217 -0.00126
O2 0.00002 -0.00301 0.00401
O3 -0.00440 0.00052 0.00609
O4 -0.00784 -0.00177 -0.00175
O5 -0.00536 -0.01082 -0.00719
O6 -0.00060 0.00077 -0.00016
O7 0.00111 -0.00040 -0.00146
O8 0.00006 0.00182 -0.00082
O9 -0.00639 -0.00494 0.01949
O10 -0.05617 -0.14628 -0.06365
O11 0.00824 0.02394 0.00878
O12 0.01188 0.00830 0.01645
O13 -0.00134 0.00072 0.00280
O14 0.00442 -0.00599 0.00171
O15 0.01288 -0.00591 -0.01531
O16 -0.00127 -0.00260 -0.00221
O17 0.01659 -0.00150 0.01792
O18 0.00057 -0.00319 0.00231
O19 -0.00043 0.00009 0.00205
O20 -0.00336 0.03078 0.00951
O21 -0.00146 -0.00007 0.00330
O22 0.00296 0.00074 0.00233
O23 -0.00283 0.00852 -0.00654
O24 -0.00404 -0.00478 -0.00469
O25 0.00042 0.00129 0.01301
O26 0.00120 -0.00150 0.00204
O27 0.00015 -0.00209 0.00320
O28 0.00262 0.00364 0.00260
O29 0.00194 0.00351 0.00021
O30 0.00788 -0.00901 -0.00495
O31 -0.00082 -0.00197 0.00497
O32 -0.00027 -0.00316 -0.00027
O33 -0.00052 0.00021 -0.00115
O34 0.00103 -0.00069 0.00059
O35 -0.00076 -0.00149 -0.00020
O36 -0.00197 0.00293 -0.00050
K1 0.00508 0.00287 -0.00030
K2 -0.00186 -0.00297 0.00363
K3 -0.00146 0.00107 0.00082
K4 0.00127 -0.00147 -0.00069
Rb1 -0.00006 -0.00223 -0.00102
Rb2 -0.00207 -0.00096 0.00135
Rb3 0.00131 -0.00229 -0.00107
Rb4 -0.00046 -0.00199 0.00222
Ta1 0.01210 -0.00481 -0.01430
Ta2 0.02889 0.07633 0.02694
Ta3 0.00888 0.00190 -0.00798
Ta4 -0.01901 0.03060 -0.00596
Ta5 -0.00639 0.00716 0.00647
Ta6 -0.00847 0.00965 -0.00253
Ta7 -0.00367 -0.00125 -0.01024
Ta8 0.00401 -0.00777 -0.00068
Ta9 -0.00126 -0.00072 -0.00402
Ta10 0.00486 -0.00281 -0.00474
Ta11 0.00730 0.01236 0.00320
Ta12 -0.00363 0.00906 -0.00174
Au1 -0.00003 0.00044 0.00027
Au2 0.00048 0.00056 -0.00021
Au3 0.00128 0.00296 -0.00048
Au4 -0.00052 -0.00016 -0.00019

O10 moved by 0.00715 -0.01319 0.00001
O1 -0.00065 0.00262 0.00072
O2 0.00500 -0.01263 0.00913
O3 0.00241 -0.00045 -0.00315
O4 0.00538 0.00146 0.00042
O5 0.00768 0.00802 0.00601
O6 0.00280 -0.00177 -0.00408
O7 -0.00123 -0.00020 0.00013
O8 0.00001 -0.00013 -0.00015
O9 0.00273 0.00271 -0.01744
O10 0.05265 0.14459 0.06236
O11 -0.01621 -0.00933 -0.01341
O12 -0.00901 -0.00854 -0.01765
O13 -0.00168 -0.00048 -0.00178
O14 0.00318 -0.00903 0.00262
O15 -0.00948 0.00813 0.01339
O16 0.00349 0.00416 0.00282
O17 -0.01630 0.00201 -0.01644
O18 -0.00065 0.00150 -0.00135
O19 -0.00184 0.00282 -0.00080
O20 0.00131 -0.02915 -0.00514
O21 0.00344 0.00000 -0.00621
O22 -0.00055 -0.00040 -0.00099
O23 -0.00220 0.00711 -0.00660
O24 0.00533 0.00432 0.00513
O25 0.00229 -0.00593 -0.00846
O26 0.00067 0.00111 0.00041
O27 0.00184 -0.00078 -0.00181
O28 -0.00276 -0.00282 -0.00243
O29 0.00146 0.00318 -0.00205
O30 -0.00411 0.01050 0.00390
O31 -0.00253 -0.00474 -0.00306
O32 -0.00342 0.00163 0.00132
O33 -0.00148 0.00265 -0.00021
O34 -0.00090 -0.00013 -0.00077
O35 -0.00111 0.00189 -0.00226
O36 -0.00067 0.00173 -0.00397
K1 -0.00144 0.00237 0.00016
K2 -0.00158 -0.00241 -0.00356
K3 -0.00168 0.00083 0.00149
K4 0.00187 -0.00043 -0.00162
Rb1 -0.00239 0.00109 -0.00078
Rb2 -0.00119 0.00405 -0.00178
Rb3 0.00196 -0.00077 0.00149
Rb4 0.00291 0.00315 -0.00038
Ta1 -0.01660 0.01473 0.00670
Ta2 -0.03068 -0.07667 -0.02924
Ta3 -0.00607 -0.00249 0.01062
Ta4 0.02247 -0.04509 0.00958
Ta5 0.00335 0.00815 -0.00965
Ta6 0.00139 -0.01421 0.00193
Ta7 -0.00285 0.00292 0.01203
Ta8 0.00054 -0.00216 0.00815
Ta9 0.00284 0.00066 0.00320
Ta10 0.00159 0.00120 0.00298
Ta11 -0.00024 -0.00762 -0.00257
Ta12 0.00211 -0.00909 0.00259
Au1 -0.00036 0.00029 -0.00019
Au2 -0.00011 -0.00131 0.00012
Au3 0.00012 -0.00194 0.00050
Au4 -0.00085 -0.00085 0.00012

O10 moved by 0.00000 -0.00356 0.01457
O1 0.00178 -0.00052 -0.00205
O2 0.00153 -0.00602 0.00439
O3 -0.00223 -0.00007 0.00247
O4 -0.00512 -0.00334 -0.00384
O5 0.01903 -0.00111 0.01384
O6 -0.00206 0.00211 -0.00010
O7 0.00082 -0.00090 -0.00190
O8 -0.00073 -0.00063 0.00178
O9 -0.01359 0.00579 0.04531
O10 -0.07600 -0.07137 -0.12528
O11 -0.01222 0.02164 -0.01113
O12 0.00616 0.00189 0.00853
O13 -0.00060 0.00084 0.00637
O14 0.00416 -0.00685 0.00190
O15 0.00045 -0.00671 -0.02107
O16 -0.00301 -0.00330 -0.00132
O17 0.01641 -0.00276 0.02078
O18 0.00035 -0.00041 0.00248
O19 0.00000 -0.00165 0.00502
O20 -0.01026 0.00367 -0.00760
O21 -0.00156 0.00073 0.00363
O22 0.00463 0.00298 0.00363
O23 -0.00254 0.00753 -0.00537
O24 0.01189 -0.00283 0.00186
O25 0.00119 0.00721 0.01185
O26 0.00142 -0.00369 0.00402
O27 -0.00159 -0.00203 0.00719
O28 0.00213 0.00303 0.00223
O29 0.00279 0.00386 0.00173
O30 0.00635 -0.00276 -0.01080
O31 -0.00230 -0.00131 0.00023
O32 0.00030 -0.00361 0.00096
O33 0.00428 0.00140 -0.00642
O34 0.00270 0.00301 0.00182
O35 0.00006 -0.00072 -0.00009
O36 -0.00269 0.00271 0.00203
K1 0.00289 0.00309 0.00329
K2 -0.00126 0.00168 -0.00308
K3 -0.00123 0.00119 -0.00026
K4 0.00134 -0.00091 -0.00028
Rb1 -0.00042 -0.00112 -0.00097
Rb2 -0.00167 0.00088 0.00173
Rb3 0.00128 -0.00264 -0.00170
Rb4 -0.00006 -0.00078 0.00194
Ta1 0.00443 0.00116 -0.00080
Ta2 0.02579 0.02718 0.04469
Ta3 0.01676 0.00081 -0.01979
Ta4 0.02881 0.01560 0.03911
Ta5 -0.00443 0.00820 0.00452
Ta6 -0.01284 0.00420 -0.00866
Ta7 -0.00544 -0.00565 -0.00639
Ta8 0.00297 -0.00832 -0.00385
Ta9 0.00038 0.00181 -0.01057
Ta10 0.00259 -0.00161 -0.00617
Ta11 -0.00292 0.00808 0.01279
Ta12 -0.01019 -0.00387 -0.00284
Au1 0.00125 0.00201 -0.00063
Au2 0.00060 0.00101 -0.00112
Au3 -0.00045 0.00150 0.00265
Au4 -0.00011 0.00071 -0.00068

O10 moved by 0.00000 0.00356 -0.01457
O1 -0.00318 0.00096 0.00153
O2 0.00351 -0.00961 0.00874
O3 0.00029 0.00014 0.00038
O4 0.00278 0.00303 0.00253
O5 -0.01649 -0.00167 -0.01499
O6 0.00431 -0.00316 -0.00412
O7 -0.00093 0.00032 0.00059
O8 0.00082 0.00231 -0.00276
O9 0.01012 -0.00839 -0.04439
O10 0.07540 0.07164 0.12649
O11 0.00482 -0.00674 0.00692
O12 -0.00345 -0.00233 -0.00996
O13 -0.00243 -0.00064 -0.00542
O14 0.00344 -0.00814 0.00244
O15 0.00309 0.00892 0.01926
O16 0.00532 0.00495 0.00201
O17 -0.01614 0.00333 -0.01940
O18 -0.00043 -0.00125 -0.00155
O19 -0.00227 0.00457 -0.00380
O20 0.00811 -0.00285 0.01182
O21 0.00357 -0.00079 -0.00658
O22 -0.00222 -0.00264 -0.00229
O23 -0.00249 0.00811 -0.00776
O24 -0.01067 0.00239 -0.00137
O25 0.00155 -0.01167 -0.00732
O26 0.00045 0.00328 -0.00156
O27 0.00357 -0.00084 -0.00582
O28 -0.00229 -0.00225 -0.00210
O29 0.00060 0.00284 -0.00358
O30 -0.00267 0.00434 0.00978
O31 -0.00109 -0.00538 0.00157
O32 -0.00400 0.00210 0.00011
O33 -0.00629 0.00148 0.00506
O34 -0.00259 -0.00384 -0.00202
O35 -0.00194 0.00115 -0.00239
O36 0.00007 0.00193 -0.00653
K1 0.00056 0.00227 -0.00338
K2 -0.00219 -0.00711 0.00314
K3 -0.00190 0.00071 0.00257
K4 0.00181 -0.00098 -0.00203
Rb1 -0.00203 -0.00003 -0.00086
Rb2 -0.00159 0.00220 -0.00215
Rb3 0.00200 -0.00041 0.00212
Rb4 0.00251 0.00195 -0.00013
Ta1 -0.00912 0.00878 -0.00653
Ta2 -0.02894 -0.02681 -0.04814
Ta3 -0.01420 -0.00140 0.02262
Ta4 -0.02718 -0.03193 -0.03625
Ta5 0.00139 0.00706 -0.00779
Ta6 0.00581 -0.00878 0.00803
Ta7 -0.00113 0.00728 0.00829
Ta8 0.00155 -0.00159 0.01134
Ta9 0.00123 -0.00184 0.00979
Ta10 0.00383 0.00002 0.00450
Ta11 0.00999 -0.00345 -0.01225
Ta12 0.00872 0.00374 0.00374
Au1 -0.00161 -0.00128 0.00072
Au2 -0.00024 -0.00177 0.00104
Au3 0.00179 -0.00052 -0.00254
Au4 -0.00127 -0.00173 0.00061

O11 moved by 0.01500 -0.00006 0.00003
O1 0.00341 -0.00006 -0.00091
O2 0.00732 -0.01193 0.01006
O3 -0.00109 -0.00030 0.00189
O4 -0.00391 -0.00518 -0.00330
O5 0.00132 0.00019 -0.00050
O6 0.00241 0.00208 -0.00586
O7 0.00263 -0.00612 0.00098
O8 -0.00074 0.00061 0.00085
O9 -0.01409 0.00670 0.00400
O10 -0.01629 0.00478 -0.00775
O11 -0.12793 0.19847 -0.04344
O12 0.00074 -0.00021 -0.00042
O13 -0.00219 0.00044 0.00075
O14 0.00317 -0.00673 0.00299
O15 0.00234 0.00240 -0.00185
O16 0.00231 0.00213 0.00099
O17 0.01810 -0.01096 0.01975
O18 0.00026 -0.00065 0.00059
O19 -0.00202 0.00186 0.00009
O20 -0.00032 0.00078 0.00118
O21 0.00134 0.00020 -0.00150
O22 0.00595 0.00376 0.00350
O23 -0.00068 0.00861 -0.00702
O24 0.01205 -0.01072 0.00328
O25 0.00139 -0.00269 0.00231
O26 0.00053 -0.00037 0.00132
O27 -0.00133 -0.00192 0.00513
O28 -0.00009 0.00081 0.00060
O29 0.00228 0.00339 -0.00102
O30 0.01765 -0.01570 -0.00809
O31 -0.00097 -0.00298 0.00109
O32 0.00075 -0.00565 0.00068
O33 0.00232 0.00059 -0.00408
O34 -0.00025 -0.00112 -0.00013
O35 -0.00058 0.00039 -0.00148
O36 -0.00119 0.00298 -0.00219
K1 -0.00481 -0.00157 0.00000
K2 -0.00167 -0.00227 -0.00029
K3 -0.00155 0.00151 0.00137
K4 0.00063 -0.00130 0.00034
Rb1 0.00059 0.00063 -0.00117
Rb2 -0.00047 0.00329 -0.00160
Rb3 0.00241 -0.00231 -0.00093
Rb4 -0.00399 -0.00262 0.00093
Ta1 -0.00370 0.01099 -0.00521
Ta2 0.00087 -0.00119 0.00023
Ta3 0.00237 -0.00481 0.00345
Ta4 0.12196 -0.18078 0.03416
Ta5 -0.00440 0.00765 -0.00067
Ta6 -0.01447 0.00598 -0.00940
Ta7 -0.00314 0.00047 0.00030
Ta8 -0.00284 -0.00735 0.00491
Ta9 0.00436 -0.00083 -0.00334
Ta10 0.00328 -0.00025 -0.00172
Ta11 -0.00699 0.01653 0.00502
Ta12 -0.00302 0.00050 0.00155
Au1 -0.00021 0.00035 -0.00027
Au2 0.00019 -0.00047 -0.00007
Au3 0.00090 0.00061 0.00012
Au4 -0.00084 -0.00065 -0.00020

O11 moved by -0.01500 0.00006 -0.00003
O1 -0.00472 0.00053 0.00038
O2 -0.00223 -0.00378 0.00313
O3 -0.00089 0.00036 0.00102
O4 0.00150 0.00480 0.00195
O5 0.00093 -0.00308 -0.00075
O6 -0.00021 -0.00305 0.00159
O7 -0.00270 0.00552 -0.00229
O8 0.00082 0.00109 -0.00182
O9 0.01040 -0.00913 -0.00196
O10 0.01397 -0.00650 0.00718
O11 0.11907 -0.18815 0.04045
O12 0.00228 -0.00002 -0.00060
O13 -0.00084 -0.00021 0.00026
O14 0.00443 -0.00827 0.00132
O15 0.00127 -0.00007 -0.00014
O16 -0.00008 -0.00056 -0.00041
O17 -0.01805 0.01175 -0.01857
O18 -0.00034 -0.00104 0.00039
O19 -0.00024 0.00105 0.00116
O20 -0.00187 0.00020 0.00303
O21 0.00064 -0.00027 -0.00140
O22 -0.00353 -0.00339 -0.00216
O23 -0.00433 0.00702 -0.00612
O24 -0.01048 0.01005 -0.00270
O25 0.00126 -0.00197 0.00216
O26 0.00135 -0.00002 0.00112
O27 0.00332 -0.00094 -0.00374
O28 -0.00005 0.00001 -0.00042
O29 0.00112 0.00331 -0.00083
O30 -0.01395 0.01740 0.00700
O31 -0.00241 -0.00372 0.00076
O32 -0.00441 0.00413 0.00038
O33 -0.00428 0.00227 0.00268
O34 0.00039 0.00030 -0.00005
O35 -0.00129 0.00001 -0.00097
O36 -0.00146 0.00168 -0.00228
K1 0.00833 0.00696 -0.00007
K2 -0.00176 -0.00311 0.00036
K3 -0.00159 0.00039 0.00095
K4 0.00250 -0.00060 -0.00265
Rb1 -0.00286 -0.00193 -0.00077
Rb2 -0.00278 -0.00015 0.00108
Rb3 0.00086 -0.00075 0.00133
Rb4 0.00641 0.00380 0.00089
Ta1 -0.00089 -0.00099 -0.00228
Ta2 -0.00360 0.00180 -0.00285
Ta3 0.00052 0.00420 -0.00084
Ta4 -0.11788 0.17031 -0.03207
Ta5 0.00128 0.00762 -0.00244
Ta6 0.00732 -0.01073 0.00868
Ta7 -0.00331 0.00116 0.00143
Ta8 0.00738 -0.00258 0.00258
Ta9 -0.00279 0.00077 0.00251
Ta10 0.00317 -0.00137 -0.00001
Ta11 0.01391 -0.01179 -0.00427
Ta12 0.00144 -0.00046 -0.00073
Au1 -0.00016 0.00039 0.00034
Au2 0.00018 -0.00027 -0.00002
Au3 0.00047 0.00040 -0.00004
Au4 -0.00054 -0.00036 0.00012

O11 moved by -0.00715 0.01319 -0.00001
O1 -0.00738 0.00217 0.00001
O2 -0.00335 -0.00280 0.00152
O3 -0.00176 0.00073 0.00038
O4 0.00158 0.00798 0.00363
O5 0.00269 -0.00314 0.00152
O6 0.00121 -0.00630 0.00164
O7 -0.00599 0.01265 -0.00259
O8 0.00062 -0.00003 -0.00445
O9 0.02312 0.00046 -0.02617
O10 0.02812 0.02494 0.02320
O11 0.23119 -0.53444 0.11140
O12 0.00527 0.00333 0.00046
O13 -0.00111 -0.00131 -0.00147
O14 0.00479 0.00320 0.00431
O15 0.00533 0.00229 -0.00345
O16 0.00348 0.00325 0.00130
O17 -0.02405 -0.00465 -0.02461
O18 -0.00028 -0.00044 0.00060
O19 -0.00099 0.00214 -0.00112
O20 -0.00310 0.00579 0.00291
O21 0.00098 -0.00030 -0.00173
O22 -0.00584 -0.00550 -0.00359
O23 -0.00421 0.00594 -0.00424
O24 -0.02554 0.02407 -0.00673
O25 0.00133 -0.00075 0.00342
O26 0.00129 -0.00023 0.00071
O27 0.00369 -0.00113 -0.00588
O28 0.00011 -0.00030 -0.00124
O29 0.00051 0.00306 -0.00129
O30 -0.02788 0.01221 0.02027
O31 -0.00195 -0.00290 0.00064
O32 -0.00712 0.00653 0.00081
O33 -0.00641 0.00357 0.00493
O34 0.00064 0.00176 -0.00091
O35 -0.00118 0.00024 -0.00090
O36 -0.00068 0.00066 -0.00410
K1 0.00587 0.00890 -0.00021
K2 -0.00243 -0.00534 0.00083
K3 -0.00135 -0.00001 0.00071
K4 0.00166 0.00064 -0.00198
Rb1 0.00103 -0.00234 -0.00235
Rb2 -0.00285 0.00656 -0.00538
Rb3 -0.00005 -0.00012 -0.00147
Rb4 -0.00054 0.00347 -0.00003
Ta1 0.00134 -0.00554 -0.00340
Ta2 -0.01726 -0.01525 -0.01080
Ta3 -0.01013 0.00563 0.01076
Ta4 -0.20922 0.48071 -0.09193
Ta5 0.00190 -0.00619 -0.00287
Ta6 0.01529 -0.00930 0.01621
Ta7 -0.00467 -0.00024 0.00200
Ta8 0.00730 0.00071 0.00292
Ta9 -0.00321 0.00261 0.00666
Ta10 0.00442 -0.00109 0.00357
Ta11 0.02484 -0.02336 -0.01041
Ta12 0.00075 -0.00377 -0.00200
Au1 0.00024 0.00132 -0.00003
Au2 -0.00001 -0.00075 0.00010
Au3 0.00053 0.00057 -0.00037
Au4 -0.00059 -0.00057 0.00029

O11 moved by 0.00715 -0.01319 0.00001
O1 0.00593 -0.00176 -0.00054
O2 0.00840 -0.01280 0.01160
O3 -0.00022 -0.00065 0.00254
O4 -0.00391 -0.00827 -0.00489
O5 -0.00044 0.00020 -0.00277
O6 0.00097 0.00529 -0.00582
O7 0.00584 -0.01323 0.00126
O8 -0.00053 0.00175 0.00346
O9 -0.02636 -0.00305 0.02798
O10 -0.02993 -0.02657 -0.02346
O11 -0.22256 0.51135 -0.10646
O12 -0.00226 -0.00356 -0.00147
O13 -0.00191 0.00154 0.00248
O14 0.00276 -0.01808 0.00002
O15 -0.00173 0.00001 0.00147
O16 -0.00128 -0.00171 -0.00072
O17 0.02400 0.00474 0.02569
O18 0.00018 -0.00125 0.00038
O19 -0.00126 0.00076 0.00237
O20 0.00091 -0.00477 0.00129
O21 0.00100 0.00023 -0.00118
O22 0.00815 0.00578 0.00488
O23 -0.00080 0.00971 -0.00888
O24 0.02628 -0.02394 0.00705
O25 0.00132 -0.00391 0.00105
O26 0.00059 -0.00015 0.00172
O27 -0.00167 -0.00174 0.00719
O28 -0.00026 0.00112 0.00141
O29 0.00288 0.00364 -0.00055
O30 0.03121 -0.01086 -0.02090
O31 -0.00142 -0.00379 0.00120
O32 0.00337 -0.00803 0.00023
O33 0.00434 -0.00071 -0.00622
O34 -0.00050 -0.00259 0.00075
O35 -0.00069 0.00014 -0.00154
O36 -0.00196 0.00399 -0.00038
K1 -0.00227 -0.00347 0.00013
K2 -0.00104 -0.00008 -0.00074
K3 -0.00178 0.00191 0.00161
K4 0.00145 -0.00252 -0.00030
Rb1 -0.00312 0.00081 0.00031
Rb2 -0.00041 -0.00399 0.00554
Rb3 0.00330 -0.00295 0.00183
Rb4 0.00284 -0.00234 0.00183
Ta1 -0.00598 0.01540 -0.00409
Ta2 0.01446 0.01585 0.00813
Ta3 0.01297 -0.00614 -0.00816
Ta4 0.19589 -0.45676 0.08541
Ta5 -0.00485 0.02143 -0.00022
Ta6 -0.02216 0.00476 -0.01661
Ta7 -0.00176 0.00185 -0.00026
Ta8 -0.00268 -0.01062 0.00455
Ta9 0.00473 -0.00266 -0.00743
Ta10 0.00202 -0.00056 -0.00532
Ta11 -0.01763 0.02800 0.01080
Ta12 -0.00225 0.00384 0.00277
Au1 -0.00061 -0.00059 0.00010
Au2 0.00038 0.00001 -0.00018
Au3 0.00084 0.00045 0.00044
Au4 -0.00079 -0.00044 -0.00036

O11 moved by 0.00000 -0.00356 0.01457
O1 0.00154 -0.00104 -0.00267
O2 0.00474 -0.00932 0.00699
O3 -0.00065 -0.00046 0.00332
O4 -0.00218 -0.00341 -0.00286
O5 0.00106 -0.00033 -0.00136
O6 -0.00111 0.00121 -0.00113
O7 0.00073 -0.00424 -0.00394
O8 -0.00034 0.00068 0.00395
O9 -0.01370 -0.01660 0.02086
O10 -0.01115 0.00143 -0.01229
O11 -0.08846 0.22084 -0.10561
O12 -0.00097 -0.00202 0.00070
O13 -0.00140 0.00042 0.00446
O14 0.00443 -0.00765 0.00077
O15 0.00257 0.00082 -0.00314
O16 -0.00150 -0.00155 -0.00070
O17 0.02029 -0.00917 0.01307
O18 -0.00014 -0.00096 0.00151
O19 -0.00018 -0.00040 0.00407
O20 -0.00100 -0.00020 0.00151
O21 -0.00051 0.00004 0.00133
O22 0.00385 0.00231 0.00275
O23 -0.00270 0.00806 -0.00655
O24 0.00951 -0.00824 0.00065
O25 0.00114 -0.00280 0.00212
O26 0.00106 -0.00089 0.00282
O27 -0.00112 -0.00162 0.00544
O28 0.00003 0.00106 0.00194
O29 0.00307 0.00304 0.00142
O30 0.00728 0.01001 -0.01443
O31 -0.00182 -0.00395 0.00170
O32 0.00064 -0.00412 -0.00007
O33 0.00139 0.00045 -0.00352
O34 0.00052 -0.00128 0.00191
O35 -0.00064 -0.00019 -0.00071
O36 -0.00209 0.00270 0.00083
K1 0.00063 0.00092 0.00255
K2 -0.00131 -0.00150 0.00019
K3 -0.00161 0.00112 0.00043
K4 0.00285 -0.00190 -0.00195
Rb1 -0.00376 0.00132 0.00329
Rb2 -0.00039 -0.01165 0.01558
Rb3 0.00071 -0.00290 -0.00234
Rb4 0.00210 -0.00050 0.00353
Ta1 -0.00335 0.00832 -0.00368
Ta2 0.00146 0.00233 0.00289
Ta3 0.01202 0.00011 -0.01319
Ta4 0.07074 -0.19026 0.08334
Ta5 -0.00181 0.01066 0.00392
Ta6 -0.01208 0.00532 -0.00609
Ta7 -0.00132 0.00137 -0.00331
Ta8 0.00223 -0.00773 -0.00074
Ta9 0.00231 -0.00088 -0.00896
Ta10 0.00144 0.00010 -0.00832
Ta11 -0.00164 0.00936 0.00968
Ta12 -0.00182 0.00269 -0.00054
Au1 -0.00040 0.00025 -0.00037
Au2 0.00049 0.00032 -0.00048
Au3 0.00082 0.00046 -0.00008
Au4 -0.00050 0.00006 -0.00051

O11 moved by 0.00000 0.00356 -0.01457
O1 -0.00290 0.00149 0.00214
O2 0.00030 -0.00631 0.00612
O3 -0.00129 0.00053 -0.00043
O4 -0.00021 0.00303 0.00150
O5 0.00118 -0.00256 0.00008
O6 0.00331 -0.00222 -0.00306
O7 -0.00078 0.00361 0.00259
O8 0.00042 0.00102 -0.00488
O9 0.01008 0.01459 -0.01895
O10 0.00885 -0.00323 0.01155
O11 0.08279 -0.20862 0.09841
O12 0.00393 0.00175 -0.00171
O13 -0.00162 -0.00019 -0.00343
O14 0.00317 -0.00733 0.00356
O15 0.00104 0.00149 0.00115
O16 0.00375 0.00312 0.00130
O17 -0.02032 0.00991 -0.01169
O18 0.00006 -0.00074 -0.00053
O19 -0.00208 0.00331 -0.00282
O20 -0.00119 0.00118 0.00268
O21 0.00246 -0.00011 -0.00420
O22 -0.00142 -0.00193 -0.00139
O23 -0.00233 0.00756 -0.00657
O24 -0.00788 0.00757 -0.00010
O25 0.00150 -0.00186 0.00233
O26 0.00081 0.00050 -0.00036
O27 0.00309 -0.00124 -0.00400
O28 -0.00019 -0.00024 -0.00175
O29 0.00035 0.00365 -0.00323
O30 -0.00363 -0.00860 0.01335
O31 -0.00159 -0.00276 0.00013
O32 -0.00430 0.00260 0.00114
O33 -0.00335 0.00240 0.00209
O34 -0.00038 0.00044 -0.00206
O35 -0.00123 0.00058 -0.00174
O36 -0.00055 0.00196 -0.00528
K1 0.00284 0.00448 -0.00261
K2 -0.00211 -0.00390 -0.00012
K3 -0.00153 0.00078 0.00187
K4 0.00031 0.00000 -0.00036
Rb1 0.00137 -0.00253 -0.00511
Rb2 -0.00278 0.01370 -0.01508
Rb3 0.00257 -0.00016 0.00275
Rb4 0.00031 0.00164 -0.00169
Ta1 -0.00125 0.00164 -0.00372
Ta2 -0.00413 -0.00165 -0.00542
Ta3 -0.00925 -0.00067 0.01581
Ta4 -0.06968 0.17891 -0.07818
Ta5 -0.00131 0.00461 -0.00703
Ta6 0.00494 -0.01005 0.00532
Ta7 -0.00507 0.00026 0.00502
Ta8 0.00232 -0.00220 0.00816
Ta9 -0.00071 0.00081 0.00806
Ta10 0.00494 -0.00170 0.00651
Ta11 0.00853 -0.00461 -0.00888
Ta12 0.00027 -0.00258 0.00136
Au1 0.00001 0.00048 0.00043
Au2 -0.00012 -0.00106 0.00039
Au3 0.00055 0.00054 0.00015
Au4 -0.00087 -0.00107 0.00043

O12 moved by 0.01500 -0.00006 0.00003
O1 -0.00060 -0.00068 -0.00174
O2 0.00509 -0.01123 0.00861
O3 0.00807 0.00007 -0.00540
O4 0.00746 0.00491 0.00159
O5 -0.01511 0.00208 -0.00652
O6 0.00329 -0.00205 -0.00205
O7 -0.00068 -0.00099 -0.00403
O8 -0.00161 0.00340 0.00080
O9 -0.00262 -0.00084 0.00359
O10 0.02071 0.02299 0.01050
O11 -0.00454 0.01135 -0.00373
O12 -0.20135 0.00812 -0.00901
O13 -0.00271 0.00180 0.00215
O14 0.00311 -0.00740 0.00231
O15 -0.00950 0.00054 0.00566
O16 0.00075 0.00079 0.00125
O17 0.00191 -0.00037 0.00241
O18 -0.01622 0.00656 -0.00180
O19 -0.00200 0.00131 0.00107
O20 0.01086 -0.00379 0.00818
O21 0.02262 0.00518 -0.02712
O22 0.00084 -0.00177 -0.00056
O23 -0.00211 0.00807 -0.00701
O24 0.00285 -0.00065 -0.00148
O25 0.04837 0.01556 -0.00709
O26 0.00057 0.00286 -0.00018
O27 0.00106 -0.00191 0.00064
O28 -0.01008 -0.00509 -0.00226
O29 0.00833 0.00217 0.00321
O30 0.00670 -0.00115 -0.00220
O31 0.01198 -0.01296 0.00152
O32 -0.00204 -0.00146 0.00119
O33 0.01813 -0.01008 -0.01460
O34 0.02695 0.00896 0.02224
O35 0.00287 -0.03778 0.02468
O36 -0.00206 0.00060 0.00053
K1 0.00238 0.00269 0.00036
K2 -0.00179 -0.00278 -0.00107
K3 -0.00334 0.00122 0.00025
K4 0.00055 0.00122 -0.00064
Rb1 -0.00195 -0.00088 -0.00071
Rb2 0.00588 0.00546 -0.00103
Rb3 0.00254 -0.00199 -0.00030
Rb4 0.00192 0.00146 0.00039
Ta1 -0.02470 0.01006 -0.00528
Ta2 0.03404 -0.00950 0.00987
Ta3 0.00291 -0.00017 -0.00355
Ta4 -0.00599 -0.01397 -0.00511
Ta5 0.00368 0.00922 -0.00193
Ta6 -0.00414 0.00071 0.00032
Ta7 0.03110 -0.01774 0.00337
Ta8 -0.00822 -0.00172 0.00990
Ta9 0.00634 -0.00080 -0.00008
Ta10 -0.01296 -0.01169 -0.00689
Ta11 -0.01258 0.00085 0.01325
Ta12 0.03830 0.02432 -0.01818
Au1 0.00015 0.00046 0.00017
Au2 0.00075 -0.00010 -0.00025
Au3 0.00173 -0.00765 0.00324
Au4 0.00411 0.00424 -0.00145

O12 moved by -0.01500 0.00006 -0.00003
O1 -0.00080 0.00113 0.00119
O2 -0.00007 -0.00436 0.00449
O3 -0.01003 0.00002 0.00829
O4 -0.00985 -0.00525 -0.00293
O5 0.01746 -0.00454 0.00523
O6 -0.00108 0.00104 -0.00217
O7 0.00053 0.00043 0.00269
O8 0.00167 -0.00165 -0.00180
O9 -0.00098 -0.00147 -0.00161
O10 -0.02312 -0.02455 -0.01104
O11 -0.00304 0.00362 -0.00059
O12 0.20645 -0.00562 0.00619
O13 -0.00033 -0.00154 -0.00113
O14 0.00447 -0.00758 0.00202
O15 0.01319 0.00185 -0.00754
O16 0.00147 0.00078 -0.00065
O17 -0.00181 0.00094 -0.00109
O18 0.01628 -0.00795 0.00232
O19 -0.00024 0.00164 0.00018
O20 -0.01318 0.00487 -0.00410
O21 -0.02078 -0.00529 0.02414
O22 0.00154 0.00211 0.00189
O23 -0.00291 0.00754 -0.00612
O24 -0.00146 0.00020 0.00197
O25 -0.04712 -0.02077 0.01189
O26 0.00133 -0.00333 0.00266
O27 0.00094 -0.00097 0.00071
O28 0.00996 0.00582 0.00231
O29 -0.00488 0.00453 -0.00499
O30 -0.00297 0.00263 0.00111
O31 -0.01551 0.00645 0.00034
O32 -0.00167 -0.00004 -0.00013
O33 -0.01980 0.01268 0.01302
O34 -0.02629 -0.00963 -0.02190
O35 -0.00447 0.03782 -0.02683
O36 -0.00059 0.00406 -0.00496
K1 0.00106 0.00270 -0.00044
K2 -0.00166 -0.00262 0.00115
K3 0.00021 0.00068 0.00205
K4 0.00258 -0.00309 -0.00167
Rb1 -0.00049 -0.00029 -0.00111
Rb2 -0.00877 -0.00202 0.00044
Rb3 0.00074 -0.00106 0.00072
Rb4 0.00051 -0.00028 0.00142
Ta1 0.02009 -0.00022 -0.00212
Ta2 -0.03836 0.00793 -0.01502
Ta3 -0.00010 -0.00044 0.00619
Ta4 0.00903 -0.00127 0.00824
Ta5 -0.00666 0.00606 -0.00124
Ta6 -0.00288 -0.00538 -0.00090
Ta7 -0.03899 0.02069 0.00142
Ta8 0.01273 -0.00818 -0.00248
Ta9 -0.00476 0.00083 -0.00072
Ta10 0.01929 0.00987 0.00507
Ta11 0.01954 0.00381 -0.01243
Ta12 -0.03856 -0.02643 0.02009
Au1 -0.00057 0.00025 -0.00002
Au2 -0.00044 -0.00073 0.00014
Au3 -0.00041 0.00880 -0.00322
Au4 -0.00544 -0.00525 0.00137

O12 moved by -0.00715 0.01319 -0.00001
O1 -0.00148 0.00078 0.00184
O2 0.00066 -0.00468 0.00461
O3 -0.00873 -0.00061 0.00713
O4 -0.00890 -0.00735 -0.00305
O5 0.02181 0.04809 -0.00041
O6 -0.00281 0.00279 -0.00102
O7 -0.00005 -0.00241 0.00057
O8 0.00452 0.00223 -0.00288
O9 -0.00182 -0.00092 0.00124
O10 -0.00079 0.00228 0.00007
O11 -0.00350 0.00905 -0.00227
O12 0.10265 -0.17938 0.00169
O13 0.00052 -0.00014 0.00031
O14 0.00439 -0.00881 0.00207
O15 0.00473 0.00022 0.00524
O16 0.00181 0.00168 0.00076
O17 0.00067 0.00079 0.00137
O18 0.01700 -0.00893 -0.01703
O19 0.00155 0.00338 0.00139
O20 -0.00766 -0.00620 -0.00299
O21 -0.02975 -0.00564 0.03825
O22 0.00247 0.00373 0.00322
O23 -0.00272 0.00647 -0.00521
O24 -0.00057 0.00014 0.00254
O25 -0.01573 -0.01990 0.00239
O26 0.00103 0.00096 0.00085
O27 -0.00002 0.00026 0.00368
O28 0.01086 0.01776 0.01828
O29 -0.00365 0.00423 -0.00364
O30 -0.00040 0.00245 0.00080
O31 -0.02992 0.00698 -0.00098
O32 -0.00267 0.00020 0.00042
O33 -0.02149 0.00940 0.01401
O34 -0.01534 -0.01521 -0.01321
O35 -0.00301 0.04340 -0.02960
O36 -0.00024 0.00571 -0.00454
K1 0.00177 0.00138 -0.00161
K2 -0.00200 -0.00211 0.00040
K3 0.00017 0.00101 0.00216
K4 0.00342 -0.00524 -0.00156
Rb1 -0.00083 -0.00040 -0.00066
Rb2 -0.00132 0.00382 -0.00092
Rb3 0.00068 -0.00053 -0.00022
Rb4 0.00120 -0.00063 0.00231
Ta1 0.02054 0.01070 0.00403
Ta2 -0.01120 0.03852 0.00980
Ta3 0.00012 -0.00300 0.00356
Ta4 0.00082 -0.00883 -0.00033
Ta5 -0.00092 0.00915 -0.00433
Ta6 -0.00290 -0.00558 -0.00447
Ta7 -0.00157 0.04356 -0.02915
Ta8 0.01588 -0.00994 -0.00713
Ta9 -0.01185 -0.01073 -0.00620
Ta10 0.01299 0.00372 0.00054
Ta11 0.01710 0.00723 -0.01166
Ta12 -0.04256 0.02394 0.01136
Au1 -0.00585 -0.00423 0.00687
Au2 -0.00166 -0.00204 -0.00032
Au3 -0.00001 0.00455 -0.00133
Au4 -0.00543 -0.00710 0.00293

O12 moved by 0.00715 -0.01319 0.00001
O1 0.00009 -0.00033 -0.00238
O2 0.00437 -0.01098 0.00850
O3 0.00676 0.00066 -0.00428
O4 0.00657 0.00701 0.00173
O5 -0.02022 -0.05208 -0.00093
O6 0.00499 -0.00378 -0.00316
O7 -0.00011 0.00188 -0.00192
O8 -0.00448 -0.00056 0.00193
O9 -0.00183 -0.00139 0.00083
O10 -0.00089 -0.00325 -0.00037
O11 -0.00409 0.00594 -0.00203
O12 -0.10249 0.18467 -0.00906
O13 -0.00355 0.00039 0.00074
O14 0.00319 -0.00619 0.00228
O15 -0.00126 0.00220 -0.00697
O16 0.00043 -0.00008 -0.00010
O17 -0.00051 -0.00022 0.00002
O18 -0.01719 0.00763 0.01776
O19 -0.00379 -0.00045 -0.00011
O20 0.00559 0.00706 0.00715
O21 0.03139 0.00567 -0.04090
O22 -0.00007 -0.00337 -0.00186
O23 -0.00229 0.00912 -0.00789
O24 0.00200 -0.00060 -0.00204
O25 0.01881 0.01514 0.00196
O26 0.00085 -0.00132 0.00158
O27 0.00199 -0.00312 -0.00225
O28 -0.01090 -0.01681 -0.01791
O29 0.00707 0.00245 0.00183
O30 0.00421 -0.00098 -0.00190
O31 0.02582 -0.01337 0.00279
O32 -0.00106 -0.00169 0.00068
O33 0.02006 -0.00676 -0.01582
O34 0.01563 0.01468 0.01319
O35 0.00129 -0.04414 0.02781
O36 -0.00246 -0.00111 0.00015
K1 0.00169 0.00400 0.00155
K2 -0.00145 -0.00328 -0.00035
K3 -0.00334 0.00088 0.00012
K4 -0.00032 0.00335 -0.00073
Rb1 -0.00160 -0.00077 -0.00117
Rb2 -0.00190 -0.00076 0.00051
Rb3 0.00259 -0.00252 0.00062
Rb4 0.00123 0.00182 -0.00050
Ta1 -0.02514 -0.00050 -0.01127
Ta2 0.00756 -0.03857 -0.01295
Ta3 0.00273 0.00238 -0.00105
Ta4 0.00204 -0.00652 0.00325
Ta5 -0.00200 0.00613 0.00103
Ta6 -0.00413 0.00091 0.00379
Ta7 -0.00621 -0.04119 0.03333
Ta8 -0.01132 0.00007 0.01451
Ta9 0.01338 0.01059 0.00531
Ta10 -0.00660 -0.00537 -0.00229
Ta11 -0.01028 -0.00262 0.01258
Ta12 0.04608 -0.02873 -0.00695
Au1 0.00555 0.00501 -0.00687
Au2 0.00200 0.00123 0.00022
Au3 0.00139 -0.00362 0.00143
Au4 0.00413 0.00619 -0.00311

O12 moved by 0.00000 -0.00356 0.01457
O1 -0.00208 0.00141 0.00214
O2 0.00277 -0.00842 0.00484
O3 0.00349 0.00034 -0.00621
O4 0.00117 0.00074 -0.00251
O5 -0.00568 -0.00031 -0.01743
O6 -0.00185 0.00152 0.00081
O7 -0.00331 0.00150 0.00016
O8 0.00040 0.00184 -0.00296
O9 -0.00496 -0.00103 0.00766
O10 0.02572 0.03034 0.01594
O11 -0.00368 0.00768 -0.00043
O12 -0.00608 0.05136 -0.19884
O13 -0.00031 0.00059 0.00238
O14 0.00394 -0.00921 0.00561
O15 -0.00233 0.01053 0.02447
O16 0.00415 0.00479 0.00697
O17 0.00402 -0.00011 0.00623
O18 -0.01501 -0.03753 0.05199
O19 -0.00152 -0.00195 0.00252
O20 0.02207 -0.00672 0.00402
O21 -0.01627 -0.00516 0.02375
O22 0.00419 0.00446 0.00469
O23 -0.00274 0.00649 -0.00284
O24 0.00209 0.00005 0.00215
O25 -0.00412 -0.00415 -0.01197
O26 0.00069 0.00069 0.00041
O27 -0.00174 -0.00080 0.00587
O28 0.00505 0.01320 0.00801
O29 0.00157 0.00351 0.00009
O30 0.00484 0.00048 -0.00174
O31 -0.00584 -0.00014 -0.01332
O32 -0.00482 0.00045 0.00422
O33 0.00377 0.00297 -0.01508
O34 0.01605 0.00473 0.00641
O35 -0.00033 -0.01901 0.01192
O36 -0.00258 0.00176 -0.00025
K1 0.00258 0.00116 -0.00018
K2 -0.00235 -0.00205 -0.00307
K3 -0.00206 0.00127 0.00009
K4 0.00085 -0.00046 0.00097
Rb1 -0.00054 -0.00016 -0.00248
Rb2 -0.00433 -0.00098 0.00386
Rb3 0.00119 -0.00185 -0.00292
Rb4 0.00039 0.00242 -0.00116
Ta1 -0.01237 0.01052 0.01575
Ta2 -0.02640 -0.03747 0.02219
Ta3 0.00117 -0.00323 -0.00938
Ta4 -0.00866 -0.01169 -0.01102
Ta5 0.00842 0.00843 -0.01976
Ta6 -0.00416 -0.00431 -0.01004
Ta7 -0.01081 0.01225 0.04589
Ta8 0.00860 -0.00912 -0.00825
Ta9 -0.00222 -0.00511 -0.00407
Ta10 -0.00296 -0.00728 0.00166
Ta11 0.00171 -0.00129 0.00437
Ta12 0.02454 -0.01836 0.04499
Au1 -0.00037 -0.00106 0.00095
Au2 0.00597 0.00846 0.00090
Au3 0.00040 -0.00041 0.00092
Au4 0.00071 0.00342 0.00013

O12 moved by 0.00000 0.00356 -0.01457
O1 0.00072 -0.00097 -0.00265
O2 0.00225 -0.00721 0.00830
O3 -0.00546 -0.00027 0.00912
O4 -0.00356 -0.00109 0.00121
O5 0.00804 -0.00207 0.01609
O6 0.00406 -0.00255 -0.00503
O7 0.00326 -0.00209 -0.00144
O8 -0.00029 -0.00013 0.00193
O9 0.00134 -0.00129 -0.00566
O10 -0.02804 -0.03197 -0.01675
O11 -0.00390 0.00729 -0.00387
O12 0.01077 -0.04912 0.19439
O13 -0.00270 -0.00037 -0.00140
O14 0.00365 -0.00577 -0.00129
O15 0.00598 -0.00848 -0.02695
O16 -0.00195 -0.00327 -0.00643
O17 -0.00394 0.00071 -0.00491
O18 0.01449 0.03469 -0.04940
O19 -0.00078 0.00477 -0.00128
O20 -0.02467 0.00782 0.00011
O21 0.01827 0.00496 -0.02645
O22 -0.00181 -0.00412 -0.00337
O23 -0.00230 0.00916 -0.01028
O24 -0.00072 -0.00049 -0.00161
O25 0.00709 -0.00040 0.01632
O26 0.00117 -0.00104 0.00200
O27 0.00374 -0.00206 -0.00452
O28 -0.00513 -0.01224 -0.00780
O29 0.00181 0.00319 -0.00195
O30 -0.00115 0.00102 0.00071
O31 0.00255 -0.00656 0.01507
O32 0.00116 -0.00197 -0.00318
O33 -0.00581 -0.00007 0.01368
O34 -0.01575 -0.00552 -0.00659
O35 -0.00151 0.01954 -0.01434
O36 -0.00005 0.00289 -0.00425
K1 0.00086 0.00425 0.00008
K2 -0.00108 -0.00335 0.00315
K3 -0.00108 0.00063 0.00223
K4 0.00229 -0.00144 -0.00328
Rb1 -0.00191 -0.00101 0.00065
Rb2 0.00123 0.00418 -0.00431
Rb3 0.00208 -0.00122 0.00334
Rb4 0.00206 -0.00128 0.00298
Ta1 0.00782 -0.00061 -0.02341
Ta2 0.02250 0.03699 -0.02567
Ta3 0.00162 0.00273 0.01206
Ta4 0.01174 -0.00359 0.01408
Ta5 -0.01165 0.00682 0.01676
Ta6 -0.00288 -0.00037 0.00944
Ta7 0.00151 -0.00872 -0.04155
Ta8 -0.00397 -0.00081 0.01572
Ta9 0.00377 0.00505 0.00333
Ta10 0.00940 0.00565 -0.00334
Ta11 0.00533 0.00600 -0.00386
Ta12 -0.02376 0.01555 -0.04326
Au1 -0.00006 0.00177 -0.00078
Au2 -0.00551 -0.00906 -0.00094
Au3 0.00100 0.00136 -0.00082
Au4 -0.00214 -0.00442 -0.00017

O25 moved by 0.01500 -0.00006 0.00003
O1 0.00101 0.00000 0.00060
O2 0.00616 -0.02340 0.01973
O3 0.00936 -0.00695 -0.00466
O4 0.01373 0.00185 0.01308
O5 0.00845 -0.01227 0.00043
O6 0.00070 -0.00081 -0.00208
O7 0.00469 -0.00088 0.00101
O8 0.00140 0.00085 -0.00090
O9 -0.00191 -0.00142 0.00054
O10 -0.00967 -0.00647 -0.00187
O11 -0.00373 0.00753 -0.00234
O12 0.04996 0.00633 -0.00487
O13 -0.00222 0.00097 -0.00058
O14 0.00393 -0.00668 0.00156
O15 0.02094 0.00398 -0.02030
O16 0.00029 -0.00041 -0.00142
O17 -0.00023 0.00062 0.00069
O18 0.01002 -0.00734 0.01085
O19 -0.00094 0.00191 0.00028
O20 -0.01482 0.00823 -0.00331
O21 -0.00778 -0.00176 0.00386
O22 0.00111 0.00022 0.00092
O23 -0.00291 0.00761 -0.00631
O24 0.00088 0.00040 0.00143
O25 -0.18814 -0.08089 0.03970
O26 -0.00952 0.01314 -0.00617
O27 0.00221 -0.00074 -0.00024
O28 0.01948 0.02015 0.00795
O29 0.00108 0.00255 -0.00279
O30 0.00113 0.00199 0.00091
O31 -0.01507 0.00887 -0.00384
O32 0.00048 -0.00179 -0.00073
O33 0.00531 0.00066 -0.00479
O34 0.00656 0.00346 0.00294
O35 0.00083 -0.00396 0.00140
O36 -0.00180 0.00153 -0.00274
K1 0.00150 0.00436 0.00006
K2 -0.00110 -0.00285 0.00040
K3 -0.00297 0.00068 0.00225
K4 0.00043 -0.00208 -0.00120
Rb1 -0.00179 -0.00061 -0.00147
Rb2 -0.00346 0.00047 0.00020
Rb3 0.00148 -0.00167 -0.00039
Rb4 0.00192 0.00003 0.00080
Ta1 0.01705 0.02884 -0.02143
Ta2 0.02619 -0.00536 -0.00700
Ta3 0.00257 0.00136 0.00308
Ta4 0.00478 -0.00732 0.00138
Ta5 -0.00842 0.00690 0.00489
Ta6 -0.00481 -0.00224 -0.00039
Ta7 0.02571 0.00233 0.00676
Ta8 0.00587 -0.00383 0.00339
Ta9 -0.00111 -0.01290 0.00036
Ta10 -0.00587 -0.00194 0.00535
Ta11 -0.00804 -0.00420 -0.00454
Ta12 -0.01880 0.01154 -0.00594
Au1 0.00156 0.00299 -0.00131
Au2 0.00217 0.00227 -0.00132
Au3 0.05434 0.04592 -0.02154
Au4 -0.00012 0.00020 -0.00031

O25 moved by -0.01500 0.00006 -0.00003
O1 -0.00239 0.00043 -0.00115
O2 -0.00127 0.00776 -0.00659
O3 -0.01153 0.00722 0.00764
O4 -0.01642 -0.00217 -0.01472
O5 -0.00601 0.00912 -0.00170
O6 0.00150 -0.00020 -0.00213
O7 -0.00479 0.00030 -0.00236
O8 -0.00132 0.00089 -0.00007
O9 -0.00170 -0.00089 0.00145
O10 0.00736 0.00488 0.00131
O11 -0.00386 0.00746 -0.00199
O12 -0.04543 -0.00622 0.00364
O13 -0.00078 -0.00073 0.00160
O14 0.00366 -0.00829 0.00275
O15 -0.01719 -0.00163 0.01832
O16 0.00193 0.00196 0.00199
O17 0.00031 -0.00003 0.00063
O18 -0.00986 0.00551 -0.00960
O19 -0.00132 0.00102 0.00096
O20 0.01242 -0.00727 0.00773
O21 0.00966 0.00163 -0.00677
O22 0.00126 0.00011 0.00039
O23 -0.00211 0.00801 -0.00682
O24 0.00051 -0.00085 -0.00093
O25 0.18875 0.07641 -0.03502
O26 0.01149 -0.01384 0.00877
O27 -0.00022 -0.00212 0.00160
O28 -0.01944 -0.01925 -0.00781
O29 0.00235 0.00412 0.00097
O30 0.00258 -0.00052 -0.00196
O31 0.01142 -0.01574 0.00566
O32 -0.00417 0.00028 0.00178
O33 -0.00726 0.00218 0.00339
O34 -0.00636 -0.00425 -0.00307
O35 -0.00268 0.00427 -0.00379
O36 -0.00084 0.00314 -0.00171
K1 0.00194 0.00105 -0.00014
K2 -0.00233 -0.00256 -0.00033
K3 -0.00018 0.00121 0.00006
K4 0.00270 0.00019 -0.00111
Rb1 -0.00066 -0.00056 -0.00035
Rb2 0.00018 0.00256 -0.00060
Rb3 0.00180 -0.00139 0.00080
Rb4 0.00054 0.00114 0.00101
Ta1 -0.02195 -0.01823 0.01348
Ta2 -0.02806 0.00523 0.00224
Ta3 0.00023 -0.00194 -0.00042
Ta4 -0.00172 -0.00797 0.00172
Ta5 0.00535 0.00838 -0.00795
Ta6 -0.00221 -0.00244 -0.00019
Ta7 -0.03102 0.00101 -0.00340
Ta8 -0.00132 -0.00606 0.00410
Ta9 0.00266 0.01272 -0.00114
Ta10 0.01229 0.00030 -0.00720
Ta11 0.01507 0.00898 0.00522
Ta12 0.01711 -0.01128 0.00663
Au1 -0.00193 -0.00219 0.00138
Au2 -0.00180 -0.00296 0.00119
Au3 -0.05370 -0.04667 0.02234
Au4 -0.00125 -0.00120 0.00023

O25 moved by -0.00715 0.01319 -0.00001
O1 -0.00208 0.00071 -0.00097
O2 -0.00292 0.01639 -0.01352
O3 -0.01689 0.00584 0.01205
O4 -0.01318 -0.01054 -0.00908
O5 -0.01324 0.00390 0.00005
O6 -0.00057 0.00149 -0.00186
O7 -0.00349 -0.00045 -0.00207
O8 -0.00089 0.00440 -0.00096
O9 -0.00220 -0.00074 0.00276
O10 0.00266 0.00537 0.00979
O11 -0.00414 0.00888 -0.00216
O12 -0.00556 -0.01195 -0.00229
O13 -0.00269 0.00230 0.00116
O14 0.00430 -0.00923 0.00244
O15 -0.01839 -0.00042 0.02092
O16 0.00162 0.00201 0.00161
O17 0.00120 0.00064 0.00132
O18 -0.00680 -0.00672 -0.00396
O19 -0.00018 0.00327 0.00055
O20 0.01231 -0.00848 -0.01594
O21 0.00020 0.00144 0.01139
O22 0.00239 0.00250 0.00225
O23 -0.00246 0.00724 -0.00657
O24 0.00071 -0.00094 -0.00035
O25 0.02250 -0.20124 0.01975
O26 0.00600 -0.00001 -0.00437
O27 0.00166 -0.00051 -0.00045
O28 0.01090 0.01365 0.00571
O29 0.00093 0.00215 -0.00025
O30 0.00390 0.00030 -0.00070
O31 0.01364 0.03925 0.00224
O32 -0.00380 0.00041 0.00121
O33 -0.00570 0.00069 0.00243
O34 -0.00449 -0.00483 -0.00174
O35 -0.00197 0.00086 -0.00169
O36 -0.00179 0.00406 -0.00154
K1 0.00256 0.00022 -0.00034
K2 -0.00234 -0.00181 0.00049
K3 -0.00176 0.00136 0.00162
K4 0.00071 -0.00324 -0.00165
Rb1 -0.00016 -0.00034 0.00003
Rb2 -0.00096 0.00156 -0.00012
Rb3 0.00130 -0.00098 0.00013
Rb4 -0.00023 0.00010 0.00226
Ta1 0.00136 0.00146 0.02294
Ta2 -0.01078 0.03397 -0.00152
Ta3 0.00274 -0.00346 0.00045
Ta4 -0.00402 -0.01135 -0.00259
Ta5 0.00480 0.00970 -0.00700
Ta6 -0.00450 -0.00433 -0.00013
Ta7 -0.02715 0.02453 -0.00454
Ta8 0.00676 -0.00710 -0.00223
Ta9 -0.00146 -0.01089 0.00160
Ta10 0.01368 -0.00091 -0.01011
Ta11 0.01091 0.00856 0.00293
Ta12 0.01196 0.00455 0.00354
Au1 -0.00226 0.00011 0.00117
Au2 -0.00072 -0.00033 -0.00081
Au3 0.02899 0.08849 -0.03337
Au4 -0.00090 -0.00155 0.00010

O25 moved by 0.00715 -0.01319 0.00001
O1 0.00071 -0.00026 0.00042
O2 0.00785 -0.03130 0.02618
O3 0.01456 -0.00558 -0.00894
O4 0.01075 0.01008 0.00771
O5 0.01606 -0.00714 -0.00132
O6 0.00278 -0.00249 -0.00237
O7 0.00340 -0.00014 0.00075
O8 0.00093 -0.00267 0.00000
O9 -0.00140 -0.00157 -0.00079
O10 -0.00490 -0.00696 -0.01046
O11 -0.00346 0.00610 -0.00217
O12 0.00808 0.01177 0.00138
O13 -0.00035 -0.00206 -0.00013
O14 0.00330 -0.00574 0.00187
O15 0.02209 0.00255 -0.02293
O16 0.00060 -0.00045 -0.00105
O17 -0.00112 -0.00004 -0.00001
O18 0.00671 0.00507 0.00501
O19 -0.00210 -0.00035 0.00067
O20 -0.01443 0.00938 0.01999
O21 0.00184 -0.00156 -0.01431
O22 -0.00001 -0.00217 -0.00094
O23 -0.00256 0.00839 -0.00657
O24 0.00066 0.00049 0.00086
O25 -0.01722 0.19532 -0.01368
O26 -0.00441 -0.00057 0.00707
O27 0.00035 -0.00236 0.00181
O28 -0.01136 -0.01304 -0.00567
O29 0.00249 0.00451 -0.00157
O30 -0.00021 0.00121 -0.00034
O31 -0.01650 -0.04475 -0.00033
O32 0.00009 -0.00190 -0.00016
O33 0.00371 0.00221 -0.00378
O34 0.00460 0.00400 0.00155
O35 0.00009 -0.00046 -0.00074
O36 -0.00084 0.00062 -0.00292
K1 0.00088 0.00517 0.00028
K2 -0.00109 -0.00359 -0.00040
K3 -0.00138 0.00053 0.00070
K4 0.00241 0.00134 -0.00067
Rb1 -0.00228 -0.00082 -0.00184
Rb2 -0.00229 0.00151 -0.00031
Rb3 0.00198 -0.00207 0.00030
Rb4 0.00266 0.00106 -0.00042
Ta1 -0.00740 0.01016 -0.03154
Ta2 0.00847 -0.03306 -0.00254
Ta3 0.00006 0.00288 0.00223
Ta4 0.00713 -0.00391 0.00573
Ta5 -0.00787 0.00554 0.00392
Ta6 -0.00253 -0.00036 -0.00043
Ta7 0.02118 -0.02261 0.00643
Ta8 -0.00223 -0.00280 0.00974
Ta9 0.00308 0.01092 -0.00240
Ta10 -0.00713 -0.00068 0.00822
Ta11 -0.00389 -0.00387 -0.00233
Ta12 -0.01346 -0.00476 -0.00281
Au1 0.00192 0.00069 -0.00111
Au2 0.00108 -0.00042 0.00071
Au3 -0.02956 -0.08948 0.03461
Au4 -0.00047 0.00053 -0.00018

O25 moved by 0.00000 -0.00356 0.01457
O1 -0.00199 0.00137 0.00282
O2 0.00534 -0.02195 0.01752
O3 0.00361 0.00127 -0.00908
O4 0.01152 0.00374 0.00423
O5 -0.00199 0.00483 -0.01003
O6 -0.00045 0.00058 0.00054
O7 -0.00092 -0.00020 -0.00009
O8 0.00221 -0.00044 -0.00150
O9 -0.00402 -0.00084 0.00652
O10 0.00487 0.01324 0.01033
O11 -0.00363 0.00845 -0.00192
O12 -0.01206 -0.00253 -0.01469
O13 0.00155 -0.00174 0.00217
O14 0.00369 -0.00915 0.00471
O15 -0.02369 -0.00290 0.02851
O16 0.00397 0.00408 0.00526
O17 0.00157 -0.00023 0.00428
O18 0.01781 -0.00273 0.00340
O19 0.00131 -0.00022 0.00432
O20 -0.00688 -0.02436 0.04341
O21 -0.00050 0.00891 0.01753
O22 0.00344 0.00454 0.00504
O23 -0.00213 0.00589 -0.00287
O24 0.00170 0.00092 0.00271
O25 0.05694 0.10111 -0.20273
O26 0.00014 -0.00965 -0.00400
O27 -0.00307 -0.00090 0.00752
O28 0.01417 0.01413 0.00823
O29 0.00008 0.00466 -0.00024
O30 0.00284 0.00190 -0.00190
O31 -0.01039 -0.01226 -0.01819
O32 -0.00576 0.00137 0.00426
O33 0.00255 0.00164 -0.00694
O34 0.00084 -0.00032 -0.00220
O35 -0.00085 0.00144 -0.00384
O36 -0.00163 0.00247 -0.00095
K1 0.00193 0.00222 -0.00026
K2 -0.00221 -0.00290 -0.00341
K3 -0.00044 0.00104 -0.00041
K4 0.00269 -0.00048 0.00080
Rb1 -0.00147 -0.00025 -0.00247
Rb2 -0.00168 0.00228 0.00163
Rb3 0.00115 -0.00144 -0.00230
Rb4 0.00202 0.00231 -0.00073
Ta1 -0.01257 0.02117 0.01627
Ta2 0.00937 -0.00219 0.02769
Ta3 -0.00044 -0.00211 -0.00795
Ta4 -0.00475 -0.01269 -0.00677
Ta5 0.00622 0.00706 -0.01430
Ta6 -0.00253 -0.00549 -0.01078
Ta7 -0.01176 -0.01613 0.03469
Ta8 0.00874 -0.00756 -0.01001
Ta9 -0.00581 0.00430 -0.00948
Ta10 0.00088 -0.00119 0.00340
Ta11 -0.00169 -0.00439 0.00047
Ta12 -0.00591 -0.00035 0.01730
Au1 -0.00091 -0.00210 0.00131
Au2 0.00179 0.00001 0.00129
Au3 -0.04199 -0.07683 0.06196
Au4 -0.00080 -0.00040 -0.00008

O25 moved by 0.00000 0.00356 -0.01457
O1 0.00062 -0.00093 -0.00333
O2 -0.00027 0.00640 -0.00456
O3 -0.00553 -0.00126 0.01199
O4 -0.01404 -0.00409 -0.00556
O5 0.00419 -0.00777 0.00888
O6 0.00264 -0.00158 -0.00477
O7 0.00086 -0.00039 -0.00121
O8 -0.00213 0.00216 0.00050
O9 0.00042 -0.00148 -0.00459
O10 -0.00721 -0.01511 -0.01116
O11 -0.00395 0.00651 -0.00240
O12 0.01497 0.00222 0.01386
O13 -0.00458 0.00196 -0.00120
O14 0.00392 -0.00583 -0.00041
O15 0.02755 0.00536 -0.03097
O16 -0.00177 -0.00255 -0.00473
O17 -0.00149 0.00083 -0.00299
O18 -0.01750 0.00092 -0.00224
O19 -0.00360 0.00315 -0.00312
O20 0.00488 0.02635 -0.04078
O21 0.00247 -0.00873 -0.01997
O22 -0.00106 -0.00417 -0.00369
O23 -0.00290 0.00974 -0.01027
O24 -0.00034 -0.00137 -0.00218
O25 -0.05465 -0.10288 0.21084
O26 0.00150 0.00888 0.00632
O27 0.00510 -0.00196 -0.00622
O28 -0.01452 -0.01358 -0.00798
O29 0.00326 0.00203 -0.00166
O30 0.00081 -0.00040 0.00090
O31 0.00691 0.00545 0.02021
O32 0.00211 -0.00289 -0.00324
O33 -0.00456 0.00122 0.00560
O34 -0.00067 -0.00048 0.00202
O35 -0.00102 -0.00107 0.00140
O36 -0.00101 0.00220 -0.00355
K1 0.00150 0.00319 0.00017
K2 -0.00122 -0.00250 0.00353
K3 -0.00271 0.00085 0.00275
K4 0.00044 -0.00142 -0.00312
Rb1 -0.00098 -0.00092 0.00065
Rb2 -0.00160 0.00077 -0.00207
Rb3 0.00212 -0.00161 0.00273
Rb4 0.00042 -0.00116 0.00256
Ta1 0.00725 -0.01008 -0.02449
Ta2 -0.00968 0.00139 -0.03296
Ta3 0.00325 0.00155 0.01070
Ta4 0.00796 -0.00251 0.00996
Ta5 -0.00940 0.00826 0.01125
Ta6 -0.00452 0.00078 0.01021
Ta7 0.00583 0.01845 -0.03315
Ta8 -0.00403 -0.00237 0.01742
Ta9 0.00740 -0.00431 0.00882
Ta10 0.00551 -0.00047 -0.00503
Ta11 0.00872 0.00910 0.00005
Ta12 0.00436 0.00040 -0.01639
Au1 0.00054 0.00286 -0.00123
Au2 -0.00141 -0.00073 -0.00138
Au3 0.04138 0.07422 -0.06073
Au4 -0.00057 -0.00061 0.00002

O26 moved by 0.01500 -0.00006 0.00003
O1 -0.00067 0.00043 0.00034
O2 0.00301 -0.00757 0.00628
O3 0.00076 -0.00072 -0.00015
O4 -0.00153 -0.00092 -0.00074
O5 0.00234 0.00045 -0.00087
O6 0.00250 -0.00254 -0.00193
O7 0.00058 -0.00074 -0.00006
O8 0.01345 -0.01258 -0.00165
O9 -0.00312 -0.00164 0.00347
O10 -0.00144 -0.00064 0.00026
O11 -0.00421 0.00767 -0.00198
O12 0.00109 -0.00023 -0.00078
O13 0.00215 -0.00046 0.00106
O14 0.00415 -0.00758 0.00244
O15 0.00171 0.00120 -0.00069
O16 0.00290 0.00195 0.00160
O17 0.00002 0.00042 0.00131
O18 0.00108 -0.00005 -0.00086
O19 0.00988 0.00024 0.01018
O20 -0.00092 0.00073 0.00185
O21 0.00090 -0.00018 -0.00205
O22 0.00143 0.00048 0.00095
O23 -0.00259 0.00749 -0.00636
O24 0.00033 -0.00030 0.00114
O25 -0.00931 -0.00200 0.00152
O26 -0.12121 0.02262 -0.01936
O27 -0.01130 0.00878 0.00155
O28 -0.01055 -0.00025 -0.00909
O29 0.00260 0.00011 0.00116
O30 0.00047 -0.00056 0.00205
O31 -0.00129 0.00000 0.00000
O32 -0.00128 0.00069 -0.00079
O33 -0.00028 0.00001 -0.00021
O34 -0.00118 -0.00344 -0.00119
O35 0.00412 -0.00171 -0.00030
O36 0.00043 0.00210 -0.00220
K1 0.00139 0.00269 -0.00012
K2 -0.00142 -0.00301 -0.00054
K3 0.00330 -0.00177 -0.00209
K4 0.00934 0.00056 0.00494
Rb1 -0.00114 -0.00025 -0.00069
Rb2 -0.00112 0.00165 0.00029
Rb3 0.00151 -0.00135 -0.00001
Rb4 0.00118 0.00028 0.00030
Ta1 -0.00299 0.00498 -0.00282
Ta2 -0.00015 -0.00004 -0.00223
Ta3 -0.00269 0.00348 -0.00290
Ta4 0.00398 -0.00775 -0.00153
Ta5 -0.00375 0.00716 -0.00232
Ta6 -0.00174 -0.00371 -0.00230
Ta7 -0.00031 0.00080 0.00367
Ta8 0.00138 -0.00397 0.00438
Ta9 0.05760 -0.07879 0.04984
Ta10 -0.00105 0.00743 -0.00315
Ta11 0.00336 0.00450 -0.00207
Ta12 -0.00524 0.00431 -0.00015
Au1 0.00418 -0.00373 -0.00163
Au2 0.00320 -0.00097 0.00404
Au3 0.04758 0.05829 -0.02935
Au4 -0.00144 -0.00205 0.00056

O26 moved by -0.01500 0.00006 -0.00003
O1 -0.00070 0.00001 -0.00089
O2 0.00202 -0.00807 0.00684
O3 -0.00275 0.00078 0.00308
O4 -0.00084 0.00057 -0.00057
O5 -0.00009 -0.00335 -0.00039
O6 -0.00030 0.00153 -0.00229
O7 -0.00067 0.00015 -0.00127
O8 -0.01327 0.01395 0.00075
O9 -0.00049 -0.00068 -0.00150
O10 -0.00079 -0.00092 -0.00084
O11 -0.00339 0.00732 -0.00235
O12 0.00189 0.00001 -0.00022
O13 -0.00556 0.00074 -0.00007
O14 0.00344 -0.00740 0.00188
O15 0.00190 0.00111 -0.00131
O16 -0.00070 -0.00042 -0.00104
O17 0.00006 0.00019 -0.00003
O18 -0.00118 -0.00161 0.00184
O19 -0.01211 0.00250 -0.00877
O20 -0.00129 0.00028 0.00235
O21 0.00106 0.00011 -0.00084
O22 0.00096 -0.00012 0.00038
O23 -0.00243 0.00815 -0.00677
O24 0.00105 -0.00015 -0.00064
O25 0.01182 -0.00235 0.00279
O26 0.12360 -0.02405 0.02246
O27 0.01350 -0.01161 -0.00039
O28 0.01050 0.00118 0.00927
O29 0.00080 0.00661 -0.00299
O30 0.00325 0.00209 -0.00314
O31 -0.00210 -0.00673 0.00187
O32 -0.00241 -0.00224 0.00185
O33 -0.00170 0.00289 -0.00120
O34 0.00134 0.00267 0.00103
O35 -0.00610 0.00215 -0.00216
O36 -0.00312 0.00254 -0.00225
K1 0.00205 0.00271 0.00005
K2 -0.00201 -0.00239 0.00062
K3 -0.00665 0.00393 0.00465
K4 -0.00668 -0.00256 -0.00777
Rb1 -0.00131 -0.00092 -0.00113
Rb2 -0.00215 0.00140 -0.00070
Rb3 0.00176 -0.00172 0.00043
Rb4 0.00126 0.00089 0.00153
Ta1 -0.00154 0.00497 -0.00464
Ta2 -0.00262 0.00062 -0.00042
Ta3 0.00556 -0.00398 0.00562
Ta4 -0.00090 -0.00753 0.00470
Ta5 0.00068 0.00813 -0.00078
Ta6 -0.00539 -0.00097 0.00182
Ta7 -0.00617 0.00080 -0.00201
Ta8 0.00319 -0.00596 0.00306
Ta9 -0.05621 0.07868 -0.05051
Ta10 0.00752 -0.00910 0.00131
Ta11 0.00363 0.00016 0.00273
Ta12 0.00375 -0.00437 0.00100
Au1 -0.00439 0.00443 0.00165
Au2 -0.00273 0.00026 -0.00406
Au3 -0.04594 -0.05639 0.02903
Au4 0.00009 0.00107 -0.00066

O26 moved by -0.00715 0.01319 -0.00001
O1 0.00043 -0.00086 -0.00399
O2 0.00202 -0.00717 0.00570
O3 -0.00621 0.00120 0.00700
O4 -0.00233 0.00060 -0.00237
O5 0.00320 -0.00118 -0.00142
O6 -0.00144 0.00137 -0.00274
O7 -0.00096 0.00017 -0.00213
O8 -0.02529 0.01198 0.00750
O9 -0.00069 -0.00125 -0.00358
O10 -0.00185 -0.00264 -0.00414
O11 -0.00376 0.00728 -0.00290
O12 0.00444 0.00255 0.00104
O13 -0.03602 0.02583 -0.01079
O14 0.00380 -0.00731 0.00172
O15 0.00476 0.00173 -0.00483
O16 -0.00235 -0.00288 -0.00194
O17 -0.00131 0.00156 -0.00402
O18 0.00088 0.00421 0.00099
O19 -0.01353 -0.01139 -0.00473
O20 -0.00142 0.00240 -0.00020
O21 0.00280 0.00196 -0.00029
O22 0.00294 0.00171 0.00068
O23 -0.00255 0.00934 -0.00696
O24 0.00093 -0.00103 -0.00345
O25 0.01843 0.00449 -0.00432
O26 0.07423 -0.34753 0.18770
O27 0.02532 -0.01138 -0.02880
O28 0.02419 0.03662 0.01290
O29 -0.00156 0.00974 -0.00200
O30 0.00278 0.00107 -0.00532
O31 0.00158 -0.00313 0.00467
O32 0.00003 -0.00479 0.00078
O33 -0.00084 0.00286 -0.00262
O34 0.00253 0.00625 0.00308
O35 -0.00507 0.00206 -0.00267
O36 -0.00575 0.00116 -0.00143
K1 0.00183 0.00275 0.00085
K2 -0.00164 -0.00201 0.00068
K3 -0.00746 0.00820 0.00511
K4 0.00072 0.00160 -0.00208
Rb1 -0.00112 -0.00108 -0.00080
Rb2 -0.00143 0.00113 -0.00141
Rb3 0.00104 -0.00390 0.00099
Rb4 0.00100 0.00041 0.00180
Ta1 0.00186 -0.00221 -0.00349
Ta2 -0.00979 0.00085 0.00946
Ta3 0.01252 0.00665 0.01122
Ta4 0.00136 -0.00569 0.01103
Ta5 -0.00127 0.00895 0.00193
Ta6 -0.01569 -0.00146 0.01655
Ta7 -0.02507 -0.02255 -0.01616
Ta8 0.00243 -0.00913 0.00168
Ta9 -0.06288 0.21070 -0.12874
Ta10 0.01767 -0.01505 -0.00991
Ta11 0.00491 0.00162 0.00778
Ta12 -0.00030 -0.00749 -0.00039
Au1 -0.00026 0.00607 -0.00057
Au2 0.00025 0.00185 -0.00304
Au3 0.01879 0.08214 -0.02764
Au4 0.00020 0.00202 -0.00096

O26 moved by 0.00715 -0.01319 0.00001
O1 -0.00181 0.00130 0.00347
O2 0.00301 -0.00844 0.00742
O3 0.00429 -0.00112 -0.00417
O4 -0.00006 -0.00095 0.00104
O5 -0.00091 -0.00173 0.00018
O6 0.00366 -0.00237 -0.00147
O7 0.00089 -0.00076 0.00083
O8 0.02581 -0.01053 -0.00858
O9 -0.00293 -0.00106 0.00561
O10 -0.00038 0.00107 0.00355
O11 -0.00384 0.00770 -0.00141
O12 -0.00139 -0.00280 -0.00206
O13 0.03375 -0.02625 0.01199
O14 0.00379 -0.00768 0.00261
O15 -0.00114 0.00058 0.00284
O16 0.00461 0.00447 0.00253
O17 0.00140 -0.00096 0.00534
O18 -0.00094 -0.00595 0.00000
O19 0.01130 0.01456 0.00594
O20 -0.00079 -0.00138 0.00440
O21 -0.00085 -0.00204 -0.00259
O22 -0.00055 -0.00135 0.00065
O23 -0.00247 0.00627 -0.00616
O24 0.00045 0.00058 0.00399
O25 -0.01539 -0.00876 0.00852
O26 -0.08023 0.35959 -0.19686
O27 -0.02371 0.00905 0.03004
O28 -0.02471 -0.03618 -0.01294
O29 0.00500 -0.00306 0.00017
O30 0.00089 0.00040 0.00432
O31 -0.00500 -0.00351 -0.00287
O32 -0.00373 0.00327 0.00029
O33 -0.00114 -0.00002 0.00124
O34 -0.00241 -0.00712 -0.00329
O35 0.00319 -0.00172 0.00023
O36 0.00316 0.00355 -0.00305
K1 0.00160 0.00265 -0.00094
K2 -0.00180 -0.00339 -0.00060
K3 0.00380 -0.00583 -0.00223
K4 0.00234 -0.00351 -0.00030
Rb1 -0.00133 -0.00008 -0.00103
Rb2 -0.00183 0.00190 0.00098
Rb3 0.00225 0.00087 -0.00059
Rb4 0.00145 0.00075 0.00001
Ta1 -0.00643 0.01210 -0.00393
Ta2 0.00695 -0.00027 -0.01206
Ta3 -0.00983 -0.00739 -0.00866
Ta4 0.00178 -0.00957 -0.00796
Ta5 -0.00183 0.00632 -0.00506
Ta6 0.00865 -0.00322 -0.01716
Ta7 0.01873 0.02423 0.01795
Ta8 0.00213 -0.00080 0.00576
Ta9 0.06992 -0.22646 0.14152
Ta10 -0.01139 0.01346 0.00835
Ta11 0.00210 0.00311 -0.00721
Ta12 -0.00126 0.00763 0.00121
Au1 -0.00019 -0.00534 0.00069
Au2 0.00002 -0.00262 0.00292
Au3 -0.01508 -0.07818 0.02571
Au4 -0.00157 -0.00304 0.00089

O26 moved by 0.00000 -0.00356 0.01457
O1 -0.00222 0.00108 0.00551
O2 0.00295 -0.00821 0.00798
O3 0.00309 -0.00013 -0.00352
O4 0.00055 0.00009 0.00169
O5 -0.00160 -0.00398 0.00043
O6 0.00417 -0.00290 -0.00181
O7 0.00124 -0.00054 0.00196
O8 0.00374 0.00740 -0.01372
O9 -0.00314 -0.00134 0.00602
O10 -0.00035 0.00089 0.00376
O11 -0.00366 0.00702 -0.00051
O12 -0.00059 -0.00198 -0.00196
O13 0.03268 -0.02531 0.01242
O14 0.00350 -0.00730 0.00281
O15 -0.00149 0.00056 0.00364
O16 0.00439 0.00416 0.00249
O17 0.00234 -0.00200 0.00733
O18 -0.00095 -0.00400 -0.00107
O19 0.01816 0.00905 0.00757
O20 -0.00108 -0.00066 0.00407
O21 0.00112 -0.00160 -0.00462
O22 -0.00170 -0.00247 0.00008
O23 -0.00224 0.00725 -0.00639
O24 0.00051 0.00048 0.00550
O25 -0.00899 -0.01409 -0.00366
O26 -0.02711 0.29833 -0.25637
O27 -0.01960 -0.01250 0.04112
O28 -0.02077 -0.02519 -0.01844
O29 0.00315 0.00133 -0.00360
O30 0.00082 -0.00051 0.00575
O31 -0.00423 -0.00345 -0.00246
O32 -0.00559 0.00185 0.00315
O33 -0.00137 -0.00031 0.00142
O34 -0.00144 -0.00458 -0.00316
O35 0.00044 -0.00120 -0.00211
O36 0.00220 0.00353 -0.00489
K1 0.00167 0.00282 -0.00149
K2 -0.00222 -0.00347 -0.00130
K3 -0.00573 0.00194 0.01016
K4 0.00687 -0.00085 0.00564
Rb1 -0.00129 -0.00045 -0.00188
Rb2 -0.00128 0.00037 -0.00084
Rb3 0.00241 0.00067 -0.00018
Rb4 0.00142 0.00074 -0.00053
Ta1 -0.00638 0.00981 -0.00583
Ta2 0.00507 0.00070 -0.01173
Ta3 -0.01058 -0.00438 -0.00758
Ta4 0.00120 -0.00897 -0.01069
Ta5 -0.00017 0.00601 -0.00747
Ta6 0.01136 -0.00009 -0.02310
Ta7 0.01442 0.01779 0.01746
Ta8 0.00189 -0.00142 0.00807
Ta9 0.04399 -0.17422 0.16061
Ta10 -0.00600 0.00352 0.01643
Ta11 0.00142 0.00331 -0.00959
Ta12 0.00049 0.00564 0.00365
Au1 -0.00227 -0.00100 0.00106
Au2 -0.00064 -0.00396 0.00370
Au3 -0.03128 -0.07101 0.05804
Au4 -0.00127 -0.00230 0.00096

O26 moved by 0.00000 0.00356 -0.01457
O1 0.00082 -0.00063 -0.00599
O2 0.00208 -0.00740 0.00514
O3 -0.00505 0.00022 0.00641
O4 -0.00293 -0.00042 -0.00300
O5 0.00388 0.00104 -0.00166
O6 -0.00193 0.00188 -0.00241
O7 -0.00132 -0.00005 -0.00327
O8 -0.00379 -0.00551 0.01262
O9 -0.00046 -0.00097 -0.00402
O10 -0.00186 -0.00244 -0.00433
O11 -0.00393 0.00796 -0.00380
O12 0.00365 0.00174 0.00096
O13 -0.03507 0.02501 -0.01099
O14 0.00409 -0.00767 0.00151
O15 0.00511 0.00175 -0.00563
O16 -0.00215 -0.00258 -0.00191
O17 -0.00223 0.00256 -0.00595
O18 0.00090 0.00232 0.00205
O19 -0.02021 -0.00610 -0.00624
O20 -0.00112 0.00167 0.00014
O21 0.00086 0.00154 0.00172
O22 0.00403 0.00277 0.00122
O23 -0.00279 0.00836 -0.00674
O24 0.00087 -0.00092 -0.00494
O25 0.01200 0.01009 0.00804
O26 0.02151 -0.29050 0.25296
O27 0.02120 0.00931 -0.03887
O28 0.02052 0.02628 0.01835
O29 0.00024 0.00534 0.00174
O30 0.00286 0.00203 -0.00678
O31 0.00086 -0.00320 0.00431
O32 0.00186 -0.00331 -0.00210
O33 -0.00064 0.00317 -0.00275
O34 0.00158 0.00374 0.00297
O35 -0.00228 0.00155 -0.00029
O36 -0.00481 0.00115 0.00039
K1 0.00177 0.00259 0.00141
K2 -0.00121 -0.00194 0.00138
K3 0.00238 0.00016 -0.00769
K4 -0.00417 -0.00115 -0.00827
Rb1 -0.00116 -0.00071 0.00006
Rb2 -0.00199 0.00268 0.00041
Rb3 0.00087 -0.00370 0.00061
Rb4 0.00103 0.00044 0.00235
Ta1 0.00184 0.00004 -0.00161
Ta2 -0.00794 -0.00011 0.00910
Ta3 0.01328 0.00371 0.01021
Ta4 0.00187 -0.00632 0.01376
Ta5 -0.00291 0.00925 0.00435
Ta6 -0.01820 -0.00459 0.02229
Ta7 -0.02102 -0.01631 -0.01583
Ta8 0.00270 -0.00846 -0.00056
Ta9 -0.03714 0.16108 -0.15494
Ta10 0.01237 -0.00517 -0.01798
Ta11 0.00560 0.00136 0.01013
Ta12 -0.00206 -0.00552 -0.00290
Au1 0.00183 0.00180 -0.00094
Au2 0.00089 0.00317 -0.00382
Au3 0.03514 0.07663 -0.05932
Au4 -0.00012 0.00128 -0.00103

O27 moved by 0.01500 -0.00006 0.00003
O1 0.01973 -0.00790 -0.03433
O2 0.00245 -0.00682 0.00406
O3 0.00412 -0.00135 -0.00442
O4 -0.00683 -0.00706 -0.00638
O5 0.00186 0.00094 -0.00316
O6 0.00999 -0.00528 0.00019
O7 -0.00029 -0.00374 -0.00481
O8 0.02950 -0.00866 -0.01672
O9 -0.00520 -0.00361 0.00997
O10 -0.00418 -0.00340 -0.00357
O11 -0.00611 0.00928 -0.00388
O12 0.00157 -0.00122 -0.00358
O13 0.01749 -0.01332 0.00211
O14 0.00707 -0.01181 0.00353
O15 0.00873 0.00213 -0.00853
O16 0.01150 0.00696 0.00724
O17 -0.01737 0.01112 -0.01113
O18 0.00137 0.00006 -0.00078
O19 0.04195 0.01250 0.00608
O20 -0.00026 0.00032 -0.00017
O21 -0.00448 0.00191 0.00860
O22 0.03814 0.03569 0.00539
O23 -0.00216 0.01085 -0.00546
O24 -0.00704 -0.00425 -0.00911
O25 0.00255 -0.00093 -0.00162
O26 -0.01152 0.02107 -0.01446
O27 -0.20975 0.00322 0.18796
O28 -0.01839 -0.01739 -0.00886
O29 0.00880 0.00091 0.00623
O30 -0.00047 0.00221 -0.00492
O31 -0.00419 -0.00294 -0.00206
O32 0.02325 -0.02188 -0.01482
O33 0.00403 0.00081 -0.01052
O34 -0.00118 -0.00444 -0.00215
O35 -0.00021 0.00075 -0.00145
O36 0.00494 0.00038 0.00093
K1 -0.00008 0.00185 0.00138
K2 -0.00150 -0.00428 -0.00287
K3 0.00295 0.00234 -0.00365
K4 0.00300 -0.00135 0.00080
Rb1 -0.00058 0.00100 -0.00073
Rb2 -0.00161 0.00243 0.00272
Rb3 0.00337 -0.00129 -0.00306
Rb4 0.00072 -0.00141 0.00248
Ta1 -0.00021 0.00750 0.00574
Ta2 -0.00389 0.00124 0.01002
Ta3 -0.02087 0.00826 -0.02181
Ta4 0.01912 -0.00485 0.00761
Ta5 -0.02345 0.01314 0.00470
Ta6 0.03247 0.00109 -0.02085
Ta7 0.00834 0.00700 0.00179
Ta8 -0.01888 -0.02429 -0.01393
Ta9 0.07057 -0.01667 -0.07172
Ta10 -0.00980 0.01340 -0.00061
Ta11 0.01187 0.01164 0.02351
Ta12 -0.00541 0.00287 0.00795
Au1 -0.00234 -0.00421 0.00214
Au2 -0.00149 -0.00669 0.00202
Au3 -0.00113 -0.00341 0.00185
Au4 -0.00056 -0.00039 -0.00085

O27 moved by -0.01500 0.00006 -0.00003
O1 -0.02136 0.00837 0.03392
O2 0.00258 -0.00881 0.00907
O3 -0.00609 0.00144 0.00729
O4 0.00446 0.00672 0.00506
O5 0.00040 -0.00384 0.00192
O6 -0.00784 0.00429 -0.00440
O7 0.00022 0.00315 0.00353
O8 -0.02927 0.01041 0.01572
O9 0.00155 0.00129 -0.00792
O10 0.00195 0.00183 0.00298
O11 -0.00150 0.00571 -0.00044
O12 0.00144 0.00101 0.00258
O13 -0.02037 0.01341 -0.00116
O14 0.00051 -0.00314 0.00078
O15 -0.00515 0.00017 0.00658
O16 -0.00928 -0.00541 -0.00665
O17 0.01762 -0.01052 0.01218
O18 -0.00145 -0.00172 0.00175
O19 -0.04349 -0.00920 -0.00492
O20 -0.00195 0.00069 0.00438
O21 0.00652 -0.00197 -0.01158
O22 -0.03634 -0.03597 -0.00404
O23 -0.00286 0.00471 -0.00765
O24 0.00851 0.00383 0.00957
O25 0.00010 -0.00373 0.00608
O26 0.01315 -0.02125 0.01696
O27 0.21026 -0.00423 -0.18478
O28 0.01810 0.01829 0.00927
O29 -0.00546 0.00577 -0.00811
O30 0.00417 -0.00073 0.00386
O31 0.00081 -0.00375 0.00391
O32 -0.02718 0.02072 0.01612
O33 -0.00602 0.00205 0.00915
O34 0.00131 0.00362 0.00197
O35 -0.00165 -0.00036 -0.00099
O36 -0.00759 0.00427 -0.00542
K1 0.00352 0.00355 -0.00146
K2 -0.00190 -0.00110 0.00297
K3 -0.00615 -0.00030 0.00593
K4 0.00013 -0.00054 -0.00312
Rb1 -0.00186 -0.00216 -0.00109
Rb2 -0.00166 0.00062 -0.00314
Rb3 -0.00010 -0.00184 0.00348
Rb4 0.00172 0.00258 -0.00067
Ta1 -0.00438 0.00240 -0.01321
Ta2 0.00111 -0.00068 -0.01269
Ta3 0.02375 -0.00882 0.02440
Ta4 -0.01596 -0.01040 -0.00443
Ta5 0.02041 0.00213 -0.00791
Ta6 -0.04154 -0.00636 0.02481
Ta7 -0.01486 -0.00547 -0.00006
Ta8 0.02361 0.01459 0.02154
Ta9 -0.06542 0.01485 0.06422
Ta10 0.01626 -0.01506 -0.00103
Ta11 -0.00487 -0.00692 -0.02291
Ta12 0.00385 -0.00281 -0.00713
Au1 0.00197 0.00496 -0.00204
Au2 0.00188 0.00587 -0.00208
Au3 0.00247 0.00444 -0.00176
Au4 -0.00080 -0.00063 0.00079

O27 moved by -0.00715 0.01319 -0.00001
O1 -0.00749 0.00463 0.01078
O2 0.00272 -0.00830 0.00803
O3 -0.00444 0.00074 0.00532
O4 0.00186 0.00358 0.00265
O5 0.00069 -0.00234 0.00056
O6 -0.00158 0.00091 -0.00344
O7 0.00053 0.00087 0.00273
O8 -0.01764 0.00952 0.01044
O9 -0.00136 -0.00145 -0.00272
O10 -0.00025 -0.00051 0.00048
O11 -0.00313 0.00672 -0.00150
O12 0.00107 0.00188 0.00188
O13 -0.02029 0.00906 0.00168
O14 0.00151 -0.00369 0.00106
O15 -0.00283 -0.00035 0.00483
O16 -0.00552 -0.00430 -0.00357
O17 0.00791 -0.00234 -0.00927
O18 -0.00111 0.00051 0.00104
O19 -0.01078 -0.00800 -0.00395
O20 -0.00167 0.00102 0.00366
O21 0.00516 -0.00015 -0.00677
O22 -0.00596 -0.01407 -0.00573
O23 -0.00224 0.00865 -0.00775
O24 0.00272 -0.00102 0.01206
O25 0.00135 -0.00174 0.00484
O26 0.01569 -0.01557 -0.00244
O27 0.10323 -0.07174 -0.08488
O28 0.01053 0.01688 0.01876
O29 -0.00136 0.00686 -0.00489
O30 0.00351 -0.00205 0.00066
O31 0.00067 -0.00367 0.00343
O32 -0.02853 0.01145 0.01942
O33 -0.00392 0.00149 0.00448
O34 0.00087 0.00303 0.00133
O35 -0.00255 0.00069 -0.00252
O36 -0.00497 0.00214 -0.00383
K1 0.00240 0.00312 -0.00065
K2 -0.00399 -0.00291 -0.00044
K3 -0.00283 -0.00084 0.00496
K4 0.00095 -0.00022 -0.00155
Rb1 -0.00141 -0.00248 -0.00166
Rb2 -0.00149 0.00100 -0.00203
Rb3 0.00107 -0.00622 0.00231
Rb4 0.00123 0.00085 0.00044
Ta1 -0.00366 0.00270 -0.00967
Ta2 0.00027 -0.00055 -0.00782
Ta3 0.01400 0.00363 0.01247
Ta4 -0.00332 -0.00398 0.00330
Ta5 0.01358 0.00629 -0.01002
Ta6 -0.00510 0.02513 -0.01172
Ta7 -0.01434 -0.00879 -0.00323
Ta8 0.00762 -0.00042 0.01181
Ta9 -0.05743 0.04240 0.05662
Ta10 0.01314 -0.01017 -0.00226
Ta11 0.00205 0.00126 -0.01307
Ta12 0.00263 -0.00414 -0.00258
Au1 0.00140 0.00313 -0.00127
Au2 0.00031 0.00120 -0.00041
Au3 0.00115 0.00064 -0.00070
Au4 -0.00064 0.00005 0.00031

O27 moved by 0.00715 -0.01319 0.00001
O1 0.00628 -0.00424 -0.01167
O2 0.00231 -0.00732 0.00509
O3 0.00249 -0.00064 -0.00247
O4 -0.00427 -0.00397 -0.00401
O5 0.00156 -0.00057 -0.00183
O6 0.00381 -0.00191 -0.00076
O7 -0.00059 -0.00150 -0.00402
O8 0.01763 -0.00786 -0.01135
O9 -0.00227 -0.00087 0.00475
O10 -0.00200 -0.00106 -0.00108
O11 -0.00447 0.00828 -0.00283
O12 0.00195 -0.00212 -0.00291
O13 0.01770 -0.00900 -0.00081
O14 0.00608 -0.01130 0.00328
O15 0.00645 0.00263 -0.00680
O16 0.00774 0.00585 0.00416
O17 -0.00789 0.00295 0.01065
O18 0.00103 -0.00221 -0.00007
O19 0.00839 0.01097 0.00522
O20 -0.00053 -0.00001 0.00055
O21 -0.00322 0.00010 0.00394
O22 0.00855 0.01458 0.00706
O23 -0.00278 0.00700 -0.00537
O24 -0.00136 0.00052 -0.01161
O25 0.00130 -0.00292 -0.00040
O26 -0.01396 0.01530 0.00490
O27 -0.10290 0.06780 0.08945
O28 -0.01081 -0.01617 -0.01880
O29 0.00479 -0.00012 0.00306
O30 0.00016 0.00356 -0.00174
O31 -0.00408 -0.00302 -0.00161
O32 0.02441 -0.01285 -0.01796
O33 0.00196 0.00136 -0.00593
O34 -0.00073 -0.00385 -0.00153
O35 0.00065 -0.00029 0.00004
O36 0.00235 0.00254 -0.00063
K1 0.00102 0.00228 0.00058
K2 0.00055 -0.00247 0.00052
K3 -0.00050 0.00317 -0.00280
K4 0.00219 -0.00167 -0.00074
Rb1 -0.00104 0.00130 -0.00018
Rb2 -0.00178 0.00205 0.00162
Rb3 0.00223 0.00318 -0.00191
Rb4 0.00122 0.00031 0.00138
Ta1 -0.00089 0.00723 0.00225
Ta2 -0.00306 0.00114 0.00520
Ta3 -0.01124 -0.00429 -0.00990
Ta4 0.00649 -0.01130 -0.00013
Ta5 -0.01668 0.00909 0.00678
Ta6 -0.00149 -0.02975 0.01059
Ta7 0.00800 0.01046 0.00496
Ta8 -0.00316 -0.00963 -0.00445
Ta9 0.06056 -0.04195 -0.05984
Ta10 -0.00676 0.00845 0.00069
Ta11 0.00504 0.00356 0.01384
Ta12 -0.00418 0.00420 0.00347
Au1 -0.00178 -0.00236 0.00137
Au2 0.00005 -0.00194 0.00032
Au3 0.00020 0.00036 0.00079
Au4 -0.00072 -0.00106 -0.00038

O27 moved by 0.00000 -0.00356 0.01457
O1 -0.02417 0.01047 0.04640
O2 0.00272 -0.00933 0.01045
O3 -0.00668 0.00272 0.00799
O4 0.00719 0.01092 0.00852
O5 0.00040 -0.00507 0.00356
O6 -0.00472 0.00176 -0.00601
O7 -0.00174 0.00528 0.00273
O8 -0.03738 0.01615 0.02432
O9 0.00965 -0.00015 -0.00758
O10 0.00601 0.00604 0.00804
O11 0.00063 0.00256 0.00141
O12 0.00159 0.00276 0.00525
O13 -0.01229 0.00866 -0.01206
O14 0.00072 -0.00355 0.00054
O15 -0.00573 0.00076 0.00748
O16 -0.00719 -0.00392 -0.00661
O17 0.01603 -0.02417 0.03740
O18 -0.00252 0.00022 0.00128
O19 -0.02661 -0.00144 -0.01624
O20 -0.00192 0.00074 0.00630
O21 0.00948 -0.00128 -0.01558
O22 -0.03344 -0.03389 -0.01822
O23 -0.00324 0.00615 -0.00927
O24 0.00432 0.00783 0.02854
O25 0.00025 -0.00439 0.00848
O26 -0.00065 -0.03049 0.03604
O27 0.18156 0.02041 -0.30089
O28 0.01892 0.03789 0.02454
O29 -0.00625 0.00412 -0.00970
O30 0.00246 0.00031 0.00939
O31 0.00344 -0.00392 0.00692
O32 -0.02113 0.01886 0.00246
O33 -0.01047 0.00208 0.01597
O34 0.00079 0.00384 0.00205
O35 -0.00011 -0.00190 0.00081
O36 -0.00511 0.00392 -0.00817
K1 0.00352 0.00385 -0.00228
K2 -0.00435 -0.00409 0.00179
K3 -0.00515 0.00277 0.00897
K4 -0.00080 0.00008 -0.00622
Rb1 -0.00195 -0.00218 -0.00069
Rb2 -0.00141 0.00052 -0.00487
Rb3 0.00066 0.00061 0.00600
Rb4 0.00245 0.00359 -0.00125
Ta1 -0.00739 0.00030 -0.01913
Ta2 -0.00107 -0.00298 -0.01979
Ta3 0.01017 -0.00529 0.03038
Ta4 -0.02706 -0.01104 -0.02209
Ta5 0.01929 -0.00007 -0.00416
Ta6 -0.03127 -0.01589 0.06542
Ta7 -0.02376 -0.01586 -0.00436
Ta8 0.02083 0.01451 0.02734
Ta9 -0.03713 -0.00302 0.09551
Ta10 0.01706 -0.01816 0.00573
Ta11 0.00093 -0.01325 -0.03646
Ta12 0.00552 -0.00252 -0.01194
Au1 0.00271 0.00685 -0.00234
Au2 0.00159 0.00225 -0.00081
Au3 0.00241 0.00921 -0.00227
Au4 -0.00060 -0.00111 0.00098

O27 moved by 0.00000 0.00356 -0.01457
O1 0.02240 -0.00996 -0.04614
O2 0.00231 -0.00630 0.00268
O3 0.00467 -0.00266 -0.00502
O4 -0.00951 -0.01117 -0.00978
O5 0.00188 0.00216 -0.00479
O6 0.00688 -0.00274 0.00178
O7 0.00162 -0.00581 -0.00407
O8 0.03786 -0.01452 -0.02573
O9 -0.01321 -0.00212 0.00943
O10 -0.00818 -0.00755 -0.00858
O11 -0.00817 0.01239 -0.00572
O12 0.00144 -0.00298 -0.00623
O13 0.00903 -0.00836 0.01329
O14 0.00685 -0.01139 0.00375
O15 0.00933 0.00156 -0.00947
O16 0.00935 0.00544 0.00714
O17 -0.01562 0.02409 -0.03539
O18 0.00243 -0.00194 -0.00027
O19 0.02403 0.00431 0.01772
O20 -0.00028 0.00028 -0.00208
O21 -0.00750 0.00122 0.01270
O22 0.03566 0.03394 0.01902
O23 -0.00179 0.00944 -0.00386
O24 -0.00285 -0.00811 -0.02770
O25 0.00240 -0.00023 -0.00400
O26 0.00266 0.03074 -0.03432
O27 -0.18024 -0.01986 0.30231
O28 -0.01926 -0.03734 -0.02431
O29 0.00961 0.00254 0.00785
O30 0.00123 0.00121 -0.01037
O31 -0.00681 -0.00277 -0.00504
O32 0.01741 -0.02014 -0.00161
O33 0.00840 0.00079 -0.01722
O34 -0.00063 -0.00465 -0.00219
O35 -0.00174 0.00225 -0.00320
O36 0.00244 0.00075 0.00370
K1 -0.00007 0.00155 0.00220
K2 0.00096 -0.00127 -0.00163
K3 0.00193 -0.00062 -0.00676
K4 0.00396 -0.00197 0.00388
Rb1 -0.00051 0.00102 -0.00110
Rb2 -0.00186 0.00254 0.00444
Rb3 0.00260 -0.00376 -0.00553
Rb4 0.00000 -0.00240 0.00307
Ta1 0.00279 0.00956 0.01160
Ta2 -0.00176 0.00352 0.01709
Ta3 -0.00716 0.00467 -0.02756
Ta4 0.02980 -0.00435 0.02508
Ta5 -0.02226 0.01528 0.00114
Ta6 0.01740 0.01045 -0.05847
Ta7 0.01732 0.01746 0.00599
Ta8 -0.01617 -0.02434 -0.01982
Ta9 0.04662 0.00047 -0.10416
Ta10 -0.01061 0.01658 -0.00763
Ta11 0.00609 0.01780 0.03687
Ta12 -0.00706 0.00259 0.01261
Au1 -0.00309 -0.00613 0.00242
Au2 -0.00122 -0.00293 0.00070
Au3 -0.00105 -0.00832 0.00233
Au4 -0.00078 0.00010 -0.00106

O28 moved by 0.01500 -0.00006 0.00003
O1 -0.00167 0.00041 0.00245
O2 0.00498 -0.01131 0.00975
O3 0.00941 -0.00075 -0.00707
O4 0.00452 0.00575 0.00221
O5 0.00052 0.00319 -0.00141
O6 0.00794 -0.00615 -0.00274
O7 0.00099 -0.00068 0.00063
O8 0.03344 0.00535 -0.01185
O9 -0.00316 -0.00153 0.00566
O10 0.00112 0.00349 0.00302
O11 -0.00382 0.00769 -0.00200
O12 -0.00841 0.00690 0.00643
O13 0.02524 -0.00303 0.01628
O14 0.00348 -0.00702 0.00274
O15 -0.00154 0.00137 0.00393
O16 0.00589 0.00449 0.00392
O17 0.00007 -0.00084 0.00282
O18 -0.01328 0.01585 -0.00458
O19 0.02444 0.01161 0.01490
O20 -0.00236 0.00290 0.00570
O21 0.03998 0.01331 -0.03546
O22 -0.00303 -0.00718 -0.00411
O23 -0.00203 0.00944 -0.00877
O24 0.00023 0.00039 0.00299
O25 0.02066 0.02079 0.02256
O26 -0.00959 0.02183 -0.01469
O27 -0.01732 0.00072 0.02074
O28 -0.22081 -0.15823 -0.08556
O29 0.01104 0.00125 0.00269
O30 0.00099 0.00138 0.00049
O31 0.02777 -0.00775 0.03169
O32 -0.00347 -0.00010 0.00227
O33 -0.00223 0.00167 0.00009
O34 0.00042 -0.00931 -0.00390
O35 -0.00217 0.00231 -0.00225
O36 0.00512 0.00068 -0.00186
K1 0.00139 0.00302 -0.00041
K2 -0.00180 -0.00393 -0.00145
K3 -0.00072 -0.00026 0.00097
K4 0.00378 0.00305 -0.00121
Rb1 -0.00178 -0.00056 -0.00146
Rb2 -0.00157 0.00294 0.00300
Rb3 0.00493 0.00033 0.00074
Rb4 0.00197 0.00117 -0.00009
Ta1 -0.02293 0.00027 -0.01385
Ta2 0.00458 -0.00945 -0.01158
Ta3 -0.01180 0.00078 -0.01066
Ta4 0.00154 -0.00908 -0.00419
Ta5 -0.00128 0.00610 -0.00691
Ta6 0.00838 0.00317 -0.01083
Ta7 0.07932 0.05568 0.02515
Ta8 -0.02013 0.00172 0.02682
Ta9 0.03754 0.02319 0.01310
Ta10 -0.02024 0.01642 0.00374
Ta11 0.00131 -0.00069 -0.00433
Ta12 0.01201 -0.00232 0.00085
Au1 -0.00220 -0.00523 0.00420
Au2 -0.00262 -0.00689 0.00362
Au3 -0.00222 -0.00746 0.00667
Au4 -0.00079 -0.00087 0.00038

O28 moved by -0.01500 0.00006 -0.00003
O1 0.00029 0.00003 -0.00297
O2 0.00004 -0.00430 0.00335
O3 -0.01138 0.00081 0.00996
O4 -0.00692 -0.00614 -0.00355
O5 0.00175 -0.00605 0.00015
O6 -0.00577 0.00518 -0.00146
O7 -0.00108 0.00010 -0.00194
O8 -0.03282 -0.00339 0.01061
O9 -0.00048 -0.00078 -0.00366
O10 -0.00334 -0.00504 -0.00360
O11 -0.00378 0.00729 -0.00232
O12 0.01156 -0.00697 -0.00736
O13 -0.02792 0.00327 -0.01492
O14 0.00411 -0.00794 0.00157
O15 0.00516 0.00095 -0.00592
O16 -0.00364 -0.00289 -0.00332
O17 0.00002 0.00142 -0.00151
O18 0.01338 -0.01749 0.00565
O19 -0.02662 -0.00868 -0.01368
O20 0.00019 -0.00193 -0.00150
O21 -0.03862 -0.01369 0.03311
O22 0.00547 0.00759 0.00546
O23 -0.00298 0.00616 -0.00432
O24 0.00114 -0.00084 -0.00247
O25 -0.01825 -0.02557 -0.01823
O26 0.01127 -0.02218 0.01693
O27 0.01912 -0.00377 -0.01945
O28 0.22306 0.16227 0.08712
O29 -0.00770 0.00545 -0.00455
O30 0.00270 0.00012 -0.00154
O31 -0.03147 0.00115 -0.03032
O32 -0.00022 -0.00140 -0.00122
O33 0.00024 0.00120 -0.00146
O34 -0.00028 0.00840 0.00368
O35 0.00030 -0.00192 -0.00020
O36 -0.00777 0.00400 -0.00260
K1 0.00205 0.00238 0.00033
K2 -0.00163 -0.00146 0.00153
K3 -0.00242 0.00217 0.00134
K4 -0.00070 -0.00488 -0.00115
Rb1 -0.00066 -0.00060 -0.00036
Rb2 -0.00166 0.00011 -0.00346
Rb3 -0.00166 -0.00343 -0.00025
Rb4 0.00047 -0.00001 0.00191
Ta1 0.01841 0.00973 0.00646
Ta2 -0.00742 0.00999 0.00891
Ta3 0.01460 -0.00147 0.01331
Ta4 0.00157 -0.00619 0.00730
Ta5 -0.00181 0.00915 0.00379
Ta6 -0.01547 -0.00787 0.01027
Ta7 -0.09016 -0.06079 -0.02684
Ta8 0.02484 -0.01172 -0.01961
Ta9 -0.03385 -0.01963 -0.01166
Ta10 0.02672 -0.01798 -0.00542
Ta11 0.00573 0.00540 0.00495
Ta12 -0.01353 0.00230 -0.00005
Au1 0.00184 0.00591 -0.00406
Au2 0.00299 0.00614 -0.00371
Au3 0.00357 0.00848 -0.00660
Au4 -0.00058 -0.00016 -0.00046

O28 moved by -0.00715 0.01319 -0.00001
O1 -0.00208 0.00076 0.00232
O2 0.00300 -0.00853 0.00732
O3 -0.00039 -0.00072 0.00128
O4 -0.00001 0.00080 0.00041
O5 0.00240 0.00223 0.00078
O6 0.00329 -0.00331 -0.00265
O7 -0.00022 0.00011 0.00020
O8 0.00543 -0.00721 -0.00282
O9 -0.00174 -0.00198 0.00257
O10 0.00147 0.00240 0.00180
O11 -0.00343 0.00688 -0.00178
O12 0.00147 0.01125 0.01124
O13 -0.00605 -0.00888 -0.00484
O14 0.00333 -0.00588 0.00156
O15 0.00014 0.00123 0.00227
O16 0.00243 0.00069 0.00206
O17 0.00117 -0.00172 0.00246
O18 -0.00110 0.02048 -0.00155
O19 0.01866 0.01161 0.01341
O20 -0.00031 -0.00014 0.00306
O21 0.01372 -0.00387 -0.01676
O22 -0.00248 -0.00499 -0.00169
O23 -0.00216 0.00856 -0.00738
O24 0.00036 0.00023 0.00330
O25 0.00944 0.00943 0.01065
O26 0.00555 0.02565 -0.00573
O27 -0.00602 0.00553 0.02720
O28 -0.03592 -0.13900 -0.04453
O29 0.00277 0.00328 -0.00141
O30 0.00178 0.00150 -0.00051
O31 -0.00403 -0.01590 0.00067
O32 -0.00427 0.00060 0.00228
O33 -0.00395 0.00284 0.00314
O34 -0.00780 0.00233 0.00048
O35 -0.00300 0.00442 -0.00321
O36 -0.00102 0.00054 -0.00296
K1 0.00177 0.00265 -0.00039
K2 -0.00214 -0.00349 -0.00103
K3 -0.00008 -0.00167 0.00099
K4 0.00490 -0.00375 0.00341
Rb1 -0.00118 -0.00078 -0.00111
Rb2 -0.00098 0.00301 -0.00123
Rb3 0.00159 -0.00079 0.00369
Rb4 0.00127 0.00098 0.00085
Ta1 -0.00554 0.00617 -0.00622
Ta2 -0.00467 -0.00464 -0.00860
Ta3 -0.00297 0.00905 -0.00219
Ta4 -0.00057 -0.00774 -0.00159
Ta5 0.00053 0.00563 -0.00501
Ta6 0.00778 0.00221 -0.01382
Ta7 0.00148 0.04464 0.00875
Ta8 -0.00280 -0.00072 0.01280
Ta9 -0.00416 0.04565 0.00408
Ta10 0.00760 0.00800 0.00085
Ta11 0.00513 0.00025 -0.00409
Ta12 0.00790 -0.01327 -0.00480
Au1 -0.00125 -0.00058 0.00090
Au2 -0.00217 -0.00601 0.00502
Au3 -0.00077 -0.00515 0.00576
Au4 -0.00109 -0.00084 0.00036

O28 moved by 0.00715 -0.01319 0.00001
O1 0.00069 -0.00031 -0.00283
O2 0.00204 -0.00711 0.00582
O3 -0.00156 0.00080 0.00161
O4 -0.00233 -0.00111 -0.00171
O5 -0.00016 -0.00514 -0.00205
O6 -0.00109 0.00230 -0.00157
O7 0.00013 -0.00070 -0.00151
O8 -0.00544 0.00887 0.00184
O9 -0.00186 -0.00034 -0.00058
O10 -0.00369 -0.00394 -0.00236
O11 -0.00415 0.00810 -0.00255
O12 0.00146 -0.01151 -0.01234
O13 0.00306 0.00915 0.00590
O14 0.00426 -0.00911 0.00277
O15 0.00346 0.00108 -0.00424
O16 -0.00022 0.00086 -0.00149
O17 -0.00108 0.00230 -0.00112
O18 0.00090 -0.02246 0.00252
O19 -0.02099 -0.00862 -0.01216
O20 -0.00190 0.00115 0.00118
O21 -0.01158 0.00390 0.01380
O22 0.00482 0.00528 0.00297
O23 -0.00287 0.00707 -0.00575
O24 0.00102 -0.00067 -0.00276
O25 -0.00668 -0.01396 -0.00606
O26 -0.00347 -0.02550 0.00806
O27 0.00799 -0.00837 -0.02550
O28 0.03490 0.13933 0.04426
O29 0.00065 0.00343 -0.00042
O30 0.00191 0.00001 -0.00055
O31 0.00073 0.00921 0.00119
O32 0.00056 -0.00209 -0.00121
O33 0.00196 0.00003 -0.00453
O34 0.00808 -0.00325 -0.00069
O35 0.00112 -0.00402 0.00077
O36 -0.00163 0.00411 -0.00150
K1 0.00166 0.00275 0.00031
K2 -0.00130 -0.00191 0.00111
K3 -0.00305 0.00354 0.00131
K4 -0.00175 0.00187 -0.00568
Rb1 -0.00127 -0.00038 -0.00071
Rb2 -0.00228 0.00004 0.00080
Rb3 0.00168 -0.00232 -0.00322
Rb4 0.00117 0.00019 0.00097
Ta1 0.00091 0.00376 -0.00128
Ta2 0.00195 0.00518 0.00588
Ta3 0.00577 -0.00964 0.00485
Ta4 0.00363 -0.00754 0.00469
Ta5 -0.00360 0.00965 0.00188
Ta6 -0.01471 -0.00685 0.01314
Ta7 -0.00840 -0.04275 -0.00720
Ta8 0.00732 -0.00916 -0.00525
Ta9 0.00668 -0.04580 -0.00456
Ta10 -0.00121 -0.00968 -0.00259
Ta11 0.00188 0.00441 0.00469
Ta12 -0.00944 0.01333 0.00568
Au1 0.00088 0.00133 -0.00082
Au2 0.00254 0.00529 -0.00515
Au3 0.00213 0.00608 -0.00558
Au4 -0.00027 -0.00017 -0.00044

O28 moved by 0.00000 -0.00356 0.01457
O1 -0.00152 0.00082 0.00296
O2 0.00348 -0.00944 0.00839
O3 0.00324 0.00061 -0.00305
O4 0.00192 0.00412 0.00116
O5 0.00137 0.00115 -0.00132
O6 0.00265 -0.00199 -0.00212
O7 0.00071 0.00021 0.00145
O8 -0.00553 -0.00108 -0.00611
O9 -0.00235 -0.00130 0.00373
O10 0.00121 0.00240 0.00202
O11 -0.00340 0.00644 -0.00074
O12 0.00059 0.01466 0.00790
O13 0.01784 0.00002 0.00575
O14 0.00392 -0.00895 0.00402
O15 -0.00035 0.00125 0.00269
O16 0.00329 0.00279 0.00185
O17 0.00115 0.00009 0.00418
O18 -0.00351 -0.00070 -0.00510
O19 0.00668 0.00405 0.00812
O20 -0.00128 0.00179 0.00395
O21 -0.00174 -0.00658 -0.01673
O22 -0.00133 -0.00216 -0.00047
O23 -0.00269 0.00777 -0.00666
O24 0.00060 0.00049 0.00387
O25 0.00438 0.00208 0.00811
O26 -0.00781 -0.00047 -0.01095
O27 -0.00357 0.01255 0.01942
O28 -0.04599 -0.03609 -0.09242
O29 0.00142 0.00356 -0.00261
O30 0.00120 0.00056 0.00127
O31 0.02139 0.00145 0.01506
O32 -0.00372 0.00047 0.00195
O33 -0.00205 0.00152 0.00042
O34 -0.00151 -0.00137 -0.00291
O35 -0.00129 0.00172 -0.00289
O36 0.00069 0.00280 -0.00425
K1 0.00168 0.00293 -0.00078
K2 -0.00195 -0.00319 -0.00096
K3 -0.00119 0.00019 0.00200
K4 -0.00016 0.00390 -0.00239
Rb1 -0.00140 -0.00055 -0.00181
Rb2 0.00107 0.00147 -0.00345
Rb3 0.00240 0.00085 -0.00143
Rb4 0.00159 0.00108 -0.00069
Ta1 -0.01195 -0.00028 -0.00890
Ta2 -0.00358 -0.00653 -0.00752
Ta3 -0.00521 -0.00221 -0.00290
Ta4 -0.00007 -0.00793 -0.00479
Ta5 -0.00112 0.00754 -0.00661
Ta6 0.00558 -0.00129 -0.01298
Ta7 0.00875 0.00617 0.04410
Ta8 0.00212 -0.00266 0.00755
Ta9 0.01319 0.00537 0.03747
Ta10 -0.00162 -0.00034 0.01181
Ta11 0.00285 0.00028 -0.00527
Ta12 0.00364 -0.00557 0.00601
Au1 -0.00060 0.00032 0.00005
Au2 -0.00119 -0.00225 0.00060
Au3 0.00002 -0.00131 0.00036
Au4 -0.00094 -0.00123 0.00059

O28 moved by 0.00000 0.00356 -0.01457
O1 0.00013 -0.00037 -0.00348
O2 0.00155 -0.00619 0.00475
O3 -0.00520 -0.00055 0.00594
O4 -0.00429 -0.00447 -0.00246
O5 0.00087 -0.00407 0.00008
O6 -0.00046 0.00100 -0.00210
O7 -0.00080 -0.00081 -0.00277
O8 0.00562 0.00277 0.00520
O9 -0.00124 -0.00100 -0.00175
O10 -0.00343 -0.00393 -0.00257
O11 -0.00419 0.00856 -0.00359
O12 0.00236 -0.01506 -0.00895
O13 -0.02059 0.00027 -0.00468
O14 0.00368 -0.00607 0.00033
O15 0.00393 0.00106 -0.00465
O16 -0.00109 -0.00124 -0.00130
O17 -0.00106 0.00051 -0.00283
O18 0.00338 -0.00096 0.00606
O19 -0.00920 -0.00123 -0.00701
O20 -0.00093 -0.00081 0.00028
O21 0.00369 0.00653 0.01374
O22 0.00368 0.00246 0.00175
O23 -0.00235 0.00786 -0.00647
O24 0.00078 -0.00093 -0.00332
O25 -0.00157 -0.00651 -0.00342
O26 0.00964 0.00014 0.01341
O27 0.00553 -0.01513 -0.01781
O28 0.04547 0.03661 0.09223
O29 0.00198 0.00313 0.00077
O30 0.00249 0.00095 -0.00232
O31 -0.02512 -0.00831 -0.01332
O32 0.00001 -0.00197 -0.00090
O33 0.00004 0.00135 -0.00178
O34 0.00164 0.00055 0.00273
O35 -0.00060 -0.00133 0.00046
O36 -0.00332 0.00188 -0.00022
K1 0.00176 0.00247 0.00071
K2 -0.00149 -0.00221 0.00104
K3 -0.00196 0.00170 0.00032
K4 0.00332 -0.00582 0.00006
Rb1 -0.00105 -0.00062 0.00000
Rb2 -0.00436 0.00159 0.00305
Rb3 0.00091 -0.00400 0.00200
Rb4 0.00086 0.00009 0.00251
Ta1 0.00735 0.01029 0.00141
Ta2 0.00089 0.00710 0.00476
Ta3 0.00803 0.00150 0.00561
Ta4 0.00311 -0.00738 0.00789
Ta5 -0.00194 0.00777 0.00349
Ta6 -0.01250 -0.00336 0.01230
Ta7 -0.01436 -0.00385 -0.04171
Ta8 0.00245 -0.00723 -0.00003
Ta9 -0.01183 -0.00592 -0.03890
Ta10 0.00801 -0.00127 -0.01350
Ta11 0.00417 0.00439 0.00585
Ta12 -0.00515 0.00564 -0.00525
Au1 0.00023 0.00042 0.00003
Au2 0.00157 0.00153 -0.00072
Au3 0.00134 0.00227 -0.00025
Au4 -0.00043 0.00021 -0.00066

O29 moved by 0.01500 -0.00006 0.00003
O1 -0.00054 0.00261 0.00387
O2 0.00189 -0.00960 0.00978
O3 -0.02660 0.00217 0.02371
O4 0.00003 0.00302 0.00271
O5 0.00332 -0.00222 0.00170
O6 -0.01790 0.01228 0.00320
O7 0.00029 0.00019 0.00147
O8 0.01814 -0.02871 0.00277
O9 -0.00295 -0.00115 0.00028
O10 0.00038 0.00031 0.00111
O11 -0.00322 0.00646 -0.00100
O12 0.00813 -0.00266 -0.00126
O13 0.01214 -0.02410 -0.00980
O14 0.00452 -0.00742 0.00207
O15 0.00087 0.00111 0.00080
O16 -0.00023 0.00102 -0.00029
O17 0.00414 -0.00020 0.00314
O18 0.00558 -0.00366 -0.00145
O19 -0.00333 -0.00135 -0.00279
O20 -0.00297 0.00094 0.00389
O21 0.04928 0.00874 -0.03152
O22 0.03493 0.04636 0.01505
O23 0.00790 -0.00675 0.01295
O24 0.00213 0.00159 0.00597
O25 0.00066 -0.00357 0.00028
O26 0.00183 -0.00344 0.00191
O27 0.00819 -0.00107 -0.00745
O28 0.00939 0.00677 0.00135
O29 -0.20854 0.01180 -0.13812
O30 0.00131 0.00125 0.00098
O31 -0.00611 -0.00109 -0.00318
O32 -0.00323 0.00315 0.00014
O33 -0.00351 0.00278 0.00494
O34 0.02962 0.01304 0.02694
O35 -0.00051 0.00413 -0.00284
O36 -0.01469 0.01183 -0.00880
K1 0.00216 0.00254 -0.00188
K2 -0.00238 -0.00043 -0.00082
K3 0.00245 0.00526 0.00285
K4 0.00169 -0.00158 -0.00172
Rb1 0.00101 -0.00016 -0.00148
Rb2 -0.00248 0.00197 -0.00284
Rb3 -0.00332 -0.00124 0.00192
Rb4 0.00031 0.00089 -0.00125
Ta1 0.01003 0.00402 -0.01508
Ta2 -0.00335 0.00083 -0.00436
Ta3 0.01693 -0.00144 0.01583
Ta4 -0.00123 -0.00763 -0.00197
Ta5 -0.00040 0.00592 -0.00426
Ta6 -0.01934 -0.01869 -0.00988
Ta7 -0.02633 -0.00133 0.02685
Ta8 0.07000 -0.00927 0.04961
Ta9 -0.01540 0.00818 0.00658
Ta10 0.06869 -0.01995 0.03802
Ta11 0.00478 -0.00059 -0.00948
Ta12 -0.01627 -0.01517 -0.00913
Au1 0.00220 0.00323 -0.00111
Au2 0.00019 0.00022 -0.00002
Au3 0.00145 0.00159 -0.00035
Au4 -0.00177 -0.00176 0.00151

O29 moved by -0.01500 0.00006 -0.00003
O1 -0.00084 -0.00214 -0.00435
O2 0.00312 -0.00603 0.00338
O3 0.02473 -0.00229 -0.02060
O4 -0.00239 -0.00333 -0.00400
O5 -0.00108 -0.00073 -0.00293
O6 0.01984 -0.01329 -0.00752
O7 -0.00037 -0.00078 -0.00278
O8 -0.01819 0.03022 -0.00373
O9 -0.00063 -0.00115 0.00168
O10 -0.00259 -0.00186 -0.00167
O11 -0.00437 0.00853 -0.00331
O12 -0.00509 0.00239 0.00021
O13 -0.01527 0.02456 0.01080
O14 0.00308 -0.00759 0.00226
O15 0.00274 0.00120 -0.00278
O16 0.00243 0.00051 0.00084
O17 -0.00401 0.00079 -0.00179
O18 -0.00563 0.00190 0.00243
O19 0.00110 0.00426 0.00401
O20 0.00074 0.00007 0.00034
O21 -0.04619 -0.00855 0.02802
O22 -0.03195 -0.04538 -0.01360
O23 -0.01276 0.02195 -0.02565
O24 -0.00074 -0.00202 -0.00539
O25 0.00194 -0.00112 0.00416
O26 0.00003 0.00310 0.00051
O27 -0.00614 -0.00177 0.00875
O28 -0.00942 -0.00584 -0.00115
O29 0.20733 -0.01146 0.13430
O30 0.00239 0.00026 -0.00202
O31 0.00264 -0.00557 0.00496
O32 -0.00048 -0.00461 0.00089
O33 0.00151 0.00007 -0.00630
O34 -0.02977 -0.01390 -0.02755
O35 -0.00133 -0.00381 0.00047
O36 0.01182 -0.00770 0.00425
K1 0.00129 0.00286 0.00179
K2 -0.00107 -0.00494 0.00090
K3 -0.00554 -0.00350 -0.00050
K4 0.00145 -0.00033 -0.00060
Rb1 -0.00344 -0.00101 -0.00032
Rb2 -0.00080 0.00108 0.00241
Rb3 0.00657 -0.00181 -0.00151
Rb4 0.00212 0.00027 0.00304
Ta1 -0.01446 0.00588 0.00749
Ta2 0.00057 -0.00023 0.00168
Ta3 -0.01421 0.00088 -0.01298
Ta4 0.00427 -0.00766 0.00505
Ta5 -0.00268 0.00937 0.00115
Ta6 0.01217 0.01380 0.00918
Ta7 0.01968 0.00293 -0.02477
Ta8 -0.06071 0.00249 -0.03708
Ta9 0.01680 -0.00833 -0.00730
Ta10 -0.06316 0.02193 -0.04260
Ta11 0.00223 0.00525 0.01002
Ta12 0.01469 0.01540 0.00992
Au1 -0.00253 -0.00247 0.00117
Au2 0.00018 -0.00095 -0.00007
Au3 -0.00007 -0.00057 0.00042
Au4 0.00047 0.00079 -0.00163

O29 moved by -0.00715 0.01319 -0.00001
O1 -0.00059 -0.00057 -0.00299
O2 0.00287 -0.00631 0.00349
O3 0.02239 -0.00349 -0.02459
O4 -0.00251 -0.00350 -0.00358
O5 -0.00034 -0.00067 -0.00205
O6 0.01095 -0.00784 0.00287
O7 -0.00013 -0.00018 -0.00236
O8 -0.01564 0.03402 -0.00432
O9 -0.00358 -0.00126 0.00423
O10 -0.00210 -0.00129 -0.00051
O11 -0.00403 0.00772 -0.00306
O12 -0.00270 0.00143 0.00008
O13 -0.01671 0.01742 0.00977
O14 0.00378 -0.00691 0.00182
O15 0.00265 0.00145 -0.00214
O16 0.00343 0.00293 0.00296
O17 -0.00245 0.00074 -0.00099
O18 -0.00313 0.00077 0.00175
O19 -0.00214 0.00453 0.00307
O20 0.00086 -0.00060 0.00082
O21 -0.02419 -0.00840 0.01512
O22 -0.01452 -0.02037 -0.00534
O23 -0.01466 0.00228 -0.01793
O24 -0.00016 -0.00087 -0.00335
O25 0.00094 -0.00329 0.00397
O26 -0.00233 0.00621 0.00026
O27 -0.00459 0.00073 0.00589
O28 -0.00643 -0.00369 -0.00057
O29 0.11355 -0.22907 0.11638
O30 0.00196 0.00060 -0.00114
O31 0.00238 -0.00516 0.00342
O32 0.00072 0.00021 -0.00195
O33 0.00057 0.00065 -0.00395
O34 -0.01816 -0.02173 -0.01230
O35 0.00183 0.00010 -0.00012
O36 0.01621 0.04594 0.00461
K1 0.00142 0.00284 0.00100
K2 -0.00073 -0.00457 0.00089
K3 -0.00053 0.01095 -0.00076
K4 0.00103 -0.00118 -0.00119
Rb1 -0.00276 -0.00064 0.00294
Rb2 -0.00078 0.00148 0.00200
Rb3 0.00319 -0.00095 -0.00061
Rb4 0.00172 0.00044 0.00241
Ta1 -0.01391 0.00778 0.00801
Ta2 0.00055 0.00018 -0.00053
Ta3 -0.00141 -0.00131 -0.01604
Ta4 0.00435 -0.00742 0.00249
Ta5 -0.00516 0.00663 0.00057
Ta6 0.00386 0.00204 0.00509
Ta7 0.01075 0.00436 -0.01459
Ta8 0.02842 0.06364 0.01780
Ta9 0.01835 -0.01059 -0.00567
Ta10 -0.09681 0.11869 -0.10848
Ta11 0.00336 0.00437 0.00671
Ta12 0.00705 0.00821 0.00495
Au1 -0.00224 -0.00284 0.00220
Au2 0.00029 -0.00104 0.00036
Au3 0.00049 -0.00007 -0.00017
Au4 -0.00448 -0.00353 0.00336

O29 moved by 0.00715 -0.01319 0.00001
O1 -0.00079 0.00099 0.00241
O2 0.00216 -0.00928 0.00958
O3 -0.02380 0.00339 0.02713
O4 0.00011 0.00311 0.00220
O5 0.00258 -0.00222 0.00077
O6 -0.00857 0.00649 -0.00721
O7 0.00004 -0.00041 0.00101
O8 0.01549 -0.03181 0.00334
O9 0.00001 -0.00107 -0.00225
O10 -0.00015 -0.00029 -0.00011
O11 -0.00356 0.00727 -0.00128
O12 0.00567 -0.00163 -0.00108
O13 0.01337 -0.01686 -0.00856
O14 0.00381 -0.00807 0.00250
O15 0.00099 0.00086 0.00012
O16 -0.00122 -0.00143 -0.00238
O17 0.00250 -0.00015 0.00227
O18 0.00300 -0.00245 -0.00075
O19 -0.00008 -0.00164 -0.00175
O20 -0.00303 0.00160 0.00336
O21 0.02582 0.00840 -0.01778
O22 0.01659 0.02016 0.00649
O23 0.00966 0.01366 0.00482
O24 0.00153 0.00040 0.00380
O25 0.00173 -0.00135 0.00050
O26 0.00420 -0.00661 0.00218
O27 0.00650 -0.00360 -0.00440
O28 0.00622 0.00446 0.00075
O29 -0.10333 0.22839 -0.10843
O30 0.00174 0.00090 0.00006
O31 -0.00572 -0.00155 -0.00155
O32 -0.00441 -0.00175 0.00302
O33 -0.00254 0.00220 0.00251
O34 0.01806 0.02046 0.01203
O35 -0.00370 0.00029 -0.00234
O36 -0.01838 -0.04047 -0.00900
K1 0.00201 0.00257 -0.00105
K2 -0.00271 -0.00085 -0.00082
K3 -0.00296 -0.00984 0.00307
K4 0.00211 -0.00071 -0.00111
Rb1 0.00030 -0.00056 -0.00471
Rb2 -0.00248 0.00157 -0.00237
Rb3 0.00008 -0.00210 0.00101
Rb4 0.00074 0.00072 -0.00057
Ta1 0.00919 0.00214 -0.01528
Ta2 -0.00334 0.00039 -0.00205
Ta3 0.00396 0.00104 0.01850
Ta4 -0.00125 -0.00785 0.00070
Ta5 0.00206 0.00867 -0.00363
Ta6 -0.01068 -0.00652 -0.00559
Ta7 -0.01702 -0.00273 0.01608
Ta8 -0.02362 -0.07380 -0.01028
Ta9 -0.01668 0.01049 0.00472
Ta10 0.09670 -0.11277 0.09704
Ta11 0.00367 0.00036 -0.00597
Ta12 -0.00848 -0.00806 -0.00406
Au1 0.00185 0.00355 -0.00208
Au2 0.00007 0.00029 -0.00045
Au3 0.00086 0.00110 0.00029
Au4 0.00310 0.00251 -0.00340

O29 moved by 0.00000 -0.00356 0.01457
O1 -0.00003 0.00218 0.00476
O2 0.00235 -0.01140 0.01329
O3 -0.02066 -0.00860 0.04221
O4 0.00202 0.00571 0.00502
O5 0.00244 -0.00253 0.00203
O6 -0.01147 0.03912 0.01802
O7 0.00095 -0.00081 0.00335
O8 0.01901 -0.04239 0.00680
O9 -0.00392 -0.00016 0.00135
O10 0.00121 0.00169 0.00284
O11 -0.00391 0.00711 0.00014
O12 0.00574 -0.00106 0.00025
O13 0.00142 -0.00323 -0.01522
O14 0.00387 -0.00788 0.00300
O15 -0.00108 0.00097 0.00367
O16 0.00179 0.00522 0.00020
O17 0.00357 -0.00011 0.00367
O18 0.00324 -0.00148 -0.00186
O19 -0.00292 0.00267 -0.00605
O20 -0.00438 0.00207 0.00556
O21 0.01273 0.00110 -0.02421
O22 0.02634 0.03915 0.01519
O23 0.01479 0.00344 0.00852
O24 0.00166 0.00134 0.00676
O25 -0.00032 -0.00218 0.00268
O26 0.00371 -0.00159 -0.00129
O27 0.00854 -0.00267 -0.00858
O28 0.00392 0.00204 -0.00124
O29 -0.13019 0.11162 -0.21273
O30 0.00090 0.00137 0.00193
O31 -0.00614 -0.00256 -0.00110
O32 -0.00387 -0.00016 0.00206
O33 -0.00400 0.00268 0.00574
O34 0.03102 0.01942 0.01771
O35 -0.00262 0.00335 -0.00376
O36 -0.00889 -0.01196 -0.02260
K1 0.00196 0.00247 -0.00336
K2 -0.00260 -0.00056 -0.00120
K3 -0.00138 -0.00222 0.00522
K4 0.00180 -0.00095 -0.00163
Rb1 0.00111 0.00165 -0.00810
Rb2 -0.00285 0.00177 -0.00399
Rb3 0.00106 -0.00168 0.00223
Rb4 0.00052 0.00105 -0.00190
Ta1 0.01379 0.00246 -0.02660
Ta2 -0.00168 -0.00117 -0.00861
Ta3 0.01496 -0.02188 0.02454
Ta4 0.00003 -0.00885 -0.00541
Ta5 0.00006 0.00638 -0.00872
Ta6 -0.01747 -0.01332 -0.00852
Ta7 -0.01095 -0.00041 0.01448
Ta8 0.00977 -0.04516 0.04604
Ta9 -0.01428 0.00557 0.01853
Ta10 0.06464 -0.06359 0.11063
Ta11 0.00285 -0.00137 -0.01310
Ta12 -0.01227 -0.01489 -0.00730
Au1 0.00358 0.00449 -0.00223
Au2 -0.00034 -0.00085 0.00077
Au3 0.00071 0.00041 0.00024
Au4 0.00014 -0.00082 -0.00011

O29 moved by 0.00000 0.00356 -0.01457
O1 -0.00135 -0.00174 -0.00531
O2 0.00269 -0.00418 -0.00022
O3 0.01902 0.00896 -0.04019
O4 -0.00442 -0.00611 -0.00638
O5 -0.00019 -0.00038 -0.00328
O6 0.01355 -0.03964 -0.02194
O7 -0.00104 0.00021 -0.00469
O8 -0.01923 0.04487 -0.00808
O9 0.00031 -0.00215 0.00063
O10 -0.00344 -0.00325 -0.00342
O11 -0.00369 0.00789 -0.00447
O12 -0.00278 0.00084 -0.00125
O13 -0.00436 0.00332 0.01634
O14 0.00373 -0.00710 0.00132
O15 0.00469 0.00134 -0.00567
O16 0.00045 -0.00363 0.00037
O17 -0.00350 0.00071 -0.00237
O18 -0.00337 -0.00021 0.00288
O19 0.00067 0.00025 0.00730
O20 0.00222 -0.00109 -0.00136
O21 -0.01113 -0.00123 0.02144
O22 -0.02400 -0.03879 -0.01372
O23 -0.01949 0.01229 -0.02147
O24 -0.00029 -0.00180 -0.00626
O25 0.00296 -0.00249 0.00183
O26 -0.00187 0.00124 0.00375
O27 -0.00657 -0.00018 0.00996
O28 -0.00412 -0.00126 0.00143
O29 0.13832 -0.11423 0.21612
O30 0.00280 0.00013 -0.00298
O31 0.00282 -0.00416 0.00301
O32 0.00020 -0.00134 -0.00105
O33 0.00200 0.00018 -0.00712
O34 -0.03140 -0.02067 -0.01808
O35 0.00076 -0.00304 0.00139
O36 0.00621 0.01611 0.01833
K1 0.00147 0.00293 0.00329
K2 -0.00083 -0.00483 0.00129
K3 -0.00180 0.00401 -0.00296
K4 0.00134 -0.00095 -0.00069
Rb1 -0.00353 -0.00281 0.00628
Rb2 -0.00040 0.00128 0.00359
Rb3 0.00220 -0.00138 -0.00181
Rb4 0.00191 0.00011 0.00373
Ta1 -0.01864 0.00750 0.01937
Ta2 -0.00110 0.00175 0.00593
Ta3 -0.01219 0.02130 -0.02169
Ta4 0.00308 -0.00644 0.00855
Ta5 -0.00317 0.00891 0.00564
Ta6 0.01051 0.00867 0.00800
Ta7 0.00470 0.00207 -0.01299
Ta8 -0.00290 0.03605 -0.03783
Ta9 0.01598 -0.00567 -0.01949
Ta10 -0.06469 0.06983 -0.11815
Ta11 0.00419 0.00610 0.01376
Ta12 0.01083 0.01516 0.00812
Au1 -0.00400 -0.00380 0.00234
Au2 0.00071 0.00010 -0.00086
Au3 0.00066 0.00060 -0.00017
Au4 -0.00146 -0.00016 -0.00002

O30 moved by 0.01500 -0.00006 0.00003
O1 0.01280 -0.00689 0.03115
O2 0.00346 -0.00884 0.00756
O3 0.00021 -0.00071 -0.00141
O4 -0.01949 -0.01487 -0.00992
O5 0.00685 -0.00091 0.00238
O6 0.00535 -0.00331 -0.00356
O7 0.02749 -0.01861 0.01796
O8 0.00030 0.00031 -0.00076
O9 0.02895 0.01615 -0.03981
O10 0.04418 0.03070 0.01206
O11 0.01209 -0.01787 -0.00271
O12 0.00635 -0.00010 0.00260
O13 -0.00169 -0.00091 -0.00284
O14 0.00638 -0.01209 0.00360
O15 0.01227 0.00412 -0.00706
O16 0.00916 0.00695 0.00403
O17 -0.02321 0.00454 -0.01602
O18 0.00270 -0.00170 -0.00126
O19 -0.00224 0.00332 -0.00224
O20 -0.00529 0.00595 0.00257
O21 0.00207 0.00011 -0.00278
O22 0.00084 0.00228 0.00188
O23 -0.00199 0.00769 -0.00620
O24 -0.01678 0.00738 0.00421
O25 0.00059 -0.00037 0.00377
O26 -0.00045 0.00013 0.00025
O27 -0.00134 -0.00077 0.00151
O28 -0.00093 -0.00013 -0.00070
O29 0.00116 0.00318 -0.00194
O30 -0.20599 0.06761 0.09271
O31 -0.00308 -0.00118 -0.00066
O32 -0.00335 -0.00067 0.00470
O33 0.02414 -0.01489 -0.02448
O34 -0.00155 -0.00404 -0.00289
O35 -0.00035 0.00264 -0.00444
O36 0.00102 0.00137 -0.00653
K1 -0.00403 0.00259 -0.00098
K2 -0.00141 -0.00472 0.00031
K3 -0.00100 0.00111 0.00160
K4 0.00672 -0.00094 -0.00492
Rb1 -0.00217 0.00243 -0.00129
Rb2 -0.00236 0.00581 -0.00165
Rb3 0.00213 -0.00035 0.00141
Rb4 0.00386 -0.00053 -0.00049
Ta1 0.00736 0.01035 -0.00099
Ta2 -0.02313 -0.02199 -0.01239
Ta3 -0.01504 -0.00122 0.01888
Ta4 0.09677 -0.03797 -0.04508
Ta5 -0.02148 0.00804 -0.01124
Ta6 0.01729 -0.01658 -0.01358
Ta7 -0.00325 -0.00071 0.00221
Ta8 -0.00072 -0.00413 0.00580
Ta9 0.00358 -0.00008 0.00258
Ta10 0.00346 0.00264 0.00398
Ta11 0.03087 -0.00129 -0.01449
Ta12 -0.01685 0.00463 0.01525
Au1 -0.00055 0.00029 -0.00020
Au2 -0.00045 -0.00140 0.00038
Au3 0.00090 0.00059 -0.00027
Au4 -0.00113 -0.00214 0.00046

O30 moved by -0.01500 0.00006 -0.00003
O1 -0.01433 0.00750 -0.03197
O2 0.00158 -0.00680 0.00558
O3 -0.00217 0.00078 0.00428
O4 0.01719 0.01434 0.00864
O5 -0.00458 -0.00201 -0.00359
O6 -0.00310 0.00227 -0.00067
O7 -0.02748 0.01777 -0.01902
O8 -0.00023 0.00140 -0.00022
O9 -0.03205 -0.01817 0.04131
O10 -0.04551 -0.03165 -0.01247
O11 -0.01942 0.03227 -0.00156
O12 -0.00332 -0.00010 -0.00356
O13 -0.00134 0.00114 0.00381
O14 0.00123 -0.00289 0.00073
O15 -0.00854 -0.00177 0.00498
O16 -0.00686 -0.00534 -0.00342
O17 0.02298 -0.00392 0.01743
O18 -0.00281 0.00001 0.00225
O19 -0.00004 -0.00039 0.00346
O20 0.00303 -0.00488 0.00164
O21 -0.00010 -0.00018 -0.00012
O22 0.00156 -0.00190 -0.00055
O23 -0.00303 0.00793 -0.00691
O24 0.01811 -0.00809 -0.00321
O25 0.00203 -0.00427 0.00073
O26 0.00230 -0.00050 0.00216
O27 0.00332 -0.00208 -0.00011
O28 0.00079 0.00096 0.00088
O29 0.00224 0.00351 0.00010
O30 0.20365 -0.06732 -0.08641
O31 -0.00032 -0.00550 0.00248
O32 -0.00028 -0.00082 -0.00364
O33 -0.02637 0.01804 0.02338
O34 0.00171 0.00324 0.00273
O35 -0.00150 -0.00229 0.00203
O36 -0.00364 0.00328 0.00203
K1 0.00744 0.00282 0.00091
K2 -0.00200 -0.00070 -0.00023
K3 -0.00215 0.00080 0.00071
K4 -0.00364 -0.00106 0.00287
Rb1 -0.00029 -0.00356 -0.00052
Rb2 -0.00090 -0.00274 0.00122
Rb3 0.00115 -0.00270 -0.00099
Rb4 -0.00145 0.00162 0.00227
Ta1 -0.01185 -0.00038 -0.00645
Ta2 0.02016 0.02230 0.00962
Ta3 0.01770 0.00063 -0.01605
Ta4 -0.08754 0.02132 0.04104
Ta5 0.01816 0.00713 0.00805
Ta6 -0.02446 0.01173 0.01281
Ta7 -0.00316 0.00230 -0.00049
Ta8 0.00525 -0.00577 0.00167
Ta9 -0.00196 -0.00002 -0.00336
Ta10 0.00295 -0.00426 -0.00569
Ta11 -0.02469 0.00890 0.01434
Ta12 0.01531 -0.00457 -0.01454
Au1 0.00018 0.00046 0.00028
Au2 0.00082 0.00065 -0.00046
Au3 0.00048 0.00043 0.00035
Au4 -0.00024 0.00113 -0.00054

O30 moved by -0.00715 0.01319 -0.00001
O1 -0.01269 -0.00535 -0.02594
O2 0.00350 -0.00242 0.00398
O3 -0.00273 0.00159 0.00648
O4 0.02325 0.03414 0.01530
O5 -0.00360 -0.00287 -0.00237
O6 -0.00227 0.00194 -0.00100
O7 -0.04659 0.03837 -0.03696
O8 -0.00071 0.00176 -0.00028
O9 -0.02976 -0.01763 0.04103
O10 -0.02561 -0.02702 -0.01212
O11 -0.02563 0.02313 0.00719
O12 -0.00249 0.00070 -0.00202
O13 -0.00206 0.00121 0.00333
O14 -0.00175 -0.00031 -0.00038
O15 -0.00834 -0.00183 0.00465
O16 -0.00864 -0.00778 -0.00547
O17 0.02052 -0.01300 0.03316
O18 -0.00291 0.00020 0.00258
O19 -0.00050 -0.00039 0.00270
O20 0.00442 -0.00152 0.00075
O21 0.00018 -0.00007 -0.00029
O22 0.00045 -0.00426 -0.00110
O23 -0.00175 0.00806 -0.00556
O24 0.01572 0.00241 -0.03859
O25 0.00276 -0.00313 0.00259
O26 0.00042 -0.00062 0.00043
O27 0.00340 -0.00386 -0.00062
O28 0.00090 0.00173 0.00055
O29 0.00239 0.00351 0.00015
O30 0.16046 -0.22450 -0.00537
O31 0.00241 -0.00153 0.00292
O32 -0.00102 -0.00456 -0.00523
O33 -0.03208 0.01133 0.02916
O34 0.00143 0.00300 0.00278
O35 0.00008 -0.00436 0.00186
O36 -0.00334 0.00345 0.00190
K1 0.00531 0.00362 0.00049
K2 -0.00314 -0.00205 0.00038
K3 -0.00213 0.00100 0.00156
K4 -0.00035 0.00330 -0.00174
Rb1 -0.00077 -0.00531 0.00009
Rb2 0.00096 -0.00524 0.00067
Rb3 0.00148 -0.00326 -0.00152
Rb4 -0.00343 -0.00367 -0.00041
Ta1 -0.02136 -0.01314 -0.01141
Ta2 0.01413 0.01579 0.00413
Ta3 0.01757 0.00206 -0.01344
Ta4 -0.02598 0.05811 -0.01456
Ta5 0.02604 0.01392 0.01827
Ta6 -0.01913 0.03203 0.01510
Ta7 -0.00340 -0.00081 -0.00052
Ta8 0.00420 -0.00508 0.00152
Ta9 -0.00026 -0.00101 -0.00107
Ta10 0.00402 -0.00468 -0.00687
Ta11 -0.03829 0.10339 0.00683
Ta12 0.01506 -0.00230 -0.01714
Au1 0.00022 0.00072 0.00009
Au2 0.00076 0.00061 -0.00035
Au3 0.00100 0.00169 0.00003
Au4 -0.00036 0.00080 -0.00031

O30 moved by 0.00715 -0.01319 0.00001
O1 0.01122 0.00549 0.02518
O2 0.00156 -0.01310 0.00911
O3 0.00074 -0.00149 -0.00350
O4 -0.02498 -0.03379 -0.01621
O5 0.00579 -0.00006 0.00109
O6 0.00446 -0.00293 -0.00322
O7 0.04528 -0.03779 0.03472
O8 0.00078 -0.00004 -0.00069
O9 0.02619 0.01523 -0.03905
O10 0.02277 0.02523 0.01149
O11 0.01843 -0.00806 -0.01194
O12 0.00543 -0.00092 0.00100
O13 -0.00098 -0.00097 -0.00232
O14 0.00925 -0.01459 0.00465
O15 0.01177 0.00407 -0.00653
O16 0.01075 0.00923 0.00597
O17 -0.02045 0.01357 -0.03147
O18 0.00277 -0.00190 -0.00156
O19 -0.00177 0.00331 -0.00145
O20 -0.00654 0.00248 0.00346
O21 0.00179 0.00000 -0.00261
O22 0.00195 0.00457 0.00241
O23 -0.00327 0.00757 -0.00756
O24 -0.01395 -0.00315 0.03871
O25 -0.00012 -0.00156 0.00189
O26 0.00143 0.00027 0.00196
O27 -0.00139 0.00097 0.00199
O28 -0.00103 -0.00088 -0.00036
O29 0.00101 0.00318 -0.00198
O30 -0.15171 0.21138 0.00945
O31 -0.00573 -0.00513 -0.00103
O32 -0.00260 0.00295 0.00620
O33 0.02941 -0.00836 -0.02985
O34 -0.00128 -0.00378 -0.00291
O35 -0.00192 0.00466 -0.00425
O36 0.00070 0.00121 -0.00636
K1 -0.00188 0.00177 -0.00057
K2 -0.00030 -0.00334 -0.00030
K3 -0.00102 0.00090 0.00076
K4 0.00342 -0.00519 -0.00050
Rb1 -0.00170 0.00410 -0.00188
Rb2 -0.00422 0.00825 -0.00113
Rb3 0.00179 0.00018 0.00193
Rb4 0.00584 0.00470 0.00217
Ta1 0.01643 0.02275 0.00381
Ta2 -0.01661 -0.01493 -0.00672
Ta3 -0.01462 -0.00261 0.01602
Ta4 0.03182 -0.07348 0.01527
Ta5 -0.02873 0.00160 -0.02099
Ta6 0.01188 -0.03636 -0.01574
Ta7 -0.00302 0.00242 0.00224
Ta8 0.00036 -0.00483 0.00594
Ta9 0.00186 0.00089 0.00027
Ta10 0.00242 0.00302 0.00505
Ta11 0.03849 -0.08526 -0.00828
Ta12 -0.01639 0.00236 0.01767
Au1 -0.00058 0.00002 -0.00001
Au2 -0.00038 -0.00135 0.00027
Au3 0.00037 -0.00067 0.00005
Au4 -0.00100 -0.00181 0.00024

O30 moved by 0.00000 -0.00356 0.01457
O1 0.00878 -0.00192 0.00276
O2 0.00140 -0.00797 0.00522
O3 -0.00155 -0.00007 0.00190
O4 -0.00529 0.00023 -0.00678
O5 -0.00061 -0.00115 -0.00217
O6 -0.00052 0.00072 -0.00049
O7 0.00284 -0.00299 0.00423
O8 -0.00003 0.00011 0.00093
O9 -0.01480 -0.00738 0.02062
O10 -0.00572 -0.00552 -0.01085
O11 -0.00716 0.02518 -0.01386
O12 0.00035 0.00028 -0.00158
O13 -0.00069 0.00016 0.00392
O14 0.00511 -0.00845 0.00217
O15 0.00424 0.00138 -0.00477
O16 0.00139 0.00071 0.00141
O17 0.00571 0.00235 0.02552
O18 -0.00040 0.00000 0.00131
O19 -0.00039 -0.00075 0.00404
O20 -0.00085 -0.00058 0.00053
O21 -0.00109 0.00051 0.00253
O22 0.00596 0.00484 0.00449
O23 -0.00283 0.00774 -0.00602
O24 0.00138 -0.02727 0.02992
O25 0.00243 -0.00181 0.00066
O26 0.00376 -0.00410 0.00688
O27 -0.00365 -0.00185 0.01058
O28 0.00076 0.00067 0.00200
O29 0.00303 0.00345 0.00141
O30 0.07151 0.08979 -0.20480
O31 -0.00302 -0.00709 0.00141
O32 0.00214 -0.00385 0.00198
O33 -0.01091 0.01343 -0.00056
O34 0.00162 0.00199 0.00162
O35 -0.00259 0.00069 0.00089
O36 -0.00231 0.00224 0.00099
K1 0.00300 0.00251 0.00165
K2 -0.00045 -0.00136 -0.00033
K3 -0.00152 0.00095 -0.00097
K4 -0.00392 -0.00511 0.00975
Rb1 -0.00060 -0.00015 -0.00079
Rb2 -0.00288 0.00240 0.00138
Rb3 0.00145 -0.00249 -0.00155
Rb4 0.00059 0.00080 0.00479
Ta1 0.00016 0.00652 -0.00034
Ta2 -0.00095 0.00282 0.00666
Ta3 0.00726 -0.00067 -0.01092
Ta4 -0.07161 -0.01242 0.10235
Ta5 -0.00726 0.00894 0.00125
Ta6 -0.01732 -0.00039 -0.01664
Ta7 -0.00349 0.00189 -0.00340
Ta8 0.00108 -0.00846 -0.00263
Ta9 0.00057 0.00320 -0.01239
Ta10 0.00198 -0.00163 -0.00477
Ta11 0.03087 -0.06952 0.04561
Ta12 0.00498 -0.00399 -0.00462
Au1 -0.00023 0.00088 -0.00002
Au2 0.00033 0.00047 -0.00071
Au3 0.00022 0.00011 -0.00063
Au4 -0.00032 0.00100 -0.00076

O30 moved by 0.00000 0.00356 -0.01457
O1 -0.01029 0.00243 -0.00318
O2 0.00362 -0.00767 0.00790
O3 -0.00041 0.00013 0.00096
O4 0.00281 -0.00077 0.00536
O5 0.00287 -0.00174 0.00090
O6 0.00272 -0.00173 -0.00371
O7 -0.00256 0.00210 -0.00531
O8 0.00013 0.00157 -0.00191
O9 0.01112 0.00507 -0.01867
O10 0.00332 0.00392 0.01031
O11 -0.00053 -0.01048 0.00975
O12 0.00266 -0.00052 0.00055
O13 -0.00230 0.00006 -0.00290
O14 0.00251 -0.00656 0.00219
O15 -0.00060 0.00094 0.00276
O16 0.00088 0.00089 -0.00078
O17 -0.00568 -0.00188 -0.02477
O18 0.00033 -0.00170 -0.00035
O19 -0.00185 0.00365 -0.00277
O20 -0.00136 0.00158 0.00367
O21 0.00305 -0.00058 -0.00541
O22 -0.00359 -0.00449 -0.00315
O23 -0.00220 0.00789 -0.00709
O24 0.00007 0.02765 -0.03011
O25 0.00022 -0.00284 0.00377
O26 -0.00186 0.00368 -0.00438
O27 0.00562 -0.00101 -0.00919
O28 -0.00091 0.00013 -0.00183
O29 0.00037 0.00325 -0.00325
O30 -0.07190 -0.08855 0.20657
O31 -0.00042 0.00034 0.00040
O32 -0.00590 0.00238 -0.00088
O33 0.00895 -0.01054 -0.00097
O34 -0.00147 -0.00281 -0.00181
O35 0.00068 -0.00025 -0.00334
O36 -0.00034 0.00241 -0.00544
K1 0.00042 0.00288 -0.00172
K2 -0.00300 -0.00404 0.00040
K3 -0.00162 0.00094 0.00326
K4 0.00647 0.00271 -0.01106
Rb1 -0.00183 -0.00100 -0.00104
Rb2 -0.00041 0.00069 -0.00177
Rb3 0.00182 -0.00055 0.00196
Rb4 0.00184 0.00031 -0.00298
Ta1 -0.00463 0.00351 -0.00701
Ta2 -0.00182 -0.00221 -0.00921
Ta3 -0.00450 0.00009 0.01352
Ta4 0.08067 -0.00375 -0.10269
Ta5 0.00402 0.00624 -0.00457
Ta6 0.01052 -0.00433 0.01585
Ta7 -0.00293 -0.00023 0.00515
Ta8 0.00351 -0.00145 0.01006
Ta9 0.00094 -0.00320 0.01153
Ta10 0.00442 0.00003 0.00306
Ta11 -0.02504 0.07592 -0.04422
Ta12 -0.00658 0.00402 0.00555
Au1 -0.00015 -0.00014 0.00011
Au2 0.00002 -0.00121 0.00062
Au3 0.00111 0.00086 0.00066
Au4 -0.00104 -0.00200 0.00068

K1 moved by 0.01500 -0.00006 0.00003
O1 0.00197 0.00043 -0.00002
O2 0.00514 -0.00948 0.00681
O3 -0.00023 -0.00002 0.00041
O4 -0.00225 -0.00083 -0.00100
O5 0.00398 -0.00099 0.00027
O6 0.00438 -0.00151 -0.00228
O7 0.00045 -0.00255 -0.00054
O8 -0.00011 0.00036 0.00002
O9 -0.00225 -0.00001 -0.00454
O10 -0.00025 0.00351 0.00196
O11 -0.01039 0.00855 -0.00303
O12 0.00216 0.00029 0.00048
O13 -0.00158 -0.00024 -0.00024
O14 0.00384 -0.00824 0.00239
O15 0.00586 0.00146 -0.00334
O16 0.00377 0.00208 0.00105
O17 -0.00462 0.00091 -0.00135
O18 0.00030 -0.00061 0.00026
O19 -0.00156 0.00183 0.00002
O20 -0.00253 0.00339 0.00195
O21 0.00090 0.00016 -0.00110
O22 0.00117 0.00084 0.00258
O23 -0.00194 0.00801 -0.00521
O24 -0.00249 -0.00007 0.00039
O25 0.00110 -0.00149 0.00266
O26 0.00060 -0.00025 0.00116
O27 -0.00081 -0.00162 0.00248
O28 -0.00040 0.00029 0.00002
O29 0.00213 0.00325 -0.00070
O30 -0.00389 0.00171 0.00104
O31 -0.00235 -0.00257 0.00019
O32 -0.00155 -0.00222 0.00148
O33 -0.00079 -0.00106 -0.00404
O34 -0.00001 -0.00094 -0.00046
O35 -0.00064 0.00045 -0.00168
O36 -0.00071 0.00195 -0.00284
K1 -0.02328 0.01089 0.00239
K2 -0.00155 -0.00369 0.00021
K3 -0.00151 0.00101 0.00117
K4 0.00290 -0.00112 0.00032
Rb1 -0.00242 0.00248 0.00028
Rb2 -0.00114 0.00297 -0.00099
Rb3 0.00198 -0.00143 0.00024
Rb4 0.00511 -0.00237 0.00000
Ta1 -0.00068 0.00126 -0.00159
Ta2 -0.00494 -0.01475 -0.00763
Ta3 -0.00310 -0.00139 0.00929
Ta4 0.02464 -0.01354 0.00484
Ta5 -0.00648 0.01309 -0.00313
Ta6 0.00436 -0.00169 -0.00685
Ta7 -0.00248 -0.00016 0.00073
Ta8 -0.00063 -0.00539 0.00174
Ta9 0.00255 -0.00006 -0.00073
Ta10 0.00253 0.00036 -0.00011
Ta11 0.01212 0.00805 0.00275
Ta12 -0.00428 0.00102 0.00320
Au1 -0.00016 0.00058 -0.00132
Au2 0.00008 -0.00062 0.00000
Au3 0.00073 0.00046 -0.00005
Au4 -0.00078 -0.00072 -0.00003

K1 moved by -0.01500 0.00006 -0.00003
O1 -0.00282 0.00036 -0.00071
O2 -0.00014 -0.00623 0.00637
O3 -0.00175 0.00009 0.00251
O4 -0.00016 0.00046 -0.00034
O5 -0.00173 -0.00190 -0.00151
O6 -0.00218 0.00052 -0.00194
O7 -0.00053 0.00194 -0.00077
O8 0.00019 0.00134 -0.00100
O9 -0.00143 -0.00232 0.00659
O10 -0.00225 -0.00500 -0.00253
O11 0.00271 0.00644 -0.00129
O12 0.00085 -0.00052 -0.00149
O13 -0.00144 0.00047 0.00126
O14 0.00375 -0.00673 0.00194
O15 -0.00226 0.00077 0.00135
O16 -0.00155 -0.00051 -0.00049
O17 0.00471 -0.00033 0.00270
O18 -0.00038 -0.00108 0.00073
O19 -0.00070 0.00108 0.00123
O20 0.00034 -0.00239 0.00225
O21 0.00107 -0.00023 -0.00180
O22 0.00122 -0.00049 -0.00123
O23 -0.00308 0.00762 -0.00791
O24 0.00389 -0.00038 0.00013
O25 0.00155 -0.00317 0.00181
O26 0.00127 -0.00015 0.00129
O27 0.00280 -0.00124 -0.00110
O28 0.00026 0.00053 0.00016
O29 0.00126 0.00345 -0.00114
O30 0.00757 -0.00025 -0.00210
O31 -0.00103 -0.00412 0.00166
O32 -0.00213 0.00070 -0.00043
O33 -0.00118 0.00390 0.00263
O34 0.00016 0.00012 0.00028
O35 -0.00123 -0.00006 -0.00076
O36 -0.00194 0.00271 -0.00162
K1 0.02676 -0.00594 -0.00229
K2 -0.00188 -0.00170 -0.00014
K3 -0.00163 0.00089 0.00114
K4 0.00024 -0.00078 -0.00261
Rb1 0.00002 -0.00363 -0.00209
Rb2 -0.00212 0.00008 0.00059
Rb3 0.00129 -0.00163 0.00016
Rb4 -0.00264 0.00349 0.00181
Ta1 -0.00393 0.00874 -0.00591
Ta2 0.00227 0.01536 0.00501
Ta3 0.00600 0.00080 -0.00665
Ta4 -0.02191 -0.00163 -0.00180
Ta5 0.00333 0.00217 0.00002
Ta6 -0.01138 -0.00295 0.00620
Ta7 -0.00396 0.00178 0.00099
Ta8 0.00516 -0.00453 0.00574
Ta9 -0.00098 0.00000 -0.00010
Ta10 0.00391 -0.00198 -0.00163
Ta11 -0.00505 -0.00324 -0.00213
Ta12 0.00267 -0.00098 -0.00239
Au1 -0.00019 0.00017 0.00141
Au2 0.00028 -0.00012 -0.00009
Au3 0.00065 0.00056 0.00012
Au4 -0.00059 -0.00029 -0.00005

K1 moved by -0.00715 0.01319 -0.00001
O1 -0.00246 0.00239 -0.00040
O2 0.00064 -0.00133 0.00722
O3 -0.00302 -0.00027 0.00450
O4 -0.00353 -0.00394 -0.00213
O5 -0.00080 0.00053 -0.00342
O6 -0.00128 0.00392 -0.00273
O7 -0.00276 -0.00102 -0.00117
O8 -0.00029 0.00134 -0.00028
O9 -0.00065 -0.00045 0.00488
O10 0.00238 -0.00026 -0.00036
O11 -0.00442 0.01116 -0.00234
O12 0.00119 -0.00162 -0.00270
O13 -0.00155 0.00083 0.00158
O14 0.00413 -0.00956 0.00255
O15 0.00079 0.00839 -0.00043
O16 0.00144 0.00077 0.00405
O17 0.00204 0.00102 0.00134
O18 0.00042 -0.00163 -0.00001
O19 -0.00070 0.00137 0.00131
O20 0.00388 -0.00574 0.00159
O21 0.00165 -0.00006 -0.00229
O22 0.00232 0.00169 0.00058
O23 -0.00229 0.00808 -0.00929
O24 0.00120 -0.00055 0.00032
O25 0.00288 -0.00441 0.00118
O26 0.00108 -0.00013 0.00137
O27 0.00112 -0.00133 0.00087
O28 0.00036 0.00056 0.00035
O29 0.00135 0.00345 -0.00123
O30 0.00448 0.00115 -0.00123
O31 0.00058 -0.00450 0.00299
O32 -0.00376 -0.00036 0.00121
O33 -0.00248 0.00165 -0.00060
O34 -0.00097 -0.00154 -0.00069
O35 -0.00135 0.00062 -0.00156
O36 -0.00174 0.00333 -0.00193
K1 0.02096 -0.05605 -0.00409
K2 -0.00267 -0.00110 -0.00037
K3 -0.00148 0.00118 0.00132
K4 0.00064 -0.00152 -0.00223
Rb1 0.00234 0.00459 0.00198
Rb2 -0.00063 0.00206 -0.00055
Rb3 0.00147 -0.00151 0.00030
Rb4 -0.00360 0.00282 0.00209
Ta1 -0.00758 0.01890 -0.01102
Ta2 -0.01346 0.02580 0.01593
Ta3 0.00244 -0.00597 -0.00718
Ta4 -0.01192 -0.01232 -0.00088
Ta5 0.00791 0.01555 -0.00772
Ta6 -0.00472 -0.00418 -0.00070
Ta7 -0.00530 0.00328 0.00103
Ta8 0.00247 -0.00697 0.00736
Ta9 0.00029 -0.00043 -0.00120
Ta10 0.00541 -0.00112 -0.00271
Ta11 0.00597 0.00345 0.00128
Ta12 0.00200 0.00161 0.00325
Au1 -0.00052 -0.00116 0.00107
Au2 0.00018 -0.00025 -0.00014
Au3 0.00070 0.00046 0.00016
Au4 -0.00080 -0.00065 -0.00007

K1 moved by 0.00715 -0.01319 0.00001
O1 0.00110 -0.00191 -0.00012
O2 0.00462 -0.01537 0.00638
O3 0.00107 0.00035 -0.00163
O4 0.00119 0.00364 0.00082
O5 0.00303 -0.00336 0.00222
O6 0.00348 -0.00491 -0.00155
O7 0.00266 0.00045 -0.00015
O8 0.00038 0.00035 -0.00069
O9 -0.00300 -0.00182 -0.00288
O10 -0.00474 -0.00109 -0.00015
O11 -0.00321 0.00386 -0.00198
O12 0.00182 0.00139 0.00168
O13 -0.00147 -0.00060 -0.00058
O14 0.00345 -0.00542 0.00178
O15 0.00277 -0.00519 -0.00149
O16 0.00079 0.00083 -0.00344
O17 -0.00195 -0.00044 -0.00001
O18 -0.00051 -0.00005 0.00099
O19 -0.00156 0.00154 -0.00007
O20 -0.00608 0.00675 0.00262
O21 0.00033 -0.00001 -0.00063
O22 0.00006 -0.00136 0.00073
O23 -0.00273 0.00752 -0.00379
O24 0.00020 0.00012 0.00021
O25 -0.00023 -0.00025 0.00328
O26 0.00079 -0.00026 0.00108
O27 0.00089 -0.00154 0.00049
O28 -0.00051 0.00025 -0.00018
O29 0.00204 0.00324 -0.00063
O30 -0.00078 0.00035 0.00018
O31 -0.00399 -0.00219 -0.00118
O32 0.00006 -0.00112 -0.00015
O33 0.00049 0.00124 -0.00075
O34 0.00112 0.00072 0.00052
O35 -0.00052 -0.00023 -0.00088
O36 -0.00090 0.00132 -0.00255
K1 -0.01726 0.06104 0.00309
K2 -0.00077 -0.00429 0.00043
K3 -0.00166 0.00072 0.00099
K4 0.00250 -0.00036 -0.00007
Rb1 -0.00484 -0.00579 -0.00384
Rb2 -0.00264 0.00100 0.00013
Rb3 0.00180 -0.00154 0.00012
Rb4 0.00612 -0.00166 -0.00030
Ta1 0.00300 -0.00911 0.00368
Ta2 0.01047 -0.02479 -0.01824
Ta3 0.00040 0.00531 0.00986
Ta4 0.01494 -0.00305 0.00395
Ta5 -0.01091 -0.00026 0.00454
Ta6 -0.00236 -0.00052 0.00015
Ta7 -0.00112 -0.00168 0.00073
Ta8 0.00206 -0.00288 0.00013
Ta9 0.00127 0.00038 0.00040
Ta10 0.00100 -0.00050 0.00101
Ta11 0.00097 0.00117 -0.00071
Ta12 -0.00355 -0.00158 -0.00245
Au1 0.00016 0.00190 -0.00101
Au2 0.00018 -0.00049 0.00005
Au3 0.00067 0.00055 -0.00009
Au4 -0.00057 -0.00036 0.00000

K1 moved by 0.00000 -0.00356 0.01457
O1 -0.00027 -0.00009 0.00306
O2 0.00372 -0.01282 0.00908
O3 0.00062 0.00044 -0.00140
O4 0.00121 0.00297 0.00119
O5 0.00124 -0.00425 0.00079
O6 0.00245 -0.00023 -0.00242
O7 0.00139 0.00010 0.00165
O8 0.00096 0.00213 -0.00285
O9 -0.00631 -0.00056 0.00090
O10 -0.00006 -0.00050 0.00302
O11 -0.00278 0.00620 0.00053
O12 0.00190 -0.00129 -0.00053
O13 -0.00255 -0.00020 -0.00284
O14 0.00338 -0.00614 0.00235
O15 -0.00130 -0.00074 0.00501
O16 0.00114 0.00480 -0.00289
O17 0.00072 -0.00023 0.00171
O18 0.00039 -0.00164 -0.00052
O19 -0.00237 0.00322 -0.00229
O20 -0.00245 0.00125 0.00317
O21 0.00327 -0.00026 -0.00529
O22 0.00326 0.00068 -0.00088
O23 -0.00176 0.00666 -0.00738
O24 0.00130 0.00039 0.00204
O25 0.00103 -0.00217 0.00219
O26 0.00086 0.00073 -0.00003
O27 0.00259 -0.00137 -0.00183
O28 -0.00051 -0.00019 -0.00086
O29 -0.00004 0.00350 -0.00415
O30 0.00095 0.00060 0.00117
O31 -0.00306 -0.00264 -0.00067
O32 -0.00110 -0.00015 -0.00002
O33 -0.00348 -0.00038 0.00095
O34 -0.00108 -0.00200 -0.00135
O35 -0.00142 0.00044 -0.00231
O36 -0.00092 0.00279 -0.00554
K1 0.00207 0.01485 -0.02553
K2 -0.00132 -0.00335 -0.00015
K3 -0.00148 0.00102 0.00183
K4 0.00306 -0.00097 -0.00025
Rb1 -0.00059 0.00186 -0.00264
Rb2 -0.00257 0.00058 -0.00040
Rb3 0.00171 -0.00132 0.00078
Rb4 0.00150 0.00107 -0.00082
Ta1 -0.00052 -0.00323 0.00061
Ta2 -0.00291 0.00828 -0.00871
Ta3 0.00948 -0.00489 0.02024
Ta4 0.00485 -0.00651 -0.00594
Ta5 -0.00545 -0.00233 -0.00392
Ta6 -0.00903 -0.00421 0.00217
Ta7 -0.00378 0.00095 0.00442
Ta8 -0.00151 -0.00121 0.01400
Ta9 0.00031 -0.00027 0.00447
Ta10 0.00412 -0.00185 0.00498
Ta11 0.00184 0.00051 -0.00810
Ta12 0.00236 0.00485 0.00466
Au1 -0.00228 -0.00092 0.00432
Au2 -0.00021 -0.00093 0.00058
Au3 0.00042 0.00046 0.00014
Au4 -0.00096 -0.00148 0.00058

K1 moved by 0.00000 0.00356 -0.01457
O1 -0.00096 0.00063 -0.00363
O2 0.00142 -0.00326 0.00414
O3 -0.00260 -0.00036 0.00432
O4 -0.00359 -0.00330 -0.00250
O5 0.00100 0.00147 -0.00173
O6 -0.00032 -0.00086 -0.00229
O7 -0.00148 -0.00068 -0.00298
O8 -0.00087 -0.00042 0.00186
O9 0.00275 -0.00174 0.00100
O10 -0.00219 -0.00102 -0.00358
O11 -0.00485 0.00879 -0.00486
O12 0.00112 0.00107 -0.00045
O13 -0.00045 0.00043 0.00385
O14 0.00421 -0.00885 0.00196
O15 0.00491 0.00309 -0.00700
O16 0.00108 -0.00332 0.00349
O17 -0.00064 0.00083 -0.00042
O18 -0.00048 -0.00006 0.00152
O19 0.00013 -0.00032 0.00355
O20 0.00023 -0.00023 0.00105
O21 -0.00131 0.00019 0.00241
O22 -0.00093 -0.00036 0.00220
O23 -0.00328 0.00898 -0.00576
O24 0.00009 -0.00083 -0.00153
O25 0.00162 -0.00249 0.00230
O26 0.00101 -0.00113 0.00247
O27 -0.00058 -0.00150 0.00318
O28 0.00037 0.00102 0.00104
O29 0.00344 0.00320 0.00231
O30 0.00273 0.00090 -0.00222
O31 -0.00033 -0.00405 0.00252
O32 -0.00259 -0.00136 0.00106
O33 0.00147 0.00324 -0.00228
O34 0.00123 0.00119 0.00119
O35 -0.00045 -0.00007 -0.00013
O36 -0.00172 0.00187 0.00108
K1 0.00134 -0.00915 0.02581
K2 -0.00212 -0.00204 0.00023
K3 -0.00166 0.00088 0.00049
K4 0.00010 -0.00092 -0.00206
Rb1 -0.00184 -0.00300 0.00086
Rb2 -0.00070 0.00247 -0.00002
Rb3 0.00156 -0.00174 -0.00035
Rb4 0.00092 0.00012 0.00264
Ta1 -0.00405 0.01312 -0.00812
Ta2 0.00015 -0.00782 0.00589
Ta3 -0.00685 0.00437 -0.01787
Ta4 -0.00169 -0.00881 0.00914
Ta5 0.00241 0.01771 0.00091
Ta6 0.00203 -0.00046 -0.00269
Ta7 -0.00265 0.00066 -0.00272
Ta8 0.00612 -0.00874 -0.00660
Ta9 0.00123 0.00021 -0.00527
Ta10 0.00231 0.00021 -0.00672
Ta11 0.00515 0.00414 0.00867
Ta12 -0.00392 -0.00477 -0.00388
Au1 0.00185 0.00168 -0.00410
Au2 0.00058 0.00019 -0.00067
Au3 0.00095 0.00056 -0.00007
Au4 -0.00041 0.00047 -0.00066

K3 moved by 0.01500 -0.00006 0.00003
O1 -0.00012 -0.00050 -0.00038
O2 0.00256 -0.00799 0.00666
O3 -0.00082 -0.00018 0.00161
O4 -0.00054 0.00007 -0.00038
O5 -0.00075 -0.00166 -0.00152
O6 0.00163 -0.00120 -0.00227
O7 0.00061 -0.00045 0.00009
O8 -0.00137 0.00165 0.00006
O9 -0.00198 -0.00092 0.00083
O10 -0.00146 -0.00084 0.00004
O11 -0.00378 0.00775 -0.00214
O12 -0.00027 0.00092 -0.00075
O13 -0.00252 0.00171 0.00015
O14 0.00285 -0.00789 0.00336
O15 0.00076 0.00081 0.00008
O16 -0.00068 -0.00053 -0.00028
O17 0.00039 0.00041 0.00068
O18 -0.00270 0.00014 0.00038
O19 -0.00412 0.00292 0.00011
O20 -0.00142 0.00061 0.00220
O21 -0.00017 -0.00050 -0.00052
O22 0.00057 -0.00158 0.00010
O23 -0.00391 0.00395 -0.00715
O24 0.00166 0.00001 -0.00061
O25 -0.00008 -0.00330 0.00316
O26 0.00603 -0.00408 -0.00399
O27 0.00557 -0.00032 -0.00268
O28 0.00078 0.00257 0.00101
O29 0.00567 0.00689 0.00016
O30 0.00242 0.00043 -0.00056
O31 -0.00157 -0.00389 0.00103
O32 0.00331 -0.00017 -0.00451
O33 0.00044 0.00151 -0.00313
O34 0.00230 0.00460 -0.00068
O35 0.00681 0.00355 0.00501
O36 -0.00245 0.00077 -0.00146
K1 0.00178 0.00284 0.00009
K2 -0.00039 -0.00304 0.00149
K3 -0.03639 -0.00074 0.00829
K4 0.00023 -0.00051 -0.00072
Rb1 -0.00257 -0.00071 -0.00074
Rb2 -0.00164 0.00123 -0.00025
Rb3 0.00318 -0.00327 -0.00029
Rb4 0.00151 0.00061 0.00099
Ta1 -0.00288 0.00562 -0.00426
Ta2 0.00131 0.00023 -0.00248
Ta3 0.00415 -0.00045 0.00157
Ta4 0.00129 -0.00819 0.00170
Ta5 0.00136 0.00965 -0.00591
Ta6 -0.01001 0.00150 0.00204
Ta7 -0.00138 -0.00006 0.00006
Ta8 0.00296 0.00298 0.00308
Ta9 0.00722 -0.01455 -0.00114
Ta10 -0.00063 -0.00136 -0.00338
Ta11 0.00098 0.00283 0.00156
Ta12 0.00593 -0.00670 0.00983
Au1 0.00070 0.00049 -0.00006
Au2 0.00144 0.00025 -0.00043
Au3 0.00494 0.00229 -0.00515
Au4 0.00328 0.00381 0.00038

K3 moved by -0.01500 0.00006 -0.00003
O1 -0.00126 0.00094 -0.00013
O2 0.00247 -0.00764 0.00647
O3 -0.00114 0.00026 0.00128
O4 -0.00183 -0.00041 -0.00093
O5 0.00301 -0.00126 0.00028
O6 0.00057 0.00021 -0.00195
O7 -0.00070 -0.00015 -0.00140
O8 0.00147 0.00006 -0.00104
O9 -0.00163 -0.00138 0.00115
O10 -0.00076 -0.00071 -0.00061
O11 -0.00381 0.00724 -0.00218
O12 0.00328 -0.00115 -0.00025
O13 -0.00049 -0.00147 0.00086
O14 0.00473 -0.00708 0.00094
O15 0.00284 0.00149 -0.00206
O16 0.00289 0.00208 0.00085
O17 -0.00029 0.00017 0.00065
O18 0.00263 -0.00185 0.00062
O19 0.00185 0.00003 0.00113
O20 -0.00079 0.00039 0.00202
O21 0.00215 0.00042 -0.00238
O22 0.00180 0.00191 0.00121
O23 -0.00111 0.01165 -0.00599
O24 -0.00028 -0.00046 0.00115
O25 0.00272 -0.00135 0.00131
O26 -0.00392 0.00339 0.00615
O27 -0.00352 -0.00263 0.00403
O28 -0.00094 -0.00176 -0.00085
O29 -0.00231 -0.00009 -0.00202
O30 0.00127 0.00107 -0.00049
O31 -0.00182 -0.00281 0.00082
O32 -0.00706 -0.00145 0.00579
O33 -0.00245 0.00136 0.00177
O34 -0.00220 -0.00545 0.00049
O35 -0.00923 -0.00329 -0.00806
O36 -0.00017 0.00392 -0.00301
K1 0.00166 0.00256 -0.00017
K2 -0.00304 -0.00236 -0.00140
K3 0.03364 0.00335 -0.00496
K4 0.00291 -0.00138 -0.00157
Rb1 0.00013 -0.00047 -0.00111
Rb2 -0.00162 0.00183 -0.00017
Rb3 0.00008 0.00024 0.00072
Rb4 0.00093 0.00056 0.00082
Ta1 -0.00172 0.00430 -0.00321
Ta2 -0.00410 0.00034 -0.00020
Ta3 -0.00135 -0.00016 0.00112
Ta4 0.00179 -0.00709 0.00141
Ta5 -0.00438 0.00560 0.00280
Ta6 0.00299 -0.00610 -0.00270
Ta7 -0.00505 0.00172 0.00166
Ta8 0.00157 -0.01287 0.00437
Ta9 -0.00569 0.01436 0.00030
Ta10 0.00708 -0.00035 0.00170
Ta11 0.00604 0.00186 -0.00098
Ta12 -0.00748 0.00680 -0.00913
Au1 -0.00107 0.00025 0.00015
Au2 -0.00107 -0.00099 0.00035
Au3 -0.00348 -0.00127 0.00508
Au4 -0.00475 -0.00491 -0.00051

K3 moved by -0.00715 0.01319 -0.00001
O1 -0.00159 0.00062 0.00109
O2 0.00225 -0.00786 0.00638
O3 -0.00286 -0.00070 0.00408
O4 -0.00105 0.00052 -0.00011
O5 0.00229 -0.00092 -0.00008
O6 0.00152 -0.00303 -0.00265
O7 -0.00001 0.00030 -0.00026
O8 0.00279 -0.00270 -0.00088
O9 -0.00114 -0.00161 0.00094
O10 -0.00068 -0.00048 -0.00017
O11 -0.00331 0.00668 -0.00219
O12 0.00258 -0.00040 -0.00005
O13 0.00085 -0.00393 0.00032
O14 0.00393 -0.00588 0.00107
O15 0.00169 0.00109 -0.00062
O16 0.00099 0.00035 0.00033
O17 0.00066 -0.00100 0.00178
O18 0.00187 -0.00100 0.00074
O19 0.00232 0.00011 0.00157
O20 -0.00136 0.00083 0.00222
O21 -0.00092 -0.00059 -0.00013
O22 -0.00202 -0.00368 -0.00020
O23 -0.00382 0.00835 -0.00737
O24 0.00034 -0.00028 0.00213
O25 0.00176 -0.00157 0.00195
O26 -0.00369 0.00701 0.00564
O27 0.00008 -0.00357 0.00349
O28 -0.00155 -0.00379 -0.00181
O29 0.00385 0.01456 -0.00125
O30 0.00171 0.00102 -0.00048
O31 -0.00230 -0.00362 0.00075
O32 -0.00422 0.00320 0.00048
O33 -0.00204 0.00193 0.00153
O34 0.00248 -0.00373 0.00439
O35 -0.00338 0.00188 -0.00341
O36 -0.00179 0.00025 -0.00287
K1 0.00174 0.00289 0.00003
K2 -0.00250 -0.00319 -0.00083
K3 0.01250 -0.04349 -0.00231
K4 0.00258 -0.00083 0.00090
Rb1 -0.00079 -0.00080 0.00129
Rb2 -0.00182 0.00190 -0.00036
Rb3 -0.00036 0.00026 0.00094
Rb4 0.00129 0.00075 0.00105
Ta1 -0.00040 0.00421 -0.00497
Ta2 -0.00243 -0.00023 -0.00142
Ta3 -0.00092 0.00410 0.00085
Ta4 0.00029 -0.00690 0.00073
Ta5 0.00024 0.00535 -0.00213
Ta6 0.00367 0.00442 -0.01216
Ta7 -0.00207 0.00342 0.00046
Ta8 0.01036 0.00177 0.00746
Ta9 -0.01519 0.01917 0.00515
Ta10 0.00322 0.01472 -0.00553
Ta11 0.00479 0.00120 -0.00235
Ta12 -0.00753 -0.00235 -0.00719
Au1 -0.00038 0.00032 0.00021
Au2 -0.00054 -0.00137 0.00040
Au3 -0.00162 -0.00249 0.00279
Au4 -0.00033 -0.00118 0.00064

K3 moved by 0.00715 -0.01319 0.00001
O1 0.00022 -0.00019 -0.00162
O2 0.00278 -0.00777 0.00675
O3 0.00088 0.00076 -0.00117
O4 -0.00132 -0.00086 -0.00121
O5 -0.00004 -0.00198 -0.00117
O6 0.00068 0.00202 -0.00157
O7 -0.00007 -0.00089 -0.00105
O8 -0.00271 0.00439 -0.00009
O9 -0.00248 -0.00070 0.00104
O10 -0.00154 -0.00107 -0.00042
O11 -0.00428 0.00831 -0.00213
O12 0.00042 0.00019 -0.00096
O13 -0.00387 0.00413 0.00069
O14 0.00365 -0.00909 0.00325
O15 0.00192 0.00122 -0.00136
O16 0.00121 0.00118 0.00024
O17 -0.00057 0.00158 -0.00046
O18 -0.00195 -0.00069 0.00025
O19 -0.00463 0.00281 -0.00032
O20 -0.00085 0.00019 0.00200
O21 0.00289 0.00051 -0.00277
O22 0.00440 0.00401 0.00152
O23 -0.00120 0.00730 -0.00576
O24 0.00104 -0.00018 -0.00161
O25 0.00089 -0.00308 0.00252
O26 0.00602 -0.00786 -0.00357
O27 0.00212 0.00029 -0.00209
O28 0.00141 0.00464 0.00200
O29 -0.00014 -0.00708 -0.00068
O30 0.00198 0.00047 -0.00057
O31 -0.00108 -0.00308 0.00110
O32 0.00058 -0.00474 0.00054
O33 0.00005 0.00094 -0.00291
O34 -0.00231 0.00291 -0.00449
O35 0.00150 -0.00146 0.00093
O36 -0.00086 0.00441 -0.00159
K1 0.00169 0.00251 -0.00010
K2 -0.00094 -0.00220 0.00091
K3 -0.01695 0.04574 0.00511
K4 0.00055 -0.00105 -0.00321
Rb1 -0.00165 -0.00039 -0.00311
Rb2 -0.00145 0.00115 -0.00006
Rb3 0.00360 -0.00331 -0.00051
Rb4 0.00116 0.00042 0.00077
Ta1 -0.00418 0.00570 -0.00251
Ta2 -0.00036 0.00078 -0.00124
Ta3 0.00376 -0.00464 0.00182
Ta4 0.00280 -0.00838 0.00240
Ta5 -0.00327 0.00992 -0.00103
Ta6 -0.01081 -0.00910 0.01170
Ta7 -0.00438 -0.00181 0.00125
Ta8 -0.00576 -0.01168 0.00001
Ta9 0.01706 -0.01956 -0.00612
Ta10 0.00329 -0.01620 0.00375
Ta11 0.00221 0.00350 0.00295
Ta12 0.00597 0.00227 0.00798
Au1 0.00002 0.00043 -0.00012
Au2 0.00092 0.00063 -0.00049
Au3 0.00296 0.00352 -0.00270
Au4 -0.00101 0.00020 -0.00072

K3 moved by 0.00000 -0.00356 0.01457
O1 -0.00045 0.00090 -0.00277
O2 0.00204 -0.00730 0.00500
O3 0.00019 0.00051 -0.00009
O4 -0.00211 -0.00114 -0.00239
O5 0.00032 -0.00096 -0.00219
O6 0.00100 -0.00085 -0.00076
O7 -0.00097 0.00074 -0.00399
O8 -0.00079 0.00122 0.00041
O9 -0.00219 -0.00091 0.00114
O10 -0.00201 -0.00166 -0.00198
O11 -0.00372 0.00729 -0.00298
O12 0.00057 0.00049 -0.00151
O13 -0.00151 0.00082 0.00268
O14 0.00534 -0.00802 0.00147
O15 0.00432 0.00208 -0.00467
O16 0.00380 0.00290 0.00168
O17 -0.00166 0.00182 -0.00091
O18 -0.00119 -0.00005 0.00096
O19 -0.00168 0.00115 0.00237
O20 -0.00092 0.00068 0.00088
O21 0.00036 0.00045 0.00065
O22 0.00339 0.00341 0.00214
O23 -0.00349 0.00479 -0.00488
O24 0.00078 0.00100 -0.00332
O25 0.00245 -0.00132 0.00087
O26 -0.00157 0.00045 0.01006
O27 -0.00399 0.00066 0.00873
O28 0.00004 0.00099 0.00125
O29 0.00226 -0.00122 0.00281
O30 0.00224 0.00140 -0.00248
O31 -0.00210 -0.00354 0.00039
O32 -0.00597 -0.00493 0.01143
O33 0.00103 0.00187 -0.00588
O34 -0.00087 0.00483 -0.00123
O35 0.00463 0.00164 0.00590
O36 -0.00109 0.00254 -0.00033
K1 0.00171 0.00282 0.00064
K2 -0.00025 -0.00294 0.00089
K3 0.00590 0.01321 -0.04621
K4 0.00188 0.00145 0.00201
Rb1 -0.00100 0.00183 0.00258
Rb2 -0.00167 0.00145 0.00088
Rb3 0.00132 -0.00122 -0.00098
Rb4 0.00109 0.00059 0.00150
Ta1 -0.00201 0.00466 -0.00009
Ta2 -0.00225 0.00012 0.00399
Ta3 0.00035 -0.00180 -0.00238
Ta4 0.00312 -0.00733 0.00451
Ta5 -0.00979 0.00577 0.00723
Ta6 -0.00210 -0.01840 0.00731
Ta7 -0.00293 -0.00070 -0.00057
Ta8 -0.00118 -0.00550 -0.00365
Ta9 0.00362 0.00201 -0.01313
Ta10 0.00090 -0.00884 -0.00307
Ta11 0.00268 0.00099 0.00894
Ta12 0.00731 -0.00338 0.00902
Au1 -0.00038 0.00059 0.00006
Au2 0.00039 0.00033 -0.00063
Au3 -0.00373 -0.00017 0.00405
Au4 0.00053 0.00174 -0.00139

K3 moved by 0.00000 0.00356 -0.01457
O1 -0.00092 -0.00045 0.00226
O2 0.00299 -0.00832 0.00812
O3 -0.00215 -0.00044 0.00296
O4 -0.00028 0.00079 0.00106
O5 0.00193 -0.00194 0.00093
O6 0.00120 -0.00015 -0.00344
O7 0.00089 -0.00132 0.00266
O8 0.00087 0.00049 -0.00139
O9 -0.00144 -0.00140 0.00086
O10 -0.00022 0.00011 0.00139
O11 -0.00387 0.00769 -0.00135
O12 0.00244 -0.00072 0.00049
O13 -0.00150 -0.00058 -0.00167
O14 0.00227 -0.00697 0.00285
O15 -0.00069 0.00023 0.00266
O16 -0.00155 -0.00132 -0.00109
O17 0.00174 -0.00122 0.00223
O18 0.00110 -0.00164 0.00001
O19 -0.00057 0.00175 -0.00111
O20 -0.00129 0.00033 0.00333
O21 0.00162 -0.00052 -0.00355
O22 -0.00099 -0.00302 -0.00079
O23 -0.00153 0.01083 -0.00822
O24 0.00060 -0.00141 0.00382
O25 0.00019 -0.00333 0.00359
O26 0.00365 -0.00106 -0.00772
O27 0.00595 -0.00362 -0.00722
O28 -0.00019 -0.00018 -0.00108
O29 0.00114 0.00801 -0.00463
O30 0.00144 0.00011 0.00143
O31 -0.00130 -0.00315 0.00143
O32 0.00171 0.00288 -0.00939
O33 -0.00300 0.00099 0.00450
O34 0.00103 -0.00571 0.00102
O35 -0.00695 -0.00130 -0.00865
O36 -0.00155 0.00213 -0.00413
K1 0.00172 0.00258 -0.00072
K2 -0.00317 -0.00246 -0.00082
K3 -0.00823 -0.01024 0.04775
K4 0.00125 -0.00338 -0.00433
Rb1 -0.00144 -0.00296 -0.00437
Rb2 -0.00160 0.00160 -0.00129
Rb3 0.00196 -0.00184 0.00138
Rb4 0.00135 0.00058 0.00031
Ta1 -0.00256 0.00526 -0.00734
Ta2 -0.00055 0.00044 -0.00662
Ta3 0.00244 0.00121 0.00499
Ta4 -0.00001 -0.00796 -0.00139
Ta5 0.00661 0.00946 -0.01027
Ta6 -0.00493 0.01343 -0.00783
Ta7 -0.00349 0.00232 0.00233
Ta8 0.00569 -0.00449 0.01105
Ta9 -0.00209 -0.00196 0.01227
Ta10 0.00557 0.00722 0.00144
Ta11 0.00434 0.00369 -0.00830
Ta12 -0.00900 0.00342 -0.00820
Au1 0.00002 0.00015 0.00003
Au2 -0.00003 -0.00108 0.00054
Au3 0.00524 0.00117 -0.00406
Au4 -0.00187 -0.00273 0.00133

Rb1 moved by 0.01500 -0.00006 0.00003
O1 -0.00035 -0.00197 -0.00023
O2 0.00476 -0.00499 0.00568
O3 0.00019 0.00012 0.00032
O4 0.00232 0.00347 0.00009
O5 0.00105 -0.00164 -0.00065
O6 0.00539 -0.00302 -0.00233
O7 0.00852 0.00582 -0.00568
O8 0.00055 0.00059 -0.00005
O9 0.00036 0.00015 -0.00142
O10 0.00040 0.00137 0.00107
O11 -0.00217 0.01089 -0.00392
O12 0.00078 -0.00007 0.00021
O13 -0.00081 0.00049 -0.00027
O14 -0.00142 -0.01222 0.00194
O15 -0.00062 0.00010 0.00140
O16 -0.00155 -0.00256 -0.00183
O17 -0.00170 0.00090 -0.00009
O18 -0.00061 -0.00064 0.00038
O19 -0.00098 0.00157 0.00112
O20 -0.00360 0.00296 0.00074
O21 -0.00085 -0.00026 0.00078
O22 -0.00196 -0.00365 -0.00092
O23 -0.00004 0.00462 -0.00398
O24 0.00205 0.00193 -0.00072
O25 0.00077 -0.00143 0.00219
O26 0.00102 -0.00003 0.00119
O27 0.00164 -0.00129 -0.00001
O28 -0.00064 0.00016 -0.00016
O29 0.00392 0.00282 0.00131
O30 0.00089 0.00077 0.00011
O31 -0.00260 -0.00328 0.00021
O32 0.00077 -0.00460 -0.00104
O33 -0.00149 0.00117 0.00050
O34 0.00082 0.00005 0.00039
O35 -0.00098 -0.00008 -0.00109
O36 -0.00063 0.00107 -0.00173
K1 0.00048 0.00610 0.00142
K2 0.00217 -0.00617 -0.00052
K3 -0.00292 0.00071 0.00133
K4 0.00186 -0.00071 -0.00123
Rb1 -0.03432 -0.02436 0.01457
Rb2 -0.00113 0.00164 -0.00484
Rb3 0.00375 -0.00231 0.00219
Rb4 0.00561 0.00146 0.00126
Ta1 -0.00094 -0.00050 0.00284
Ta2 0.00063 -0.00267 -0.00269
Ta3 -0.00168 0.00409 0.00222
Ta4 0.00489 -0.01713 0.00247
Ta5 0.00914 0.02679 -0.00104
Ta6 -0.00387 0.00099 0.00127
Ta7 -0.00092 0.00024 -0.00003
Ta8 0.00542 0.00726 -0.00823
Ta9 0.00056 -0.00063 -0.00013
Ta10 0.00049 0.00023 -0.00129
Ta11 -0.00237 0.00527 -0.00237
Ta12 -0.00026 0.00015 -0.00058
Au1 -0.00023 0.00046 0.00001
Au2 0.00033 -0.00039 -0.00010
Au3 0.00059 0.00034 0.00003
Au4 -0.00049 -0.00018 -0.00008

Rb1 moved by -0.01500 0.00006 -0.00003
O1 -0.00104 0.00241 -0.00030
O2 0.00038 -0.01061 0.00763
O3 -0.00216 -0.00004 0.00258
O4 -0.00469 -0.00382 -0.00140
O5 0.00120 -0.00126 -0.00060
O6 -0.00317 0.00197 -0.00189
O7 -0.00872 -0.00676 0.00457
O8 -0.00047 0.00111 -0.00093
O9 -0.00398 -0.00246 0.00341
O10 -0.00262 -0.00293 -0.00165
O11 -0.00564 0.00428 -0.00025
O12 0.00223 -0.00016 -0.00122
O13 -0.00221 -0.00025 0.00128
O14 0.00899 -0.00271 0.00240
O15 0.00424 0.00222 -0.00340
O16 0.00378 0.00414 0.00243
O17 0.00179 -0.00035 0.00141
O18 0.00052 -0.00105 0.00061
O19 -0.00128 0.00135 0.00013
O20 0.00140 -0.00194 0.00344
O21 0.00283 0.00019 -0.00369
O22 0.00433 0.00397 0.00223
O23 -0.00462 0.01107 -0.00937
O24 -0.00066 -0.00242 0.00124
O25 0.00188 -0.00323 0.00227
O26 0.00085 -0.00037 0.00125
O27 0.00036 -0.00158 0.00138
O28 0.00049 0.00066 0.00033
O29 -0.00050 0.00389 -0.00316
O30 0.00280 0.00071 -0.00116
O31 -0.00078 -0.00342 0.00163
O32 -0.00452 0.00305 0.00210
O33 -0.00051 0.00169 -0.00186
O34 -0.00068 -0.00087 -0.00057
O35 -0.00089 0.00047 -0.00135
O36 -0.00200 0.00359 -0.00274
K1 0.00292 -0.00072 -0.00151
K2 -0.00558 0.00071 0.00058
K3 -0.00022 0.00120 0.00100
K4 0.00128 -0.00118 -0.00108
Rb1 0.03179 0.02346 -0.01666
Rb2 -0.00212 0.00141 0.00446
Rb3 -0.00049 -0.00074 -0.00180
Rb4 -0.00313 -0.00028 0.00058
Ta1 -0.00369 0.01043 -0.01027
Ta2 -0.00343 0.00321 0.00006
Ta3 0.00448 -0.00472 0.00044
Ta4 -0.00181 0.00190 0.00065
Ta5 -0.01228 -0.01182 -0.00207
Ta6 -0.00315 -0.00561 -0.00187
Ta7 -0.00551 0.00138 0.00176
Ta8 -0.00088 -0.01707 0.01557
Ta9 0.00099 0.00058 -0.00069
Ta10 0.00595 -0.00187 -0.00043
Ta11 0.00942 -0.00050 0.00294
Ta12 -0.00129 -0.00010 0.00139
Au1 -0.00014 0.00029 0.00008
Au2 0.00004 -0.00036 0.00001
Au3 0.00078 0.00067 0.00005
Au4 -0.00088 -0.00083 0.00001

Rb1 moved by -0.00715 0.01319 -0.00001
O1 -0.00228 -0.00172 -0.00037
O2 0.00145 -0.00543 0.00642
O3 -0.00194 0.00022 0.00315
O4 -0.00047 -0.00136 0.00265
O5 0.00092 -0.00204 -0.00084
O6 0.00284 0.00903 -0.00512
O7 0.00301 0.00480 -0.00521
O8 0.00011 0.00060 -0.00040
O9 -0.00152 -0.00404 0.00203
O10 -0.00225 -0.00370 -0.00190
O11 -0.00369 0.00510 0.00034
O12 0.00159 -0.00010 -0.00045
O13 -0.00109 -0.00087 0.00236
O14 0.00345 -0.00386 0.00164
O15 0.00086 0.00006 -0.00038
O16 -0.00140 -0.00224 -0.00106
O17 0.00328 -0.00270 0.00209
O18 -0.00010 -0.00085 0.00084
O19 -0.00022 0.00016 0.00131
O20 0.00060 -0.00068 0.00363
O21 0.00062 -0.00012 -0.00079
O22 -0.00048 -0.00168 0.00014
O23 -0.00545 0.01192 -0.00722
O24 0.00090 -0.00768 0.00117
O25 0.00157 -0.00253 0.00261
O26 0.00119 -0.00062 0.00127
O27 0.00208 -0.00264 -0.00070
O28 0.00021 0.00034 0.00019
O29 0.00101 0.00377 0.00006
O30 0.00493 -0.00254 -0.00125
O31 -0.00099 -0.00337 0.00168
O32 -0.00406 -0.00367 0.00035
O33 -0.00251 0.00088 0.00128
O34 0.00023 0.00004 0.00029
O35 -0.00119 0.00001 -0.00123
O36 -0.00214 0.00220 -0.00109
K1 0.00503 0.00774 0.00311
K2 -0.00610 -0.00022 0.00093
K3 -0.00104 0.00082 0.00318
K4 0.00145 -0.00088 -0.00107
Rb1 -0.00655 -0.03530 0.00576
Rb2 -0.00172 -0.00027 0.00141
Rb3 0.00002 -0.00171 -0.00104
Rb4 -0.00011 -0.00033 0.00089
Ta1 -0.00496 0.00262 -0.00923
Ta2 -0.00143 0.00372 -0.00164
Ta3 0.00194 0.00863 -0.00382
Ta4 -0.00877 0.00604 0.00210
Ta5 0.01037 0.00945 0.00003
Ta6 -0.00316 0.00748 0.00211
Ta7 -0.00370 0.00102 0.00009
Ta8 0.00954 -0.00842 0.00084
Ta9 -0.00121 0.00155 -0.00016
Ta10 0.00408 -0.00106 -0.00340
Ta11 0.00658 0.01414 -0.00688
Ta12 0.00037 -0.00033 -0.00064
Au1 -0.00012 0.00042 0.00007
Au2 0.00023 -0.00025 -0.00009
Au3 0.00070 0.00061 -0.00002
Au4 -0.00054 -0.00018 -0.00005

Rb1 moved by 0.00715 -0.01319 0.00001
O1 0.00092 0.00216 -0.00015
O2 0.00359 -0.01023 0.00674
O3 -0.00004 -0.00015 -0.00024
O4 -0.00192 0.00099 -0.00401
O5 0.00134 -0.00087 -0.00041
O6 -0.00044 -0.00959 0.00060
O7 -0.00321 -0.00549 0.00397
O8 -0.00004 0.00110 -0.00057
O9 -0.00212 0.00168 -0.00001
O10 0.00001 0.00211 0.00130
O11 -0.00426 0.01018 -0.00441
O12 0.00142 -0.00014 -0.00056
O13 -0.00193 0.00110 -0.00133
O14 0.00411 -0.01114 0.00268
O15 0.00274 0.00224 -0.00160
O16 0.00360 0.00378 0.00163
O17 -0.00316 0.00328 -0.00075
O18 0.00002 -0.00085 0.00014
O19 -0.00204 0.00274 -0.00006
O20 -0.00280 0.00167 0.00057
O21 0.00136 0.00005 -0.00212
O22 0.00289 0.00205 0.00120
O23 0.00051 0.00377 -0.00600
O24 0.00050 0.00727 -0.00066
O25 0.00108 -0.00213 0.00185
O26 0.00069 0.00022 0.00118
O27 -0.00009 -0.00022 0.00209
O28 -0.00035 0.00049 -0.00001
O29 0.00238 0.00295 -0.00192
O30 -0.00122 0.00403 0.00018
O31 -0.00240 -0.00333 0.00016
O32 0.00037 0.00208 0.00070
O33 0.00053 0.00199 -0.00267
O34 -0.00009 -0.00087 -0.00047
O35 -0.00069 0.00038 -0.00122
O36 -0.00051 0.00247 -0.00338
K1 -0.00153 -0.00230 -0.00314
K2 0.00273 -0.00518 -0.00087
K3 -0.00211 0.00110 -0.00086
K4 0.00168 -0.00102 -0.00124
Rb1 0.00431 0.03350 -0.00764
Rb2 -0.00153 0.00331 -0.00185
Rb3 0.00324 -0.00136 0.00144
Rb4 0.00254 0.00149 0.00092
Ta1 0.00035 0.00739 0.00176
Ta2 -0.00134 -0.00314 -0.00100
Ta3 0.00094 -0.00917 0.00639
Ta4 0.01179 -0.02124 0.00106
Ta5 -0.01342 0.00594 -0.00313
Ta6 -0.00395 -0.01221 -0.00277
Ta7 -0.00274 0.00060 0.00165
Ta8 -0.00498 -0.00162 0.00669
Ta9 0.00277 -0.00161 -0.00068
Ta10 0.00238 -0.00058 0.00166
Ta11 0.00033 -0.00950 0.00761
Ta12 -0.00192 0.00039 0.00146
Au1 -0.00025 0.00033 0.00001
Au2 0.00014 -0.00049 0.00001
Au3 0.00067 0.00040 0.00009
Au4 -0.00083 -0.00083 -0.00003

Rb1 moved by 0.00000 -0.00356 0.01457
O1 -0.00010 0.00196 0.00274
O2 0.00297 -0.00535 0.00896
O3 0.00185 0.00012 -0.00437
O4 -0.00150 0.00414 -0.00349
O5 0.00090 -0.00107 -0.00150
O6 -0.00301 -0.00488 0.00124
O7 -0.00731 -0.01017 0.00941
O8 -0.00004 0.00170 -0.00239
O9 -0.00454 -0.00036 0.00420
O10 -0.00137 -0.00060 -0.00016
O11 -0.00434 0.00621 0.00126
O12 0.00178 0.00027 -0.00208
O13 -0.00220 0.00160 -0.00165
O14 0.00455 -0.00890 0.00469
O15 0.00207 0.00146 -0.00026
O16 0.00339 0.00414 0.00248
O17 0.00089 0.00082 0.00290
O18 0.00019 -0.00070 -0.00066
O19 -0.00169 0.00250 -0.00055
O20 -0.00331 0.00198 0.00170
O21 0.00388 0.00032 -0.00559
O22 0.00473 0.00408 0.00231
O23 -0.00098 0.00854 -0.00616
O24 0.00045 0.00232 0.00363
O25 0.00078 -0.00165 0.00076
O26 0.00107 0.00014 0.00030
O27 0.00080 -0.00185 0.00117
O28 -0.00061 -0.00005 -0.00094
O29 0.00105 0.00721 -0.00768
O30 0.00076 0.00253 -0.00006
O31 -0.00385 -0.00283 -0.00188
O32 -0.00295 -0.00167 0.00412
O33 0.00101 0.00193 -0.00344
O34 -0.00103 -0.00118 -0.00200
O35 -0.00146 0.00095 -0.00251
O36 -0.00129 0.00395 -0.00391
K1 0.00214 0.00473 -0.00190
K2 -0.00191 -0.00208 -0.00165
K3 -0.00136 0.00353 0.00467
K4 0.00164 -0.00080 -0.00052
Rb1 0.01971 0.02740 -0.03801
Rb2 -0.00504 0.00177 0.00568
Rb3 0.00321 -0.00182 0.00072
Rb4 0.00135 0.00088 -0.00043
Ta1 0.00474 0.00206 0.00863
Ta2 -0.00036 -0.00139 0.00021
Ta3 0.00425 -0.01066 0.00335
Ta4 0.00284 -0.00638 -0.00346
Ta5 -0.00787 0.00360 -0.01195
Ta6 -0.00608 -0.00429 -0.00667
Ta7 -0.00366 0.00004 0.00612
Ta8 -0.01020 -0.01604 0.01651
Ta9 0.00163 -0.00041 0.00197
Ta10 0.00417 -0.00463 0.00860
Ta11 0.00131 -0.01146 0.00175
Ta12 -0.00105 -0.00008 0.00470
Au1 -0.00043 0.00009 0.00027
Au2 -0.00008 -0.00062 0.00022
Au3 0.00048 0.00001 0.00041
Au4 -0.00094 -0.00103 0.00020

Rb1 moved by 0.00000 0.00356 -0.01457
O1 -0.00127 -0.00152 -0.00326
O2 0.00230 -0.01022 0.00453
O3 -0.00383 -0.00005 0.00727
O4 -0.00088 -0.00439 0.00214
O5 0.00136 -0.00184 0.00027
O6 0.00540 0.00436 -0.00567
O7 0.00684 0.00901 -0.01050
O8 0.00014 -0.00002 0.00141
O9 0.00094 -0.00195 -0.00224
O10 -0.00083 -0.00094 -0.00040
O11 -0.00332 0.00885 -0.00556
O12 0.00124 -0.00049 0.00108
O13 -0.00080 -0.00140 0.00266
O14 0.00301 -0.00612 -0.00037
O15 0.00152 0.00085 -0.00170
O16 -0.00119 -0.00261 -0.00191
O17 -0.00081 -0.00023 -0.00159
O18 -0.00028 -0.00099 0.00164
O19 -0.00056 0.00040 0.00179
O20 0.00109 -0.00096 0.00253
O21 -0.00192 -0.00040 0.00269
O22 -0.00238 -0.00377 -0.00101
O23 -0.00397 0.00716 -0.00706
O24 0.00092 -0.00278 -0.00307
O25 0.00185 -0.00300 0.00371
O26 0.00080 -0.00053 0.00214
O27 0.00121 -0.00102 0.00017
O28 0.00047 0.00087 0.00111
O29 0.00233 -0.00056 0.00590
O30 0.00291 -0.00101 -0.00097
O31 0.00046 -0.00386 0.00373
O32 -0.00076 0.00009 -0.00309
O33 -0.00301 0.00095 0.00209
O34 0.00119 0.00037 0.00183
O35 -0.00041 -0.00056 0.00007
O36 -0.00136 0.00069 -0.00057
K1 0.00128 0.00064 0.00179
K2 -0.00155 -0.00331 0.00174
K3 -0.00179 -0.00168 -0.00238
K4 0.00149 -0.00110 -0.00179
Rb1 -0.02234 -0.02871 0.03592
Rb2 0.00170 0.00130 -0.00602
Rb3 0.00005 -0.00124 -0.00028
Rb4 0.00109 0.00029 0.00224
Ta1 -0.00919 0.00787 -0.01600
Ta2 -0.00243 0.00193 -0.00291
Ta3 -0.00144 0.01017 -0.00066
Ta4 0.00028 -0.00897 0.00657
Ta5 0.00487 0.01178 0.00877
Ta6 -0.00095 -0.00033 0.00610
Ta7 -0.00277 0.00158 -0.00439
Ta8 0.01504 0.00630 -0.00915
Ta9 -0.00009 0.00038 -0.00275
Ta10 0.00224 0.00306 -0.01036
Ta11 0.00565 0.01600 -0.00120
Ta12 -0.00052 0.00012 -0.00391
Au1 0.00006 0.00066 -0.00018
Au2 0.00045 -0.00012 -0.00030
Au3 0.00089 0.00100 -0.00033
Au4 -0.00043 0.00002 -0.00028

Rb2 moved by 0.01500 -0.00006 0.00003
O1 -0.00041 0.00038 0.00031
O2 -0.00294 -0.00673 0.00610
O3 -0.00119 0.00058 -0.00195
O4 -0.00238 0.00401 0.00114
O5 0.00086 -0.00371 -0.00025
O6 0.00100 -0.00103 -0.00187
O7 0.00223 -0.00296 -0.00270
O8 0.00226 0.00162 0.00213
O9 -0.00142 -0.00108 0.00045
O10 -0.00184 -0.00165 -0.00053
O11 -0.00266 0.00668 -0.00102
O12 0.00865 0.00397 -0.00219
O13 -0.00061 -0.00049 -0.00011
O14 0.00456 -0.00899 0.00084
O15 0.00141 -0.00030 -0.00192
O16 0.00090 0.00029 -0.00020
O17 -0.00007 0.00089 0.00038
O18 -0.00011 -0.00216 0.00145
O19 -0.00080 0.00150 0.00055
O20 -0.00527 0.00110 0.00289
O21 -0.00059 -0.00035 0.00017
O22 0.00089 0.00010 0.00064
O23 -0.00306 0.00771 -0.00661
O24 0.00070 0.00057 0.00082
O25 -0.00050 -0.00255 0.00213
O26 0.00145 0.00031 0.00171
O27 0.00103 -0.00125 0.00095
O28 -0.00004 0.00116 0.00305
O29 0.00085 0.00386 -0.00207
O30 0.00110 0.00333 -0.00116
O31 -0.00663 -0.00425 0.00010
O32 -0.00135 -0.00066 0.00036
O33 0.00074 0.00173 -0.00160
O34 0.00337 0.00133 0.00108
O35 -0.00107 -0.00055 -0.00062
O36 -0.00148 0.00185 -0.00286
K1 0.00220 0.00411 -0.00066
K2 -0.00137 -0.00270 0.00011
K3 -0.00158 0.00073 0.00107
K4 0.00312 -0.00236 -0.00183
Rb1 -0.00075 -0.00041 -0.00434
Rb2 -0.02216 -0.00503 -0.00226
Rb3 0.00153 -0.00149 0.00028
Rb4 0.00334 -0.00009 0.00236
Ta1 0.01557 0.00059 -0.00143
Ta2 0.00406 0.00567 -0.00087
Ta3 0.00112 0.00065 0.00200
Ta4 0.00112 -0.00968 0.00310
Ta5 -0.00464 0.00966 0.00004
Ta6 -0.00318 -0.00295 -0.00069
Ta7 0.00361 0.00371 -0.00471
Ta8 0.00412 -0.00461 0.00359
Ta9 -0.00266 -0.00140 -0.00199
Ta10 0.00073 -0.00293 0.01093
Ta11 0.00130 -0.00553 -0.00303
Ta12 -0.00454 0.00576 -0.00302
Au1 0.00105 0.00402 0.00160
Au2 0.00032 -0.00011 0.00003
Au3 0.00058 0.00042 0.00016
Au4 -0.00047 -0.00027 -0.00002

Rb2 moved by -0.01500 0.00006 -0.00003
O1 -0.00097 0.00005 -0.00083
O2 0.00797 -0.00890 0.00704
O3 -0.00063 -0.00052 0.00486
O4 0.00006 -0.00430 -0.00244
O5 0.00140 0.00081 -0.00100
O6 0.00121 0.00001 -0.00235
O7 -0.00236 0.00238 0.00143
O8 -0.00221 0.00005 -0.00313
O9 -0.00217 -0.00122 0.00152
O10 -0.00035 0.00013 -0.00002
O11 -0.00494 0.00829 -0.00324
O12 -0.00601 -0.00462 0.00139
O13 -0.00240 0.00072 0.00111
O14 0.00301 -0.00600 0.00348
O15 0.00219 0.00262 -0.00004
O16 0.00132 0.00126 0.00078
O17 0.00013 -0.00029 0.00092
O18 0.00002 0.00047 -0.00047
O19 -0.00146 0.00141 0.00069
O20 0.00307 -0.00005 0.00133
O21 0.00257 0.00028 -0.00308
O22 0.00148 0.00024 0.00067
O23 -0.00197 0.00792 -0.00651
O24 0.00067 -0.00100 -0.00029
O25 0.00313 -0.00209 0.00233
O26 0.00042 -0.00070 0.00073
O27 0.00097 -0.00161 0.00041
O28 -0.00013 -0.00036 -0.00290
O29 0.00254 0.00284 0.00022
O30 0.00257 -0.00183 0.00012
O31 0.00326 -0.00242 0.00171
O32 -0.00233 -0.00084 0.00069
O33 -0.00273 0.00112 0.00024
O34 -0.00322 -0.00214 -0.00127
O35 -0.00080 0.00094 -0.00182
O36 -0.00116 0.00280 -0.00162
K1 0.00123 0.00130 0.00057
K2 -0.00206 -0.00270 -0.00004
K3 -0.00156 0.00117 0.00124
K4 0.00002 0.00048 -0.00047
Rb1 -0.00173 -0.00075 0.00250
Rb2 0.01906 0.00867 0.00137
Rb3 0.00174 -0.00156 0.00014
Rb4 -0.00090 0.00127 -0.00056
Ta1 -0.01993 0.00921 -0.00598
Ta2 -0.00688 -0.00522 -0.00178
Ta3 0.00167 -0.00120 0.00067
Ta4 0.00203 -0.00571 0.00004
Ta5 0.00160 0.00565 -0.00314
Ta6 -0.00384 -0.00174 0.00009
Ta7 -0.01006 -0.00216 0.00654
Ta8 0.00046 -0.00529 0.00388
Ta9 0.00425 0.00135 0.00117
Ta10 0.00561 0.00132 -0.01259
Ta11 0.00565 0.01021 0.00359
Ta12 0.00301 -0.00571 0.00382
Au1 -0.00143 -0.00323 -0.00150
Au2 0.00004 -0.00064 -0.00011
Au3 0.00079 0.00059 -0.00008
Au4 -0.00091 -0.00074 -0.00006

Rb2 moved by -0.00715 0.01319 -0.00001
O1 -0.00042 -0.00124 -0.00184
O2 0.00353 -0.00593 0.00586
O3 -0.00046 0.00116 0.00348
O4 0.00303 -0.00229 -0.00152
O5 -0.00062 -0.00336 -0.00084
O6 0.00080 -0.00008 -0.00197
O7 -0.00316 0.00728 0.00705
O8 -0.00061 0.00446 0.00148
O9 -0.00319 -0.00186 0.00285
O10 -0.00345 -0.00433 -0.00174
O11 -0.00277 0.01417 -0.01293
O12 0.00129 0.00190 -0.00098
O13 -0.00234 0.00118 0.00071
O14 0.00275 -0.00574 0.00181
O15 -0.00028 0.00017 -0.00071
O16 -0.00020 -0.00051 -0.00085
O17 0.00203 -0.00109 0.00234
O18 -0.00134 -0.00096 0.00142
O19 -0.00148 0.00149 0.00016
O20 0.00055 0.00025 0.00170
O21 0.00113 0.00000 -0.00129
O22 0.00140 0.00004 0.00059
O23 -0.00221 0.00778 -0.00636
O24 0.00219 -0.00229 -0.00111
O25 0.00126 -0.00270 0.00284
O26 0.00079 -0.00076 -0.00015
O27 0.00177 -0.00161 -0.00037
O28 0.00114 0.00221 -0.00084
O29 0.00250 0.00327 -0.00010
O30 0.00594 -0.00521 -0.00058
O31 0.00090 -0.00220 0.00134
O32 -0.00105 -0.00196 -0.00055
O33 -0.00158 -0.00326 0.00058
O34 0.00016 0.00038 0.00197
O35 -0.00072 -0.00175 -0.00010
O36 -0.00136 0.00304 -0.00174
K1 0.00276 0.00325 -0.00030
K2 -0.00180 -0.00263 0.00021
K3 -0.00183 0.00128 0.00119
K4 -0.00072 0.00068 -0.00031
Rb1 -0.00137 -0.00240 0.00052
Rb2 0.00186 -0.03792 0.00344
Rb3 0.00171 -0.00177 -0.00012
Rb4 -0.00048 0.00035 -0.00018
Ta1 -0.01383 0.00232 -0.00485
Ta2 0.00281 0.00417 -0.00131
Ta3 0.00326 -0.00024 0.00072
Ta4 -0.00291 0.00463 -0.00333
Ta5 0.00261 0.00972 0.00476
Ta6 -0.00557 0.00043 0.00088
Ta7 -0.00370 -0.00230 -0.00032
Ta8 0.00162 -0.00533 0.00311
Ta9 0.00085 -0.00061 0.00415
Ta10 0.00255 -0.00670 -0.01001
Ta11 -0.00375 0.01943 0.00778
Ta12 0.00670 0.00930 -0.00692
Au1 0.00267 0.00369 0.00172
Au2 0.00036 0.00002 -0.00002
Au3 0.00083 0.00135 -0.00033
Au4 -0.00060 -0.00037 -0.00005

Rb2 moved by 0.00715 -0.01319 0.00001
O1 -0.00096 0.00168 0.00134
O2 0.00153 -0.00972 0.00728
O3 -0.00144 -0.00112 -0.00056
O4 -0.00545 0.00191 0.00018
O5 0.00289 0.00045 -0.00041
O6 0.00140 -0.00093 -0.00224
O7 0.00317 -0.00826 -0.00884
O8 0.00072 -0.00277 -0.00240
O9 -0.00043 -0.00045 -0.00085
O10 0.00121 0.00274 0.00115
O11 -0.00478 0.00122 0.00804
O12 0.00169 -0.00215 -0.00002
O13 -0.00067 -0.00095 0.00031
O14 0.00484 -0.00926 0.00251
O15 0.00390 0.00214 -0.00128
O16 0.00243 0.00207 0.00144
O17 -0.00194 0.00168 -0.00101
O18 0.00126 -0.00075 -0.00044
O19 -0.00078 0.00143 0.00110
O20 -0.00277 0.00075 0.00251
O21 0.00083 -0.00007 -0.00159
O22 0.00098 0.00031 0.00074
O23 -0.00282 0.00784 -0.00676
O24 -0.00082 0.00185 0.00166
O25 0.00137 -0.00197 0.00162
O26 0.00107 0.00038 0.00257
O27 0.00021 -0.00125 0.00177
O28 -0.00131 -0.00138 0.00104
O29 0.00091 0.00343 -0.00172
O30 -0.00224 0.00666 -0.00044
O31 -0.00431 -0.00449 0.00049
O32 -0.00264 0.00045 0.00161
O33 -0.00037 0.00617 -0.00201
O34 -0.00001 -0.00128 -0.00209
O35 -0.00115 0.00214 -0.00235
O36 -0.00127 0.00162 -0.00272
K1 0.00068 0.00215 0.00022
K2 -0.00164 -0.00276 -0.00013
K3 -0.00131 0.00061 0.00112
K4 0.00383 -0.00258 -0.00198
Rb1 -0.00109 0.00124 -0.00232
Rb2 -0.00545 0.04118 -0.00281
Rb3 0.00156 -0.00128 0.00053
Rb4 0.00292 0.00080 0.00200
Ta1 0.00936 0.00768 -0.00257
Ta2 -0.00556 -0.00354 -0.00130
Ta3 -0.00046 -0.00033 0.00191
Ta4 0.00603 -0.01984 0.00633
Ta5 -0.00575 0.00557 -0.00790
Ta6 -0.00146 -0.00512 -0.00152
Ta7 -0.00266 0.00393 0.00202
Ta8 0.00295 -0.00459 0.00434
Ta9 0.00074 0.00050 -0.00499
Ta10 0.00382 0.00516 0.00823
Ta11 0.01084 -0.01494 -0.00736
Ta12 -0.00838 -0.00925 0.00785
Au1 -0.00299 -0.00294 -0.00160
Au2 0.00001 -0.00077 -0.00006
Au3 0.00054 -0.00034 0.00040
Au4 -0.00078 -0.00065 -0.00003

Rb2 moved by 0.00000 -0.00356 0.01457
O1 -0.00033 -0.00082 -0.00096
O2 0.00484 -0.00997 0.01013
O3 -0.00584 0.00052 0.00444
O4 0.00060 0.00154 0.00254
O5 0.00256 -0.00134 0.00132
O6 0.00186 -0.00024 -0.00417
O7 -0.00119 0.00296 0.00724
O8 0.00252 0.00329 0.00847
O9 0.00079 -0.00021 -0.00299
O10 0.00217 0.00340 0.00282
O11 -0.00559 -0.00039 0.01370
O12 -0.00018 -0.00246 0.00368
O13 -0.00189 -0.00083 -0.00278
O14 0.00288 -0.01017 -0.00070
O15 -0.00059 0.00018 0.00179
O16 -0.00085 -0.00150 -0.00190
O17 -0.00221 0.00139 -0.00218
O18 0.00083 -0.00008 -0.00032
O19 -0.00221 0.00154 -0.00157
O20 -0.00181 0.00053 0.00387
O21 0.00259 0.00012 -0.00390
O22 -0.00014 -0.00142 -0.00102
O23 -0.00254 0.00889 -0.00858
O24 -0.00011 0.00027 -0.00018
O25 0.00195 -0.00189 0.00401
O26 0.00139 -0.00118 0.00064
O27 0.00364 -0.00188 -0.00383
O28 0.00276 0.00041 -0.00315
O29 -0.00096 0.00434 -0.00453
O30 -0.00055 0.00225 0.00120
O31 -0.00011 -0.00354 0.00294
O32 -0.00095 -0.00171 -0.00123
O33 -0.00425 0.00327 0.00501
O34 0.00014 0.00320 -0.00141
O35 -0.00118 0.00158 -0.00181
O36 -0.00187 0.00178 -0.00490
K1 0.00061 0.00158 -0.00027
K2 -0.00170 -0.00260 0.00058
K3 -0.00154 0.00069 0.00220
K4 0.00150 -0.00067 -0.00234
Rb1 -0.00574 -0.00077 0.00480
Rb2 -0.00176 0.01525 -0.06402
Rb3 0.00168 -0.00179 0.00213
Rb4 0.00334 0.00041 0.00144
Ta1 -0.00072 0.00516 -0.01384
Ta2 -0.00431 -0.00298 -0.00995
Ta3 0.00167 0.00082 0.00820
Ta4 0.00600 -0.02214 0.00562
Ta5 0.00139 0.01572 0.00385
Ta6 -0.00354 -0.00220 0.00518
Ta7 -0.01082 -0.00206 0.00281
Ta8 0.00343 -0.00417 0.00947
Ta9 -0.00130 0.00453 0.00963
Ta10 0.01576 -0.00281 0.02027
Ta11 0.00286 0.00602 -0.00733
Ta12 -0.00488 -0.01344 -0.00032
Au1 0.00171 0.00424 0.00001
Au2 0.00002 -0.00079 0.00021
Au3 0.00087 0.00084 -0.00031
Au4 -0.00071 -0.00069 0.00032

Rb2 moved by 0.00000 0.00356 -0.01457
O1 -0.00105 0.00125 0.00041
O2 0.00021 -0.00565 0.00297
O3 0.00386 -0.00046 -0.00143
O4 -0.00295 -0.00191 -0.00387
O5 -0.00030 -0.00158 -0.00256
O6 0.00034 -0.00079 -0.00004
O7 0.00116 -0.00392 -0.00884
O8 -0.00228 -0.00130 -0.00883
O9 -0.00441 -0.00211 0.00498
O10 -0.00441 -0.00499 -0.00343
O11 -0.00205 0.01642 -0.01904
O12 0.00304 0.00209 -0.00463
O13 -0.00113 0.00105 0.00379
O14 0.00472 -0.00476 0.00505
O15 0.00420 0.00213 -0.00380
O16 0.00307 0.00305 0.00248
O17 0.00231 -0.00081 0.00351
O18 -0.00092 -0.00162 0.00131
O19 -0.00005 0.00137 0.00283
O20 -0.00039 0.00047 0.00035
O21 -0.00063 -0.00020 0.00102
O22 0.00251 0.00175 0.00234
O23 -0.00250 0.00673 -0.00453
O24 0.00149 -0.00071 0.00068
O25 0.00068 -0.00277 0.00047
O26 0.00049 0.00077 0.00181
O27 -0.00164 -0.00099 0.00520
O28 -0.00286 0.00041 0.00332
O29 0.00434 0.00237 0.00269
O30 0.00427 -0.00077 -0.00227
O31 -0.00329 -0.00317 -0.00108
O32 -0.00273 0.00022 0.00228
O33 0.00224 -0.00043 -0.00635
O34 0.00003 -0.00408 0.00142
O35 -0.00069 -0.00119 -0.00063
O36 -0.00078 0.00286 0.00044
K1 0.00284 0.00383 0.00020
K2 -0.00173 -0.00281 -0.00050
K3 -0.00160 0.00120 0.00011
K4 0.00164 -0.00123 0.00002
Rb1 0.00338 -0.00041 -0.00670
Rb2 -0.00182 -0.01293 0.06373
Rb3 0.00158 -0.00126 -0.00172
Rb4 -0.00091 0.00076 0.00039
Ta1 -0.00393 0.00475 0.00634
Ta2 0.00157 0.00361 0.00731
Ta3 0.00113 -0.00136 -0.00556
Ta4 -0.00297 0.00702 -0.00251
Ta5 -0.00444 -0.00053 -0.00691
Ta6 -0.00349 -0.00247 -0.00576
Ta7 0.00434 0.00364 -0.00115
Ta8 0.00117 -0.00573 -0.00202
Ta9 0.00287 -0.00453 -0.01040
Ta10 -0.00905 0.00114 -0.02167
Ta11 0.00412 -0.00122 0.00799
Ta12 0.00326 0.01338 0.00106
Au1 -0.00208 -0.00350 0.00005
Au2 0.00035 0.00005 -0.00030
Au3 0.00050 0.00018 0.00038
Au4 -0.00066 -0.00032 -0.00040

Ta1 moved by 0.01500 -0.00006 0.00003
O1 -0.00762 -0.00523 -0.01278
O2 0.08309 -0.09471 0.07616
O3 0.03487 -0.01947 -0.01257
O4 0.04773 0.02365 0.01853
O5 -0.01121 0.01254 -0.01197
O6 0.00307 0.00088 -0.00276
O7 -0.01939 0.00097 -0.01415
O8 -0.01178 0.01301 0.00374
O9 -0.00180 0.00051 0.00373
O10 0.01669 0.02528 0.01311
O11 -0.00522 0.01092 -0.00240
O12 -0.02088 0.01379 -0.00752
O13 -0.01200 0.00996 0.00939
O14 -0.00131 -0.00459 0.00283
O15 -0.02029 0.00528 0.01861
O16 -0.00031 0.00200 0.00132
O17 0.00131 -0.00406 0.00067
O18 -0.01217 0.01619 -0.00369
O19 -0.00235 0.00519 -0.00036
O20 0.06429 0.00366 -0.06554
O21 0.02046 0.00225 -0.03147
O22 -0.00030 -0.00456 -0.00371
O23 0.00077 0.00695 -0.00685
O24 0.00384 -0.00850 -0.01552
O25 0.02066 0.01346 -0.00423
O26 0.00022 0.00418 -0.00198
O27 0.00312 -0.00188 -0.00471
O28 -0.02082 -0.01454 -0.01354
O29 0.01392 -0.00318 0.01417
O30 0.01142 -0.01556 -0.00203
O31 0.06647 0.06335 0.02587
O32 -0.00484 -0.00018 -0.00059
O33 -0.02233 -0.00393 0.01712
O34 -0.02252 -0.01844 -0.00471
O35 -0.00185 -0.00011 -0.00172
O36 0.00229 0.00941 0.00606
K1 0.00337 -0.00258 0.00057
K2 -0.00463 -0.00402 -0.00422
K3 -0.00215 0.00279 0.00190
K4 0.00225 0.00862 -0.00239
Rb1 0.00019 -0.00283 0.00575
Rb2 0.01605 -0.00200 0.00053
Rb3 0.00347 -0.00129 0.00145
Rb4 0.00434 0.01060 -0.00964
Ta1 -0.48814 0.06146 -0.06708
Ta2 0.05989 -0.10752 0.00575
Ta3 0.00316 -0.00813 -0.00289
Ta4 -0.01759 -0.01262 -0.00364
Ta5 0.02381 0.00896 -0.00395
Ta6 -0.00354 0.00505 0.01378
Ta7 0.05313 -0.05562 0.08982
Ta8 -0.02074 -0.00393 0.01183
Ta9 0.01925 0.00068 0.00770
Ta10 0.06280 -0.00014 -0.08463
Ta11 0.06521 0.07687 0.04849
Ta12 0.03817 0.00045 -0.00190
Au1 -0.00190 -0.00507 0.00168
Au2 -0.00158 -0.00305 0.00093
Au3 -0.00773 -0.00872 0.00290
Au4 -0.00232 -0.00243 0.00077

Ta1 moved by -0.01500 0.00006 -0.00003
O1 0.00620 0.00566 0.01212
O2 -0.07713 0.08007 -0.06383
O3 -0.04008 0.02054 0.02077
O4 -0.05395 -0.02973 -0.02299
O5 0.01333 -0.01530 0.01065
O6 -0.00087 -0.00186 -0.00150
O7 0.01918 -0.00147 0.01281
O8 0.01179 -0.01126 -0.00475
O9 -0.00181 -0.00280 -0.00174
O10 -0.01883 -0.02669 -0.01358
O11 -0.00239 0.00404 -0.00189
O12 0.02381 -0.01390 0.00647
O13 0.00891 -0.00966 -0.00833
O14 0.00886 -0.01038 0.00150
O15 0.02379 -0.00289 -0.02047
O16 0.00252 -0.00043 -0.00073
O17 -0.00121 0.00462 0.00064
O18 0.01197 -0.01776 0.00463
O19 0.00008 -0.00225 0.00158
O20 -0.06208 -0.00508 0.06497
O21 -0.01838 -0.00232 0.02836
O22 0.00268 0.00486 0.00498
O23 -0.00577 0.00868 -0.00633
O24 -0.00241 0.00801 0.01592
O25 -0.01825 -0.01778 0.00859
O26 0.00162 -0.00455 0.00440
O27 -0.00109 -0.00099 0.00601
O28 0.02058 0.01528 0.01360
O29 -0.01044 0.00984 -0.01596
O30 -0.00764 0.01696 0.00099
O31 -0.06488 -0.06658 -0.01950
O32 0.00112 -0.00131 0.00163
O33 0.02018 0.00683 -0.01829
O34 0.02252 0.01749 0.00442
O35 -0.00003 0.00051 -0.00072
O36 -0.00490 -0.00472 -0.01051
K1 0.00012 0.00783 -0.00060
K2 0.00115 -0.00137 0.00427
K3 -0.00099 -0.00088 0.00043
K4 0.00085 -0.01043 0.00005
Rb1 -0.00258 0.00169 -0.00755
Rb2 -0.01946 0.00511 -0.00100
Rb3 -0.00019 -0.00176 -0.00101
Rb4 -0.00194 -0.00931 0.01134
Ta1 0.47963 -0.04790 0.05793
Ta2 -0.06197 0.10674 -0.00869
Ta3 -0.00033 0.00749 0.00557
Ta4 0.02055 -0.00266 0.00671
Ta5 -0.02673 0.00628 0.00078
Ta6 -0.00350 -0.00970 -0.01424
Ta7 -0.05889 0.05688 -0.08688
Ta8 0.02519 -0.00598 -0.00424
Ta9 -0.01759 -0.00075 -0.00839
Ta10 -0.05631 -0.00145 0.08296
Ta11 -0.05801 -0.07214 -0.04781
Ta12 -0.03945 -0.00045 0.00269
Au1 0.00153 0.00578 -0.00159
Au2 0.00194 0.00227 -0.00101
Au3 0.00905 0.00964 -0.00282
Au4 0.00095 0.00140 -0.00085

Ta1 moved by -0.00715 0.01319 -0.00001
O1 -0.00391 -0.00322 -0.00321
O2 -0.11825 0.31909 -0.21062
O3 -0.01943 0.03501 -0.00436
O4 0.01796 0.07270 0.00661
O5 0.01041 -0.01513 0.00828
O6 0.00187 -0.00440 -0.00053
O7 -0.00514 0.00541 -0.00641
O8 0.00790 -0.00626 -0.00411
O9 0.00203 -0.00282 -0.00556
O10 -0.00854 -0.02228 -0.01227
O11 0.00211 -0.00176 -0.00087
O12 0.01663 0.00127 0.00975
O13 0.00624 -0.00794 -0.00825
O14 0.00414 -0.00434 0.00047
O15 0.01871 -0.00246 -0.01750
O16 -0.00146 -0.00434 -0.00433
O17 -0.00189 -0.00205 -0.00212
O18 0.00427 0.00114 0.00400
O19 0.00009 -0.00139 0.00029
O20 -0.06364 0.03843 0.05745
O21 -0.00367 0.00264 0.00646
O22 -0.00330 -0.00414 -0.00118
O23 -0.00432 0.00845 -0.00429
O24 -0.00144 -0.00482 -0.00772
O25 0.01311 -0.00370 0.02135
O26 0.00122 -0.00936 0.00537
O27 0.00223 -0.00226 -0.00119
O28 0.00569 0.00647 0.00157
O29 -0.00483 0.00877 -0.00970
O30 0.00200 -0.00690 -0.00219
O31 -0.03807 0.03172 -0.03056
O32 0.00029 -0.00075 -0.00203
O33 -0.00801 -0.00068 0.00731
O34 0.01660 0.01545 0.00591
O35 0.00034 -0.00335 0.00128
O36 -0.00205 -0.00261 -0.00887
K1 -0.00228 0.01741 -0.00474
K2 -0.00074 -0.00431 0.00488
K3 -0.00072 -0.00035 0.00044
K4 0.00824 0.00500 0.00155
Rb1 -0.00669 -0.00450 -0.00794
Rb2 -0.01393 -0.00154 -0.00153
Rb3 0.00106 -0.00184 0.00027
Rb4 0.01041 -0.00177 -0.00358
Ta1 0.27638 -0.56412 0.15233
Ta2 -0.08200 0.08022 0.00612
Ta3 -0.00224 0.01037 0.00927
Ta4 0.00375 0.01074 0.01551
Ta5 -0.00815 0.00741 0.01162
Ta6 0.00141 0.00267 0.00589
Ta7 -0.02764 -0.04395 -0.02926
Ta8 0.01408 -0.00156 0.00337
Ta9 -0.01048 0.01011 -0.00082
Ta10 -0.03907 -0.00731 0.05318
Ta11 0.03768 0.03066 0.02015
Ta12 -0.01401 -0.00185 -0.01502
Au1 -0.00038 0.00681 -0.00095
Au2 -0.00020 0.00100 -0.00045
Au3 0.00932 0.01931 -0.00853
Au4 0.00033 0.00181 0.00004

Ta1 moved by 0.00715 -0.01319 0.00001
O1 0.00249 0.00367 0.00266
O2 0.11730 -0.31406 0.20509
O3 0.01513 -0.03440 0.00952
O4 -0.02195 -0.07287 -0.00861
O5 -0.00838 0.01227 -0.00969
O6 0.00031 0.00344 -0.00365
O7 0.00497 -0.00595 0.00505
O8 -0.00797 0.00821 0.00311
O9 -0.00568 0.00052 0.00764
O10 0.00638 0.02091 0.01184
O11 -0.00968 0.01675 -0.00343
O12 -0.01373 -0.00163 -0.01090
O13 -0.00938 0.00834 0.00939
O14 0.00343 -0.01065 0.00388
O15 -0.01528 0.00476 0.01567
O16 0.00370 0.00595 0.00496
O17 0.00202 0.00262 0.00349
O18 -0.00436 -0.00296 -0.00302
O19 -0.00235 0.00435 0.00096
O20 0.06492 -0.03819 -0.05694
O21 0.00561 -0.00280 -0.00932
O22 0.00571 0.00452 0.00253
O23 -0.00068 0.00714 -0.00880
O24 0.00286 0.00434 0.00820
O25 -0.00961 -0.00255 -0.01631
O26 0.00060 0.00911 -0.00301
O27 -0.00025 -0.00059 0.00258
O28 -0.00576 -0.00564 -0.00131
O29 0.00838 -0.00218 0.00804
O30 0.00178 0.00837 0.00117
O31 0.03428 -0.03819 0.03216
O32 -0.00401 -0.00074 0.00310
O33 0.00593 0.00351 -0.00863
O34 -0.01670 -0.01652 -0.00620
O35 -0.00223 0.00373 -0.00374
O36 -0.00057 0.00736 0.00450
K1 0.00572 -0.01199 0.00461
K2 -0.00272 -0.00108 -0.00486
K3 -0.00243 0.00227 0.00189
K4 -0.00507 -0.00692 -0.00384
Rb1 0.00425 0.00332 0.00609
Rb2 0.01059 0.00455 0.00114
Rb3 0.00222 -0.00120 0.00013
Rb4 -0.00800 0.00293 0.00542
Ta1 -0.27652 0.55519 -0.13845
Ta2 0.08096 -0.08084 -0.00915
Ta3 0.00508 -0.01107 -0.00674
Ta4 -0.00082 -0.02610 -0.01259
Ta5 0.00521 0.00787 -0.01484
Ta6 -0.00845 -0.00736 -0.00653
Ta7 0.02107 0.04683 0.03084
Ta8 -0.00961 -0.00841 0.00394
Ta9 0.01208 -0.01045 0.00004
Ta10 0.04609 0.00562 -0.05562
Ta11 -0.03064 -0.02581 -0.01948
Ta12 0.01277 0.00210 0.01600
Au1 0.00005 -0.00618 0.00100
Au2 0.00057 -0.00174 0.00035
Au3 -0.00795 -0.01861 0.00877
Au4 -0.00171 -0.00286 -0.00012

Ta1 moved by 0.00000 -0.00356 0.01457
O1 -0.00049 -0.00147 -0.00931
O2 0.09128 -0.27115 0.24137
O3 -0.03735 0.00627 0.07577
O4 0.00357 -0.01938 0.02807
O5 0.00654 -0.00707 0.01736
O6 0.00322 -0.00079 -0.01276
O7 -0.00454 -0.00193 -0.00272
O8 0.01004 -0.01275 -0.00193
O9 0.00506 -0.00133 -0.01072
O10 -0.00580 -0.01233 0.00067
O11 -0.00662 0.00913 -0.00256
O12 -0.00127 0.00536 0.01915
O13 0.00376 -0.00770 -0.01241
O14 0.00548 -0.00898 -0.00201
O15 0.00629 -0.00315 -0.00109
O16 -0.00448 -0.00641 -0.00828
O17 -0.00088 0.00290 -0.00637
O18 -0.00588 0.00645 0.00104
O19 -0.00343 0.00073 -0.00530
O20 0.00095 -0.04435 0.07693
O21 0.00446 -0.00013 -0.01969
O22 -0.00539 -0.00864 -0.00810
O23 -0.00474 0.01621 -0.02133
O24 -0.00258 -0.00522 -0.00632
O25 -0.02111 0.01663 0.02376
O26 0.00182 0.00248 -0.00144
O27 0.00966 -0.00276 -0.01393
O28 -0.00885 -0.00740 -0.00567
O29 -0.00895 0.00963 -0.02181
O30 0.00325 -0.00215 0.00174
O31 0.04256 0.01776 0.05796
O32 -0.00001 -0.00218 -0.00535
O33 -0.01375 0.00233 0.01850
O34 0.02119 0.01990 0.00811
O35 -0.00053 -0.00074 0.00204
O36 -0.00192 -0.00409 -0.01694
K1 0.00465 -0.00757 0.00381
K2 -0.00354 0.00083 0.01029
K3 -0.00225 -0.00059 0.00449
K4 -0.00093 0.00000 -0.00818
Rb1 0.00635 -0.00186 0.01176
Rb2 0.00163 0.00274 -0.01007
Rb3 0.00140 -0.00223 0.00560
Rb4 -0.01316 -0.00950 0.01391
Ta1 -0.06991 0.26612 -0.55652
Ta2 -0.02176 0.06211 -0.08758
Ta3 0.00151 0.00699 0.02685
Ta4 0.00170 -0.00561 0.01215
Ta5 -0.00133 0.01195 0.01358
Ta6 -0.00336 0.00210 0.02480
Ta7 0.05591 -0.01559 0.03729
Ta8 0.00982 -0.00203 0.04174
Ta9 -0.00164 0.00812 0.01525
Ta10 -0.06920 -0.00266 0.08688
Ta11 0.02972 0.02681 0.00185
Ta12 -0.00447 -0.01745 -0.02783
Au1 0.00303 0.00470 -0.00325
Au2 0.00008 -0.00190 0.00119
Au3 -0.00481 -0.01128 0.00522
Au4 -0.00001 0.00213 0.00031

Ta1 moved by 0.00000 0.00356 -0.01457
O1 -0.00094 0.00184 0.00858
O2 -0.09348 0.27532 -0.23911
O3 0.02974 -0.00472 -0.06733
O4 -0.00637 0.01931 -0.02969
O5 -0.00421 0.00408 -0.01846
O6 -0.00099 -0.00028 0.00852
O7 0.00430 0.00143 0.00123
O8 -0.00987 0.01436 0.00093
O9 -0.00860 -0.00099 0.01258
O10 0.00348 0.01062 -0.00131
O11 -0.00095 0.00580 -0.00178
O12 0.00426 -0.00556 -0.01997
O13 -0.00672 0.00786 0.01333
O14 0.00208 -0.00594 0.00629
O15 -0.00250 0.00537 -0.00105
O16 0.00663 0.00787 0.00876
O17 0.00094 -0.00235 0.00761
O18 0.00569 -0.00805 -0.00003
O19 0.00116 0.00217 0.00652
O20 0.00012 0.04412 -0.07560
O21 -0.00259 0.00003 0.01676
O22 0.00766 0.00884 0.00932
O23 -0.00030 -0.00061 0.00824
O24 0.00398 0.00469 0.00660
O25 0.02392 -0.02158 -0.01870
O26 0.00003 -0.00284 0.00387
O27 -0.00758 -0.00012 0.01518
O28 0.00867 0.00821 0.00587
O29 0.01240 -0.00296 0.01986
O30 0.00052 0.00348 -0.00281
O31 -0.04429 -0.02336 -0.05582
O32 -0.00365 0.00068 0.00633
O33 0.01154 0.00052 -0.01960
O34 -0.02084 -0.02056 -0.00825
O35 -0.00133 0.00109 -0.00442
O36 -0.00070 0.00866 0.01234
K1 -0.00123 0.01303 -0.00388
K2 0.00015 -0.00629 -0.01022
K3 -0.00090 0.00246 -0.00216
K4 0.00405 -0.00188 0.00582
Rb1 -0.00892 0.00070 -0.01366
Rb2 -0.00488 0.00029 0.00961
Rb3 0.00187 -0.00083 -0.00516
Rb4 0.01586 0.01083 -0.01223
Ta1 0.07332 -0.27832 0.55603
Ta2 0.01857 -0.06083 0.08448
Ta3 0.00126 -0.00743 -0.02401
Ta4 0.00132 -0.00953 -0.00883
Ta5 -0.00175 0.00331 -0.01641
Ta6 -0.00364 -0.00668 -0.02512
Ta7 -0.06138 0.01729 -0.03548
Ta8 -0.00519 -0.00776 -0.03408
Ta9 0.00315 -0.00816 -0.01598
Ta10 0.07450 0.00119 -0.08751
Ta11 -0.02207 -0.02146 -0.00072
Ta12 0.00295 0.01735 0.02825
Au1 -0.00334 -0.00395 0.00325
Au2 0.00029 0.00115 -0.00128
Au3 0.00616 0.01217 -0.00513
Au4 -0.00135 -0.00311 -0.00039

Ta2 moved by 0.01500 -0.00006 0.00003
O1 -0.01615 0.00506 0.00142
O2 -0.00438 0.00690 0.00044
O3 -0.01560 0.00235 0.01993
O4 -0.02625 -0.00968 -0.00711
O5 0.03088 -0.01242 0.00011
O6 0.00197 0.00074 -0.00204
O7 -0.02643 0.00327 -0.00541
O8 0.00192 0.00248 -0.00372
O9 0.01038 -0.00192 -0.02450
O10 0.11248 0.09177 0.04879
O11 -0.00160 -0.00942 -0.00339
O12 0.03855 0.00947 -0.02270
O13 -0.00002 -0.00056 0.00006
O14 0.00468 -0.02010 0.00995
O15 0.13600 -0.00943 -0.12170
O16 0.01269 0.01552 0.01971
O17 -0.01345 0.00344 -0.01357
O18 0.01352 -0.00151 -0.01265
O19 0.00144 0.00216 0.00049
O20 0.06019 -0.06662 0.04888
O21 0.00820 0.00422 -0.00356
O22 -0.00085 0.00120 0.00038
O23 -0.00281 0.00935 -0.00885
O24 -0.01351 0.00099 -0.00408
O25 0.02793 0.00144 0.01373
O26 0.00211 -0.00902 0.00571
O27 -0.00147 -0.00089 0.00112
O28 0.00595 -0.00008 -0.00232
O29 -0.00028 0.00449 -0.00097
O30 -0.01981 0.00656 0.00139
O31 0.01391 0.00201 0.01635
O32 -0.01812 0.00868 0.00883
O33 -0.02346 0.00370 0.00885
O34 -0.01322 -0.01266 -0.00993
O35 -0.00504 0.01069 -0.01098
O36 -0.00013 0.00449 -0.00366
K1 -0.00193 -0.01296 -0.00551
K2 -0.00625 -0.00399 0.00818
K3 0.00113 0.00123 0.00038
K4 0.00432 -0.00215 -0.00253
Rb1 0.00081 0.00046 0.00042
Rb2 0.00387 0.00929 -0.00137
Rb3 0.00136 0.00044 0.00099
Rb4 -0.00188 -0.00058 0.00359
Ta1 0.05882 -0.05452 -0.03954
Ta2 -0.50180 0.00062 0.01520
Ta3 -0.02053 -0.01093 0.00758
Ta4 0.05627 0.04359 0.06468
Ta5 0.06007 0.02211 -0.07744
Ta6 0.01503 -0.01573 0.00325
Ta7 -0.07983 -0.00489 0.01283
Ta8 0.00405 -0.00818 0.00314
Ta9 -0.00419 0.00902 -0.00086
Ta10 0.01840 0.00184 -0.00443
Ta11 0.06166 -0.00665 0.00269
Ta12 0.05615 -0.01560 0.06624
Au1 -0.00997 -0.01127 0.00779
Au2 -0.00294 -0.00291 -0.00015
Au3 0.00943 0.01849 -0.01122
Au4 -0.00225 -0.00343 0.00107

Ta2 moved by -0.01500 0.00006 -0.00003
O1 0.01477 -0.00460 -0.00188
O2 0.00940 -0.02253 0.01268
O3 0.01368 -0.00230 -0.01708
O4 0.02400 0.00922 0.00587
O5 -0.02799 0.00840 -0.00113
O6 0.00027 -0.00179 -0.00221
O7 0.02652 -0.00388 0.00428
O8 -0.00186 -0.00087 0.00276
O9 -0.01393 -0.00040 0.02629
O10 -0.11986 -0.10164 -0.05489
O11 -0.00597 0.02420 -0.00092
O12 -0.03414 -0.00828 0.02289
O13 -0.00301 0.00076 0.00086
O14 0.00291 0.00522 -0.00569
O15 -0.12610 0.01120 0.10897
O16 -0.01053 -0.01406 -0.01930
O17 0.01344 -0.00283 0.01478
O18 -0.01357 -0.00019 0.01352
O19 -0.00372 0.00078 0.00070
O20 -0.06341 0.07118 -0.04671
O21 -0.00621 -0.00429 0.00067
O22 0.00321 -0.00088 0.00092
O23 -0.00222 0.00629 -0.00430
O24 0.01487 -0.00138 0.00467
O25 -0.02636 -0.00580 -0.00779
O26 -0.00028 0.00867 -0.00332
O27 0.00349 -0.00197 0.00019
O28 -0.00609 0.00091 0.00250
O29 0.00364 0.00219 -0.00092
O30 0.02331 -0.00492 -0.00231
O31 -0.01727 -0.00876 -0.01448
O32 0.01451 -0.01019 -0.00784
O33 0.02133 -0.00076 -0.01023
O34 0.01328 0.01177 0.00967
O35 0.00315 -0.01025 0.00847
O36 -0.00249 0.00015 -0.00089
K1 0.00528 0.01832 0.00538
K2 0.00286 -0.00142 -0.00810
K3 -0.00427 0.00066 0.00196
K4 -0.00118 0.00023 0.00020
Rb1 -0.00327 -0.00162 -0.00224
Rb2 -0.00710 -0.00614 0.00092
Rb3 0.00191 -0.00349 -0.00054
Rb4 0.00433 0.00174 -0.00178
Ta1 -0.06355 0.06522 0.03202
Ta2 0.49762 0.00430 -0.00311
Ta3 0.02331 0.01047 -0.00470
Ta4 -0.05271 -0.05867 -0.06141
Ta5 -0.06362 -0.00698 0.07446
Ta6 -0.02203 0.01099 -0.00383
Ta7 0.07334 0.00658 -0.01106
Ta8 0.00054 -0.00169 0.00442
Ta9 0.00577 -0.00915 0.00017
Ta10 -0.01197 -0.00337 0.00283
Ta11 -0.05464 0.01116 -0.00246
Ta12 -0.05717 0.01538 -0.06439
Au1 0.00959 0.01214 -0.00773
Au2 0.00328 0.00213 0.00006
Au3 -0.00799 -0.01753 0.01128
Au4 0.00087 0.00239 -0.00114

Ta2 moved by -0.00715 0.01319 -0.00001
O1 0.00770 0.00060 -0.00103
O2 0.01660 -0.03167 0.01466
O3 0.02329 -0.00072 -0.03075
O4 0.03815 0.02946 0.00956
O5 -0.01020 0.04536 0.00861
O6 0.00478 -0.00503 -0.00535
O7 0.01261 0.00114 0.00378
O8 -0.00236 -0.00702 0.00433
O9 -0.00028 -0.00108 -0.00873
O10 0.03197 0.07838 0.02943
O11 -0.00616 -0.00085 -0.00373
O12 -0.02373 0.02997 -0.01518
O13 -0.00211 -0.00221 -0.00268
O14 -0.00056 0.00238 -0.00037
O15 -0.05292 0.03684 0.04979
O16 -0.00191 -0.00277 -0.00724
O17 -0.00654 -0.00194 -0.00307
O18 -0.00954 0.01816 0.00147
O19 -0.00373 0.00229 -0.00030
O20 -0.07298 0.16323 -0.09741
O21 0.00656 0.00013 -0.01548
O22 -0.00092 -0.00446 -0.00223
O23 -0.00099 0.00544 -0.00345
O24 0.00199 0.00427 0.00068
O25 -0.01632 0.02678 0.00308
O26 0.00006 0.00441 -0.00048
O27 0.00306 -0.00208 -0.00262
O28 -0.01154 -0.00894 -0.00728
O29 0.00309 0.00294 -0.00222
O30 -0.00739 0.00282 0.00207
O31 -0.01011 -0.00767 -0.02644
O32 0.00520 -0.00339 -0.00338
O33 0.01719 0.00839 -0.00775
O34 0.00742 0.01531 0.00533
O35 0.00435 0.00395 0.00196
O36 -0.00044 -0.00111 -0.00385
K1 -0.00965 0.02810 0.01408
K2 -0.00050 -0.00830 -0.00956
K3 -0.00291 0.00027 0.00127
K4 0.00015 0.00394 -0.00081
Rb1 -0.00479 0.00094 -0.00255
Rb2 0.00055 0.00429 -0.00109
Rb3 0.00258 -0.00198 0.00097
Rb4 0.00666 0.01220 -0.00714
Ta1 -0.12636 0.06346 0.07640
Ta2 0.23811 -0.43870 -0.05182
Ta3 0.00244 0.00515 0.01112
Ta4 0.03767 0.01231 0.02791
Ta5 -0.02952 -0.00811 0.03098
Ta6 -0.00697 0.00089 0.00439
Ta7 0.02371 0.00162 0.05913
Ta8 -0.00540 0.00363 0.01232
Ta9 0.01110 0.00296 0.00280
Ta10 -0.01327 0.00483 0.01132
Ta11 -0.02932 -0.02195 -0.00912
Ta12 -0.04493 -0.07587 -0.04028
Au1 0.01138 0.02597 -0.01643
Au2 0.00045 -0.00162 -0.00118
Au3 -0.00426 -0.01676 0.00441
Au4 -0.00020 0.00146 -0.00088

Ta2 moved by 0.00715 -0.01319 0.00001
O1 -0.00901 -0.00022 0.00049
O2 -0.01152 0.01614 -0.00159
O3 -0.02504 0.00079 0.03338
O4 -0.04016 -0.02959 -0.01076
O5 0.01660 -0.05382 -0.00558
O6 -0.00252 0.00396 0.00113
O7 -0.01244 -0.00173 -0.00500
O8 0.00240 0.00862 -0.00531
O9 -0.00326 -0.00126 0.01050
O10 -0.03595 -0.07914 -0.03100
O11 -0.00135 0.01564 -0.00055
O12 0.02587 -0.03038 0.01352
O13 -0.00091 0.00241 0.00359
O14 0.00816 -0.01716 0.00456
O15 0.05729 -0.03363 -0.05341
O16 0.00405 0.00417 0.00760
O17 0.00657 0.00249 0.00435
O18 0.00935 -0.01980 -0.00053
O19 0.00143 0.00063 0.00149
O20 0.06098 -0.14602 0.09350
O21 -0.00460 -0.00022 0.01249
O22 0.00325 0.00472 0.00350
O23 -0.00403 0.01018 -0.00966
O24 -0.00066 -0.00468 -0.00019
O25 0.01862 -0.03176 0.00148
O26 0.00178 -0.00483 0.00290
O27 -0.00100 -0.00079 0.00389
O28 0.01129 0.00967 0.00739
O29 0.00029 0.00375 0.00033
O30 0.01089 -0.00133 -0.00305
O31 0.00673 0.00092 0.02810
O32 -0.00873 0.00181 0.00432
O33 -0.01922 -0.00554 0.00642
O34 -0.00725 -0.01611 -0.00549
O35 -0.00617 -0.00365 -0.00430
O36 -0.00219 0.00573 -0.00069
K1 0.01323 -0.02304 -0.01451
K2 -0.00288 0.00280 0.00958
K3 -0.00024 0.00161 0.00107
K4 0.00299 -0.00580 -0.00150
Rb1 0.00229 -0.00212 0.00072
Rb2 -0.00383 -0.00125 0.00062
Rb3 0.00070 -0.00108 -0.00051
Rb4 -0.00413 -0.01090 0.00885
Ta1 0.11997 -0.05256 -0.08315
Ta2 -0.23225 0.42632 0.05483
Ta3 0.00036 -0.00555 -0.00821
Ta4 -0.03421 -0.02691 -0.02445
Ta5 0.02566 0.02328 -0.03330
Ta6 -0.00008 -0.00544 -0.00486
Ta7 -0.02957 0.00010 -0.05687
Ta8 0.00995 -0.01346 -0.00473
Ta9 -0.00953 -0.00298 -0.00345
Ta10 0.01958 -0.00644 -0.01287
Ta11 0.03616 0.02648 0.00941
Ta12 0.04361 0.07621 0.04120
Au1 -0.01172 -0.02530 0.01674
Au2 -0.00009 0.00086 0.00108
Au3 0.00567 0.01771 -0.00432
Au4 -0.00117 -0.00247 0.00080

Ta2 moved by 0.00000 -0.00356 0.01457
O1 0.00965 -0.00437 -0.00376
O2 -0.00297 -0.00616 0.01689
O3 -0.01078 -0.00169 0.02174
O4 -0.00806 -0.00435 0.00959
O5 0.02006 -0.04379 0.04085
O6 0.00481 -0.00413 -0.00850
O7 0.02267 -0.00170 0.00796
O8 0.00096 0.00693 -0.00614
O9 0.00119 -0.00409 -0.00970
O10 0.02662 0.02454 0.04570
O11 -0.00196 0.00212 0.00022
O12 0.01594 0.01008 0.03490
O13 -0.00628 0.00082 -0.00937
O14 0.00697 0.00322 -0.00989
O15 -0.11337 0.00972 0.16334
O16 -0.01007 -0.01620 -0.02539
O17 -0.00358 0.00058 -0.00631
O18 -0.00286 -0.00488 -0.01093
O19 -0.00482 0.00631 -0.01007
O20 0.01102 -0.05972 0.09294
O21 0.01141 -0.00331 -0.02045
O22 -0.00400 -0.00775 -0.00749
O23 -0.00404 0.01258 -0.01487
O24 -0.00299 -0.00298 0.00016
O25 -0.00288 -0.01210 0.03170
O26 0.00018 0.01120 -0.00656
O27 0.01189 -0.00255 -0.01734
O28 -0.00778 -0.01048 -0.00706
O29 -0.00136 0.00255 -0.00806
O30 -0.00371 -0.00034 0.00658
O31 0.01259 -0.01447 0.02676
O32 0.01540 -0.00837 -0.01353
O33 -0.02566 -0.00053 0.02917
O34 -0.01195 -0.01338 -0.00708
O35 -0.00595 0.00659 -0.00758
O36 0.00002 0.00292 -0.01101
K1 -0.00083 0.01342 -0.00668
K2 0.00617 -0.00623 0.01924
K3 -0.00269 0.00039 0.00640
K4 0.00182 -0.00254 -0.00489
Rb1 -0.00188 -0.00221 0.00068
Rb2 -0.00246 0.00003 -0.00845
Rb3 0.00205 -0.00197 0.00675
Rb4 0.00101 -0.00757 0.00347
Ta1 0.03061 0.00915 -0.10425
Ta2 0.00293 0.06177 -0.50097
Ta3 0.00987 0.01360 0.03426
Ta4 0.02213 0.01092 0.01448
Ta5 -0.07453 -0.00335 0.07891
Ta6 -0.01024 0.00667 0.02282
Ta7 -0.00105 0.06357 0.04716
Ta8 0.00000 -0.00017 0.02867
Ta9 0.00207 -0.00343 0.02515
Ta10 0.01473 0.00003 0.00505
Ta11 0.00709 0.01548 -0.03121
Ta12 0.07685 0.00847 0.02903
Au1 -0.00666 -0.02006 0.01186
Au2 -0.00181 -0.00553 0.00384
Au3 -0.00934 -0.01905 0.00891
Au4 -0.00213 -0.00420 0.00236

Ta2 moved by 0.00000 0.00356 -0.01457
O1 -0.01098 0.00477 0.00315
O2 0.00789 -0.00931 -0.00376
O3 0.00862 0.00178 -0.01851
O4 0.00555 0.00392 -0.01082
O5 -0.01491 0.03769 -0.04038
O6 -0.00256 0.00309 0.00422
O7 -0.02262 0.00114 -0.00919
O8 -0.00091 -0.00520 0.00517
O9 -0.00463 0.00181 0.01131
O10 -0.02891 -0.02642 -0.04639
O11 -0.00561 0.01265 -0.00454
O12 -0.01229 -0.00962 -0.03600
O13 0.00321 -0.00056 0.01028
O14 0.00054 -0.01798 0.01411
O15 0.12987 -0.00863 -0.17777
O16 0.01217 0.01765 0.02583
O17 0.00352 0.00003 0.00741
O18 0.00271 0.00314 0.01184
O19 0.00254 -0.00331 0.01121
O20 -0.01634 0.06580 -0.09002
O21 -0.00937 0.00320 0.01741
O22 0.00629 0.00798 0.00870
O23 -0.00098 0.00303 0.00169
O24 0.00431 0.00255 0.00028
O25 0.00379 0.00838 -0.02484
O26 0.00167 -0.01145 0.00893
O27 -0.00977 -0.00031 0.01849
O28 0.00758 0.01120 0.00718
O29 0.00473 0.00412 0.00616
O30 0.00718 0.00185 -0.00753
O31 -0.01576 0.00763 -0.02461
O32 -0.01897 0.00685 0.01444
O33 0.02340 0.00342 -0.03024
O34 0.01194 0.01241 0.00683
O35 0.00402 -0.00617 0.00512
O36 -0.00264 0.00175 0.00645
K1 0.00419 -0.00794 0.00664
K2 -0.00974 0.00089 -0.01938
K3 -0.00047 0.00151 -0.00403
K4 0.00132 0.00063 0.00252
Rb1 -0.00058 0.00104 -0.00246
Rb2 -0.00079 0.00304 0.00794
Rb3 0.00123 -0.00108 -0.00626
Rb4 0.00143 0.00875 -0.00164
Ta1 -0.03467 0.00057 0.09575
Ta2 -0.01835 -0.06372 0.50745
Ta3 -0.00712 -0.01416 -0.03128
Ta4 -0.01836 -0.02565 -0.01061
Ta5 0.07126 0.01840 -0.08154
Ta6 0.00322 -0.01135 -0.02308
Ta7 -0.00545 -0.06091 -0.04482
Ta8 0.00456 -0.00966 -0.02098
Ta9 -0.00051 0.00326 -0.02569
Ta10 -0.00814 -0.00164 -0.00681
Ta11 0.00015 -0.01076 0.03159
Ta12 -0.07718 -0.00837 -0.02799
Au1 0.00620 0.02053 -0.01172
Au2 0.00215 0.00472 -0.00387
Au3 0.01065 0.01986 -0.00889
Au4 0.00073 0.00315 -0.00242

Ta4 moved by 0.01500 -0.00006 0.00003
O1 -0.02415 0.01029 -0.00386
O2 -0.00042 -0.00505 0.00564
O3 -0.00249 0.00134 0.00546
O4 0.01818 0.02702 0.01464
O5 -0.01014 -0.00167 -0.01063
O6 -0.01771 0.01246 0.00480
O7 -0.02416 0.01969 -0.01128
O8 0.00253 0.00109 -0.00166
O9 0.02605 0.00669 -0.00428
O10 0.03675 -0.00322 0.02952
O11 0.11616 -0.16250 0.03073
O12 -0.00599 -0.00489 -0.01216
O13 0.00364 0.00352 0.01163
O14 0.00095 -0.00517 0.00247
O15 -0.02329 -0.00743 0.01595
O16 -0.02328 -0.01796 -0.00724
O17 0.06773 0.05024 0.05765
O18 -0.00213 -0.00133 -0.00081
O19 0.00698 -0.00522 0.01206
O20 0.01013 -0.01938 0.00196
O21 0.00067 -0.00117 -0.00431
O22 -0.02362 -0.01826 -0.01550
O23 -0.00581 0.00730 -0.00842
O24 -0.00296 0.02402 -0.00799
O25 0.00456 -0.00689 -0.00541
O26 0.00337 0.00090 0.00113
O27 0.01857 0.00249 -0.02759
O28 -0.00010 -0.00200 -0.00214
O29 -0.00104 0.00504 -0.00207
O30 0.09094 0.01808 -0.07116
O31 -0.00057 -0.00682 0.00172
O32 -0.02154 0.01964 -0.00027
O33 -0.02291 0.00673 0.02195
O34 0.00034 0.00207 0.00093
O35 -0.00315 -0.00069 -0.00004
O36 -0.00818 0.00578 0.00659
K1 0.02516 0.00003 0.00270
K2 -0.00661 0.00530 -0.00202
K3 -0.00183 -0.00062 0.00238
K4 0.00445 0.00259 -0.00867
Rb1 0.00210 -0.01049 -0.00202
Rb2 -0.00211 -0.00383 0.00312
Rb3 -0.00147 0.00154 0.00394
Rb4 0.01190 0.01978 -0.00092
Ta1 -0.02135 -0.00284 -0.00541
Ta2 0.05322 0.07081 0.03682
Ta3 0.06325 0.00190 -0.07316
Ta4 -0.52897 0.11631 -0.03734
Ta5 0.04868 0.01151 -0.00188
Ta6 0.06752 -0.06217 0.07789
Ta7 -0.00444 0.00674 0.00855
Ta8 0.02752 0.00116 0.00543
Ta9 -0.02308 0.00350 0.00791
Ta10 0.00499 -0.00665 -0.00645
Ta11 0.07817 -0.10680 -0.03355
Ta12 0.01887 -0.00357 -0.00632
Au1 -0.00043 -0.00120 0.00186
Au2 0.00087 0.00185 -0.00071
Au3 -0.00050 -0.00110 0.00017
Au4 0.00017 0.00149 -0.00036

Ta4 moved by -0.01500 0.00006 -0.00003
O1 0.02267 -0.00985 0.00338
O2 0.00547 -0.01054 0.00746
O3 0.00053 -0.00127 -0.00258
O4 -0.02060 -0.02743 -0.01606
O5 0.01245 -0.00126 0.00939
O6 0.01999 -0.01353 -0.00896
O7 0.02426 -0.02042 0.01001
O8 -0.00244 0.00061 0.00070
O9 -0.02715 -0.00804 0.00217
O10 -0.03648 0.00450 -0.02625
O11 -0.12375 0.17213 -0.03382
O12 0.00900 0.00465 0.01119
O13 -0.00667 -0.00330 -0.01062
O14 0.00662 -0.00989 0.00183
O15 0.02704 0.00972 -0.01811
O16 0.02557 0.01957 0.00791
O17 -0.07185 -0.05161 -0.06180
O18 0.00205 -0.00037 0.00179
O19 -0.00927 0.00815 -0.01081
O20 -0.01241 0.02044 0.00222
O21 0.00129 0.00110 0.00144
O22 0.02609 0.01866 0.01691
O23 0.00080 0.00832 -0.00468
O24 0.00447 -0.02485 0.00864
O25 -0.00193 0.00227 0.00990
O26 -0.00151 -0.00129 0.00132
O27 -0.01663 -0.00535 0.02908
O28 -0.00005 0.00282 0.00233
O29 0.00445 0.00165 0.00025
O30 -0.09386 -0.01547 0.07703
O31 -0.00283 0.00015 0.00011
O32 0.01799 -0.02124 0.00135
O33 0.02102 -0.00391 -0.02347
O34 -0.00019 -0.00291 -0.00111
O35 0.00129 0.00108 -0.00241
O36 0.00558 -0.00115 -0.01113
K1 -0.02141 0.00530 -0.00272
K2 0.00318 -0.01070 0.00209
K3 -0.00131 0.00252 -0.00008
K4 -0.00131 -0.00452 0.00642
Rb1 -0.00461 0.00937 0.00023
Rb2 -0.00117 0.00697 -0.00361
Rb3 0.00477 -0.00460 -0.00351
Rb4 -0.00953 -0.01888 0.00275
Ta1 0.01683 0.01277 -0.00200
Ta2 -0.05600 -0.07017 -0.03924
Ta3 -0.06033 -0.00244 0.07544
Ta4 0.53861 -0.12970 0.03816
Ta5 -0.05204 0.00381 -0.00122
Ta6 -0.07512 0.05769 -0.07955
Ta7 -0.00197 -0.00513 -0.00686
Ta8 -0.02304 -0.01111 0.00196
Ta9 0.02472 -0.00358 -0.00879
Ta10 0.00143 0.00506 0.00471
Ta11 -0.07203 0.11260 0.03502
Ta12 -0.02052 0.00368 0.00719
Au1 0.00005 0.00194 -0.00179
Au2 -0.00051 -0.00260 0.00062
Au3 0.00187 0.00210 -0.00014
Au4 -0.00155 -0.00252 0.00029

Ta4 moved by -0.00715 0.01319 -0.00001
O1 0.01671 0.00317 0.00603
O2 0.00765 -0.01563 0.01222
O3 0.00205 -0.00168 -0.00287
O4 -0.00980 -0.02096 -0.01457
O5 0.00075 0.00162 -0.00284
O6 0.00760 -0.00030 -0.00794
O7 0.01669 -0.01722 0.00576
O8 -0.00082 0.00111 0.00248
O9 0.00211 0.03889 -0.02901
O10 0.00377 0.05022 0.02007
O11 -0.20499 0.45213 -0.08564
O12 -0.00048 -0.00201 0.00038
O13 -0.00259 0.00072 -0.00358
O14 0.00513 -0.02235 0.00139
O15 0.00043 0.00130 0.00116
O16 0.00947 0.00750 0.00390
O17 -0.04412 0.04001 -0.02797
O18 0.00117 -0.00126 -0.00116
O19 -0.00437 0.00488 -0.00289
O20 -0.00278 -0.00347 0.00051
O21 0.00206 0.00028 -0.00294
O22 0.01242 0.01469 0.00716
O23 -0.00135 0.00722 -0.00783
O24 0.04473 -0.00730 0.01364
O25 0.00005 -0.00369 0.00042
O26 -0.00032 0.00118 0.00053
O27 -0.00495 0.00173 0.01242
O28 -0.00134 0.00077 0.00071
O29 0.00302 0.00276 -0.00140
O30 -0.06895 0.04414 0.04456
O31 -0.00377 -0.00352 -0.00107
O32 0.00800 -0.00407 0.00372
O33 0.01440 0.00014 -0.01825
O34 -0.00141 -0.00434 -0.00136
O35 -0.00029 0.00172 -0.00299
O36 0.00137 0.00236 -0.00666
K1 -0.01456 -0.00347 -0.00212
K2 0.00553 0.00401 -0.00551
K3 -0.00193 0.00217 0.00096
K4 0.00196 -0.00397 0.00047
Rb1 -0.01109 0.01322 0.00299
Rb2 -0.00309 0.01532 -0.01214
Rb3 0.00486 0.00005 0.00648
Rb4 0.01308 0.00236 0.00076
Ta1 0.00260 0.02476 0.00284
Ta2 0.01745 0.01043 0.00777
Ta3 -0.01554 -0.01003 0.02498
Ta4 0.35430 -0.65458 0.05201
Ta5 -0.02225 0.01984 -0.01017
Ta6 -0.04618 -0.04518 -0.06086
Ta7 -0.00042 0.00134 0.00238
Ta8 -0.00861 -0.00742 0.00690
Ta9 0.01143 -0.00471 -0.00513
Ta10 0.00068 0.00305 0.00227
Ta11 -0.08569 0.06101 0.05823
Ta12 -0.00880 0.00476 0.00943
Au1 -0.00078 -0.00056 -0.00014
Au2 0.00001 -0.00128 0.00030
Au3 0.00099 0.00003 0.00118
Au4 -0.00121 -0.00188 -0.00001

Ta4 moved by 0.00715 -0.01319 0.00001
O1 -0.01797 -0.00257 -0.00646
O2 -0.00268 0.00003 0.00084
O3 -0.00398 0.00174 0.00566
O4 0.00736 0.02046 0.01305
O5 0.00161 -0.00455 0.00166
O6 -0.00529 -0.00092 0.00381
O7 -0.01655 0.01667 -0.00702
O8 0.00090 0.00058 -0.00350
O9 -0.00514 -0.04221 0.03096
O10 -0.00553 -0.05303 -0.02062
O11 0.21462 -0.47749 0.09090
O12 0.00354 0.00181 -0.00138
O13 -0.00045 -0.00054 0.00446
O14 0.00250 0.00750 0.00298
O15 0.00334 0.00106 -0.00324
O16 -0.00701 -0.00572 -0.00320
O17 0.04506 -0.04004 0.02996
O18 -0.00123 -0.00043 0.00212
O19 0.00205 -0.00189 0.00407
O20 0.00042 0.00463 0.00367
O21 -0.00008 -0.00035 0.00002
O22 -0.01005 -0.01423 -0.00585
O23 -0.00369 0.00834 -0.00525
O24 -0.04408 0.00855 -0.01345
O25 0.00257 -0.00093 0.00406
O26 0.00218 -0.00155 0.00190
O27 0.00691 -0.00451 -0.01099
O28 0.00118 0.00004 -0.00055
O29 0.00037 0.00392 -0.00044
O30 0.07068 -0.04322 -0.04338
O31 0.00034 -0.00316 0.00288
O32 -0.01167 0.00267 -0.00261
O33 -0.01623 0.00277 0.01666
O34 0.00154 0.00350 0.00116
O35 -0.00158 -0.00130 0.00054
O36 -0.00391 0.00221 0.00202
K1 0.01813 0.00897 0.00204
K2 -0.00882 -0.00937 0.00550
K3 -0.00121 -0.00028 0.00133
K4 0.00116 0.00207 -0.00275
Rb1 0.00875 -0.01446 -0.00487
Rb2 -0.00018 -0.01241 0.01188
Rb3 -0.00162 -0.00309 -0.00612
Rb4 -0.01067 -0.00112 0.00104
Ta1 -0.00696 -0.01477 -0.01016
Ta2 -0.02044 -0.01033 -0.01051
Ta3 0.01785 0.00958 -0.02190
Ta4 -0.36599 0.68201 -0.06165
Ta5 0.01885 -0.00479 0.00689
Ta6 0.03899 0.03929 0.05960
Ta7 -0.00602 0.00026 -0.00062
Ta8 0.01315 -0.00238 0.00055
Ta9 -0.00979 0.00464 0.00439
Ta10 0.00574 -0.00461 -0.00385
Ta11 0.09095 -0.05594 -0.05629
Ta12 0.00714 -0.00473 -0.00853
Au1 0.00039 0.00130 0.00016
Au2 0.00035 0.00051 -0.00038
Au3 0.00037 0.00098 -0.00112
Au4 -0.00017 0.00084 -0.00005

Ta4 moved by 0.00000 -0.00356 0.01457
O1 -0.00727 0.00458 0.02638
O2 0.00166 -0.00838 0.00706
O3 0.00514 -0.00011 -0.00997
O4 -0.00217 -0.00863 0.00068
O5 -0.00507 0.00011 -0.00860
O6 0.01657 -0.01653 -0.00509
O7 0.00937 -0.00521 0.01689
O8 0.00251 0.00257 -0.00973
O9 -0.02220 -0.03890 0.05347
O10 0.00729 -0.01470 0.02863
O11 0.07027 -0.17955 0.07797
O12 -0.00343 -0.00446 -0.01305
O13 -0.00221 -0.00362 -0.01877
O14 0.00463 -0.00479 0.00753
O15 -0.01726 -0.00304 0.02176
O16 0.02503 0.02276 0.01168
O17 0.05161 0.04472 0.08809
O18 0.00082 -0.00103 -0.00507
O19 -0.00504 0.01205 -0.01416
O20 0.00449 -0.01203 0.00368
O21 0.00768 -0.00115 -0.01441
O22 -0.00943 -0.00695 -0.00693
O23 -0.00215 0.00529 -0.00498
O24 -0.02221 0.00778 0.04508
O25 0.00107 -0.00604 -0.00574
O26 -0.00201 0.00814 -0.00861
O27 0.00627 0.00228 -0.02111
O28 -0.00529 -0.00584 -0.00769
O29 -0.00170 0.00242 -0.00781
O30 -0.03651 -0.05209 0.09245
O31 -0.00388 -0.00196 -0.00557
O32 -0.01118 0.01409 0.00672
O33 0.00374 -0.00483 -0.00294
O34 -0.00475 -0.00628 -0.00652
O35 -0.00154 0.00333 -0.00593
O36 0.00510 -0.00079 -0.01560
K1 0.00633 0.00379 -0.00757
K2 -0.00455 -0.01308 -0.00246
K3 -0.00131 -0.00002 0.00378
K4 -0.00320 -0.00349 0.00742
Rb1 0.00189 -0.00196 -0.00655
Rb2 0.00030 -0.00609 0.00553
Rb3 0.00272 0.00545 0.00530
Rb4 -0.00279 -0.00033 -0.00866
Ta1 -0.00612 0.01340 0.00826
Ta2 0.04765 0.05042 0.01893
Ta3 -0.07538 -0.00239 0.08302
Ta4 -0.06213 0.20154 -0.44129
Ta5 -0.00279 -0.00573 -0.03749
Ta6 0.07119 -0.06278 0.02450
Ta7 -0.00208 0.00482 0.02188
Ta8 -0.00029 0.00829 0.02086
Ta9 0.00154 -0.00228 0.03533
Ta10 0.00220 0.00329 0.02205
Ta11 -0.02833 0.07567 -0.07000
Ta12 0.00174 0.00218 0.01687
Au1 -0.00127 -0.00339 0.00257
Au2 -0.00141 -0.00477 0.00247
Au3 0.00013 -0.00147 0.00328
Au4 -0.00198 -0.00429 0.00215

Ta4 moved by 0.00000 0.00356 -0.01457
O1 0.00596 -0.00414 -0.02714
O2 0.00339 -0.00726 0.00609
O3 -0.00718 0.00019 0.01300
O4 -0.00011 0.00842 -0.00197
O5 0.00738 -0.00308 0.00746
O6 -0.01456 0.01571 0.00092
O7 -0.00955 0.00469 -0.01838
O8 -0.00246 -0.00085 0.00883
O9 0.02402 0.03895 -0.05699
O10 -0.00761 0.01474 -0.02792
O11 -0.07570 0.18965 -0.08355
O12 0.00649 0.00428 0.01220
O13 -0.00084 0.00390 0.01998
O14 0.00292 -0.01026 -0.00328
O15 0.02108 0.00542 -0.02402
O16 -0.02306 -0.02140 -0.01115
O17 -0.05593 -0.04621 -0.08988
O18 -0.00092 -0.00067 0.00612
O19 0.00280 -0.00923 0.01559
O20 -0.00677 0.01316 0.00052
O21 -0.00577 0.00109 0.01162
O22 0.01189 0.00732 0.00825
O23 -0.00287 0.01034 -0.00817
O24 0.02409 -0.00857 -0.04489
O25 0.00156 0.00142 0.01032
O26 0.00389 -0.00857 0.01111
O27 -0.00421 -0.00517 0.02259
O28 0.00521 0.00675 0.00794
O29 0.00511 0.00428 0.00602
O30 0.03381 0.05425 -0.08877
O31 0.00053 -0.00474 0.00749
O32 0.00768 -0.01573 -0.00573
O33 -0.00586 0.00778 0.00170
O34 0.00495 0.00552 0.00642
O35 -0.00032 -0.00300 0.00355
O36 -0.00775 0.00547 0.01119
K1 -0.00298 0.00159 0.00753
K2 0.00117 0.00784 0.00259
K3 -0.00184 0.00194 -0.00149
K4 0.00628 0.00161 -0.00973
Rb1 -0.00441 0.00085 0.00480
Rb2 -0.00354 0.00910 -0.00601
Rb3 0.00055 -0.00860 -0.00491
Rb4 0.00535 0.00156 0.01052
Ta1 0.00155 -0.00357 -0.01591
Ta2 -0.05083 -0.05027 -0.02184
Ta3 0.07942 0.00182 -0.08171
Ta4 0.06615 -0.21371 0.44981
Ta5 -0.00033 0.02118 0.03481
Ta6 -0.07948 0.05844 -0.02542
Ta7 -0.00437 -0.00325 -0.02037
Ta8 0.00491 -0.01830 -0.01352
Ta9 -0.00002 0.00218 -0.03648
Ta10 0.00429 -0.00499 -0.02400
Ta11 0.03555 -0.07177 0.07116
Ta12 -0.00327 -0.00213 -0.01630
Au1 0.00090 0.00416 -0.00253
Au2 0.00179 0.00408 -0.00259
Au3 0.00125 0.00249 -0.00324
Au4 0.00061 0.00330 -0.00224

Ta6 moved by 0.01500 -0.00006 0.00003
O1 0.06562 0.02280 0.00048
O2 0.00286 -0.01029 0.00839
O3 -0.00195 -0.00019 -0.00034
O4 0.00731 0.00300 -0.00455
O5 -0.00062 -0.00194 -0.00001
O6 -0.02342 0.00746 -0.00236
O7 0.01811 0.00623 0.01708
O8 -0.01243 0.00704 0.00615
O9 -0.03211 -0.00216 0.01665
O10 -0.01744 -0.01532 -0.01355
O11 -0.01467 0.02296 -0.00722
O12 0.00087 0.00023 -0.00112
O13 -0.01751 0.00698 0.00039
O14 -0.00664 0.01113 0.00144
O15 -0.01497 0.00014 0.01750
O16 -0.02480 -0.00912 -0.00874
O17 0.05685 -0.07162 0.01266
O18 0.00061 -0.00095 0.00102
O19 -0.02004 -0.00145 -0.00333
O20 -0.00269 0.00024 0.00127
O21 0.01495 -0.00633 -0.02910
O22 0.08670 0.05510 0.05100
O23 -0.00236 -0.00986 -0.00035
O24 0.05687 0.00462 -0.02369
O25 0.00001 -0.00416 0.00277
O26 0.00269 -0.01299 0.01321
O27 0.03928 0.01666 -0.02207
O28 0.01184 0.01961 0.01407
O29 -0.01403 0.00309 -0.01540
O30 0.02279 -0.00568 -0.01651
O31 -0.00044 -0.00282 0.00033
O32 0.02511 -0.02866 0.02237
O33 0.00738 0.00426 -0.00263
O34 -0.00213 0.00024 -0.00061
O35 -0.00107 0.00173 -0.00302
O36 -0.01286 0.00450 -0.00702
K1 0.00957 0.00560 -0.00498
K2 0.00692 0.00486 0.00016
K3 -0.00808 0.00560 0.00384
K4 -0.00096 -0.00085 -0.00196
Rb1 -0.00159 -0.00037 -0.00351
Rb2 -0.00131 -0.00065 -0.00075
Rb3 -0.00056 -0.01109 -0.00282
Rb4 -0.00469 0.00086 -0.00120
Ta1 -0.00231 0.01054 -0.00215
Ta2 0.01724 0.00651 -0.00664
Ta3 0.05960 -0.00604 0.00324
Ta4 0.07332 -0.01737 0.07753
Ta5 0.07362 -0.05159 -0.04941
Ta6 -0.43345 0.02332 -0.03281
Ta7 -0.02391 -0.00861 0.01078
Ta8 0.06412 0.06742 0.04795
Ta9 0.06044 -0.01787 -0.07773
Ta10 0.01843 -0.01079 0.00614
Ta11 -0.11032 -0.01804 0.00923
Ta12 0.00167 -0.00257 -0.00070
Au1 0.00132 0.00201 -0.00042
Au2 0.00162 0.00265 -0.00099
Au3 0.00185 0.00451 -0.00093
Au4 -0.00021 -0.00250 0.00298

Ta6 moved by -0.01500 0.00006 -0.00003
O1 -0.06870 -0.02257 0.00199
O2 0.00216 -0.00531 0.00471
O3 -0.00002 0.00027 0.00323
O4 -0.00959 -0.00325 0.00330
O5 0.00285 -0.00097 -0.00128
O6 0.02542 -0.00828 -0.00176
O7 -0.01816 -0.00686 -0.01836
O8 0.01253 -0.00535 -0.00717
O9 0.02828 -0.00006 -0.01461
O10 0.01505 0.01364 0.01282
O11 0.00707 -0.00797 0.00283
O12 0.00214 -0.00049 0.00004
O13 0.01450 -0.00673 0.00072
O14 0.01421 -0.02605 0.00285
O15 0.01864 0.00207 -0.01953
O16 0.02716 0.01056 0.00936
O17 -0.05548 0.06806 -0.00984
O18 -0.00068 -0.00077 -0.00004
O19 0.01782 0.00436 0.00470
O20 0.00052 0.00072 0.00290
O21 -0.01288 0.00622 0.02602
O22 -0.08891 -0.06170 -0.05475
O23 -0.00265 0.02529 -0.01266
O24 -0.05413 -0.00383 0.02560
O25 0.00264 -0.00052 0.00163
O26 -0.00083 0.01270 -0.01082
O27 -0.03485 -0.01909 0.01887
O28 -0.01202 -0.01883 -0.01389
O29 0.01735 0.00361 0.01349
O30 -0.01903 0.00717 0.01536
O31 -0.00298 -0.00386 0.00147
O32 -0.03016 0.02930 -0.02178
O33 -0.00940 -0.00138 0.00132
O34 0.00227 -0.00106 0.00043
O35 -0.00080 -0.00135 0.00057
O36 0.01018 0.00020 0.00260
K1 -0.00618 -0.00025 0.00496
K2 -0.01027 -0.01014 -0.00009
K3 0.00492 -0.00373 -0.00150
K4 0.00410 -0.00104 -0.00033
Rb1 -0.00086 -0.00080 0.00168
Rb2 -0.00196 0.00369 0.00035
Rb3 0.00380 0.00798 0.00319
Rb4 0.00711 0.00029 0.00301
Ta1 -0.00231 -0.00066 -0.00524
Ta2 -0.01999 -0.00582 0.00418
Ta3 -0.05672 0.00521 -0.00095
Ta4 -0.06971 0.00169 -0.07349
Ta5 -0.07701 0.06801 0.04641
Ta6 0.42870 -0.02118 0.03566
Ta7 0.01742 0.01025 -0.00891
Ta8 -0.05909 -0.07701 -0.04050
Ta9 -0.05889 0.01776 0.07676
Ta10 -0.01197 0.00910 -0.00787
Ta11 0.11716 0.02275 -0.00853
Ta12 -0.00318 0.00265 0.00152
Au1 -0.00170 -0.00127 0.00052
Au2 -0.00124 -0.00338 0.00089
Au3 -0.00049 -0.00352 0.00101
Au4 -0.00114 0.00148 -0.00302

Ta6 moved by -0.00715 0.01319 -0.00001
O1 -0.03244 0.02780 0.00377
O2 0.00074 -0.00903 0.00651
O3 0.00078 -0.00030 -0.00226
O4 -0.01097 -0.00834 -0.00825
O5 0.00298 -0.00056 -0.00157
O6 -0.00659 0.00270 -0.00024
O7 -0.01097 0.00239 -0.02794
O8 0.00385 0.00105 -0.00402
O9 0.02829 0.01144 -0.01497
O10 0.01838 0.02441 0.01633
O11 0.00875 -0.00303 0.00644
O12 0.00449 -0.00210 -0.00247
O13 0.00485 0.00103 -0.00166
O14 0.02110 -0.03519 0.00416
O15 0.02568 0.01019 -0.02962
O16 0.03928 0.02944 0.01571
O17 -0.03561 0.12913 0.00833
O18 0.00233 -0.00375 -0.00269
O19 0.00432 0.00493 0.00180
O20 -0.00093 -0.00235 0.00206
O21 0.00386 -0.00275 -0.01194
O22 0.02124 0.05613 0.02541
O23 -0.00650 -0.00134 -0.00437
O24 -0.02510 0.03711 -0.01407
O25 0.00204 -0.00340 -0.00137
O26 -0.00113 0.00622 -0.00246
O27 -0.01360 0.01917 0.00611
O28 -0.00091 -0.00164 -0.00392
O29 -0.00510 -0.00001 -0.00482
O30 -0.02050 0.03127 0.01554
O31 -0.00487 -0.00297 -0.00206
O32 -0.02286 0.11211 -0.05475
O33 0.00318 0.00337 -0.01300
O34 -0.00157 -0.00427 -0.00257
O35 0.00104 -0.00024 0.00059
O36 -0.00164 0.00439 -0.00532
K1 -0.00149 -0.00024 0.00026
K2 -0.00086 -0.00244 -0.00074
K3 0.00497 0.00734 -0.01250
K4 0.00320 -0.00192 -0.00220
Rb1 0.00191 0.01079 0.00134
Rb2 -0.00231 0.00505 0.00079
Rb3 -0.00416 0.01635 0.00812
Rb4 0.00659 0.01357 -0.00723
Ta1 0.00422 0.01084 0.00164
Ta2 -0.02206 -0.00586 0.00868
Ta3 -0.03426 -0.02620 0.00510
Ta4 -0.08495 -0.07379 -0.10617
Ta5 -0.13476 0.04267 0.08996
Ta6 0.22044 -0.43462 -0.01122
Ta7 -0.00511 0.00478 0.01298
Ta8 0.03876 0.02483 0.02015
Ta9 -0.01600 -0.00475 0.02315
Ta10 0.00153 0.00154 0.00542
Ta11 0.03966 -0.02256 0.05860
Ta12 -0.00835 0.00658 0.00748
Au1 -0.00116 -0.00095 0.00028
Au2 -0.00045 -0.00065 0.00003
Au3 0.00045 -0.00049 0.00036
Au4 -0.00171 -0.00286 -0.00071

Ta6 moved by 0.00715 -0.01319 0.00001
O1 0.03148 -0.02760 -0.00504
O2 0.00428 -0.00659 0.00659
O3 -0.00273 0.00037 0.00509
O4 0.00858 0.00794 0.00687
O5 -0.00072 -0.00234 0.00030
O6 0.00858 -0.00365 -0.00393
O7 0.01086 -0.00289 0.02651
O8 -0.00374 0.00063 0.00301
O9 -0.03205 -0.01378 0.01696
O10 -0.02059 -0.02596 -0.01689
O11 -0.01623 0.01781 -0.01074
O12 -0.00146 0.00184 0.00141
O13 -0.00783 -0.00087 0.00270
O14 -0.01353 0.02039 0.00012
O15 -0.02188 -0.00784 0.02742
O16 -0.03669 -0.02766 -0.01501
O17 0.04541 -0.14155 -0.00066
O18 -0.00238 0.00204 0.00368
O19 -0.00647 -0.00198 -0.00052
O20 -0.00126 0.00337 0.00212
O21 -0.00180 0.00262 0.00886
O22 -0.01994 -0.05535 -0.02447
O23 0.00147 0.01672 -0.00860
O24 0.02562 -0.03786 0.01336
O25 0.00061 -0.00126 0.00578
O26 0.00296 -0.00647 0.00481
O27 0.01497 -0.02225 -0.00385
O28 0.00072 0.00235 0.00403
O29 0.00843 0.00666 0.00297
O30 0.02410 -0.02975 -0.01663
O31 0.00144 -0.00371 0.00384
O32 0.01174 -0.09932 0.05292
O33 -0.00517 -0.00049 0.01155
O34 0.00169 0.00341 0.00237
O35 -0.00290 0.00065 -0.00303
O36 -0.00110 0.00028 0.00078
K1 0.00492 0.00562 -0.00035
K2 -0.00260 -0.00296 0.00078
K3 -0.00800 -0.00536 0.01460
K4 -0.00005 0.00001 -0.00009
Rb1 -0.00431 -0.01184 -0.00314
Rb2 -0.00096 -0.00198 -0.00119
Rb3 0.00749 -0.01961 -0.00786
Rb4 -0.00423 -0.01254 0.00912
Ta1 -0.00876 -0.00088 -0.00898
Ta2 0.01917 0.00642 -0.01117
Ta3 0.03704 0.02535 -0.00269
Ta4 0.08867 0.05873 0.10991
Ta5 0.12974 -0.02671 -0.09190
Ta6 -0.22690 0.42768 0.00652
Ta7 -0.00136 -0.00308 -0.01110
Ta8 -0.03360 -0.03383 -0.01247
Ta9 0.01718 0.00478 -0.02346
Ta10 0.00492 -0.00311 -0.00707
Ta11 -0.03248 0.02704 -0.05770
Ta12 0.00675 -0.00648 -0.00661
Au1 0.00078 0.00168 -0.00019
Au2 0.00082 -0.00011 -0.00010
Au3 0.00091 0.00147 -0.00028
Au4 0.00036 0.00182 0.00069

Ta6 moved by 0.00000 -0.00356 0.01457
O1 -0.03108 -0.03463 0.05505
O2 0.00277 -0.00558 0.00202
O3 0.00724 -0.00207 -0.01371
O4 -0.02204 -0.02807 -0.01952
O5 0.00146 0.00241 -0.00792
O6 -0.00846 0.00211 0.00623
O7 0.01771 -0.02734 0.01244
O8 0.01355 -0.00537 -0.01128
O9 -0.02865 -0.00697 0.02941
O10 -0.01809 -0.01569 -0.01389
O11 -0.01453 0.02171 -0.00627
O12 0.00139 -0.00389 -0.01071
O13 0.01126 -0.00767 0.00360
O14 0.00492 -0.01159 0.00869
O15 0.00607 -0.00707 0.00181
O16 0.00213 0.00184 0.01167
O17 0.03721 -0.07625 0.04124
O18 0.00443 -0.00210 -0.00378
O19 0.02073 0.00492 0.00851
O20 -0.00148 0.00037 -0.00336
O21 0.00326 -0.00342 -0.00976
O22 0.02137 0.00887 0.04427
O23 -0.00046 -0.00142 0.00360
O24 0.01895 0.00363 0.04130
O25 0.00121 -0.00170 -0.00736
O26 -0.00069 0.01738 -0.01775
O27 -0.01871 -0.03321 0.05384
O28 -0.01172 -0.02201 -0.01827
O29 -0.00377 0.00515 -0.00612
O30 -0.00764 0.00348 -0.01654
O31 -0.01046 -0.00162 -0.01121
O32 -0.01509 -0.02461 0.05739
O33 0.01943 -0.00212 -0.03450
O34 -0.00374 -0.00678 -0.00672
O35 -0.00373 0.00713 -0.00961
O36 -0.00453 0.00186 -0.00054
K1 -0.00481 -0.00081 0.00199
K2 -0.00065 -0.00133 -0.00759
K3 -0.00023 -0.01319 0.00905
K4 0.00266 -0.00297 0.00731
Rb1 -0.00046 -0.00013 -0.00672
Rb2 -0.00188 0.00198 0.00535
Rb3 0.00030 0.00148 -0.00759
Rb4 -0.00211 -0.01249 0.00256
Ta1 0.00962 0.01696 0.02315
Ta2 0.00525 0.00818 0.02136
Ta3 0.00617 -0.00156 -0.03356
Ta4 0.09259 -0.01378 0.03986
Ta5 -0.00850 0.05123 -0.07970
Ta6 -0.04411 0.08320 -0.43620
Ta7 0.00558 0.01368 0.02468
Ta8 0.03188 0.02557 0.00672
Ta9 -0.08167 0.02169 0.09409
Ta10 -0.00121 0.00548 0.01483
Ta11 0.01692 0.08131 0.12883
Ta12 -0.01078 0.00224 0.02985
Au1 -0.00221 -0.00389 0.00279
Au2 -0.00119 -0.00424 0.00158
Au3 -0.00095 -0.00606 0.00332
Au4 -0.00042 -0.00223 0.00183

Ta6 moved by 0.00000 0.00356 -0.01457
O1 0.02512 0.03527 -0.04924
O2 0.00226 -0.01004 0.01110
O3 -0.00917 0.00213 0.01652
O4 0.01959 0.02757 0.01806
O5 0.00080 -0.00534 0.00666
O6 0.01039 -0.00304 -0.01041
O7 -0.01763 0.02660 -0.01360
O8 -0.01341 0.00710 0.01025
O9 0.02489 0.00469 -0.02727
O10 0.01572 0.01404 0.01323
O11 0.00687 -0.00673 0.00195
O12 0.00165 0.00363 0.00965
O13 -0.01433 0.00791 -0.00261
O14 0.00266 -0.00325 -0.00441
O15 -0.00253 0.00933 -0.00367
O16 0.00004 -0.00030 -0.01107
O17 -0.03463 0.07395 -0.04005
O18 -0.00447 0.00037 0.00473
O19 -0.02304 -0.00195 -0.00725
O20 -0.00075 0.00064 0.00756
O21 -0.00112 0.00327 0.00648
O22 -0.01969 -0.00952 -0.04317
O23 -0.00456 0.01682 -0.01662
O24 -0.01615 -0.00272 -0.04010
O25 0.00141 -0.00297 0.01178
O26 0.00246 -0.01765 0.02019
O27 0.02800 0.03137 -0.06074
O28 0.01151 0.02285 0.01849
O29 0.00700 0.00152 0.00413
O30 0.01120 -0.00189 0.01560
O31 0.00703 -0.00505 0.01298
O32 0.01090 0.02343 -0.05625
O33 -0.02135 0.00495 0.03297
O34 0.00385 0.00591 0.00650
O35 0.00189 -0.00677 0.00718
O36 0.00182 0.00285 -0.00402
K1 0.00819 0.00618 -0.00208
K2 -0.00274 -0.00403 0.00763
K3 -0.00289 0.01537 -0.00689
K4 0.00048 0.00106 -0.00961
Rb1 -0.00197 -0.00102 0.00486
Rb2 -0.00140 0.00108 -0.00575
Rb3 0.00294 -0.00452 0.00803
Rb4 0.00452 0.01350 -0.00075
Ta1 -0.01410 -0.00696 -0.03048
Ta2 -0.00795 -0.00754 -0.02399
Ta3 -0.00316 0.00084 0.03623
Ta4 -0.08859 -0.00180 -0.03676
Ta5 0.00543 -0.03601 0.07615
Ta6 0.03030 -0.08800 0.43565
Ta7 -0.01216 -0.01210 -0.02272
Ta8 -0.02649 -0.03460 0.00124
Ta9 0.08389 -0.02203 -0.09546
Ta10 0.00769 -0.00713 -0.01639
Ta11 -0.01016 -0.07556 -0.12609
Ta12 0.00914 -0.00209 -0.02893
Au1 0.00185 0.00462 -0.00269
Au2 0.00155 0.00350 -0.00166
Au3 0.00231 0.00705 -0.00325
Au4 -0.00090 0.00118 -0.00185

Ta7 moved by 0.01500 -0.00006 0.00003
O1 -0.00031 0.00182 0.00004
O2 -0.00280 0.00198 -0.00224
O3 -0.02423 0.00121 0.01327
O4 -0.01536 -0.01492 -0.00896
O5 0.01311 0.00990 0.00690
O6 -0.01300 0.01129 0.00269
O7 -0.00281 0.00084 0.00062
O8 -0.01590 0.00207 0.00260
O9 -0.00330 -0.00053 -0.00032
O10 0.00605 0.00261 -0.00166
O11 -0.00372 0.00587 -0.00062
O12 0.03735 0.02112 -0.00249
O13 -0.01756 0.00248 -0.00528
O14 0.00385 -0.00609 0.00069
O15 0.00986 0.00359 -0.00205
O16 -0.00062 0.00171 -0.00012
O17 0.00252 0.00003 -0.00065
O18 0.02988 -0.00889 0.00970
O19 -0.01023 0.00139 -0.00798
O20 0.01324 -0.01003 -0.00816
O21 0.11352 0.00068 -0.10429
O22 0.01366 0.02219 0.01732
O23 -0.00181 -0.00145 0.00431
O24 0.00056 -0.00075 0.00005
O25 0.02909 -0.01513 -0.01002
O26 0.00374 -0.02340 0.01367
O27 0.01256 -0.00783 -0.02192
O28 0.08716 0.05539 0.02658
O29 -0.02133 0.00668 -0.00825
O30 0.00180 0.00053 -0.00087
O31 0.06350 -0.07663 0.04832
O32 -0.00161 0.00032 -0.00047
O33 -0.01412 0.00573 0.01471
O34 -0.02360 -0.00817 -0.00696
O35 -0.00520 0.01449 -0.00720
O36 -0.01037 0.00925 -0.00296
K1 0.00246 0.00071 -0.00111
K2 -0.00240 -0.00056 0.00150
K3 0.00028 0.00324 0.00202
K4 -0.00229 -0.00318 -0.00407
Rb1 0.00108 0.00012 -0.00119
Rb2 0.00524 0.00468 -0.00728
Rb3 -0.00084 -0.00355 0.01256
Rb4 -0.00152 0.00006 0.00180
Ta1 0.05397 0.00819 0.05720
Ta2 -0.07796 -0.01081 -0.00204
Ta3 0.01651 -0.01077 0.01057
Ta4 0.00029 -0.00512 0.00333
Ta5 0.00025 0.00570 -0.00311
Ta6 -0.02421 -0.01573 0.00547
Ta7 -0.46504 0.01773 0.02199
Ta8 0.06204 -0.02110 -0.07417
Ta9 0.05188 0.07653 0.03985
Ta10 0.05540 -0.00612 0.00104
Ta11 0.01880 0.00866 -0.00281
Ta12 0.05404 -0.06588 -0.01367
Au1 -0.00123 0.00081 0.00037
Au2 -0.00863 -0.01004 0.00286
Au3 0.01066 0.02287 -0.01079
Au4 -0.00236 -0.00580 0.00166

Ta7 moved by -0.01500 0.00006 -0.00003
O1 -0.00108 -0.00134 -0.00047
O2 0.00779 -0.01759 0.01538
O3 0.02234 -0.00123 -0.01032
O4 0.01305 0.01462 0.00773
O5 -0.01083 -0.01272 -0.00813
O6 0.01510 -0.01221 -0.00685
O7 0.00273 -0.00142 -0.00188
O8 0.01604 -0.00047 -0.00366
O9 -0.00033 -0.00178 0.00233
O10 -0.00825 -0.00417 0.00109
O11 -0.00387 0.00909 -0.00368
O12 -0.03307 -0.02181 -0.00040
O13 0.01458 -0.00234 0.00622
O14 0.00374 -0.00890 0.00364
O15 -0.00628 -0.00129 0.00009
O16 0.00285 -0.00013 0.00071
O17 -0.00240 0.00054 0.00201
O18 -0.02935 0.00660 -0.00793
O19 0.00799 0.00149 0.00930
O20 -0.01541 0.01094 0.01244
O21 -0.11701 -0.00048 0.11162
O22 -0.01117 -0.02162 -0.01583
O23 -0.00321 0.01694 -0.01728
O24 0.00083 0.00033 0.00056
O25 -0.02762 0.00934 0.01376
O26 -0.00192 0.02319 -0.01135
O27 -0.01063 0.00498 0.02338
O28 -0.08229 -0.04752 -0.02256
O29 0.02451 0.00004 0.00619
O30 0.00187 0.00100 -0.00016
O31 -0.06794 0.07346 -0.04900
O32 -0.00212 -0.00178 0.00154
O33 0.01207 -0.00282 -0.01601
O34 0.02351 0.00742 0.00672
O35 0.00331 -0.01401 0.00472
O36 0.00770 -0.00458 -0.00159
K1 0.00098 0.00468 0.00101
K2 -0.00104 -0.00483 -0.00144
K3 -0.00341 -0.00136 0.00032
K4 0.00543 0.00125 0.00177
Rb1 -0.00352 -0.00128 -0.00065
Rb2 -0.00845 -0.00156 0.00677
Rb3 0.00405 0.00050 -0.01208
Rb4 0.00396 0.00111 0.00001
Ta1 -0.05859 0.00219 -0.06528
Ta2 0.07521 0.01139 -0.00081
Ta3 -0.01372 0.01018 -0.00787
Ta4 0.00277 -0.01015 -0.00030
Ta5 -0.00333 0.00955 -0.00008
Ta6 0.01714 0.01092 -0.00626
Ta7 0.45908 -0.02446 -0.02925
Ta8 -0.05692 0.01117 0.08128
Ta9 -0.05044 -0.07671 -0.04055
Ta10 -0.04891 0.00466 -0.00235
Ta11 -0.01176 -0.00405 0.00323
Ta12 -0.05525 0.06496 0.01435
Au1 0.00085 -0.00007 -0.00027
Au2 0.00895 0.00940 -0.00304
Au3 -0.00932 -0.02200 0.01089
Au4 0.00098 0.00475 -0.00173

Ta7 moved by -0.00715 0.01319 -0.00001
O1 0.00112 -0.00114 -0.00190
O2 0.01043 -0.01269 0.01494
O3 0.02454 0.00481 -0.01373
O4 0.01383 0.02521 0.00578
O5 -0.00375 -0.01266 -0.01409
O6 0.00892 -0.00703 -0.00505
O7 0.00303 -0.00041 -0.00123
O8 -0.00550 -0.00291 0.00237
O9 -0.00122 -0.00202 -0.00014
O10 -0.00951 -0.00717 -0.00660
O11 -0.00414 0.00705 -0.00267
O12 -0.03152 0.02287 0.01674
O13 -0.00323 -0.00161 -0.00271
O14 0.00425 -0.00816 0.00368
O15 0.00473 0.00154 -0.01057
O16 0.00047 -0.00243 -0.00093
O17 -0.00287 0.00159 -0.00035
O18 -0.02461 0.05041 -0.02815
O19 -0.00835 -0.01135 0.00056
O20 -0.01714 0.02853 0.00857
O21 -0.04612 0.02529 0.03752
O22 -0.00190 -0.00666 -0.00590
O23 -0.00415 0.01424 -0.01051
O24 0.00125 -0.00037 -0.00197
O25 -0.01117 0.02771 -0.00167
O26 -0.00054 -0.01233 0.00484
O27 0.00092 -0.00499 -0.00511
O28 0.01139 0.04751 0.01058
O29 0.01060 0.00432 0.00194
O30 0.00052 -0.00146 0.00005
O31 -0.05485 0.14289 -0.06196
O32 0.00102 -0.00343 -0.00028
O33 0.01760 -0.00311 -0.02412
O34 0.02623 0.02018 0.00769
O35 0.00827 -0.01687 0.00300
O36 0.00199 -0.00153 -0.00242
K1 0.00053 0.00564 0.00107
K2 -0.00038 -0.00345 -0.00153
K3 -0.00320 0.00204 -0.00006
K4 0.00306 0.01537 -0.00333
Rb1 -0.00280 -0.00097 -0.00150
Rb2 -0.00232 -0.00166 0.00015
Rb3 0.00088 -0.00743 -0.00913
Rb4 0.00344 0.00110 -0.00293
Ta1 -0.07861 -0.06849 -0.06539
Ta2 0.02974 0.00360 0.05432
Ta3 -0.00349 0.01144 -0.00060
Ta4 0.00732 -0.00549 0.00509
Ta5 -0.00750 0.00958 0.00311
Ta6 -0.00199 0.00336 0.00827
Ta7 0.23453 -0.38999 0.00515
Ta8 -0.02505 -0.00351 0.03700
Ta9 0.03624 0.03787 0.01846
Ta10 -0.02631 -0.01288 0.00314
Ta11 -0.01242 -0.00306 0.00673
Ta12 -0.09270 0.05182 0.04748
Au1 0.00209 0.00628 -0.00302
Au2 0.01276 0.03022 -0.01448
Au3 0.00487 0.00902 -0.00247
Au4 0.00075 0.00576 -0.00174

Ta7 moved by 0.00715 -0.01319 0.00001
O1 -0.00252 0.00162 0.00146
O2 -0.00550 -0.00280 -0.00192
O3 -0.02660 -0.00476 0.01673
O4 -0.01634 -0.02577 -0.00716
O5 0.00609 0.00990 0.01300
O6 -0.00694 0.00621 0.00091
O7 -0.00313 -0.00019 -0.00004
O8 0.00575 0.00468 -0.00345
O9 -0.00242 -0.00027 0.00217
O10 0.00739 0.00571 0.00612
O11 -0.00345 0.00794 -0.00163
O12 0.03554 -0.02313 -0.01938
O13 0.00034 0.00186 0.00378
O14 0.00333 -0.00683 0.00064
O15 -0.00115 0.00076 0.00869
O16 0.00178 0.00405 0.00152
O17 0.00302 -0.00102 0.00173
O18 0.02884 -0.06004 0.03307
O19 0.00609 0.01432 0.00075
O20 0.01515 -0.02775 -0.00435
O21 0.04685 -0.02573 -0.03885
O22 0.00441 0.00729 0.00743
O23 -0.00085 0.00117 -0.00242
O24 0.00012 -0.00006 0.00259
O25 0.01449 -0.03173 0.00655
O26 0.00236 0.01224 -0.00260
O27 0.00102 0.00221 0.00664
O28 -0.01041 -0.04636 -0.01000
O29 -0.00753 0.00241 -0.00393
O30 0.00315 0.00298 -0.00106
O31 0.04373 -0.14016 0.05338
O32 -0.00477 0.00198 0.00135
O33 -0.01989 0.00602 0.02313
O34 -0.02651 -0.02132 -0.00801
O35 -0.01021 0.01735 -0.00548
O36 -0.00467 0.00636 -0.00211
K1 0.00292 -0.00028 -0.00118
K2 -0.00308 -0.00192 0.00161
K3 0.00010 -0.00014 0.00241
K4 0.00013 -0.01718 0.00096
Rb1 0.00039 -0.00018 -0.00034
Rb2 -0.00094 0.00475 -0.00056
Rb3 0.00232 0.00452 0.00957
Rb4 -0.00103 0.00007 0.00474
Ta1 0.07418 0.07878 0.05799
Ta2 -0.03298 -0.00304 -0.05772
Ta3 0.00631 -0.01229 0.00332
Ta4 -0.00430 -0.00983 -0.00211
Ta5 0.00449 0.00566 -0.00632
Ta6 -0.00509 -0.00822 -0.00913
Ta7 -0.24027 0.39135 0.00414
Ta8 0.03051 -0.00658 -0.03059
Ta9 -0.03535 -0.03895 -0.01962
Ta10 0.03298 0.01135 -0.00459
Ta11 0.01963 0.00782 -0.00636
Ta12 0.09305 -0.05275 -0.04761
Au1 -0.00250 -0.00565 0.00316
Au2 -0.01247 -0.03151 0.01458
Au3 -0.00347 -0.00803 0.00274
Au4 -0.00210 -0.00689 0.00168

Ta7 moved by 0.00000 -0.00356 0.01457
O1 -0.00057 -0.00359 -0.01161
O2 -0.00553 0.00331 -0.00558
O3 -0.03097 -0.00317 0.03253
O4 -0.02006 -0.02349 -0.00958
O5 0.00427 -0.01869 0.01432
O6 0.01636 -0.01148 -0.01032
O7 -0.00203 -0.00092 -0.00770
O8 -0.00427 -0.00011 0.00709
O9 0.00418 -0.00145 -0.00920
O10 -0.01367 -0.01931 -0.01056
O11 -0.00425 0.00876 -0.00614
O12 0.00768 -0.04360 0.02876
O13 -0.00472 -0.00132 0.00428
O14 0.00285 -0.00298 -0.00439
O15 0.01268 -0.00133 -0.01929
O16 -0.00295 -0.00514 -0.00627
O17 -0.00546 -0.00066 -0.00993
O18 -0.00852 -0.00419 0.05077
O19 -0.00145 0.00385 -0.00022
O20 -0.00237 -0.01396 -0.01096
O21 -0.11782 -0.01028 0.17593
O22 -0.01124 -0.02600 -0.02146
O23 -0.00052 0.01915 -0.02522
O24 -0.00092 -0.00316 -0.00957
O25 0.00593 -0.01209 0.03828
O26 0.00361 -0.01115 0.01095
O27 0.00035 -0.00365 -0.00084
O28 0.01107 0.00370 0.04258
O29 0.02720 -0.00071 0.01211
O30 0.00352 0.00055 -0.00510
O31 0.03855 -0.12016 0.09912
O32 0.00200 -0.00419 -0.00401
O33 -0.00413 0.00057 0.00995
O34 0.00043 -0.00069 0.01236
O35 -0.00507 -0.00834 0.01283
O36 0.00501 -0.00433 0.00045
K1 0.00181 0.00225 0.00338
K2 -0.00128 -0.00443 0.00570
K3 -0.00214 -0.00051 -0.00028
K4 -0.00080 -0.01149 -0.00400
Rb1 -0.00197 -0.00190 0.00420
Rb2 -0.00778 -0.00225 0.00155
Rb3 0.01362 -0.00355 0.02132
Rb4 0.00052 -0.00251 0.01054
Ta1 0.09634 0.03784 0.04458
Ta2 0.01188 0.07092 0.04648
Ta3 -0.00274 0.00932 0.00933
Ta4 0.00758 -0.00282 0.02282
Ta5 -0.00558 0.00777 0.02046
Ta6 0.00835 0.01636 0.02471
Ta7 0.02725 0.11487 -0.53894
Ta8 -0.07956 0.01285 0.09568
Ta9 0.01122 0.01945 -0.00631
Ta10 0.00616 0.00834 -0.04049
Ta11 0.01263 0.01358 0.01713
Ta12 0.00379 0.03912 -0.09366
Au1 0.00242 0.00255 -0.00401
Au2 -0.00605 -0.01963 0.00728
Au3 0.00405 0.01171 -0.00973
Au4 0.00111 0.00241 -0.00212

Ta7 moved by 0.00000 0.00356 -0.01457
O1 -0.00083 0.00405 0.01114
O2 0.01063 -0.01893 0.01870
O3 0.02919 0.00321 -0.02980
O4 0.01781 0.02328 0.00833
O5 -0.00213 0.01590 -0.01570
O6 -0.01417 0.01046 0.00614
O7 0.00194 0.00035 0.00639
O8 0.00448 0.00182 -0.00815
O9 -0.00783 -0.00087 0.01126
O10 0.01149 0.01783 0.01004
O11 -0.00334 0.00620 0.00183
O12 -0.00287 0.04251 -0.03254
O13 0.00180 0.00153 -0.00318
O14 0.00472 -0.01193 0.00870
O15 -0.00915 0.00367 0.01736
O16 0.00522 0.00675 0.00691
O17 0.00558 0.00118 0.01129
O18 0.00985 0.00011 -0.04866
O19 -0.00072 -0.00091 0.00158
O20 0.00029 0.01498 0.01519
O21 0.10664 0.01095 -0.16520
O22 0.01375 0.02642 0.02281
O23 -0.00439 -0.00373 0.01224
O24 0.00231 0.00272 0.01015
O25 -0.00339 0.00763 -0.03321
O26 -0.00179 0.01095 -0.00860
O27 0.00153 0.00084 0.00245
O28 -0.01161 -0.00272 -0.04235
O29 -0.02388 0.00739 -0.01401
O30 0.00018 0.00093 0.00406
O31 -0.04853 0.12196 -0.10311
O32 -0.00574 0.00271 0.00510
O33 0.00226 0.00224 -0.01148
O34 -0.00027 -0.00012 -0.01258
O35 0.00329 0.00865 -0.01530
O36 -0.00765 0.00900 -0.00490
K1 0.00162 0.00315 -0.00347
K2 -0.00217 -0.00097 -0.00565
K3 -0.00100 0.00240 0.00258
K4 0.00397 0.00970 0.00176
Rb1 -0.00047 0.00074 -0.00604
Rb2 0.00458 0.00534 -0.00194
Rb3 -0.01014 0.00049 -0.02060
Rb4 0.00192 0.00370 -0.00878
Ta1 -0.10206 -0.02792 -0.05230
Ta2 -0.01443 -0.07120 -0.04981
Ta3 0.00550 -0.00992 -0.00682
Ta4 -0.00452 -0.01245 -0.01981
Ta5 0.00256 0.00743 -0.02366
Ta6 -0.01531 -0.02100 -0.02552
Ta7 -0.01558 -0.11876 0.53451
Ta8 0.08378 -0.02253 -0.08829
Ta9 -0.01025 -0.02026 0.00509
Ta10 0.00010 -0.00995 0.03893
Ta11 -0.00572 -0.00896 -0.01652
Ta12 -0.00555 -0.03887 0.09491
Au1 -0.00280 -0.00183 0.00414
Au2 0.00643 0.01883 -0.00743
Au3 -0.00267 -0.01072 0.00985
Au4 -0.00246 -0.00344 0.00201

Ta9 moved by 0.01500 -0.00006 0.00003
O1 -0.00949 0.00328 0.01380
O2 -0.00012 -0.00563 0.00639
O3 -0.01966 0.00340 0.02037
O4 -0.00047 0.00322 0.00250
O5 0.00027 -0.01100 0.00158
O6 -0.01501 0.01314 -0.00504
O7 -0.00279 0.00316 -0.00033
O8 0.02996 -0.00512 -0.02310
O9 0.01298 0.00136 -0.02108
O10 0.00075 -0.00212 -0.00110
O11 -0.00021 0.00490 -0.00125
O12 0.00708 -0.01151 -0.00637
O13 0.03697 -0.03070 0.01889
O14 0.00156 -0.00698 0.00118
O15 0.00064 -0.00016 -0.00170
O16 -0.01654 -0.01214 -0.01266
O17 0.01040 -0.00835 0.01580
O18 0.00429 -0.01904 0.00665
O19 0.03566 0.01942 0.01971
O20 -0.00194 -0.00025 0.00064
O21 -0.01819 -0.00564 0.01469
O22 -0.02195 -0.01794 -0.00283
O23 -0.00378 0.00654 -0.00738
O24 0.00333 0.00275 0.01268
O25 -0.00048 -0.00580 -0.00557
O26 0.05754 -0.04524 0.03219
O27 0.06655 -0.03100 -0.04585
O28 0.03403 0.01117 0.01484
O29 -0.01445 0.01467 -0.01380
O30 0.00463 0.00106 -0.00069
O31 -0.01719 -0.00286 -0.01088
O32 -0.01798 0.00846 0.00874
O33 -0.00566 0.00282 0.00616
O34 0.01297 0.01655 0.00864
O35 -0.00549 -0.00173 -0.00034
O36 -0.01938 0.00705 -0.00635
K1 0.00350 0.00310 -0.00040
K2 -0.00522 -0.00141 0.00360
K3 0.00491 -0.01391 0.00042
K4 0.00831 -0.00496 0.00626
Rb1 -0.00145 -0.00298 -0.00060
Rb2 -0.00511 -0.00028 -0.00281
Rb3 -0.00214 0.00498 -0.00236
Rb4 0.00174 0.00217 0.00103
Ta1 0.01626 0.00201 -0.00691
Ta2 -0.00646 0.00936 0.00234
Ta3 0.05842 -0.01979 0.07660
Ta4 -0.02247 -0.00851 0.00226
Ta5 0.01825 0.00927 0.00149
Ta6 0.05654 0.01129 -0.08233
Ta7 0.04811 0.06930 0.02855
Ta8 0.04136 0.00082 0.00132
Ta9 -0.42249 0.07958 -0.00993
Ta10 0.05815 -0.07762 -0.01516
Ta11 0.00597 -0.00499 -0.01173
Ta12 -0.00579 0.00113 -0.00668
Au1 0.01247 0.02237 -0.01296
Au2 0.01344 0.02425 -0.01310
Au3 -0.00638 -0.00796 0.00284
Au4 0.00124 0.00304 -0.00085

Ta9 moved by -0.01500 0.00006 -0.00003
O1 0.00801 -0.00281 -0.01418
O2 0.00511 -0.00995 0.00672
O3 0.01751 -0.00328 -0.01725
O4 -0.00192 -0.00352 -0.00380
O5 0.00207 0.00809 -0.00285
O6 0.01701 -0.01397 0.00077
O7 0.00266 -0.00371 -0.00101
O8 -0.02744 0.00564 0.01944
O9 -0.01643 -0.00366 0.02282
O10 -0.00296 0.00054 0.00048
O11 -0.00734 0.01005 -0.00308
O12 -0.00396 0.01115 0.00531
O13 -0.03933 0.02879 -0.01658
O14 0.00601 -0.00799 0.00311
O15 0.00299 0.00246 -0.00034
O16 0.01860 0.01356 0.01308
O17 -0.01020 0.00884 -0.01439
O18 -0.00425 0.01728 -0.00564
O19 -0.03540 -0.01433 -0.01604
O20 -0.00027 0.00128 0.00354
O21 0.01989 0.00558 -0.01727
O22 0.02404 0.01804 0.00402
O23 -0.00126 0.00908 -0.00575
O24 -0.00191 -0.00316 -0.01203
O25 0.00318 0.00127 0.00982
O26 -0.05657 0.04622 -0.03078
O27 -0.06928 0.02985 0.05478
O28 -0.03730 -0.01489 -0.01744
O29 0.01766 -0.00782 0.01183
O30 -0.00092 0.00045 -0.00039
O31 0.01363 -0.00374 0.01260
O32 0.01413 -0.00987 -0.00766
O33 0.00360 0.00006 -0.00744
O34 -0.01268 -0.01719 -0.00872
O35 0.00355 0.00201 -0.00203
O36 0.01658 -0.00234 0.00185
K1 -0.00004 0.00230 0.00033
K2 0.00174 -0.00397 -0.00346
K3 -0.00800 0.01591 0.00189
K4 -0.00512 0.00311 -0.00863
Rb1 -0.00100 0.00179 -0.00121
Rb2 0.00179 0.00332 0.00236
Rb3 0.00540 -0.00798 0.00275
Rb4 0.00071 -0.00099 0.00080
Ta1 -0.02059 0.00779 -0.00057
Ta2 0.00351 -0.00870 -0.00485
Ta3 -0.05485 0.01888 -0.07257
Ta4 0.02534 -0.00675 0.00094
Ta5 -0.02114 0.00603 -0.00451
Ta6 -0.06306 -0.01576 0.08128
Ta7 -0.05419 -0.06740 -0.02680
Ta8 -0.03631 -0.01076 0.00608
Ta9 0.42529 -0.07674 0.00394
Ta10 -0.05106 0.07472 0.01310
Ta11 0.00111 0.00960 0.01225
Ta12 0.00414 -0.00098 0.00732
Au1 -0.01276 -0.02132 0.01293
Au2 -0.01299 -0.02470 0.01285
Au3 0.00780 0.00859 -0.00247
Au4 -0.00254 -0.00400 0.00075

Ta9 moved by -0.00715 0.01319 -0.00001
O1 0.00544 -0.00128 -0.01008
O2 0.00328 -0.00729 0.00509
O3 0.01713 -0.00025 -0.01993
O4 -0.00402 -0.00762 -0.00415
O5 -0.00141 -0.00035 -0.00208
O6 0.00769 0.00175 0.00218
O7 0.00200 -0.00345 -0.00147
O8 -0.01983 0.03260 0.00594
O9 -0.00871 0.00411 0.01296
O10 -0.00401 -0.00193 0.00129
O11 -0.00617 0.01095 -0.00281
O12 -0.00182 -0.00578 -0.00501
O13 0.00473 0.04998 -0.01223
O14 0.00525 -0.01129 0.00411
O15 0.00234 0.00123 -0.00166
O16 0.01239 0.01747 0.00557
O17 -0.00686 0.00914 -0.00700
O18 -0.00207 -0.01205 0.00267
O19 -0.03259 0.03574 -0.01543
O20 0.00082 -0.00271 0.00168
O21 -0.00629 -0.00291 0.00515
O22 0.01955 0.01820 0.00664
O23 -0.00159 0.00321 -0.00372
O24 0.00038 -0.00131 -0.00889
O25 -0.00905 -0.01750 0.00556
O26 -0.09808 0.21132 -0.12809
O27 -0.04638 0.04798 0.03298
O28 0.00120 0.05015 0.01081
O29 0.01644 -0.00860 0.00857
O30 0.00048 -0.00035 0.00221
O31 -0.00780 -0.00268 -0.00690
O32 0.00977 -0.00519 -0.00701
O33 0.00368 -0.00203 -0.00688
O34 -0.00805 -0.02273 -0.01271
O35 0.00501 -0.00442 0.00209
O36 0.01718 0.01013 0.00181
K1 0.00085 0.00209 -0.00018
K2 0.00081 -0.00125 0.00320
K3 -0.01743 0.02070 0.00641
K4 -0.00757 -0.00456 -0.00916
Rb1 -0.00164 0.00184 -0.00109
Rb2 -0.00122 0.00117 0.00479
Rb3 0.00846 0.00735 -0.00770
Rb4 0.00108 -0.00046 0.00069
Ta1 -0.01030 0.01691 0.00767
Ta2 0.00894 0.00328 -0.00426
Ta3 -0.03933 -0.07401 -0.04674
Ta4 0.01597 -0.01020 -0.00153
Ta5 -0.01405 0.00986 -0.00030
Ta6 -0.04743 -0.02197 0.05484
Ta7 0.03989 0.04324 0.02393
Ta8 -0.01562 -0.00943 -0.01121
Ta9 0.27248 -0.47938 0.07605
Ta10 -0.07934 0.05603 0.04590
Ta11 0.00010 0.01107 0.00919
Ta12 0.00247 0.02144 0.00766
Au1 -0.00505 -0.01694 0.00526
Au2 0.00679 0.00735 -0.00217
Au3 0.01216 0.03955 -0.02361
Au4 -0.00102 -0.00593 0.00114

Ta9 moved by 0.00715 -0.01319 0.00001
O1 -0.00690 0.00175 0.00968
O2 0.00172 -0.00831 0.00804
O3 -0.01937 0.00033 0.02311
O4 0.00165 0.00734 0.00287
O5 0.00378 -0.00248 0.00082
O6 -0.00549 -0.00283 -0.00643
O7 -0.00210 0.00289 0.00017
O8 0.02040 -0.03080 -0.00768
O9 0.00512 -0.00651 -0.01106
O10 0.00181 0.00038 -0.00188
O11 -0.00139 0.00399 -0.00151
O12 0.00493 0.00552 0.00400
O13 -0.00365 -0.05526 0.01661
O14 0.00233 -0.00364 0.00018
O15 0.00127 0.00108 -0.00033
O16 -0.01022 -0.01607 -0.00502
O17 0.00705 -0.00868 0.00846
O18 0.00213 0.01036 -0.00168
O19 0.02977 -0.03294 0.01632
O20 -0.00305 0.00375 0.00253
O21 0.00814 0.00283 -0.00793
O22 -0.01740 -0.01807 -0.00539
O23 -0.00346 0.01242 -0.00942
O24 0.00100 0.00090 0.00953
O25 0.01180 0.01316 -0.00123
O26 0.09286 -0.19440 0.11651
O27 0.04574 -0.05036 -0.02868
O28 -0.00270 -0.04929 -0.01137
O29 -0.01329 0.01532 -0.01055
O30 0.00320 0.00187 -0.00324
O31 0.00427 -0.00396 0.00864
O32 -0.01361 0.00382 0.00811
O33 -0.00571 0.00492 0.00560
O34 0.00831 0.02215 0.01272
O35 -0.00685 0.00478 -0.00450
O36 -0.02005 -0.00558 -0.00636
K1 0.00259 0.00332 0.00010
K2 -0.00426 -0.00417 -0.00313
K3 0.01401 -0.01847 -0.00398
K4 0.01070 0.00264 0.00678
Rb1 -0.00080 -0.00302 -0.00072
Rb2 -0.00208 0.00188 -0.00527
Rb3 -0.00532 -0.01050 0.00822
Rb4 0.00136 0.00164 0.00113
Ta1 0.00597 -0.00708 -0.01523
Ta2 -0.01181 -0.00271 0.00165
Ta3 0.04242 0.07440 0.04991
Ta4 -0.01302 -0.00507 0.00460
Ta5 0.01107 0.00537 -0.00281
Ta6 0.04097 0.01742 -0.05612
Ta7 -0.04623 -0.04145 -0.02220
Ta8 0.02055 -0.00040 0.01881
Ta9 -0.26542 0.46664 -0.06663
Ta10 0.08751 -0.05878 -0.04833
Ta11 0.00697 -0.00646 -0.00872
Ta12 -0.00427 -0.02149 -0.00703
Au1 0.00463 0.01780 -0.00517
Au2 -0.00660 -0.00820 0.00210
Au3 -0.01062 -0.03865 0.02365
Au4 -0.00034 0.00495 -0.00123

Ta9 moved by 0.00000 -0.00356 0.01457
O1 0.00663 -0.00334 -0.01806
O2 0.00223 -0.00636 0.00163
O3 -0.00276 -0.00754 0.00987
O4 -0.00781 -0.00784 -0.00857
O5 0.00451 0.00637 -0.00473
O6 -0.00734 0.00680 0.00020
O7 -0.00216 -0.00279 -0.00886
O8 0.01675 -0.02683 0.03927
O9 -0.00352 -0.00028 -0.01341
O10 -0.00781 -0.00825 -0.01277
O11 -0.00641 0.01313 -0.00908
O12 0.00202 -0.00337 -0.00379
O13 -0.02545 -0.01125 0.04705
O14 0.00478 -0.00856 0.00030
O15 0.01016 0.00240 -0.01445
O16 -0.00782 -0.00890 -0.00445
O17 -0.00624 0.00791 -0.01955
O18 0.00231 -0.00537 0.00621
O19 0.00929 -0.00629 0.04096
O20 -0.00075 0.00137 -0.00394
O21 -0.01290 0.00031 0.01966
O22 0.02148 0.02004 0.00730
O23 -0.00217 0.00805 -0.00420
O24 0.00225 -0.00371 -0.01926
O25 0.00513 0.00492 -0.00631
O26 0.06407 -0.16554 0.15453
O27 -0.06541 0.01924 0.10948
O28 0.00658 -0.00324 0.03599
O29 0.00648 0.00304 0.01666
O30 0.00478 0.00182 -0.01299
O31 -0.00738 -0.00359 -0.00326
O32 0.01146 -0.01210 -0.00632
O33 0.00570 0.00281 -0.01202
O34 0.00102 -0.00210 0.00648
O35 -0.00253 0.00048 0.00076
O36 -0.01019 -0.00018 0.01411
K1 0.00141 0.00176 0.00467
K2 0.00077 0.00139 0.00414
K3 0.00119 0.00345 -0.01141
K4 0.01230 -0.00283 0.00780
Rb1 -0.00081 -0.00050 0.00156
Rb2 -0.00284 0.00604 0.00977
Rb3 -0.00312 -0.01483 -0.00045
Rb4 0.00022 -0.00102 0.00485
Ta1 0.00536 0.00586 0.01020
Ta2 -0.00411 0.00156 0.02527
Ta3 0.06897 0.01153 0.03077
Ta4 0.00872 -0.00769 0.03805
Ta5 -0.00723 0.01321 0.01586
Ta6 -0.07467 -0.01361 0.08638
Ta7 0.01796 0.02307 -0.00417
Ta8 -0.00003 -0.02291 -0.02454
Ta9 -0.01728 0.18558 -0.47102
Ta10 0.00535 0.03870 -0.09490
Ta11 0.00301 0.00817 0.03062
Ta12 -0.00785 -0.00141 0.00064
Au1 -0.01549 -0.01709 0.01145
Au2 0.00434 0.01052 -0.01042
Au3 -0.00441 -0.03411 0.01379
Au4 -0.00073 0.00391 -0.00335

Ta9 moved by 0.00000 0.00356 -0.01457
O1 -0.00802 0.00376 0.01751
O2 0.00278 -0.00922 0.01146
O3 0.00089 0.00761 -0.00708
O4 0.00540 0.00744 0.00722
O5 -0.00226 -0.00933 0.00344
O6 0.00943 -0.00773 -0.00439
O7 0.00207 0.00221 0.00754
O8 -0.01485 0.02790 -0.04218
O9 -0.00020 -0.00202 0.01535
O10 0.00554 0.00662 0.01213
O11 -0.00117 0.00184 0.00477
O12 0.00103 0.00305 0.00269
O13 0.02401 0.00937 -0.04447
O14 0.00280 -0.00642 0.00402
O15 -0.00653 -0.00010 0.01242
O16 0.00996 0.01044 0.00499
O17 0.00647 -0.00740 0.02089
O18 -0.00231 0.00366 -0.00526
O19 -0.01179 0.00960 -0.04004
O20 -0.00143 -0.00037 0.00810
O21 0.01472 -0.00041 -0.02238
O22 -0.01909 -0.01971 -0.00599
O23 -0.00284 0.00755 -0.00889
O24 -0.00082 0.00326 0.01976
O25 -0.00249 -0.00950 0.01057
O26 -0.06906 0.17849 -0.15891
O27 0.05949 -0.01934 -0.10048
O28 -0.00712 0.00439 -0.03576
O29 -0.00303 0.00364 -0.01846
O30 -0.00106 -0.00036 0.01196
O31 0.00386 -0.00306 0.00495
O32 -0.01523 0.01065 0.00744
O33 -0.00766 0.00003 0.01059
O34 -0.00091 0.00123 -0.00670
O35 0.00066 -0.00011 -0.00321
O36 0.00751 0.00489 -0.01852
K1 0.00203 0.00363 -0.00474
K2 -0.00420 -0.00674 -0.00403
K3 -0.00434 -0.00152 0.01374
K4 -0.00928 0.00097 -0.01016
Rb1 -0.00163 -0.00067 -0.00339
Rb2 -0.00042 -0.00307 -0.01027
Rb3 0.00634 0.01163 0.00084
Rb4 0.00222 0.00218 -0.00303
Ta1 -0.00988 0.00407 -0.01749
Ta2 0.00129 -0.00088 -0.02780
Ta3 -0.06524 -0.01234 -0.02796
Ta4 -0.00569 -0.00758 -0.03483
Ta5 0.00420 0.00209 -0.01897
Ta6 0.06737 0.00912 -0.08693
Ta7 -0.02393 -0.02095 0.00617
Ta8 0.00469 0.01291 0.03179
Ta9 0.03002 -0.20040 0.46942
Ta10 0.00088 -0.04037 0.09341
Ta11 0.00400 -0.00342 -0.02994
Ta12 0.00627 0.00161 0.00028
Au1 0.01521 0.01798 -0.01133
Au2 -0.00405 -0.01136 0.01033
Au3 0.00605 0.03546 -0.01344
Au4 -0.00064 -0.00492 0.00327

Au1 moved by 0.01500 -0.00006 0.00003
O1 -0.00114 0.00026 0.00047
O2 0.00267 -0.00711 0.00592
O3 0.00220 -0.00068 -0.00176
O4 -0.00105 0.00000 -0.00086
O5 0.04199 0.03726 -0.02269
O6 0.00161 -0.00048 -0.00160
O7 -0.00014 -0.00064 -0.00049
O8 0.04395 0.03495 -0.01940
O9 -0.00204 -0.00106 0.00202
O10 0.00135 0.00073 0.00153
O11 -0.00381 0.00796 -0.00226
O12 0.00182 -0.00631 -0.00215
O13 -0.00092 -0.00164 0.00603
O14 0.00380 -0.00771 0.00241
O15 0.00118 0.00050 0.00074
O16 0.00213 0.00166 0.00092
O17 0.00010 0.00021 0.00116
O18 0.00118 -0.00148 -0.00136
O19 0.00032 0.00288 0.00191
O20 0.00137 -0.00312 0.00186
O21 0.00184 0.00014 -0.00236
O22 0.00137 0.00067 0.00081
O23 -0.00227 0.00778 -0.00620
O24 0.00050 -0.00005 0.00091
O25 0.00301 -0.00379 0.00117
O26 0.00511 0.00217 -0.00032
O27 -0.00115 -0.00079 0.00381
O28 -0.00211 -0.00188 -0.00090
O29 0.00406 0.00229 0.00273
O30 0.00148 0.00100 -0.00051
O31 -0.00170 -0.00322 0.00042
O32 -0.00247 -0.00045 0.00074
O33 -0.00263 0.00066 0.00055
O34 -0.00272 -0.00459 -0.00252
O35 0.00215 0.00187 -0.00144
O36 0.00068 0.00240 -0.00057
K1 0.00173 0.00233 -0.00224
K2 -0.00182 -0.00276 -0.00038
K3 -0.00069 0.00120 0.00102
K4 0.00281 -0.00110 -0.00099
Rb1 -0.00126 -0.00053 -0.00115
Rb2 -0.00040 0.00538 0.00267
Rb3 0.00178 -0.00125 0.00011
Rb4 0.00137 0.00072 0.00067
Ta1 -0.00398 0.00376 -0.00077
Ta2 -0.01093 0.00790 -0.00584
Ta3 -0.00173 -0.00167 -0.00101
Ta4 0.00132 -0.00842 0.00027
Ta5 -0.00088 0.00782 -0.00310
Ta6 -0.00200 -0.00263 -0.00242
Ta7 -0.00419 0.00285 0.00401
Ta8 0.00054 -0.00636 0.00329
Ta9 0.01347 0.00119 -0.01582
Ta10 -0.00564 0.00884 -0.00496
Ta11 0.00491 0.00239 -0.00106
Ta12 0.01221 0.01475 0.00811
Au1 -0.12103 -0.07727 0.04005
Au2 -0.00376 -0.00200 -0.00007
Au3 0.00833 -0.00994 0.00058
Au4 0.00813 -0.00559 0.01032

Au1 moved by -0.01500 0.00006 -0.00003
O1 -0.00023 0.00018 -0.00101
O2 0.00235 -0.00851 0.00719
O3 -0.00408 0.00074 0.00457
O4 -0.00132 -0.00034 -0.00045
O5 -0.03926 -0.03752 0.02014
O6 0.00060 -0.00053 -0.00263
O7 0.00006 0.00005 -0.00084
O8 -0.04463 -0.03590 0.02002
O9 -0.00157 -0.00125 -0.00003
O10 -0.00364 -0.00236 -0.00215
O11 -0.00377 0.00702 -0.00207
O12 0.00115 0.00623 0.00122
O13 -0.00207 0.00188 -0.00487
O14 0.00380 -0.00727 0.00190
O15 0.00245 0.00183 -0.00281
O16 0.00010 -0.00010 -0.00036
O17 -0.00001 0.00038 0.00016
O18 -0.00131 -0.00025 0.00239
O19 -0.00255 0.00008 -0.00065
O20 -0.00360 0.00418 0.00236
O21 0.00011 -0.00022 -0.00052
O22 0.00101 -0.00033 0.00050
O23 -0.00275 0.00784 -0.00693
O24 0.00088 -0.00040 -0.00039
O25 -0.00045 -0.00091 0.00334
O26 -0.00352 -0.00235 0.00277
O27 0.00313 -0.00207 -0.00242
O28 0.00189 0.00270 0.00108
O29 -0.00063 0.00435 -0.00452
O30 0.00221 0.00050 -0.00054
O31 -0.00171 -0.00348 0.00142
O32 -0.00121 -0.00106 0.00028
O33 0.00070 0.00218 -0.00194
O34 0.00286 0.00373 0.00233
O35 -0.00382 -0.00159 -0.00076
O36 -0.00325 0.00231 -0.00389
K1 0.00171 0.00308 0.00216
K2 -0.00162 -0.00265 0.00046
K3 -0.00245 0.00071 0.00131
K4 0.00032 -0.00081 -0.00134
Rb1 -0.00118 -0.00063 -0.00067
Rb2 -0.00288 -0.00239 -0.00310
Rb3 0.00150 -0.00180 0.00030
Rb4 0.00107 0.00045 0.00115
Ta1 -0.00058 0.00615 -0.00670
Ta2 0.00845 -0.00759 0.00341
Ta3 0.00447 0.00107 0.00368
Ta4 0.00177 -0.00685 0.00284
Ta5 -0.00225 0.00746 0.00006
Ta6 -0.00501 -0.00206 0.00185
Ta7 -0.00212 -0.00119 -0.00232
Ta8 0.00404 -0.00357 0.00417
Ta9 -0.01161 -0.00153 0.01495
Ta10 0.01177 -0.01010 0.00308
Ta11 0.00207 0.00230 0.00169
Ta12 -0.01406 -0.01467 -0.00760
Au1 0.12103 0.07772 -0.04100
Au2 0.00414 0.00121 -0.00011
Au3 -0.00741 0.01154 -0.00042
Au4 -0.00905 0.00442 -0.00980

Au1 moved by -0.00715 0.01319 -0.00001
O1 -0.00131 0.00045 0.00105
O2 0.00322 -0.00868 0.00624
O3 0.00201 -0.00073 -0.00036
O4 -0.00192 -0.00190 -0.00126
O5 0.01763 0.05716 -0.02940
O6 0.00127 -0.00050 -0.00143
O7 -0.00020 -0.00085 -0.00036
O8 0.00853 0.05543 -0.01652
O9 -0.00261 -0.00108 0.00295
O10 0.00063 0.00016 0.00068
O11 -0.00379 0.00822 -0.00198
O12 0.00140 -0.00163 -0.00206
O13 -0.00152 -0.00053 0.00553
O14 0.00370 -0.00781 0.00256
O15 0.00021 -0.00023 0.00323
O16 0.00193 0.00200 0.00163
O17 0.00054 0.00015 0.00156
O18 0.00120 -0.00082 -0.00188
O19 -0.00095 0.00305 0.00310
O20 0.00113 -0.00247 0.00242
O21 0.00151 -0.00065 -0.00203
O22 0.00163 0.00046 0.00122
O23 -0.00227 0.00727 -0.00616
O24 0.00061 -0.00012 0.00123
O25 0.00276 -0.00065 0.00074
O26 -0.00471 0.00258 0.00157
O27 -0.00203 -0.00118 0.00520
O28 -0.00405 -0.00212 -0.00037
O29 0.00307 0.00198 0.00067
O30 0.00195 0.00093 0.00000
O31 -0.00120 -0.00378 0.00063
O32 -0.00244 -0.00040 0.00129
O33 -0.00569 0.00036 0.00069
O34 -0.00433 -0.00719 -0.00277
O35 -0.00288 0.00124 -0.00375
O36 0.00006 0.00361 -0.00236
K1 0.00189 0.00146 -0.00052
K2 -0.00189 -0.00268 -0.00027
K3 -0.00189 0.00084 0.00143
K4 0.00152 -0.00158 -0.00077
Rb1 -0.00113 -0.00052 -0.00104
Rb2 0.00094 0.00470 0.00314
Rb3 0.00180 -0.00114 0.00000
Rb4 0.00114 0.00063 0.00082
Ta1 -0.00620 0.00939 -0.00027
Ta2 -0.00683 0.01659 -0.01252
Ta3 0.00064 -0.00209 -0.00279
Ta4 0.00028 -0.00893 -0.00166
Ta5 0.00008 0.00772 -0.00474
Ta6 -0.00278 -0.00275 -0.00326
Ta7 -0.00227 0.00604 0.00283
Ta8 0.00079 -0.00420 0.00258
Ta9 0.01415 -0.00775 -0.01070
Ta10 -0.00119 0.02098 -0.00989
Ta11 0.00546 0.00348 -0.00224
Ta12 0.01438 0.01244 0.01118
Au1 -0.01115 -0.16344 0.04685
Au2 0.00067 0.00204 0.01251
Au3 -0.01382 0.00930 0.00187
Au4 -0.00767 -0.00225 -0.00402

Au1 moved by 0.00715 -0.01319 0.00001
O1 -0.00007 -0.00001 -0.00157
O2 0.00177 -0.00688 0.00688
O3 -0.00387 0.00065 0.00316
O4 -0.00044 0.00158 -0.00005
O5 -0.01312 -0.05755 0.02651
O6 0.00094 -0.00051 -0.00278
O7 0.00013 0.00026 -0.00096
O8 -0.01033 -0.05576 0.01713
O9 -0.00100 -0.00123 -0.00095
O10 -0.00292 -0.00174 -0.00135
O11 -0.00379 0.00676 -0.00233
O12 0.00157 0.00155 0.00112
O13 -0.00147 0.00076 -0.00437
O14 0.00389 -0.00717 0.00176
O15 0.00340 0.00255 -0.00527
O16 0.00031 -0.00044 -0.00106
O17 -0.00046 0.00044 -0.00023
O18 -0.00131 -0.00086 0.00289
O19 -0.00129 -0.00009 -0.00185
O20 -0.00337 0.00355 0.00180
O21 0.00044 0.00057 -0.00085
O22 0.00074 -0.00011 0.00010
O23 -0.00276 0.00836 -0.00696
O24 0.00077 -0.00033 -0.00070
O25 -0.00015 -0.00391 0.00373
O26 0.00652 -0.00279 0.00079
O27 0.00401 -0.00168 -0.00382
O28 0.00384 0.00292 0.00054
O29 0.00034 0.00469 -0.00247
O30 0.00175 0.00056 -0.00105
O31 -0.00223 -0.00289 0.00119
O32 -0.00125 -0.00110 -0.00025
O33 0.00376 0.00249 -0.00210
O34 0.00450 0.00636 0.00260
O35 0.00102 -0.00099 0.00141
O36 -0.00266 0.00107 -0.00208
K1 0.00155 0.00397 0.00043
K2 -0.00154 -0.00273 0.00035
K3 -0.00126 0.00107 0.00089
K4 0.00163 -0.00032 -0.00154
Rb1 -0.00132 -0.00065 -0.00079
Rb2 -0.00427 -0.00169 -0.00357
Rb3 0.00147 -0.00191 0.00041
Rb4 0.00131 0.00054 0.00099
Ta1 0.00169 0.00042 -0.00717
Ta2 0.00428 -0.01614 0.00994
Ta3 0.00211 0.00149 0.00543
Ta4 0.00282 -0.00631 0.00476
Ta5 -0.00319 0.00756 0.00166
Ta6 -0.00423 -0.00194 0.00266
Ta7 -0.00406 -0.00439 -0.00112
Ta8 0.00378 -0.00573 0.00487
Ta9 -0.01224 0.00747 0.00971
Ta10 0.00734 -0.02247 0.00819
Ta11 0.00151 0.00121 0.00287
Ta12 -0.01614 -0.01242 -0.01060
Au1 0.01124 0.16285 -0.04724
Au2 -0.00025 -0.00273 -0.01221
Au3 0.01410 -0.00756 -0.00154
Au4 0.00649 0.00133 0.00410

Au1 moved by 0.00000 -0.00356 0.01457
O1 -0.00008 0.00014 -0.00168
O2 0.00233 -0.00837 0.00749
O3 -0.00411 0.00094 0.00474
O4 -0.00104 0.00058 -0.00023
O5 -0.02179 -0.04734 0.04746
O6 0.00102 -0.00044 -0.00284
O7 -0.00002 0.00017 -0.00117
O8 -0.03487 -0.06255 0.04772
O9 -0.00079 -0.00103 -0.00119
O10 -0.00427 -0.00224 -0.00179
O11 -0.00408 0.00699 -0.00264
O12 0.00158 0.00883 0.00290
O13 -0.00175 0.00013 -0.00064
O14 0.00379 -0.00723 0.00162
O15 0.00367 0.00203 -0.00438
O16 0.00014 -0.00018 -0.00137
O17 -0.00071 0.00054 -0.00058
O18 -0.00053 0.00174 0.00347
O19 -0.00294 -0.00175 0.00070
O20 -0.00397 0.00411 0.00244
O21 0.00014 0.00021 -0.00028
O22 0.00061 -0.00032 -0.00008
O23 -0.00277 0.00808 -0.00724
O24 0.00069 -0.00032 -0.00095
O25 -0.00062 -0.00205 0.00420
O26 0.00027 -0.00273 0.00191
O27 0.00411 -0.00194 -0.00339
O28 0.00525 0.00451 0.00111
O29 -0.00006 0.00560 -0.00363
O30 0.00164 0.00059 -0.00075
O31 -0.00182 -0.00279 0.00199
O32 -0.00119 -0.00101 -0.00041
O33 0.00253 0.00249 -0.00183
O34 0.00521 0.00951 0.00346
O35 0.00314 -0.00156 0.00305
O36 -0.00316 0.00046 -0.00141
K1 0.00037 0.00353 0.00462
K2 -0.00162 -0.00278 0.00078
K3 -0.00170 0.00108 0.00114
K4 0.00105 -0.00047 -0.00179
Rb1 -0.00128 -0.00059 -0.00062
Rb2 -0.00099 0.00279 -0.00086
Rb3 0.00165 -0.00161 0.00055
Rb4 0.00117 0.00047 0.00120
Ta1 0.00060 0.00366 -0.00834
Ta2 0.00891 -0.01941 0.01066
Ta3 0.00187 -0.00096 0.00629
Ta4 0.00368 -0.00636 0.00532
Ta5 -0.00273 0.00761 0.00206
Ta6 -0.00436 -0.00219 0.00352
Ta7 -0.00299 -0.00410 -0.00496
Ta8 0.00384 -0.00492 0.00534
Ta9 -0.01699 0.00072 0.01543
Ta10 0.00820 -0.02242 0.00586
Ta11 0.00186 0.00160 0.00270
Ta12 -0.01933 -0.01448 -0.01630
Au1 0.05841 0.12810 -0.14520
Au2 0.00061 0.01322 0.01215
Au3 0.00132 0.00400 -0.00231
Au4 0.01290 -0.00031 0.00698

Au1 moved by 0.00000 0.00356 -0.01457
O1 -0.00130 0.00030 0.00116
O2 0.00268 -0.00725 0.00562
O3 0.00219 -0.00088 -0.00192
O4 -0.00133 -0.00091 -0.00109
O5 0.02622 0.04842 -0.04987
O6 0.00119 -0.00057 -0.00137
O7 -0.00006 -0.00075 -0.00015
O8 0.03218 0.05978 -0.04707
O9 -0.00283 -0.00128 0.00319
O10 0.00196 0.00068 0.00108
O11 -0.00349 0.00797 -0.00166
O12 0.00140 -0.00896 -0.00386
O13 -0.00123 0.00012 0.00180
O14 0.00380 -0.00775 0.00270
O15 -0.00005 0.00029 0.00235
O16 0.00209 0.00175 0.00194
O17 0.00080 0.00004 0.00191
O18 0.00041 -0.00346 -0.00244
O19 0.00069 0.00466 0.00067
O20 0.00175 -0.00306 0.00177
O21 0.00182 -0.00029 -0.00260
O22 0.00177 0.00067 0.00140
O23 -0.00225 0.00753 -0.00588
O24 0.00069 -0.00013 0.00147
O25 0.00323 -0.00264 0.00029
O26 0.00154 0.00243 0.00048
O27 -0.00214 -0.00093 0.00479
O28 -0.00545 -0.00371 -0.00095
O29 0.00349 0.00107 0.00185
O30 0.00206 0.00090 -0.00030
O31 -0.00158 -0.00391 -0.00015
O32 -0.00250 -0.00050 0.00146
O33 -0.00445 0.00037 0.00043
O34 -0.00507 -0.01036 -0.00365
O35 -0.00500 0.00182 -0.00539
O36 0.00053 0.00417 -0.00299
K1 0.00313 0.00188 -0.00484
K2 -0.00182 -0.00262 -0.00070
K3 -0.00144 0.00082 0.00117
K4 0.00209 -0.00142 -0.00052
Rb1 -0.00116 -0.00057 -0.00120
Rb2 -0.00230 0.00021 0.00044
Rb3 0.00163 -0.00144 -0.00013
Rb4 0.00127 0.00070 0.00061
Ta1 -0.00516 0.00621 0.00089
Ta2 -0.01154 0.01999 -0.01322
Ta3 0.00090 0.00033 -0.00361
Ta4 -0.00061 -0.00886 -0.00224
Ta5 -0.00037 0.00766 -0.00515
Ta6 -0.00266 -0.00250 -0.00413
Ta7 -0.00338 0.00576 0.00667
Ta8 0.00071 -0.00500 0.00210
Ta9 0.01859 -0.00093 -0.01633
Ta10 -0.00196 0.02083 -0.00768
Ta11 0.00513 0.00308 -0.00207
Ta12 0.01755 0.01448 0.01688
Au1 -0.05869 -0.12718 0.14388
Au2 -0.00025 -0.01331 -0.01162
Au3 0.00012 -0.00305 0.00238
Au4 -0.01352 -0.00071 -0.00662

Au3 moved by 0.01500 -0.00006 0.00003
O1 -0.00107 0.00029 0.00013
O2 0.00298 -0.00986 0.00841
O3 0.00103 -0.00014 -0.00049
O4 0.00047 0.00115 -0.00001
O5 0.00493 0.00120 -0.00283
O6 0.00167 -0.00097 -0.00193
O7 -0.00024 -0.00019 -0.00065
O8 0.00201 -0.00250 -0.00047
O9 -0.00192 -0.00112 0.00157
O10 -0.00036 0.00027 -0.00120
O11 -0.00358 0.00743 -0.00204
O12 0.00265 -0.00036 -0.00085
O13 0.00328 -0.00276 0.00128
O14 0.00364 -0.00746 0.00235
O15 -0.00006 0.00137 0.00125
O16 0.00171 0.00129 0.00101
O17 0.00014 0.00005 0.00100
O18 0.00199 0.00228 -0.00121
O19 0.00061 -0.00031 0.00371
O20 -0.00174 -0.00070 0.00548
O21 0.00150 -0.00008 -0.00283
O22 0.00098 -0.00014 0.00048
O23 -0.00228 0.00768 -0.00646
O24 0.00078 -0.00008 0.00049
O25 0.05576 0.06139 -0.02580
O26 0.04752 0.04274 -0.02115
O27 -0.00080 -0.00186 0.00237
O28 -0.00294 -0.00279 -0.00137
O29 0.00245 0.00354 -0.00085
O30 0.00205 0.00122 -0.00087
O31 -0.00285 -0.00819 0.00055
O32 -0.00228 -0.00063 0.00092
O33 -0.00088 0.00155 -0.00056
O34 -0.00002 -0.00093 -0.00047
O35 -0.00170 0.00076 -0.00165
O36 -0.00076 0.00240 -0.00234
K1 0.00176 0.00274 -0.00031
K2 -0.00181 -0.00288 -0.00028
K3 0.00259 0.00062 -0.00346
K4 0.00554 0.00157 0.00069
Rb1 -0.00132 -0.00062 -0.00113
Rb2 -0.00174 0.00163 0.00001
Rb3 0.00186 -0.00130 0.00023
Rb4 0.00142 0.00085 0.00071
Ta1 -0.01049 0.01014 -0.00802
Ta2 0.00713 -0.00053 -0.01166
Ta3 -0.00016 -0.00059 -0.00019
Ta4 0.00038 -0.00792 0.00092
Ta5 -0.00070 0.00751 -0.00289
Ta6 -0.00233 -0.00198 -0.00189
Ta7 0.00663 0.01090 0.00663
Ta8 0.00069 -0.00468 0.00447
Ta9 -0.00632 0.00913 -0.00359
Ta10 0.00154 -0.00010 0.00115
Ta11 0.00397 0.00142 0.00031
Ta12 0.00112 0.00071 0.00049
Au1 0.00794 -0.01159 -0.00227
Au2 0.00904 -0.00385 0.01311
Au3 -0.14045 -0.10622 0.05194
Au4 -0.00091 -0.00049 0.00006

Au3 moved by -0.01500 0.00006 -0.00003
O1 -0.00031 0.00016 -0.00063
O2 0.00203 -0.00575 0.00471
O3 -0.00302 0.00021 0.00341
O4 -0.00286 -0.00153 -0.00128
O5 -0.00248 -0.00422 0.00156
O6 0.00053 -0.00004 -0.00229
O7 0.00017 -0.00041 -0.00066
O8 -0.00185 0.00419 -0.00056
O9 -0.00168 -0.00120 0.00041
O10 -0.00191 -0.00187 0.00057
O11 -0.00401 0.00755 -0.00228
O12 0.00045 0.00008 -0.00014
O13 -0.00621 0.00290 -0.00024
O14 0.00395 -0.00753 0.00197
O15 0.00371 0.00095 -0.00328
O16 0.00052 0.00027 -0.00043
O17 -0.00006 0.00054 0.00033
O18 -0.00195 -0.00402 0.00225
O19 -0.00279 0.00329 -0.00245
O20 -0.00049 0.00174 -0.00137
O21 0.00042 0.00001 0.00000
O22 0.00138 0.00047 0.00084
O23 -0.00274 0.00794 -0.00667
O24 0.00059 -0.00036 0.00005
O25 -0.05241 -0.06287 0.02880
O26 -0.04586 -0.04552 0.02481
O27 0.00277 -0.00101 -0.00091
O28 0.00278 0.00355 0.00152
O29 0.00095 0.00314 -0.00101
O30 0.00163 0.00029 -0.00017
O31 -0.00059 0.00161 0.00129
O32 -0.00142 -0.00087 0.00013
O33 -0.00111 0.00132 -0.00081
O34 0.00018 0.00011 0.00030
O35 -0.00020 -0.00040 -0.00077
O36 -0.00188 0.00227 -0.00214
K1 0.00168 0.00267 0.00022
K2 -0.00162 -0.00252 0.00037
K3 -0.00582 0.00124 0.00591
K4 -0.00247 -0.00356 -0.00302
Rb1 -0.00113 -0.00055 -0.00069
Rb2 -0.00154 0.00142 -0.00042
Rb3 0.00142 -0.00174 0.00018
Rb4 0.00102 0.00031 0.00111
Ta1 0.00615 -0.00027 0.00061
Ta2 -0.01015 0.00128 0.00919
Ta3 0.00293 0.00000 0.00286
Ta4 0.00273 -0.00735 0.00218
Ta5 -0.00240 0.00776 -0.00021
Ta6 -0.00465 -0.00271 0.00122
Ta7 -0.01321 -0.00926 -0.00510
Ta8 0.00394 -0.00521 0.00299
Ta9 0.00772 -0.00873 0.00251
Ta10 0.00484 -0.00150 -0.00283
Ta11 0.00301 0.00324 0.00024
Ta12 -0.00264 -0.00061 0.00030
Au1 -0.00780 0.01169 0.00222
Au2 -0.00814 0.00292 -0.01246
Au3 0.14033 0.10700 -0.05208
Au4 -0.00045 -0.00052 -0.00013

Au3 moved by -0.00715 0.01319 -0.00001
O1 -0.00103 0.00056 0.00110
O2 0.00345 -0.00987 0.00784
O3 0.00192 -0.00120 -0.00082
O4 0.00116 0.00135 0.00054
O5 -0.00339 -0.00016 0.00009
O6 0.00178 -0.00122 -0.00201
O7 0.00021 -0.00035 -0.00004
O8 0.00309 0.00213 -0.00219
O9 -0.00205 -0.00121 0.00208
O10 0.00063 0.00229 0.00192
O11 -0.00380 0.00763 -0.00223
O12 -0.00620 0.00013 -0.00109
O13 0.00043 -0.00297 0.00262
O14 0.00374 -0.00764 0.00255
O15 -0.00190 0.00056 0.00316
O16 0.00176 0.00139 0.00126
O17 0.00045 -0.00014 0.00190
O18 -0.00175 0.00001 -0.00140
O19 0.00100 0.00290 0.00030
O20 -0.00111 -0.00087 0.00502
O21 0.00139 -0.00005 -0.00435
O22 0.00049 -0.00076 0.00042
O23 -0.00253 0.00807 -0.00658
O24 0.00070 0.00026 0.00149
O25 0.01802 0.08048 -0.02671
O26 0.02799 0.08452 -0.02704
O27 -0.00162 -0.00295 0.00741
O28 -0.00573 -0.00752 -0.00316
O29 0.00229 0.00316 -0.00105
O30 0.00181 0.00175 -0.00040
O31 -0.00230 -0.00458 -0.00009
O32 -0.00307 -0.00028 0.00182
O33 -0.00094 0.00199 -0.00113
O34 -0.00019 -0.00068 -0.00068
O35 -0.00193 0.00171 -0.00218
O36 -0.00097 0.00159 -0.00227
K1 0.00166 0.00262 0.00003
K2 -0.00186 -0.00287 -0.00074
K3 -0.00203 -0.00108 0.00228
K4 0.00348 -0.00080 0.00032
Rb1 -0.00132 -0.00054 -0.00124
Rb2 -0.00166 0.00228 0.00018
Rb3 0.00174 -0.00137 0.00009
Rb4 0.00141 0.00093 0.00065
Ta1 -0.00622 0.01706 -0.00871
Ta2 0.01020 -0.00785 -0.01593
Ta3 -0.00043 0.00042 -0.00113
Ta4 0.00070 -0.00874 -0.00024
Ta5 -0.00020 0.00729 -0.00443
Ta6 -0.00052 -0.00159 -0.00526
Ta7 0.01175 0.01521 0.01282
Ta8 0.00141 -0.00365 0.00609
Ta9 -0.00307 0.03093 -0.02175
Ta10 -0.00065 0.00270 0.00177
Ta11 0.00153 -0.00051 -0.00208
Ta12 0.00140 -0.00402 0.00343
Au1 -0.01281 0.00885 0.00495
Au2 -0.00819 -0.00288 -0.00684
Au3 -0.02756 -0.21228 0.07961
Au4 -0.00056 -0.00016 0.00005

Au3 moved by 0.00715 -0.01319 0.00001
O1 -0.00035 -0.00011 -0.00161
O2 0.00159 -0.00575 0.00528
O3 -0.00391 0.00131 0.00372
O4 -0.00359 -0.00169 -0.00191
O5 0.00567 -0.00284 -0.00133
O6 0.00042 0.00021 -0.00221
O7 -0.00029 -0.00024 -0.00127
O8 -0.00296 -0.00061 0.00121
O9 -0.00156 -0.00111 -0.00009
O10 -0.00287 -0.00388 -0.00250
O11 -0.00379 0.00735 -0.00209
O12 0.00927 -0.00041 0.00009
O13 -0.00334 0.00310 -0.00159
O14 0.00385 -0.00735 0.00178
O15 0.00553 0.00174 -0.00518
O16 0.00047 0.00017 -0.00068
O17 -0.00036 0.00073 -0.00058
O18 0.00166 -0.00181 0.00243
O19 -0.00320 0.00004 0.00100
O20 -0.00110 0.00191 -0.00091
O21 0.00055 0.00001 0.00154
O22 0.00188 0.00111 0.00091
O23 -0.00250 0.00755 -0.00655
O24 0.00067 -0.00071 -0.00095
O25 -0.01268 -0.08240 0.02941
O26 -0.02911 -0.08839 0.03183
O27 0.00361 0.00010 -0.00601
O28 0.00558 0.00829 0.00331
O29 0.00111 0.00350 -0.00078
O30 0.00187 -0.00023 -0.00064
O31 -0.00112 -0.00199 0.00193
O32 -0.00062 -0.00122 -0.00077
O33 -0.00106 0.00087 -0.00022
O34 0.00033 -0.00017 0.00050
O35 0.00007 -0.00132 -0.00025
O36 -0.00167 0.00307 -0.00221
K1 0.00178 0.00278 -0.00011
K2 -0.00157 -0.00253 0.00082
K3 -0.00114 0.00294 0.00008
K4 -0.00035 -0.00112 -0.00262
Rb1 -0.00113 -0.00063 -0.00057
Rb2 -0.00161 0.00077 -0.00060
Rb3 0.00153 -0.00167 0.00032
Rb4 0.00103 0.00023 0.00117
Ta1 0.00182 -0.00714 0.00123
Ta2 -0.01319 0.00859 0.01350
Ta3 0.00320 -0.00101 0.00378
Ta4 0.00239 -0.00654 0.00335
Ta5 -0.00291 0.00798 0.00133
Ta6 -0.00649 -0.00311 0.00464
Ta7 -0.01826 -0.01363 -0.01125
Ta8 0.00322 -0.00624 0.00137
Ta9 0.00441 -0.03088 0.02101
Ta10 0.00702 -0.00426 -0.00348
Ta11 0.00550 0.00521 0.00264
Ta12 -0.00295 0.00414 -0.00262
Au1 0.01354 -0.00886 -0.00517
Au2 0.00881 0.00224 0.00701
Au3 0.02811 0.21478 -0.08031
Au4 -0.00081 -0.00087 -0.00013

Au3 moved by 0.00000 -0.00356 0.01457
O1 -0.00051 -0.00009 -0.00182
O2 0.00174 -0.00555 0.00514
O3 -0.00407 0.00092 0.00463
O4 -0.00383 -0.00135 -0.00184
O5 0.00039 -0.00406 0.00092
O6 0.00073 -0.00019 -0.00250
O7 -0.00061 -0.00003 -0.00147
O8 -0.00298 0.00277 0.00033
O9 -0.00111 -0.00101 -0.00073
O10 -0.00124 -0.00210 0.00161
O11 -0.00375 0.00705 -0.00237
O12 0.00666 0.00001 0.00062
O13 -0.00394 0.00386 0.00064
O14 0.00368 -0.00718 0.00163
O15 0.00509 0.00107 -0.00468
O16 0.00029 0.00007 -0.00082
O17 -0.00055 0.00057 -0.00077
O18 0.00269 -0.00132 0.00289
O19 -0.00352 -0.00129 0.00184
O20 -0.00088 0.00097 0.00179
O21 -0.00003 0.00053 0.00184
O22 0.00129 0.00029 0.00043
O23 -0.00255 0.00759 -0.00691
O24 0.00056 -0.00055 -0.00127
O25 -0.03001 -0.07920 0.06213
O26 -0.04285 -0.07697 0.06053
O27 0.00368 -0.00083 -0.00357
O28 0.00831 0.01273 0.00383
O29 0.00107 0.00291 -0.00081
O30 0.00152 0.00024 -0.00118
O31 0.00014 0.00227 0.00231
O32 -0.00097 -0.00094 -0.00060
O33 -0.00182 0.00121 0.00043
O34 0.00057 0.00038 0.00091
O35 0.00002 -0.00100 -0.00008
O36 -0.00174 0.00254 -0.00226
K1 0.00165 0.00281 0.00011
K2 -0.00166 -0.00266 0.00091
K3 -0.00705 0.00187 0.00566
K4 0.00096 -0.00035 -0.00290
Rb1 -0.00119 -0.00066 -0.00044
Rb2 -0.00150 0.00097 -0.00077
Rb3 0.00160 -0.00159 0.00060
Rb4 0.00110 0.00042 0.00124
Ta1 0.00270 -0.00704 0.00142
Ta2 -0.01665 0.00161 0.01274
Ta3 0.00314 -0.00079 0.00449
Ta4 0.00211 -0.00595 0.00568
Ta5 -0.00235 0.00760 0.00156
Ta6 -0.00541 -0.00275 0.00446
Ta7 -0.01918 -0.01307 -0.01517
Ta8 0.00355 -0.00482 0.00348
Ta9 0.00507 -0.03434 0.01330
Ta10 0.00609 -0.00283 -0.00412
Ta11 0.00687 0.00407 0.00294
Ta12 -0.00239 0.00195 -0.00354
Au1 0.00284 0.00166 -0.00286
Au2 0.01150 0.00157 0.00739
Au3 0.07735 0.18846 -0.15723
Au4 -0.00060 -0.00045 0.00029

Au3 moved by 0.00000 0.00356 -0.01457
O1 -0.00086 0.00054 0.00132
O2 0.00328 -0.01006 0.00797
O3 0.00208 -0.00084 -0.00172
O4 0.00141 0.00102 0.00046
O5 0.00191 0.00108 -0.00213
O6 0.00149 -0.00083 -0.00172
O7 0.00054 -0.00057 0.00017
O8 0.00311 -0.00104 -0.00136
O9 -0.00251 -0.00131 0.00272
O10 -0.00101 0.00042 -0.00248
O11 -0.00385 0.00793 -0.00194
O12 -0.00352 -0.00026 -0.00162
O13 0.00102 -0.00372 0.00041
O14 0.00391 -0.00780 0.00269
O15 -0.00146 0.00125 0.00268
O16 0.00194 0.00150 0.00141
O17 0.00064 0.00002 0.00211
O18 -0.00278 -0.00048 -0.00184
O19 0.00134 0.00416 -0.00048
O20 -0.00135 0.00006 0.00233
O21 0.00195 -0.00060 -0.00466
O22 0.00109 0.00005 0.00090
O23 -0.00248 0.00804 -0.00622
O24 0.00082 0.00010 0.00182
O25 0.03545 0.07934 -0.05873
O26 0.04191 0.07112 -0.05671
O27 -0.00171 -0.00202 0.00503
O28 -0.00845 -0.01192 -0.00368
O29 0.00233 0.00378 -0.00105
O30 0.00217 0.00126 0.00018
O31 -0.00355 -0.00884 -0.00047
O32 -0.00272 -0.00057 0.00166
O33 -0.00015 0.00165 -0.00180
O34 -0.00042 -0.00122 -0.00109
O35 -0.00189 0.00137 -0.00236
O36 -0.00089 0.00212 -0.00221
K1 0.00179 0.00259 -0.00019
K2 -0.00178 -0.00274 -0.00083
K3 0.00375 0.00002 -0.00323
K4 0.00215 -0.00158 0.00061
Rb1 -0.00125 -0.00051 -0.00138
Rb2 -0.00177 0.00208 0.00035
Rb3 0.00167 -0.00146 -0.00018
Rb4 0.00134 0.00074 0.00058
Ta1 -0.00711 0.01699 -0.00880
Ta2 0.01382 -0.00087 -0.01518
Ta3 -0.00038 0.00021 -0.00184
Ta4 0.00105 -0.00933 -0.00264
Ta5 -0.00076 0.00767 -0.00467
Ta6 -0.00159 -0.00193 -0.00512
Ta7 0.01258 0.01455 0.01664
Ta8 0.00105 -0.00509 0.00399
Ta9 -0.00370 0.03422 -0.01417
Ta10 0.00031 0.00123 0.00243
Ta11 0.00009 0.00067 -0.00240
Ta12 0.00080 -0.00186 0.00432
Au1 -0.00326 -0.00086 0.00294
Au2 -0.01041 -0.00231 -0.00705
Au3 -0.07640 -0.18661 0.15662
Au4 -0.00078 -0.00056 -0.00036
```

### The modes' shifts

Each relaxed mode's eigenvector was applied to the two cells' dynamical matrices, which gives its frequency in each to first order and keeps the modes paired. The bulk modulus from the two cells is 1.8770/0.02400 = 78.2 GPa. For the highest mode the slope is (956.83 − 945.58)/1.8770 = 5.99 cm⁻¹ per GPa, and its Grüneisen parameter, the modulus times the slope over the frequency, is 78.2 × 5.99/951.4 = 0.49. An error bar is half the difference between the slopes from squeezing and from stretching, so it holds both the noise and the curvature.

| cm⁻¹ | Symmetry | Squeezed | Stretched | Slope (cm⁻¹ per GPa) | Grüneisen parameter | Kinetic energy and motion |
| --- | --- | --- | --- | --- | --- | --- |
| 39.14 | Au | 40.15 | 38.58 | 0.84 ± 0.23 | 1.67 | Ta 35%, Rb 31%, O 16% |
| 41.65 | Ag | 43.03 | 40.60 | 1.30 ± 0.16 | 2.43 | Rb 68%, Ta 18% |
| 43.53 | Ag | 43.26 | 43.91 | -0.35 ± 0.07 | -0.63 | Au 30%, Rb 28%, Ta 27% |
| 44.91 | Au | 46.96 | 43.14 | 2.04 ± 0.12 | 3.55 | Rb 57%, Ta 19% |
| 47.87 | Ag | 47.65 | 48.34 | -0.37 ± 0.15 | -0.61 | Ta 48%, Rb 28%, O 18% |
| 50.76 | Ag | 53.03 | 48.83 | 2.24 ± 0.15 | 3.45 | Rb 51%, Ta 30% |
| 51.78 | Au | 52.48 | 51.23 | 0.67 ± 0.07 | 1.01 | Ta 44%, Au 23%, Rb 22% |
| 57.91 | Au | 58.14 | 57.79 | 0.19 ± 0.06 | 0.25 | Rb 66%, Ta 21% |
| 60.79 | Ag | 61.25 | 60.38 | 0.47 ± 0.02 | 0.60 | Ta 45%, Rb 37% |
| 63.31 | Ag | 64.03 | 62.74 | 0.69 ± 0.07 | 0.85 | Au 37%, Ta 36% |
| 67.77 | Au | 70.43 | 65.49 | 2.63 ± 0.16 | 3.03 | Rb 75% |
| 69.94 | Au | 70.82 | 69.15 | 0.89 ± 0.04 | 1.00 | Ta 44%, Au 33% |
| 70.76 | Ag | 71.96 | 69.70 | 1.20 ± 0.06 | 1.33 | Au 34%, Ta 30%, Rb 24% |
| 72.91 | Ag | 74.01 | 71.93 | 1.11 ± 0.05 | 1.19 | Au 49%, Ta 31% |
| 73.72 | Au | 74.52 | 73.03 | 0.79 ± 0.04 | 0.84 | Au 57%, Ta 26% |
| 75.20 | Au | 75.82 | 74.65 | 0.62 ± 0.03 | 0.65 | Au 59%, Ta 32% |
| 76.08 | Ag | 76.25 | 76.00 | 0.13 ± 0.05 | 0.14 | Ta 57%, Au 17% |
| 81.26 | Ag | 81.36 | 81.21 | 0.08 ± 0.03 | 0.07 | Au 71% |
| 82.41 | Au | 82.65 | 82.20 | 0.23 ± 0.02 | 0.22 | Ta 43%, Au 34% |
| 83.22 | Au | 83.56 | 82.94 | 0.33 ± 0.03 | 0.31 | Ta 48%, Au 19% |
| 83.95 | Ag | 84.69 | 83.32 | 0.73 ± 0.04 | 0.68 | Rb 51%, Au 19%, Ta 19% |
| 84.86 | Ag | 85.46 | 84.37 | 0.58 ± 0.06 | 0.54 | Ta 38%, Rb 28%, Au 22% |
| 91.33 | Au | 92.80 | 89.99 | 1.49 ± 0.05 | 1.28 | Rb 48%, Ta 19% |
| 92.06 | Ag | 92.92 | 91.34 | 0.84 ± 0.06 | 0.71 | Ta 38%, Au 29%, K 19% |
| 95.95 | Ag | 97.03 | 95.07 | 1.05 ± 0.09 | 0.85 | Rb 48%, Ta 27%, O 15% |
| 97.39 | Au | 100.31 | 94.89 | 2.89 ± 0.18 | 2.32 | K 69% |
| 98.35 | Ag | 99.84 | 97.13 | 1.45 ± 0.12 | 1.15 | K 33%, Au 22%, Ta 20% |
| 99.84 | Au | 100.59 | 99.17 | 0.76 ± 0.03 | 0.59 | Au 65% |
| 100.59 | Ag | 102.51 | 98.85 | 1.95 ± 0.07 | 1.52 | K 34%, Au 23%, Ta 21% |
| 100.97 | Au | 102.19 | 99.88 | 1.23 ± 0.05 | 0.95 | Ta 41%, Rb 22%, K 21% |
| 104.31 | Ag | 105.33 | 103.38 | 1.04 ± 0.04 | 0.78 | Ta 40%, K 29%, Au 17% |
| 106.51 | Au | 107.83 | 105.33 | 1.34 ± 0.05 | 0.98 | K 36%, Ta 23%, Rb 18% |
| 107.40 | Ag | 108.50 | 106.36 | 1.14 ± 0.02 | 0.83 | Au 62% |
| 108.65 | Au | 110.07 | 107.39 | 1.42 ± 0.07 | 1.03 | Ta 43%, Rb 24% |
| 110.68 | Ag | 113.14 | 108.41 | 2.52 ± 0.06 | 1.78 | K 44%, Ta 29% |
| 114.14 | Ag | 117.25 | 111.34 | 3.15 ± 0.11 | 2.16 | K 35%, Ta 25%, Rb 20% |
| 114.48 | Au | 118.22 | 111.08 | 3.81 ± 0.12 | 2.60 | K 49%, Rb 19%, Ta 15% |
| 118.77 | Ag | 119.68 | 117.94 | 0.93 ± 0.03 | 0.61 | Ta 60%, O 18% |
| 119.24 | Au | 120.60 | 117.95 | 1.41 ± 0.02 | 0.93 | Au 40%, Ta 29% |
| 123.71 | Au | 124.04 | 123.47 | 0.30 ± 0.05 | 0.19 | O 33%, Ta 29%, Au 16% |
| 123.81 | Ag | 125.80 | 121.93 | 2.06 ± 0.03 | 1.30 | K 31%, Ta 31%, O 17% |
| 125.31 | Ag | 126.77 | 124.09 | 1.43 ± 0.10 | 0.89 | Ta 27%, O 26%, Au 17% |
| 126.48 | Au | 128.66 | 124.49 | 2.22 ± 0.07 | 1.37 | Rb 42%, Ta 23%, K 18% |
| 131.96 | Au | 133.41 | 130.79 | 1.39 ± 0.12 | 0.83 | O 36%, Ta 31% |
| 132.10 | Ag | 133.96 | 130.44 | 1.88 ± 0.08 | 1.11 | Ta 54%, O 30% |
| 136.88 | Au | 138.96 | 134.94 | 2.14 ± 0.04 | 1.22 | Ta 40%, K 27%, O 20% |
| 139.69 | Ag | 140.86 | 138.64 | 1.18 ± 0.05 | 0.66 | O 36%, Rb 25%, Ta 23% |
| 142.02 | Ag | 143.26 | 141.07 | 1.17 ± 0.14 | 0.64 | O 49%, K 25% |
| 144.81 | Au | 147.52 | 142.26 | 2.80 ± 0.04 | 1.51 | K 54%, O 24% |
| 147.53 | Au | 151.20 | 144.40 | 3.62 ± 0.23 | 1.92 | O 35%, K 33%, Ta 24% |
| 148.00 | Ag | 149.15 | 147.06 | 1.11 ± 0.10 | 0.59 | Ta 45%, O 39% |
| 154.12 | Ag | 157.12 | 151.33 | 3.09 ± 0.06 | 1.57 | Ta 44%, K 36%, O 16% |
| 159.44 | Ag | 162.45 | 156.87 | 2.98 ± 0.19 | 1.46 | O 54%, K 26%, Ta 16% |
| 160.78 | Au | 162.56 | 159.25 | 1.76 ± 0.11 | 0.86 | Ta 58%, O 26% |
| 164.42 | Ag | 166.24 | 162.70 | 1.88 ± 0.02 | 0.90 | Ta 48%, O 22%, K 18% |
| 165.47 | Au | 167.89 | 163.29 | 2.45 ± 0.09 | 1.16 | O 38%, Ta 35% |
| 169.61 | Au | 173.15 | 166.36 | 3.61 ± 0.09 | 1.67 | Ta 33%, K 33%, O 23% |
| 169.71 | Ag | 172.79 | 166.95 | 3.11 ± 0.12 | 1.43 | Ta 42%, O 25%, K 22% |
| 171.84 | Au | 173.62 | 170.27 | 1.79 ± 0.08 | 0.81 | Ta 48%, O 32% |
| 174.13 | Ag | 178.24 | 170.30 | 4.23 ± 0.08 | 1.90 | Ta 37%, K 35%, O 20% |
| 175.22 | Au | 177.13 | 173.48 | 1.95 ± 0.06 | 0.87 | Ta 46%, O 43% |
| 178.75 | Ag | 180.80 | 176.86 | 2.10 ± 0.06 | 0.92 | Ta 46%, O 36% |
| 180.64 | Au | 184.54 | 177.04 | 3.99 ± 0.09 | 1.73 | Ta 37%, K 34%, O 27% |
| 184.56 | Au | 187.29 | 182.10 | 2.76 ± 0.09 | 1.17 | Ta 45%, O 34% |
| 188.39 | Ag | 190.40 | 186.76 | 1.94 ± 0.17 | 0.80 | O 44%, Ta 41% |
| 190.27 | Au | 191.42 | 189.28 | 1.14 ± 0.07 | 0.47 | O 52%, Ta 33% |
| 194.89 | Ag | 198.45 | 191.65 | 3.63 ± 0.11 | 1.46 | O 36%, Ta 32%, K 30% |
| 200.53 | Au | 204.33 | 196.98 | 3.92 ± 0.06 | 1.53 | Ta 49%, O 25%, K 22% |
| 201.24 | Ag | 203.70 | 199.14 | 2.43 ± 0.15 | 0.94 | O 48%, Ta 38% |
| 202.52 | Ag | 206.84 | 198.50 | 4.44 ± 0.09 | 1.72 | O 40%, Ta 36%, K 21% |
| 202.70 | Au | 204.53 | 201.09 | 1.83 ± 0.09 | 0.71 | Ta 46%, O 45% |
| 211.24 | Ag | 211.84 | 210.73 | 0.59 ± 0.04 | 0.22 | O 58%, Ta 36% |
| 214.00 | Au | 215.11 | 213.08 | 1.08 ± 0.09 | 0.39 | O 53%, Ta 43% |
| 219.18 | Au | 220.04 | 218.45 | 0.84 ± 0.06 | 0.30 | O 68%, Ta 30% |
| 219.33 | Ag | 219.62 | 219.17 | 0.24 ± 0.07 | 0.09 | O 77%, Ta 17% |
| 223.48 | Au | 223.65 | 223.48 | 0.09 ± 0.09 | 0.03 | O 66%, Ta 31% |
| 224.85 | Ag | 226.24 | 223.79 | 1.30 ± 0.16 | 0.45 | O 61%, Ta 36% |
| 226.74 | Au | 227.83 | 225.86 | 1.05 ± 0.10 | 0.36 | O 59%, Ta 40% |
| 228.98 | Ag | 230.38 | 227.70 | 1.42 ± 0.05 | 0.49 | Ta 53%, O 44% |
| 231.28 | Ag | 233.16 | 229.53 | 1.93 ± 0.04 | 0.65 | Ta 52%, O 47% |
| 233.69 | Au | 235.32 | 232.25 | 1.64 ± 0.07 | 0.55 | O 69%, Ta 28% |
| 237.26 | Ag | 239.22 | 235.45 | 2.01 ± 0.05 | 0.66 | O 58%, Ta 38% |
| 237.64 | Au | 238.34 | 237.16 | 0.62 ± 0.11 | 0.21 | O 85% |
| 245.29 | Au | 246.35 | 244.33 | 1.08 ± 0.04 | 0.34 | O 51%, Ta 47% |
| 246.68 | Ag | 249.08 | 244.44 | 2.47 ± 0.05 | 0.78 | O 71%, Ta 26% |
| 252.25 | Ag | 254.25 | 250.43 | 2.04 ± 0.07 | 0.63 | O 66%, Ta 31% |
| 253.17 | Au | 254.37 | 252.23 | 1.14 ± 0.12 | 0.35 | O 64%, Ta 34% |
| 257.18 | Au | 257.08 | 257.30 | -0.12 ± 0.01 | -0.04 | O 73%, Ta 25% |
| 261.39 | Au | 262.85 | 260.05 | 1.49 ± 0.04 | 0.45 | O 68%, Ta 28% |
| 265.69 | Ag | 266.62 | 264.83 | 0.95 ± 0.02 | 0.28 | O 65%, Ta 32% |
| 267.89 | Ag | 268.94 | 266.91 | 1.08 ± 0.02 | 0.32 | O 77%, Ta 21% |
| 269.44 | Au | 271.12 | 267.91 | 1.71 ± 0.05 | 0.50 | O 88% |
| 270.82 | Ag | 272.04 | 269.74 | 1.22 ± 0.06 | 0.35 | O 83%, Ta 16% |
| 276.16 | Au | 277.96 | 274.60 | 1.79 ± 0.09 | 0.51 | O 90% |
| 281.12 | Au | 281.90 | 280.44 | 0.78 ± 0.04 | 0.22 | O 88% |
| 287.08 | Au | 288.14 | 286.13 | 1.07 ± 0.05 | 0.29 | O 91% |
| 288.23 | Ag | 289.05 | 287.53 | 0.81 ± 0.05 | 0.22 | O 95% |
| 293.21 | Ag | 293.70 | 292.85 | 0.45 ± 0.07 | 0.12 | O 84% |
| 299.60 | Au | 300.77 | 298.58 | 1.17 ± 0.06 | 0.30 | O 90% |
| 299.86 | Ag | 300.65 | 299.14 | 0.80 ± 0.03 | 0.21 | O 91% |
| 304.29 | Ag | 306.96 | 301.79 | 2.75 ± 0.05 | 0.71 | O 88% |
| 305.23 | Au | 305.72 | 304.83 | 0.48 ± 0.05 | 0.12 | O 91% |
| 313.03 | Ag | 313.86 | 312.27 | 0.84 ± 0.03 | 0.21 | O 82%, Ta 17% |
| 315.37 | Au | 316.89 | 314.04 | 1.52 ± 0.08 | 0.38 | O 92% |
| 323.78 | Ag | 325.62 | 322.10 | 1.87 ± 0.06 | 0.45 | O 88% |
| 326.08 | Ag | 327.52 | 324.85 | 1.42 ± 0.09 | 0.34 | O 90% |
| 327.67 | Au | 331.60 | 324.00 | 4.05 ± 0.07 | 0.97 | O 90% |
| 340.87 | Au | 342.93 | 338.86 | 2.17 ± 0.02 | 0.50 | O 92% |
| 345.97 | Ag | 347.96 | 344.08 | 2.07 ± 0.03 | 0.47 | O 80%, Ta 17% |
| 350.55 | Au | 353.91 | 347.38 | 3.48 ± 0.04 | 0.78 | O 86% |
| 353.32 | Ag | 354.44 | 352.25 | 1.17 ± 0.01 | 0.26 | O 96% |
| 355.78 | Au | 357.50 | 354.10 | 1.81 ± 0.02 | 0.40 | O 94% |
| 362.15 | Ag | 363.64 | 360.75 | 1.54 ± 0.02 | 0.33 | O 95% |
| 371.22 | Au | 373.45 | 369.12 | 2.31 ± 0.03 | 0.49 | O 94% |
| 371.83 | Ag | 374.96 | 368.88 | 3.24 ± 0.04 | 0.68 | O 95% |
| 380.08 | Ag | 384.07 | 376.28 | 4.15 ± 0.03 | 0.85 | O 92% |
| 387.70 | Au | 391.82 | 383.69 | 4.33 ± 0.03 | 0.87 | O 91% |
| 396.04 | Au | 399.41 | 392.80 | 3.52 ± 0.01 | 0.70 | O 91% |
| 402.09 | Ag | 405.52 | 398.73 | 3.61 ± 0.03 | 0.70 | O 95% |
| 407.26 | Au | 409.78 | 404.77 | 2.67 ± 0.04 | 0.51 | O 88% |
| 418.08 | Ag | 423.27 | 413.03 | 5.45 ± 0.03 | 1.02 | O 92% |
| 418.53 | Ag | 423.20 | 413.93 | 4.94 ± 0.05 | 0.92 | O 95% |
| 429.82 | Au | 435.85 | 423.83 | 6.41 ± 0.10 | 1.17 | O 97% |
| 434.24 | Au | 438.92 | 429.52 | 5.01 ± 0.11 | 0.90 | O 98%; stretches Ta–O |
| 441.75 | Au | 446.21 | 437.30 | 4.74 ± 0.08 | 0.84 | O 94%; stretches Ta–O |
| 442.30 | Ag | 447.98 | 436.60 | 6.06 ± 0.12 | 1.07 | O 96%; stretches Ta–O |
| 453.06 | Ag | 456.89 | 449.23 | 4.08 ± 0.08 | 0.70 | O 97%; stretches Ta–O |
| 457.38 | Au | 462.55 | 452.25 | 5.49 ± 0.08 | 0.94 | O 99%; stretches Ta–O |
| 461.15 | Ag | 466.18 | 456.15 | 5.35 ± 0.09 | 0.91 | O 95%; stretches Ta–O |
| 464.72 | Au | 469.24 | 460.24 | 4.80 ± 0.07 | 0.81 | O 94%; stretches Ta–O |
| 475.16 | Au | 479.08 | 471.26 | 4.17 ± 0.07 | 0.69 | O 93%; stretches Ta–O |
| 479.40 | Ag | 485.22 | 473.64 | 6.17 ± 0.09 | 1.01 | O 96%; stretches Ta–O |
| 480.02 | Ag | 485.24 | 474.82 | 5.55 ± 0.10 | 0.90 | O 96%; stretches Ta–O |
| 486.14 | Au | 489.82 | 482.45 | 3.93 ± 0.08 | 0.63 | O 94%; stretches Ta–O |
| 489.70 | Ag | 491.42 | 487.88 | 1.89 ± 0.10 | 0.30 | O 96%; stretches Ta–O |
| 493.56 | Au | 498.23 | 488.91 | 4.97 ± 0.08 | 0.79 | O 95%; stretches Ta–O |
| 496.47 | Ag | 500.46 | 492.49 | 4.24 ± 0.08 | 0.67 | O 97%; stretches Ta–O |
| 527.93 | Ag | 533.98 | 521.95 | 6.41 ± 0.09 | 0.95 | O 94%; stretches Ta–O |
| 529.17 | Au | 531.95 | 526.34 | 2.99 ± 0.08 | 0.44 | O 96%; stretches Ta–O |
| 534.55 | Au | 540.61 | 528.55 | 6.42 ± 0.09 | 0.94 | O 97%; stretches Ta–O |
| 537.62 | Ag | 543.54 | 531.79 | 6.26 ± 0.07 | 0.91 | O 97%; stretches Ta–O |
| 546.22 | Au | 550.45 | 541.97 | 4.52 ± 0.10 | 0.65 | O 93%; stretches Ta–O |
| 551.48 | Ag | 554.83 | 548.10 | 3.58 ± 0.09 | 0.51 | O 96%; stretches Ta–O |
| 569.58 | Au | 573.88 | 565.27 | 4.59 ± 0.10 | 0.63 | O 97%; stretches Ta–O |
| 579.68 | Au | 582.51 | 576.80 | 3.04 ± 0.09 | 0.41 | O 96%; stretches Ta–O |
| 581.58 | Ag | 586.60 | 576.51 | 5.37 ± 0.13 | 0.72 | O 96%; stretches Ta–O |
| 586.37 | Ag | 590.75 | 581.96 | 4.68 ± 0.11 | 0.62 | O 95%; stretches Ta–O |
| 587.75 | Au | 592.71 | 582.70 | 5.33 ± 0.15 | 0.71 | O 96%; stretches Ta–O |
| 598.75 | Ag | 601.40 | 596.07 | 2.84 ± 0.07 | 0.37 | O 99%; stretches Ta–O |
| 598.77 | Au | 604.29 | 593.18 | 5.92 ± 0.15 | 0.77 | O 97%; stretches Ta–O |
| 601.69 | Au | 606.74 | 596.55 | 5.43 ± 0.15 | 0.71 | O 98%; stretches Ta–O |
| 602.10 | Ag | 606.53 | 597.56 | 4.78 ± 0.15 | 0.62 | O 96%; stretches Ta–O |
| 611.01 | Ag | 616.27 | 605.66 | 5.65 ± 0.16 | 0.72 | O 98%; stretches Ta–O |
| 620.71 | Ag | 625.24 | 616.02 | 4.91 ± 0.18 | 0.62 | O 98%; stretches Ta–O |
| 628.30 | Au | 632.62 | 623.83 | 4.68 ± 0.17 | 0.58 | O 97%; stretches Ta–O |
| 640.20 | Au | 648.55 | 631.72 | 8.97 ± 0.24 | 1.10 | O 98%; stretches Ta–O |
| 644.27 | Ag | 651.93 | 636.47 | 8.23 ± 0.23 | 1.00 | O 97%; stretches Ta–O |
| 658.51 | Au | 664.50 | 652.34 | 6.48 ± 0.22 | 0.77 | O 98%; stretches Ta–O |
| 663.73 | Ag | 670.39 | 656.91 | 7.19 ± 0.22 | 0.85 | O 97%; stretches Ta–O |
| 682.08 | Au | 687.34 | 676.74 | 5.65 ± 0.15 | 0.65 | O 97%; stretches Ta–O |
| 698.94 | Ag | 706.67 | 690.92 | 8.39 ± 0.31 | 0.94 | O 97%; stretches Ta–O |
| 714.41 | Ag | 718.03 | 710.65 | 3.94 ± 0.16 | 0.43 | O 96%; stretches Ta–O |
| 755.94 | Ag | 762.61 | 749.15 | 7.17 ± 0.20 | 0.74 | O 95%; stretches Ta–O |
| 765.68 | Au | 771.59 | 759.66 | 6.36 ± 0.18 | 0.65 | O 94%; stretches Ta–O |
| 805.46 | Au | 810.18 | 799.95 | 5.45 ± 0.53 | 0.53 | O 92%; stretches Ta–O |
| 812.96 | Au | 819.64 | 806.23 | 7.14 ± 0.16 | 0.69 | O 95%; stretches Ta–O |
| 821.54 | Ag | 827.23 | 815.69 | 6.15 ± 0.20 | 0.59 | O 94%; stretches Ta–O |
| 850.20 | Au | 855.93 | 844.32 | 6.18 ± 0.20 | 0.57 | O 99%; stretches Ta–O |
| 855.79 | Ag | 860.49 | 850.47 | 5.34 ± 0.43 | 0.49 | O 95%; stretches Ta–O |
| 859.36 | Ag | 864.82 | 853.48 | 6.04 ± 0.34 | 0.55 | O 96%; stretches Ta–O |
| 860.43 | Au | 867.01 | 853.72 | 7.08 ± 0.20 | 0.64 | O 99%; stretches Ta–O |
| 872.15 | Ag | 878.46 | 865.71 | 6.79 ± 0.20 | 0.61 | O 98%; stretches Ta–O |
| 884.42 | Au | 890.15 | 878.50 | 6.20 ± 0.21 | 0.55 | O 98%; stretches Ta–O |
| 912.20 | Au | 916.41 | 907.30 | 4.85 ± 0.46 | 0.42 | O 97%; stretches Ta–O |
| 927.11 | Ag | 932.53 | 921.46 | 5.90 ± 0.23 | 0.50 | O 99%; stretches Ta–O |
| 941.92 | Au | 948.41 | 935.21 | 7.03 ± 0.25 | 0.58 | O 98%; stretches Ta–O |
| 951.41 | Ag | 956.83 | 945.58 | 5.99 ± 0.34 | 0.49 | O 98%; stretches Ta–O |

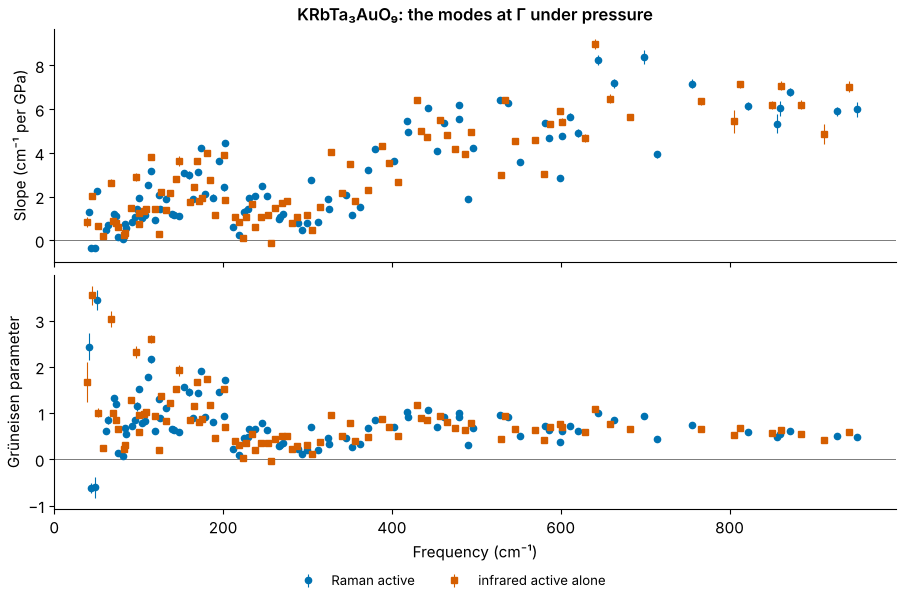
The slope with pressure (top) and the Grüneisen parameter (bottom) of each mode at Γ of ordering F1-1 (P-1). An error bar is half the difference between the slopes from squeezing and from stretching.

The error bars are numerical, and rounded up. They leave out the functional's own error, which is usually the larger, and all effects of temperature.


```
Our DFT code, r²SCAN+rVV10, the forces in the squeezed cell: 60 atoms (P-1 at rest), 3×3×2 k-points, 500 eV, 4 s (median of 181 runs) on one NVIDIA H100 GPU
Our DFT code, r²SCAN+rVV10, the forces in the stretched cell: 60 atoms (P-1 at rest), 3×3×2 k-points, 500 eV, 4 s (median of 181 runs) on one NVIDIA H100 GPU
```

## Thermal expansion and heat capacity of polymorph F1

The phonons here are calculated in the learned interatomic potential that was used for the structure search.

A harmonic crystal doesn't expand. A real one does because its frequencies change with strain, so that straining it can lower the phonons' free energy at the cost of some elastic energy. Two routes are taken. The first expands to first order about the static structure, which gives every direction. The second finds the least of the free energy over several volumes, which also gives the bulk modulus against temperature, but it keeps the static shape of the cell at each volume. Neither includes the change of frequency that the phonons' own amplitudes bring.

Polymorph F1 is an ensemble of orderings. The values are for ordering F1-1 (P-1, 60 atoms) and ordering F1-8 (P1, 60 atoms), which stand for 68% and 28% of its weight at 300 K, each for itself and for any uncalculated orderings that are assigned to it. Its values are their averages with those weights, scaled to add up to one, at every temperature, and a spread is their weighted standard deviation. Each is a periodic ordering, so disorder within a crystal isn't included.

### Ordering F1-1

The ordering (P-1, 60 atoms) was taken from DFT and relaxed again in the learned potential, since phonons need a structure at rest in the forces that are used. Its volume went from 15.565 to 15.541 Å³ per atom, a change of −0.2%, and the furthest that an atom moved within the cell was 0.076 Å. The conventional cell is then a = 9.485, b = 9.919 and c = 11.620 Å, with α = 101.9°, β = 90.0° and γ = 118.7°.

The force constants come from moving each of the 60 atoms of the primitive cell by ±0.02 Å along three axes, in a supercell of 2400 atoms whose shortest repeat is 36.1 Å. On a mesh of 8×8×6 wave vectors, which avoids Γ, the frequencies reach 29.00 THz and average 9.89 THz. The lowest is 0.13 THz, so none on this mesh is imaginary.

The softest interpolated modes were calculated again in supercells that hold their wave vectors, which are given in the conventional cell's reciprocal axes.

| q | Atoms in the supercell | Lowest mode as interpolated (THz) | Calculated directly (THz) |
| --- | --- | --- | --- |
| (−1/18, 1/9, 1/18) | 1080 | 0.09i | 0.24 |
| (0, −1/6, 0) | 360 | 0.25i | 0.38 |

The mesh's modes are spread as follows, per atom of the crystal. Each mode is divided among the elements by their shares of its kinetic energy.

| Frequency (THz) | All | O | K | Rb | Ta | Au |
| --- | --- | --- | --- | --- | --- | --- |
| 0.00 to 0.97 | 0.0248 | 0.0034 | 0.0007 | 0.0055 | 0.0117 | 0.0035 |
| 0.97 to 1.93 | 0.1968 | 0.0176 | 0.0074 | 0.0736 | 0.0647 | 0.0336 |
| 1.93 to 2.90 | 0.2629 | 0.0208 | 0.0266 | 0.0479 | 0.0877 | 0.0800 |
| 2.90 to 3.87 | 0.2633 | 0.0322 | 0.0603 | 0.0466 | 0.0712 | 0.0530 |
| 3.87 to 4.83 | 0.2008 | 0.0596 | 0.0479 | 0.0165 | 0.0643 | 0.0124 |
| 4.83 to 5.80 | 0.1961 | 0.0664 | 0.0384 | 0.0045 | 0.0800 | 0.0068 |
| 5.80 to 6.77 | 0.1597 | 0.0828 | 0.0125 | 0.0025 | 0.0600 | 0.0019 |
| 6.77 to 7.73 | 0.1893 | 0.1162 | 0.0032 | 0.0013 | 0.0669 | 0.0017 |
| 7.73 to 8.70 | 0.1637 | 0.1322 | 0.0015 | 0.0008 | 0.0279 | 0.0013 |
| 8.70 to 9.67 | 0.1247 | 0.1109 | 0.0005 | 0.0003 | 0.0124 | 0.0005 |
| 9.67 to 10.63 | 0.1035 | 0.0929 | 0.0004 | 0.0002 | 0.0093 | 0.0006 |
| 10.63 to 11.60 | 0.0928 | 0.0861 | 0.0002 | 0.0001 | 0.0058 | 0.0007 |
| 11.60 to 12.57 | 0.0742 | 0.0681 | 0.0001 | 0.0000 | 0.0050 | 0.0010 |
| 12.57 to 13.53 | 0.0766 | 0.0729 | 0.0000 | 0.0000 | 0.0032 | 0.0005 |
| 13.53 to 14.50 | 0.1034 | 0.0993 | 0.0000 | 0.0000 | 0.0035 | 0.0005 |
| 14.50 to 15.47 | 0.0925 | 0.0883 | 0.0000 | 0.0000 | 0.0040 | 0.0002 |
| 15.47 to 16.43 | 0.0740 | 0.0712 | 0.0000 | 0.0000 | 0.0026 | 0.0001 |
| 16.43 to 17.40 | 0.0508 | 0.0486 | 0.0000 | 0.0000 | 0.0021 | 0.0001 |
| 17.40 to 18.37 | 0.1302 | 0.1255 | 0.0000 | 0.0000 | 0.0041 | 0.0005 |
| 18.37 to 19.33 | 0.0736 | 0.0718 | 0.0000 | 0.0000 | 0.0015 | 0.0003 |
| 19.33 to 20.30 | 0.0343 | 0.0332 | 0.0000 | 0.0000 | 0.0006 | 0.0005 |
| 20.30 to 21.27 | 0.0449 | 0.0432 | 0.0000 | 0.0000 | 0.0014 | 0.0002 |
| 21.27 to 22.23 | 0.0171 | 0.0163 | 0.0000 | 0.0000 | 0.0007 | 0.0000 |
| 22.23 to 23.20 | 0.0158 | 0.0150 | 0.0000 | 0.0000 | 0.0008 | 0.0000 |
| 23.20 to 24.17 | 0.0175 | 0.0165 | 0.0000 | 0.0000 | 0.0010 | 0.0000 |
| 24.17 to 25.13 | 0.0431 | 0.0405 | 0.0000 | 0.0000 | 0.0026 | 0.0000 |
| 25.13 to 26.10 | 0.0555 | 0.0534 | 0.0000 | 0.0000 | 0.0020 | 0.0000 |
| 26.10 to 27.07 | 0.0397 | 0.0387 | 0.0000 | 0.0000 | 0.0009 | 0.0001 |
| 27.07 to 28.03 | 0.0378 | 0.0367 | 0.0000 | 0.0000 | 0.0010 | 0.0000 |
| 28.03 to 29.00 | 0.0406 | 0.0396 | 0.0000 | 0.0000 | 0.0010 | 0.0000 |

#### Heat capacity and entropy

With x = hν/kT, a mode adds k·x²eˣ/(eˣ − 1)² to the heat capacity, k[x/(eˣ − 1) − ln(1 − e⁻ˣ)] to the entropy, and hν/2 + kT ln(1 − e⁻ˣ) to the free energy. These are averaged over the mesh, and given per atom. The mean square frequency is 150.73 THz², which corresponds to a Debye temperature of (h/k)·√(5⟨ν²⟩/3) = 761 K.

| T (K) | Free energy (meV) | Energy (meV) | Entropy (k) | Cv (k) | Cv (J/(g K)) |
| --- | --- | --- | --- | --- | --- |
| 0 | 61.37 | 61.37 | 0.0000 | 0.0000 | 0.0000 |
| 30 | 61.27 | 61.61 | 0.1298 | 0.2828 | 0.0350 |
| 40 | 61.12 | 61.92 | 0.2331 | 0.4430 | 0.0548 |
| 50 | 60.87 | 62.37 | 0.3487 | 0.5966 | 0.0738 |
| 75 | 59.79 | 64.03 | 0.6570 | 0.9369 | 0.1159 |
| 100 | 58.04 | 66.36 | 0.9663 | 1.2179 | 0.1506 |
| 125 | 55.63 | 69.25 | 1.2640 | 1.4519 | 0.1796 |
| 150 | 52.60 | 72.59 | 1.5466 | 1.6494 | 0.2040 |
| 200 | 44.80 | 80.41 | 2.0662 | 1.9613 | 0.2426 |
| 250 | 34.88 | 89.37 | 2.5297 | 2.1899 | 0.2709 |
| 300 | 23.07 | 99.19 | 2.9447 | 2.3587 | 0.2917 |
| 350 | 9.56 | 109.64 | 3.3181 | 2.4842 | 0.3073 |
| 400 | −5.48 | 120.56 | 3.6563 | 2.5789 | 0.3190 |
| 450 | −21.90 | 131.83 | 3.9644 | 2.6512 | 0.3279 |
| 500 | −39.60 | 143.38 | 4.2468 | 2.7073 | 0.3348 |
| 600 | −78.41 | 167.08 | 4.7479 | 2.7866 | 0.3447 |
| 700 | −121.24 | 191.33 | 5.1817 | 2.8383 | 0.3510 |
| 800 | −167.57 | 215.95 | 5.5631 | 2.8736 | 0.3554 |
| 900 | −217.00 | 240.82 | 5.9031 | 2.8987 | 0.3585 |
| 1000 | −269.21 | 265.89 | 6.2095 | 2.9171 | 0.3608 |

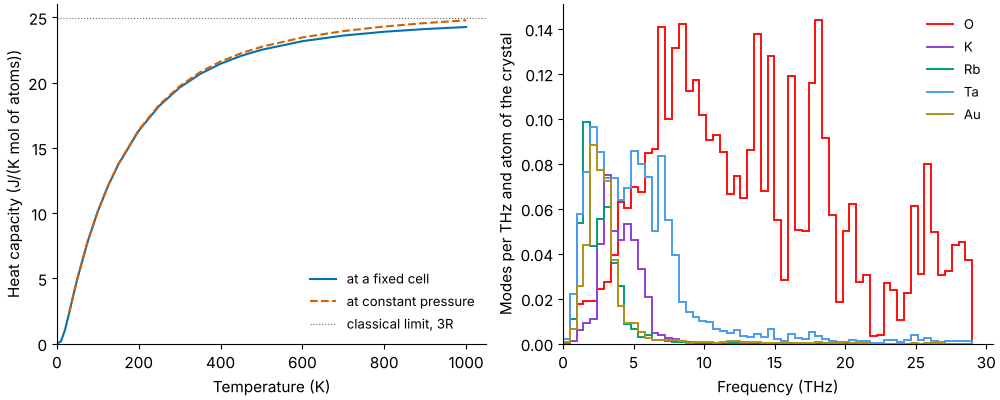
The lattice's heat capacity in ordering F1-1 (left), and the density of the phonons from which it comes, divided among the elements by their shares of each mode's kinetic energy (right).

#### Stiffness

The cell was strained by ±0.6% in each of the six Voigt directions, with shears as engineering strains, and its atoms were relaxed each time. x, y and z are the Cartesian axes in which the conventional cell's unit vectors are a = (1.000, 0.000, 0.000), b = (−0.480, −0.877, 0.000), c = (0.000, 0.235, −0.972). Stresses are in GPa, and positive in tension.

| Strain | xx | yy | zz | yz | xz | xy | Energy (meV/atom) | Largest shift (Å) |
| --- | --- | --- | --- | --- | --- | --- | --- | --- |
| +xx | 0.839 | 0.362 | 0.407 | 0.017 | 0.037 | −0.055 | 0.247 | 0.017 |
| −xx | −0.850 | −0.377 | −0.414 | −0.014 | −0.036 | 0.052 | 0.250 | 0.017 |
| +yy | 0.361 | 0.739 | 0.471 | −0.088 | 0.079 | −0.149 | 0.218 | 0.035 |
| −yy | −0.377 | −0.748 | −0.496 | 0.093 | −0.080 | 0.152 | 0.220 | 0.037 |
| +zz | 0.404 | 0.473 | 0.810 | 0.053 | 0.059 | −0.075 | 0.239 | 0.022 |
| −zz | −0.416 | −0.493 | −0.822 | −0.052 | −0.060 | 0.074 | 0.241 | 0.023 |
| +yz | 0.014 | −0.092 | 0.054 | 0.234 | −0.014 | 0.057 | 0.071 | 0.024 |
| −yz | −0.017 | 0.089 | −0.051 | −0.232 | 0.014 | −0.058 | 0.070 | 0.025 |
| +xz | 0.035 | 0.079 | 0.059 | −0.014 | 0.274 | 0.024 | 0.082 | 0.011 |
| −xz | −0.038 | −0.080 | −0.060 | 0.014 | −0.273 | −0.024 | 0.082 | 0.011 |
| +xy | −0.054 | −0.150 | −0.074 | 0.057 | 0.024 | 0.191 | 0.058 | 0.019 |
| −xy | 0.053 | 0.151 | 0.074 | −0.058 | −0.024 | −0.194 | 0.059 | 0.019 |

Each column of the stiffness is the difference between two such stresses over 0.012. So C₁₁ = (0.839 − (−0.850))/0.012 = 140.8 GPa. Making the matrix symmetric and giving it the relaxed structure's symmetry changes no entry by more than 0.1 GPa.

| C (GPa) | xx | yy | zz | yz | xz | xy |
| --- | --- | --- | --- | --- | --- | --- |
| xx | 140.8 | 61.5 | 68.4 | 2.6 | 6.1 | −9.0 |
| yy | 61.5 | 123.9 | 80.5 | −15.0 | 13.3 | −25.1 |
| zz | 68.4 | 80.5 | 136.0 | 8.8 | 9.9 | −12.4 |
| yz | 2.6 | −15.0 | 8.8 | 38.9 | −2.4 | 9.6 |
| xz | 6.1 | 13.3 | 9.9 | −2.4 | 45.5 | 4.0 |
| xy | −9.0 | −25.1 | −12.4 | 9.6 | 4.0 | 32.1 |

Its least eigenvalue is 21.2 GPa, so it resists every strain. Its inverse is the compliance S, and one over the sum of S's upper left nine entries is the static bulk modulus under even pressure, 78.4 GPa.

#### Grüneisen parameters

The force constants were calculated again in each of the twelve strained cells. A mode with eigenvector e and angular frequency ω then has γᵢ = −⟨e|∂D/∂εᵢ|e⟩/(2ω²) = −∂ln ω/∂εᵢ, where D is the dynamical matrix, and its volume parameter is the mean of γ along x, y and z. The optical modes at Γ are these. Modes within 0.005 THz share their mean. No separate long-range electric term is added to the phonons, so the splitting of longitudinal from transverse optical modes is missing at Γ and rough near it.

| Mode | THz | Mostly | γ xx | γ yy | γ zz | γ volume |
| --- | --- | --- | --- | --- | --- | --- |
| 4 | 1.15 | Rb 51% | 4.38 | −0.30 | 0.07 | 1.39 |
| 5 | 1.22 | Rb 74% | 4.12 | 2.15 | 0.70 | 2.32 |
| 6 | 1.32 | Au 31% | 1.28 | −0.57 | −0.19 | 0.17 |
| 7 | 1.32 | Rb 38% | 1.28 | −0.57 | −0.19 | 0.17 |
| 8 | 1.46 | Rb 53% | 4.24 | 2.06 | 0.53 | 2.28 |
| 9 | 1.49 | Ta 51% | 1.40 | −2.10 | −1.73 | −0.81 |
| 10 | 1.57 | Ta 46% | 1.72 | 0.87 | 0.01 | 0.87 |
| 11 | 1.78 | Rb 67% | 2.17 | −0.04 | −0.15 | 0.66 |
| 12 | 1.83 | Ta 47% | 1.62 | 0.91 | 1.20 | 1.24 |
| 13 | 1.91 | Au 37% | 1.47 | 0.31 | 0.90 | 0.89 |
| 14 | 1.98 | Rb 81% | 3.67 | 2.12 | 2.13 | 2.64 |
| 15 | 2.10 | Ta 38% | 2.28 | 1.25 | 1.89 | 1.81 |
| 16 | 2.11 | Ta 42% | 1.02 | 0.97 | 0.83 | 0.94 |
| 17 | 2.19 | Au 73% | 0.07 | 0.30 | 0.07 | 0.15 |
| 18 | 2.22 | Au 65% | 0.74 | 0.61 | 0.48 | 0.61 |
| 19 | 2.27 | Au 61% | 0.82 | 0.73 | 1.04 | 0.87 |
| 20 | 2.31 | Ta 58% | 0.36 | 0.51 | −0.33 | 0.18 |
| 21 | 2.46 | Au 75% | −0.36 | −0.12 | −0.47 | −0.32 |
| 22 | 2.50 | Ta 41% | 0.16 | 0.55 | 0.20 | 0.30 |
| 23 | 2.53 | Ta 48% | 0.04 | 0.22 | 0.10 | 0.12 |
| 24 | 2.55 | Rb 50% | 0.41 | 1.02 | 1.15 | 0.86 |
| 25 | 2.58 | Ta 38% | 0.84 | 0.39 | 0.82 | 0.68 |
| 26 | 2.75 | Rb 36% | 1.55 | 2.26 | 2.04 | 1.95 |
| 27 | 2.79 | Ta 36% | 0.49 | 1.26 | 0.58 | 0.77 |
| 28 | 2.88 | K 57% | 3.09 | 1.60 | 0.14 | 1.61 |
| 29 | 2.93 | Rb 43% | 0.69 | 1.20 | 0.69 | 0.86 |
| 30 | 2.95 | K 32% | 2.33 | 1.34 | 0.10 | 1.26 |
| 31 | 2.98 | Au 68% | 0.13 | 0.46 | 0.16 | 0.25 |
| 32 | 3.03 | Ta 27% | 1.01 | 1.32 | 2.18 | 1.50 |
| 33 | 3.06 | Ta 46% | 1.37 | 0.58 | 1.20 | 1.05 |
| 34 | 3.19 | Au 36% | 0.73 | 0.37 | 0.40 | 0.50 |
| 35 | 3.21 | K 39% | 0.81 | 1.12 | 0.69 | 0.87 |
| 36 | 3.22 | Au 39% | 0.91 | 1.40 | 1.19 | 1.17 |
| 37 | 3.31 | Ta 38% | 0.66 | 1.17 | 1.46 | 1.10 |
| 38 | 3.33 | K 45% | 1.40 | 1.73 | 2.16 | 1.76 |
| 39 | 3.44 | K 31% | 1.48 | 2.25 | 3.19 | 2.31 |
| 40 | 3.44 | K 50% | 1.48 | 2.25 | 3.19 | 2.31 |
| 41 | 3.60 | Au 44% | 0.89 | 0.89 | 1.02 | 0.93 |
| 42 | 3.62 | Ta 60% | 0.69 | 0.61 | 1.02 | 0.78 |
| 43 | 3.74 | Ta 31% | 1.22 | 1.27 | 1.35 | 1.28 |
| 44 | 3.77 | O 28% | 0.23 | 0.93 | 0.17 | 0.44 |
| 45 | 3.79 | Ta 28% | 0.74 | 0.36 | 0.24 | 0.45 |
| 46 | 3.82 | Ta 31% | 1.13 | 1.84 | 1.17 | 1.38 |
| 47 | 3.95 | Ta 51% | 0.97 | 0.86 | 1.32 | 1.05 |
| 48 | 4.02 | O 37% | 0.95 | 0.44 | 0.56 | 0.65 |
| 49 | 4.13 | Ta 37% | 1.30 | 1.15 | 0.65 | 1.03 |
| 50 | 4.24 | O 34% | 0.45 | 1.35 | 0.49 | 0.76 |
| 51 | 4.32 | O 51% | 0.36 | 0.95 | 0.39 | 0.57 |
| 52 | 4.37 | K 56% | 2.14 | 2.07 | 1.84 | 2.02 |
| 53 | 4.44 | O 42% | 1.12 | 1.47 | 1.16 | 1.25 |
| 54 | 4.46 | Ta 44% | 0.57 | 0.02 | 0.36 | 0.32 |
| 55 | 4.62 | Ta 46% | 1.68 | 1.71 | 1.05 | 1.48 |
| 56 | 4.81 | O 49% | 1.36 | 2.03 | 0.63 | 1.34 |
| 57 | 4.86 | Ta 54% | 0.93 | 1.03 | 0.68 | 0.88 |
| 58 | 5.00 | O 39% | 0.58 | 1.39 | 0.64 | 0.87 |
| 59 | 5.01 | Ta 45% | 1.13 | 1.32 | 1.14 | 1.20 |
| 60 | 5.10 | Ta 31% | 0.93 | 1.63 | 1.06 | 1.21 |
| 61 | 5.11 | Ta 45% | 0.87 | 1.44 | 0.76 | 1.02 |
| 62 | 5.23 | Ta 36% | 1.30 | 1.37 | 1.10 | 1.26 |
| 63 | 5.24 | Ta 52% | 1.30 | 1.37 | 1.10 | 1.26 |
| 64 | 5.28 | Ta 52% | 1.59 | 0.11 | 0.58 | 0.76 |
| 65 | 5.41 | Ta 49% | 0.47 | 0.82 | 0.65 | 0.65 |
| 66 | 5.44 | Ta 35% | 0.77 | 2.09 | 1.03 | 1.30 |
| 67 | 5.59 | Ta 47% | 1.13 | 1.38 | 0.69 | 1.07 |
| 68 | 5.68 | O 49% | 0.83 | 0.62 | 0.28 | 0.57 |
| 69 | 5.78 | O 54% | 0.22 | 0.89 | 0.43 | 0.51 |
| 70 | 5.85 | K 35% | 0.69 | 2.04 | 1.05 | 1.26 |
| 71 | 6.02 | O 45% | 0.78 | 1.18 | 0.79 | 0.92 |
| 72 | 6.03 | Ta 50% | 0.84 | 1.65 | 0.85 | 1.11 |
| 73 | 6.08 | O 47% | 0.91 | 1.91 | 0.93 | 1.25 |
| 74 | 6.11 | O 47% | 0.79 | 0.88 | 0.28 | 0.65 |
| 75 | 6.36 | O 51% | 0.73 | 0.20 | 0.46 | 0.46 |
| 76 | 6.38 | O 61% | 0.10 | 0.52 | 0.35 | 0.32 |
| 77 | 6.59 | O 65% | 0.36 | 0.58 | 0.51 | 0.48 |
| 78 | 6.60 | O 75% | −0.20 | 0.26 | 0.21 | 0.09 |
| 79 | 6.73 | O 64% | 0.21 | 0.33 | 0.08 | 0.20 |
| 80 | 6.79 | O 58% | 0.33 | 0.48 | 0.68 | 0.49 |
| 81 | 6.83 | O 71% | −0.52 | 0.34 | 0.05 | −0.04 |
| 82 | 6.91 | Ta 59% | 0.41 | 0.57 | 0.55 | 0.51 |
| 83 | 6.96 | O 50% | 0.70 | 0.57 | 0.50 | 0.59 |
| 84 | 7.06 | O 68% | 0.50 | 0.57 | 0.60 | 0.56 |
| 85 | 7.16 | O 62% | 0.26 | 0.72 | 0.62 | 0.53 |
| 86 | 7.18 | O 81% | 0.08 | 0.17 | 0.26 | 0.17 |
| 87 | 7.40 | O 50% | 0.91 | 0.52 | 0.68 | 0.70 |
| 88 | 7.41 | O 65% | 1.29 | 0.79 | 0.67 | 0.92 |
| 89 | 7.61 | O 67% | 0.92 | 0.47 | 0.73 | 0.71 |
| 90 | 7.69 | O 69% | 0.11 | 0.53 | 0.57 | 0.40 |
| 91 | 7.78 | O 68% | −0.43 | 0.03 | 0.05 | −0.12 |
| 92 | 7.89 | O 66% | 0.43 | 0.43 | 0.06 | 0.31 |
| 93 | 8.05 | O 68% | 0.48 | 0.34 | 0.63 | 0.48 |
| 94 | 8.08 | O 74% | 0.78 | 0.68 | 0.86 | 0.77 |
| 95 | 8.13 | O 87% | 0.22 | 0.69 | 0.18 | 0.36 |
| 96 | 8.15 | O 83% | 0.41 | 0.28 | 0.22 | 0.30 |
| 97 | 8.30 | O 90% | 0.44 | 0.63 | 0.21 | 0.43 |
| 98 | 8.51 | O 88% | 0.55 | 0.17 | 0.49 | 0.40 |
| 99 | 8.66 | O 91% | 0.32 | 0.37 | 0.41 | 0.37 |
| 100 | 8.70 | O 95% | 0.05 | 0.47 | −0.06 | 0.15 |
| 101 | 8.88 | O 81% | 0.15 | 0.26 | 0.34 | 0.25 |
| 102 | 9.06 | O 91% | 0.30 | 0.48 | 0.43 | 0.40 |
| 103 | 9.11 | O 92% | 0.24 | 0.33 | 0.10 | 0.22 |
| 104 | 9.21 | O 92% | 0.82 | 0.70 | 0.49 | 0.67 |
| 105 | 9.22 | O 91% | 0.00 | 0.28 | 0.55 | 0.28 |
| 106 | 9.50 | O 92% | 0.21 | 0.68 | 0.11 | 0.33 |
| 107 | 9.52 | O 80% | 0.58 | 0.23 | 0.21 | 0.34 |
| 108 | 9.82 | O 88% | 0.31 | 0.56 | 0.14 | 0.34 |
| 109 | 9.84 | O 91% | 0.81 | 0.78 | 0.92 | 0.84 |
| 110 | 9.85 | O 90% | 0.16 | 0.24 | 0.34 | 0.25 |
| 111 | 10.28 | O 92% | 0.32 | 0.53 | 0.79 | 0.55 |
| 112 | 10.48 | O 80% | 0.50 | 0.35 | 0.72 | 0.53 |
| 113 | 10.53 | O 87% | 0.89 | 0.76 | 0.97 | 0.87 |
| 114 | 10.62 | O 96% | 0.20 | 0.20 | 0.40 | 0.27 |
| 115 | 10.70 | O 93% | 0.30 | 0.60 | 0.33 | 0.41 |
| 116 | 10.95 | O 96% | 0.39 | 0.23 | 0.28 | 0.30 |
| 117 | 11.27 | O 94% | 0.88 | 0.44 | 0.36 | 0.56 |
| 118 | 11.27 | O 95% | 0.88 | 0.44 | 0.36 | 0.56 |
| 119 | 11.51 | O 91% | 1.14 | 0.86 | 1.06 | 1.02 |
| 120 | 11.74 | O 90% | 0.49 | 1.18 | 0.97 | 0.88 |
| 121 | 12.05 | O 90% | 0.76 | 0.80 | 0.78 | 0.78 |
| 122 | 12.13 | O 95% | 0.78 | 0.64 | 0.44 | 0.62 |
| 123 | 12.40 | O 88% | 0.96 | 0.18 | 0.29 | 0.48 |
| 124 | 12.73 | O 90% | 0.73 | 1.16 | 0.79 | 0.90 |
| 125 | 12.81 | O 96% | 0.94 | 1.08 | 1.84 | 1.29 |
| 126 | 13.14 | O 96% | 0.97 | 1.20 | 1.88 | 1.35 |
| 127 | 13.20 | O 98% | 0.93 | 0.84 | 1.52 | 1.10 |
| 128 | 13.45 | O 94% | 0.99 | 0.82 | 0.80 | 0.87 |
| 129 | 13.53 | O 96% | 1.06 | 1.13 | 1.43 | 1.21 |
| 130 | 13.80 | O 98% | 1.10 | 0.54 | 0.44 | 0.69 |
| 131 | 13.94 | O 99% | 0.88 | 0.84 | 1.32 | 1.01 |
| 132 | 13.94 | O 95% | 0.88 | 0.84 | 1.32 | 1.01 |
| 133 | 14.14 | O 94% | 1.14 | 0.62 | 0.96 | 0.91 |
| 134 | 14.44 | O 93% | 1.20 | 0.61 | 1.06 | 0.96 |
| 135 | 14.51 | O 97% | 1.10 | 0.92 | 1.22 | 1.08 |
| 136 | 14.60 | O 97% | 1.19 | 0.89 | 1.06 | 1.05 |
| 137 | 14.77 | O 95% | 0.85 | 0.72 | 0.87 | 0.81 |
| 138 | 14.79 | O 96% | 0.70 | 0.47 | 0.68 | 0.62 |
| 139 | 14.95 | O 96% | 0.97 | 0.80 | 1.05 | 0.94 |
| 140 | 15.07 | O 96% | 0.82 | 0.69 | 0.88 | 0.80 |
| 141 | 15.96 | O 95% | 1.14 | 0.78 | 0.93 | 0.95 |
| 142 | 15.98 | O 96% | 0.59 | 0.48 | 0.55 | 0.54 |
| 143 | 16.15 | O 98% | 1.17 | 0.59 | 0.84 | 0.86 |
| 144 | 16.24 | O 98% | 1.09 | 0.62 | 0.90 | 0.87 |
| 145 | 16.62 | O 92% | 0.90 | 0.71 | 0.86 | 0.83 |
| 146 | 16.68 | O 96% | 0.93 | 0.45 | 0.88 | 0.75 |
| 147 | 17.22 | O 97% | 1.12 | 0.49 | 0.86 | 0.82 |
| 148 | 17.54 | O 96% | 0.75 | 0.41 | 0.70 | 0.62 |
| 149 | 17.60 | O 96% | 0.88 | 0.94 | 0.98 | 0.93 |
| 150 | 17.80 | O 95% | 0.73 | 0.63 | 0.80 | 0.72 |
| 151 | 17.91 | O 95% | 0.91 | 0.80 | 0.86 | 0.86 |
| 152 | 18.04 | O 97% | 1.06 | 1.25 | 1.13 | 1.14 |
| 153 | 18.10 | O 98% | 0.84 | 0.31 | 0.66 | 0.60 |
| 154 | 18.22 | O 97% | 1.03 | 1.46 | 1.03 | 1.17 |
| 155 | 18.31 | O 97% | 1.36 | 1.12 | 1.11 | 1.20 |
| 156 | 18.35 | O 96% | 0.80 | 1.00 | 0.84 | 0.88 |
| 157 | 18.81 | O 99% | 1.04 | 1.21 | 1.01 | 1.09 |
| 158 | 18.82 | O 98% | 1.49 | 1.13 | 1.36 | 1.32 |
| 159 | 18.97 | O 97% | 0.89 | 0.98 | 0.79 | 0.88 |
| 160 | 18.99 | O 98% | 1.15 | 1.03 | 1.18 | 1.12 |
| 161 | 20.03 | O 97% | 0.66 | 1.41 | 0.76 | 0.94 |
| 162 | 20.12 | O 97% | 0.82 | 1.36 | 0.92 | 1.03 |
| 163 | 20.56 | O 97% | 0.79 | 0.87 | 0.77 | 0.81 |
| 164 | 20.75 | O 96% | 1.33 | 0.94 | 1.44 | 1.24 |
| 165 | 21.61 | O 96% | 0.55 | 0.68 | 0.37 | 0.53 |
| 166 | 22.85 | O 95% | 0.87 | 1.05 | 0.89 | 0.94 |
| 167 | 23.11 | O 94% | 0.67 | 0.81 | 0.69 | 0.72 |
| 168 | 24.26 | O 92% | 0.35 | 0.71 | 0.65 | 0.57 |
| 169 | 24.60 | O 95% | 0.40 | 0.75 | 0.61 | 0.59 |
| 170 | 24.87 | O 94% | 0.30 | 0.68 | 0.58 | 0.52 |
| 171 | 25.69 | O 99% | 0.88 | 0.52 | 0.88 | 0.76 |
| 172 | 25.87 | O 93% | 0.14 | 0.61 | 0.45 | 0.40 |
| 173 | 25.98 | O 98% | 0.81 | 0.74 | 0.74 | 0.77 |
| 174 | 26.07 | O 99% | 0.83 | 0.80 | 0.79 | 0.81 |
| 175 | 26.45 | O 98% | 0.80 | 0.81 | 0.86 | 0.82 |
| 176 | 26.82 | O 98% | 0.71 | 0.68 | 0.68 | 0.69 |
| 177 | 27.43 | O 97% | 0.34 | 0.53 | 0.60 | 0.49 |
| 178 | 27.96 | O 99% | 0.63 | 0.40 | 0.72 | 0.59 |
| 179 | 28.49 | O 97% | 0.76 | 0.57 | 0.82 | 0.72 |
| 180 | 28.72 | O 97% | 0.67 | 0.52 | 0.71 | 0.63 |

Over the whole mesh, with the branches numbered by frequency at each wave vector:

| Branch | Range (THz) | Mean γ | Its standard deviation | Heat capacity at 300 K (k) | Mostly |
| --- | --- | --- | --- | --- | --- |
| 1 | 0.13 to 1.07 | −0.44 | 0.97 | 0.999 | Ta 46% |
| 2 | 0.24 to 1.17 | −0.20 | 0.74 | 0.998 | Ta 45% |
| 3 | 0.47 to 1.26 | 0.41 | 1.03 | 0.997 | Ta 38% |
| 4 | 1.05 to 1.35 | 0.39 | 0.85 | 0.997 | Ta 35% |
| 5 | 1.16 to 1.48 | 1.12 | 0.89 | 0.996 | Rb 39% |
| 6 | 1.23 to 1.54 | 1.04 | 0.72 | 0.996 | Ta 37% |
| 7 | 1.32 to 1.59 | 0.95 | 0.89 | 0.995 | Rb 40% |
| 8 | 1.34 to 1.67 | 0.86 | 0.70 | 0.995 | Rb 38% |
| 9 | 1.45 to 1.76 | 0.89 | 0.65 | 0.994 | Rb 36% |
| 10 | 1.56 to 1.81 | 0.70 | 0.53 | 0.994 | Rb 37% |
| 11 | 1.68 to 1.85 | 1.06 | 0.52 | 0.993 | Rb 45% |
| 12 | 1.75 to 1.90 | 1.27 | 0.55 | 0.993 | Rb 43% |
| 13 | 1.81 to 1.99 | 1.36 | 0.53 | 0.992 | Rb 41% |
| 14 | 1.82 to 2.04 | 1.41 | 0.61 | 0.992 | Rb 37% |
| 15 | 1.92 to 2.09 | 0.97 | 0.59 | 0.991 | Ta 38% |
| 16 | 1.98 to 2.15 | 0.78 | 0.44 | 0.991 | Ta 35% |
| 17 | 2.06 to 2.20 | 0.56 | 0.34 | 0.990 | Au 48% |
| 18 | 2.12 to 2.24 | 0.52 | 0.31 | 0.990 | Au 49% |
| 19 | 2.15 to 2.30 | 0.63 | 0.27 | 0.989 | Ta 42% |
| 20 | 2.24 to 2.38 | 0.56 | 0.28 | 0.989 | Ta 48% |
| 21 | 2.27 to 2.47 | 0.49 | 0.29 | 0.988 | Ta 43% |
| 22 | 2.40 to 2.52 | 0.33 | 0.33 | 0.987 | Au 41% |
| 23 | 2.48 to 2.62 | 0.41 | 0.32 | 0.986 | Au 42% |
| 24 | 2.52 to 2.65 | 0.73 | 0.25 | 0.986 | Ta 37% |
| 25 | 2.56 to 2.72 | 0.84 | 0.28 | 0.985 | Ta 35% |
| 26 | 2.64 to 2.78 | 1.12 | 0.40 | 0.984 | Ta 32% |
| 27 | 2.70 to 2.84 | 1.12 | 0.47 | 0.984 | Ta 28% |
| 28 | 2.76 to 2.91 | 1.22 | 0.52 | 0.983 | K 25% |
| 29 | 2.82 to 2.95 | 1.35 | 0.44 | 0.983 | K 27% |
| 30 | 2.85 to 3.00 | 1.19 | 0.42 | 0.982 | K 24% |
| 31 | 2.89 to 3.06 | 1.14 | 0.32 | 0.981 | Ta 24% |
| 32 | 2.96 to 3.09 | 1.08 | 0.27 | 0.981 | Au 23% |
| 33 | 3.00 to 3.15 | 0.99 | 0.26 | 0.980 | Au 29% |
| 34 | 3.07 to 3.19 | 0.95 | 0.27 | 0.979 | Au 32% |
| 35 | 3.09 to 3.32 | 1.09 | 0.27 | 0.979 | Au 26% |
| 36 | 3.17 to 3.33 | 1.22 | 0.35 | 0.978 | K 28% |
| 37 | 3.21 to 3.37 | 1.30 | 0.32 | 0.977 | K 29% |
| 38 | 3.25 to 3.44 | 1.40 | 0.34 | 0.976 | K 30% |
| 39 | 3.31 to 3.50 | 1.47 | 0.38 | 0.975 | K 32% |
| 40 | 3.39 to 3.58 | 1.36 | 0.35 | 0.975 | K 28% |
| 41 | 3.42 to 3.65 | 1.13 | 0.31 | 0.974 | Ta 32% |
| 42 | 3.51 to 3.69 | 1.08 | 0.33 | 0.973 | Ta 31% |
| 43 | 3.58 to 3.78 | 1.04 | 0.30 | 0.971 | Ta 30% |
| 44 | 3.67 to 3.86 | 0.85 | 0.38 | 0.970 | Ta 35% |
| 45 | 3.73 to 3.93 | 0.72 | 0.39 | 0.969 | Ta 37% |
| 46 | 3.81 to 4.01 | 0.86 | 0.35 | 0.968 | Ta 36% |
| 47 | 3.88 to 4.06 | 0.84 | 0.29 | 0.967 | Ta 34% |
| 48 | 3.98 to 4.12 | 0.89 | 0.38 | 0.966 | Ta 29% |
| 49 | 4.07 to 4.22 | 0.96 | 0.35 | 0.964 | O 30% |
| 50 | 4.13 to 4.28 | 1.06 | 0.40 | 0.963 | O 31% |
| 51 | 4.19 to 4.40 | 0.97 | 0.43 | 0.962 | O 33% |
| 52 | 4.30 to 4.47 | 1.29 | 0.34 | 0.960 | Ta 31% |
| 53 | 4.39 to 4.56 | 1.22 | 0.34 | 0.959 | Ta 35% |
| 54 | 4.46 to 4.67 | 1.25 | 0.39 | 0.957 | O 32% |
| 55 | 4.54 to 4.78 | 1.24 | 0.30 | 0.955 | Ta 37% |
| 56 | 4.63 to 4.85 | 1.21 | 0.31 | 0.954 | Ta 35% |
| 57 | 4.70 to 4.93 | 1.20 | 0.27 | 0.952 | Ta 38% |
| 58 | 4.73 to 5.00 | 1.14 | 0.28 | 0.951 | Ta 38% |
| 59 | 4.86 to 5.04 | 1.06 | 0.36 | 0.949 | Ta 35% |
| 60 | 4.90 to 5.11 | 1.13 | 0.38 | 0.948 | Ta 37% |
| 61 | 5.00 to 5.21 | 1.16 | 0.28 | 0.946 | Ta 40% |
| 62 | 5.08 to 5.28 | 1.12 | 0.35 | 0.945 | Ta 41% |
| 63 | 5.16 to 5.35 | 0.98 | 0.30 | 0.943 | Ta 43% |
| 64 | 5.24 to 5.41 | 0.98 | 0.26 | 0.941 | Ta 44% |
| 65 | 5.31 to 5.48 | 1.20 | 0.30 | 0.940 | Ta 40% |
| 66 | 5.43 to 5.58 | 1.05 | 0.21 | 0.938 | Ta 42% |
| 67 | 5.51 to 5.67 | 0.97 | 0.22 | 0.936 | Ta 43% |
| 68 | 5.63 to 5.81 | 0.90 | 0.26 | 0.933 | Ta 45% |
| 69 | 5.71 to 5.86 | 0.77 | 0.23 | 0.932 | O 42% |
| 70 | 5.79 to 5.96 | 0.84 | 0.33 | 0.929 | O 46% |
| 71 | 5.86 to 6.05 | 0.73 | 0.28 | 0.928 | O 43% |
| 72 | 5.98 to 6.14 | 0.84 | 0.28 | 0.926 | O 44% |
| 73 | 6.06 to 6.22 | 0.72 | 0.22 | 0.924 | O 50% |
| 74 | 6.12 to 6.32 | 0.73 | 0.18 | 0.921 | O 45% |
| 75 | 6.23 to 6.42 | 0.41 | 0.17 | 0.919 | O 56% |
| 76 | 6.33 to 6.65 | 0.43 | 0.19 | 0.915 | O 62% |
| 77 | 6.46 to 6.71 | 0.32 | 0.18 | 0.912 | O 62% |
| 78 | 6.58 to 6.80 | 0.26 | 0.20 | 0.910 | O 59% |
| 79 | 6.68 to 6.84 | 0.34 | 0.16 | 0.908 | O 59% |
| 80 | 6.77 to 6.95 | 0.25 | 0.16 | 0.905 | O 65% |
| 81 | 6.83 to 7.03 | 0.41 | 0.15 | 0.904 | O 56% |
| 82 | 6.87 to 7.12 | 0.42 | 0.16 | 0.902 | O 59% |
| 83 | 6.94 to 7.17 | 0.44 | 0.13 | 0.900 | O 58% |
| 84 | 7.05 to 7.22 | 0.44 | 0.16 | 0.898 | O 62% |
| 85 | 7.12 to 7.30 | 0.32 | 0.16 | 0.896 | O 66% |
| 86 | 7.19 to 7.36 | 0.44 | 0.19 | 0.894 | O 63% |
| 87 | 7.31 to 7.50 | 0.62 | 0.15 | 0.891 | O 60% |
| 88 | 7.41 to 7.58 | 0.55 | 0.16 | 0.888 | O 61% |
| 89 | 7.50 to 7.72 | 0.57 | 0.18 | 0.885 | O 63% |
| 90 | 7.61 to 7.81 | 0.46 | 0.17 | 0.882 | O 67% |
| 91 | 7.75 to 7.93 | 0.37 | 0.18 | 0.879 | O 69% |
| 92 | 7.87 to 8.04 | 0.44 | 0.18 | 0.876 | O 75% |
| 93 | 7.94 to 8.12 | 0.43 | 0.14 | 0.873 | O 78% |
| 94 | 8.02 to 8.20 | 0.41 | 0.13 | 0.871 | O 76% |
| 95 | 8.12 to 8.32 | 0.44 | 0.12 | 0.868 | O 81% |
| 96 | 8.16 to 8.42 | 0.40 | 0.09 | 0.865 | O 85% |
| 97 | 8.29 to 8.49 | 0.35 | 0.12 | 0.863 | O 87% |
| 98 | 8.45 to 8.63 | 0.34 | 0.09 | 0.858 | O 89% |
| 99 | 8.51 to 8.71 | 0.29 | 0.07 | 0.856 | O 89% |
| 100 | 8.62 to 8.83 | 0.26 | 0.08 | 0.853 | O 86% |
| 101 | 8.77 to 9.06 | 0.27 | 0.12 | 0.847 | O 86% |
| 102 | 8.83 to 9.16 | 0.22 | 0.16 | 0.844 | O 89% |
| 103 | 8.98 to 9.26 | 0.33 | 0.15 | 0.840 | O 90% |
| 104 | 9.10 to 9.31 | 0.54 | 0.15 | 0.837 | O 91% |
| 105 | 9.25 to 9.46 | 0.52 | 0.17 | 0.833 | O 90% |
| 106 | 9.43 to 9.61 | 0.40 | 0.14 | 0.827 | O 89% |
| 107 | 9.50 to 9.69 | 0.30 | 0.13 | 0.824 | O 90% |
| 108 | 9.66 to 9.82 | 0.45 | 0.17 | 0.820 | O 89% |
| 109 | 9.77 to 9.98 | 0.57 | 0.12 | 0.816 | O 91% |
| 110 | 9.86 to 10.08 | 0.51 | 0.14 | 0.812 | O 90% |
| 111 | 10.05 to 10.46 | 0.54 | 0.11 | 0.803 | O 90% |
| 112 | 10.28 to 10.55 | 0.57 | 0.12 | 0.796 | O 87% |
| 113 | 10.48 to 10.71 | 0.47 | 0.10 | 0.792 | O 91% |
| 114 | 10.58 to 10.83 | 0.48 | 0.10 | 0.789 | O 91% |
| 115 | 10.67 to 10.92 | 0.38 | 0.06 | 0.785 | O 93% |
| 116 | 10.83 to 11.18 | 0.39 | 0.17 | 0.778 | O 94% |
| 117 | 11.06 to 11.39 | 0.57 | 0.15 | 0.769 | O 92% |
| 118 | 11.27 to 11.55 | 0.62 | 0.15 | 0.765 | O 93% |
| 119 | 11.43 to 11.72 | 0.70 | 0.10 | 0.757 | O 92% |
| 120 | 11.72 to 12.06 | 0.75 | 0.18 | 0.747 | O 93% |
| 121 | 11.92 to 12.16 | 0.81 | 0.12 | 0.741 | O 91% |
| 122 | 12.10 to 12.33 | 0.75 | 0.19 | 0.735 | O 92% |
| 123 | 12.37 to 12.62 | 0.73 | 0.13 | 0.726 | O 91% |
| 124 | 12.47 to 12.82 | 0.76 | 0.12 | 0.719 | O 91% |
| 125 | 12.81 to 13.01 | 1.30 | 0.06 | 0.709 | O 96% |
| 126 | 13.02 to 13.16 | 1.30 | 0.04 | 0.702 | O 96% |
| 127 | 13.21 to 13.46 | 1.03 | 0.07 | 0.693 | O 96% |
| 128 | 13.42 to 13.63 | 0.98 | 0.11 | 0.687 | O 96% |
| 129 | 13.52 to 13.77 | 1.03 | 0.13 | 0.683 | O 97% |
| 130 | 13.70 to 13.88 | 0.83 | 0.09 | 0.677 | O 97% |
| 131 | 13.77 to 13.95 | 0.80 | 0.14 | 0.674 | O 96% |
| 132 | 13.90 to 14.10 | 0.96 | 0.11 | 0.670 | O 96% |
| 133 | 14.05 to 14.36 | 1.09 | 0.05 | 0.662 | O 95% |
| 134 | 14.34 to 14.56 | 1.03 | 0.05 | 0.653 | O 96% |
| 135 | 14.47 to 14.72 | 0.76 | 0.22 | 0.646 | O 95% |
| 136 | 14.56 to 14.88 | 0.74 | 0.14 | 0.643 | O 94% |
| 137 | 14.71 to 14.95 | 0.85 | 0.10 | 0.638 | O 95% |
| 138 | 14.79 to 15.05 | 0.91 | 0.10 | 0.635 | O 96% |
| 139 | 14.98 to 15.23 | 0.87 | 0.09 | 0.629 | O 96% |
| 140 | 15.06 to 15.80 | 0.88 | 0.08 | 0.617 | O 97% |
| 141 | 15.87 to 16.09 | 0.86 | 0.09 | 0.596 | O 95% |
| 142 | 15.98 to 16.19 | 0.80 | 0.07 | 0.590 | O 96% |
| 143 | 16.16 to 16.26 | 0.87 | 0.08 | 0.587 | O 97% |
| 144 | 16.22 to 16.47 | 0.89 | 0.10 | 0.584 | O 96% |
| 145 | 16.46 to 16.96 | 0.75 | 0.07 | 0.571 | O 96% |
| 146 | 16.67 to 17.21 | 0.67 | 0.10 | 0.562 | O 95% |
| 147 | 17.19 to 17.42 | 0.80 | 0.05 | 0.548 | O 97% |
| 148 | 17.55 to 17.71 | 0.83 | 0.11 | 0.535 | O 95% |
| 149 | 17.61 to 17.79 | 0.81 | 0.10 | 0.533 | O 95% |
| 150 | 17.73 to 17.89 | 0.78 | 0.08 | 0.530 | O 95% |
| 151 | 17.79 to 17.99 | 0.92 | 0.13 | 0.527 | O 96% |
| 152 | 17.92 to 18.14 | 1.00 | 0.15 | 0.521 | O 97% |
| 153 | 17.97 to 18.23 | 0.84 | 0.17 | 0.519 | O 98% |
| 154 | 18.15 to 18.35 | 0.98 | 0.18 | 0.514 | O 97% |
| 155 | 18.24 to 18.42 | 1.18 | 0.12 | 0.511 | O 97% |
| 156 | 18.35 to 18.75 | 1.13 | 0.16 | 0.501 | O 97% |
| 157 | 18.63 to 18.87 | 1.16 | 0.11 | 0.496 | O 98% |
| 158 | 18.71 to 18.99 | 1.10 | 0.18 | 0.493 | O 98% |
| 159 | 18.94 to 19.14 | 1.13 | 0.07 | 0.486 | O 98% |
| 160 | 19.00 to 20.06 | 0.85 | 0.09 | 0.468 | O 97% |
| 161 | 19.81 to 20.16 | 0.94 | 0.04 | 0.454 | O 97% |
| 162 | 20.11 to 20.54 | 0.89 | 0.06 | 0.442 | O 97% |
| 163 | 20.37 to 20.79 | 1.10 | 0.14 | 0.431 | O 96% |
| 164 | 20.74 to 21.48 | 0.83 | 0.20 | 0.421 | O 96% |
| 165 | 21.22 to 22.09 | 0.64 | 0.09 | 0.404 | O 95% |
| 166 | 22.59 to 23.29 | 0.86 | 0.07 | 0.362 | O 95% |
| 167 | 23.18 to 24.03 | 0.71 | 0.04 | 0.343 | O 94% |
| 168 | 24.29 to 24.96 | 0.56 | 0.02 | 0.315 | O 94% |
| 169 | 24.60 to 25.08 | 0.56 | 0.03 | 0.308 | O 94% |
| 170 | 24.80 to 25.67 | 0.55 | 0.05 | 0.301 | O 94% |
| 171 | 25.42 to 25.83 | 0.63 | 0.13 | 0.288 | O 96% |
| 172 | 25.55 to 25.91 | 0.58 | 0.15 | 0.285 | O 96% |
| 173 | 25.85 to 26.22 | 0.78 | 0.04 | 0.279 | O 98% |
| 174 | 26.07 to 26.42 | 0.76 | 0.04 | 0.274 | O 98% |
| 175 | 26.38 to 26.96 | 0.78 | 0.05 | 0.263 | O 97% |
| 176 | 26.83 to 27.65 | 0.72 | 0.05 | 0.251 | O 97% |
| 177 | 27.38 to 27.92 | 0.56 | 0.05 | 0.241 | O 97% |
| 178 | 27.92 to 28.17 | 0.61 | 0.03 | 0.232 | O 98% |
| 179 | 28.09 to 28.64 | 0.65 | 0.03 | 0.225 | O 98% |
| 180 | 28.56 to 29.00 | 0.66 | 0.01 | 0.217 | O 97% |

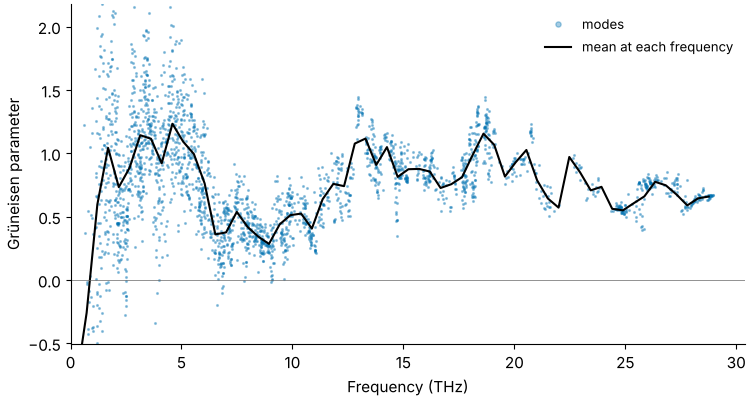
The volume Grüneisen parameters of 2,500 modes of ordering F1-1 picked at random from the mesh, of which 26 lie outside the plot. A positive one softens as the crystal swells. Modes with a negative one hold 2.5% of the heat capacity at 300 K.

#### Expansion to first order

Warming at a fixed cell builds up a thermal pressure, positive in compression, whose slope with temperature is Σ c·γᵢ/V over the modes, where c is a mode's heat capacity. Letting the cell yield turns that into α = S·Σ c·γ/V. At 300 K, Cv = 2.3587 k per atom and V = 15.541 Å³ per atom, so Cv/V = 2.0955 MPa/K.

| Direction | γ, weighted by heat capacity | Thermal pressure's slope (MPa/K) | α (10⁻⁶/K) |
| --- | --- | --- | --- |
| xx | 0.866 | 1.815 | 8.16 |
| yy | 0.797 | 1.669 | 12.35 |
| zz | 0.699 | 1.466 | 1.56 |
| yz | −0.024 | −0.050 | −1.92 |
| xz | −0.030 | −0.062 | −7.92 |
| xy | 0.035 | 0.074 | 16.40 |

The first three add up to a volume coefficient of 22.1×10⁻⁶/K, and the shears are engineering strains. The tensor's principal values are −1.1, 3.9, 19.3×10⁻⁶/K. Zero-point motion alone swells the static cell by 0.55% in volume. The heat capacity at constant pressure adds T·V·α·C·α, which is 0.0133 k per atom at 300 K.

| T (K) | γ = αBV/Cv | α along a (10⁻⁶/K) | along b | along c | α volume | Volume over the static one (%) | Cp (J/(K mol of atoms)) |
| --- | --- | --- | --- | --- | --- | --- | --- |
| 30 | 1.072 | 2.41 | 4.39 | −0.98 | 3.43 | 0.555 | 2.352 |
| 40 | 1.066 | 3.19 | 6.17 | −0.78 | 5.35 | 0.559 | 3.685 |
| 50 | 1.053 | 3.79 | 7.78 | −0.51 | 7.11 | 0.566 | 4.963 |
| 75 | 1.001 | 4.77 | 10.95 | 0.07 | 10.62 | 0.588 | 7.797 |
| 100 | 0.952 | 5.41 | 13.10 | 0.50 | 13.13 | 0.618 | 10.140 |
| 125 | 0.915 | 5.93 | 14.57 | 0.86 | 15.05 | 0.653 | 12.095 |
| 150 | 0.889 | 6.38 | 15.62 | 1.19 | 16.61 | 0.693 | 13.747 |
| 200 | 0.857 | 7.14 | 16.96 | 1.77 | 19.03 | 0.782 | 16.363 |
| 250 | 0.838 | 7.72 | 17.76 | 2.24 | 20.78 | 0.882 | 18.291 |
| 300 | 0.826 | 8.16 | 18.29 | 2.60 | 22.07 | 0.989 | 19.722 |
| 350 | 0.818 | 8.49 | 18.65 | 2.87 | 23.01 | 1.102 | 20.795 |
| 400 | 0.812 | 8.73 | 18.90 | 3.07 | 23.72 | 1.219 | 21.611 |
| 450 | 0.808 | 8.92 | 19.09 | 3.23 | 24.26 | 1.339 | 22.242 |
| 500 | 0.805 | 9.06 | 19.23 | 3.36 | 24.68 | 1.461 | 22.738 |
| 600 | 0.801 | 9.27 | 19.43 | 3.53 | 25.27 | 1.711 | 23.456 |
| 700 | 0.798 | 9.40 | 19.55 | 3.65 | 25.65 | 1.966 | 23.943 |
| 800 | 0.796 | 9.49 | 19.63 | 3.72 | 25.91 | 2.224 | 24.294 |
| 900 | 0.795 | 9.55 | 19.69 | 3.78 | 26.09 | 2.484 | 24.559 |
| 1000 | 0.794 | 9.60 | 19.74 | 3.82 | 26.23 | 2.746 | 24.768 |

Under 30 K the mesh is too coarse for the few modes that count.

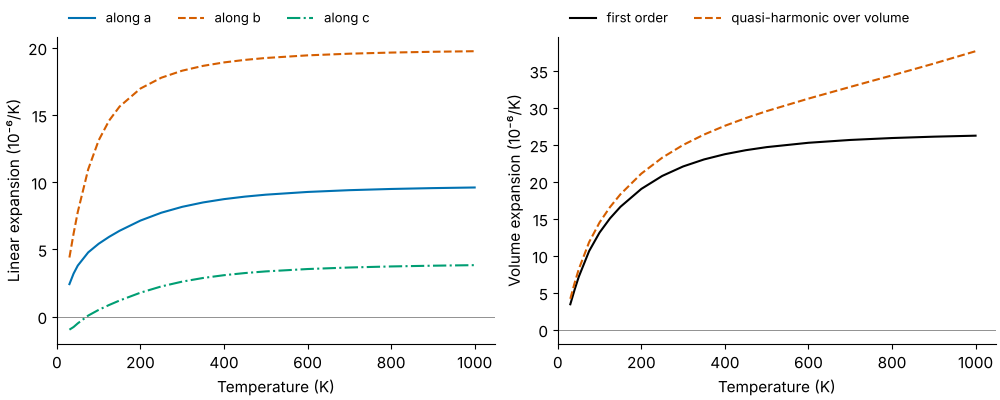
The coefficients of thermal expansion of ordering F1-1, along the conventional cell's axes to first order (left) and of its volume (right). The quasi-harmonic curve ends where its least free energy leaves the volumes in the fit, or at 1,000 K.

#### The quasi-harmonic approximation over volume

At each of these volumes the cell's shape and the atoms were relaxed in the static potential, and the phonons were calculated again. Energies are in meV per atom, the static one being measured from the static minimum.

| Change (%) | Volume (Å³/atom) | Static energy | Static pressure (GPa) | Lowest mode (THz) | Mean (THz) | Phonons' free energy at 0 K | 300 K | 600 K | 900 K | In the fit |
| --- | --- | --- | --- | --- | --- | --- | --- | --- | --- | --- |
| −3.5 | 14.997 | 4.94 | 2.984 | 0.10 | 10.135 | 62.87 | 25.63 | −74.03 | −210.66 | yes |
| −2.0 | 15.230 | 1.58 | 1.652 | 0.13 | 10.031 | 62.22 | 24.56 | −75.85 | −213.28 | yes |
| −1.0 | 15.385 | 0.39 | 0.806 | 0.13 | 9.961 | 61.79 | 23.82 | −77.11 | −215.11 | yes |
| 0.0 | 15.541 | 0.00 | 0.000 | 0.13 | 9.893 | 61.37 | 23.07 | −78.41 | −217.00 | yes |
| 1.0 | 15.696 | 0.37 | −0.764 | 0.14 | 9.826 | 60.95 | 22.31 | −79.72 | −218.90 | yes |
| 2.0 | 15.851 | 1.47 | −1.484 | 0.14 | 9.760 | 60.55 | 21.54 | −81.08 | −220.87 | yes |
| 3.5 | 16.084 | 4.36 | −2.478 | 0.14 | 9.665 | 59.96 | 20.36 | −83.16 | −223.91 | yes |
| 5.0 | 16.318 | 8.63 | −3.363 | 0.12 | 9.575 | 59.40 | 19.14 | −85.35 | −227.12 | yes |
| 7.0 | 16.628 | 16.13 | −4.323 | 0.02 | 9.475 | 58.78 | 17.80 | −87.74 | −230.62 | no |
| 9.5 | 17.017 | 27.73 | −5.175 | 0.16i | 9.392 | 58.26 | 16.85 | −89.40 | −233.03 | no |

Modes that are imaginary or under 0.1 THz are left out of the sums, and take their entropy with them. So the fit uses the longest run of volumes round the static one in which a real lowest mode keeps a third of its frequency, the share that is left out changes by under 0.05%, the cell relaxed, and the results lie on smooth curves.

The static energy is fitted by a third-order Birch–Murnaghan curve, which gives the calculated pressures within 0.04 GPa, and the phonons' free energy by a parabola, which misses it at 300 K by at most 0.007 meV per atom. Their sum F is least at the equilibrium volume. There B = V·∂²F/∂V², α = (∂s/∂V)/B with s the entropy, and Cp = Cv + T·V·B·α².

| T (K) | Volume (Å³/atom) | B (GPa) | α volume (10⁻⁶/K) | The same to first order | Cp (J/(K mol of atoms)) |
| --- | --- | --- | --- | --- | --- |
| 0 | 15.6257 | 76.8 | 0.0 | 0.0 | 0.000 |
| 50 | 15.6284 | 76.5 | 8.1 | 7.1 | 4.998 |
| 75 | 15.6323 | 76.2 | 11.8 | 10.6 | 7.835 |
| 100 | 15.6376 | 75.9 | 14.5 | 13.1 | 10.180 |
| 125 | 15.6436 | 75.5 | 16.6 | 15.0 | 12.137 |
| 150 | 15.6505 | 75.1 | 18.3 | 16.6 | 13.793 |
| 200 | 15.6660 | 74.4 | 21.1 | 19.0 | 16.417 |
| 250 | 15.6832 | 73.6 | 23.3 | 20.8 | 18.352 |
| 300 | 15.7023 | 72.8 | 25.0 | 22.1 | 19.789 |
| 350 | 15.7225 | 72.0 | 26.4 | 23.0 | 20.869 |
| 400 | 15.7436 | 71.1 | 27.6 | 23.7 | 21.693 |
| 450 | 15.7658 | 70.3 | 28.6 | 24.3 | 22.333 |
| 500 | 15.7889 | 69.4 | 29.5 | 24.7 | 22.839 |
| 600 | 15.8368 | 67.7 | 31.2 | 25.3 | 23.585 |
| 700 | 15.8876 | 65.9 | 32.8 | 25.6 | 24.109 |
| 800 | 15.9411 | 64.1 | 34.4 | 25.9 | 24.506 |
| 900 | 15.9972 | 62.3 | 36.0 | 26.1 | 24.829 |
| 1000 | 16.0564 | 60.4 | 37.6 | 26.2 | 25.108 |

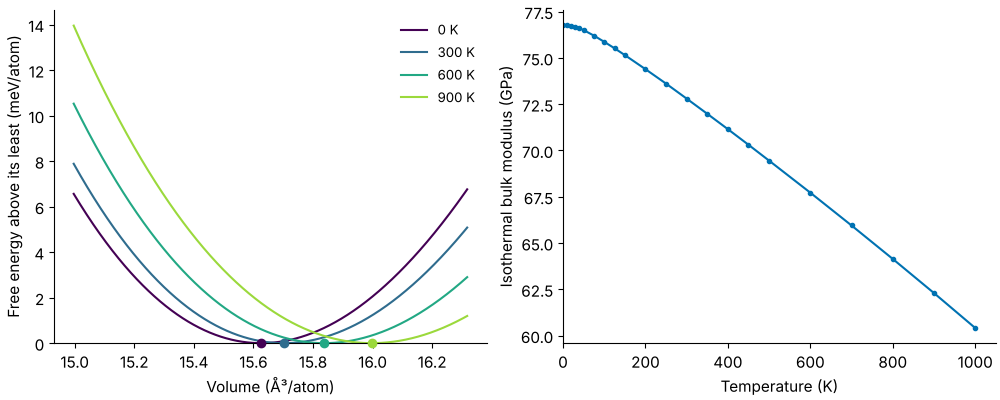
The fitted quasi-harmonic free energy of ordering F1-1 against volume, each curve measured from its own lowest value, with a dot on each minimum that lies inside the range (left). The bulk modulus is the curvature at the minimum (right).

#### Error bars

The first-order calculation was repeated with a supercell of 1080 atoms, a mesh of 6×6×4 and strains of ±1.0%. Its lowest mode is 0.31i THz. At 300 K the two runs give the following.

| Run | α along a (10⁻⁶/K) | along b | along c | α volume | γ = αBV/Cv | Static B (GPa) | Cp (J/(K mol of atoms)) | Entropy (J/(K mol of atoms)) |
| --- | --- | --- | --- | --- | --- | --- | --- | --- |
| Main | 8.16 | 18.29 | 2.60 | 22.07 | 0.83 | 78.44 | 19.72 | 24.48 |
| Repeated | 8.09 | 18.26 | 2.95 | 22.05 | 0.83 | 78.49 | 19.72 | 24.48 |

The fit over volume was repeated without an outer volume.

| Fit | B (GPa) | α volume (10⁻⁶/K) |
| --- | --- | --- |
| All volumes | 72.80 | 24.97 |
| Without the smallest | 73.07 | 24.84 |
| Without the largest | 73.33 | 24.67 |

The potential was tested against r²SCAN+rVV10 in a cell of 60 atoms of ordering F1-1, at rest and with every atom moved at random by about 0.06 Å along each axis, one way and then the opposite way. The part of the forces that changes sign is harmonic, and the part that keeps its sign is anharmonic.

| Part | DFT's rms force (eV/Å) | The potential's over DFT's, by least squares | Rms miss |
| --- | --- | --- | --- |
| Harmonic | 1.6117 | 0.99 | 3% |
| Anharmonic | 0.4079 | 0.97 | 4% |

Scaling each set of constants to match DFT gives a further row. The expansion goes as the cubic constants over the square of the harmonic ones, γ as their plain ratio, B as the harmonic ones, and the entropy as −1.5R times their logarithm.

| Value | Source | Arithmetic | Change |
| --- | --- | --- | --- |
| Volume expansion, first order (10⁻⁶/K) | supercell, mesh and strain | 22.05 − 22.07 | −0.02 |
| Volume expansion, first order (10⁻⁶/K) | the two theories | 24.97 − 22.07 | 2.90 |
| Volume expansion, first order (10⁻⁶/K) | the potential against DFT | 22.07 × (0.99²/0.97 − 1) | 0.23 |
| Volume expansion, quasi-harmonic over volume (10⁻⁶/K) | the two theories | 22.07 − 24.97 | −2.90 |
| Volume expansion, quasi-harmonic over volume (10⁻⁶/K) | the fit's range | 24.67 − 24.97 | −0.30 |
| Volume expansion, quasi-harmonic over volume (10⁻⁶/K) | the potential against DFT | 24.97 × (0.99²/0.97 − 1) | 0.26 |
| Grüneisen parameter, αBV/Cv | supercell, mesh and strain | 0.83 − 0.83 | 0.00 |
| Grüneisen parameter, αBV/Cv | the two theories | 2.90 × 0.0374, which is BV/Cv in 10⁶ K | 0.11 |
| Grüneisen parameter, αBV/Cv | the potential against DFT | 0.83 × (0.99/0.97 − 1) | 0.02 |
| Cp (J/(K mol of atoms)) | supercell, mesh and strain | 19.72 − 19.72 | 0.00 |
| Cp (J/(K mol of atoms)) | the expansion's bar | 2 × 2.91/24.36 × 0.11, which is Cp − Cv; 24.36 is the sum of the principal expansions without their signs | 0.03 |
| Vibrational entropy (J/(K mol of atoms)) | supercell, mesh and strain | 24.48 − 24.48 | 0.00 |
| Vibrational entropy (J/(K mol of atoms)) | the potential against DFT | 1.5R × ln 0.99 | −0.13 |
| Static bulk modulus (GPa) | supercell, mesh and strain | 78.49 − 78.44 | 0.05 |
| Static bulk modulus (GPa) | the potential against DFT | 78.44 × (1/0.99 − 1) | 0.79 |
| Bulk modulus, quasi-harmonic over volume (GPa) | the fit's range | 73.33 − 72.80 | 0.53 |
| Bulk modulus, quasi-harmonic over volume (GPa) | the potential against DFT | 72.80 × (1/0.99 − 1) | 0.74 |

A value's bar is the root of the sum of the squares of its changes, and at least one in the last place that is printed.

### Ordering F1-8

The ordering (P1, 60 atoms) was taken from DFT and relaxed again in the learned potential, since phonons need a structure at rest in the forces that are used. Its volume went from 15.609 to 15.579 Å³ per atom, a change of −0.2%, and the furthest that an atom moved within the cell was 0.067 Å. The conventional cell is then a = 9.491, b = 9.919 and c = 11.579 Å, with α = 78.1°, β = 90.1° and γ = 61.9°.

The force constants come from moving each of the 60 atoms of the primitive cell by ±0.02 Å along three axes, in a supercell of 2400 atoms whose shortest repeat is 36.2 Å. On a mesh of 8×8×6 wave vectors, which avoids Γ, the frequencies reach 29.02 THz and average 9.88 THz. The lowest is 0.13 THz, so none on this mesh is imaginary.

The softest interpolated modes were calculated again in supercells that hold their wave vectors, which are given in the conventional cell's reciprocal axes.

| q | Atoms in the supercell | Lowest mode as interpolated (THz) | Calculated directly (THz) |
| --- | --- | --- | --- |
| (0, 1/6, 0) | 360 | 0.26i | 0.38 |

The mesh's modes are spread as follows, per atom of the crystal. Each mode is divided among the elements by their shares of its kinetic energy.

| Frequency (THz) | All | O | K | Rb | Ta | Au |
| --- | --- | --- | --- | --- | --- | --- |
| 0.00 to 0.97 | 0.0273 | 0.0036 | 0.0009 | 0.0073 | 0.0120 | 0.0036 |
| 0.97 to 1.94 | 0.1911 | 0.0178 | 0.0077 | 0.0659 | 0.0660 | 0.0338 |
| 1.94 to 2.90 | 0.2714 | 0.0201 | 0.0315 | 0.0536 | 0.0857 | 0.0805 |
| 2.90 to 3.87 | 0.2538 | 0.0342 | 0.0537 | 0.0414 | 0.0723 | 0.0523 |
| 3.87 to 4.84 | 0.2177 | 0.0612 | 0.0608 | 0.0205 | 0.0626 | 0.0125 |
| 4.84 to 5.81 | 0.1954 | 0.0677 | 0.0334 | 0.0062 | 0.0815 | 0.0066 |
| 5.81 to 6.77 | 0.1530 | 0.0837 | 0.0059 | 0.0025 | 0.0591 | 0.0019 |
| 6.77 to 7.74 | 0.1891 | 0.1155 | 0.0032 | 0.0011 | 0.0676 | 0.0017 |
| 7.74 to 8.71 | 0.1612 | 0.1301 | 0.0015 | 0.0007 | 0.0276 | 0.0013 |
| 8.71 to 9.68 | 0.1248 | 0.1110 | 0.0005 | 0.0003 | 0.0126 | 0.0005 |
| 9.68 to 10.64 | 0.1051 | 0.0944 | 0.0003 | 0.0002 | 0.0096 | 0.0006 |
| 10.64 to 11.61 | 0.0905 | 0.0841 | 0.0002 | 0.0001 | 0.0055 | 0.0007 |
| 11.61 to 12.58 | 0.0740 | 0.0676 | 0.0001 | 0.0000 | 0.0052 | 0.0010 |
| 12.58 to 13.55 | 0.0800 | 0.0763 | 0.0000 | 0.0000 | 0.0032 | 0.0005 |
| 13.55 to 14.51 | 0.0981 | 0.0944 | 0.0000 | 0.0000 | 0.0033 | 0.0004 |
| 14.51 to 15.48 | 0.0930 | 0.0886 | 0.0000 | 0.0000 | 0.0041 | 0.0002 |
| 15.48 to 16.45 | 0.0725 | 0.0698 | 0.0000 | 0.0000 | 0.0025 | 0.0001 |
| 16.45 to 17.42 | 0.0518 | 0.0497 | 0.0000 | 0.0000 | 0.0020 | 0.0001 |
| 17.42 to 18.38 | 0.1279 | 0.1233 | 0.0000 | 0.0000 | 0.0040 | 0.0005 |
| 18.38 to 19.35 | 0.0752 | 0.0733 | 0.0000 | 0.0000 | 0.0016 | 0.0003 |
| 19.35 to 20.32 | 0.0350 | 0.0338 | 0.0000 | 0.0000 | 0.0007 | 0.0005 |
| 20.32 to 21.29 | 0.0443 | 0.0426 | 0.0000 | 0.0000 | 0.0014 | 0.0002 |
| 21.29 to 22.25 | 0.0177 | 0.0169 | 0.0000 | 0.0000 | 0.0008 | 0.0000 |
| 22.25 to 23.22 | 0.0148 | 0.0141 | 0.0000 | 0.0000 | 0.0008 | 0.0000 |
| 23.22 to 24.19 | 0.0200 | 0.0188 | 0.0000 | 0.0000 | 0.0011 | 0.0000 |
| 24.19 to 25.16 | 0.0347 | 0.0326 | 0.0000 | 0.0000 | 0.0021 | 0.0000 |
| 25.16 to 26.12 | 0.0640 | 0.0616 | 0.0000 | 0.0000 | 0.0024 | 0.0000 |
| 26.12 to 27.09 | 0.0394 | 0.0384 | 0.0000 | 0.0000 | 0.0009 | 0.0001 |
| 27.09 to 28.06 | 0.0376 | 0.0365 | 0.0000 | 0.0000 | 0.0010 | 0.0000 |
| 28.06 to 29.03 | 0.0395 | 0.0385 | 0.0000 | 0.0000 | 0.0009 | 0.0000 |

#### Heat capacity and entropy

With x = hν/kT, a mode adds k·x²eˣ/(eˣ − 1)² to the heat capacity, k[x/(eˣ − 1) − ln(1 − e⁻ˣ)] to the entropy, and hν/2 + kT ln(1 − e⁻ˣ) to the free energy. These are averaged over the mesh, and given per atom. The mean square frequency is 150.68 THz², which corresponds to a Debye temperature of (h/k)·√(5⟨ν²⟩/3) = 761 K.

| T (K) | Free energy (meV) | Energy (meV) | Entropy (k) | Cv (k) | Cv (J/(g K)) |
| --- | --- | --- | --- | --- | --- |
| 0 | 61.31 | 61.31 | 0.0000 | 0.0000 | 0.0000 |
| 30 | 61.22 | 61.55 | 0.1310 | 0.2832 | 0.0350 |
| 40 | 61.06 | 61.87 | 0.2345 | 0.4437 | 0.0549 |
| 50 | 60.81 | 62.32 | 0.3502 | 0.5980 | 0.0740 |
| 75 | 59.72 | 63.99 | 0.6594 | 0.9395 | 0.1162 |
| 100 | 57.97 | 66.32 | 0.9695 | 1.2208 | 0.1510 |
| 125 | 55.55 | 69.21 | 1.2678 | 1.4546 | 0.1799 |
| 150 | 52.52 | 72.56 | 1.5510 | 1.6517 | 0.2043 |
| 200 | 44.69 | 80.38 | 2.0710 | 1.9628 | 0.2428 |
| 250 | 34.75 | 89.36 | 2.5348 | 2.1909 | 0.2710 |
| 300 | 22.92 | 99.18 | 2.9499 | 2.3593 | 0.2918 |
| 350 | 9.39 | 109.63 | 3.3235 | 2.4847 | 0.3073 |
| 400 | −5.67 | 120.55 | 3.6618 | 2.5792 | 0.3190 |
| 450 | −22.12 | 131.82 | 3.9699 | 2.6514 | 0.3279 |
| 500 | −39.84 | 143.37 | 4.2523 | 2.7074 | 0.3349 |
| 600 | −78.70 | 167.07 | 4.7534 | 2.7867 | 0.3447 |
| 700 | −121.58 | 191.32 | 5.1872 | 2.8384 | 0.3511 |
| 800 | −167.95 | 215.94 | 5.5686 | 2.8737 | 0.3554 |
| 900 | −217.43 | 240.82 | 5.9086 | 2.8988 | 0.3585 |
| 1000 | −269.69 | 265.88 | 6.2150 | 2.9171 | 0.3608 |

#### Stiffness

The cell was strained by ±0.6% in each of the six Voigt directions, with shears as engineering strains, and its atoms were relaxed each time. x, y and z are the Cartesian axes in which the conventional cell's unit vectors are a = (−1.000, 0.000, 0.000), b = (−0.471, 0.882, 0.000), c = (0.001, 0.235, −0.972). Stresses are in GPa, and positive in tension.

| Strain | xx | yy | zz | yz | xz | xy | Energy (meV/atom) | Largest shift (Å) |
| --- | --- | --- | --- | --- | --- | --- | --- | --- |
| +xx | 0.834 | 0.373 | 0.401 | 0.020 | 0.038 | −0.055 | 0.247 | 0.022 |
| −xx | −0.844 | −0.388 | −0.409 | −0.017 | −0.037 | 0.052 | 0.249 | 0.022 |
| +yy | 0.372 | 0.772 | 0.472 | −0.083 | 0.080 | −0.137 | 0.226 | 0.035 |
| −yy | −0.389 | −0.783 | −0.499 | 0.089 | −0.081 | 0.139 | 0.228 | 0.038 |
| +zz | 0.399 | 0.475 | 0.795 | 0.064 | 0.061 | −0.066 | 0.232 | 0.025 |
| −zz | −0.410 | −0.495 | −0.806 | −0.065 | −0.062 | 0.064 | 0.238 | 0.027 |
| +yz | 0.017 | −0.088 | 0.065 | 0.232 | −0.016 | 0.054 | 0.070 | 0.023 |
| −yz | −0.020 | 0.084 | −0.063 | −0.230 | 0.017 | −0.055 | 0.070 | 0.024 |
| +xz | 0.036 | 0.079 | 0.061 | −0.016 | 0.270 | 0.024 | 0.082 | 0.011 |
| −xz | −0.039 | −0.082 | −0.062 | 0.017 | −0.269 | −0.024 | 0.081 | 0.011 |
| +xy | −0.054 | −0.138 | −0.066 | 0.055 | 0.023 | 0.187 | 0.058 | 0.019 |
| −xy | 0.053 | 0.139 | 0.065 | −0.055 | −0.024 | −0.190 | 0.058 | 0.018 |

Each column of the stiffness is the difference between two such stresses over 0.012. So C₁₁ = (0.834 − (−0.844))/0.012 = 139.9 GPa. Making the matrix symmetric and giving it the relaxed structure's symmetry changes no entry by more than 0.1 GPa.

| C (GPa) | xx | yy | zz | yz | xz | xy |
| --- | --- | --- | --- | --- | --- | --- |
| xx | 139.9 | 63.5 | 67.5 | 3.1 | 6.3 | −8.9 |
| yy | 63.5 | 129.6 | 80.9 | −14.3 | 13.4 | −23.1 |
| zz | 67.5 | 80.9 | 133.4 | 10.7 | 10.3 | −10.9 |
| yz | 3.1 | −14.3 | 10.7 | 38.6 | −2.7 | 9.1 |
| xz | 6.3 | 13.4 | 10.3 | −2.7 | 44.9 | 4.0 |
| xy | −8.9 | −23.1 | −10.9 | 9.1 | 4.0 | 31.4 |

Its least eigenvalue is 21.4 GPa, so it resists every strain. Its inverse is the compliance S, and one over the sum of S's upper left nine entries is the static bulk modulus under even pressure, 80.9 GPa.

#### Grüneisen parameters

The force constants were calculated again in each of the twelve strained cells. A mode with eigenvector e and angular frequency ω then has γᵢ = −⟨e|∂D/∂εᵢ|e⟩/(2ω²) = −∂ln ω/∂εᵢ, where D is the dynamical matrix, and its volume parameter is the mean of γ along x, y and z. The optical modes at Γ are these. Modes within 0.005 THz share their mean. No separate long-range electric term is added to the phonons, so the splitting of longitudinal from transverse optical modes is missing at Γ and rough near it.

| Mode | THz | Mostly | γ xx | γ yy | γ zz | γ volume |
| --- | --- | --- | --- | --- | --- | --- |
| 4 | 1.02 | Rb 70% | 5.93 | −4.19 | 2.54 | 1.43 |
| 5 | 1.16 | Rb 77% | 4.47 | 0.94 | 0.99 | 2.13 |
| 6 | 1.27 | Ta 33% | 1.36 | −0.52 | 0.38 | 0.41 |
| 7 | 1.34 | Au 38% | −0.42 | −1.20 | −0.59 | −0.74 |
| 8 | 1.43 | Rb 53% | 3.41 | 1.79 | 0.12 | 1.77 |
| 9 | 1.54 | Ta 53% | 1.88 | −0.92 | −1.41 | −0.15 |
| 10 | 1.59 | Ta 61% | 1.80 | 0.18 | −0.09 | 0.63 |
| 11 | 1.79 | Rb 50% | 2.78 | 0.53 | 1.15 | 1.49 |
| 12 | 1.88 | Rb 39% | 2.41 | 1.21 | 1.74 | 1.79 |
| 13 | 1.91 | Rb 62% | 3.01 | 1.60 | 1.42 | 2.01 |
| 14 | 2.04 | Ta 36% | 1.90 | 1.05 | 1.25 | 1.40 |
| 15 | 2.06 | Ta 44% | 1.02 | 0.94 | 0.54 | 0.83 |
| 16 | 2.14 | Au 41% | 0.26 | 0.74 | 0.27 | 0.43 |
| 17 | 2.18 | Au 69% | 0.35 | 0.47 | 0.12 | 0.32 |
| 18 | 2.25 | Ta 42% | 0.97 | 0.85 | 0.69 | 0.84 |
| 19 | 2.25 | Au 50% | 0.97 | 0.85 | 0.69 | 0.84 |
| 20 | 2.36 | K 32% | 1.00 | 0.61 | 0.10 | 0.57 |
| 21 | 2.43 | Rb 33% | 0.88 | 1.15 | 0.28 | 0.77 |
| 22 | 2.46 | Au 79% | −0.24 | −0.14 | −0.48 | −0.29 |
| 23 | 2.53 | Ta 35% | 0.94 | 0.63 | 0.62 | 0.73 |
| 24 | 2.54 | Ta 35% | 0.18 | 1.19 | 0.63 | 0.66 |
| 25 | 2.57 | Rb 44% | 1.24 | 0.61 | 0.24 | 0.70 |
| 26 | 2.66 | Ta 27% | 0.79 | 1.00 | 0.62 | 0.80 |
| 27 | 2.74 | Ta 37% | 0.71 | 1.04 | 1.07 | 0.94 |
| 28 | 2.84 | K 39% | 1.50 | 1.96 | 1.50 | 1.65 |
| 29 | 2.91 | Au 42% | 0.58 | 0.39 | 0.04 | 0.34 |
| 30 | 2.98 | Au 45% | 0.64 | 0.72 | 0.67 | 0.68 |
| 31 | 2.99 | Au 32% | 0.63 | 1.10 | 1.56 | 1.10 |
| 32 | 3.03 | Rb 36% | 0.75 | 1.09 | 1.03 | 0.96 |
| 33 | 3.10 | Ta 46% | 0.85 | 0.96 | 1.02 | 0.94 |
| 34 | 3.15 | Ta 38% | 0.81 | 0.64 | 0.71 | 0.72 |
| 35 | 3.19 | Au 36% | 0.55 | 0.80 | 0.36 | 0.57 |
| 36 | 3.22 | Ta 34% | 0.57 | 0.95 | 0.46 | 0.66 |
| 37 | 3.31 | K 39% | 1.20 | 1.72 | 1.97 | 1.63 |
| 38 | 3.41 | K 34% | 0.40 | 1.11 | 1.69 | 1.07 |
| 39 | 3.46 | K 36% | 1.34 | 1.58 | 2.63 | 1.85 |
| 40 | 3.52 | Ta 44% | 0.95 | 0.63 | 0.75 | 0.77 |
| 41 | 3.64 | Au 35% | 0.98 | 1.16 | 1.10 | 1.08 |
| 42 | 3.66 | Ta 53% | 1.05 | 0.87 | 1.11 | 1.01 |
| 43 | 3.69 | Au 27% | 0.76 | 1.27 | 0.90 | 0.98 |
| 44 | 3.80 | Rb 36% | 1.44 | 2.08 | 1.40 | 1.64 |
| 45 | 3.86 | Ta 32% | 1.46 | 0.93 | 1.36 | 1.25 |
| 46 | 3.87 | K 41% | 0.48 | 1.44 | 1.19 | 1.04 |
| 47 | 3.94 | O 39% | 0.22 | 0.56 | 0.47 | 0.42 |
| 48 | 4.07 | O 33% | 0.61 | 1.00 | 0.81 | 0.81 |
| 49 | 4.17 | K 40% | 1.56 | 1.39 | 1.18 | 1.38 |
| 50 | 4.27 | O 40% | 0.99 | 1.41 | 0.71 | 1.04 |
| 51 | 4.31 | O 35% | 0.92 | 1.69 | 0.85 | 1.15 |
| 52 | 4.40 | K 42% | 1.45 | 1.80 | 1.76 | 1.67 |
| 53 | 4.44 | O 41% | 0.71 | 0.59 | 0.82 | 0.71 |
| 54 | 4.50 | O 34% | 1.16 | 1.57 | 1.09 | 1.27 |
| 55 | 4.60 | K 36% | 1.39 | 2.02 | 1.53 | 1.65 |
| 56 | 4.71 | O 39% | 1.36 | 1.81 | 0.70 | 1.29 |
| 57 | 4.81 | K 33% | 1.36 | 2.64 | 1.65 | 1.88 |
| 58 | 4.89 | Ta 35% | 1.09 | 1.64 | 1.01 | 1.25 |
| 59 | 5.01 | O 33% | 1.04 | 2.23 | 1.17 | 1.48 |
| 60 | 5.05 | Ta 58% | 0.59 | 0.67 | 0.63 | 0.63 |
| 61 | 5.09 | Ta 47% | 0.61 | 1.16 | 0.55 | 0.78 |
| 62 | 5.15 | Ta 48% | 0.83 | 1.21 | 0.93 | 0.99 |
| 63 | 5.21 | Ta 42% | 1.58 | 1.63 | 1.27 | 1.49 |
| 64 | 5.26 | Ta 49% | 1.71 | 0.44 | 0.75 | 0.97 |
| 65 | 5.30 | Ta 45% | 0.60 | 1.35 | 0.77 | 0.91 |
| 66 | 5.42 | Ta 49% | 0.61 | 0.83 | 0.53 | 0.66 |
| 67 | 5.53 | O 51% | 0.24 | 1.00 | 0.27 | 0.50 |
| 68 | 5.59 | Ta 39% | 0.98 | 1.87 | 0.88 | 1.24 |
| 69 | 5.65 | Ta 42% | 0.84 | 1.23 | 0.76 | 0.94 |
| 70 | 5.74 | O 53% | 0.50 | 0.77 | 0.31 | 0.53 |
| 71 | 5.95 | Ta 52% | 0.66 | 0.81 | 0.56 | 0.68 |
| 72 | 6.01 | Ta 46% | 0.87 | 1.11 | 0.66 | 0.88 |
| 73 | 6.06 | O 51% | 0.67 | 0.59 | 0.28 | 0.52 |
| 74 | 6.07 | O 57% | 0.54 | 1.10 | 0.46 | 0.70 |
| 75 | 6.32 | O 60% | 0.06 | 0.37 | 0.29 | 0.24 |
| 76 | 6.39 | O 56% | 0.67 | 0.36 | 0.51 | 0.51 |
| 77 | 6.55 | O 71% | −0.14 | 0.23 | 0.21 | 0.10 |
| 78 | 6.61 | O 65% | 0.31 | 0.53 | 0.39 | 0.41 |
| 79 | 6.71 | O 64% | 0.29 | 0.42 | 0.21 | 0.31 |
| 80 | 6.76 | O 59% | 0.45 | 0.54 | 0.73 | 0.57 |
| 81 | 6.82 | O 75% | −0.50 | 0.27 | 0.19 | −0.01 |
| 82 | 6.90 | Ta 58% | 0.37 | 0.55 | 0.46 | 0.46 |
| 83 | 6.94 | Ta 49% | 0.77 | 0.59 | 0.56 | 0.64 |
| 84 | 7.03 | O 61% | 0.60 | 0.49 | 0.58 | 0.56 |
| 85 | 7.11 | O 70% | 0.18 | 0.48 | 0.59 | 0.41 |
| 86 | 7.14 | O 75% | 0.09 | 0.41 | 0.28 | 0.26 |
| 87 | 7.38 | O 62% | 1.14 | 0.81 | 0.66 | 0.87 |
| 88 | 7.40 | O 51% | 0.96 | 0.63 | 0.70 | 0.76 |
| 89 | 7.56 | O 68% | 0.77 | 0.37 | 0.68 | 0.61 |
| 90 | 7.64 | O 69% | 0.32 | 0.49 | 0.35 | 0.39 |
| 91 | 7.72 | O 67% | −0.42 | 0.16 | 0.12 | −0.05 |
| 92 | 7.88 | O 65% | 0.21 | 0.40 | 0.11 | 0.24 |
| 93 | 8.02 | O 72% | 0.37 | 0.35 | 0.36 | 0.36 |
| 94 | 8.05 | O 81% | 0.21 | 0.05 | −0.04 | 0.08 |
| 95 | 8.09 | O 82% | 0.32 | 0.59 | 0.29 | 0.40 |
| 96 | 8.11 | O 74% | 0.86 | 0.71 | 0.90 | 0.82 |
| 97 | 8.27 | O 90% | 0.22 | 0.50 | −0.13 | 0.20 |
| 98 | 8.53 | O 88% | 0.64 | 0.22 | 0.53 | 0.46 |
| 99 | 8.66 | O 91% | 0.43 | 0.44 | 0.65 | 0.50 |
| 100 | 8.67 | O 92% | 0.22 | 0.55 | 0.15 | 0.31 |
| 101 | 8.87 | O 82% | 0.25 | 0.33 | 0.37 | 0.31 |
| 102 | 9.01 | O 91% | 0.31 | 0.36 | 0.27 | 0.31 |
| 103 | 9.07 | O 91% | 0.42 | 0.33 | 0.26 | 0.34 |
| 104 | 9.12 | O 94% | 0.51 | 0.62 | 0.33 | 0.49 |
| 105 | 9.25 | O 92% | 0.12 | 0.38 | 0.56 | 0.35 |
| 106 | 9.46 | O 85% | 0.44 | 0.45 | 0.09 | 0.33 |
| 107 | 9.55 | O 85% | 0.50 | 0.44 | 0.23 | 0.39 |
| 108 | 9.74 | O 91% | 0.54 | 0.56 | 0.60 | 0.57 |
| 109 | 9.80 | O 88% | 0.09 | 0.37 | 0.05 | 0.17 |
| 110 | 9.84 | O 91% | 0.39 | 0.37 | 0.42 | 0.39 |
| 111 | 10.29 | O 92% | 0.30 | 0.54 | 0.80 | 0.54 |
| 112 | 10.44 | O 79% | 0.59 | 0.43 | 0.72 | 0.58 |
| 113 | 10.54 | O 86% | 0.77 | 0.73 | 0.88 | 0.79 |
| 114 | 10.59 | O 95% | 0.28 | 0.23 | 0.41 | 0.31 |
| 115 | 10.69 | O 93% | 0.31 | 0.58 | 0.31 | 0.40 |
| 116 | 10.95 | O 95% | 0.45 | 0.33 | 0.32 | 0.37 |
| 117 | 11.16 | O 95% | 0.95 | 0.21 | 0.01 | 0.39 |
| 118 | 11.25 | O 94% | 0.82 | 0.50 | 0.51 | 0.61 |
| 119 | 11.49 | O 91% | 1.09 | 0.82 | 0.97 | 0.96 |
| 120 | 11.72 | O 90% | 0.54 | 1.18 | 1.01 | 0.91 |
| 121 | 12.06 | O 90% | 0.79 | 0.86 | 0.81 | 0.82 |
| 122 | 12.09 | O 95% | 0.75 | 0.65 | 0.41 | 0.60 |
| 123 | 12.36 | O 88% | 0.96 | 0.14 | 0.21 | 0.44 |
| 124 | 12.73 | O 90% | 0.76 | 1.22 | 0.85 | 0.94 |
| 125 | 12.82 | O 96% | 0.97 | 1.12 | 1.79 | 1.29 |
| 126 | 13.14 | O 96% | 1.00 | 1.28 | 1.83 | 1.37 |
| 127 | 13.23 | O 98% | 0.97 | 0.90 | 1.52 | 1.13 |
| 128 | 13.40 | O 95% | 0.91 | 0.82 | 0.75 | 0.82 |
| 129 | 13.52 | O 96% | 1.06 | 1.13 | 1.32 | 1.17 |
| 130 | 13.78 | O 97% | 1.00 | 0.59 | 0.52 | 0.70 |
| 131 | 13.93 | O 96% | 0.79 | 0.79 | 1.34 | 0.97 |
| 132 | 13.98 | O 98% | 1.10 | 0.87 | 1.12 | 1.03 |
| 133 | 14.16 | O 94% | 1.07 | 0.65 | 1.01 | 0.91 |
| 134 | 14.46 | O 97% | 1.26 | 1.02 | 1.27 | 1.18 |
| 135 | 14.49 | O 93% | 1.16 | 0.67 | 1.05 | 0.96 |
| 136 | 14.63 | O 97% | 1.04 | 0.86 | 1.04 | 0.98 |
| 137 | 14.73 | O 95% | 0.79 | 0.66 | 0.84 | 0.76 |
| 138 | 14.81 | O 96% | 0.78 | 0.60 | 0.78 | 0.72 |
| 139 | 14.94 | O 95% | 0.91 | 0.78 | 1.00 | 0.90 |
| 140 | 15.04 | O 96% | 0.87 | 0.72 | 0.92 | 0.84 |
| 141 | 15.95 | O 95% | 1.15 | 0.84 | 0.88 | 0.96 |
| 142 | 16.01 | O 96% | 0.67 | 0.56 | 0.59 | 0.61 |
| 143 | 16.20 | O 98% | 1.16 | 0.63 | 0.87 | 0.88 |
| 144 | 16.31 | O 97% | 1.09 | 0.60 | 0.92 | 0.87 |
| 145 | 16.67 | O 93% | 0.90 | 0.73 | 0.87 | 0.83 |
| 146 | 16.81 | O 96% | 0.94 | 0.48 | 0.88 | 0.77 |
| 147 | 17.19 | O 97% | 1.03 | 0.52 | 0.86 | 0.80 |
| 148 | 17.53 | O 96% | 0.83 | 0.65 | 0.77 | 0.75 |
| 149 | 17.55 | O 96% | 0.79 | 0.65 | 0.83 | 0.76 |
| 150 | 17.72 | O 95% | 0.73 | 0.79 | 0.80 | 0.77 |
| 151 | 17.89 | O 96% | 0.95 | 0.69 | 0.86 | 0.83 |
| 152 | 17.98 | O 98% | 1.07 | 1.46 | 1.13 | 1.22 |
| 153 | 18.17 | O 97% | 0.93 | 1.40 | 0.88 | 1.07 |
| 154 | 18.22 | O 98% | 1.00 | 0.59 | 0.79 | 0.80 |
| 155 | 18.34 | O 97% | 1.33 | 1.03 | 1.05 | 1.14 |
| 156 | 18.42 | O 95% | 0.84 | 1.15 | 0.88 | 0.96 |
| 157 | 18.79 | O 99% | 0.88 | 1.21 | 0.81 | 0.96 |
| 158 | 18.86 | O 98% | 1.49 | 1.10 | 1.43 | 1.34 |
| 159 | 19.02 | O 97% | 1.04 | 1.06 | 0.95 | 1.02 |
| 160 | 19.14 | O 97% | 1.14 | 1.05 | 1.10 | 1.10 |
| 161 | 20.07 | O 97% | 0.66 | 1.42 | 0.73 | 0.94 |
| 162 | 20.15 | O 97% | 0.83 | 1.35 | 0.92 | 1.03 |
| 163 | 20.56 | O 96% | 0.97 | 0.92 | 0.98 | 0.95 |
| 164 | 20.60 | O 96% | 1.11 | 0.95 | 1.17 | 1.08 |
| 165 | 21.65 | O 96% | 0.57 | 0.73 | 0.41 | 0.57 |
| 166 | 22.92 | O 95% | 0.84 | 1.06 | 0.85 | 0.92 |
| 167 | 23.17 | O 94% | 0.65 | 0.81 | 0.67 | 0.71 |
| 168 | 24.08 | O 92% | 0.35 | 0.81 | 0.65 | 0.60 |
| 169 | 24.62 | O 95% | 0.36 | 0.69 | 0.57 | 0.54 |
| 170 | 25.07 | O 95% | 0.33 | 0.73 | 0.59 | 0.55 |
| 171 | 25.72 | O 97% | 0.70 | 0.58 | 0.77 | 0.68 |
| 172 | 25.79 | O 95% | 0.36 | 0.65 | 0.55 | 0.52 |
| 173 | 26.04 | O 99% | 0.82 | 0.81 | 0.78 | 0.81 |
| 174 | 26.07 | O 98% | 0.82 | 0.75 | 0.75 | 0.77 |
| 175 | 26.47 | O 98% | 0.78 | 0.81 | 0.81 | 0.80 |
| 176 | 26.85 | O 98% | 0.72 | 0.75 | 0.69 | 0.72 |
| 177 | 27.29 | O 97% | 0.37 | 0.60 | 0.60 | 0.52 |
| 178 | 28.02 | O 99% | 0.63 | 0.44 | 0.71 | 0.59 |
| 179 | 28.52 | O 98% | 0.73 | 0.56 | 0.76 | 0.68 |
| 180 | 28.73 | O 97% | 0.70 | 0.55 | 0.74 | 0.66 |

Over the whole mesh, with the branches numbered by frequency at each wave vector:

| Branch | Range (THz) | Mean γ | Its standard deviation | Heat capacity at 300 K (k) | Mostly |
| --- | --- | --- | --- | --- | --- |
| 1 | 0.13 to 1.01 | −0.81 | 1.22 | 0.999 | Ta 42% |
| 2 | 0.25 to 1.14 | −0.22 | 0.81 | 0.998 | Ta 42% |
| 3 | 0.46 to 1.23 | 0.46 | 0.90 | 0.998 | Ta 36% |
| 4 | 1.00 to 1.33 | 0.82 | 0.87 | 0.997 | Rb 44% |
| 5 | 1.13 to 1.43 | 1.04 | 0.80 | 0.997 | Ta 35% |
| 6 | 1.20 to 1.52 | 1.07 | 0.59 | 0.996 | Ta 40% |
| 7 | 1.31 to 1.62 | 0.77 | 0.69 | 0.995 | Ta 38% |
| 8 | 1.34 to 1.66 | 0.59 | 0.53 | 0.995 | Ta 37% |
| 9 | 1.47 to 1.76 | 0.73 | 0.50 | 0.994 | Ta 36% |
| 10 | 1.60 to 1.81 | 1.00 | 0.52 | 0.994 | Rb 35% |
| 11 | 1.68 to 1.86 | 1.30 | 0.53 | 0.993 | Rb 40% |
| 12 | 1.74 to 1.90 | 1.46 | 0.42 | 0.993 | Rb 42% |
| 13 | 1.80 to 1.99 | 1.30 | 0.58 | 0.992 | Ta 37% |
| 14 | 1.88 to 2.05 | 0.77 | 0.44 | 0.992 | Ta 39% |
| 15 | 1.95 to 2.10 | 0.73 | 0.35 | 0.991 | Ta 38% |
| 16 | 2.03 to 2.16 | 0.56 | 0.26 | 0.991 | Au 39% |
| 17 | 2.10 to 2.21 | 0.43 | 0.21 | 0.990 | Au 52% |
| 18 | 2.15 to 2.26 | 0.59 | 0.25 | 0.990 | Au 44% |
| 19 | 2.20 to 2.32 | 0.72 | 0.21 | 0.989 | Ta 40% |
| 20 | 2.26 to 2.40 | 0.75 | 0.23 | 0.988 | Ta 39% |
| 21 | 2.33 to 2.45 | 0.64 | 0.21 | 0.988 | Ta 35% |
| 22 | 2.41 to 2.51 | 0.57 | 0.33 | 0.987 | Au 35% |
| 23 | 2.46 to 2.55 | 0.59 | 0.26 | 0.987 | Au 35% |
| 24 | 2.50 to 2.63 | 0.79 | 0.24 | 0.986 | Au 28% |
| 25 | 2.56 to 2.68 | 0.93 | 0.21 | 0.985 | Ta 30% |
| 26 | 2.61 to 2.74 | 0.94 | 0.24 | 0.985 | Ta 33% |
| 27 | 2.67 to 2.79 | 0.94 | 0.27 | 0.984 | Ta 32% |
| 28 | 2.75 to 2.87 | 1.04 | 0.29 | 0.983 | Ta 28% |
| 29 | 2.80 to 2.91 | 0.97 | 0.33 | 0.983 | Ta 27% |
| 30 | 2.84 to 2.97 | 0.89 | 0.30 | 0.982 | Au 31% |
| 31 | 2.88 to 3.05 | 0.90 | 0.24 | 0.981 | Au 29% |
| 32 | 2.97 to 3.09 | 0.79 | 0.21 | 0.981 | Au 31% |
| 33 | 3.02 to 3.16 | 0.80 | 0.19 | 0.980 | Au 34% |
| 34 | 3.07 to 3.22 | 0.92 | 0.18 | 0.979 | Ta 32% |
| 35 | 3.11 to 3.30 | 0.87 | 0.22 | 0.978 | Ta 29% |
| 36 | 3.18 to 3.35 | 1.00 | 0.25 | 0.978 | Ta 27% |
| 37 | 3.25 to 3.40 | 1.19 | 0.24 | 0.977 | K 29% |
| 38 | 3.32 to 3.45 | 1.23 | 0.24 | 0.976 | K 31% |
| 39 | 3.37 to 3.53 | 1.17 | 0.25 | 0.975 | Ta 28% |
| 40 | 3.42 to 3.61 | 1.10 | 0.27 | 0.974 | Ta 30% |
| 41 | 3.48 to 3.70 | 1.03 | 0.30 | 0.973 | Ta 30% |
| 42 | 3.56 to 3.75 | 1.02 | 0.26 | 0.972 | Ta 30% |
| 43 | 3.65 to 3.82 | 1.03 | 0.31 | 0.971 | Ta 31% |
| 44 | 3.71 to 3.88 | 0.94 | 0.26 | 0.970 | Ta 31% |
| 45 | 3.80 to 3.93 | 1.05 | 0.27 | 0.969 | Ta 31% |
| 46 | 3.87 to 3.99 | 1.05 | 0.35 | 0.968 | Ta 31% |
| 47 | 3.93 to 4.06 | 1.05 | 0.31 | 0.967 | Ta 28% |
| 48 | 4.00 to 4.18 | 1.08 | 0.31 | 0.965 | K 28% |
| 49 | 4.07 to 4.23 | 1.18 | 0.25 | 0.964 | K 30% |
| 50 | 4.15 to 4.29 | 1.29 | 0.29 | 0.963 | K 31% |
| 51 | 4.23 to 4.35 | 1.16 | 0.26 | 0.962 | K 28% |
| 52 | 4.30 to 4.41 | 1.24 | 0.21 | 0.960 | K 29% |
| 53 | 4.36 to 4.50 | 1.29 | 0.30 | 0.959 | Ta 30% |
| 54 | 4.44 to 4.59 | 1.38 | 0.26 | 0.958 | K 30% |
| 55 | 4.50 to 4.71 | 1.38 | 0.38 | 0.956 | O 32% |
| 56 | 4.55 to 4.80 | 1.36 | 0.29 | 0.955 | Ta 31% |
| 57 | 4.65 to 4.84 | 1.33 | 0.27 | 0.953 | Ta 33% |
| 58 | 4.73 to 4.94 | 1.28 | 0.24 | 0.952 | Ta 36% |
| 59 | 4.78 to 5.00 | 1.15 | 0.27 | 0.950 | Ta 36% |
| 60 | 4.90 to 5.09 | 1.14 | 0.30 | 0.949 | Ta 42% |
| 61 | 4.97 to 5.14 | 1.07 | 0.28 | 0.947 | Ta 44% |
| 62 | 5.04 to 5.21 | 1.20 | 0.24 | 0.946 | Ta 40% |
| 63 | 5.12 to 5.29 | 0.99 | 0.27 | 0.944 | Ta 43% |
| 64 | 5.22 to 5.37 | 0.97 | 0.23 | 0.942 | Ta 44% |
| 65 | 5.31 to 5.43 | 1.10 | 0.27 | 0.941 | Ta 41% |
| 66 | 5.39 to 5.53 | 0.93 | 0.20 | 0.939 | Ta 40% |
| 67 | 5.46 to 5.62 | 0.88 | 0.20 | 0.937 | Ta 42% |
| 68 | 5.55 to 5.70 | 0.83 | 0.20 | 0.935 | Ta 43% |
| 69 | 5.64 to 5.82 | 0.77 | 0.19 | 0.933 | Ta 46% |
| 70 | 5.74 to 5.90 | 0.64 | 0.16 | 0.931 | O 48% |
| 71 | 5.84 to 6.00 | 0.63 | 0.17 | 0.929 | O 46% |
| 72 | 5.90 to 6.08 | 0.61 | 0.17 | 0.927 | O 48% |
| 73 | 5.99 to 6.17 | 0.55 | 0.13 | 0.925 | O 52% |
| 74 | 6.09 to 6.29 | 0.54 | 0.12 | 0.922 | O 50% |
| 75 | 6.23 to 6.41 | 0.37 | 0.14 | 0.919 | O 56% |
| 76 | 6.30 to 6.63 | 0.34 | 0.17 | 0.916 | O 64% |
| 77 | 6.44 to 6.67 | 0.29 | 0.17 | 0.913 | O 63% |
| 78 | 6.59 to 6.78 | 0.30 | 0.16 | 0.910 | O 60% |
| 79 | 6.65 to 6.83 | 0.37 | 0.15 | 0.908 | O 59% |
| 80 | 6.76 to 6.93 | 0.32 | 0.13 | 0.906 | O 67% |
| 81 | 6.83 to 6.99 | 0.42 | 0.20 | 0.904 | O 58% |
| 82 | 6.86 to 7.09 | 0.40 | 0.15 | 0.903 | O 58% |
| 83 | 6.94 to 7.14 | 0.46 | 0.15 | 0.901 | O 56% |
| 84 | 7.03 to 7.22 | 0.44 | 0.16 | 0.899 | O 62% |
| 85 | 7.09 to 7.26 | 0.30 | 0.15 | 0.897 | O 65% |
| 86 | 7.16 to 7.35 | 0.40 | 0.17 | 0.895 | O 62% |
| 87 | 7.30 to 7.46 | 0.61 | 0.13 | 0.891 | O 59% |
| 88 | 7.39 to 7.57 | 0.55 | 0.16 | 0.889 | O 59% |
| 89 | 7.50 to 7.68 | 0.53 | 0.13 | 0.886 | O 61% |
| 90 | 7.57 to 7.79 | 0.41 | 0.14 | 0.883 | O 66% |
| 91 | 7.70 to 7.89 | 0.31 | 0.16 | 0.880 | O 70% |
| 92 | 7.84 to 7.99 | 0.41 | 0.13 | 0.877 | O 75% |
| 93 | 7.91 to 8.07 | 0.39 | 0.12 | 0.874 | O 77% |
| 94 | 7.97 to 8.16 | 0.34 | 0.13 | 0.872 | O 78% |
| 95 | 8.05 to 8.27 | 0.45 | 0.12 | 0.870 | O 79% |
| 96 | 8.13 to 8.35 | 0.33 | 0.12 | 0.866 | O 84% |
| 97 | 8.27 to 8.44 | 0.34 | 0.13 | 0.864 | O 86% |
| 98 | 8.45 to 8.60 | 0.41 | 0.10 | 0.859 | O 89% |
| 99 | 8.51 to 8.69 | 0.37 | 0.08 | 0.856 | O 88% |
| 100 | 8.61 to 8.82 | 0.28 | 0.08 | 0.853 | O 86% |
| 101 | 8.78 to 9.05 | 0.31 | 0.12 | 0.848 | O 86% |
| 102 | 8.88 to 9.09 | 0.29 | 0.10 | 0.844 | O 90% |
| 103 | 8.98 to 9.20 | 0.38 | 0.16 | 0.842 | O 91% |
| 104 | 9.03 to 9.30 | 0.45 | 0.11 | 0.839 | O 91% |
| 105 | 9.15 to 9.44 | 0.43 | 0.11 | 0.835 | O 89% |
| 106 | 9.39 to 9.57 | 0.43 | 0.14 | 0.829 | O 88% |
| 107 | 9.54 to 9.67 | 0.36 | 0.11 | 0.824 | O 89% |
| 108 | 9.62 to 9.78 | 0.34 | 0.11 | 0.821 | O 90% |
| 109 | 9.75 to 9.92 | 0.54 | 0.10 | 0.817 | O 91% |
| 110 | 9.84 to 10.07 | 0.43 | 0.14 | 0.813 | O 90% |
| 111 | 10.06 to 10.43 | 0.53 | 0.09 | 0.803 | O 90% |
| 112 | 10.28 to 10.52 | 0.56 | 0.09 | 0.797 | O 86% |
| 113 | 10.46 to 10.69 | 0.46 | 0.08 | 0.793 | O 91% |
| 114 | 10.56 to 10.80 | 0.50 | 0.10 | 0.789 | O 91% |
| 115 | 10.66 to 10.90 | 0.38 | 0.06 | 0.785 | O 93% |
| 116 | 10.82 to 11.14 | 0.42 | 0.14 | 0.778 | O 94% |
| 117 | 11.03 to 11.32 | 0.50 | 0.12 | 0.771 | O 93% |
| 118 | 11.17 to 11.53 | 0.64 | 0.17 | 0.767 | O 93% |
| 119 | 11.40 to 11.69 | 0.68 | 0.10 | 0.758 | O 92% |
| 120 | 11.68 to 12.03 | 0.76 | 0.18 | 0.748 | O 93% |
| 121 | 11.91 to 12.15 | 0.79 | 0.11 | 0.741 | O 91% |
| 122 | 12.10 to 12.29 | 0.81 | 0.18 | 0.735 | O 91% |
| 123 | 12.34 to 12.62 | 0.67 | 0.13 | 0.726 | O 90% |
| 124 | 12.45 to 12.81 | 0.79 | 0.12 | 0.719 | O 91% |
| 125 | 12.82 to 13.00 | 1.33 | 0.05 | 0.709 | O 96% |
| 126 | 13.04 to 13.17 | 1.31 | 0.03 | 0.702 | O 96% |
| 127 | 13.22 to 13.41 | 1.06 | 0.06 | 0.693 | O 96% |
| 128 | 13.39 to 13.59 | 0.95 | 0.12 | 0.688 | O 96% |
| 129 | 13.49 to 13.77 | 1.00 | 0.12 | 0.683 | O 97% |
| 130 | 13.70 to 13.88 | 0.81 | 0.07 | 0.678 | O 97% |
| 131 | 13.80 to 13.94 | 0.80 | 0.10 | 0.674 | O 96% |
| 132 | 13.94 to 14.12 | 0.96 | 0.09 | 0.669 | O 96% |
| 133 | 14.06 to 14.38 | 1.12 | 0.05 | 0.663 | O 95% |
| 134 | 14.34 to 14.54 | 1.07 | 0.05 | 0.653 | O 96% |
| 135 | 14.52 to 14.73 | 0.79 | 0.18 | 0.645 | O 95% |
| 136 | 14.59 to 14.82 | 0.74 | 0.13 | 0.643 | O 95% |
| 137 | 14.70 to 14.90 | 0.83 | 0.09 | 0.639 | O 94% |
| 138 | 14.82 to 15.02 | 0.88 | 0.07 | 0.635 | O 95% |
| 139 | 14.94 to 15.22 | 0.90 | 0.09 | 0.629 | O 96% |
| 140 | 15.06 to 15.79 | 0.91 | 0.07 | 0.617 | O 97% |
| 141 | 15.89 to 16.13 | 0.92 | 0.06 | 0.595 | O 95% |
| 142 | 16.02 to 16.25 | 0.83 | 0.07 | 0.589 | O 97% |
| 143 | 16.20 to 16.31 | 0.87 | 0.05 | 0.585 | O 97% |
| 144 | 16.28 to 16.52 | 0.88 | 0.08 | 0.582 | O 96% |
| 145 | 16.56 to 17.01 | 0.77 | 0.07 | 0.568 | O 96% |
| 146 | 16.75 to 17.20 | 0.71 | 0.07 | 0.559 | O 95% |
| 147 | 17.19 to 17.36 | 0.74 | 0.05 | 0.549 | O 97% |
| 148 | 17.54 to 17.66 | 0.79 | 0.05 | 0.537 | O 95% |
| 149 | 17.58 to 17.71 | 0.79 | 0.07 | 0.535 | O 95% |
| 150 | 17.68 to 17.88 | 0.84 | 0.08 | 0.532 | O 95% |
| 151 | 17.78 to 17.96 | 0.99 | 0.13 | 0.527 | O 96% |
| 152 | 17.90 to 18.17 | 1.08 | 0.07 | 0.522 | O 97% |
| 153 | 18.02 to 18.27 | 0.95 | 0.12 | 0.516 | O 97% |
| 154 | 18.20 to 18.39 | 1.01 | 0.15 | 0.513 | O 98% |
| 155 | 18.29 to 18.45 | 0.99 | 0.13 | 0.510 | O 97% |
| 156 | 18.41 to 18.70 | 1.11 | 0.10 | 0.502 | O 97% |
| 157 | 18.59 to 18.88 | 1.11 | 0.14 | 0.496 | O 98% |
| 158 | 18.76 to 19.00 | 1.16 | 0.17 | 0.492 | O 97% |
| 159 | 19.01 to 19.22 | 1.20 | 0.09 | 0.483 | O 98% |
| 160 | 19.15 to 20.10 | 0.87 | 0.09 | 0.466 | O 96% |
| 161 | 19.85 to 20.19 | 0.94 | 0.04 | 0.453 | O 97% |
| 162 | 20.13 to 20.53 | 0.96 | 0.09 | 0.441 | O 97% |
| 163 | 20.39 to 20.70 | 1.12 | 0.11 | 0.434 | O 96% |
| 164 | 20.59 to 21.47 | 0.77 | 0.14 | 0.422 | O 96% |
| 165 | 21.28 to 22.17 | 0.66 | 0.08 | 0.402 | O 95% |
| 166 | 22.66 to 23.34 | 0.84 | 0.07 | 0.360 | O 95% |
| 167 | 23.26 to 24.00 | 0.70 | 0.04 | 0.342 | O 94% |
| 168 | 24.11 to 24.87 | 0.57 | 0.02 | 0.318 | O 93% |
| 169 | 24.62 to 25.17 | 0.54 | 0.02 | 0.308 | O 94% |
| 170 | 25.06 to 25.58 | 0.55 | 0.03 | 0.298 | O 94% |
| 171 | 25.40 to 25.82 | 0.56 | 0.09 | 0.288 | O 95% |
| 172 | 25.61 to 26.01 | 0.69 | 0.10 | 0.285 | O 97% |
| 173 | 25.89 to 26.26 | 0.79 | 0.03 | 0.278 | O 98% |
| 174 | 26.07 to 26.44 | 0.74 | 0.04 | 0.273 | O 98% |
| 175 | 26.40 to 27.00 | 0.76 | 0.04 | 0.263 | O 97% |
| 176 | 26.86 to 27.56 | 0.74 | 0.06 | 0.251 | O 97% |
| 177 | 27.22 to 27.82 | 0.61 | 0.06 | 0.243 | O 97% |
| 178 | 27.97 to 28.20 | 0.62 | 0.02 | 0.232 | O 98% |
| 179 | 28.16 to 28.60 | 0.65 | 0.02 | 0.225 | O 98% |
| 180 | 28.66 to 29.02 | 0.67 | 0.01 | 0.216 | O 97% |

#### Expansion to first order

Warming at a fixed cell builds up a thermal pressure, positive in compression, whose slope with temperature is Σ c·γᵢ/V over the modes, where c is a mode's heat capacity. Letting the cell yield turns that into α = S·Σ c·γ/V. At 300 K, Cv = 2.3593 k per atom and V = 15.579 Å³ per atom, so Cv/V = 2.0908 MPa/K.

| Direction | γ, weighted by heat capacity | Thermal pressure's slope (MPa/K) | α (10⁻⁶/K) |
| --- | --- | --- | --- |
| xx | 0.833 | 1.743 | 7.84 |
| yy | 0.766 | 1.601 | 9.55 |
| zz | 0.711 | 1.486 | 3.31 |
| yz | −0.007 | −0.015 | −2.41 |
| xz | −0.010 | −0.021 | −6.64 |
| xy | 0.047 | 0.098 | 15.05 |

The first three add up to a volume coefficient of 20.7×10⁻⁶/K, and the shears are engineering strains. The tensor's principal values are 0.1, 3.7, 17.0×10⁻⁶/K. Zero-point motion alone swells the static cell by 0.54% in volume. The heat capacity at constant pressure adds T·V·α·C·α, which is 0.0120 k per atom at 300 K.

| T (K) | γ = αBV/Cv | α along a (10⁻⁶/K) | along b | along c | α volume | Volume over the static one (%) | Cp (J/(K mol of atoms)) |
| --- | --- | --- | --- | --- | --- | --- | --- |
| 30 | 0.955 | 2.38 | −0.87 | −0.34 | 2.96 | 0.542 | 2.355 |
| 40 | 0.976 | 3.10 | −0.80 | 0.03 | 4.74 | 0.546 | 3.690 |
| 50 | 0.978 | 3.63 | −0.62 | 0.45 | 6.41 | 0.552 | 4.974 |
| 75 | 0.945 | 4.52 | −0.06 | 1.30 | 9.72 | 0.572 | 7.818 |
| 100 | 0.904 | 5.13 | 0.44 | 1.89 | 12.08 | 0.600 | 10.163 |
| 125 | 0.873 | 5.63 | 0.88 | 2.35 | 13.90 | 0.632 | 12.114 |
| 150 | 0.851 | 6.07 | 1.27 | 2.74 | 15.39 | 0.669 | 13.762 |
| 200 | 0.825 | 6.83 | 1.95 | 3.37 | 17.73 | 0.752 | 16.369 |
| 250 | 0.811 | 7.41 | 2.49 | 3.86 | 19.44 | 0.845 | 18.290 |
| 300 | 0.801 | 7.84 | 2.92 | 4.22 | 20.70 | 0.946 | 19.716 |
| 350 | 0.795 | 8.17 | 3.25 | 4.50 | 21.64 | 1.052 | 20.786 |
| 400 | 0.791 | 8.41 | 3.50 | 4.70 | 22.34 | 1.162 | 21.599 |
| 450 | 0.788 | 8.59 | 3.69 | 4.86 | 22.87 | 1.275 | 22.227 |
| 500 | 0.785 | 8.74 | 3.85 | 4.98 | 23.28 | 1.390 | 22.720 |
| 600 | 0.782 | 8.94 | 4.06 | 5.16 | 23.86 | 1.626 | 23.433 |
| 700 | 0.780 | 9.07 | 4.21 | 5.27 | 24.24 | 1.867 | 23.916 |
| 800 | 0.779 | 9.16 | 4.30 | 5.35 | 24.50 | 2.111 | 24.262 |
| 900 | 0.778 | 9.22 | 4.37 | 5.40 | 24.68 | 2.357 | 24.523 |
| 1000 | 0.777 | 9.27 | 4.42 | 5.44 | 24.82 | 2.604 | 24.727 |

Under 30 K the mesh is too coarse for the few modes that count.

#### The quasi-harmonic approximation over volume

At each of these volumes the cell's shape and the atoms were relaxed in the static potential, and the phonons were calculated again. Energies are in meV per atom, the static one being measured from the static minimum.

| Change (%) | Volume (Å³/atom) | Static energy | Static pressure (GPa) | Lowest mode (THz) | Mean (THz) | Phonons' free energy at 0 K | 300 K | 600 K | 900 K | In the fit |
| --- | --- | --- | --- | --- | --- | --- | --- | --- | --- | --- |
| −3.5 | 15.034 | 5.11 | 3.082 | 0.09 | 10.129 | 62.83 | 25.41 | −74.47 | −211.32 | yes |
| −2.0 | 15.268 | 1.63 | 1.704 | 0.11 | 10.023 | 62.18 | 24.37 | −76.23 | −213.85 | yes |
| −1.0 | 15.423 | 0.40 | 0.832 | 0.12 | 9.953 | 61.74 | 23.65 | −77.44 | −215.61 | yes |
| 0.0 | 15.579 | 0.00 | 0.000 | 0.13 | 9.884 | 61.31 | 22.92 | −78.70 | −217.43 | yes |
| 1.0 | 15.735 | 0.39 | −0.787 | 0.14 | 9.816 | 60.89 | 22.15 | −80.02 | −219.35 | yes |
| 2.0 | 15.891 | 1.52 | −1.528 | 0.14 | 9.749 | 60.48 | 21.37 | −81.40 | −221.35 | yes |
| 3.5 | 16.125 | 4.50 | −2.550 | 0.13 | 9.653 | 59.88 | 20.19 | −83.47 | −224.37 | yes |
| 5.0 | 16.358 | 8.90 | −3.453 | 0.11 | 9.563 | 59.33 | 19.02 | −85.56 | −227.42 | yes |
| 7.0 | 16.670 | 16.59 | −4.421 | 0.06 | 9.463 | 58.70 | 17.72 | −87.88 | −230.81 | yes |
| 9.5 | 17.059 | 28.57 | −5.381 | 0.09i | 9.362 | 58.08 | 16.50 | −90.02 | −233.94 | no |

Modes that are imaginary or under 0.1 THz are left out of the sums, and take their entropy with them. So the fit uses the longest run of volumes round the static one in which a real lowest mode keeps a third of its frequency, the share that is left out changes by under 0.05%, the cell relaxed, and the results lie on smooth curves.

The static energy is fitted by a third-order Birch–Murnaghan curve, which gives the calculated pressures within 0.09 GPa, and the phonons' free energy by a parabola, which misses it at 300 K by at most 0.110 meV per atom. Their sum F is least at the equilibrium volume. There B = V·∂²F/∂V², α = (∂s/∂V)/B with s the entropy, and Cp = Cv + T·V·B·α².

| T (K) | Volume (Å³/atom) | B (GPa) | α volume (10⁻⁶/K) | The same to first order | Cp (J/(K mol of atoms)) |
| --- | --- | --- | --- | --- | --- |
| 0 | 15.6597 | 79.5 | 0.0 | 0.0 | 0.000 |
| 50 | 15.6622 | 79.2 | 7.2 | 6.4 | 5.012 |
| 75 | 15.6654 | 79.0 | 10.6 | 9.7 | 7.857 |
| 100 | 15.6703 | 78.7 | 13.1 | 12.1 | 10.202 |
| 125 | 15.6757 | 78.4 | 15.0 | 13.9 | 12.156 |
| 150 | 15.6818 | 78.1 | 16.6 | 15.4 | 13.806 |
| 200 | 15.6961 | 77.5 | 19.2 | 17.7 | 16.420 |
| 250 | 15.7121 | 76.8 | 21.2 | 19.4 | 18.346 |
| 300 | 15.7292 | 76.1 | 22.7 | 20.7 | 19.776 |
| 350 | 15.7476 | 75.4 | 23.9 | 21.6 | 20.849 |
| 400 | 15.7669 | 74.7 | 24.9 | 22.3 | 21.665 |
| 450 | 15.7869 | 74.0 | 25.8 | 22.9 | 22.297 |
| 500 | 15.8073 | 73.3 | 26.5 | 23.3 | 22.796 |
| 600 | 15.8503 | 71.9 | 27.7 | 23.9 | 23.522 |
| 700 | 15.8953 | 70.4 | 28.8 | 24.2 | 24.023 |
| 800 | 15.9419 | 68.9 | 29.8 | 24.5 | 24.393 |
| 900 | 15.9901 | 67.4 | 30.8 | 24.7 | 24.681 |
| 1000 | 16.0404 | 65.9 | 31.7 | 24.8 | 24.920 |

#### Error bars

The first-order calculation was repeated with a supercell of 1080 atoms, a mesh of 6×6×4 and strains of ±1.0%. Its lowest mode is 0.31i THz. At 300 K the two runs give the following.

| Run | α along a (10⁻⁶/K) | along b | along c | α volume | γ = αBV/Cv | Static B (GPa) | Cp (J/(K mol of atoms)) | Entropy (J/(K mol of atoms)) |
| --- | --- | --- | --- | --- | --- | --- | --- | --- |
| Main | 7.84 | 2.92 | 4.22 | 20.70 | 0.80 | 80.94 | 19.72 | 24.53 |
| Repeated | 7.76 | 3.12 | 4.34 | 20.82 | 0.81 | 80.90 | 19.71 | 24.52 |

The fit over volume was repeated without an outer volume.

| Fit | B (GPa) | α volume (10⁻⁶/K) |
| --- | --- | --- |
| All volumes | 76.11 | 22.70 |
| Without the smallest | 77.62 | 22.80 |
| Without the largest | 75.05 | 23.51 |

The potential was tested against r²SCAN+rVV10 in a cell of 60 atoms of ordering F1-8, at rest and with every atom moved at random by about 0.06 Å along each axis, one way and then the opposite way. The part of the forces that changes sign is harmonic, and the part that keeps its sign is anharmonic.

| Part | DFT's rms force (eV/Å) | The potential's over DFT's, by least squares | Rms miss |
| --- | --- | --- | --- |
| Harmonic | 1.6179 | 0.99 | 3% |
| Anharmonic | 0.4076 | 0.97 | 4% |

Scaling each set of constants to match DFT gives a further row. The expansion goes as the cubic constants over the square of the harmonic ones, γ as their plain ratio, B as the harmonic ones, and the entropy as −1.5R times their logarithm.

| Value | Source | Arithmetic | Change |
| --- | --- | --- | --- |
| Volume expansion, first order (10⁻⁶/K) | supercell, mesh and strain | 20.82 − 20.70 | 0.12 |
| Volume expansion, first order (10⁻⁶/K) | the two theories | 22.70 − 20.70 | 2.00 |
| Volume expansion, first order (10⁻⁶/K) | the potential against DFT | 20.70 × (0.99²/0.97 − 1) | 0.22 |
| Volume expansion, quasi-harmonic over volume (10⁻⁶/K) | the two theories | 20.70 − 22.70 | −2.00 |
| Volume expansion, quasi-harmonic over volume (10⁻⁶/K) | the fit's range | 23.51 − 22.70 | 0.81 |
| Volume expansion, quasi-harmonic over volume (10⁻⁶/K) | the potential against DFT | 22.70 × (0.99²/0.97 − 1) | 0.24 |
| Grüneisen parameter, αBV/Cv | supercell, mesh and strain | 0.81 − 0.80 | 0.01 |
| Grüneisen parameter, αBV/Cv | the two theories | 2.00 × 0.0387, which is BV/Cv in 10⁶ K | 0.08 |
| Grüneisen parameter, αBV/Cv | the potential against DFT | 0.80 × (0.99/0.97 − 1) | 0.02 |
| Cp (J/(K mol of atoms)) | supercell, mesh and strain | 19.71 − 19.72 | −0.01 |
| Cp (J/(K mol of atoms)) | the expansion's bar | 2 × 2.02/20.70 × 0.10, which is Cp − Cv | 0.02 |
| Vibrational entropy (J/(K mol of atoms)) | supercell, mesh and strain | 24.52 − 24.53 | −0.01 |
| Vibrational entropy (J/(K mol of atoms)) | the potential against DFT | 1.5R × ln 0.99 | −0.13 |
| Static bulk modulus (GPa) | supercell, mesh and strain | 80.90 − 80.94 | −0.04 |
| Static bulk modulus (GPa) | the potential against DFT | 80.94 × (1/0.99 − 1) | 0.82 |
| Bulk modulus, quasi-harmonic over volume (GPa) | the fit's range | 77.62 − 76.11 | 1.51 |
| Bulk modulus, quasi-harmonic over volume (GPa) | the potential against DFT | 76.11 × (1/0.99 − 1) | 0.77 |

A value's bar is the root of the sum of the squares of its changes, and at least one in the last place that is printed.

### The polymorph's values

| At 300 K | Value | Error bar | The bar covers | Spread among orderings |
| --- | --- | --- | --- | --- |
| Volume expansion, first order (10⁻⁶/K) | 21.7 | ±2.6 | supercell, mesh and strain; the two theories; the potential against DFT | 0.6 |
| Volume expansion, quasi-harmonic over volume (10⁻⁶/K) | 24.3 | ±2.7 | the two theories; the fit's range; the potential against DFT | 1.0 |
| Grüneisen parameter, αBV/Cv | 0.82 | ±0.10 | supercell, mesh and strain; the two theories; the potential against DFT | 0.01 |
| Cp (J/(K mol of atoms)) | 19.72 | ±0.03 | supercell, mesh and strain; the expansion's bar | 0.00 |
| Vibrational entropy (J/(K mol of atoms)) | 24.50 | ±0.13 | supercell, mesh and strain; the potential against DFT | 0.02 |
| Static bulk modulus (GPa) | 79.2 | ±0.8 | supercell, mesh and strain; the potential against DFT | 1.1 |
| Bulk modulus, quasi-harmonic over volume (GPa) | 73.8 | ±1.1 | the fit's range; the potential against DFT | 1.5 |
| Cp (J/(g K)) | 0.293 | ±0.001 | supercell, mesh and strain; the expansion's bar | 0.000 |
| Debye temperature of the hot limit, from the mean square frequency (K) | 761 | not calculated | nothing | 0 |

The linear expansion of ordering F1-1 at 300 K, to first order and in 10⁻⁶/K, is:

| Run | Along a | Along b | Along c | Least principal value | Middle | Greatest |
| --- | --- | --- | --- | --- | --- | --- |
| Main | 8.2 | 18.3 | 2.6 | −1.1 | 3.9 | 19.3 |
| Repeated with other settings | 8.1 | 18.3 | 3.0 | −0.8 | 3.5 | 19.4 |

As a test, six supercells were drawn from the harmonic phonons' own distribution of displacements, with zero-point motion. This is the rms force that the harmonic constants miss in them, as a share of the whole, at the first of 100, 300 and 600 K where it passes 40%. The test's supercell is smaller than the phonons', and has harmonic constants of its own. A large share need not shift an element's mean frequency much.

| T (K) | All atoms of ordering F1-1 | O | K | Rb | Ta | Au |
| --- | --- | --- | --- | --- | --- | --- |
| 600 | 31% | 29% | 45% | 45% | 32% | 28% |

| T (K) | All atoms of ordering F1-8 | O | K | Rb | Ta | Au |
| --- | --- | --- | --- | --- | --- | --- |
| 600 | 32% | 30% | 48% | 46% | 33% | 25% |

Each error bar is the weighted mean of the orderings' own. No bar covers anharmonicity beyond the quasi-harmonic level or the functional's error. The test against DFT enters only as overall ratios of the forces in a fixed cell, and strains nothing, so the potential's error can be far over these bars, most of all in the bulk modulus. With the force constants interpolated between the supercell's own wave vectors, ordering F1-1 has imaginary modes down to 0.25i THz, which are left out of any sum that meets them. At q = (0, −1/6, 0) in the conventional cell's reciprocal axes, interpolation gives 0.25i THz, and a supercell that holds that wave vector gives 0.38 THz. So that mode is an artefact of the interpolation. With the force constants interpolated between the supercell's own wave vectors, ordering F1-8 has imaginary modes down to 0.26i THz, which are left out of any sum that meets them. At q = (0, 1/6, 0) in the conventional cell's reciprocal axes, interpolation gives 0.26i THz, and a supercell that holds that wave vector gives 0.38 THz. So that mode is an artefact of the interpolation. For K in ordering F1-1 45% of the rms force isn't harmonic at 600 K, so that element's motion is rough from there. For K in ordering F1-8 48% of the rms force isn't harmonic at 600 K, so that element's motion is rough from there. No separate long-range electric term is added to the phonons, so the splitting of longitudinal from transverse optical modes is missing at Γ and rough near it. Values above room temperature assume that the phase survives.

## Thermal conductivity of the lattice of polymorph F1

The phonons here are calculated in the learned interatomic potential that was used for the structure search.

Phonons carry heat in two ways. Each mode travels as a particle until it is scattered, which gives κ = Σ c·v·v·τ/V from its heat capacity c, group velocity v and lifetime τ. Where branches lie closer together than their widths, heat also passes between them like a wave. That second part, the coherence, comes from the terms of the Green–Kubo formula that join two different branches at one wave vector, each weighted by a Lorentzian of their difference in frequency with the sum of their widths. It is negligible in simple crystals, but its share grows with temperature, and it can dominate in large or soft cells. Both need the modes' widths, and so the cubic part of the energy.

Polymorph F1 is an ensemble of orderings. The values are for ordering F1-1 (P-1, 60 atoms) and ordering F1-8 (P1, 60 atoms), which stand for 68% and 28% of its weight at 300 K, each for itself and for any uncalculated orderings that are assigned to it. Its values are their averages with those weights, scaled to add up to one, at every temperature, and a spread is their weighted standard deviation. Each is a periodic ordering, so disorder within a crystal isn't included.

### Ordering F1-1

The structure (60 atoms in the primitive cell) is at rest in the potential, and its harmonic constants come from a supercell of 2400 atoms.

#### How anharmonic it is

Six supercells were drawn at each temperature from the harmonic phonons' own distribution of displacements, with zero-point motion and without modes under 0.3 THz. The measure is the rms of the force that the harmonic constants miss, over the rms of the whole force. The test's supercell is smaller than the phonons', and has harmonic constants of its own. Perturbation theory is taken here to be rough where that passes 0.4.

| T (K) | All atoms | O | K | Rb | Ta | Au |
| --- | --- | --- | --- | --- | --- | --- |
| 100 | 0.176 | 0.150 | 0.209 | 0.207 | 0.219 | 0.161 |
| 300 | 0.217 | 0.201 | 0.335 | 0.306 | 0.234 | 0.198 |
| 600 | 0.307 | 0.287 | 0.453 | 0.448 | 0.319 | 0.281 |

#### Third-order force constants

Each atom of the primitive cell was moved by ±0.03 Å along each axis, together with each atom within 5.56 Å of it, in a supercell of 180 atoms. That took 99,792 supercells. From the force F on a third atom, Φ = −[F(+,+) − F(+,−) − F(−,+) + F(−,−)]/(4h²), where h is the step. The constants were kept for the 62,580 ordered sets of three atoms, the first in the primitive cell, that all lie within that range of one another. They should not depend on the order of the three, and averaging over the orders changed them by 0.35%. They should also sum to zero over any one atom, since moving the whole crystal costs nothing. The cut-off breaks that rule slightly, and restoring it changed them by 1.51%.

#### Widths

A mode decays into two others, or merges with one, at a rate given by the golden rule, and its width is that rate over 2π. The sum runs over a mesh of 60 wave vectors, of which 31 are distinct, with tetrahedra for the conservation of energy. Natural isotopes add a width that doesn't depend on temperature. Widths here are full widths in THz, and a lifetime is τ = 1/(2π × width). These are the optical modes at Γ. The rule fails for a mode that is wider than its frequency, and overstates the isotopes' width in a flat branch. No separate long-range electric term is added to the phonons, so the splitting of longitudinal from transverse optical modes is missing at Γ and rough near it.

| Mode | THz | Width at 100 K | 300 K | 600 K | From isotopes | Lifetime at 300 K (ps) |
| --- | --- | --- | --- | --- | --- | --- |
| 4 | 1.15 | 0.0164 | 0.0581 | 0.1188 | 0.0001 | 2.74 |
| 5 | 1.22 | 0.0168 | 0.0588 | 0.1200 | 0.0002 | 2.70 |
| 6 | 1.32 | 0.0097 | 0.0358 | 0.0743 | 0.0000 | 4.44 |
| 7 | 1.32 | 0.0150 | 0.0518 | 0.1057 | 0.0001 | 3.06 |
| 8 | 1.46 | 0.0195 | 0.0665 | 0.1354 | 0.0001 | 2.39 |
| 9 | 1.49 | 0.0114 | 0.0433 | 0.0904 | 0.0001 | 3.67 |
| 10 | 1.57 | 0.0084 | 0.0315 | 0.0655 | 0.0001 | 5.04 |
| 11 | 1.78 | 0.0177 | 0.0627 | 0.1286 | 0.0004 | 2.52 |
| 12 | 1.83 | 0.0136 | 0.0493 | 0.1020 | 0.0003 | 3.21 |
| 13 | 1.91 | 0.0094 | 0.0367 | 0.0771 | 0.0001 | 4.33 |
| 14 | 1.98 | 0.0263 | 0.0878 | 0.1780 | 0.0006 | 1.80 |
| 15 | 2.10 | 0.0256 | 0.0859 | 0.1753 | 0.0001 | 1.85 |
| 16 | 2.11 | 0.0103 | 0.0380 | 0.0790 | 0.0000 | 4.18 |
| 17 | 2.19 | 0.0046 | 0.0179 | 0.0374 | 0.0000 | 8.90 |
| 18 | 2.22 | 0.0058 | 0.0226 | 0.0474 | 0.0000 | 7.03 |
| 19 | 2.27 | 0.0053 | 0.0213 | 0.0452 | 0.0000 | 7.47 |
| 20 | 2.31 | 0.0123 | 0.0493 | 0.1040 | 0.0000 | 3.23 |
| 21 | 2.46 | 0.0080 | 0.0282 | 0.0581 | 0.0000 | 5.64 |
| 22 | 2.50 | 0.0094 | 0.0346 | 0.0720 | 0.0000 | 4.60 |
| 23 | 2.53 | 0.0165 | 0.0588 | 0.1212 | 0.0001 | 2.70 |
| 24 | 2.55 | 0.0147 | 0.0534 | 0.1102 | 0.0004 | 2.96 |
| 25 | 2.58 | 0.0205 | 0.0695 | 0.1422 | 0.0001 | 2.29 |
| 26 | 2.75 | 0.0177 | 0.0632 | 0.1299 | 0.0007 | 2.49 |
| 27 | 2.79 | 0.0129 | 0.0506 | 0.1058 | 0.0008 | 3.10 |
| 28 | 2.88 | 0.0321 | 0.1144 | 0.2344 | 0.0026 | 1.36 |
| 29 | 2.93 | 0.0208 | 0.0765 | 0.1581 | 0.0003 | 2.07 |
| 30 | 2.95 | 0.0236 | 0.0823 | 0.1685 | 0.0011 | 1.91 |
| 31 | 2.98 | 0.0094 | 0.0336 | 0.0693 | 0.0002 | 4.72 |
| 32 | 3.03 | 0.0164 | 0.0610 | 0.1263 | 0.0006 | 2.58 |
| 33 | 3.06 | 0.0235 | 0.0840 | 0.1750 | 0.0008 | 1.88 |
| 34 | 3.19 | 0.0242 | 0.0820 | 0.1681 | 0.0005 | 1.93 |
| 35 | 3.21 | 0.0249 | 0.0900 | 0.1860 | 0.0011 | 1.75 |
| 36 | 3.22 | 0.0191 | 0.0663 | 0.1361 | 0.0007 | 2.38 |
| 37 | 3.31 | 0.0240 | 0.0848 | 0.1756 | 0.0009 | 1.86 |
| 38 | 3.33 | 0.0267 | 0.0992 | 0.2048 | 0.0008 | 1.59 |
| 39 | 3.44 | 0.0266 | 0.0955 | 0.1963 | 0.0014 | 1.64 |
| 40 | 3.44 | 0.0303 | 0.1055 | 0.2161 | 0.0022 | 1.48 |
| 41 | 3.60 | 0.0183 | 0.0663 | 0.1378 | 0.0001 | 2.40 |
| 42 | 3.62 | 0.0315 | 0.1129 | 0.2343 | 0.0001 | 1.41 |
| 43 | 3.74 | 0.0328 | 0.1162 | 0.2387 | 0.0004 | 1.37 |
| 44 | 3.77 | 0.0290 | 0.1029 | 0.2127 | 0.0004 | 1.54 |
| 45 | 3.79 | 0.0330 | 0.1151 | 0.2366 | 0.0003 | 1.38 |
| 46 | 3.82 | 0.0282 | 0.1020 | 0.2111 | 0.0003 | 1.56 |
| 47 | 3.95 | 0.0496 | 0.1743 | 0.3596 | 0.0001 | 0.912 |
| 48 | 4.02 | 0.0356 | 0.1264 | 0.2610 | 0.0001 | 1.26 |
| 49 | 4.13 | 0.0418 | 0.1416 | 0.2900 | 0.0011 | 1.12 |
| 50 | 4.24 | 0.0412 | 0.1486 | 0.3084 | 0.0004 | 1.07 |
| 51 | 4.32 | 0.0351 | 0.1347 | 0.2812 | 0.0006 | 1.18 |
| 52 | 4.37 | 0.0336 | 0.1198 | 0.2469 | 0.0028 | 1.30 |
| 53 | 4.44 | 0.0406 | 0.1473 | 0.3062 | 0.0022 | 1.06 |
| 54 | 4.46 | 0.0453 | 0.1621 | 0.3352 | 0.0002 | 0.981 |
| 55 | 4.62 | 0.0318 | 0.1137 | 0.2360 | 0.0005 | 1.39 |
| 56 | 4.81 | 0.0509 | 0.1690 | 0.3454 | 0.0014 | 0.934 |
| 57 | 4.86 | 0.0374 | 0.1373 | 0.2882 | 0.0004 | 1.16 |
| 58 | 5.00 | 0.0398 | 0.1391 | 0.2877 | 0.0006 | 1.14 |
| 59 | 5.01 | 0.0363 | 0.1281 | 0.2649 | 0.0007 | 1.24 |
| 60 | 5.10 | 0.0325 | 0.1127 | 0.2326 | 0.0008 | 1.40 |
| 61 | 5.11 | 0.0360 | 0.1287 | 0.2690 | 0.0008 | 1.23 |
| 62 | 5.23 | 0.0406 | 0.1410 | 0.2913 | 0.0009 | 1.12 |
| 63 | 5.24 | 0.0370 | 0.1293 | 0.2677 | 0.0007 | 1.23 |
| 64 | 5.28 | 0.0493 | 0.1683 | 0.3475 | 0.0001 | 0.945 |
| 65 | 5.41 | 0.0452 | 0.1530 | 0.3158 | 0.0004 | 1.04 |
| 66 | 5.44 | 0.0465 | 0.1551 | 0.3197 | 0.0007 | 1.02 |
| 67 | 5.59 | 0.0378 | 0.1258 | 0.2588 | 0.0008 | 1.26 |
| 68 | 5.68 | 0.0466 | 0.1550 | 0.3179 | 0.0003 | 1.02 |
| 69 | 5.78 | 0.0638 | 0.2014 | 0.4135 | 0.0009 | 0.786 |
| 70 | 5.85 | 0.0526 | 0.1692 | 0.3452 | 0.0011 | 0.935 |
| 71 | 6.02 | 0.0491 | 0.1621 | 0.3337 | 0.0016 | 0.973 |
| 72 | 6.03 | 0.0553 | 0.1797 | 0.3696 | 0.0016 | 0.878 |
| 73 | 6.08 | 0.0623 | 0.2003 | 0.4119 | 0.0003 | 0.793 |
| 74 | 6.11 | 0.0507 | 0.1706 | 0.3516 | 0.0004 | 0.931 |
| 75 | 6.36 | 0.0523 | 0.1792 | 0.3734 | 0.0003 | 0.887 |
| 76 | 6.38 | 0.0506 | 0.1715 | 0.3552 | 0.0003 | 0.927 |
| 77 | 6.59 | 0.0503 | 0.1797 | 0.3781 | 0.0002 | 0.885 |
| 78 | 6.60 | 0.0555 | 0.1861 | 0.3922 | 0.0003 | 0.854 |
| 79 | 6.73 | 0.0603 | 0.1970 | 0.4076 | 0.0003 | 0.807 |
| 80 | 6.79 | 0.0530 | 0.1744 | 0.3595 | 0.0004 | 0.911 |
| 81 | 6.83 | 0.0526 | 0.1734 | 0.3623 | 0.0004 | 0.916 |
| 82 | 6.91 | 0.0570 | 0.1847 | 0.3861 | 0.0002 | 0.861 |
| 83 | 6.96 | 0.0674 | 0.2049 | 0.4229 | 0.0003 | 0.776 |
| 84 | 7.06 | 0.0580 | 0.1874 | 0.3890 | 0.0003 | 0.848 |
| 85 | 7.16 | 0.0560 | 0.1859 | 0.3904 | 0.0002 | 0.855 |
| 86 | 7.18 | 0.0614 | 0.2005 | 0.4169 | 0.0005 | 0.792 |
| 87 | 7.40 | 0.0595 | 0.1872 | 0.3910 | 0.0006 | 0.848 |
| 88 | 7.41 | 0.0877 | 0.2700 | 0.5584 | 0.0008 | 0.588 |
| 89 | 7.61 | 0.0690 | 0.2119 | 0.4356 | 0.0010 | 0.748 |
| 90 | 7.69 | 0.0512 | 0.1725 | 0.3629 | 0.0005 | 0.920 |
| 91 | 7.78 | 0.0457 | 0.1545 | 0.3281 | 0.0002 | 1.03 |
| 92 | 7.89 | 0.0528 | 0.1806 | 0.3825 | 0.0001 | 0.881 |
| 93 | 8.05 | 0.0874 | 0.2741 | 0.5688 | 0.0007 | 0.579 |
| 94 | 8.08 | 0.0719 | 0.2364 | 0.5014 | 0.0005 | 0.672 |
| 95 | 8.13 | 0.0617 | 0.1936 | 0.4003 | 0.0007 | 0.819 |
| 96 | 8.15 | 0.0616 | 0.1905 | 0.3945 | 0.0006 | 0.833 |
| 97 | 8.30 | 0.0761 | 0.2204 | 0.4467 | 0.0005 | 0.721 |
| 98 | 8.51 | 0.0674 | 0.1967 | 0.4028 | 0.0015 | 0.803 |
| 99 | 8.66 | 0.0822 | 0.2363 | 0.4812 | 0.0005 | 0.672 |
| 100 | 8.70 | 0.0705 | 0.2075 | 0.4230 | 0.0008 | 0.764 |
| 101 | 8.88 | 0.0884 | 0.2459 | 0.4969 | 0.0010 | 0.645 |
| 102 | 9.06 | 0.0795 | 0.2252 | 0.4572 | 0.0011 | 0.703 |
| 103 | 9.11 | 0.0742 | 0.2335 | 0.4834 | 0.0010 | 0.679 |
| 104 | 9.21 | 0.0987 | 0.2773 | 0.5595 | 0.0019 | 0.570 |
| 105 | 9.22 | 0.0724 | 0.2197 | 0.4519 | 0.0008 | 0.722 |
| 106 | 9.50 | 0.0763 | 0.2368 | 0.4906 | 0.0016 | 0.668 |
| 107 | 9.52 | 0.0846 | 0.2584 | 0.5359 | 0.0007 | 0.614 |
| 108 | 9.82 | 0.0855 | 0.2624 | 0.5415 | 0.0013 | 0.604 |
| 109 | 9.84 | 0.0765 | 0.2260 | 0.4643 | 0.0017 | 0.699 |
| 110 | 9.85 | 0.0782 | 0.2281 | 0.4678 | 0.0020 | 0.692 |
| 111 | 10.28 | 0.0772 | 0.2477 | 0.5161 | 0.0006 | 0.641 |
| 112 | 10.48 | 0.0774 | 0.2182 | 0.4450 | 0.0019 | 0.723 |
| 113 | 10.53 | 0.1031 | 0.3089 | 0.6366 | 0.0006 | 0.514 |
| 114 | 10.62 | 0.0642 | 0.1979 | 0.4091 | 0.0015 | 0.798 |
| 115 | 10.70 | 0.0841 | 0.2686 | 0.5598 | 0.0009 | 0.590 |
| 116 | 10.95 | 0.0701 | 0.2005 | 0.4094 | 0.0009 | 0.790 |
| 117 | 11.27 | 0.0876 | 0.2720 | 0.5616 | 0.0012 | 0.583 |
| 118 | 11.27 | 0.1406 | 0.3685 | 0.7363 | 0.0011 | 0.431 |
| 119 | 11.51 | 0.1010 | 0.3176 | 0.6550 | 0.0013 | 0.499 |
| 120 | 11.74 | 0.0781 | 0.2213 | 0.4559 | 0.0024 | 0.711 |
| 121 | 12.05 | 0.0882 | 0.2536 | 0.5208 | 0.0033 | 0.620 |
| 122 | 12.13 | 0.1105 | 0.2889 | 0.5832 | 0.0002 | 0.550 |
| 123 | 12.40 | 0.1563 | 0.4499 | 0.9137 | 0.0036 | 0.351 |
| 124 | 12.73 | 0.0869 | 0.2451 | 0.5105 | 0.0019 | 0.644 |
| 125 | 12.81 | 0.1226 | 0.3830 | 0.7959 | 0.0000 | 0.416 |
| 126 | 13.14 | 0.1420 | 0.4235 | 0.8736 | 0.0084 | 0.369 |
| 127 | 13.20 | 0.1916 | 0.6008 | 1.2422 | 0.0000 | 0.265 |
| 128 | 13.45 | 0.1363 | 0.3999 | 0.8177 | 0.0024 | 0.396 |
| 129 | 13.53 | 0.1477 | 0.4073 | 0.8289 | 0.0051 | 0.386 |
| 130 | 13.80 | 0.0825 | 0.2340 | 0.4806 | 0.0156 | 0.638 |
| 131 | 13.94 | 0.1343 | 0.3754 | 0.7689 | 0.0033 | 0.420 |
| 132 | 13.94 | 0.1654 | 0.4977 | 1.0308 | 0.0051 | 0.316 |
| 133 | 14.14 | 0.1313 | 0.3697 | 0.7590 | 0.0042 | 0.426 |
| 134 | 14.44 | 0.1628 | 0.4476 | 0.9036 | 0.0017 | 0.354 |
| 135 | 14.51 | 0.1332 | 0.3853 | 0.7890 | 0.0003 | 0.413 |
| 136 | 14.60 | 0.1434 | 0.4051 | 0.8347 | 0.0034 | 0.390 |
| 137 | 14.77 | 0.1498 | 0.3920 | 0.7837 | 0.0048 | 0.401 |
| 138 | 14.79 | 0.1237 | 0.3778 | 0.7805 | 0.0064 | 0.414 |
| 139 | 14.95 | 0.2083 | 0.5515 | 1.1035 | 0.0016 | 0.288 |
| 140 | 15.07 | 0.1395 | 0.3606 | 0.7199 | 0.0063 | 0.434 |
| 141 | 15.96 | 0.1484 | 0.3792 | 0.7567 | 0.0137 | 0.405 |
| 142 | 15.98 | 0.1789 | 0.4213 | 0.8313 | 0.0065 | 0.372 |
| 143 | 16.15 | 0.1650 | 0.3733 | 0.7282 | 0.0188 | 0.406 |
| 144 | 16.24 | 0.1868 | 0.4166 | 0.8092 | 0.0223 | 0.363 |
| 145 | 16.62 | 0.1600 | 0.4161 | 0.8331 | 0.0035 | 0.379 |
| 146 | 16.68 | 0.2707 | 0.6213 | 1.2098 | 0.0048 | 0.254 |
| 147 | 17.22 | 0.1651 | 0.3723 | 0.7247 | 0.0096 | 0.417 |
| 148 | 17.54 | 0.2195 | 0.4754 | 0.9246 | 0.0000 | 0.335 |
| 149 | 17.60 | 0.1632 | 0.3673 | 0.7233 | 0.0020 | 0.431 |
| 150 | 17.80 | 0.1810 | 0.3877 | 0.7504 | 0.0284 | 0.383 |
| 151 | 17.91 | 0.1898 | 0.4022 | 0.7765 | 0.0042 | 0.392 |
| 152 | 18.04 | 0.2013 | 0.4248 | 0.8153 | 0.0102 | 0.366 |
| 153 | 18.10 | 0.1462 | 0.3107 | 0.5948 | 0.0173 | 0.485 |
| 154 | 18.22 | 0.1676 | 0.3789 | 0.7460 | 0.0075 | 0.412 |
| 155 | 18.31 | 0.2236 | 0.4989 | 0.9879 | 0.0070 | 0.315 |
| 156 | 18.35 | 0.1824 | 0.4005 | 0.7822 | 0.0073 | 0.390 |
| 157 | 18.81 | 0.2008 | 0.4374 | 0.8545 | 0.0126 | 0.354 |
| 158 | 18.82 | 0.1762 | 0.4963 | 1.0506 | 0.0106 | 0.314 |
| 159 | 18.97 | 0.2258 | 0.5158 | 1.0245 | 0.0007 | 0.308 |
| 160 | 18.99 | 0.2249 | 0.5802 | 1.1932 | 0.0028 | 0.273 |
| 161 | 20.03 | 0.1561 | 0.3101 | 0.5897 | 0.0168 | 0.487 |
| 162 | 20.12 | 0.2057 | 0.3953 | 0.7435 | 0.0003 | 0.402 |
| 163 | 20.56 | 0.2790 | 0.5549 | 1.0538 | 0.0004 | 0.287 |
| 164 | 20.75 | 0.1730 | 0.5114 | 1.1011 | 0.0219 | 0.298 |
| 165 | 21.61 | 0.2975 | 0.5393 | 0.9911 | 0.0042 | 0.293 |
| 166 | 22.85 | 0.2455 | 0.4831 | 0.9105 | 0.0052 | 0.326 |
| 167 | 23.11 | 0.2653 | 0.4965 | 0.9198 | 0.0023 | 0.319 |
| 168 | 24.26 | 0.1428 | 0.2982 | 0.5699 | 0.0000 | 0.534 |
| 169 | 24.60 | 0.2645 | 0.4188 | 0.7377 | 0.0078 | 0.373 |
| 170 | 24.87 | 0.1649 | 0.2836 | 0.5113 | 0.0142 | 0.534 |
| 171 | 25.69 | 0.5495 | 0.8410 | 1.4539 | 0.0104 | 0.187 |
| 172 | 25.87 | 0.1127 | 0.1843 | 0.3249 | 0.0052 | 0.840 |
| 173 | 25.98 | 0.6790 | 1.0258 | 1.7619 | 0.0088 | 0.154 |
| 174 | 26.07 | 0.3814 | 0.6111 | 1.0688 | 0.0067 | 0.258 |
| 175 | 26.45 | 0.3348 | 0.4984 | 0.8516 | 0.0027 | 0.318 |
| 176 | 26.82 | 0.2551 | 0.3890 | 0.6691 | 0.0016 | 0.407 |
| 177 | 27.43 | 0.2510 | 0.3762 | 0.6415 | 0.0063 | 0.416 |
| 178 | 27.96 | 0.3096 | 0.4387 | 0.7326 | 0.0100 | 0.355 |
| 179 | 28.49 | 0.2813 | 0.4179 | 0.7069 | 0.0029 | 0.378 |
| 180 | 28.72 | 0.3081 | 0.4557 | 0.7693 | 0.0149 | 0.338 |

Over the whole mesh at 300 K, with the branches numbered by frequency and the means weighted by heat capacity:

| Branch | Mean THz | Heat capacity (kJ/(m³ K)) | Mean speed (km/s) | Mean width (THz) | Particle conductivity (mW/(m K)) |
| --- | --- | --- | --- | --- | --- |
| 1 | 0.77 | 14.5 | 1.500 | 0.0280 | 172.0 |
| 2 | 0.94 | 14.5 | 1.237 | 0.0250 | 127.8 |
| 3 | 1.10 | 14.5 | 0.969 | 0.0324 | 66.2 |
| 4 | 1.22 | 14.8 | 0.735 | 0.0378 | 16.7 |
| 5 | 1.32 | 14.8 | 0.557 | 0.0437 | 9.4 |
| 6 | 1.41 | 14.7 | 0.583 | 0.0406 | 8.6 |
| 7 | 1.48 | 14.7 | 0.570 | 0.0424 | 8.6 |
| 8 | 1.54 | 14.7 | 0.540 | 0.0434 | 7.5 |
| 9 | 1.61 | 14.7 | 0.543 | 0.0414 | 8.3 |
| 10 | 1.68 | 14.7 | 0.459 | 0.0399 | 6.0 |
| 11 | 1.75 | 14.7 | 0.457 | 0.0432 | 6.6 |
| 12 | 1.82 | 14.7 | 0.393 | 0.0495 | 3.5 |
| 13 | 1.89 | 14.7 | 0.467 | 0.0510 | 4.9 |
| 14 | 1.94 | 14.7 | 0.453 | 0.0537 | 4.0 |
| 15 | 2.01 | 14.7 | 0.441 | 0.0531 | 4.0 |
| 16 | 2.07 | 14.7 | 0.476 | 0.0462 | 5.0 |
| 17 | 2.14 | 14.7 | 0.336 | 0.0338 | 3.1 |
| 18 | 2.19 | 14.7 | 0.301 | 0.0353 | 2.6 |
| 19 | 2.24 | 14.6 | 0.482 | 0.0387 | 5.7 |
| 20 | 2.31 | 14.6 | 0.427 | 0.0472 | 3.7 |
| 21 | 2.40 | 14.6 | 0.430 | 0.0474 | 3.6 |
| 22 | 2.46 | 14.6 | 0.383 | 0.0414 | 3.3 |
| 23 | 2.53 | 14.6 | 0.309 | 0.0426 | 2.2 |
| 24 | 2.59 | 14.6 | 0.388 | 0.0650 | 2.4 |
| 25 | 2.65 | 14.6 | 0.431 | 0.0636 | 3.0 |
| 26 | 2.71 | 14.6 | 0.404 | 0.0661 | 2.4 |
| 27 | 2.77 | 14.6 | 0.372 | 0.0645 | 2.1 |
| 28 | 2.83 | 14.6 | 0.306 | 0.0673 | 1.5 |
| 29 | 2.87 | 14.5 | 0.270 | 0.0764 | 0.9 |
| 30 | 2.93 | 14.5 | 0.353 | 0.0729 | 1.9 |
| 31 | 2.97 | 14.5 | 0.311 | 0.0734 | 1.2 |
| 32 | 3.03 | 14.5 | 0.337 | 0.0797 | 1.3 |
| 33 | 3.08 | 14.5 | 0.347 | 0.0761 | 1.5 |
| 34 | 3.13 | 14.5 | 0.324 | 0.0717 | 1.4 |
| 35 | 3.19 | 14.5 | 0.471 | 0.0792 | 2.7 |
| 36 | 3.24 | 14.5 | 0.326 | 0.0880 | 1.2 |
| 37 | 3.29 | 14.5 | 0.358 | 0.0910 | 1.3 |
| 38 | 3.35 | 14.5 | 0.384 | 0.0992 | 1.5 |
| 39 | 3.42 | 14.4 | 0.423 | 0.0941 | 1.8 |
| 40 | 3.47 | 14.4 | 0.414 | 0.0920 | 1.8 |
| 41 | 3.54 | 14.4 | 0.438 | 0.0938 | 2.0 |
| 42 | 3.61 | 14.4 | 0.440 | 0.0941 | 2.0 |
| 43 | 3.70 | 14.4 | 0.466 | 0.0938 | 2.4 |
| 44 | 3.78 | 14.4 | 0.464 | 0.1132 | 1.9 |
| 45 | 3.84 | 14.4 | 0.478 | 0.1047 | 2.1 |
| 46 | 3.91 | 14.3 | 0.422 | 0.1122 | 1.5 |
| 47 | 3.97 | 14.3 | 0.455 | 0.1177 | 1.7 |
| 48 | 4.06 | 14.3 | 0.417 | 0.1174 | 1.5 |
| 49 | 4.13 | 14.3 | 0.481 | 0.1307 | 1.8 |
| 50 | 4.20 | 14.3 | 0.440 | 0.1259 | 1.6 |
| 51 | 4.29 | 14.2 | 0.479 | 0.1300 | 1.7 |
| 52 | 4.38 | 14.2 | 0.423 | 0.1347 | 1.2 |
| 53 | 4.46 | 14.2 | 0.412 | 0.1378 | 1.2 |
| 54 | 4.55 | 14.2 | 0.509 | 0.1417 | 1.7 |
| 55 | 4.65 | 14.1 | 0.532 | 0.1400 | 2.0 |
| 56 | 4.73 | 14.1 | 0.502 | 0.1445 | 1.7 |
| 57 | 4.81 | 14.1 | 0.560 | 0.1456 | 2.2 |
| 58 | 4.87 | 14.1 | 0.447 | 0.1500 | 1.2 |
| 59 | 4.94 | 14.1 | 0.431 | 0.1434 | 1.3 |
| 60 | 5.01 | 14.0 | 0.442 | 0.1462 | 1.2 |
| 61 | 5.09 | 14.0 | 0.522 | 0.1440 | 1.7 |
| 62 | 5.18 | 14.0 | 0.413 | 0.1474 | 1.1 |
| 63 | 5.25 | 14.0 | 0.408 | 0.1394 | 1.1 |
| 64 | 5.34 | 13.9 | 0.417 | 0.1444 | 1.0 |
| 65 | 5.41 | 13.9 | 0.365 | 0.1474 | 0.9 |
| 66 | 5.51 | 13.9 | 0.388 | 0.1603 | 0.8 |
| 67 | 5.60 | 13.9 | 0.382 | 0.1579 | 0.9 |
| 68 | 5.70 | 13.8 | 0.424 | 0.1664 | 1.0 |
| 69 | 5.79 | 13.8 | 0.359 | 0.1798 | 0.6 |
| 70 | 5.88 | 13.8 | 0.442 | 0.1813 | 1.1 |
| 71 | 5.96 | 13.7 | 0.463 | 0.1727 | 1.2 |
| 72 | 6.04 | 13.7 | 0.326 | 0.1866 | 0.6 |
| 73 | 6.12 | 13.7 | 0.425 | 0.1879 | 1.0 |
| 74 | 6.23 | 13.6 | 0.542 | 0.1812 | 1.4 |
| 75 | 6.34 | 13.6 | 0.476 | 0.1799 | 1.2 |
| 76 | 6.48 | 13.6 | 0.577 | 0.1952 | 1.5 |
| 77 | 6.59 | 13.5 | 0.595 | 0.1882 | 1.9 |
| 78 | 6.69 | 13.5 | 0.467 | 0.1852 | 1.0 |
| 79 | 6.78 | 13.4 | 0.381 | 0.1853 | 0.8 |
| 80 | 6.86 | 13.4 | 0.343 | 0.1856 | 0.6 |
| 81 | 6.91 | 13.4 | 0.311 | 0.1901 | 0.5 |
| 82 | 7.00 | 13.4 | 0.456 | 0.1905 | 1.0 |
| 83 | 7.06 | 13.3 | 0.414 | 0.1896 | 0.8 |
| 84 | 7.13 | 13.3 | 0.435 | 0.1966 | 0.9 |
| 85 | 7.21 | 13.3 | 0.363 | 0.1847 | 0.6 |
| 86 | 7.29 | 13.2 | 0.374 | 0.1870 | 0.8 |
| 87 | 7.41 | 13.2 | 0.444 | 0.2007 | 0.8 |
| 88 | 7.50 | 13.2 | 0.405 | 0.1999 | 0.9 |
| 89 | 7.61 | 13.1 | 0.436 | 0.2025 | 0.9 |
| 90 | 7.72 | 13.1 | 0.575 | 0.2060 | 1.6 |
| 91 | 7.84 | 13.0 | 0.477 | 0.2103 | 1.0 |
| 92 | 7.94 | 13.0 | 0.326 | 0.2129 | 0.5 |
| 93 | 8.03 | 12.9 | 0.367 | 0.2119 | 0.6 |
| 94 | 8.10 | 12.9 | 0.401 | 0.2094 | 0.7 |
| 95 | 8.20 | 12.9 | 0.348 | 0.2093 | 0.5 |
| 96 | 8.32 | 12.8 | 0.462 | 0.2140 | 0.9 |
| 97 | 8.39 | 12.8 | 0.399 | 0.2273 | 0.6 |
| 98 | 8.53 | 12.7 | 0.429 | 0.2242 | 0.6 |
| 99 | 8.61 | 12.7 | 0.408 | 0.2123 | 0.7 |
| 100 | 8.71 | 12.6 | 0.447 | 0.2149 | 0.8 |
| 101 | 8.88 | 12.5 | 0.461 | 0.2250 | 0.9 |
| 102 | 9.00 | 12.5 | 0.576 | 0.2298 | 1.3 |
| 103 | 9.11 | 12.4 | 0.525 | 0.2419 | 0.9 |
| 104 | 9.21 | 12.4 | 0.380 | 0.2502 | 0.6 |
| 105 | 9.33 | 12.3 | 0.410 | 0.2403 | 0.7 |
| 106 | 9.51 | 12.3 | 0.447 | 0.2363 | 0.6 |
| 107 | 9.62 | 12.2 | 0.414 | 0.2307 | 0.6 |
| 108 | 9.74 | 12.1 | 0.340 | 0.2507 | 0.4 |
| 109 | 9.85 | 12.1 | 0.505 | 0.2508 | 0.8 |
| 110 | 9.98 | 12.0 | 0.447 | 0.2364 | 0.7 |
| 111 | 10.26 | 11.9 | 0.758 | 0.2404 | 1.8 |
| 112 | 10.45 | 11.8 | 0.541 | 0.2498 | 1.0 |
| 113 | 10.58 | 11.7 | 0.552 | 0.2393 | 1.0 |
| 114 | 10.68 | 11.7 | 0.507 | 0.2389 | 1.0 |
| 115 | 10.79 | 11.6 | 0.561 | 0.2455 | 1.0 |
| 116 | 10.99 | 11.5 | 0.668 | 0.2488 | 1.4 |
| 117 | 11.23 | 11.4 | 0.649 | 0.2764 | 1.2 |
| 118 | 11.36 | 11.3 | 0.415 | 0.3214 | 0.5 |
| 119 | 11.57 | 11.2 | 0.548 | 0.2669 | 0.8 |
| 120 | 11.86 | 11.1 | 0.710 | 0.2953 | 1.2 |
| 121 | 12.04 | 11.0 | 0.375 | 0.2870 | 0.4 |
| 122 | 12.20 | 10.9 | 0.416 | 0.2586 | 0.7 |
| 123 | 12.45 | 10.7 | 0.426 | 0.3314 | 0.4 |
| 124 | 12.64 | 10.6 | 0.572 | 0.3329 | 0.7 |
| 125 | 12.91 | 10.5 | 0.331 | 0.3921 | 0.2 |
| 126 | 13.09 | 10.4 | 0.289 | 0.4011 | 0.1 |
| 127 | 13.35 | 10.3 | 0.433 | 0.4930 | 0.3 |
| 128 | 13.51 | 10.2 | 0.437 | 0.4448 | 0.3 |
| 129 | 13.63 | 10.1 | 0.457 | 0.4084 | 0.4 |
| 130 | 13.79 | 10.0 | 0.288 | 0.3140 | 0.2 |
| 131 | 13.86 | 10.0 | 0.312 | 0.3503 | 0.2 |
| 132 | 13.97 | 9.9 | 0.272 | 0.4706 | 0.1 |
| 133 | 14.18 | 9.8 | 0.539 | 0.3695 | 0.5 |
| 134 | 14.43 | 9.7 | 0.348 | 0.3675 | 0.2 |
| 135 | 14.62 | 9.6 | 0.413 | 0.4467 | 0.2 |
| 136 | 14.69 | 9.5 | 0.471 | 0.4703 | 0.3 |
| 137 | 14.83 | 9.5 | 0.429 | 0.4496 | 0.3 |
| 138 | 14.92 | 9.4 | 0.519 | 0.4352 | 0.5 |
| 139 | 15.09 | 9.3 | 0.435 | 0.4295 | 0.3 |
| 140 | 15.42 | 9.1 | 1.276 | 0.5251 | 2.1 |
| 141 | 15.97 | 8.8 | 0.385 | 0.3882 | 0.2 |
| 142 | 16.13 | 8.7 | 0.345 | 0.4040 | 0.2 |
| 143 | 16.22 | 8.7 | 0.194 | 0.4321 | 0.1 |
| 144 | 16.31 | 8.6 | 0.607 | 0.4625 | 0.5 |
| 145 | 16.66 | 8.5 | 0.938 | 0.5434 | 0.9 |
| 146 | 16.92 | 8.3 | 0.988 | 0.4642 | 1.5 |
| 147 | 17.28 | 8.1 | 0.314 | 0.4338 | 0.1 |
| 148 | 17.65 | 7.9 | 0.264 | 0.4224 | 0.1 |
| 149 | 17.71 | 7.9 | 0.384 | 0.4168 | 0.2 |
| 150 | 17.79 | 7.9 | 0.238 | 0.4199 | 0.1 |
| 151 | 17.89 | 7.8 | 0.374 | 0.4194 | 0.2 |
| 152 | 18.04 | 7.7 | 0.374 | 0.4133 | 0.2 |
| 153 | 18.12 | 7.7 | 0.368 | 0.3895 | 0.2 |
| 154 | 18.24 | 7.6 | 0.381 | 0.4133 | 0.2 |
| 155 | 18.33 | 7.6 | 0.374 | 0.4396 | 0.2 |
| 156 | 18.62 | 7.4 | 0.559 | 0.4660 | 0.5 |
| 157 | 18.76 | 7.3 | 0.425 | 0.5147 | 0.2 |
| 158 | 18.83 | 7.3 | 0.524 | 0.5048 | 0.3 |
| 159 | 19.06 | 7.2 | 0.358 | 0.5479 | 0.1 |
| 160 | 19.58 | 6.9 | 2.009 | 0.5008 | 4.1 |
| 161 | 19.98 | 6.7 | 0.483 | 0.4215 | 0.2 |
| 162 | 20.35 | 6.5 | 0.882 | 0.4221 | 0.9 |
| 163 | 20.70 | 6.4 | 0.646 | 0.5050 | 0.8 |
| 164 | 20.99 | 6.2 | 1.535 | 0.5206 | 2.2 |
| 165 | 21.54 | 6.0 | 1.295 | 0.5597 | 1.3 |
| 166 | 22.93 | 5.4 | 1.256 | 0.5213 | 1.2 |
| 167 | 23.58 | 5.1 | 1.530 | 0.5485 | 1.7 |
| 168 | 24.59 | 4.7 | 0.910 | 0.3251 | 1.0 |
| 169 | 24.85 | 4.6 | 1.024 | 0.3398 | 1.5 |
| 170 | 25.12 | 4.5 | 1.217 | 0.3388 | 1.6 |
| 171 | 25.62 | 4.3 | 0.726 | 0.6578 | 0.4 |
| 172 | 25.75 | 4.2 | 0.682 | 0.5668 | 0.3 |
| 173 | 26.00 | 4.1 | 0.602 | 0.7876 | 0.1 |
| 174 | 26.20 | 4.1 | 0.618 | 0.6124 | 0.2 |
| 175 | 26.64 | 3.9 | 1.447 | 0.6299 | 1.0 |
| 176 | 27.17 | 3.7 | 1.297 | 0.4591 | 0.9 |
| 177 | 27.63 | 3.6 | 1.012 | 0.4339 | 0.6 |
| 178 | 28.03 | 3.4 | 0.570 | 0.4228 | 0.2 |
| 179 | 28.36 | 3.3 | 1.207 | 0.4291 | 0.7 |
| 180 | 28.78 | 3.2 | 0.835 | 0.4483 | 0.3 |

The heat capacity comes to 2.09 MJ/(m³ K), and the last column to 0.637 W/(m K). The mean mode moves at 0.49 km/s and has a width of 0.20 THz, against a mean spacing between branches of 29.00/180 = 0.16 THz. Weighted by the particle conductivity, the median speed is 1.59 km/s, the median lifetime 7.5 ps and the median mean free path 12 nm.

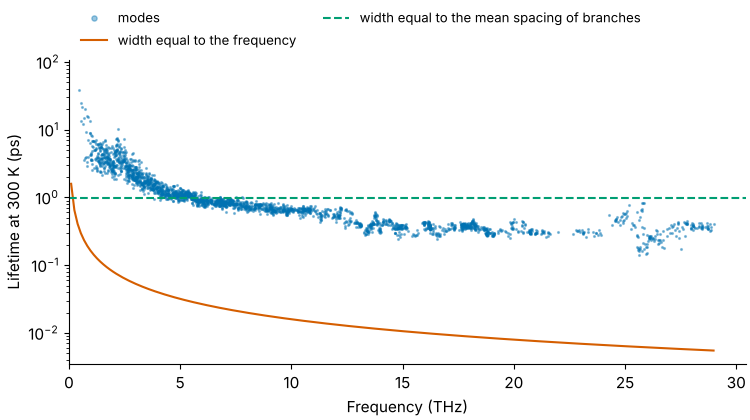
The lifetimes at 300 K of 2,500 modes of ordering F1-1, picked at random from the mesh's distinct wave vectors. Modes below the dashed line overlap their neighbours, as do some above it where branches crowd. Below the solid line a mode would hardly oscillate, and none of those drawn lies there.

#### The conductivity

Conductivities are in W/(m K). x, y and z are the Cartesian axes in which the conventional cell's unit vectors are a = (1.000, 0.000, 0.000), b = (−0.480, −0.877, 0.000), c = (0.000, 0.235, −0.972).

| T (K) | xx | yy | zz | yz | xz | xy | Mean as particles | Mean between branches | Mean in total | Width ÷ frequency, capped at 100%, mean by heat capacity |
| --- | --- | --- | --- | --- | --- | --- | --- | --- | --- | --- |
| 50 | 5.349 | 3.818 | 4.363 | 0.649 | −0.418 | −0.412 | 4.461 | 0.049 | 4.510 | 0.3% |
| 100 | 2.466 | 1.778 | 2.027 | 0.304 | −0.158 | −0.202 | 1.932 | 0.158 | 2.090 | 0.8% |
| 150 | 1.771 | 1.272 | 1.471 | 0.231 | −0.091 | −0.147 | 1.253 | 0.252 | 1.505 | 1.2% |
| 200 | 1.484 | 1.067 | 1.244 | 0.198 | −0.059 | −0.126 | 0.939 | 0.326 | 1.265 | 1.7% |
| 300 | 1.244 | 0.908 | 1.065 | 0.166 | −0.025 | −0.112 | 0.637 | 0.435 | 1.073 | 2.6% |
| 400 | 1.141 | 0.848 | 0.994 | 0.149 | −0.008 | −0.109 | 0.487 | 0.507 | 0.995 | 3.5% |
| 500 | 1.083 | 0.819 | 0.956 | 0.137 | 0.003 | −0.107 | 0.395 | 0.557 | 0.953 | 4.4% |
| 600 | 1.045 | 0.802 | 0.932 | 0.127 | 0.010 | −0.106 | 0.333 | 0.594 | 0.926 | 5.3% |
| 750 | 1.008 | 0.788 | 0.908 | 0.116 | 0.017 | −0.105 | 0.269 | 0.633 | 0.901 | 6.6% |
| 900 | 0.984 | 0.781 | 0.894 | 0.107 | 0.021 | −0.104 | 0.225 | 0.661 | 0.886 | 7.9% |

At 300 K the principal values are 0.788, 1.12 and 1.31, and the terms between branches give 41% of the mean. From 300 to 600 K the mean goes as T to the power −0.21, where particles with a classical heat capacity would give −1. The value at 50 K hangs on few modes, and is the least sure.

With the heat capacity C, the mean conductivity gives the diffusivity κ/C, which sets how fast a change of temperature spreads, and the effusivity √(κC), which sets how much heat a surface takes up.

| T (K) | κ (W/(m K)) | C (MJ/(m³ K)) | Diffusivity (mm²/s) | Effusivity (W √s/(m² K)) |
| --- | --- | --- | --- | --- |
| 100 | 2.09 | 1.08 | 1.93 | 1500 |
| 300 | 1.07 | 2.09 | 0.512 | 1500 |
| 600 | 0.926 | 2.47 | 0.374 | 1510 |

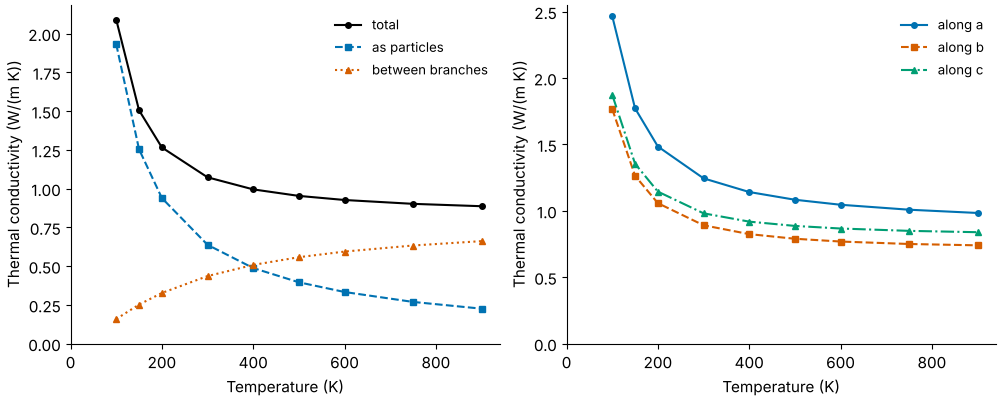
The lattice's thermal conductivity of ordering F1-1, from the first run (on a mesh, with Lorentzian lines), as the mean over directions with its two parts (left), and in total along the conventional cell's axes (right).

#### Which phonons carry it

| Frequency (THz) | Particle conductivity at 300 K (mW/(m K)) |
| --- | --- |
| 0.00 to 1.45 | 402.1 |
| 1.45 to 2.90 | 93.4 |
| 2.90 to 4.35 | 37.8 |
| 4.35 to 5.80 | 22.4 |
| 5.80 to 7.25 | 16.0 |
| 7.25 to 8.69 | 11.2 |
| 8.69 to 10.14 | 8.2 |
| 10.14 to 11.59 | 8.9 |
| 11.59 to 13.04 | 4.0 |
| 13.04 to 14.49 | 2.3 |
| 14.49 to 15.94 | 3.7 |
| 15.94 to 17.39 | 3.5 |
| 17.39 to 18.84 | 2.0 |
| 18.84 to 20.29 | 4.9 |
| 20.29 to 21.74 | 4.7 |
| 21.74 to 23.19 | 1.2 |
| 23.19 to 24.64 | 2.1 |
| 24.64 to 26.08 | 4.5 |
| 26.08 to 27.53 | 2.2 |
| 27.53 to 28.98 | 1.8 |

| Mean free path up to (nm) | Share of the particle conductivity |
| --- | --- |
| 0.24 | 1.4% |
| 0.48 | 6.5% |
| 0.96 | 17.7% |
| 1.9 | 27.7% |
| 3.9 | 37.1% |
| 7.7 | 45.2% |
| 15 | 55.0% |
| 31 | 68.4% |
| 62 | 85.1% |

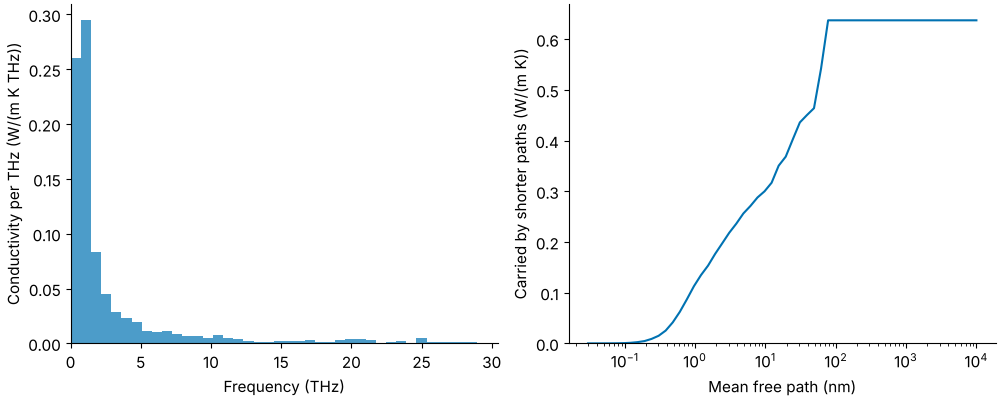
Which phonons of ordering F1-1 carry the particle part of the conductivity at 300 K, by frequency (left) and accumulated over mean free path (right). Half of it comes from under 1.0 THz, and half from paths shorter than 12 nm.

Walls a distance L apart add a rate of about v/L to each mode. This is the mean conductivity with them, taking the terms between branches as unchanged, beside that of an isotopically pure crystal.

| T (K) | Large crystal | L = 10 nm | L = 30 nm | L = 100 nm | L = 1,000 nm | No isotopes |
| --- | --- | --- | --- | --- | --- | --- |
| 100 | 2.09 | 0.678 | 0.978 | 1.36 | 1.93 | 2.10 |
| 300 | 1.07 | 0.763 | 0.867 | 0.970 | 1.06 | 1.07 |
| 600 | 0.926 | 0.807 | 0.857 | 0.897 | 0.923 | 0.927 |

#### Convergence

At 300 K, as means over directions in W/(m K):

| Run | Wave vectors | Range of the constants (Å) | As particles | Between branches | Total |
| --- | --- | --- | --- | --- | --- |
| Main | 60 | 5.56 | 0.637 | 0.435 | 1.073 |
| Coarser mesh | 27 | 5.56 | 0.483 | 0.440 | 0.923 |
| Coarser mesh and shorter range | 27 | 4.56 | 0.457 | 0.445 | 0.902 |

The bar below also uses the test against r²SCAN+rVV10 that was made for the thermal expansion, in which the potential's harmonic forces were 0.99 times DFT's, and its anharmonic ones 0.97 times.

The runs' differences give an error bar on the mean at 300 K. Where the finer mesh gives more, what a mesh misses is taken to go as its spacing. The particle part goes as the harmonic constants to the power 3.5, over the square of the cubic ones, and the coherence roughly as the root of the harmonic ones. Scaling each set to match DFT's forces gives the last two rows.

| Source | Arithmetic | Change (W/(m K)) |
| --- | --- | --- |
| Mesh, carried on to an endless one | (1.073 − 0.923)/(∛(60/27) − 1) | 0.492 |
| Range of the constants | 0.902 − 0.923 | −0.021 |
| The potential against DFT, in the particle part | 0.637 × (0.97²/0.99^3.5 − 1) | −0.016 |
| The potential against DFT, in the coherence | 0.435 × (1/√0.99 − 1) | 0.002 |

The root of the sum of their squares is 0.493 W/(m K).

A finite mesh misses the longest sound waves, and relaxation times treat collisions that keep the crystal momentum as if they resisted the flow. Both tend to make the value too low, and leaving out four-phonon scattering and defects makes it too high.

### Ordering F1-8

The structure (60 atoms in the primitive cell) is at rest in the potential, and its harmonic constants come from a supercell of 2400 atoms.

#### How anharmonic it is

Six supercells were drawn at each temperature from the harmonic phonons' own distribution of displacements, with zero-point motion and without modes under 0.3 THz. The measure is the rms of the force that the harmonic constants miss, over the rms of the whole force. The test's supercell is smaller than the phonons', and has harmonic constants of its own. Perturbation theory is taken here to be rough where that passes 0.4.

| T (K) | All atoms | O | K | Rb | Ta | Au |
| --- | --- | --- | --- | --- | --- | --- |
| 100 | 0.169 | 0.147 | 0.227 | 0.197 | 0.202 | 0.171 |
| 300 | 0.235 | 0.222 | 0.332 | 0.343 | 0.249 | 0.221 |
| 600 | 0.320 | 0.303 | 0.481 | 0.457 | 0.335 | 0.246 |

#### Third-order force constants

Each atom of the primitive cell was moved by ±0.03 Å along each axis, together with each atom within 5.42 Å of it, in a supercell of 180 atoms. That took 93,384 supercells. From the force F on a third atom, Φ = −[F(+,+) − F(+,−) − F(−,+) + F(−,−)]/(4h²), where h is the step. The constants were kept for the 54,960 ordered sets of three atoms, the first in the primitive cell, that all lie within that range of one another. They should not depend on the order of the three, and averaging over the orders changed them by 0.33%. They should also sum to zero over any one atom, since moving the whole crystal costs nothing. The cut-off breaks that rule slightly, and restoring it changed them by 1.63%.

#### Widths

A mode decays into two others, or merges with one, at a rate given by the golden rule, and its width is that rate over 2π. The sum runs over a mesh of 60 wave vectors, of which 31 are distinct, with tetrahedra for the conservation of energy. Natural isotopes add a width that doesn't depend on temperature. Widths here are full widths in THz, and a lifetime is τ = 1/(2π × width). These are the optical modes at Γ. The rule fails for a mode that is wider than its frequency, and overstates the isotopes' width in a flat branch. No separate long-range electric term is added to the phonons, so the splitting of longitudinal from transverse optical modes is missing at Γ and rough near it.

| Mode | THz | Width at 100 K | 300 K | 600 K | From isotopes | Lifetime at 300 K (ps) |
| --- | --- | --- | --- | --- | --- | --- |
| 4 | 1.02 | 0.0269 | 0.0909 | 0.1845 | 0.0002 | 1.75 |
| 5 | 1.16 | 0.0219 | 0.0753 | 0.1531 | 0.0002 | 2.11 |
| 6 | 1.27 | 0.0137 | 0.0471 | 0.0960 | 0.0001 | 3.37 |
| 7 | 1.34 | 0.0080 | 0.0314 | 0.0661 | 0.0000 | 5.06 |
| 8 | 1.43 | 0.0158 | 0.0555 | 0.1135 | 0.0001 | 2.86 |
| 9 | 1.54 | 0.0149 | 0.0519 | 0.1071 | 0.0001 | 3.06 |
| 10 | 1.59 | 0.0107 | 0.0404 | 0.0844 | 0.0000 | 3.94 |
| 11 | 1.79 | 0.0248 | 0.0853 | 0.1744 | 0.0003 | 1.86 |
| 12 | 1.88 | 0.0190 | 0.0662 | 0.1357 | 0.0002 | 2.40 |
| 13 | 1.91 | 0.0264 | 0.0888 | 0.1805 | 0.0003 | 1.79 |
| 14 | 2.04 | 0.0281 | 0.0915 | 0.1857 | 0.0002 | 1.74 |
| 15 | 2.06 | 0.0190 | 0.0656 | 0.1346 | 0.0000 | 2.42 |
| 16 | 2.14 | 0.0088 | 0.0339 | 0.0708 | 0.0001 | 4.68 |
| 17 | 2.18 | 0.0058 | 0.0217 | 0.0451 | 0.0000 | 7.33 |
| 18 | 2.25 | 0.0106 | 0.0406 | 0.0856 | 0.0001 | 3.91 |
| 19 | 2.25 | 0.0107 | 0.0397 | 0.0830 | 0.0001 | 4.00 |
| 20 | 2.36 | 0.0154 | 0.0551 | 0.1134 | 0.0002 | 2.88 |
| 21 | 2.43 | 0.0187 | 0.0632 | 0.1289 | 0.0000 | 2.52 |
| 22 | 2.46 | 0.0075 | 0.0264 | 0.0543 | 0.0002 | 5.98 |
| 23 | 2.53 | 0.0217 | 0.0750 | 0.1536 | 0.0004 | 2.11 |
| 24 | 2.54 | 0.0123 | 0.0444 | 0.0918 | 0.0002 | 3.56 |
| 25 | 2.57 | 0.0202 | 0.0695 | 0.1417 | 0.0008 | 2.26 |
| 26 | 2.66 | 0.0273 | 0.0931 | 0.1898 | 0.0005 | 1.70 |
| 27 | 2.74 | 0.0170 | 0.0617 | 0.1277 | 0.0003 | 2.57 |
| 28 | 2.84 | 0.0199 | 0.0720 | 0.1480 | 0.0016 | 2.16 |
| 29 | 2.91 | 0.0196 | 0.0684 | 0.1407 | 0.0005 | 2.31 |
| 30 | 2.98 | 0.0170 | 0.0595 | 0.1223 | 0.0003 | 2.66 |
| 31 | 2.99 | 0.0156 | 0.0560 | 0.1157 | 0.0003 | 2.83 |
| 32 | 3.03 | 0.0205 | 0.0745 | 0.1541 | 0.0007 | 2.12 |
| 33 | 3.10 | 0.0182 | 0.0694 | 0.1459 | 0.0003 | 2.28 |
| 34 | 3.15 | 0.0235 | 0.0844 | 0.1741 | 0.0003 | 1.88 |
| 35 | 3.19 | 0.0229 | 0.0801 | 0.1654 | 0.0005 | 1.97 |
| 36 | 3.22 | 0.0197 | 0.0732 | 0.1523 | 0.0004 | 2.16 |
| 37 | 3.31 | 0.0294 | 0.1048 | 0.2153 | 0.0013 | 1.50 |
| 38 | 3.41 | 0.0293 | 0.1058 | 0.2184 | 0.0018 | 1.48 |
| 39 | 3.46 | 0.0259 | 0.0910 | 0.1866 | 0.0018 | 1.72 |
| 40 | 3.52 | 0.0364 | 0.1236 | 0.2531 | 0.0004 | 1.28 |
| 41 | 3.64 | 0.0283 | 0.0986 | 0.2033 | 0.0004 | 1.61 |
| 42 | 3.66 | 0.0482 | 0.1631 | 0.3353 | 0.0002 | 0.975 |
| 43 | 3.69 | 0.0254 | 0.0923 | 0.1907 | 0.0004 | 1.72 |
| 44 | 3.80 | 0.0365 | 0.1256 | 0.2576 | 0.0005 | 1.26 |
| 45 | 3.86 | 0.0369 | 0.1258 | 0.2583 | 0.0004 | 1.26 |
| 46 | 3.87 | 0.0368 | 0.1326 | 0.2740 | 0.0012 | 1.19 |
| 47 | 3.94 | 0.0539 | 0.1870 | 0.3839 | 0.0006 | 0.848 |
| 48 | 4.07 | 0.0404 | 0.1413 | 0.2904 | 0.0007 | 1.12 |
| 49 | 4.17 | 0.0355 | 0.1238 | 0.2539 | 0.0014 | 1.27 |
| 50 | 4.27 | 0.0427 | 0.1500 | 0.3093 | 0.0007 | 1.06 |
| 51 | 4.31 | 0.0412 | 0.1485 | 0.3065 | 0.0008 | 1.07 |
| 52 | 4.40 | 0.0410 | 0.1423 | 0.2928 | 0.0000 | 1.12 |
| 53 | 4.44 | 0.0450 | 0.1593 | 0.3292 | 0.0011 | 0.992 |
| 54 | 4.50 | 0.0404 | 0.1412 | 0.2919 | 0.0011 | 1.12 |
| 55 | 4.60 | 0.0420 | 0.1415 | 0.2904 | 0.0014 | 1.11 |
| 56 | 4.71 | 0.0472 | 0.1619 | 0.3332 | 0.0012 | 0.976 |
| 57 | 4.81 | 0.0529 | 0.1688 | 0.3428 | 0.0013 | 0.936 |
| 58 | 4.89 | 0.0492 | 0.1702 | 0.3520 | 0.0008 | 0.931 |
| 59 | 5.01 | 0.0414 | 0.1435 | 0.2962 | 0.0014 | 1.10 |
| 60 | 5.05 | 0.0375 | 0.1295 | 0.2685 | 0.0002 | 1.23 |
| 61 | 5.09 | 0.0355 | 0.1253 | 0.2614 | 0.0004 | 1.27 |
| 62 | 5.15 | 0.0519 | 0.1743 | 0.3581 | 0.0005 | 0.910 |
| 63 | 5.21 | 0.0468 | 0.1568 | 0.3221 | 0.0007 | 1.01 |
| 64 | 5.26 | 0.0468 | 0.1585 | 0.3270 | 0.0004 | 1.00 |
| 65 | 5.30 | 0.0375 | 0.1298 | 0.2694 | 0.0005 | 1.22 |
| 66 | 5.42 | 0.0518 | 0.1707 | 0.3505 | 0.0002 | 0.932 |
| 67 | 5.53 | 0.0564 | 0.1838 | 0.3759 | 0.0007 | 0.863 |
| 68 | 5.59 | 0.0479 | 0.1567 | 0.3205 | 0.0012 | 1.01 |
| 69 | 5.65 | 0.0511 | 0.1681 | 0.3457 | 0.0005 | 0.944 |
| 70 | 5.74 | 0.0614 | 0.1965 | 0.4024 | 0.0002 | 0.809 |
| 71 | 5.95 | 0.0514 | 0.1701 | 0.3507 | 0.0002 | 0.935 |
| 72 | 6.01 | 0.0510 | 0.1707 | 0.3533 | 0.0001 | 0.932 |
| 73 | 6.06 | 0.0499 | 0.1707 | 0.3534 | 0.0002 | 0.931 |
| 74 | 6.07 | 0.0537 | 0.1809 | 0.3748 | 0.0003 | 0.878 |
| 75 | 6.32 | 0.0552 | 0.1839 | 0.3795 | 0.0003 | 0.864 |
| 76 | 6.39 | 0.0534 | 0.1831 | 0.3812 | 0.0001 | 0.869 |
| 77 | 6.55 | 0.0569 | 0.1900 | 0.4001 | 0.0004 | 0.836 |
| 78 | 6.61 | 0.0626 | 0.2075 | 0.4309 | 0.0003 | 0.766 |
| 79 | 6.71 | 0.0613 | 0.2010 | 0.4159 | 0.0004 | 0.790 |
| 80 | 6.76 | 0.0514 | 0.1687 | 0.3480 | 0.0002 | 0.943 |
| 81 | 6.82 | 0.0608 | 0.1939 | 0.4000 | 0.0004 | 0.819 |
| 82 | 6.90 | 0.0516 | 0.1711 | 0.3600 | 0.0002 | 0.929 |
| 83 | 6.94 | 0.0607 | 0.1900 | 0.3940 | 0.0005 | 0.835 |
| 84 | 7.03 | 0.0562 | 0.1821 | 0.3784 | 0.0003 | 0.873 |
| 85 | 7.11 | 0.0601 | 0.1976 | 0.4148 | 0.0003 | 0.804 |
| 86 | 7.14 | 0.0618 | 0.2017 | 0.4191 | 0.0004 | 0.787 |
| 87 | 7.38 | 0.0775 | 0.2425 | 0.5017 | 0.0007 | 0.654 |
| 88 | 7.40 | 0.0720 | 0.2204 | 0.4561 | 0.0005 | 0.720 |
| 89 | 7.56 | 0.0676 | 0.2096 | 0.4309 | 0.0009 | 0.756 |
| 90 | 7.64 | 0.0529 | 0.1751 | 0.3655 | 0.0004 | 0.907 |
| 91 | 7.72 | 0.0468 | 0.1560 | 0.3283 | 0.0002 | 1.02 |
| 92 | 7.88 | 0.0608 | 0.1992 | 0.4187 | 0.0002 | 0.798 |
| 93 | 8.02 | 0.0776 | 0.2356 | 0.4858 | 0.0010 | 0.673 |
| 94 | 8.05 | 0.0624 | 0.1956 | 0.4053 | 0.0006 | 0.811 |
| 95 | 8.09 | 0.0647 | 0.2068 | 0.4291 | 0.0011 | 0.766 |
| 96 | 8.11 | 0.0771 | 0.2496 | 0.5229 | 0.0005 | 0.636 |
| 97 | 8.27 | 0.0672 | 0.1978 | 0.4028 | 0.0012 | 0.800 |
| 98 | 8.53 | 0.0693 | 0.2055 | 0.4229 | 0.0015 | 0.769 |
| 99 | 8.66 | 0.0823 | 0.2412 | 0.4917 | 0.0004 | 0.659 |
| 100 | 8.67 | 0.0785 | 0.2261 | 0.4591 | 0.0011 | 0.700 |
| 101 | 8.87 | 0.0870 | 0.2472 | 0.5057 | 0.0008 | 0.642 |
| 102 | 9.01 | 0.0838 | 0.2373 | 0.4810 | 0.0020 | 0.665 |
| 103 | 9.07 | 0.0864 | 0.2556 | 0.5213 | 0.0015 | 0.619 |
| 104 | 9.12 | 0.0802 | 0.2440 | 0.5024 | 0.0015 | 0.649 |
| 105 | 9.25 | 0.0798 | 0.2316 | 0.4728 | 0.0008 | 0.685 |
| 106 | 9.46 | 0.0797 | 0.2418 | 0.5005 | 0.0018 | 0.653 |
| 107 | 9.55 | 0.0833 | 0.2601 | 0.5414 | 0.0000 | 0.612 |
| 108 | 9.74 | 0.0756 | 0.2255 | 0.4648 | 0.0016 | 0.701 |
| 109 | 9.80 | 0.0714 | 0.2191 | 0.4520 | 0.0015 | 0.721 |
| 110 | 9.84 | 0.0808 | 0.2368 | 0.4863 | 0.0018 | 0.667 |
| 111 | 10.29 | 0.0811 | 0.2564 | 0.5325 | 0.0007 | 0.619 |
| 112 | 10.44 | 0.0784 | 0.2307 | 0.4740 | 0.0020 | 0.684 |
| 113 | 10.54 | 0.0986 | 0.2882 | 0.5917 | 0.0025 | 0.547 |
| 114 | 10.59 | 0.0748 | 0.2307 | 0.4767 | 0.0009 | 0.687 |
| 115 | 10.69 | 0.0843 | 0.2597 | 0.5359 | 0.0010 | 0.611 |
| 116 | 10.95 | 0.0784 | 0.2272 | 0.4657 | 0.0012 | 0.697 |
| 117 | 11.16 | 0.1147 | 0.3159 | 0.6372 | 0.0030 | 0.499 |
| 118 | 11.25 | 0.0955 | 0.2944 | 0.6080 | 0.0017 | 0.538 |
| 119 | 11.49 | 0.0965 | 0.3023 | 0.6250 | 0.0008 | 0.525 |
| 120 | 11.72 | 0.0844 | 0.2453 | 0.5085 | 0.0026 | 0.642 |
| 121 | 12.06 | 0.0878 | 0.2578 | 0.5320 | 0.0022 | 0.612 |
| 122 | 12.09 | 0.0960 | 0.2586 | 0.5263 | 0.0006 | 0.614 |
| 123 | 12.36 | 0.1388 | 0.4014 | 0.8190 | 0.0021 | 0.394 |
| 124 | 12.73 | 0.0847 | 0.2488 | 0.5225 | 0.0022 | 0.634 |
| 125 | 12.82 | 0.1115 | 0.3450 | 0.7167 | 0.0000 | 0.461 |
| 126 | 13.14 | 0.1364 | 0.4011 | 0.8259 | 0.0116 | 0.386 |
| 127 | 13.23 | 0.2087 | 0.6665 | 1.3801 | 0.0000 | 0.239 |
| 128 | 13.40 | 0.1424 | 0.4322 | 0.8917 | 0.0000 | 0.368 |
| 129 | 13.52 | 0.1395 | 0.4030 | 0.8233 | 0.0049 | 0.390 |
| 130 | 13.78 | 0.0927 | 0.2660 | 0.5465 | 0.0091 | 0.579 |
| 131 | 13.93 | 0.1423 | 0.4108 | 0.8451 | 0.0020 | 0.386 |
| 132 | 13.98 | 0.1355 | 0.3860 | 0.7975 | 0.0165 | 0.395 |
| 133 | 14.16 | 0.1438 | 0.3990 | 0.8154 | 0.0021 | 0.397 |
| 134 | 14.46 | 0.1501 | 0.4042 | 0.8156 | 0.0067 | 0.387 |
| 135 | 14.49 | 0.1773 | 0.4762 | 0.9544 | 0.0009 | 0.334 |
| 136 | 14.63 | 0.1479 | 0.4141 | 0.8467 | 0.0039 | 0.381 |
| 137 | 14.73 | 0.1433 | 0.3868 | 0.7791 | 0.0059 | 0.405 |
| 138 | 14.81 | 0.1316 | 0.3851 | 0.7888 | 0.0034 | 0.410 |
| 139 | 14.94 | 0.2071 | 0.5488 | 1.0975 | 0.0038 | 0.288 |
| 140 | 15.04 | 0.1611 | 0.4209 | 0.8423 | 0.0041 | 0.375 |
| 141 | 15.95 | 0.1503 | 0.3678 | 0.7286 | 0.0154 | 0.415 |
| 142 | 16.01 | 0.1728 | 0.4221 | 0.8390 | 0.0041 | 0.373 |
| 143 | 16.20 | 0.1636 | 0.3721 | 0.7272 | 0.0282 | 0.398 |
| 144 | 16.31 | 0.1878 | 0.4158 | 0.8080 | 0.0107 | 0.373 |
| 145 | 16.67 | 0.1484 | 0.3799 | 0.7596 | 0.0026 | 0.416 |
| 146 | 16.81 | 0.2825 | 0.6477 | 1.2559 | 0.0023 | 0.245 |
| 147 | 17.19 | 0.1896 | 0.4209 | 0.8169 | 0.0010 | 0.377 |
| 148 | 17.53 | 0.1813 | 0.4026 | 0.7876 | 0.0000 | 0.395 |
| 149 | 17.55 | 0.1908 | 0.4091 | 0.7930 | 0.0012 | 0.388 |
| 150 | 17.72 | 0.1840 | 0.3852 | 0.7394 | 0.0088 | 0.404 |
| 151 | 17.89 | 0.1760 | 0.3708 | 0.7146 | 0.0051 | 0.423 |
| 152 | 17.98 | 0.1938 | 0.4112 | 0.7901 | 0.0044 | 0.383 |
| 153 | 18.17 | 0.1636 | 0.3695 | 0.7257 | 0.0055 | 0.424 |
| 154 | 18.22 | 0.1595 | 0.3491 | 0.6793 | 0.0098 | 0.443 |
| 155 | 18.34 | 0.2310 | 0.5040 | 0.9907 | 0.0123 | 0.308 |
| 156 | 18.42 | 0.1919 | 0.4016 | 0.7716 | 0.0063 | 0.390 |
| 157 | 18.79 | 0.2120 | 0.4312 | 0.8218 | 0.0077 | 0.363 |
| 158 | 18.86 | 0.1986 | 0.5573 | 1.1772 | 0.0129 | 0.279 |
| 159 | 19.02 | 0.2167 | 0.5406 | 1.1033 | 0.0000 | 0.294 |
| 160 | 19.14 | 0.2018 | 0.5393 | 1.1220 | 0.0167 | 0.286 |
| 161 | 20.07 | 0.1688 | 0.3363 | 0.6401 | 0.0165 | 0.451 |
| 162 | 20.15 | 0.1972 | 0.3942 | 0.7489 | 0.0003 | 0.403 |
| 163 | 20.56 | 0.2389 | 0.5281 | 1.0426 | 0.0134 | 0.294 |
| 164 | 20.60 | 0.1968 | 0.4883 | 0.9995 | 0.0145 | 0.317 |
| 165 | 21.65 | 0.3341 | 0.6117 | 1.1290 | 0.0043 | 0.258 |
| 166 | 22.92 | 0.2727 | 0.5228 | 0.9765 | 0.0054 | 0.301 |
| 167 | 23.17 | 0.2675 | 0.4918 | 0.9067 | 0.0024 | 0.322 |
| 168 | 24.08 | 0.1459 | 0.3070 | 0.5861 | 0.0000 | 0.518 |
| 169 | 24.62 | 0.2513 | 0.4035 | 0.7141 | 0.0087 | 0.386 |
| 170 | 25.07 | 0.1550 | 0.2699 | 0.4877 | 0.0034 | 0.582 |
| 171 | 25.72 | 0.4620 | 0.7124 | 1.2347 | 0.0120 | 0.220 |
| 172 | 25.79 | 0.2379 | 0.3783 | 0.6617 | 0.0083 | 0.412 |
| 173 | 26.04 | 0.4875 | 0.7436 | 1.2833 | 0.0077 | 0.212 |
| 174 | 26.07 | 0.6140 | 0.9388 | 1.6184 | 0.0074 | 0.168 |
| 175 | 26.47 | 0.3251 | 0.4817 | 0.8216 | 0.0035 | 0.328 |
| 176 | 26.85 | 0.2654 | 0.4061 | 0.6985 | 0.0024 | 0.390 |
| 177 | 27.29 | 0.2711 | 0.4093 | 0.6998 | 0.0078 | 0.382 |
| 178 | 28.02 | 0.2578 | 0.3729 | 0.6270 | 0.0360 | 0.389 |
| 179 | 28.52 | 0.3333 | 0.4850 | 0.8155 | 0.0009 | 0.327 |
| 180 | 28.73 | 0.3054 | 0.4499 | 0.7585 | 0.0092 | 0.347 |

Over the whole mesh at 300 K, with the branches numbered by frequency and the means weighted by heat capacity:

| Branch | Mean THz | Heat capacity (kJ/(m³ K)) | Mean speed (km/s) | Mean width (THz) | Particle conductivity (mW/(m K)) |
| --- | --- | --- | --- | --- | --- |
| 1 | 0.77 | 14.5 | 1.437 | 0.0354 | 165.5 |
| 2 | 0.92 | 14.5 | 1.106 | 0.0330 | 99.1 |
| 3 | 1.07 | 14.5 | 0.775 | 0.0426 | 29.2 |
| 4 | 1.18 | 14.7 | 0.653 | 0.0509 | 10.3 |
| 5 | 1.27 | 14.7 | 0.584 | 0.0478 | 10.1 |
| 6 | 1.38 | 14.7 | 0.706 | 0.0443 | 14.8 |
| 7 | 1.47 | 14.7 | 0.560 | 0.0421 | 8.9 |
| 8 | 1.54 | 14.7 | 0.527 | 0.0415 | 7.8 |
| 9 | 1.61 | 14.7 | 0.525 | 0.0436 | 8.3 |
| 10 | 1.69 | 14.7 | 0.364 | 0.0477 | 2.9 |
| 11 | 1.76 | 14.7 | 0.354 | 0.0541 | 2.6 |
| 12 | 1.83 | 14.7 | 0.423 | 0.0607 | 3.5 |
| 13 | 1.89 | 14.7 | 0.432 | 0.0620 | 3.5 |
| 14 | 1.96 | 14.6 | 0.437 | 0.0589 | 4.0 |
| 15 | 2.03 | 14.6 | 0.408 | 0.0566 | 3.1 |
| 16 | 2.10 | 14.6 | 0.309 | 0.0467 | 2.1 |
| 17 | 2.16 | 14.6 | 0.213 | 0.0374 | 1.2 |
| 18 | 2.20 | 14.6 | 0.301 | 0.0463 | 2.0 |
| 19 | 2.26 | 14.6 | 0.297 | 0.0569 | 1.6 |
| 20 | 2.33 | 14.6 | 0.341 | 0.0644 | 1.8 |
| 21 | 2.40 | 14.6 | 0.266 | 0.0619 | 1.1 |
| 22 | 2.46 | 14.6 | 0.240 | 0.0558 | 1.0 |
| 23 | 2.51 | 14.6 | 0.258 | 0.0554 | 1.3 |
| 24 | 2.56 | 14.6 | 0.252 | 0.0601 | 1.0 |
| 25 | 2.62 | 14.6 | 0.286 | 0.0748 | 1.0 |
| 26 | 2.68 | 14.5 | 0.276 | 0.0741 | 1.0 |
| 27 | 2.73 | 14.5 | 0.310 | 0.0696 | 1.4 |
| 28 | 2.80 | 14.5 | 0.261 | 0.0681 | 1.0 |
| 29 | 2.85 | 14.5 | 0.245 | 0.0704 | 0.9 |
| 30 | 2.91 | 14.5 | 0.249 | 0.0687 | 0.8 |
| 31 | 2.97 | 14.5 | 0.275 | 0.0716 | 1.1 |
| 32 | 3.03 | 14.5 | 0.262 | 0.0789 | 0.8 |
| 33 | 3.09 | 14.5 | 0.264 | 0.0701 | 0.9 |
| 34 | 3.14 | 14.5 | 0.322 | 0.0790 | 1.3 |
| 35 | 3.20 | 14.5 | 0.288 | 0.0838 | 0.9 |
| 36 | 3.26 | 14.4 | 0.323 | 0.0926 | 1.2 |
| 37 | 3.33 | 14.4 | 0.289 | 0.0967 | 0.8 |
| 38 | 3.40 | 14.4 | 0.304 | 0.0976 | 0.9 |
| 39 | 3.45 | 14.4 | 0.293 | 0.1000 | 0.8 |
| 40 | 3.51 | 14.4 | 0.370 | 0.1066 | 1.4 |
| 41 | 3.58 | 14.4 | 0.393 | 0.1089 | 1.5 |
| 42 | 3.66 | 14.4 | 0.405 | 0.1101 | 1.4 |
| 43 | 3.73 | 14.3 | 0.415 | 0.1088 | 1.4 |
| 44 | 3.79 | 14.3 | 0.348 | 0.1097 | 1.2 |
| 45 | 3.86 | 14.3 | 0.315 | 0.1190 | 0.8 |
| 46 | 3.93 | 14.3 | 0.343 | 0.1219 | 0.9 |
| 47 | 4.00 | 14.3 | 0.311 | 0.1327 | 0.7 |
| 48 | 4.07 | 14.3 | 0.363 | 0.1305 | 1.0 |
| 49 | 4.14 | 14.2 | 0.354 | 0.1351 | 0.9 |
| 50 | 4.22 | 14.2 | 0.343 | 0.1392 | 0.8 |
| 51 | 4.29 | 14.2 | 0.354 | 0.1460 | 0.8 |
| 52 | 4.36 | 14.2 | 0.347 | 0.1533 | 0.7 |
| 53 | 4.44 | 14.2 | 0.346 | 0.1461 | 0.8 |
| 54 | 4.52 | 14.1 | 0.305 | 0.1498 | 0.6 |
| 55 | 4.58 | 14.1 | 0.309 | 0.1507 | 0.6 |
| 56 | 4.67 | 14.1 | 0.336 | 0.1516 | 0.6 |
| 57 | 4.75 | 14.1 | 0.403 | 0.1590 | 1.1 |
| 58 | 4.83 | 14.1 | 0.411 | 0.1607 | 1.1 |
| 59 | 4.90 | 14.0 | 0.388 | 0.1638 | 0.9 |
| 60 | 4.98 | 14.0 | 0.415 | 0.1535 | 1.0 |
| 61 | 5.04 | 14.0 | 0.373 | 0.1508 | 0.8 |
| 62 | 5.13 | 14.0 | 0.348 | 0.1542 | 0.7 |
| 63 | 5.22 | 13.9 | 0.375 | 0.1545 | 0.9 |
| 64 | 5.31 | 13.9 | 0.329 | 0.1485 | 0.6 |
| 65 | 5.38 | 13.9 | 0.311 | 0.1509 | 0.6 |
| 66 | 5.46 | 13.9 | 0.345 | 0.1632 | 0.6 |
| 67 | 5.54 | 13.8 | 0.404 | 0.1689 | 0.9 |
| 68 | 5.62 | 13.8 | 0.365 | 0.1754 | 0.7 |
| 69 | 5.71 | 13.8 | 0.379 | 0.1707 | 0.8 |
| 70 | 5.81 | 13.8 | 0.363 | 0.1854 | 0.8 |
| 71 | 5.91 | 13.7 | 0.361 | 0.1821 | 0.6 |
| 72 | 5.98 | 13.7 | 0.338 | 0.1919 | 0.6 |
| 73 | 6.08 | 13.7 | 0.398 | 0.1875 | 0.8 |
| 74 | 6.19 | 13.6 | 0.519 | 0.1803 | 1.3 |
| 75 | 6.31 | 13.6 | 0.446 | 0.1856 | 1.0 |
| 76 | 6.45 | 13.5 | 0.534 | 0.1995 | 1.3 |
| 77 | 6.57 | 13.5 | 0.551 | 0.1926 | 1.6 |
| 78 | 6.68 | 13.4 | 0.386 | 0.1945 | 0.7 |
| 79 | 6.76 | 13.4 | 0.290 | 0.1879 | 0.4 |
| 80 | 6.83 | 13.4 | 0.295 | 0.1946 | 0.4 |
| 81 | 6.90 | 13.4 | 0.299 | 0.1822 | 0.5 |
| 82 | 6.97 | 13.3 | 0.388 | 0.1834 | 0.8 |
| 83 | 7.03 | 13.3 | 0.389 | 0.1830 | 0.7 |
| 84 | 7.10 | 13.3 | 0.364 | 0.1968 | 0.5 |
| 85 | 7.18 | 13.2 | 0.357 | 0.1880 | 0.6 |
| 86 | 7.26 | 13.2 | 0.375 | 0.1906 | 0.7 |
| 87 | 7.39 | 13.2 | 0.379 | 0.1997 | 0.6 |
| 88 | 7.48 | 13.1 | 0.382 | 0.2067 | 0.6 |
| 89 | 7.57 | 13.1 | 0.414 | 0.1997 | 0.8 |
| 90 | 7.68 | 13.0 | 0.536 | 0.2133 | 1.2 |
| 91 | 7.80 | 13.0 | 0.449 | 0.2086 | 0.9 |
| 92 | 7.91 | 12.9 | 0.289 | 0.2163 | 0.3 |
| 93 | 7.99 | 12.9 | 0.321 | 0.2103 | 0.5 |
| 94 | 8.06 | 12.9 | 0.351 | 0.2077 | 0.5 |
| 95 | 8.15 | 12.8 | 0.374 | 0.2222 | 0.5 |
| 96 | 8.28 | 12.8 | 0.366 | 0.2183 | 0.6 |
| 97 | 8.36 | 12.8 | 0.312 | 0.2171 | 0.4 |
| 98 | 8.52 | 12.7 | 0.320 | 0.2395 | 0.3 |
| 99 | 8.60 | 12.6 | 0.339 | 0.2223 | 0.5 |
| 100 | 8.70 | 12.6 | 0.421 | 0.2261 | 0.6 |
| 101 | 8.88 | 12.5 | 0.456 | 0.2265 | 0.8 |
| 102 | 8.98 | 12.5 | 0.355 | 0.2398 | 0.4 |
| 103 | 9.07 | 12.4 | 0.411 | 0.2352 | 0.7 |
| 104 | 9.14 | 12.4 | 0.438 | 0.2515 | 0.7 |
| 105 | 9.28 | 12.3 | 0.407 | 0.2448 | 0.6 |
| 106 | 9.48 | 12.2 | 0.374 | 0.2408 | 0.5 |
| 107 | 9.61 | 12.2 | 0.337 | 0.2384 | 0.4 |
| 108 | 9.72 | 12.1 | 0.374 | 0.2435 | 0.5 |
| 109 | 9.83 | 12.1 | 0.389 | 0.2461 | 0.5 |
| 110 | 9.97 | 12.0 | 0.457 | 0.2330 | 0.7 |
| 111 | 10.25 | 11.9 | 0.724 | 0.2466 | 1.7 |
| 112 | 10.42 | 11.8 | 0.506 | 0.2552 | 0.8 |
| 113 | 10.55 | 11.7 | 0.458 | 0.2421 | 0.7 |
| 114 | 10.66 | 11.7 | 0.516 | 0.2454 | 0.9 |
| 115 | 10.77 | 11.6 | 0.493 | 0.2472 | 0.8 |
| 116 | 10.97 | 11.5 | 0.614 | 0.2586 | 1.1 |
| 117 | 11.19 | 11.4 | 0.606 | 0.2818 | 1.0 |
| 118 | 11.31 | 11.3 | 0.501 | 0.3015 | 0.6 |
| 119 | 11.55 | 11.2 | 0.555 | 0.2586 | 0.8 |
| 120 | 11.82 | 11.1 | 0.694 | 0.2897 | 1.1 |
| 121 | 12.02 | 11.0 | 0.370 | 0.2827 | 0.4 |
| 122 | 12.19 | 10.9 | 0.313 | 0.2523 | 0.4 |
| 123 | 12.44 | 10.7 | 0.424 | 0.3457 | 0.4 |
| 124 | 12.63 | 10.6 | 0.581 | 0.3173 | 0.8 |
| 125 | 12.92 | 10.5 | 0.307 | 0.3978 | 0.1 |
| 126 | 13.11 | 10.4 | 0.250 | 0.4231 | 0.1 |
| 127 | 13.34 | 10.2 | 0.337 | 0.4976 | 0.2 |
| 128 | 13.49 | 10.2 | 0.378 | 0.4671 | 0.2 |
| 129 | 13.61 | 10.1 | 0.439 | 0.4170 | 0.3 |
| 130 | 13.77 | 10.0 | 0.282 | 0.3455 | 0.2 |
| 131 | 13.88 | 10.0 | 0.253 | 0.3514 | 0.1 |
| 132 | 13.99 | 9.9 | 0.258 | 0.4367 | 0.1 |
| 133 | 14.17 | 9.8 | 0.524 | 0.3819 | 0.5 |
| 134 | 14.43 | 9.6 | 0.287 | 0.3775 | 0.1 |
| 135 | 14.64 | 9.5 | 0.367 | 0.4266 | 0.2 |
| 136 | 14.71 | 9.5 | 0.366 | 0.4491 | 0.2 |
| 137 | 14.81 | 9.4 | 0.366 | 0.4928 | 0.2 |
| 138 | 14.91 | 9.4 | 0.402 | 0.4969 | 0.3 |
| 139 | 15.07 | 9.3 | 0.427 | 0.4400 | 0.3 |
| 140 | 15.41 | 9.1 | 1.284 | 0.5537 | 2.0 |
| 141 | 15.99 | 8.8 | 0.382 | 0.3815 | 0.2 |
| 142 | 16.18 | 8.7 | 0.314 | 0.4048 | 0.2 |
| 143 | 16.27 | 8.6 | 0.205 | 0.4160 | 0.1 |
| 144 | 16.36 | 8.6 | 0.535 | 0.4563 | 0.4 |
| 145 | 16.73 | 8.4 | 0.798 | 0.5339 | 0.7 |
| 146 | 16.98 | 8.3 | 0.860 | 0.4822 | 1.1 |
| 147 | 17.26 | 8.1 | 0.254 | 0.4645 | 0.1 |
| 148 | 17.60 | 7.9 | 0.219 | 0.3960 | 0.1 |
| 149 | 17.67 | 7.9 | 0.256 | 0.4196 | 0.1 |
| 150 | 17.75 | 7.9 | 0.333 | 0.4016 | 0.2 |
| 151 | 17.86 | 7.8 | 0.340 | 0.4084 | 0.1 |
| 152 | 18.03 | 7.7 | 0.483 | 0.4172 | 0.4 |
| 153 | 18.18 | 7.6 | 0.386 | 0.4044 | 0.2 |
| 154 | 18.29 | 7.6 | 0.305 | 0.4231 | 0.1 |
| 155 | 18.37 | 7.5 | 0.318 | 0.4210 | 0.1 |
| 156 | 18.60 | 7.4 | 0.381 | 0.4663 | 0.2 |
| 157 | 18.77 | 7.3 | 0.474 | 0.5140 | 0.3 |
| 158 | 18.87 | 7.3 | 0.477 | 0.5206 | 0.3 |
| 159 | 19.14 | 7.1 | 0.464 | 0.5653 | 0.2 |
| 160 | 19.63 | 6.9 | 1.943 | 0.5062 | 3.7 |
| 161 | 20.01 | 6.7 | 0.462 | 0.4326 | 0.2 |
| 162 | 20.37 | 6.5 | 0.789 | 0.4279 | 0.7 |
| 163 | 20.59 | 6.4 | 0.381 | 0.4844 | 0.2 |
| 164 | 20.97 | 6.2 | 1.892 | 0.5094 | 3.1 |
| 165 | 21.58 | 5.9 | 1.281 | 0.5634 | 1.2 |
| 166 | 23.00 | 5.3 | 1.187 | 0.5259 | 1.0 |
| 167 | 23.60 | 5.1 | 1.383 | 0.5468 | 1.3 |
| 168 | 24.50 | 4.7 | 1.105 | 0.3438 | 1.4 |
| 169 | 24.85 | 4.5 | 0.910 | 0.3338 | 1.0 |
| 170 | 25.25 | 4.4 | 0.737 | 0.3194 | 0.6 |
| 171 | 25.62 | 4.3 | 0.643 | 0.4569 | 0.3 |
| 172 | 25.76 | 4.2 | 0.786 | 0.7614 | 0.2 |
| 173 | 26.04 | 4.1 | 0.520 | 0.7657 | 0.1 |
| 174 | 26.22 | 4.0 | 0.656 | 0.6072 | 0.2 |
| 175 | 26.66 | 3.9 | 1.436 | 0.6322 | 1.0 |
| 176 | 27.15 | 3.7 | 1.213 | 0.4845 | 0.7 |
| 177 | 27.54 | 3.6 | 1.243 | 0.4453 | 0.9 |
| 178 | 28.05 | 3.4 | 0.464 | 0.4503 | 0.1 |
| 179 | 28.37 | 3.3 | 0.904 | 0.4378 | 0.4 |
| 180 | 28.83 | 3.2 | 0.695 | 0.4560 | 0.2 |

The heat capacity comes to 2.09 MJ/(m³ K), and the last column to 0.496 W/(m K). The mean mode moves at 0.43 km/s and has a width of 0.21 THz, against a mean spacing between branches of 29.02/180 = 0.16 THz. Weighted by the particle conductivity, the median speed is 1.71 km/s, the median lifetime 7.3 ps and the median mean free path 12 nm.

#### The conductivity

Conductivities are in W/(m K). x, y and z are the Cartesian axes in which the conventional cell's unit vectors are a = (−1.000, 0.000, 0.000), b = (−0.471, 0.882, 0.000), c = (0.001, 0.235, −0.972).

| T (K) | xx | yy | zz | yz | xz | xy | Mean as particles | Mean between branches | Mean in total | Width ÷ frequency, capped at 100%, mean by heat capacity |
| --- | --- | --- | --- | --- | --- | --- | --- | --- | --- | --- |
| 50 | 3.534 | 3.215 | 3.460 | 0.697 | −0.686 | −0.563 | 3.364 | 0.040 | 3.403 | 0.4% |
| 100 | 1.717 | 1.517 | 1.654 | 0.330 | −0.261 | −0.252 | 1.473 | 0.157 | 1.629 | 0.9% |
| 150 | 1.310 | 1.115 | 1.243 | 0.247 | −0.153 | −0.174 | 0.963 | 0.260 | 1.223 | 1.3% |
| 200 | 1.156 | 0.958 | 1.084 | 0.210 | −0.102 | −0.143 | 0.725 | 0.341 | 1.066 | 1.8% |
| 300 | 1.040 | 0.844 | 0.967 | 0.175 | −0.051 | −0.122 | 0.496 | 0.454 | 0.950 | 2.8% |
| 400 | 0.996 | 0.804 | 0.924 | 0.156 | −0.027 | −0.115 | 0.381 | 0.527 | 0.908 | 3.7% |
| 500 | 0.971 | 0.786 | 0.901 | 0.143 | −0.012 | −0.112 | 0.310 | 0.576 | 0.886 | 4.6% |
| 600 | 0.955 | 0.776 | 0.887 | 0.133 | −0.002 | −0.110 | 0.261 | 0.611 | 0.872 | 5.5% |
| 750 | 0.938 | 0.768 | 0.873 | 0.121 | 0.007 | −0.108 | 0.211 | 0.648 | 0.860 | 6.9% |
| 900 | 0.926 | 0.766 | 0.864 | 0.112 | 0.013 | −0.107 | 0.177 | 0.675 | 0.852 | 8.3% |

At 300 K the principal values are 0.704, 0.962 and 1.18, and the terms between branches give 48% of the mean. From 300 to 600 K the mean goes as T to the power −0.12, where particles with a classical heat capacity would give −1. The value at 50 K hangs on few modes, and is the least sure.

With the heat capacity C, the mean conductivity gives the diffusivity κ/C, which sets how fast a change of temperature spreads, and the effusivity √(κC), which sets how much heat a surface takes up.

| T (K) | κ (W/(m K)) | C (MJ/(m³ K)) | Diffusivity (mm²/s) | Effusivity (W √s/(m² K)) |
| --- | --- | --- | --- | --- |
| 100 | 1.63 | 1.08 | 1.51 | 1330 |
| 300 | 0.950 | 2.09 | 0.455 | 1410 |
| 600 | 0.872 | 2.47 | 0.353 | 1470 |

#### Which phonons carry it

| Frequency (THz) | Particle conductivity at 300 K (mW/(m K)) |
| --- | --- |
| 0.00 to 1.45 | 331.0 |
| 1.45 to 2.90 | 61.1 |
| 2.90 to 4.35 | 22.2 |
| 4.35 to 5.80 | 14.0 |
| 5.80 to 7.25 | 12.7 |
| 7.25 to 8.70 | 8.7 |
| 8.70 to 10.15 | 6.4 |
| 10.15 to 11.60 | 7.9 |
| 11.60 to 13.05 | 3.5 |
| 13.05 to 14.50 | 1.9 |
| 14.50 to 15.95 | 3.2 |
| 15.95 to 17.40 | 2.8 |
| 17.40 to 18.85 | 1.8 |
| 18.85 to 20.30 | 4.6 |
| 20.30 to 21.75 | 4.9 |
| 21.75 to 23.20 | 1.0 |
| 23.20 to 24.65 | 2.7 |
| 24.65 to 26.10 | 2.3 |
| 26.10 to 27.55 | 2.3 |
| 27.55 to 29.00 | 1.2 |

| Mean free path up to (nm) | Share of the particle conductivity |
| --- | --- |
| 0.12 | 0.3% |
| 0.24 | 1.8% |
| 0.48 | 8.8% |
| 0.96 | 20.3% |
| 1.9 | 28.3% |
| 3.9 | 34.2% |
| 7.7 | 42.5% |
| 15 | 53.2% |
| 31 | 65.9% |
| 62 | 88.8% |

Walls a distance L apart add a rate of about v/L to each mode. This is the mean conductivity with them, taking the terms between branches as unchanged, beside that of an isotopically pure crystal.

| T (K) | Large crystal | L = 10 nm | L = 30 nm | L = 100 nm | L = 1,000 nm | No isotopes |
| --- | --- | --- | --- | --- | --- | --- |
| 100 | 1.63 | 0.549 | 0.777 | 1.08 | 1.51 | 1.64 |
| 300 | 0.950 | 0.707 | 0.790 | 0.871 | 0.939 | 0.951 |
| 600 | 0.872 | 0.779 | 0.819 | 0.850 | 0.870 | 0.873 |

#### Convergence

At 300 K, as means over directions in W/(m K):

| Run | Wave vectors | Range of the constants (Å) | As particles | Between branches | Total |
| --- | --- | --- | --- | --- | --- |
| Main | 60 | 5.42 | 0.496 | 0.454 | 0.950 |
| Coarser mesh | 27 | 5.42 | 0.365 | 0.454 | 0.818 |
| Coarser mesh and shorter range | 27 | 4.44 | 0.346 | 0.460 | 0.805 |

The bar below also uses the test against r²SCAN+rVV10 that was made for the thermal expansion, in which the potential's harmonic forces were 0.99 times DFT's, and its anharmonic ones 0.97 times.

The runs' differences give an error bar on the mean at 300 K. Where the finer mesh gives more, what a mesh misses is taken to go as its spacing. The particle part goes as the harmonic constants to the power 3.5, over the square of the cubic ones, and the coherence roughly as the root of the harmonic ones. Scaling each set to match DFT's forces gives the last two rows.

| Source | Arithmetic | Change (W/(m K)) |
| --- | --- | --- |
| Mesh, carried on to an endless one | (0.950 − 0.818)/(∛(60/27) − 1) | 0.433 |
| Range of the constants | 0.805 − 0.818 | −0.013 |
| The potential against DFT, in the particle part | 0.496 × (0.97²/0.99^3.5 − 1) | −0.013 |
| The potential against DFT, in the coherence | 0.454 × (1/√0.99 − 1) | 0.002 |

The root of the sum of their squares is 0.433 W/(m K).

A finite mesh misses the longest sound waves, and relaxation times treat collisions that keep the crystal momentum as if they resisted the flow. Both tend to make the value too low, and leaving out four-phonon scattering and defects makes it too high.

### The polymorph's values

| T (K) | Mean over directions (W/(m K)) | Share from coherence between branches | Spread among orderings |
| --- | --- | --- | --- |
| 100 | 1.95 | 8% | 0.21 |
| 200 | 1.21 | 27% | 0.091 |
| 300 | 1.04 | 43% | 0.056 |
| 600 | 0.910 | 66% | 0.025 |
| 900 | 0.876 | 76% | 0.016 |

At 300 K the mean is 1.0 ± 0.5 W/(m K). That bar is the mean's alone, and covers the mesh and the range of the third-order constants, and the potential's difference from DFT. It doesn't cover the harmonic supercell's size, four-phonon scattering, the shift of frequencies with temperature or defects, which may matter more.

At 300 K ordering F1-1 conducts 1.24, 0.891 and 0.981 W/(m K) along its conventional axes a, b and c. Half of its particle part comes from mean free paths under 12 nm, and grains of 30 nm would bring the average over the orderings down to 0.844 W/(m K).

The error bar is the weighted mean of the orderings' own, which are 0.493 for ordering F1-1 and 0.433 for ordering F1-8. In ordering F1-1 a coarser mesh changes the value at 300 K by −14%, so it isn't converged to better than that. In ordering F1-8 a coarser mesh changes the value at 300 K by −14%, so it isn't converged to better than that. With the force constants interpolated between the supercell's own wave vectors, ordering F1-1 has imaginary modes down to 0.25i THz, which are left out of any sum that meets them. At q = (0, −1/6, 0) in the conventional cell's reciprocal axes, interpolation gives 0.25i THz, and a supercell that holds that wave vector gives 0.38 THz. So that mode is an artefact of the interpolation. With the force constants interpolated between the supercell's own wave vectors, ordering F1-8 has imaginary modes down to 0.26i THz, which are left out of any sum that meets them. At q = (0, 1/6, 0) in the conventional cell's reciprocal axes, interpolation gives 0.26i THz, and a supercell that holds that wave vector gives 0.38 THz. So that mode is an artefact of the interpolation. For K in ordering F1-1 45% of the rms force isn't harmonic at 600 K, so that element's motion is rough from there. For K in ordering F1-8 48% of the rms force isn't harmonic at 600 K, so that element's motion is rough from there. No separate long-range electric term is added to the phonons, so the splitting of longitudinal from transverse optical modes is missing at Γ and rough near it. The values are for a perfect crystal, and assume that the phase survives at each temperature.



Further known sources of error: the mesh of k-points or wave vectors.

## Optical properties of KRbTa3AuO9 in polymorph F1

Values are weighted means over 2 orderings of this polymorph, ordering F1-1 (P-1) (68%) and ordering F1-8 (P1) (28%), which together stand for 96% of its weight at 300 K. Each one's share includes the orderings that it stands for, which have no DFT of their own.

### Ordering F1-1 (P-1)

#### Set-up

The cell has 60 atoms, and these vectors in Å, which fix the axes x, y and z and all fractional coordinates: a₁ = (9.4786, -0.0251, 0.0096); a₂ = (-4.7479, 8.7223, -0.0142); a₃ = (0.0141, -2.7438, 11.3157). The ground state is that of r²SCAN+rVV10 in VASP, at 600 eV on a 2×2×2 mesh, with 520 valence electrons.

```
       N       E                     dE             d eps       ncg     rms          rms(c)
DAV:   1    -0.126937963116E+04   -0.12694E+04   -0.21714E+01  7616   0.202E+01    0.128E+02
DAV:   2    -0.126931778042E+04    0.61851E-01   -0.13481E+00  9584   0.833E+00    0.840E+01
DAV:   3    -0.126932096218E+04   -0.31818E-02   -0.67674E-01  9576   0.522E+00    0.699E+00
DAV:   4    -0.126929395062E+04    0.27012E-01   -0.16986E-01  9552   0.256E+00    0.136E+00
DAV:   5    -0.126929288394E+04    0.10667E-02   -0.63581E-02 10112   0.114E+00    0.982E-01
DAV:   6    -0.126929338490E+04   -0.50096E-03   -0.10276E-02 10088   0.624E-01    0.580E-01
DAV:   7    -0.126929318234E+04    0.20256E-03   -0.33389E-03 10040   0.230E-01    0.425E-01
DAV:   8    -0.126929313771E+04    0.44623E-04   -0.13204E-03 10112   0.160E-01    0.161E-01
DAV:   9    -0.126929316418E+04   -0.26464E-04   -0.39903E-04  9560   0.790E-02    0.204E-01
DAV:  10    -0.126929315873E+04    0.54466E-05   -0.11464E-04  5920   0.621E-02
   1 F= -.12692932E+04 E0= -.12692932E+04  d E =-.598043E-78
```

Its density was then held while many empty bands were found on other meshes. ε₂ is the sum of the squared dipoles of all the vertical transitions at each energy, broadened by Gaussians of 0.1 eV, since tetrahedra need too much memory in so large a cell. This treats electrons and holes as independent, so it has no excitons, no local fields and no transitions that need a phonon. These are the optical run's main settings.

```
ENCUT = 600
NBANDS = 523
ISMEAR = 0
SIGMA = 0.1
METAGGA = R2SCAN
LUSE_VDW = True
BPARAM = 11.95
CPARAM = 0.0093
ICHARG = 11
LOPTICS = True
OMEGAMAX = 120
NEDOS = 12001
CSHIFT = 1e-06
```

#### Convergence

On the 2×2×1 mesh VASP's real part begins with the static tensor:

```
  frequency dependent      REAL DIELECTRIC FUNCTION (independent particle, no local field effects) density-density
     E(ev)        X           Y           Z
    0.000000    4.159288    4.267620    4.168634
```

On the 3×3×2 mesh VASP's real part begins with the static tensor:

```
  frequency dependent      REAL DIELECTRIC FUNCTION (independent particle, no local field effects) density-density
     E(ev)        X           Y           Z
    0.000000    4.159193    4.267573    4.157234
```

| Mesh | Distinct points | Bands | Complete to (eV) | Least direct gap (eV) | ε₁(0) along x | Along y | Along z | Mean |
| --- | --- | --- | --- | --- | --- | --- | --- | --- |
| 2×2×1 | 4 | 528 | 22.08 | 2.463 | 4.159 | 4.267 | 4.168 | 4.198 |
| 3×3×2 | 10 | 528 | 22.07 | 2.477 | 4.159 | 4.267 | 4.157 | 4.194 |

A run is complete up to its top band's lowest level, measured from the valence top. VASP rounds the number of bands up to suit its processors, so two meshes can have unlike numbers. The finer mesh is the one used from here on. As a check, the static limit was also summed directly from the dipoles at the mesh's points, as ε = 1 + (8π e²/V) Σ w r²/ΔE, where r² is the squared dipole as a mean over x, y and z, with e² = 14.400 eV Å, V = 933.93 Å³ and w each point's weight with its spins. That gives 4.194, against 4.195 from VASP. Up to 20 eV, where both runs are complete, this sum is 3.932 on the coarser mesh and 3.928 on the finer. The table shows how this sum and the oscillator strengths build up with the transitions' energy.

| Up to (eV) | ε₁(0) so far | Electrons' worth of strength |
| --- | --- | --- |
| 3 | 1.015 | 0.08 |
| 4 | 1.094 | 0.79 |
| 5 | 1.365 | 4.65 |
| 6 | 1.997 | 17.71 |
| 7 | 2.448 | 30.46 |
| 8 | 2.736 | 41.25 |
| 9 | 2.912 | 49.85 |
| 10 | 3.100 | 61.39 |
| 12 | 3.439 | 88.87 |
| 14 | 3.625 | 109.77 |
| 16 | 3.733 | 126.23 |
| 18 | 3.832 | 145.66 |
| 20 | 3.928 | 169.15 |
| 22 | 4.020 | 196.37 |
| 24 | 4.095 | 223.05 |
| 26 | 4.121 | 234.29 |
| 28 | 4.133 | 240.08 |
| 30 | 4.138 | 242.87 |
| all | 4.194 | 311.25 |

A complete set of bands would give about the cell's 520 electrons, so 209 are missing, all in transitions above 22.07 eV. One electron's strength at the energy ΔE adds (4π e² ħ²/mV)/ΔE² = 1.48 eV²/ΔE² to the static permittivity. So the permittivity here is too low, by at most 209 × 1.48/22.07² = 0.63, and by less as far as those transitions lie higher.

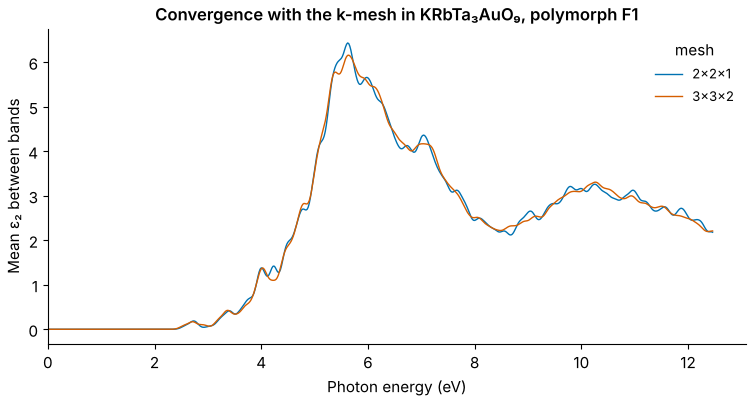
Ordering F1-1 (P-1). The mean ε₂ of transitions between bands on each k-mesh, as calculated, with no shift and no further smoothing.

#### The gap

The band edges were sought on the finer mesh and in a further run at the held density, at Γ and at the band edges' own points. These are VASP's levels in eV round the gap, where the edges and the least direct gap lie.

```
 k-point     2 :       0.0000    0.0000    0.5000
  band No.  band energies     occupation
    259       3.5163      2.00000
    260       3.8628      2.00000
    261       6.4070      0.00000
    262       6.5194      0.00000
 k-point     1 :      -0.3333    0.3333    0.0000
  band No.  band energies     occupation
    259       3.5203      2.00000
    260       3.8299      2.00000
    261       6.3068      0.00000
    262       6.4971      0.00000
```

So r²SCAN+rVV10 has the valence top at (0, 0, 0.5) and the conduction bottom at (-0.333, 0.333, 0), and its gap is 6.3068 − 3.8628 = 2.444 eV. The least direct gap is 2.477 eV, at (-0.333, 0.333, 0).

A semilocal functional tends to make gaps too narrow, so the levels were calculated again in the hybrid HSE06. A gap needs fewer k-points than a spectrum does. It was run at 500 eV on a 2×2×1 mesh, with the band edges' own points added at no weight where the mesh lacks them. r²SCAN was run first with the same settings and no rVV10, to give the starting orbitals and a gap to compare with.

```
 k-point     5 :       0.0000    0.0000    0.5000
  band No.  band energies     occupation
    259       3.5461      2.00000
    260       3.8904      2.00000
    261       6.4360      0.00000
    262       6.5482      0.00000
 k-point     4 :       0.5000    0.5000    0.0000
  band No.  band energies     occupation
    259       3.5522      2.00000
    260       3.8477      2.00000
    261       6.3115      0.00000
    262       6.5224      0.00000
```

Its gap is 6.3115 − 3.8904 = 2.421 eV, and its least direct gap among these few points 2.464 eV. The hybrid then took these settings and cycles.

```
ENCUT = 500
NBANDS = 296
GGA = PE
LHFCALC = True
HFSCREEN = 0.20787
PRECFOCK = Fast
```

```
       N       E                     dE             d eps       ncg     rms          rms(c)
DAV:   1    -0.624265159338E+03   -0.62427E+03   -0.14962E+01  5152   0.152E+01    0.280E+02
DAV:   2    -0.624474565076E+03   -0.20941E+00   -0.19826E+00  6848   0.529E+00    0.339E+02
DAV:   3    -0.624447688024E+03    0.26877E-01   -0.29361E-01  6520   0.211E+00    0.320E+02
DAV:   4    -0.624440956004E+03    0.67320E-02   -0.74955E-02  6216   0.932E-01    0.269E+02
DAV:   5    -0.624445046403E+03   -0.40904E-02   -0.29381E-02  5720   0.549E-01    0.222E+02
DAV:   6    -0.624449831694E+03   -0.47853E-02   -0.85717E-03  3512   0.367E-01    0.175E+02
DAV:   7    -0.624453571402E+03   -0.37397E-02   -0.56535E-03  3144   0.371E-01    0.138E+02
DAV:   8    -0.624456346724E+03   -0.27753E-02   -0.45212E-03  2936   0.374E-01    0.109E+02
DAV:   9    -0.624458522538E+03   -0.21758E-02   -0.54377E-03  3040   0.377E-01    0.887E+01
DAV:  10    -0.624460123184E+03   -0.16006E-02   -0.41426E-03  2760   0.320E-01    0.728E+01
DAV:  11    -0.624461152891E+03   -0.10297E-02   -0.17650E-03  2296   0.286E-01    0.566E+01
DAV:  12    -0.624461802942E+03   -0.65005E-03   -0.12178E-03  2208   0.278E-01    0.437E+01
DAV:  13    -0.624462254005E+03   -0.45106E-03   -0.12299E-03  2240   0.268E-01
   1 F= -.62446225E+03 E0= -.62446225E+03  d E =-.845786E-35
```

These are its levels at every point that was run.

```
 k-point     1 :       0.0000    0.0000    0.0000
  band No.  band energies     occupation
    259       3.0408      2.00000
    260       3.4394      2.00000
    261       6.7608      0.00000
    262       6.8423      0.00000
 k-point     2 :       0.5000    0.0000    0.0000
  band No.  band energies     occupation
    259       3.0091      2.00000
    260       3.3746      2.00000
    261       6.7401      0.00000
    262       6.7662      0.00000
 k-point     3 :       0.0000    0.5000    0.0000
  band No.  band energies     occupation
    259       3.0316      2.00000
    260       3.3598      2.00000
    261       6.7137      0.00000
    262       6.9072      0.00000
 k-point     4 :       0.5000    0.5000    0.0000
  band No.  band energies     occupation
    259       3.0500      2.00000
    260       3.3951      2.00000
    261       6.6358      0.00000
    262       6.8412      0.00000
 k-point     5 :       0.0000    0.0000    0.5000
  band No.  band energies     occupation
    259       3.0445      2.00000
    260       3.4425      2.00000
    261       6.7539      0.00000
    262       6.8955      0.00000
 k-point     6 :      -0.3333    0.3333    0.0000
  band No.  band energies     occupation
    259       3.0471      2.00000
    260       3.4060      2.00000
    261       6.6597      0.00000
    262       6.8447      0.00000
```

The valence top lies at (0, 0, 0.5) and the conduction bottom at (0.5, 0.5, 0), so the gap is 6.6358 − 3.4425 = 3.193 eV. Among these points the least direct gap is 3.241 eV, at (0.5, 0.5, 0). At the same settings the hybrid thus changes the gap by +0.772 eV. Those settings, with no rVV10, a lower cutoff and fewer points, take the gap from r²SCAN+rVV10's 2.444 to 2.421 eV, which no error bar here covers. Against the gap of the spectrum's own bands, HSE06's lies 3.1933 − 2.4440 = 0.7493 eV higher. Moving all their empty levels up by that puts their least direct gap at 2.477 + 0.749 = 3.23 eV.

For an error bar both were run again on a 1×1×1 mesh. First r²SCAN, then HSE06:

```
 k-point     2 :       0.0000    0.0000    0.5000
  band No.  band energies     occupation
    259       3.5501      2.00000
    260       3.8947      2.00000
    261       6.4384      0.00000
    262       6.5509      0.00000
 k-point     3 :      -0.3333    0.3333    0.0000
  band No.  band energies     occupation
    259       3.5540      2.00000
    260       3.8623      2.00000
    261       6.3382      0.00000
    262       6.5266      0.00000
```

```
 k-point     1 :       0.0000    0.0000    0.0000
  band No.  band energies     occupation
    259       3.0350      2.00000
    260       3.4257      2.00000
    261       6.7734      0.00000
    262       6.8533      0.00000
 k-point     3 :      -0.3333    0.3333    0.0000
  band No.  band energies     occupation
    259       3.0466      2.00000
    260       3.4037      2.00000
    261       6.6595      0.00000
    262       6.8454      0.00000
```

Here the gaps are 6.3382 − 3.8947 = 2.443 eV and 6.6595 − 3.4257 = 3.234 eV, so the hybrid's change is +0.790 eV. HSE06's gaps on the two meshes differ by |3.1933 − 3.2338| = 0.0405 eV.

Heavy atoms' orbitals make up part of the band edges, so r²SCAN was also run with spinors and spin–orbit coupling, self-consistently on a 2×2×1 mesh with the band edges' own points added. These are the edges without the coupling, and then with it, where each level holds one electron.

```
 k-point     5 :       0.0000    0.0000    0.5000
  band No.  band energies     occupation
    259       3.3317      2.00000
    260       3.6762      2.00000
    261       6.2217      0.00000
    262       6.3338      0.00000
 k-point     4 :       0.5000    0.5000    0.0000
  band No.  band energies     occupation
    259       3.3378      2.00000
    260       3.6335      2.00000
    261       6.0972      0.00000
    262       6.3081      0.00000
```

```
 k-point     5 :       0.0000    0.0000    0.5000
  band No.  band energies     occupation
    517       3.4769      1.00000
    518       3.4769      1.00000
    519       3.7931      1.00000
    520       3.7931      1.00000
    521       6.1566      0.00000
    522       6.1566      0.00000
    523       6.2575      0.00000
    524       6.2575      0.00000
 k-point     4 :       0.5000    0.5000    0.0000
  band No.  band energies     occupation
    517       3.4806      1.00000
    518       3.4806      1.00000
    519       3.7531      1.00000
    520       3.7531      1.00000
    521       6.0554      0.00000
    522       6.0554      0.00000
    523       6.2475      0.00000
    524       6.2475      0.00000
```

The gap goes from 6.0972 − 3.6762 = 2.421 eV to 6.0554 − 3.7931 = 2.262 eV, a change of -0.159 eV. Added to HSE06's gap, that gives 3.03 eV. The spectrum below leaves the coupling out.

#### Which transitions are allowed

A transition's oscillator strength along an axis is f = ΔE |r|² / (ħ²/2m), with r the dipole between its two states, read from VASP's file WAVEDER. It is added up over degenerate levels, for one spin. ħ²/2m is 3.810 eV Å². Here and below, physical constants are CODATA's. V1 is the highest filled band and C1 the lowest empty one. Here a transition counts as allowed if f reaches 0.05 along some axis, as forbidden if it stays under 0.001, and as weak in between. These are the lowest at the points of the further run, among those from at most the 11 highest filled bands to at most the 7 lowest empty ones, with r²SCAN+rVV10's own energies.

At (-0.333, 0.333, 0):

| ΔE (eV) | From | To | r² along x, y, z (Å²) | f along x | f along y | f along z | Kind |
| --- | --- | --- | --- | --- | --- | --- | --- |
| 2.477 | V1 (Au d 69%, O p 15% and Au s 11%) | C1 (Ta d 79%) | 0.0054, 0.0113, 0.0000 | 0.0035 | 0.0073 | 0.0000 | weak |
| 2.667 | V1 (Au d 69%, O p 15% and Au s 11%) | C2 (Ta d 85%) | 0.0604, 0.0001, 0.0126 | 0.0423 | 0.0001 | 0.0088 | weak |
| 2.786 | V2 (Au d 69%, O p 16% and Au s 10%) | C1 (Ta d 79%) | 0.0014, 0.0022, 0.0009 | 0.0010 | 0.0016 | 0.0007 | weak |
| 2.871 | V1 (Au d 69%, O p 15% and Au s 11%) | C3 (Ta d 73% and O p 12%) | 0.0000, 0.0012, 0.0061 | 0.0000 | 0.0009 | 0.0046 | weak |
| 2.926 | V1 (Au d 69%, O p 15% and Au s 11%) | C4 (Ta d 71% and O p 13%) | 0.0000, 0.0061, 0.0141 | 0.0000 | 0.0047 | 0.0109 | weak |
| 2.977 | V2 (Au d 69%, O p 16% and Au s 10%) | C2 (Ta d 85%) | 0.0002, 0.0025, 0.0003 | 0.0001 | 0.0020 | 0.0003 | weak |
| 3.074 | V1 (Au d 69%, O p 15% and Au s 11%) | C5 (Ta d 61%, O p 16% and Au d 11%) | 0.0010, 0.0001, 0.0000 | 0.0008 | 0.0000 | 0.0000 | forbidden |
| 3.180 | V2 (Au d 69%, O p 16% and Au s 10%) | C3 (Ta d 73% and O p 12%) | 0.0017, 0.0288, 0.0000 | 0.0014 | 0.0240 | 0.0000 | weak |
| 3.235 | V1 (Au d 69%, O p 15% and Au s 11%) | C6 (Ta d 70% and O p 16%) | 0.0085, 0.0023, 0.0050 | 0.0072 | 0.0019 | 0.0042 | weak |
| 3.235 | V2 (Au d 69%, O p 16% and Au s 10%) | C4 (Ta d 71% and O p 13%) | 0.0042, 0.0215, 0.0003 | 0.0036 | 0.0183 | 0.0003 | weak |
| 3.326 | V3 (Au d 70%, O p 16% and Au s 11%) | C1 (Ta d 79%) | 0.1341, 0.0047, 0.0080 | 0.1171 | 0.0041 | 0.0070 | allowed |
| 3.357 | V1 (Au d 69%, O p 15% and Au s 11%) | C7 (Ta d 76% and O p 15%) | 0.0490, 0.0000, 0.0002 | 0.0432 | 0.0000 | 0.0001 | weak |

At (0, 0, 0.5):

| ΔE (eV) | From | To | r² along x, y, z (Å²) | f along x | f along y | f along z | Kind |
| --- | --- | --- | --- | --- | --- | --- | --- |
| 2.544 | V1 (Au d 68%, O p 16% and Au s 11%) | C1 (Ta d 81%) | 0.0275, 0.0105, 0.0008 | 0.0184 | 0.0070 | 0.0005 | weak |
| 2.657 | V1 (Au d 68%, O p 16% and Au s 11%) | C2 (Ta d 75%) | 0.0000, 0.0000, 0.0000 | 0.0000 | 0.0000 | 0.0000 | forbidden |
| 2.734 | V1 (Au d 68%, O p 16% and Au s 11%) | C3 (Ta d 66% and O p 15%) | 0.0471, 0.0327, 0.0142 | 0.0338 | 0.0235 | 0.0102 | weak |
| 2.769 | V1 (Au d 68%, O p 16% and Au s 11%) | C4 (Ta d 63%, O p 15% and Au d 11%) | 0.0000, 0.0000, 0.0000 | 0.0000 | 0.0000 | 0.0000 | forbidden |
| 2.891 | V2 (Au d 69%, O p 17% and Au s 10%) | C1 (Ta d 81%) | 0.0000, 0.0000, 0.0000 | 0.0000 | 0.0000 | 0.0000 | forbidden |
| 2.936 | V1 (Au d 68%, O p 16% and Au s 11%) | C5 (Ta d 86%) | 0.0086, 0.0024, 0.0331 | 0.0066 | 0.0019 | 0.0255 | weak |
| 3.003 | V2 (Au d 69%, O p 17% and Au s 10%) | C2 (Ta d 75%) | 0.0000, 0.0005, 0.0189 | 0.0000 | 0.0004 | 0.0149 | weak |
| 3.080 | V2 (Au d 69%, O p 17% and Au s 10%) | C3 (Ta d 66% and O p 15%) | 0.0000, 0.0000, 0.0000 | 0.0000 | 0.0000 | 0.0000 | forbidden |
| 3.115 | V2 (Au d 69%, O p 17% and Au s 10%) | C4 (Ta d 63%, O p 15% and Au d 11%) | 0.0013, 0.0167, 0.0378 | 0.0010 | 0.0136 | 0.0309 | weak |
| 3.129 | V1 (Au d 68%, O p 16% and Au s 11%) | C6 (Ta d 81% and O p 12%) | 0.0000, 0.0000, 0.0000 | 0.0000 | 0.0000 | 0.0000 | forbidden |
| 3.270 | V1 (Au d 68%, O p 16% and Au s 11%) | C7 (Ta d 72% and O p 16%) | 0.1288, 0.0003, 0.0223 | 0.1105 | 0.0002 | 0.0191 | allowed |
| 3.282 | V2 (Au d 69%, O p 17% and Au s 10%) | C5 (Ta d 86%) | 0.0000, 0.0000, 0.0000 | 0.0000 | 0.0000 | 0.0000 | forbidden |

At Γ:

| ΔE (eV) | From | To | r² along x, y, z (Å²) | f along x | f along y | f along z | Kind |
| --- | --- | --- | --- | --- | --- | --- | --- |
| 2.547 | V1 (Au d 68%, O p 16% and Au s 11%) | C1 (Ta d 85%) | 0.0324, 0.0174, 0.0000 | 0.0217 | 0.0116 | 0.0000 | weak |
| 2.615 | V1 (Au d 68%, O p 16% and Au s 11%) | C2 (Ta d 71% and O p 11%) | 0.0000, 0.0000, 0.0000 | 0.0000 | 0.0000 | 0.0000 | forbidden |
| 2.729 | V1 (Au d 68%, O p 16% and Au s 11%) | C3 (Ta d 71% and O p 12%) | 0.0000, 0.0000, 0.0000 | 0.0000 | 0.0000 | 0.0000 | forbidden |
| 2.740 | V1 (Au d 68%, O p 16% and Au s 11%) | C4 (Ta d 64% and O p 15%) | 0.0478, 0.0273, 0.0175 | 0.0344 | 0.0197 | 0.0126 | weak |
| 2.893 | V2 (Au d 69%, O p 16% and Au s 10%) | C1 (Ta d 85%) | 0.0000, 0.0000, 0.0000 | 0.0000 | 0.0000 | 0.0000 | forbidden |
| 2.929 | V1 (Au d 68%, O p 16% and Au s 11%) | C5 (Ta d 76% and O p 11%) | 0.0000, 0.0000, 0.0000 | 0.0000 | 0.0000 | 0.0000 | forbidden |
| 2.961 | V2 (Au d 69%, O p 16% and Au s 10%) | C2 (Ta d 71% and O p 11%) | 0.0022, 0.0059, 0.0010 | 0.0017 | 0.0046 | 0.0008 | weak |
| 3.075 | V2 (Au d 69%, O p 16% and Au s 10%) | C3 (Ta d 71% and O p 12%) | 0.0014, 0.0106, 0.0055 | 0.0011 | 0.0085 | 0.0044 | weak |
| 3.085 | V2 (Au d 69%, O p 16% and Au s 10%) | C4 (Ta d 64% and O p 15%) | 0.0000, 0.0000, 0.0000 | 0.0000 | 0.0000 | 0.0000 | forbidden |
| 3.151 | V1 (Au d 68%, O p 16% and Au s 11%) | C6 (Ta d 80% and O p 13%) | 0.0000, 0.0000, 0.0000 | 0.0000 | 0.0000 | 0.0000 | forbidden |
| 3.216 | V1 (Au d 68%, O p 16% and Au s 11%) | C7 (Ta d 74% and O p 14%) | 0.1033, 0.0003, 0.0388 | 0.0872 | 0.0002 | 0.0328 | allowed |
| 3.275 | V2 (Au d 69%, O p 16% and Au s 10%) | C5 (Ta d 76% and O p 11%) | 0.0053, 0.0005, 0.0208 | 0.0046 | 0.0004 | 0.0179 | weak |

The lowest transition, at (-0.333, 0.333, 0), goes from Au d 69%, O p 15% and Au s 11% to Ta d 79%. It is weak, with f = 0.007 along y. The lowest allowed one at the points listed lies 0.739 eV higher, at Γ.

#### The spectrum

These are rows of VASP's imaginary part, every 0.1 eV and then every 0.5, on the 3×3×2 mesh, from just under the gap, before any shift.

```
  frequency dependent IMAGINARY DIELECTRIC FUNCTION (independent particle, no local field effects) density-density
     E(ev)      X         Y         Z
    2.200000    0.000003    0.000007    0.000000
    2.300000    0.000397    0.000817    0.000013
    2.400000    0.010693    0.019573    0.000384
    2.500000    0.072758    0.101208    0.004110
    2.600000    0.209387    0.108861    0.024263
    2.700000    0.383268    0.071197    0.055937
    2.800000    0.218114    0.067967    0.095251
    2.900000    0.067454    0.054242    0.189079
    3.000000    0.040037    0.054819    0.132626
    3.100000    0.061462    0.160338    0.106328
    3.200000    0.243417    0.291734    0.167267
    3.300000    0.643839    0.153219    0.283718
    3.400000    0.755465    0.160790    0.324607
    3.500000    0.427102    0.382804    0.202900
    3.600000    0.338248    0.556397    0.279743
    3.700000    0.445189    0.722651    0.426552
    3.800000    0.531960    0.822600    0.590545
    3.900000    1.034426    1.040730    0.844358
    4.000000    1.429357    1.645590    1.005290
    4.100000    1.203640    1.416214    1.114360
    4.200000    1.043804    1.254330    1.001746
    4.300000    1.006428    1.436219    1.008716
    4.400000    1.606216    1.606872    1.472978
    4.500000    2.286257    1.606829    1.735867
    4.600000    2.531678    1.709601    2.047843
    4.700000    2.730247    2.278890    2.572408
    4.800000    2.871488    2.709267    2.916009
    4.900000    2.734035    2.767441    3.214773
    5.000000    3.023296    3.353102    4.272037
    5.100000    3.565486    4.067094    4.952207
    5.200000    4.190865    4.829190    4.944446
    5.300000    5.284445    5.649565    5.302688
    5.400000    6.071908    5.687103    5.569840
    5.500000    6.382877    5.711856    5.336629
    5.600000    6.469705    6.525205    5.349740
    5.700000    5.982106    6.814105    5.436748
    5.800000    5.253030    6.391032    5.752603
    5.900000    4.815635    6.113219    6.066046
    6.000000    4.828542    5.819964    5.992307
    6.100000    5.122149    5.587771    5.634133
    6.200000    5.286480    5.240219    5.440524
    6.300000    5.017209    4.858951    5.025557
    6.400000    4.741277    4.438199    4.631370
    6.500000    4.445694    4.307043    4.518277
    6.600000    4.178902    4.230296    4.308568
    6.700000    4.045207    4.079221    4.235625
    6.800000    3.857255    4.087672    4.114398
    6.900000    3.683139    4.410579    4.171007
    7.000000    3.831480    4.445850    4.226942
    7.100000    3.994279    4.435073    4.035243
    7.200000    3.942930    4.457629    3.834172
    7.300000    3.708847    4.041168    3.545552
    7.400000    3.392011    3.693617    3.276462
    7.500000    3.133097    3.621978    3.071600
    7.600000    2.978410    3.548827    2.884628
    7.700000    2.845699    3.434929    2.704816
    7.800000    2.616006    3.154930    2.553595
    7.900000    2.349854    2.852340    2.498795
    8.000000    2.284627    2.792952    2.451682
    8.100000    2.315637    2.841147    2.327853
    8.200000    2.205315    2.713095    2.213602
    8.300000    2.159294    2.570177    2.148241
    8.400000    2.206250    2.379912    2.121748
    8.500000    2.163516    2.380103    2.112725
    8.600000    2.179810    2.477763    2.181618
    8.700000    2.217780    2.542129    2.220979
    8.800000    2.307863    2.518839    2.205645
    8.900000    2.446377    2.465265    2.319522
    9.000000    2.469414    2.488943    2.354002
    9.100000    2.579240    2.591928    2.411838
    9.200000    2.597363    2.579473    2.426177
    9.300000    2.524260    2.582015    2.562420
    9.400000    2.649125    2.735974    2.810126
    9.500000    2.865972    2.803203    2.863219
    9.600000    2.905613    2.873906    3.015409
    9.700000    2.984794    2.992781    3.026589
    9.800000    3.104992    3.041517    3.118481
    9.900000    3.110019    2.982788    3.196829
   10.000000    3.206714    2.987783    3.122847
   10.100000    3.471838    2.994547    3.165218
   10.200000    3.475396    3.085603    3.273725
   10.300000    3.483691    3.200477    3.184078
   10.400000    3.387725    3.128132    3.071372
   10.500000    3.299532    3.132466    3.027223
   10.600000    3.196529    3.169518    2.877057
   10.700000    3.020778    3.118160    2.797176
   10.800000    2.898958    3.086099    2.800102
   10.900000    2.895078    3.185253    2.880640
   11.000000    2.885675    3.203344    2.784932
   11.100000    2.783734    3.026860    2.765039
   11.200000    2.700302    3.004909    2.792888
   11.300000    2.659495    2.921186    2.694583
   11.400000    2.621962    2.835161    2.732278
   11.500000    2.604945    2.865880    2.823593
   11.600000    2.529080    2.813851    2.759068
   11.700000    2.380853    2.733938    2.647981
   11.800000    2.369320    2.719372    2.579209
   11.900000    2.357593    2.744649    2.494731
   12.000000    2.245584    2.792068    2.441567
   12.100000    2.142426    2.735841    2.430525
   12.200000    2.124283    2.586855    2.331715
   12.300000    2.065928    2.405353    2.231773
   12.400000    1.991146    2.393618    2.201008
   12.500000    2.017320    2.405226    2.168089
   13.000000    1.660640    1.919107    1.892699
   13.500000    1.515068    1.617158    1.624343
   14.000000    1.346858    1.443209    1.435901
   14.500000    1.346983    1.268910    1.291151
   15.000000    1.354758    1.184306    1.301173
   15.500000    1.318100    1.130569    1.296165
   16.000000    1.208390    1.143418    1.214381
   16.500000    1.419287    1.129449    1.304169
   17.000000    1.368447    1.215484    1.414109
   17.500000    1.364956    1.302292    1.422688
   18.000000    1.435232    1.428645    1.502523
   18.500000    1.366657    1.430044    1.437793
   19.000000    1.513255    1.294567    1.374412
   19.500000    1.455912    1.409958    1.395475
   20.000000    1.528601    1.380147    1.452732
   20.500000    1.649836    1.417900    1.473820
   21.000000    1.712673    1.574667    1.590295
   21.500000    1.433704    1.382911    1.538826
   22.000000    1.324181    1.225904    1.456080
```

Every transition under 30 eV was moved up by the 0.749 eV that brings the gap to HSE06's, with its dipole kept, and ε₁ was found again. That takes the mean static permittivity from 4.19 to 3.91, with principal values from 3.83 to 4.03.

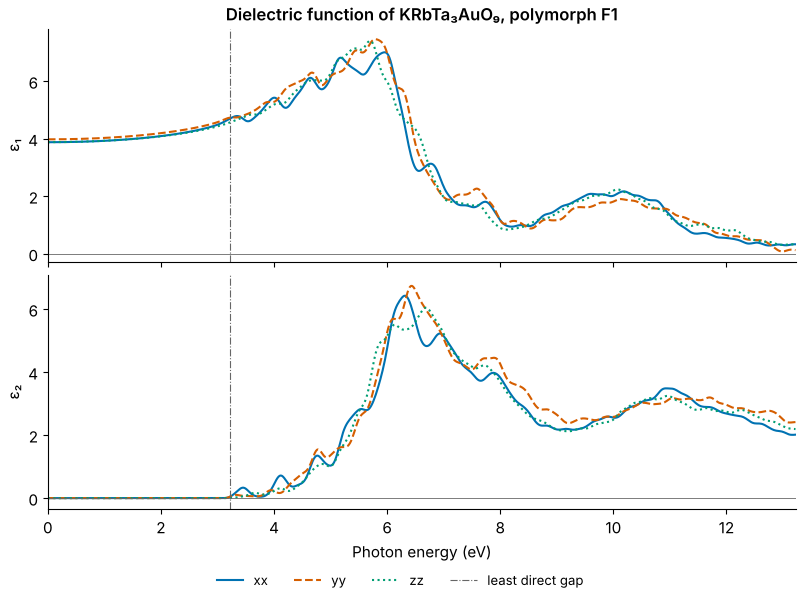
Ordering F1-1 (P-1). The real (top) and imaginary (bottom) diagonal parts of the dielectric tensor from independent transitions in r²SCAN+rVV10, moved up by 0.75 eV to HSE06's gap, smoothed by 0.05 eV.

The table gives the tensor that results, in the axes above, each value as a mean over 0.02 eV. The complex index is n + ik = √ε, the absorption coefficient is α = 4πk/λ, and the reflectance face on is |(√ε − 1)/(√ε + 1)|². In the table n, k and α are those of the mean of the tensor's diagonal, and R is the mean over its three principal polarisations.

| Energy (eV) | ε₁ xx | ε₁ yy | ε₁ zz | ε₁ xy | ε₁ xz | ε₁ yz | ε₂ xx | ε₂ yy | ε₂ zz | ε₂ xy | ε₂ xz | ε₂ yz | n | k | α (1/µm) | R (%) |
| --- | --- | --- | --- | --- | --- | --- | --- | --- | --- | --- | --- | --- | --- | --- | --- | --- |
| 0.0 | 3.88 | 3.98 | 3.88 | 0.02 | 0.01 | -0.08 | 0.00 | 0.00 | 0.00 | 0.00 | 0.00 | 0.00 | 1.978 | 0.000 | 0.00 | 10.8 |
| 0.5 | 3.89 | 3.99 | 3.89 | 0.02 | 0.01 | -0.09 | 0.00 | 0.00 | 0.00 | 0.00 | 0.00 | 0.00 | 1.981 | 0.000 | 0.00 | 10.8 |
| 1.0 | 3.92 | 4.03 | 3.93 | 0.02 | 0.01 | -0.09 | 0.00 | 0.00 | 0.00 | 0.00 | 0.00 | 0.00 | 1.990 | 0.000 | 0.00 | 11.0 |
| 1.5 | 3.99 | 4.09 | 3.99 | 0.01 | 0.01 | -0.09 | 0.00 | 0.00 | 0.00 | 0.00 | 0.00 | 0.00 | 2.006 | 0.000 | 0.00 | 11.2 |
| 2.0 | 4.09 | 4.19 | 4.08 | 0.01 | 0.01 | -0.10 | 0.00 | 0.00 | 0.00 | 0.00 | 0.00 | 0.00 | 2.030 | 0.000 | 0.00 | 11.6 |
| 2.3 | 4.17 | 4.27 | 4.16 | 0.01 | 0.01 | -0.10 | 0.00 | 0.00 | 0.00 | 0.00 | 0.00 | 0.00 | 2.050 | 0.000 | 0.00 | 11.8 |
| 2.4 | 4.20 | 4.30 | 4.19 | 0.01 | 0.01 | -0.10 | 0.00 | 0.00 | 0.00 | 0.00 | 0.00 | 0.00 | 2.057 | 0.000 | 0.00 | 12.0 |
| 2.5 | 4.24 | 4.34 | 4.22 | 0.01 | 0.01 | -0.10 | 0.00 | 0.00 | 0.00 | 0.00 | 0.00 | 0.00 | 2.065 | 0.000 | 0.00 | 12.1 |
| 2.6 | 4.28 | 4.38 | 4.25 | 0.01 | 0.01 | -0.10 | 0.00 | 0.00 | 0.00 | 0.00 | 0.00 | 0.00 | 2.074 | 0.000 | 0.00 | 12.2 |
| 2.7 | 4.32 | 4.42 | 4.29 | 0.01 | 0.01 | -0.11 | 0.00 | 0.00 | 0.00 | 0.00 | 0.00 | 0.00 | 2.084 | 0.000 | 0.00 | 12.4 |
| 2.8 | 4.37 | 4.46 | 4.33 | 0.00 | 0.01 | -0.11 | 0.00 | 0.00 | 0.00 | 0.00 | 0.00 | 0.00 | 2.094 | 0.000 | 0.00 | 12.5 |
| 2.9 | 4.42 | 4.51 | 4.38 | 0.00 | 0.01 | -0.11 | 0.00 | 0.00 | 0.00 | 0.00 | 0.00 | 0.00 | 2.106 | 0.000 | 0.00 | 12.7 |
| 3.0 | 4.48 | 4.57 | 4.43 | -0.01 | 0.01 | -0.11 | 0.00 | 0.00 | 0.00 | 0.00 | 0.00 | 0.00 | 2.120 | 0.000 | 0.00 | 12.9 |
| 3.1 | 4.57 | 4.65 | 4.48 | -0.02 | 0.02 | -0.11 | 0.00 | 0.00 | 0.00 | 0.00 | 0.00 | 0.00 | 2.137 | 0.000 | 0.00 | 13.1 |
| 3.2 | 4.68 | 4.74 | 4.55 | -0.04 | 0.03 | -0.12 | 0.00 | 0.00 | 0.00 | 0.00 | 0.00 | 0.00 | 2.157 | 0.000 | 0.00 | 13.4 |
| 3.3 | 4.78 | 4.73 | 4.63 | 0.01 | 0.04 | -0.11 | 0.14 | 0.13 | 0.01 | -0.09 | 0.03 | -0.01 | 2.171 | 0.021 | 0.70 | 13.6 |
| 3.4 | 4.79 | 4.75 | 4.70 | 0.06 | 0.00 | -0.09 | 0.32 | 0.08 | 0.04 | -0.04 | 0.08 | 0.01 | 2.180 | 0.033 | 1.15 | 13.8 |
| 3.5 | 4.59 | 4.84 | 4.78 | 0.04 | -0.07 | -0.10 | 0.33 | 0.08 | 0.07 | -0.03 | 0.03 | 0.05 | 2.177 | 0.036 | 1.29 | 13.7 |
| 3.6 | 4.63 | 4.92 | 4.86 | 0.06 | -0.05 | -0.13 | 0.11 | 0.06 | 0.15 | -0.02 | -0.04 | 0.06 | 2.191 | 0.024 | 0.89 | 13.9 |
| 3.7 | 4.81 | 5.03 | 4.83 | 0.05 | 0.01 | -0.17 | 0.05 | 0.05 | 0.17 | 0.00 | -0.05 | 0.05 | 2.212 | 0.021 | 0.78 | 14.2 |
| 3.8 | 5.01 | 5.20 | 4.92 | 0.04 | 0.04 | -0.16 | 0.04 | 0.08 | 0.10 | 0.01 | -0.01 | 0.04 | 2.246 | 0.016 | 0.62 | 14.7 |
| 3.9 | 5.27 | 5.30 | 5.07 | 0.04 | 0.03 | -0.19 | 0.12 | 0.25 | 0.13 | -0.02 | 0.05 | 0.09 | 2.284 | 0.037 | 1.47 | 15.3 |
| 4.0 | 5.48 | 5.24 | 5.20 | 0.11 | -0.08 | -0.28 | 0.43 | 0.24 | 0.22 | 0.01 | 0.04 | 0.05 | 2.304 | 0.064 | 2.60 | 15.6 |
| 4.1 | 5.28 | 5.45 | 5.22 | 0.09 | -0.05 | -0.28 | 0.78 | 0.13 | 0.34 | 0.11 | -0.09 | -0.01 | 2.308 | 0.091 | 3.77 | 15.7 |
| 4.2 | 5.01 | 5.75 | 5.23 | -0.02 | 0.02 | -0.26 | 0.59 | 0.26 | 0.25 | 0.15 | -0.05 | -0.02 | 2.309 | 0.080 | 3.39 | 15.7 |
| 4.3 | 5.22 | 5.85 | 5.48 | -0.08 | -0.02 | -0.28 | 0.34 | 0.50 | 0.22 | 0.09 | -0.05 | 0.04 | 2.351 | 0.075 | 3.25 | 16.3 |
| 4.4 | 5.52 | 5.95 | 5.69 | -0.09 | 0.01 | -0.41 | 0.40 | 0.62 | 0.36 | 0.05 | -0.11 | 0.06 | 2.394 | 0.097 | 4.31 | 16.9 |
| 4.5 | 5.74 | 6.02 | 5.85 | -0.05 | 0.06 | -0.57 | 0.45 | 0.79 | 0.49 | 0.04 | -0.09 | -0.08 | 2.426 | 0.119 | 5.43 | 17.4 |
| 4.6 | 6.13 | 6.19 | 6.02 | -0.13 | 0.10 | -0.61 | 0.74 | 0.88 | 0.72 | 0.11 | -0.12 | -0.32 | 2.478 | 0.157 | 7.32 | 18.2 |
| 4.7 | 6.09 | 6.37 | 6.03 | -0.25 | 0.21 | -0.49 | 1.30 | 1.37 | 0.93 | -0.03 | -0.03 | -0.62 | 2.494 | 0.241 | 11.46 | 18.7 |
| 4.8 | 5.69 | 5.86 | 6.04 | -0.13 | 0.13 | -0.10 | 1.37 | 1.62 | 1.08 | -0.14 | 0.09 | -0.71 | 2.438 | 0.278 | 13.53 | 18.1 |
| 4.9 | 5.75 | 5.89 | 6.00 | -0.08 | 0.06 | 0.10 | 1.10 | 1.24 | 1.08 | -0.07 | 0.05 | -0.45 | 2.436 | 0.234 | 11.62 | 17.9 |
| 5.0 | 6.07 | 6.19 | 6.25 | -0.11 | 0.08 | 0.01 | 0.99 | 1.36 | 0.96 | -0.08 | 0.07 | -0.31 | 2.494 | 0.221 | 11.21 | 18.6 |
| 5.1 | 6.70 | 6.30 | 6.71 | -0.16 | 0.02 | -0.03 | 1.23 | 1.54 | 1.24 | -0.08 | 0.06 | -0.34 | 2.577 | 0.260 | 13.41 | 19.9 |
| 5.2 | 6.86 | 6.32 | 6.79 | -0.20 | 0.07 | -0.01 | 2.02 | 1.64 | 1.64 | -0.20 | -0.03 | -0.33 | 2.602 | 0.340 | 17.90 | 20.5 |
| 5.3 | 6.58 | 6.58 | 6.95 | -0.08 | 0.14 | -0.02 | 2.42 | 1.60 | 1.86 | -0.30 | 0.07 | -0.41 | 2.617 | 0.374 | 20.11 | 20.9 |
| 5.4 | 6.45 | 7.05 | 7.16 | 0.03 | 0.10 | 0.07 | 2.63 | 1.95 | 2.30 | -0.19 | 0.10 | -0.50 | 2.660 | 0.432 | 23.63 | 21.7 |
| 5.5 | 6.31 | 7.07 | 7.09 | -0.16 | 0.08 | 0.34 | 2.84 | 2.58 | 2.81 | -0.14 | 0.18 | -0.60 | 2.663 | 0.515 | 28.69 | 22.2 |
| 5.6 | 6.17 | 6.95 | 7.14 | -0.13 | -0.08 | 0.70 | 2.79 | 2.70 | 2.96 | -0.46 | 0.20 | -0.32 | 2.653 | 0.531 | 30.13 | 22.2 |
| 5.7 | 6.52 | 7.35 | 7.52 | 0.13 | -0.12 | 0.74 | 2.83 | 2.99 | 3.68 | -0.45 | 0.03 | 0.18 | 2.732 | 0.579 | 33.46 | 23.4 |
| 5.8 | 6.83 | 7.49 | 7.06 | 0.21 | -0.07 | 0.33 | 3.26 | 3.74 | 4.72 | -0.39 | 0.03 | 0.60 | 2.762 | 0.707 | 41.57 | 24.6 |
| 5.9 | 6.98 | 7.39 | 6.26 | 0.34 | -0.08 | -0.21 | 3.89 | 4.42 | 5.00 | -0.34 | -0.07 | 0.41 | 2.744 | 0.809 | 48.36 | 25.3 |
| 6.0 | 7.06 | 7.06 | 6.02 | 0.46 | 0.00 | -0.18 | 4.71 | 5.32 | 5.07 | -0.22 | -0.03 | 0.17 | 2.748 | 0.916 | 55.69 | 26.2 |
| 6.1 | 6.44 | 6.12 | 5.51 | 0.51 | -0.08 | -0.34 | 5.82 | 5.78 | 5.56 | 0.09 | -0.11 | 0.12 | 2.676 | 1.069 | 66.08 | 27.0 |
| 6.2 | 5.47 | 5.71 | 4.86 | 0.22 | -0.02 | -0.33 | 6.21 | 5.58 | 5.42 | 0.35 | -0.32 | -0.18 | 2.568 | 1.117 | 70.19 | 26.5 |
| 6.3 | 4.60 | 5.73 | 4.68 | -0.21 | 0.42 | -0.12 | 6.49 | 6.09 | 5.34 | 0.32 | -0.49 | -0.27 | 2.530 | 1.180 | 75.37 | 27.0 |
| 6.4 | 3.53 | 4.83 | 4.49 | -0.46 | 0.84 | -0.07 | 6.26 | 6.82 | 5.37 | -0.12 | -0.03 | -0.30 | 2.427 | 1.267 | 82.21 | 27.5 |
| 6.5 | 2.90 | 3.74 | 4.36 | -0.29 | 0.75 | 0.27 | 5.60 | 6.61 | 5.59 | -0.49 | 0.53 | -0.32 | 2.306 | 1.287 | 84.76 | 26.8 |
| 6.6 | 2.88 | 3.25 | 3.99 | -0.03 | 0.32 | 0.34 | 4.95 | 6.21 | 5.91 | -0.64 | 0.84 | 0.15 | 2.234 | 1.273 | 85.19 | 25.8 |
| 6.7 | 3.09 | 2.84 | 3.28 | 0.18 | -0.12 | -0.07 | 4.79 | 5.95 | 6.12 | -0.64 | 0.76 | 0.33 | 2.176 | 1.291 | 87.65 | 25.8 |
| 6.8 | 3.17 | 2.55 | 2.66 | 0.35 | -0.25 | -0.29 | 4.95 | 5.68 | 5.79 | -0.68 | 0.45 | 0.07 | 2.114 | 1.295 | 89.23 | 25.7 |
| 6.9 | 2.85 | 2.20 | 2.31 | 0.61 | -0.13 | -0.23 | 5.26 | 5.44 | 5.55 | -0.60 | 0.37 | -0.08 | 2.049 | 1.321 | 92.41 | 25.9 |
| 7.0 | 2.29 | 1.95 | 1.93 | 0.71 | -0.17 | -0.22 | 5.17 | 5.06 | 5.23 | -0.44 | 0.46 | -0.15 | 1.951 | 1.321 | 93.76 | 25.5 |
| 7.1 | 1.99 | 1.84 | 1.77 | 0.83 | -0.29 | -0.11 | 4.87 | 4.63 | 4.78 | -0.37 | 0.48 | -0.29 | 1.868 | 1.274 | 91.66 | 24.4 |
| 7.2 | 1.77 | 2.01 | 1.82 | 1.03 | -0.48 | 0.06 | 4.62 | 4.32 | 4.57 | -0.16 | 0.38 | -0.22 | 1.836 | 1.226 | 89.48 | 23.7 |
| 7.3 | 1.67 | 2.07 | 1.74 | 0.96 | -0.50 | 0.08 | 4.29 | 4.29 | 4.40 | 0.16 | 0.19 | -0.12 | 1.806 | 1.198 | 88.63 | 23.0 |
| 7.4 | 1.69 | 2.04 | 1.74 | 0.86 | -0.40 | 0.06 | 4.11 | 4.17 | 4.29 | 0.25 | 0.11 | -0.08 | 1.788 | 1.172 | 87.88 | 22.3 |
| 7.5 | 1.61 | 2.16 | 1.66 | 0.83 | -0.39 | 0.11 | 3.98 | 4.04 | 4.16 | 0.33 | 0.19 | -0.03 | 1.768 | 1.149 | 87.31 | 21.7 |
| 7.6 | 1.64 | 2.32 | 1.72 | 0.88 | -0.57 | 0.08 | 3.73 | 4.25 | 4.10 | 0.47 | 0.17 | 0.12 | 1.781 | 1.130 | 87.08 | 21.5 |
| 7.7 | 1.82 | 2.04 | 1.58 | 0.78 | -0.65 | -0.11 | 3.72 | 4.47 | 4.25 | 0.70 | -0.10 | 0.18 | 1.780 | 1.164 | 90.87 | 22.0 |
| 7.8 | 1.78 | 1.82 | 1.25 | 0.67 | -0.46 | -0.21 | 3.94 | 4.42 | 4.15 | 0.86 | -0.24 | 0.09 | 1.744 | 1.195 | 94.44 | 22.3 |
| 7.9 | 1.46 | 1.59 | 1.05 | 0.42 | -0.40 | -0.29 | 3.99 | 4.48 | 3.94 | 1.09 | -0.19 | 0.08 | 1.693 | 1.223 | 97.95 | 22.5 |
| 8.0 | 1.15 | 1.11 | 0.88 | 0.01 | -0.44 | -0.43 | 3.85 | 4.30 | 3.69 | 1.07 | -0.25 | -0.06 | 1.601 | 1.233 | 99.94 | 22.5 |
| 8.1 | 0.96 | 1.01 | 0.83 | -0.22 | -0.39 | -0.38 | 3.53 | 3.80 | 3.40 | 0.81 | -0.36 | -0.28 | 1.522 | 1.175 | 96.45 | 21.3 |
| 8.2 | 0.93 | 1.15 | 0.86 | -0.21 | -0.29 | -0.26 | 3.26 | 3.64 | 3.16 | 0.61 | -0.45 | -0.35 | 1.495 | 1.122 | 93.22 | 20.1 |
| 8.3 | 0.98 | 1.13 | 0.89 | -0.17 | -0.15 | -0.17 | 3.03 | 3.59 | 2.99 | 0.56 | -0.46 | -0.39 | 1.475 | 1.085 | 91.26 | 19.0 |
| 8.4 | 1.00 | 1.03 | 0.93 | -0.20 | -0.05 | -0.09 | 2.93 | 3.51 | 2.79 | 0.55 | -0.42 | -0.39 | 1.452 | 1.060 | 90.23 | 18.3 |
| 8.5 | 0.95 | 0.87 | 1.01 | -0.28 | 0.00 | -0.04 | 2.74 | 3.31 | 2.62 | 0.54 | -0.36 | -0.38 | 1.411 | 1.025 | 88.28 | 17.5 |
| 8.6 | 1.00 | 0.89 | 1.13 | -0.40 | 0.00 | 0.00 | 2.47 | 2.98 | 2.52 | 0.46 | -0.33 | -0.38 | 1.387 | 0.958 | 83.47 | 16.0 |
| 8.7 | 1.22 | 1.09 | 1.20 | -0.44 | 0.05 | 0.06 | 2.29 | 2.80 | 2.47 | 0.31 | -0.36 | -0.39 | 1.405 | 0.896 | 79.00 | 14.7 |
| 8.8 | 1.38 | 1.21 | 1.22 | -0.45 | 0.15 | 0.16 | 2.32 | 2.83 | 2.39 | 0.19 | -0.31 | -0.37 | 1.429 | 0.879 | 78.44 | 14.5 |
| 8.9 | 1.40 | 1.15 | 1.29 | -0.35 | 0.16 | 0.19 | 2.26 | 2.77 | 2.26 | 0.04 | -0.21 | -0.27 | 1.419 | 0.857 | 77.26 | 14.0 |
| 9.0 | 1.53 | 1.16 | 1.41 | -0.25 | 0.11 | 0.17 | 2.16 | 2.66 | 2.17 | 0.05 | -0.19 | -0.25 | 1.427 | 0.817 | 74.54 | 13.1 |
| 9.1 | 1.67 | 1.20 | 1.54 | -0.23 | 0.15 | 0.21 | 2.19 | 2.47 | 2.13 | 0.02 | -0.23 | -0.24 | 1.444 | 0.784 | 72.31 | 12.6 |
| 9.2 | 1.70 | 1.42 | 1.65 | -0.17 | 0.24 | 0.24 | 2.20 | 2.35 | 2.12 | 0.01 | -0.16 | -0.16 | 1.471 | 0.756 | 70.48 | 12.2 |
| 9.3 | 1.81 | 1.59 | 1.79 | -0.16 | 0.23 | 0.18 | 2.16 | 2.43 | 2.14 | 0.02 | -0.03 | -0.09 | 1.510 | 0.743 | 70.00 | 12.0 |
| 9.4 | 1.91 | 1.63 | 1.84 | -0.12 | 0.11 | 0.13 | 2.20 | 2.52 | 2.22 | -0.02 | 0.05 | -0.14 | 1.536 | 0.753 | 71.75 | 12.3 |
| 9.5 | 2.02 | 1.60 | 1.87 | -0.02 | -0.01 | 0.20 | 2.24 | 2.54 | 2.20 | -0.02 | -0.03 | -0.17 | 1.548 | 0.751 | 72.32 | 12.4 |
| 9.6 | 2.10 | 1.62 | 2.01 | 0.00 | 0.02 | 0.23 | 2.38 | 2.49 | 2.25 | 0.10 | -0.15 | -0.13 | 1.574 | 0.754 | 73.40 | 12.6 |
| 9.7 | 2.05 | 1.71 | 2.01 | -0.10 | 0.15 | 0.28 | 2.47 | 2.46 | 2.36 | 0.13 | -0.16 | -0.08 | 1.585 | 0.767 | 75.39 | 13.0 |
| 9.8 | 2.08 | 1.80 | 2.04 | -0.14 | 0.16 | 0.27 | 2.51 | 2.55 | 2.38 | 0.06 | -0.05 | 0.05 | 1.603 | 0.774 | 76.87 | 13.2 |
| 9.9 | 2.02 | 1.76 | 2.08 | -0.10 | 0.10 | 0.14 | 2.61 | 2.60 | 2.41 | -0.01 | -0.05 | 0.12 | 1.606 | 0.791 | 79.37 | 13.4 |
| 10.0 | 1.99 | 1.80 | 2.20 | -0.02 | 0.16 | 0.04 | 2.54 | 2.56 | 2.47 | 0.00 | -0.07 | 0.05 | 1.615 | 0.781 | 79.18 | 13.3 |
| 10.1 | 2.13 | 1.91 | 2.25 | -0.01 | 0.16 | 0.08 | 2.58 | 2.65 | 2.71 | 0.03 | 0.01 | -0.02 | 1.655 | 0.800 | 81.85 | 13.9 |
| 10.2 | 2.19 | 1.88 | 2.12 | 0.03 | 0.10 | 0.13 | 2.76 | 2.78 | 2.83 | 0.03 | 0.00 | 0.01 | 1.664 | 0.839 | 86.73 | 14.7 |
| 10.3 | 2.06 | 1.85 | 2.10 | 0.06 | 0.15 | 0.09 | 2.92 | 2.83 | 2.94 | 0.10 | 0.00 | 0.07 | 1.663 | 0.871 | 90.90 | 15.3 |
| 10.4 | 2.03 | 1.83 | 1.94 | 0.03 | 0.12 | 0.04 | 2.92 | 2.93 | 3.05 | 0.16 | 0.08 | 0.04 | 1.655 | 0.897 | 94.57 | 15.7 |
| 10.5 | 1.99 | 1.72 | 1.88 | -0.05 | 0.08 | 0.05 | 3.07 | 3.04 | 3.06 | 0.20 | 0.07 | 0.05 | 1.649 | 0.925 | 98.49 | 16.2 |
| 10.6 | 1.87 | 1.59 | 1.78 | -0.12 | 0.07 | 0.02 | 3.11 | 3.01 | 3.17 | 0.13 | 0.08 | 0.06 | 1.628 | 0.951 | 102.20 | 16.6 |
| 10.7 | 1.85 | 1.58 | 1.59 | -0.06 | 0.04 | -0.03 | 3.14 | 2.97 | 3.17 | 0.04 | 0.10 | 0.06 | 1.611 | 0.959 | 104.06 | 16.7 |
| 10.8 | 1.85 | 1.56 | 1.56 | 0.04 | -0.02 | -0.05 | 3.34 | 3.00 | 3.11 | 0.11 | 0.10 | 0.04 | 1.615 | 0.975 | 106.76 | 17.1 |
| 10.9 | 1.55 | 1.57 | 1.50 | 0.00 | -0.07 | -0.11 | 3.50 | 3.01 | 3.23 | 0.19 | 0.03 | 0.00 | 1.603 | 1.014 | 111.98 | 17.8 |
| 11.0 | 1.35 | 1.51 | 1.26 | -0.05 | 0.00 | -0.07 | 3.48 | 3.18 | 3.26 | 0.24 | -0.01 | -0.09 | 1.574 | 1.049 | 117.00 | 18.5 |
| 11.1 | 1.11 | 1.33 | 1.12 | -0.15 | -0.03 | -0.02 | 3.46 | 3.16 | 3.10 | 0.25 | 0.08 | -0.06 | 1.523 | 1.064 | 119.72 | 18.7 |
| 11.2 | 0.97 | 1.29 | 1.07 | -0.17 | -0.13 | -0.04 | 3.32 | 3.12 | 3.06 | 0.16 | -0.01 | -0.04 | 1.495 | 1.059 | 120.21 | 18.6 |
| 11.3 | 0.84 | 1.23 | 0.96 | -0.17 | -0.07 | -0.09 | 3.27 | 3.16 | 2.96 | 0.19 | -0.12 | -0.07 | 1.466 | 1.066 | 122.15 | 18.8 |
| 11.4 | 0.70 | 1.12 | 0.96 | -0.24 | 0.03 | -0.04 | 3.11 | 3.15 | 2.83 | 0.16 | -0.13 | -0.15 | 1.431 | 1.058 | 122.29 | 18.6 |
| 11.5 | 0.69 | 1.06 | 1.02 | -0.24 | 0.08 | 0.02 | 2.95 | 3.10 | 2.79 | 0.10 | -0.08 | -0.09 | 1.417 | 1.039 | 121.16 | 18.2 |
| 11.6 | 0.73 | 1.06 | 1.03 | -0.23 | 0.09 | -0.03 | 2.89 | 3.12 | 2.85 | 0.07 | -0.03 | -0.07 | 1.421 | 1.039 | 122.15 | 18.2 |
| 11.7 | 0.69 | 0.92 | 0.89 | -0.23 | 0.09 | -0.06 | 2.90 | 3.23 | 2.85 | 0.06 | 0.02 | -0.11 | 1.403 | 1.067 | 126.51 | 18.9 |
| 11.8 | 0.58 | 0.71 | 0.89 | -0.26 | 0.02 | -0.01 | 2.84 | 3.10 | 2.74 | 0.04 | 0.06 | -0.18 | 1.362 | 1.062 | 127.03 | 18.8 |
| 11.9 | 0.56 | 0.71 | 0.88 | -0.26 | -0.03 | 0.05 | 2.73 | 3.00 | 2.79 | -0.02 | 0.01 | -0.14 | 1.350 | 1.052 | 126.83 | 18.6 |
| 12.0 | 0.55 | 0.63 | 0.78 | -0.22 | -0.03 | 0.03 | 2.68 | 2.97 | 2.74 | -0.04 | -0.02 | -0.12 | 1.328 | 1.053 | 128.10 | 18.7 |
| 12.1 | 0.52 | 0.60 | 0.83 | -0.25 | -0.04 | 0.04 | 2.64 | 2.87 | 2.69 | -0.05 | -0.05 | -0.13 | 1.315 | 1.040 | 127.51 | 18.4 |
| 12.2 | 0.49 | 0.62 | 0.80 | -0.23 | 0.00 | 0.06 | 2.61 | 2.85 | 2.79 | -0.13 | -0.11 | -0.10 | 1.315 | 1.046 | 129.36 | 18.6 |
| 12.3 | 0.40 | 0.53 | 0.63 | -0.15 | 0.07 | 0.04 | 2.59 | 2.86 | 2.81 | -0.16 | -0.11 | -0.09 | 1.288 | 1.067 | 133.02 | 19.2 |
| 12.4 | 0.33 | 0.48 | 0.52 | -0.10 | 0.12 | 0.03 | 2.45 | 2.77 | 2.70 | -0.11 | -0.05 | -0.08 | 1.248 | 1.057 | 132.79 | 19.1 |
| 12.5 | 0.39 | 0.48 | 0.48 | -0.12 | 0.07 | -0.01 | 2.36 | 2.73 | 2.61 | -0.12 | 0.01 | -0.08 | 1.235 | 1.038 | 131.56 | 18.7 |
| 12.6 | 0.37 | 0.47 | 0.42 | -0.06 | 0.03 | -0.01 | 2.38 | 2.72 | 2.55 | -0.13 | -0.06 | -0.14 | 1.226 | 1.040 | 132.76 | 18.8 |
| 12.7 | 0.28 | 0.42 | 0.42 | -0.04 | 0.11 | 0.01 | 2.30 | 2.77 | 2.45 | -0.07 | -0.08 | -0.14 | 1.206 | 1.039 | 133.76 | 18.9 |
| 12.8 | 0.28 | 0.27 | 0.40 | -0.08 | 0.14 | 0.00 | 2.19 | 2.77 | 2.45 | -0.03 | -0.03 | -0.16 | 1.185 | 1.042 | 135.16 | 19.1 |
| 12.9 | 0.33 | 0.12 | 0.32 | -0.13 | 0.16 | 0.02 | 2.13 | 2.68 | 2.38 | -0.07 | 0.00 | -0.18 | 1.154 | 1.037 | 135.55 | 19.2 |
| 13.0 | 0.30 | 0.06 | 0.30 | -0.12 | 0.15 | 0.03 | 2.12 | 2.48 | 2.28 | -0.12 | 0.08 | -0.20 | 1.122 | 1.021 | 134.55 | 19.1 |
| 13.1 | 0.29 | 0.14 | 0.33 | -0.09 | 0.08 | 0.08 | 2.01 | 2.38 | 2.21 | -0.15 | 0.09 | -0.23 | 1.111 | 0.990 | 131.42 | 18.2 |
| 13.2 | 0.34 | 0.13 | 0.32 | -0.03 | 0.08 | 0.13 | 2.01 | 2.42 | 2.19 | -0.16 | 0.08 | -0.20 | 1.114 | 0.991 | 132.58 | 18.2 |
| 13.5 | 0.29 | -0.02 | 0.28 | 0.03 | 0.02 | 0.17 | 1.85 | 2.12 | 1.99 | -0.09 | 0.11 | -0.16 | 1.044 | 0.952 | 130.30 | 17.8 |
| 14.0 | 0.35 | 0.05 | 0.26 | 0.06 | -0.03 | 0.19 | 1.63 | 1.79 | 1.81 | -0.05 | 0.07 | -0.10 | 0.995 | 0.877 | 124.43 | 16.3 |
| 14.5 | 0.49 | 0.13 | 0.33 | 0.05 | -0.03 | 0.20 | 1.37 | 1.57 | 1.54 | -0.07 | 0.05 | -0.01 | 0.961 | 0.776 | 114.08 | 13.8 |
| 15.0 | 0.67 | 0.24 | 0.47 | 0.07 | 0.02 | 0.18 | 1.30 | 1.34 | 1.31 | -0.06 | 0.04 | 0.03 | 0.962 | 0.684 | 103.94 | 11.3 |
| 15.5 | 0.77 | 0.37 | 0.67 | 0.10 | -0.03 | 0.14 | 1.35 | 1.20 | 1.27 | 0.00 | 0.01 | 0.08 | 1.004 | 0.634 | 99.62 | 9.5 |
| 16.0 | 0.75 | 0.49 | 0.71 | 0.07 | -0.06 | 0.13 | 1.37 | 1.21 | 1.31 | 0.08 | 0.00 | 0.11 | 1.024 | 0.634 | 102.74 | 9.2 |
| 16.5 | 0.73 | 0.64 | 0.68 | -0.01 | 0.03 | 0.10 | 1.22 | 1.07 | 1.24 | 0.07 | -0.01 | 0.07 | 1.010 | 0.583 | 97.43 | 7.8 |
| 17.0 | 0.97 | 0.76 | 0.89 | 0.03 | -0.03 | 0.11 | 1.21 | 1.19 | 1.18 | 0.07 | 0.01 | 0.10 | 1.085 | 0.548 | 94.49 | 6.7 |
| 17.5 | 0.77 | 0.86 | 0.89 | -0.05 | 0.03 | 0.03 | 1.58 | 1.22 | 1.35 | 0.15 | -0.10 | 0.03 | 1.109 | 0.623 | 110.48 | 8.3 |
| 18.0 | 0.81 | 0.85 | 0.83 | -0.04 | -0.03 | 0.07 | 1.44 | 1.21 | 1.41 | 0.05 | -0.03 | 0.07 | 1.100 | 0.616 | 112.44 | 8.1 |
| 18.5 | 0.83 | 0.88 | 0.80 | -0.04 | 0.07 | 0.10 | 1.33 | 1.40 | 1.40 | 0.06 | -0.01 | 0.10 | 1.107 | 0.621 | 116.48 | 8.3 |
| 19.0 | 0.80 | 0.74 | 0.71 | -0.10 | -0.02 | 0.00 | 1.42 | 1.46 | 1.51 | 0.03 | 0.03 | 0.16 | 1.094 | 0.668 | 128.67 | 9.4 |
| 19.5 | 0.88 | 0.64 | 0.73 | -0.08 | -0.11 | -0.09 | 1.53 | 1.47 | 1.28 | 0.00 | -0.04 | 0.09 | 1.087 | 0.658 | 129.96 | 9.3 |
| 20.0 | 0.71 | 0.68 | 0.75 | -0.06 | 0.02 | 0.02 | 1.50 | 1.33 | 1.38 | 0.08 | -0.01 | 0.05 | 1.069 | 0.656 | 133.07 | 9.2 |
| 20.5 | 0.74 | 0.70 | 0.72 | -0.04 | 0.01 | -0.02 | 1.53 | 1.40 | 1.45 | -0.01 | -0.05 | 0.04 | 1.084 | 0.674 | 139.94 | 9.6 |
| 21.0 | 0.66 | 0.56 | 0.61 | -0.14 | 0.05 | -0.01 | 1.58 | 1.44 | 1.54 | -0.01 | -0.04 | 0.05 | 1.060 | 0.718 | 152.72 | 11.0 |
| 21.5 | 0.44 | 0.57 | 0.55 | -0.17 | 0.08 | -0.03 | 1.66 | 1.51 | 1.59 | -0.14 | 0.01 | 0.08 | 1.047 | 0.758 | 165.22 | 12.2 |
| 22.0 | 0.20 | 0.32 | 0.36 | 0.00 | -0.02 | -0.12 | 1.57 | 1.58 | 1.62 | -0.15 | 0.05 | 0.01 | 0.977 | 0.814 | 181.54 | 14.5 |
| 22.5 | 0.18 | 0.13 | 0.22 | 0.04 | 0.02 | 0.01 | 1.37 | 1.27 | 1.37 | -0.07 | 0.00 | -0.04 | 0.875 | 0.765 | 174.42 | 14.7 |

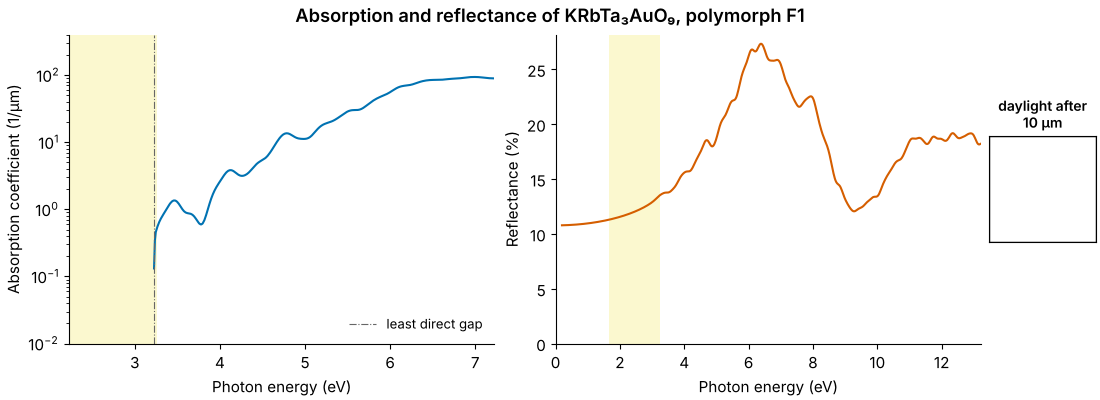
Ordering F1-1 (P-1). The absorption coefficient of the mean permittivity (left), and the reflectance face on as a mean over polarisations, smoothed by 0.05 eV (middle), moved up by 0.75 eV to HSE06's gap. Yellow marks the visible range. The square is the colour of daylight after 10 µm of the crystal, with no loss to reflection.

Daylight that has passed 10 µm of the crystal has the CIELAB coordinates L* 100, a* 0, b* 0, which is colourless. With no shift it has L* 97, a* -19, b* 127, which is yellow. Daylight and the eye are the CIE's standards, D65 and the observer of 1931. Excitons, which are left out, absorb below the gap, and so could colour it.

These are the most prominent peaks of the mean ε₂ between bands below 13 eV, after smoothing by 0.1 eV. The shares are those of the transitions within 0.25 eV of each, by the shells on which they start and end.

| Energy (eV) | ε₂ | Largest shares |
| --- | --- | --- |
| 6.40 | 6.00 | O p → Ta d 44%, Au d → Ta d 18% and O p → O p 10% |
| 11.00 | 3.26 | O p → Ta d 30% and O p → O p 11% |

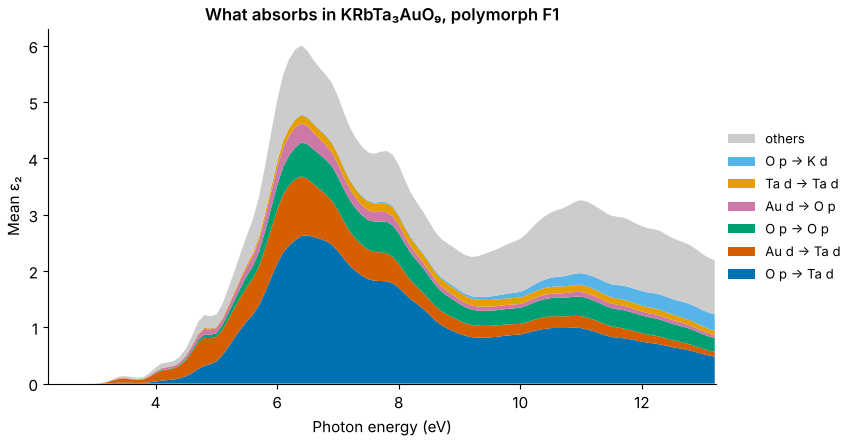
Ordering F1-1 (P-1). The mean ε₂, moved up by 0.75 eV to HSE06's gap, smoothed by 0.1 eV and split by the shells on which its transitions start and end. The shares are those at the coarser mesh's points, by the states' weights in the atoms' spheres.

#### Energy loss and films

A fast electron loses energy in proportion to −Im(1/ε), which peaks at a plasmon, where ε₁ passes through zero. A peak at which ε₁ stays far from zero comes from transitions between bands, and the main plasmon can lie above the range shown. Local fields, which are left out, move such peaks, and transitions above 30 eV count here only by their static part. The curve is highest near the end of its range, and isn't reliable there, since local fields can damp such a rise strongly and the calculated bands are running out.

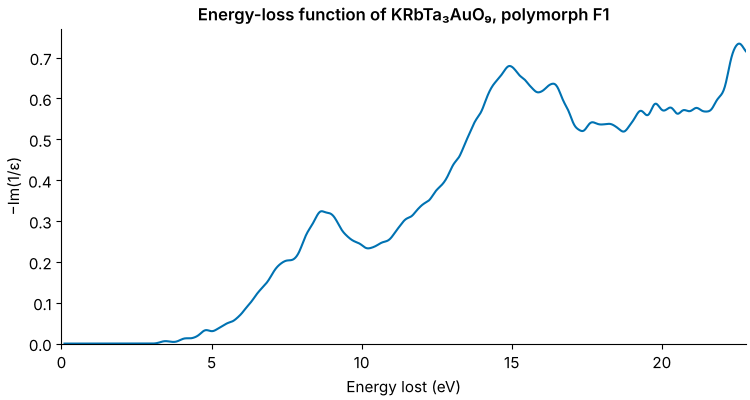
Ordering F1-1 (P-1). The loss function of the mean permittivity, as fast electrons would see it at small angles, moved up by 0.75 eV to HSE06's gap, smoothed by 0.1 eV.

| Peak (eV) | −Im(1/ε) | ε₁ there | ε₂ there |
| --- | --- | --- | --- |
| 8.68 | 0.32 | 1.14 | 2.53 |
| 14.94 | 0.68 | 0.43 | 1.32 |

A free-standing film of thickness d passes the share |(1 − r²) e^(iδ) / (1 − r² e^(2iδ))|² of the light, with r = (√ε − 1)/(√ε + 1) and δ = 2π √ε d/λ. The table gives it in %, for the mean permittivity.

| Wavelength (nm) | 50 nm | 200 nm | 1000 nm |
| --- | --- | --- | --- |
| 193 | 1.1 | 0.0 | 0.0 |
| 248 | 47.5 | 7.4 | 0.0 |
| 355 | 57.9 | 47.1 | 19.9 |
| 405 | 59.4 | 93.5 | 59.3 |
| 486 | 62.7 | 71.2 | 61.4 |
| 589 | 68.1 | 65.8 | 96.0 |
| 656 | 71.6 | 79.2 | 86.8 |
| 1064 | 85.3 | 78.2 | 78.0 |
| 1550 | 92.2 | 64.6 | 65.4 |
| 2500 | 96.8 | 72.3 | 66.4 |

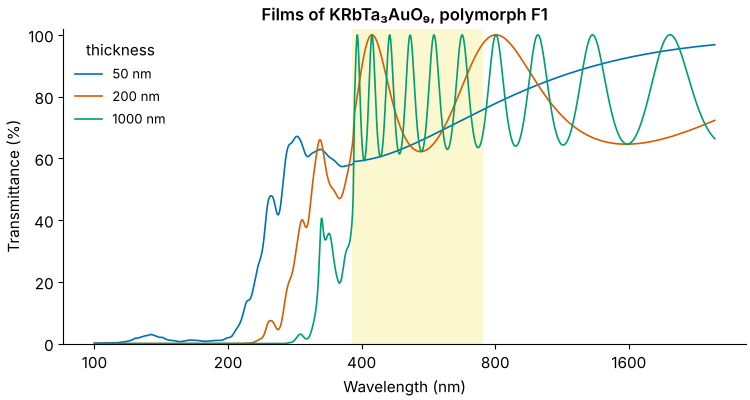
Ordering F1-1 (P-1). The transmittance of free-standing films of fine grains, with their interference fringes, moved up by 0.75 eV to HSE06's gap. Yellow marks the visible range.

#### Refractive index

Under the gap the principal indices are the roots of the tensor's eigenvalues, and the birefringence is the greatest less the least. The lattice's part, which lowers the index in the infrared, is left out.

| Wavelength (nm) | Least | Middle | Greatest | Mean | Birefringence |
| --- | --- | --- | --- | --- | --- |
| 405 | 2.098 | 2.128 | 2.163 | 2.129 | 0.065 |
| 486 | 2.044 | 2.064 | 2.102 | 2.070 | 0.058 |
| 589 | 2.012 | 2.029 | 2.067 | 2.036 | 0.055 |
| 656 | 2.000 | 2.016 | 2.054 | 2.024 | 0.054 |
| 1064 | 1.972 | 1.986 | 2.024 | 1.994 | 0.052 |
| 1550 | 1.964 | 1.977 | 2.015 | 1.985 | 0.051 |
| 2500 | 1.959 | 1.972 | 2.010 | 1.980 | 0.051 |
| 5000 | 1.957 | 1.970 | 2.007 | 1.978 | 0.050 |

The Abbe number is (n₅₈₉ − 1)/(n₄₈₆ − n₆₅₆) = 1.0362/0.04597 = 23. Infrared phonons and excitons, which are missing, would both lower it.

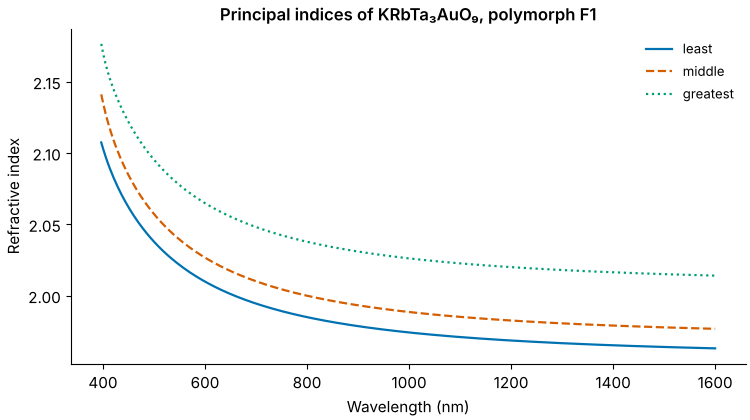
Ordering F1-1 (P-1). The three principal refractive indices where the crystal doesn't absorb by direct transitions, moved up by 0.75 eV to HSE06's gap. The lattice's part is left out.

Up to 2.42 eV the mean permittivity fits Sellmeier's form n² = 2.2775 + 1.6332 λ²/(λ² − 0.04382), with λ in µm, and misses by 1.1e-04 as a root mean square. From it come the group index, n − λ dn/dλ, and the dispersion of the group velocity, λ³/(2πc²) d²n/dλ². The lattice's part, which turns the dispersion negative in the infrared, is left out.

| Wavelength (nm) | Index | Group index | Dispersion (fs²/mm) |
| --- | --- | --- | --- |
| 589 | 2.036 | 2.169 | 486 |
| 656 | 2.024 | 2.126 | 403 |
| 1064 | 1.994 | 2.028 | 203 |
| 1550 | 1.985 | 2.001 | 131 |
| 2500 | 1.980 | 1.986 | 79 |

#### Excitons

The gap is indirect, so this is the exciton between the two band edges, and not the one that light makes directly. The band structure's run gave the edges' curvatures along x, y and z, as inverse masses in units of the free electron's: 0.178, 0.346, 0.010 for holes and 0.278, 0.205, 0.131 for electrons. Their means are 0.178 and 0.205, so the reduced mass is μ = 1/(0.178 + 0.205) = 2.613. With the electronic permittivity ε = 3.91, the hydrogen model binds an exciton by 13.606 eV × μ/ε² = 2325 meV, at a radius of 0.529 Å × ε/μ = 0.8 Å. That radius is under 8 Å, the least at which the model is trusted here, so the number only says that the exciton is tightly bound.

#### As a solar absorber

A film of thickness d with a mirror behind it absorbs the share 1 − exp(−2αd) of each energy in the standard spectrum AM1.5G (ASTM G173, 1000 W/m²), which gives its short-circuit current J. Its dark current is taken as the emission of a perfect absorber with its gap of 3.1933 eV, without spin–orbit coupling, at 300 K: J₀ = 2πq (kT)³ (x² + 2x + 2) exp(−x)/(h³c²) = 9.61e-48 mA/cm², with q the electron's charge and x the gap over kT. So a weak edge lowers the current, and isn't allowed to raise the open-circuit voltage, V = kT ln(J/J₀ + 1)/q. The efficiency is the greatest power on the diode's curve, J × V × the fill factor, over the sunlight's. All the sunlight above the gap would give 1.1 mA/cm² and 2.9%, which is Shockley and Queisser's limit. Defects, reflection and transport are left out.

| Thickness (nm) | J (mA/cm²) | Share of the light above the gap (%) | V (V) | Fill factor | Efficiency (%) |
| --- | --- | --- | --- | --- | --- |
| 50 | 0.09 | 8 | 2.736 | 0.947 | 0.2 |
| 100 | 0.17 | 16 | 2.753 | 0.947 | 0.4 |
| 200 | 0.30 | 28 | 2.768 | 0.947 | 0.8 |
| 500 | 0.58 | 54 | 2.785 | 0.948 | 1.5 |
| 1000 | 0.81 | 75 | 2.793 | 0.948 | 2.1 |
| 2000 | 0.95 | 88 | 2.797 | 0.948 | 2.5 |
| 5000 | 1.00 | 93 | 2.799 | 0.948 | 2.6 |

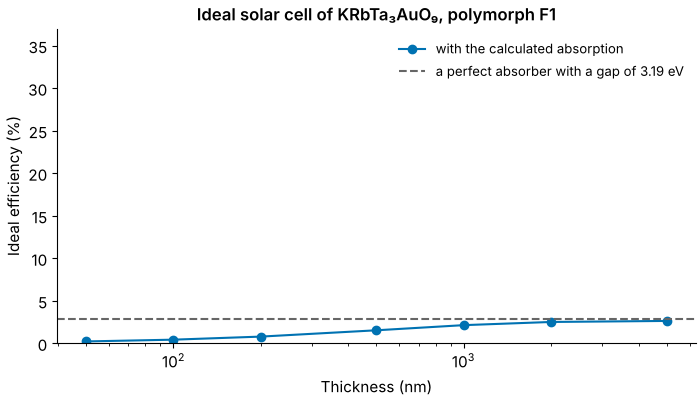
Ordering F1-1 (P-1). An ideal solar cell's efficiency against the film's thickness, with two passes of the light and a perfect absorber's dark current.

#### Error bars

Each value was found again from the coarser mesh's spectrum, and with the gap raised by its own error bar. Its error bar is the root of the sum of the two changes' squares. That covers the sampling of the Brillouin zone alone. The last column has each value with r²SCAN+rVV10's own gap, and so shows how much it hangs on the functional. Neither covers excitons, local fields or the lattice's motion.

|  | Finer mesh | Coarser mesh | Gap raised by its error bar | ± | With no shift |
| --- | --- | --- | --- | --- | --- |
| Mean electronic permittivity after the shift | 3.911 | 3.914 | 3.897 | 0.014 | 4.194 |
| Least principal permittivity | 3.827 | 3.829 | 3.813 | 0.013 | 4.098 |
| Greatest principal permittivity | 4.026 | 4.031 | 4.012 | 0.015 | 4.324 |
| Mean index at 589 nm | 2.0362 | 2.0370 | 2.0316 | 0.0047 | 2.1374 |
| Birefringence at 589 nm without local fields | 0.0552 | 0.0559 | 0.0549 | 0.0007 | 0.0628 |
| Abbe number | 22.5 | 22.6 | 23.0 | 0.4 | – |
| Energy at which absorption first reaches 1 per µm (eV) | 3.371 | 3.386 | 3.409 | 0.041 | 2.683 |
| Absorption 0.5 eV above the least direct gap (1/µm) | 0.70 | 0.46 | 0.71 | 0.24 | 0.55 |
| Absorption 1 eV above the least direct gap (1/µm) | 3.23 | 3.32 | 3.27 | 0.09 | 2.62 |
| Ideal solar efficiency of a 500 nm film (%) | 1.54 | 1.39 | 1.41 | 0.20 | 7.27 |
| Ideal solar efficiency of a 2 µm film (%) | 2.52 | 2.40 | 2.31 | 0.24 | 11.92 |
| Solar limit of a perfect absorber with the same gap (%) | 2.86 | 2.86 | 2.65 | 0.21 | 13.64 |
| Reflectance at 589 nm (%) | 11.65 | 11.66 | 11.58 | 0.07 | 13.14 |

The error bar of HSE06's gaps is the 0.0405 eV between its two meshes, and covers the mesh alone.

### Ordering F1-8 (P1)

#### Set-up

The cell has 60 atoms, and these vectors in Å, which fix the axes x, y and z and all fractional coordinates: a₁ = (9.4836, -0.0237, 0.0092); a₂ = (-4.6877, 8.7719, -0.0091); a₃ = (0.0020, -2.7340, 11.2745). The ground state is that of r²SCAN+rVV10 in VASP, at 600 eV on a 2×2×2 mesh, with 520 valence electrons.

```
       N       E                     dE             d eps       ncg     rms          rms(c)
DAV:   1    -0.126927186594E+04   -0.12693E+04   -0.20612E+01  7164   0.188E+01    0.128E+02
DAV:   2    -0.126923405082E+04    0.37815E-01   -0.12692E+00  9752   0.763E+00    0.829E+01
DAV:   3    -0.126924541323E+04   -0.11362E-01   -0.56769E-01  9536   0.486E+00    0.518E+00
DAV:   4    -0.126922368295E+04    0.21730E-01   -0.14241E-01  9728   0.225E+00    0.124E+00
DAV:   5    -0.126922299380E+04    0.68915E-03   -0.53456E-02 10040   0.108E+00    0.149E+00
DAV:   6    -0.126922345188E+04   -0.45808E-03   -0.80906E-03 10080   0.490E-01    0.112E+00
DAV:   7    -0.126922333642E+04    0.11546E-03   -0.26727E-03 10080   0.206E-01    0.585E-01
DAV:   8    -0.126922330353E+04    0.32890E-04   -0.97237E-04 10112   0.141E-01    0.113E-01
DAV:   9    -0.126922331435E+04   -0.10823E-04   -0.36817E-04  9616   0.788E-02    0.792E-02
DAV:  10    -0.126922331094E+04    0.34055E-05   -0.10696E-04  6024   0.572E-02
   1 F= -.12692233E+04 E0= -.12692233E+04  d E =-.988085E-79
```

Its density was then held while many empty bands were found on other meshes. ε₂ is the sum of the squared dipoles of all the vertical transitions at each energy, broadened by Gaussians of 0.1 eV, since tetrahedra need too much memory in so large a cell. This treats electrons and holes as independent, so it has no excitons, no local fields and no transitions that need a phonon. These are the optical run's main settings.

```
ENCUT = 600
NBANDS = 524
ISMEAR = 0
SIGMA = 0.1
METAGGA = R2SCAN
LUSE_VDW = True
BPARAM = 11.95
CPARAM = 0.0093
ICHARG = 11
LOPTICS = True
OMEGAMAX = 120
NEDOS = 12001
CSHIFT = 1e-06
```

#### Convergence

On the 2×2×1 mesh VASP's real part begins with the static tensor:

```
  frequency dependent      REAL DIELECTRIC FUNCTION (independent particle, no local field effects) density-density
     E(ev)        X           Y           Z
    0.000000    4.144939    4.256754    4.159874
```

On the 3×3×2 mesh VASP's real part begins with the static tensor:

```
  frequency dependent      REAL DIELECTRIC FUNCTION (independent particle, no local field effects) density-density
     E(ev)        X           Y           Z
    0.000000    4.144754    4.256814    4.147479
```

| Mesh | Distinct points | Bands | Complete to (eV) | Least direct gap (eV) | ε₁(0) along x | Along y | Along z | Mean |
| --- | --- | --- | --- | --- | --- | --- | --- | --- |
| 2×2×1 | 4 | 528 | 22.21 | 2.473 | 4.145 | 4.256 | 4.160 | 4.187 |
| 3×3×2 | 10 | 528 | 22.07 | 2.483 | 4.144 | 4.256 | 4.147 | 4.183 |

A run is complete up to its top band's lowest level, measured from the valence top. VASP rounds the number of bands up to suit its processors, so two meshes can have unlike numbers. The finer mesh is the one used from here on. As a check, the static limit was also summed directly from the dipoles at the mesh's points, as ε = 1 + (8π e²/V) Σ w r²/ΔE, where r² is the squared dipole as a mean over x, y and z, with e² = 14.400 eV Å, V = 936.55 Å³ and w each point's weight with its spins. That gives 4.183, against 4.183 from VASP. Up to 20 eV, where both runs are complete, this sum is 3.921 on the coarser mesh and 3.918 on the finer. The table shows how this sum and the oscillator strengths build up with the transitions' energy.

| Up to (eV) | ε₁(0) so far | Electrons' worth of strength |
| --- | --- | --- |
| 3 | 1.015 | 0.08 |
| 4 | 1.094 | 0.79 |
| 5 | 1.360 | 4.60 |
| 6 | 1.990 | 17.64 |
| 7 | 2.442 | 30.45 |
| 8 | 2.729 | 41.25 |
| 9 | 2.905 | 49.89 |
| 10 | 3.092 | 61.40 |
| 12 | 3.431 | 88.92 |
| 14 | 3.615 | 109.77 |
| 16 | 3.723 | 126.20 |
| 18 | 3.823 | 145.85 |
| 20 | 3.918 | 169.00 |
| 22 | 4.009 | 196.45 |
| 24 | 4.083 | 222.89 |
| 26 | 4.110 | 234.08 |
| 28 | 4.122 | 239.82 |
| 30 | 4.127 | 242.63 |
| all | 4.183 | 310.98 |

A complete set of bands would give about the cell's 520 electrons, so 209 are missing, all in transitions above 22.07 eV. One electron's strength at the energy ΔE adds (4π e² ħ²/mV)/ΔE² = 1.47 eV²/ΔE² to the static permittivity. So the permittivity here is too low, by at most 209 × 1.47/22.07² = 0.63, and by less as far as those transitions lie higher.

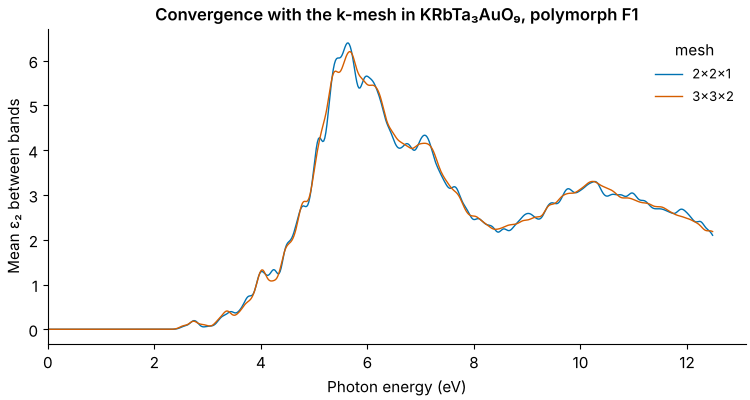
Ordering F1-8 (P1). The mean ε₂ of transitions between bands on each k-mesh, as calculated, with no shift and no further smoothing.

#### The gap

The band edges were sought on the finer mesh and in a further run at the held density, at Γ and at the band edges' own points. These are VASP's levels in eV round the gap, where the edges and the least direct gap lie.

```
 k-point     2 :       0.0000    0.0000    0.5000
  band No.  band energies     occupation
    259       3.4676      2.00000
    260       3.8308      2.00000
    261       6.3732      0.00000
    262       6.4940      0.00000
 k-point     1 :      -0.3333    0.3333    0.0000
  band No.  band energies     occupation
    259       3.4731      2.00000
    260       3.7953      2.00000
    261       6.2787      0.00000
    262       6.4836      0.00000
```

So r²SCAN+rVV10 has the valence top at (0, 0, 0.5) and the conduction bottom at (-0.333, 0.333, 0), and its gap is 6.2787 − 3.8308 = 2.448 eV. The least direct gap is 2.483 eV, at (-0.333, 0.333, 0).

A semilocal functional tends to make gaps too narrow, so the levels were calculated again in the hybrid HSE06. A gap needs fewer k-points than a spectrum does. It was run at 500 eV on a 2×2×1 mesh, with the band edges' own points added at no weight where the mesh lacks them. r²SCAN was run first with the same settings and no rVV10, to give the starting orbitals and a gap to compare with.

```
 k-point     5 :       0.0000    0.0000    0.5000
  band No.  band energies     occupation
    259       3.4987      2.00000
    260       3.8600      2.00000
    261       6.4026      0.00000
    262       6.5245      0.00000
 k-point     4 :       0.5000    0.5000    0.0000
  band No.  band energies     occupation
    259       3.5066      2.00000
    260       3.8139      2.00000
    261       6.2856      0.00000
    262       6.5059      0.00000
```

Its gap is 6.2856 − 3.8600 = 2.426 eV, and its least direct gap among these few points 2.472 eV. The hybrid then took these settings and cycles.

```
ENCUT = 500
NBANDS = 296
GGA = PE
LHFCALC = True
HFSCREEN = 0.20787
PRECFOCK = Fast
```

```
       N       E                     dE             d eps       ncg     rms          rms(c)
DAV:   1    -0.624245174302E+03   -0.62425E+03   -0.14988E+01  5192   0.152E+01    0.281E+02
DAV:   2    -0.624453068686E+03   -0.20789E+00   -0.19684E+00  6856   0.525E+00    0.339E+02
DAV:   3    -0.624426359667E+03    0.26709E-01   -0.29808E-01  6528   0.213E+00    0.321E+02
DAV:   4    -0.624419909832E+03    0.64498E-02   -0.76133E-02  6200   0.925E-01    0.268E+02
DAV:   5    -0.624424104784E+03   -0.41950E-02   -0.30343E-02  5632   0.552E-01    0.222E+02
DAV:   6    -0.624428968921E+03   -0.48641E-02   -0.93295E-03  3576   0.373E-01    0.175E+02
DAV:   7    -0.624432726353E+03   -0.37574E-02   -0.60340E-03  3200   0.376E-01    0.138E+02
DAV:   8    -0.624435452446E+03   -0.27261E-02   -0.40845E-03  2904   0.372E-01    0.108E+02
DAV:   9    -0.624437619655E+03   -0.21672E-02   -0.56356E-03  3008   0.393E-01    0.882E+01
DAV:  10    -0.624439181503E+03   -0.15618E-02   -0.40862E-03  2728   0.325E-01    0.722E+01
DAV:  11    -0.624440254255E+03   -0.10728E-02   -0.25847E-03  2336   0.299E-01    0.578E+01
DAV:  12    -0.624440959507E+03   -0.70525E-03   -0.14376E-03  2224   0.280E-01    0.449E+01
DAV:  13    -0.624441434562E+03   -0.47505E-03   -0.12333E-03  2224   0.265E-01
   1 F= -.62444143E+03 E0= -.62444143E+03  d E =-.533749E-34
```

These are its levels at every point that was run.

```
 k-point     1 :       0.0000    0.0000    0.0000
  band No.  band energies     occupation
    259       2.9924      2.00000
    260       3.4078      2.00000
    261       6.7249      0.00000
    262       6.8393      0.00000
 k-point     2 :       0.5000    0.0000    0.0000
  band No.  band energies     occupation
    259       2.9632      2.00000
    260       3.3453      2.00000
    261       6.7071      0.00000
    262       6.7509      0.00000
 k-point     3 :       0.0000    0.5000    0.0000
  band No.  band energies     occupation
    259       2.9854      2.00000
    260       3.3329      2.00000
    261       6.6880      0.00000
    262       6.8905      0.00000
 k-point     4 :       0.5000    0.5000    0.0000
  band No.  band energies     occupation
    259       3.0031      2.00000
    260       3.3603      2.00000
    261       6.6104      0.00000
    262       6.8257      0.00000
 k-point     5 :       0.0000    0.0000    0.5000
  band No.  band energies     occupation
    259       2.9957      2.00000
    260       3.4113      2.00000
    261       6.7237      0.00000
    262       6.8774      0.00000
 k-point     6 :      -0.3333    0.3333    0.0000
  band No.  band energies     occupation
    259       2.9999      2.00000
    260       3.3719      2.00000
    261       6.6322      0.00000
    262       6.8325      0.00000
```

The valence top lies at (0, 0, 0.5) and the conduction bottom at (0.5, 0.5, 0), so the gap is 6.6104 − 3.4113 = 3.199 eV. Among these points the least direct gap is 3.250 eV, at (0.5, 0.5, 0). At the same settings the hybrid thus changes the gap by +0.773 eV. Those settings, with no rVV10, a lower cutoff and fewer points, take the gap from r²SCAN+rVV10's 2.448 to 2.426 eV, which no error bar here covers. Against the gap of the spectrum's own bands, HSE06's lies 3.1991 − 2.4479 = 0.7512 eV higher. Moving all their empty levels up by that puts their least direct gap at 2.483 + 0.751 = 3.23 eV.

For an error bar both were run again on a 1×1×1 mesh. First r²SCAN, then HSE06:

```
 k-point     2 :       0.0000    0.0000    0.5000
  band No.  band energies     occupation
    259       3.5021      2.00000
    260       3.8638      2.00000
    261       6.4049      0.00000
    262       6.5272      0.00000
 k-point     3 :      -0.3333    0.3333    0.0000
  band No.  band energies     occupation
    259       3.5075      2.00000
    260       3.8287      2.00000
    261       6.3099      0.00000
    262       6.5131      0.00000
```

```
 k-point     1 :       0.0000    0.0000    0.0000
  band No.  band energies     occupation
    259       2.9871      2.00000
    260       3.3947      2.00000
    261       6.7375      0.00000
    262       6.8507      0.00000
 k-point     3 :      -0.3333    0.3333    0.0000
  band No.  band energies     occupation
    259       3.0000      2.00000
    260       3.3703      2.00000
    261       6.6320      0.00000
    262       6.8332      0.00000
```

Here the gaps are 6.3099 − 3.8638 = 2.446 eV and 6.6320 − 3.3947 = 3.237 eV, so the hybrid's change is +0.791 eV. HSE06's gaps on the two meshes differ by |3.1991 − 3.2373| = 0.0382 eV.

Heavy atoms' orbitals make up part of the band edges, so r²SCAN was also run with spinors and spin–orbit coupling, self-consistently on a 2×2×1 mesh with the band edges' own points added. These are the edges without the coupling, and then with it, where each level holds one electron.

```
 k-point     5 :       0.0000    0.0000    0.5000
  band No.  band energies     occupation
    259       3.2843      2.00000
    260       3.6457      2.00000
    261       6.1889      0.00000
    262       6.3107      0.00000
 k-point     4 :       0.5000    0.5000    0.0000
  band No.  band energies     occupation
    259       3.2922      2.00000
    260       3.5996      2.00000
    261       6.0718      0.00000
    262       6.2922      0.00000
```

```
 k-point     5 :       0.0000    0.0000    0.5000
  band No.  band energies     occupation
    517       3.4320      1.00000
    518       3.4320      1.00000
    519       3.7631      1.00000
    520       3.7631      1.00000
    521       6.1240      0.00000
    522       6.1240      0.00000
    523       6.2334      0.00000
    524       6.2334      0.00000
 k-point     4 :       0.5000    0.5000    0.0000
  band No.  band energies     occupation
    517       3.4373      1.00000
    518       3.4373      1.00000
    519       3.7202      1.00000
    520       3.7202      1.00000
    521       6.0301      0.00000
    522       6.0301      0.00000
    523       6.2316      0.00000
    524       6.2316      0.00000
```

The gap goes from 6.0718 − 3.6457 = 2.426 eV to 6.0301 − 3.7631 = 2.267 eV, a change of -0.159 eV. Added to HSE06's gap, that gives 3.04 eV. The spectrum below leaves the coupling out.

#### Which transitions are allowed

A transition's oscillator strength along an axis is f = ΔE |r|² / (ħ²/2m), with r the dipole between its two states, read from VASP's file WAVEDER. It is added up over degenerate levels, for one spin. ħ²/2m is 3.810 eV Å². Here and below, physical constants are CODATA's. V1 is the highest filled band and C1 the lowest empty one. Here a transition counts as allowed if f reaches 0.05 along some axis, as forbidden if it stays under 0.001, and as weak in between. These are the lowest at the points of the further run, among those from at most the 11 highest filled bands to at most the 7 lowest empty ones, with r²SCAN+rVV10's own energies.

At (-0.333, 0.333, 0):

| ΔE (eV) | From | To | r² along x, y, z (Å²) | f along x | f along y | f along z | Kind |
| --- | --- | --- | --- | --- | --- | --- | --- |
| 2.483 | V1 (Au d 69%, O p 15% and Au s 11%) | C1 (Ta d 79%) | 0.0075, 0.0095, 0.0001 | 0.0049 | 0.0062 | 0.0001 | weak |
| 2.688 | V1 (Au d 69%, O p 15% and Au s 11%) | C2 (Ta d 85%) | 0.0563, 0.0001, 0.0117 | 0.0397 | 0.0001 | 0.0083 | weak |
| 2.806 | V2 (Au d 69%, O p 16% and Au s 10%) | C1 (Ta d 79%) | 0.0001, 0.0015, 0.0007 | 0.0001 | 0.0011 | 0.0005 | weak |
| 2.874 | V1 (Au d 69%, O p 15% and Au s 11%) | C3 (Ta d 70% and O p 13%) | 0.0000, 0.0014, 0.0110 | 0.0000 | 0.0011 | 0.0083 | weak |
| 2.931 | V1 (Au d 69%, O p 15% and Au s 11%) | C4 (Ta d 75% and O p 12%) | 0.0001, 0.0041, 0.0113 | 0.0001 | 0.0032 | 0.0087 | weak |
| 3.010 | V2 (Au d 69%, O p 16% and Au s 10%) | C2 (Ta d 85%) | 0.0001, 0.0029, 0.0009 | 0.0001 | 0.0023 | 0.0007 | weak |
| 3.059 | V1 (Au d 69%, O p 15% and Au s 11%) | C5 (Ta d 59%, O p 16% and Au d 12%) | 0.0020, 0.0000, 0.0002 | 0.0016 | 0.0000 | 0.0002 | weak |
| 3.196 | V2 (Au d 69%, O p 16% and Au s 10%) | C3 (Ta d 70% and O p 13%) | 0.0008, 0.0330, 0.0001 | 0.0007 | 0.0277 | 0.0001 | weak |
| 3.253 | V2 (Au d 69%, O p 16% and Au s 10%) | C4 (Ta d 75% and O p 12%) | 0.0053, 0.0156, 0.0011 | 0.0045 | 0.0133 | 0.0009 | weak |
| 3.254 | V1 (Au d 69%, O p 15% and Au s 11%) | C6 (Ta d 70% and O p 16%) | 0.0068, 0.0012, 0.0056 | 0.0058 | 0.0011 | 0.0048 | weak |
| 3.323 | V3 (Au d 70%, O p 16% and Au s 10%) | C1 (Ta d 79%) | 0.1284, 0.0042, 0.0075 | 0.1120 | 0.0037 | 0.0066 | allowed |
| 3.367 | V1 (Au d 69%, O p 15% and Au s 11%) | C7 (Ta d 76% and O p 15%) | 0.0484, 0.0003, 0.0002 | 0.0428 | 0.0002 | 0.0002 | weak |

At (0, 0, 0.5):

| ΔE (eV) | From | To | r² along x, y, z (Å²) | f along x | f along y | f along z | Kind |
| --- | --- | --- | --- | --- | --- | --- | --- |
| 2.542 | V1 (Au d 68%, O p 16% and Au s 11%) | C1 (Ta d 80% and O p 10%) | 0.0281, 0.0066, 0.0014 | 0.0188 | 0.0044 | 0.0009 | weak |
| 2.663 | V1 (Au d 68%, O p 16% and Au s 11%) | C2 (Ta d 69% and O p 11%) | 0.0003, 0.0001, 0.0001 | 0.0002 | 0.0000 | 0.0001 | forbidden |
| 2.730 | V1 (Au d 68%, O p 16% and Au s 11%) | C3 (Ta d 65% and O p 15%) | 0.0522, 0.0292, 0.0118 | 0.0374 | 0.0209 | 0.0084 | weak |
| 2.768 | V1 (Au d 68%, O p 16% and Au s 11%) | C4 (Ta d 70% and O p 13%) | 0.0050, 0.0030, 0.0008 | 0.0036 | 0.0022 | 0.0006 | weak |
| 2.906 | V2 (Au d 69%, O p 17% and Au s 10%) | C1 (Ta d 80% and O p 10%) | 0.0001, 0.0000, 0.0000 | 0.0001 | 0.0000 | 0.0000 | forbidden |
| 2.938 | V1 (Au d 68%, O p 16% and Au s 11%) | C5 (Ta d 86%) | 0.0077, 0.0018, 0.0328 | 0.0060 | 0.0014 | 0.0253 | weak |
| 3.026 | V2 (Au d 69%, O p 17% and Au s 10%) | C2 (Ta d 69% and O p 11%) | 0.0002, 0.0024, 0.0257 | 0.0001 | 0.0019 | 0.0204 | weak |
| 3.093 | V2 (Au d 69%, O p 17% and Au s 10%) | C3 (Ta d 65% and O p 15%) | 0.0000, 0.0012, 0.0056 | 0.0000 | 0.0009 | 0.0045 | weak |
| 3.131 | V2 (Au d 69%, O p 17% and Au s 10%) | C4 (Ta d 70% and O p 13%) | 0.0011, 0.0134, 0.0247 | 0.0009 | 0.0110 | 0.0203 | weak |
| 3.142 | V1 (Au d 68%, O p 16% and Au s 11%) | C6 (Ta d 80% and O p 12%) | 0.0004, 0.0000, 0.0003 | 0.0003 | 0.0000 | 0.0002 | forbidden |
| 3.282 | V1 (Au d 68%, O p 16% and Au s 11%) | C7 (Ta d 73% and O p 15%) | 0.1199, 0.0000, 0.0226 | 0.1033 | 0.0000 | 0.0195 | allowed |
| 3.301 | V2 (Au d 69%, O p 17% and Au s 10%) | C5 (Ta d 86%) | 0.0000, 0.0000, 0.0000 | 0.0000 | 0.0000 | 0.0000 | forbidden |

At Γ:

| ΔE (eV) | From | To | r² along x, y, z (Å²) | f along x | f along y | f along z | Kind |
| --- | --- | --- | --- | --- | --- | --- | --- |
| 2.541 | V1 (Au d 68%, O p 16% and Au s 11%) | C1 (Ta d 84%) | 0.0358, 0.0127, 0.0002 | 0.0238 | 0.0085 | 0.0001 | weak |
| 2.635 | V1 (Au d 68%, O p 16% and Au s 11%) | C2 (Ta d 65%, O p 13% and Au d 11%) | 0.0000, 0.0000, 0.0000 | 0.0000 | 0.0000 | 0.0000 | forbidden |
| 2.723 | V1 (Au d 68%, O p 16% and Au s 11%) | C3 (Ta d 69% and O p 13%) | 0.0249, 0.0100, 0.0071 | 0.0178 | 0.0072 | 0.0051 | weak |
| 2.743 | V1 (Au d 68%, O p 16% and Au s 11%) | C4 (Ta d 71% and O p 13%) | 0.0359, 0.0166, 0.0105 | 0.0259 | 0.0120 | 0.0076 | weak |
| 2.903 | V2 (Au d 69%, O p 16% and Au s 10%) | C1 (Ta d 84%) | 0.0001, 0.0000, 0.0001 | 0.0001 | 0.0000 | 0.0001 | forbidden |
| 2.912 | V1 (Au d 68%, O p 16% and Au s 11%) | C5 (Ta d 78% and O p 10%) | 0.0001, 0.0000, 0.0002 | 0.0001 | 0.0000 | 0.0002 | forbidden |
| 2.997 | V2 (Au d 69%, O p 16% and Au s 10%) | C2 (Ta d 65%, O p 13% and Au d 11%) | 0.0005, 0.0095, 0.0018 | 0.0004 | 0.0075 | 0.0014 | weak |
| 3.085 | V2 (Au d 69%, O p 16% and Au s 10%) | C3 (Ta d 69% and O p 13%) | 0.0006, 0.0039, 0.0045 | 0.0004 | 0.0032 | 0.0036 | weak |
| 3.105 | V2 (Au d 69%, O p 16% and Au s 10%) | C4 (Ta d 71% and O p 13%) | 0.0003, 0.0033, 0.0024 | 0.0003 | 0.0027 | 0.0019 | weak |
| 3.165 | V1 (Au d 68%, O p 16% and Au s 11%) | C6 (Ta d 79% and O p 13%) | 0.0058, 0.0000, 0.0022 | 0.0048 | 0.0000 | 0.0018 | weak |
| 3.237 | V1 (Au d 68%, O p 16% and Au s 11%) | C7 (Ta d 75% and O p 14%) | 0.0970, 0.0002, 0.0379 | 0.0824 | 0.0002 | 0.0322 | allowed |
| 3.274 | V2 (Au d 69%, O p 16% and Au s 10%) | C5 (Ta d 78% and O p 10%) | 0.0046, 0.0005, 0.0185 | 0.0039 | 0.0004 | 0.0159 | weak |

The lowest transition, at (-0.333, 0.333, 0), goes from Au d 69%, O p 15% and Au s 11% to Ta d 79%. It is weak, with f = 0.006 along y. The lowest allowed one at the points listed lies 0.754 eV higher, at Γ.

#### The spectrum

These are rows of VASP's imaginary part, every 0.1 eV and then every 0.5, on the 3×3×2 mesh, from just under the gap, before any shift.

```
  frequency dependent IMAGINARY DIELECTRIC FUNCTION (independent particle, no local field effects) density-density
     E(ev)      X         Y         Z
    2.200000    0.000003    0.000004    0.000000
    2.300000    0.000446    0.000575    0.000016
    2.400000    0.012870    0.016268    0.000675
    2.500000    0.077995    0.089264    0.006035
    2.600000    0.175942    0.093146    0.022848
    2.700000    0.387935    0.070051    0.053931
    2.800000    0.274147    0.071359    0.099528
    2.900000    0.076254    0.051230    0.191911
    3.000000    0.039627    0.055964    0.140008
    3.100000    0.051234    0.138610    0.101962
    3.200000    0.215629    0.277064    0.162418
    3.300000    0.620696    0.157589    0.281597
    3.400000    0.728127    0.145764    0.323779
    3.500000    0.428001    0.339717    0.188028
    3.600000    0.338259    0.604493    0.238591
    3.700000    0.450384    0.790635    0.403102
    3.800000    0.558606    0.853302    0.558903
    3.900000    1.004611    1.025015    0.798237
    4.000000    1.356509    1.549331    1.028618
    4.100000    1.155907    1.297744    1.093146
    4.200000    1.055350    1.194131    0.990713
    4.300000    1.035478    1.405159    0.983370
    4.400000    1.617362    1.582357    1.416910
    4.500000    2.309706    1.565607    1.728632
    4.600000    2.408752    1.671630    1.982119
    4.700000    2.619294    2.266645    2.497484
    4.800000    2.868902    2.783355    2.924394
    4.900000    2.692611    2.808812    3.256373
    5.000000    3.083345    3.300462    4.252730
    5.100000    3.653199    4.079127    4.955335
    5.200000    4.269811    4.774646    5.057954
    5.300000    5.336818    5.568143    5.266827
    5.400000    6.120787    5.764228    5.427082
    5.500000    6.333504    5.707609    5.296756
    5.600000    6.280371    6.513332    5.410596
    5.700000    5.924609    6.988685    5.532941
    5.800000    5.183227    6.479265    5.795133
    5.900000    4.705841    5.983581    6.113621
    6.000000    4.770719    5.685161    5.979408
    6.100000    5.277657    5.524690    5.543849
    6.200000    5.358735    5.206398    5.381235
    6.300000    4.869152    4.897355    5.037498
    6.400000    4.612827    4.495350    4.576671
    6.500000    4.354385    4.254401    4.467495
    6.600000    4.097547    4.175622    4.348178
    6.700000    4.022909    4.069500    4.257118
    6.800000    3.857173    4.111035    4.158666
    6.900000    3.683295    4.393957    4.186932
    7.000000    3.762572    4.480310    4.232372
    7.100000    3.921961    4.451429    4.059051
    7.200000    3.889847    4.469162    3.812264
    7.300000    3.724971    4.112695    3.538289
    7.400000    3.437967    3.706095    3.302304
    7.500000    3.100335    3.604431    3.114511
    7.600000    2.948602    3.533302    2.884801
    7.700000    2.816310    3.443691    2.742047
    7.800000    2.578411    3.161612    2.565267
    7.900000    2.376867    2.862975    2.484265
    8.000000    2.332659    2.789614    2.461626
    8.100000    2.287798    2.792406    2.323802
    8.200000    2.206332    2.691848    2.230171
    8.300000    2.178773    2.543003    2.123534
    8.400000    2.211538    2.399927    2.092066
    8.500000    2.201574    2.427326    2.126995
    8.600000    2.223234    2.504598    2.181821
    8.700000    2.250071    2.551161    2.206973
    8.800000    2.346844    2.515309    2.200043
    8.900000    2.466509    2.469779    2.315814
    9.000000    2.478560    2.497088    2.344540
    9.100000    2.521867    2.567542    2.372450
    9.200000    2.558602    2.552969    2.427822
    9.300000    2.534037    2.609093    2.570338
    9.400000    2.665260    2.826699    2.767569
    9.500000    2.819463    2.808986    2.780411
    9.600000    2.890928    2.846200    2.981578
    9.700000    3.049122    2.956278    3.025069
    9.800000    3.085990    2.918937    3.095276
    9.900000    3.127979    2.898379    3.147696
   10.000000    3.324167    2.969218    3.098195
   10.100000    3.515691    3.023792    3.132031
   10.200000    3.487971    3.158102    3.253844
   10.300000    3.490313    3.216711    3.128624
   10.400000    3.372821    3.154856    3.072602
   10.500000    3.287433    3.160670    3.019133
   10.600000    3.164537    3.205592    2.890820
   10.700000    3.009416    3.113470    2.853049
   10.800000    2.915739    3.071511    2.827339
   10.900000    2.853199    3.121114    2.823604
   11.000000    2.811770    3.125757    2.760056
   11.100000    2.760425    3.040725    2.747583
   11.200000    2.722565    2.990734    2.756335
   11.300000    2.676018    2.933018    2.757420
   11.400000    2.601477    2.851216    2.771437
   11.500000    2.567482    2.853232    2.798730
   11.600000    2.508565    2.799400    2.764214
   11.700000    2.407672    2.737496    2.695542
   11.800000    2.375368    2.673183    2.610206
   11.900000    2.358799    2.705426    2.489546
   12.000000    2.228579    2.796040    2.413370
   12.100000    2.156002    2.738386    2.391299
   12.200000    2.140305    2.583427    2.356204
   12.300000    2.062864    2.420052    2.258218
   12.400000    1.984585    2.409458    2.214323
   12.500000    1.977709    2.373889    2.159811
   13.000000    1.659285    1.912095    1.860977
   13.500000    1.513622    1.633859    1.606285
   14.000000    1.320958    1.435210    1.444267
   14.500000    1.333079    1.242377    1.303225
   15.000000    1.323371    1.191451    1.284815
   15.500000    1.313657    1.150152    1.288922
   16.000000    1.311259    1.140196    1.193822
   16.500000    1.361712    1.164483    1.258723
   17.000000    1.333176    1.228165    1.395536
   17.500000    1.384229    1.352823    1.441030
   18.000000    1.453728    1.486669    1.530714
   18.500000    1.428644    1.376633    1.361995
   19.000000    1.446411    1.225281    1.338719
   19.500000    1.471530    1.342012    1.412077
   20.000000    1.591085    1.418621    1.499773
   20.500000    1.700902    1.392692    1.508249
   21.000000    1.657041    1.603831    1.613305
   21.500000    1.432670    1.511957    1.528259
   22.000000    1.370230    1.294478    1.439339
```

Every transition under 30 eV was moved up by the 0.751 eV that brings the gap to HSE06's, with its dipole kept, and ε₁ was found again. That takes the mean static permittivity from 4.18 to 3.90, with principal values from 3.81 to 4.02.

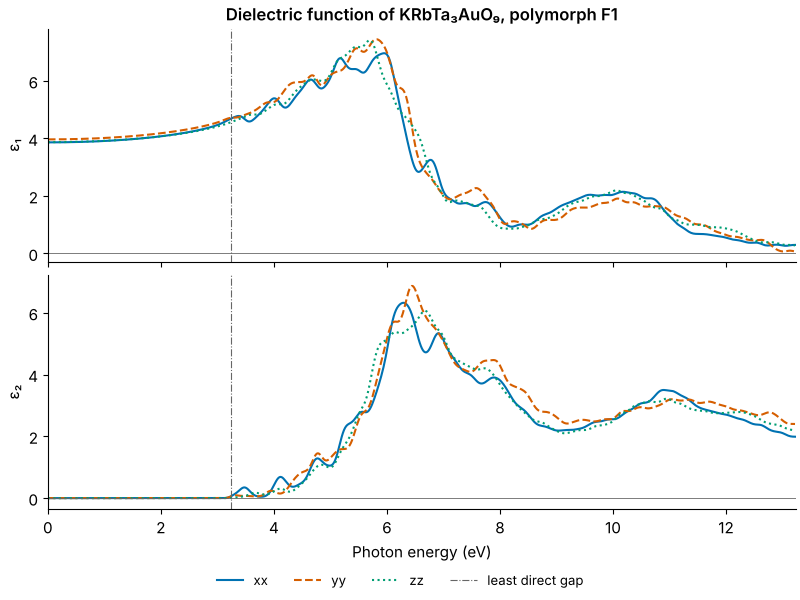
Ordering F1-8 (P1). The real (top) and imaginary (bottom) diagonal parts of the dielectric tensor from independent transitions in r²SCAN+rVV10, moved up by 0.75 eV to HSE06's gap, smoothed by 0.05 eV.

The table gives the tensor that results, in the axes above, each value as a mean over 0.02 eV. The complex index is n + ik = √ε, the absorption coefficient is α = 4πk/λ, and the reflectance face on is |(√ε − 1)/(√ε + 1)|². In the table n, k and α are those of the mean of the tensor's diagonal, and R is the mean over its three principal polarisations.

| Energy (eV) | ε₁ xx | ε₁ yy | ε₁ zz | ε₁ xy | ε₁ xz | ε₁ yz | ε₂ xx | ε₂ yy | ε₂ zz | ε₂ xy | ε₂ xz | ε₂ yz | n | k | α (1/µm) | R (%) |
| --- | --- | --- | --- | --- | --- | --- | --- | --- | --- | --- | --- | --- | --- | --- | --- | --- |
| 0.0 | 3.86 | 3.97 | 3.87 | 0.01 | 0.00 | -0.09 | 0.00 | 0.00 | 0.00 | 0.00 | 0.00 | 0.00 | 1.975 | 0.000 | 0.00 | 10.7 |
| 0.5 | 3.87 | 3.98 | 3.88 | 0.01 | 0.00 | -0.09 | 0.00 | 0.00 | 0.00 | 0.00 | 0.00 | 0.00 | 1.978 | 0.000 | 0.00 | 10.8 |
| 1.0 | 3.91 | 4.02 | 3.92 | 0.01 | 0.00 | -0.09 | 0.00 | 0.00 | 0.00 | 0.00 | 0.00 | 0.00 | 1.987 | 0.000 | 0.00 | 10.9 |
| 1.5 | 3.97 | 4.08 | 3.98 | 0.01 | 0.00 | -0.09 | 0.00 | 0.00 | 0.00 | 0.00 | 0.00 | 0.00 | 2.003 | 0.000 | 0.00 | 11.1 |
| 2.0 | 4.07 | 4.18 | 4.07 | 0.01 | 0.01 | -0.10 | 0.00 | 0.00 | 0.00 | 0.00 | 0.00 | 0.00 | 2.027 | 0.000 | 0.00 | 11.5 |
| 2.3 | 4.16 | 4.26 | 4.15 | 0.01 | 0.01 | -0.10 | 0.00 | 0.00 | 0.00 | 0.00 | 0.00 | 0.00 | 2.046 | 0.000 | 0.00 | 11.8 |
| 2.4 | 4.19 | 4.29 | 4.18 | 0.01 | 0.01 | -0.11 | 0.00 | 0.00 | 0.00 | 0.00 | 0.00 | 0.00 | 2.054 | 0.000 | 0.00 | 11.9 |
| 2.5 | 4.22 | 4.33 | 4.21 | 0.01 | 0.01 | -0.11 | 0.00 | 0.00 | 0.00 | 0.00 | 0.00 | 0.00 | 2.062 | 0.000 | 0.00 | 12.0 |
| 2.6 | 4.26 | 4.36 | 4.24 | 0.01 | 0.01 | -0.11 | 0.00 | 0.00 | 0.00 | 0.00 | 0.00 | 0.00 | 2.071 | 0.000 | 0.00 | 12.2 |
| 2.7 | 4.30 | 4.40 | 4.28 | 0.00 | 0.01 | -0.11 | 0.00 | 0.00 | 0.00 | 0.00 | 0.00 | 0.00 | 2.080 | 0.000 | 0.00 | 12.3 |
| 2.8 | 4.35 | 4.45 | 4.32 | 0.00 | 0.01 | -0.11 | 0.00 | 0.00 | 0.00 | 0.00 | 0.00 | 0.00 | 2.091 | 0.000 | 0.00 | 12.5 |
| 2.9 | 4.40 | 4.50 | 4.36 | 0.00 | 0.01 | -0.12 | 0.00 | 0.00 | 0.00 | 0.00 | 0.00 | 0.00 | 2.103 | 0.000 | 0.00 | 12.6 |
| 3.0 | 4.46 | 4.55 | 4.41 | -0.01 | 0.01 | -0.12 | 0.00 | 0.00 | 0.00 | 0.00 | 0.00 | 0.00 | 2.116 | 0.000 | 0.00 | 12.8 |
| 3.1 | 4.55 | 4.63 | 4.47 | -0.02 | 0.02 | -0.12 | 0.00 | 0.00 | 0.00 | 0.00 | 0.00 | 0.00 | 2.132 | 0.000 | 0.00 | 13.1 |
| 3.2 | 4.65 | 4.71 | 4.53 | -0.04 | 0.02 | -0.13 | 0.00 | 0.00 | 0.00 | 0.00 | 0.00 | 0.00 | 2.153 | 0.000 | 0.00 | 13.4 |
| 3.3 | 4.74 | 4.72 | 4.61 | 0.00 | 0.03 | -0.12 | 0.12 | 0.11 | 0.01 | -0.08 | 0.03 | -0.02 | 2.166 | 0.019 | 0.62 | 13.6 |
| 3.4 | 4.81 | 4.75 | 4.69 | 0.04 | 0.00 | -0.09 | 0.27 | 0.07 | 0.04 | -0.05 | 0.06 | 0.00 | 2.180 | 0.029 | 0.99 | 13.8 |
| 3.5 | 4.63 | 4.83 | 4.77 | 0.04 | -0.07 | -0.11 | 0.39 | 0.08 | 0.07 | -0.04 | 0.03 | 0.04 | 2.177 | 0.041 | 1.45 | 13.8 |
| 3.6 | 4.57 | 4.90 | 4.85 | 0.06 | -0.06 | -0.13 | 0.15 | 0.06 | 0.15 | -0.02 | -0.04 | 0.05 | 2.185 | 0.028 | 1.01 | 13.8 |
| 3.7 | 4.77 | 5.01 | 4.81 | 0.05 | 0.00 | -0.17 | 0.05 | 0.05 | 0.19 | 0.00 | -0.06 | 0.05 | 2.206 | 0.022 | 0.83 | 14.1 |
| 3.8 | 4.96 | 5.17 | 4.89 | 0.03 | 0.04 | -0.17 | 0.04 | 0.08 | 0.11 | 0.00 | -0.02 | 0.04 | 2.237 | 0.017 | 0.64 | 14.6 |
| 3.9 | 5.22 | 5.28 | 5.04 | 0.03 | 0.03 | -0.20 | 0.10 | 0.23 | 0.12 | -0.02 | 0.03 | 0.09 | 2.277 | 0.033 | 1.32 | 15.2 |
| 4.0 | 5.45 | 5.23 | 5.17 | 0.10 | -0.06 | -0.29 | 0.40 | 0.23 | 0.21 | -0.01 | 0.04 | 0.05 | 2.300 | 0.061 | 2.49 | 15.5 |
| 4.1 | 5.25 | 5.42 | 5.20 | 0.10 | -0.05 | -0.29 | 0.75 | 0.12 | 0.33 | 0.09 | -0.08 | -0.02 | 2.302 | 0.088 | 3.64 | 15.6 |
| 4.2 | 5.01 | 5.72 | 5.19 | 0.01 | 0.02 | -0.26 | 0.57 | 0.21 | 0.25 | 0.15 | -0.05 | -0.03 | 2.305 | 0.074 | 3.15 | 15.6 |
| 4.3 | 5.21 | 5.93 | 5.43 | -0.07 | -0.01 | -0.28 | 0.35 | 0.47 | 0.19 | 0.11 | -0.04 | 0.01 | 2.351 | 0.072 | 3.13 | 16.3 |
| 4.4 | 5.51 | 5.96 | 5.68 | -0.10 | 0.01 | -0.37 | 0.39 | 0.71 | 0.31 | 0.06 | -0.09 | 0.02 | 2.393 | 0.098 | 4.38 | 16.9 |
| 4.5 | 5.71 | 5.95 | 5.84 | -0.06 | 0.06 | -0.53 | 0.49 | 0.86 | 0.48 | 0.01 | -0.10 | -0.05 | 2.418 | 0.126 | 5.75 | 17.3 |
| 4.6 | 6.04 | 6.07 | 6.00 | -0.11 | 0.11 | -0.60 | 0.73 | 0.88 | 0.66 | 0.10 | -0.10 | -0.30 | 2.462 | 0.153 | 7.15 | 18.0 |
| 4.7 | 6.04 | 6.28 | 6.07 | -0.23 | 0.18 | -0.48 | 1.22 | 1.29 | 0.92 | -0.02 | -0.02 | -0.59 | 2.486 | 0.229 | 10.92 | 18.5 |
| 4.8 | 5.71 | 5.83 | 6.01 | -0.12 | 0.11 | -0.09 | 1.31 | 1.52 | 1.08 | -0.12 | 0.09 | -0.67 | 2.434 | 0.268 | 13.06 | 18.0 |
| 4.9 | 5.78 | 5.90 | 5.97 | -0.10 | 0.05 | 0.07 | 1.08 | 1.16 | 1.07 | -0.08 | 0.03 | -0.40 | 2.436 | 0.226 | 11.25 | 17.9 |
| 5.0 | 6.07 | 6.22 | 6.21 | -0.09 | 0.08 | -0.02 | 1.03 | 1.30 | 0.95 | -0.09 | 0.04 | -0.30 | 2.493 | 0.219 | 11.09 | 18.6 |
| 5.1 | 6.66 | 6.32 | 6.68 | -0.14 | 0.05 | -0.05 | 1.22 | 1.51 | 1.16 | -0.07 | 0.04 | -0.32 | 2.572 | 0.252 | 13.02 | 19.8 |
| 5.2 | 6.85 | 6.34 | 6.81 | -0.17 | 0.10 | -0.05 | 2.05 | 1.60 | 1.60 | -0.19 | -0.01 | -0.31 | 2.604 | 0.337 | 17.74 | 20.5 |
| 5.3 | 6.44 | 6.61 | 6.93 | -0.04 | 0.14 | -0.05 | 2.40 | 1.58 | 1.83 | -0.26 | 0.09 | -0.40 | 2.607 | 0.371 | 19.95 | 20.8 |
| 5.4 | 6.41 | 7.08 | 7.17 | 0.01 | 0.10 | 0.04 | 2.46 | 1.91 | 2.20 | -0.11 | 0.10 | -0.48 | 2.657 | 0.413 | 22.59 | 21.6 |
| 5.5 | 6.40 | 7.15 | 7.19 | -0.22 | 0.08 | 0.26 | 2.77 | 2.59 | 2.76 | -0.15 | 0.18 | -0.57 | 2.678 | 0.506 | 28.18 | 22.3 |
| 5.6 | 6.21 | 6.94 | 7.19 | -0.12 | -0.04 | 0.59 | 2.78 | 2.79 | 2.99 | -0.43 | 0.18 | -0.37 | 2.659 | 0.537 | 30.47 | 22.3 |
| 5.7 | 6.59 | 7.26 | 7.52 | 0.07 | -0.04 | 0.69 | 2.83 | 2.97 | 3.69 | -0.40 | 0.11 | 0.06 | 2.731 | 0.580 | 33.49 | 23.3 |
| 5.8 | 6.85 | 7.49 | 7.09 | 0.16 | -0.09 | 0.37 | 3.33 | 3.67 | 4.70 | -0.39 | 0.18 | 0.53 | 2.764 | 0.706 | 41.49 | 24.6 |
| 5.9 | 6.94 | 7.37 | 6.29 | 0.25 | -0.25 | -0.18 | 3.93 | 4.42 | 5.07 | -0.31 | 0.06 | 0.41 | 2.744 | 0.815 | 48.74 | 25.4 |
| 6.0 | 7.01 | 7.05 | 5.87 | 0.37 | -0.23 | -0.22 | 4.73 | 5.18 | 5.10 | -0.33 | -0.15 | 0.15 | 2.735 | 0.914 | 55.60 | 26.1 |
| 6.1 | 6.39 | 6.27 | 5.50 | 0.56 | -0.10 | -0.33 | 5.84 | 5.78 | 5.38 | 0.01 | -0.34 | 0.05 | 2.678 | 1.058 | 65.41 | 26.9 |
| 6.2 | 5.36 | 5.72 | 4.97 | 0.27 | 0.14 | -0.28 | 6.24 | 5.64 | 5.35 | 0.36 | -0.42 | -0.22 | 2.569 | 1.117 | 70.22 | 26.5 |
| 6.3 | 4.47 | 5.76 | 4.82 | -0.21 | 0.52 | -0.10 | 6.37 | 6.04 | 5.34 | 0.39 | -0.41 | -0.28 | 2.527 | 1.171 | 74.76 | 26.9 |
| 6.4 | 3.58 | 4.97 | 4.56 | -0.59 | 0.82 | -0.01 | 6.17 | 6.89 | 5.50 | -0.09 | 0.03 | -0.34 | 2.444 | 1.266 | 82.14 | 27.6 |
| 6.5 | 2.86 | 3.66 | 4.31 | -0.36 | 0.72 | 0.32 | 5.59 | 6.82 | 5.66 | -0.60 | 0.54 | -0.24 | 2.306 | 1.306 | 86.04 | 27.1 |
| 6.6 | 2.83 | 3.06 | 3.95 | -0.01 | 0.30 | 0.31 | 4.86 | 6.19 | 5.97 | -0.73 | 0.83 | 0.17 | 2.217 | 1.279 | 85.58 | 25.8 |
| 6.7 | 3.16 | 2.78 | 3.20 | 0.22 | -0.10 | -0.07 | 4.65 | 5.82 | 6.12 | -0.70 | 0.76 | 0.36 | 2.163 | 1.278 | 86.78 | 25.5 |
| 6.8 | 3.33 | 2.59 | 2.57 | 0.42 | -0.28 | -0.34 | 5.00 | 5.60 | 5.75 | -0.72 | 0.51 | 0.07 | 2.118 | 1.286 | 88.66 | 25.7 |
| 6.9 | 2.78 | 2.26 | 2.35 | 0.67 | -0.24 | -0.21 | 5.43 | 5.39 | 5.44 | -0.57 | 0.36 | -0.13 | 2.052 | 1.321 | 92.38 | 26.0 |
| 7.0 | 2.09 | 2.02 | 1.96 | 0.73 | -0.21 | -0.19 | 5.13 | 5.08 | 5.28 | -0.42 | 0.36 | -0.10 | 1.946 | 1.328 | 94.20 | 25.7 |
| 7.1 | 1.92 | 1.85 | 1.74 | 0.82 | -0.26 | -0.16 | 4.71 | 4.69 | 4.74 | -0.33 | 0.42 | -0.28 | 1.856 | 1.269 | 91.33 | 24.3 |
| 7.2 | 1.79 | 1.93 | 1.86 | 1.00 | -0.44 | 0.06 | 4.49 | 4.34 | 4.50 | -0.18 | 0.36 | -0.23 | 1.827 | 1.216 | 88.77 | 23.4 |
| 7.3 | 1.72 | 2.05 | 1.82 | 0.99 | -0.47 | 0.07 | 4.19 | 4.20 | 4.41 | 0.15 | 0.20 | -0.10 | 1.805 | 1.182 | 87.44 | 22.7 |
| 7.4 | 1.77 | 2.09 | 1.77 | 0.87 | -0.39 | 0.03 | 4.05 | 4.13 | 4.31 | 0.27 | 0.11 | -0.06 | 1.795 | 1.160 | 86.98 | 22.1 |
| 7.5 | 1.67 | 2.21 | 1.69 | 0.82 | -0.38 | 0.07 | 3.99 | 4.06 | 4.22 | 0.36 | 0.19 | -0.03 | 1.782 | 1.147 | 87.22 | 21.7 |
| 7.6 | 1.64 | 2.31 | 1.67 | 0.81 | -0.57 | 0.02 | 3.74 | 4.25 | 4.13 | 0.45 | 0.18 | 0.10 | 1.779 | 1.136 | 87.52 | 21.5 |
| 7.7 | 1.79 | 2.10 | 1.57 | 0.77 | -0.64 | -0.16 | 3.69 | 4.45 | 4.22 | 0.63 | -0.07 | 0.11 | 1.778 | 1.159 | 90.46 | 21.9 |
| 7.8 | 1.78 | 1.84 | 1.28 | 0.69 | -0.51 | -0.21 | 3.84 | 4.45 | 4.17 | 0.80 | -0.22 | 0.01 | 1.746 | 1.189 | 94.00 | 22.3 |
| 7.9 | 1.53 | 1.60 | 1.03 | 0.47 | -0.43 | -0.24 | 3.92 | 4.49 | 3.97 | 1.04 | -0.22 | 0.02 | 1.694 | 1.218 | 97.53 | 22.5 |
| 8.0 | 1.25 | 1.15 | 0.88 | 0.07 | -0.46 | -0.38 | 3.84 | 4.34 | 3.67 | 1.05 | -0.28 | -0.08 | 1.611 | 1.226 | 99.37 | 22.4 |
| 8.1 | 1.01 | 0.99 | 0.86 | -0.16 | -0.38 | -0.35 | 3.59 | 3.86 | 3.41 | 0.84 | -0.41 | -0.28 | 1.532 | 1.181 | 96.96 | 21.4 |
| 8.2 | 0.91 | 1.13 | 0.87 | -0.19 | -0.25 | -0.25 | 3.27 | 3.64 | 3.21 | 0.66 | -0.47 | -0.37 | 1.496 | 1.128 | 93.73 | 20.1 |
| 8.3 | 0.99 | 1.11 | 0.85 | -0.20 | -0.14 | -0.13 | 3.01 | 3.59 | 3.00 | 0.58 | -0.44 | -0.41 | 1.471 | 1.087 | 91.44 | 19.1 |
| 8.4 | 1.02 | 1.04 | 0.94 | -0.20 | -0.06 | -0.04 | 2.90 | 3.51 | 2.82 | 0.55 | -0.43 | -0.37 | 1.454 | 1.057 | 90.00 | 18.3 |
| 8.5 | 0.99 | 0.86 | 0.97 | -0.28 | 0.01 | -0.02 | 2.71 | 3.34 | 2.67 | 0.55 | -0.37 | -0.34 | 1.413 | 1.028 | 88.60 | 17.6 |
| 8.6 | 1.07 | 0.86 | 1.09 | -0.41 | 0.00 | -0.02 | 2.47 | 2.98 | 2.51 | 0.47 | -0.32 | -0.33 | 1.386 | 0.957 | 83.39 | 16.0 |
| 8.7 | 1.26 | 1.06 | 1.20 | -0.45 | 0.04 | 0.02 | 2.34 | 2.80 | 2.47 | 0.30 | -0.37 | -0.40 | 1.409 | 0.900 | 79.39 | 14.9 |
| 8.8 | 1.36 | 1.18 | 1.19 | -0.43 | 0.15 | 0.14 | 2.33 | 2.80 | 2.41 | 0.16 | -0.32 | -0.38 | 1.422 | 0.883 | 78.76 | 14.6 |
| 8.9 | 1.43 | 1.16 | 1.27 | -0.33 | 0.15 | 0.18 | 2.24 | 2.75 | 2.27 | 0.05 | -0.23 | -0.29 | 1.419 | 0.853 | 76.95 | 13.9 |
| 9.0 | 1.56 | 1.17 | 1.36 | -0.26 | 0.14 | 0.17 | 2.18 | 2.63 | 2.18 | 0.05 | -0.21 | -0.27 | 1.425 | 0.817 | 74.57 | 13.1 |
| 9.1 | 1.68 | 1.25 | 1.51 | -0.21 | 0.16 | 0.22 | 2.19 | 2.46 | 2.09 | 0.00 | -0.21 | -0.26 | 1.444 | 0.778 | 71.79 | 12.5 |
| 9.2 | 1.75 | 1.45 | 1.66 | -0.14 | 0.21 | 0.24 | 2.21 | 2.40 | 2.11 | 0.03 | -0.15 | -0.16 | 1.481 | 0.756 | 70.48 | 12.2 |
| 9.3 | 1.84 | 1.57 | 1.76 | -0.16 | 0.20 | 0.15 | 2.21 | 2.47 | 2.16 | 0.03 | -0.07 | -0.12 | 1.513 | 0.753 | 70.94 | 12.2 |
| 9.4 | 1.91 | 1.60 | 1.81 | -0.10 | 0.12 | 0.14 | 2.24 | 2.53 | 2.21 | -0.03 | -0.01 | -0.20 | 1.533 | 0.758 | 72.26 | 12.4 |
| 9.5 | 2.01 | 1.59 | 1.86 | 0.01 | 0.03 | 0.25 | 2.29 | 2.54 | 2.20 | 0.01 | -0.07 | -0.20 | 1.546 | 0.757 | 72.93 | 12.5 |
| 9.6 | 2.05 | 1.61 | 1.98 | -0.02 | 0.07 | 0.27 | 2.41 | 2.50 | 2.24 | 0.14 | -0.15 | -0.11 | 1.568 | 0.760 | 73.95 | 12.7 |
| 9.7 | 2.01 | 1.69 | 1.99 | -0.12 | 0.18 | 0.27 | 2.48 | 2.47 | 2.35 | 0.12 | -0.15 | -0.06 | 1.578 | 0.771 | 75.79 | 13.0 |
| 9.8 | 2.03 | 1.76 | 2.01 | -0.12 | 0.19 | 0.25 | 2.48 | 2.54 | 2.35 | 0.04 | -0.03 | 0.02 | 1.590 | 0.772 | 76.73 | 13.1 |
| 9.9 | 2.04 | 1.76 | 2.08 | -0.08 | 0.11 | 0.17 | 2.55 | 2.56 | 2.39 | 0.00 | -0.04 | 0.08 | 1.602 | 0.781 | 78.36 | 13.2 |
| 10.0 | 2.03 | 1.85 | 2.17 | 0.00 | 0.15 | 0.09 | 2.54 | 2.55 | 2.47 | 0.02 | -0.07 | 0.03 | 1.619 | 0.779 | 78.92 | 13.3 |
| 10.1 | 2.13 | 1.94 | 2.20 | 0.00 | 0.17 | 0.13 | 2.59 | 2.73 | 2.69 | 0.08 | -0.01 | -0.02 | 1.656 | 0.807 | 82.62 | 14.1 |
| 10.2 | 2.15 | 1.79 | 2.08 | -0.02 | 0.16 | 0.14 | 2.75 | 2.84 | 2.77 | 0.08 | 0.00 | 0.04 | 1.650 | 0.845 | 87.33 | 14.7 |
| 10.3 | 2.10 | 1.78 | 2.11 | 0.01 | 0.21 | 0.09 | 2.84 | 2.80 | 2.87 | 0.07 | 0.05 | 0.06 | 1.653 | 0.858 | 89.60 | 15.0 |
| 10.4 | 2.09 | 1.78 | 1.97 | 0.04 | 0.12 | 0.07 | 2.97 | 2.91 | 3.02 | 0.13 | 0.17 | 0.03 | 1.657 | 0.895 | 94.32 | 15.7 |
| 10.5 | 1.97 | 1.66 | 1.89 | -0.02 | 0.02 | 0.10 | 3.09 | 2.96 | 3.04 | 0.18 | 0.11 | 0.06 | 1.640 | 0.923 | 98.25 | 16.1 |
| 10.6 | 1.90 | 1.62 | 1.76 | -0.09 | 0.01 | 0.03 | 3.08 | 2.90 | 3.14 | 0.14 | 0.08 | 0.11 | 1.624 | 0.936 | 100.55 | 16.3 |
| 10.7 | 1.93 | 1.66 | 1.61 | -0.03 | 0.00 | -0.04 | 3.21 | 2.93 | 3.12 | 0.09 | 0.07 | 0.07 | 1.624 | 0.951 | 103.12 | 16.6 |
| 10.8 | 1.79 | 1.63 | 1.58 | 0.00 | -0.03 | -0.06 | 3.44 | 2.99 | 3.09 | 0.14 | 0.04 | 0.03 | 1.620 | 0.979 | 107.18 | 17.2 |
| 10.9 | 1.49 | 1.63 | 1.52 | -0.02 | -0.03 | -0.07 | 3.52 | 3.08 | 3.21 | 0.21 | 0.01 | -0.01 | 1.606 | 1.018 | 112.48 | 17.9 |
| 11.0 | 1.31 | 1.50 | 1.26 | -0.09 | -0.01 | -0.04 | 3.48 | 3.21 | 3.22 | 0.22 | 0.00 | -0.04 | 1.569 | 1.052 | 117.24 | 18.6 |
| 11.1 | 1.08 | 1.33 | 1.18 | -0.13 | -0.02 | -0.03 | 3.45 | 3.19 | 3.08 | 0.20 | 0.04 | -0.03 | 1.525 | 1.062 | 119.53 | 18.7 |
| 11.2 | 0.94 | 1.27 | 1.09 | -0.14 | -0.11 | -0.05 | 3.32 | 3.15 | 3.07 | 0.19 | -0.02 | -0.03 | 1.494 | 1.063 | 120.71 | 18.7 |
| 11.3 | 0.81 | 1.22 | 1.00 | -0.18 | -0.04 | -0.08 | 3.25 | 3.19 | 2.94 | 0.20 | -0.14 | -0.06 | 1.465 | 1.067 | 122.21 | 18.8 |
| 11.4 | 0.69 | 1.05 | 1.01 | -0.23 | 0.07 | -0.06 | 3.09 | 3.18 | 2.88 | 0.17 | -0.12 | -0.09 | 1.432 | 1.065 | 123.01 | 18.8 |
| 11.5 | 0.68 | 1.00 | 0.99 | -0.24 | 0.12 | -0.04 | 2.95 | 3.07 | 2.83 | 0.12 | -0.05 | -0.10 | 1.410 | 1.047 | 121.99 | 18.4 |
| 11.6 | 0.68 | 1.01 | 0.97 | -0.26 | 0.10 | -0.04 | 2.88 | 3.09 | 2.84 | 0.09 | 0.02 | -0.09 | 1.405 | 1.044 | 122.72 | 18.3 |
| 11.7 | 0.66 | 0.90 | 0.91 | -0.26 | 0.05 | -0.08 | 2.83 | 3.14 | 2.78 | 0.06 | 0.03 | -0.13 | 1.389 | 1.051 | 124.62 | 18.5 |
| 11.8 | 0.62 | 0.77 | 0.91 | -0.27 | 0.03 | -0.02 | 2.78 | 3.08 | 2.75 | 0.03 | 0.04 | -0.19 | 1.367 | 1.050 | 125.54 | 18.5 |
| 11.9 | 0.59 | 0.71 | 0.90 | -0.27 | -0.01 | 0.02 | 2.73 | 3.01 | 2.75 | -0.02 | 0.03 | -0.17 | 1.353 | 1.046 | 126.18 | 18.5 |
| 12.0 | 0.55 | 0.64 | 0.87 | -0.25 | -0.02 | 0.05 | 2.71 | 2.98 | 2.76 | -0.05 | 0.00 | -0.16 | 1.339 | 1.051 | 127.82 | 18.6 |
| 12.1 | 0.48 | 0.58 | 0.82 | -0.24 | -0.05 | 0.08 | 2.65 | 2.89 | 2.77 | -0.10 | -0.05 | -0.13 | 1.316 | 1.050 | 128.82 | 18.7 |
| 12.2 | 0.47 | 0.58 | 0.76 | -0.19 | 0.02 | 0.05 | 2.58 | 2.85 | 2.79 | -0.13 | -0.12 | -0.09 | 1.305 | 1.049 | 129.69 | 18.7 |
| 12.3 | 0.42 | 0.52 | 0.65 | -0.14 | 0.10 | 0.04 | 2.55 | 2.83 | 2.79 | -0.14 | -0.07 | -0.11 | 1.285 | 1.059 | 131.98 | 19.0 |
| 12.4 | 0.37 | 0.47 | 0.55 | -0.11 | 0.10 | 0.05 | 2.46 | 2.76 | 2.73 | -0.11 | 0.00 | -0.10 | 1.255 | 1.056 | 132.67 | 19.1 |
| 12.5 | 0.38 | 0.45 | 0.45 | -0.11 | 0.02 | 0.02 | 2.38 | 2.71 | 2.67 | -0.12 | 0.03 | -0.08 | 1.234 | 1.047 | 132.59 | 18.9 |
| 12.6 | 0.36 | 0.48 | 0.38 | -0.06 | 0.01 | 0.00 | 2.39 | 2.67 | 2.55 | -0.09 | -0.07 | -0.12 | 1.220 | 1.039 | 132.74 | 18.8 |
| 12.7 | 0.27 | 0.45 | 0.38 | -0.08 | 0.12 | 0.01 | 2.29 | 2.76 | 2.44 | -0.07 | -0.08 | -0.14 | 1.203 | 1.039 | 133.69 | 18.9 |
| 12.8 | 0.29 | 0.28 | 0.40 | -0.10 | 0.14 | 0.01 | 2.18 | 2.79 | 2.40 | -0.06 | -0.01 | -0.18 | 1.183 | 1.039 | 134.73 | 19.0 |
| 12.9 | 0.31 | 0.12 | 0.36 | -0.13 | 0.15 | 0.06 | 2.15 | 2.67 | 2.38 | -0.08 | 0.04 | -0.19 | 1.157 | 1.036 | 135.43 | 19.1 |
| 13.0 | 0.27 | 0.06 | 0.30 | -0.12 | 0.11 | 0.07 | 2.12 | 2.51 | 2.32 | -0.14 | 0.09 | -0.19 | 1.125 | 1.028 | 135.49 | 19.2 |
| 13.1 | 0.27 | 0.10 | 0.30 | -0.08 | 0.07 | 0.11 | 2.01 | 2.39 | 2.23 | -0.14 | 0.07 | -0.21 | 1.105 | 0.999 | 132.66 | 18.5 |
| 13.2 | 0.30 | 0.07 | 0.28 | -0.06 | 0.06 | 0.15 | 1.99 | 2.41 | 2.19 | -0.15 | 0.09 | -0.17 | 1.101 | 0.997 | 133.38 | 18.5 |
| 13.5 | 0.26 | -0.03 | 0.26 | 0.05 | 0.02 | 0.17 | 1.82 | 2.08 | 2.01 | -0.12 | 0.10 | -0.15 | 1.035 | 0.953 | 130.39 | 18.0 |
| 14.0 | 0.36 | 0.06 | 0.28 | 0.05 | -0.03 | 0.19 | 1.61 | 1.76 | 1.76 | -0.04 | 0.05 | -0.07 | 0.989 | 0.864 | 122.57 | 16.0 |
| 14.5 | 0.46 | 0.13 | 0.39 | 0.06 | -0.04 | 0.20 | 1.36 | 1.56 | 1.53 | -0.08 | 0.05 | -0.03 | 0.962 | 0.772 | 113.51 | 13.7 |
| 15.0 | 0.65 | 0.23 | 0.44 | 0.08 | 0.01 | 0.17 | 1.28 | 1.34 | 1.33 | -0.04 | 0.05 | 0.03 | 0.956 | 0.688 | 104.65 | 11.5 |
| 15.5 | 0.73 | 0.37 | 0.61 | 0.09 | -0.04 | 0.14 | 1.33 | 1.19 | 1.28 | 0.04 | 0.02 | 0.08 | 0.991 | 0.641 | 100.66 | 9.8 |
| 16.0 | 0.75 | 0.53 | 0.71 | 0.05 | -0.05 | 0.12 | 1.30 | 1.19 | 1.30 | 0.05 | 0.03 | 0.10 | 1.023 | 0.618 | 100.23 | 8.8 |
| 16.5 | 0.80 | 0.67 | 0.71 | 0.01 | -0.06 | 0.10 | 1.23 | 1.05 | 1.24 | 0.06 | 0.00 | 0.08 | 1.027 | 0.572 | 95.71 | 7.5 |
| 17.0 | 0.98 | 0.81 | 0.87 | 0.06 | -0.02 | 0.15 | 1.23 | 1.18 | 1.20 | 0.07 | -0.03 | 0.11 | 1.092 | 0.551 | 94.98 | 6.8 |
| 17.5 | 0.81 | 0.84 | 0.96 | -0.08 | -0.01 | 0.05 | 1.49 | 1.26 | 1.31 | 0.15 | -0.12 | 0.03 | 1.114 | 0.607 | 107.73 | 7.9 |
| 18.0 | 0.90 | 0.86 | 0.86 | -0.05 | -0.02 | 0.09 | 1.39 | 1.28 | 1.44 | 0.00 | -0.05 | 0.13 | 1.116 | 0.614 | 111.96 | 8.1 |
| 18.5 | 0.87 | 0.86 | 0.82 | -0.06 | 0.05 | 0.08 | 1.38 | 1.48 | 1.49 | -0.02 | -0.04 | 0.14 | 1.126 | 0.643 | 120.64 | 8.7 |
| 19.0 | 0.82 | 0.62 | 0.66 | -0.06 | 0.01 | -0.10 | 1.43 | 1.42 | 1.48 | 0.02 | 0.00 | 0.16 | 1.074 | 0.673 | 129.56 | 9.7 |
| 19.5 | 0.84 | 0.57 | 0.71 | -0.05 | -0.05 | -0.08 | 1.46 | 1.32 | 1.34 | 0.02 | -0.01 | 0.03 | 1.060 | 0.646 | 127.74 | 9.2 |
| 20.0 | 0.75 | 0.69 | 0.71 | -0.04 | 0.03 | -0.03 | 1.52 | 1.25 | 1.36 | 0.03 | 0.01 | 0.02 | 1.066 | 0.646 | 130.91 | 9.0 |
| 20.5 | 0.76 | 0.69 | 0.72 | -0.03 | -0.02 | -0.04 | 1.53 | 1.34 | 1.46 | -0.01 | -0.04 | 0.00 | 1.081 | 0.668 | 138.82 | 9.5 |
| 21.0 | 0.61 | 0.62 | 0.62 | -0.10 | 0.04 | 0.00 | 1.68 | 1.40 | 1.54 | -0.01 | -0.05 | 0.01 | 1.068 | 0.722 | 153.78 | 11.0 |
| 21.5 | 0.39 | 0.61 | 0.55 | -0.11 | 0.05 | -0.03 | 1.75 | 1.48 | 1.57 | -0.10 | 0.06 | 0.03 | 1.049 | 0.761 | 165.94 | 12.2 |
| 22.0 | 0.12 | 0.36 | 0.28 | 0.00 | 0.01 | -0.10 | 1.55 | 1.55 | 1.56 | -0.14 | 0.05 | 0.03 | 0.955 | 0.812 | 181.14 | 14.8 |
| 22.5 | 0.20 | 0.17 | 0.18 | 0.04 | 0.00 | 0.04 | 1.34 | 1.30 | 1.33 | -0.04 | 0.00 | -0.04 | 0.872 | 0.760 | 173.25 | 14.5 |

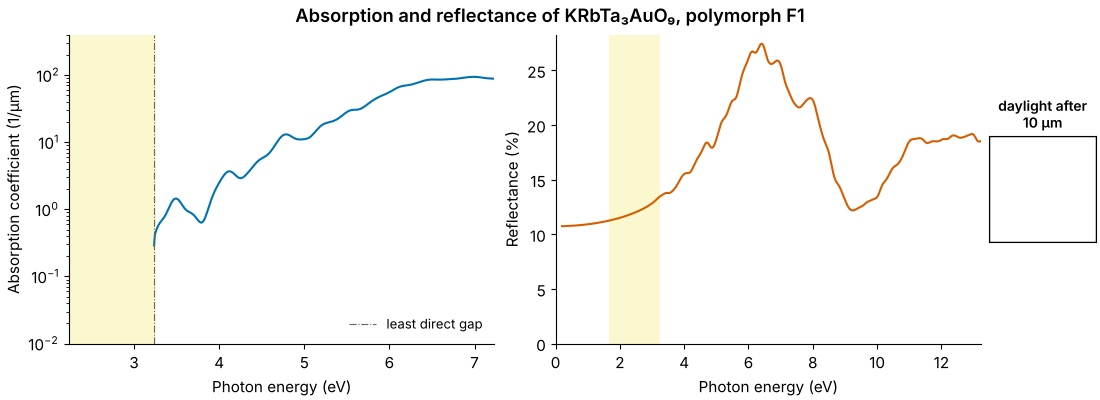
Ordering F1-8 (P1). The absorption coefficient of the mean permittivity (left), and the reflectance face on as a mean over polarisations, smoothed by 0.05 eV (middle), moved up by 0.75 eV to HSE06's gap. Yellow marks the visible range. The square is the colour of daylight after 10 µm of the crystal, with no loss to reflection.

Daylight that has passed 10 µm of the crystal has the CIELAB coordinates L* 100, a* 0, b* 0, which is colourless. With no shift it has L* 97, a* -22, b* 122, which is yellow. Daylight and the eye are the CIE's standards, D65 and the observer of 1931. Excitons, which are left out, absorb below the gap, and so could colour it.

These are the most prominent peaks of the mean ε₂ between bands below 13 eV, after smoothing by 0.1 eV. The shares are those of the transitions within 0.25 eV of each, by the shells on which they start and end.

| Energy (eV) | ε₂ | Largest shares |
| --- | --- | --- |
| 6.40 | 6.03 | O p → Ta d 43%, Au d → Ta d 18% and O p → O p 10% |
| 10.98 | 3.26 | O p → Ta d 30% and O p → O p 11% |

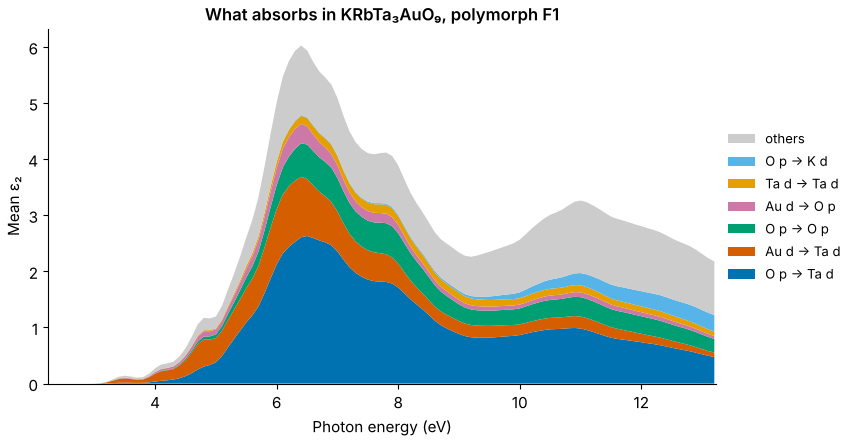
Ordering F1-8 (P1). The mean ε₂, moved up by 0.75 eV to HSE06's gap, smoothed by 0.1 eV and split by the shells on which its transitions start and end. The shares are those at the coarser mesh's points, by the states' weights in the atoms' spheres.

#### Energy loss and films

A fast electron loses energy in proportion to −Im(1/ε), which peaks at a plasmon, where ε₁ passes through zero. A peak at which ε₁ stays far from zero comes from transitions between bands, and the main plasmon can lie above the range shown. Local fields, which are left out, move such peaks, and transitions above 30 eV count here only by their static part. The curve is highest near the end of its range, and isn't reliable there, since local fields can damp such a rise strongly and the calculated bands are running out.

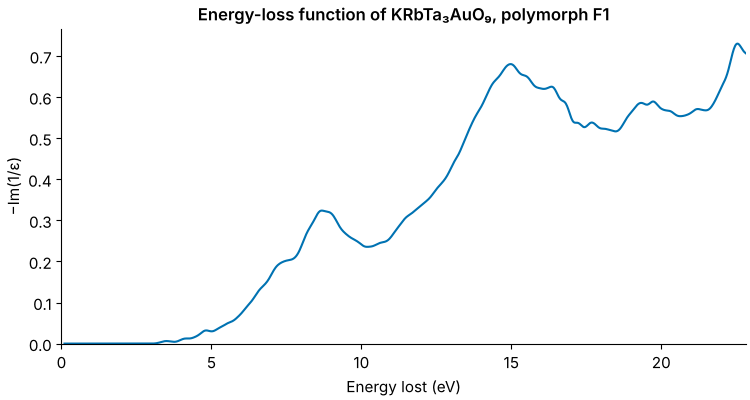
Ordering F1-8 (P1). The loss function of the mean permittivity, as fast electrons would see it at small angles, moved up by 0.75 eV to HSE06's gap, smoothed by 0.1 eV.

| Peak (eV) | −Im(1/ε) | ε₁ there | ε₂ there |
| --- | --- | --- | --- |
| 8.68 | 0.32 | 1.14 | 2.55 |
| 14.98 | 0.68 | 0.43 | 1.32 |

A free-standing film of thickness d passes the share |(1 − r²) e^(iδ) / (1 − r² e^(2iδ))|² of the light, with r = (√ε − 1)/(√ε + 1) and δ = 2π √ε d/λ. The table gives it in %, for the mean permittivity.

| Wavelength (nm) | 50 nm | 200 nm | 1000 nm |
| --- | --- | --- | --- |
| 193 | 1.0 | 0.0 | 0.0 |
| 248 | 47.8 | 7.6 | 0.0 |
| 355 | 57.6 | 46.0 | 17.3 |
| 405 | 59.5 | 93.9 | 59.4 |
| 486 | 62.8 | 71.0 | 61.5 |
| 589 | 68.3 | 66.0 | 95.0 |
| 656 | 71.7 | 79.5 | 88.0 |
| 1064 | 85.4 | 78.1 | 77.6 |
| 1550 | 92.3 | 64.7 | 65.4 |
| 2500 | 96.8 | 72.4 | 66.4 |

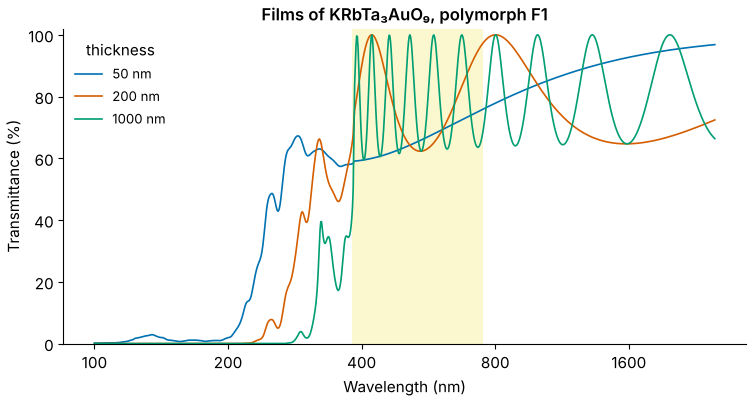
Ordering F1-8 (P1). The transmittance of free-standing films of fine grains, with their interference fringes, moved up by 0.75 eV to HSE06's gap. Yellow marks the visible range.

#### Refractive index

Under the gap the principal indices are the roots of the tensor's eigenvalues, and the birefringence is the greatest less the least. The lattice's part, which lowers the index in the infrared, is left out.

| Wavelength (nm) | Least | Middle | Greatest | Mean | Birefringence |
| --- | --- | --- | --- | --- | --- |
| 405 | 2.093 | 2.123 | 2.160 | 2.125 | 0.067 |
| 486 | 2.040 | 2.060 | 2.099 | 2.066 | 0.060 |
| 589 | 2.009 | 2.025 | 2.065 | 2.033 | 0.057 |
| 656 | 1.997 | 2.012 | 2.052 | 2.021 | 0.056 |
| 1064 | 1.969 | 1.982 | 2.022 | 1.991 | 0.053 |
| 1550 | 1.960 | 1.974 | 2.013 | 1.982 | 0.052 |
| 2500 | 1.956 | 1.969 | 2.008 | 1.978 | 0.052 |
| 5000 | 1.954 | 1.967 | 2.006 | 1.975 | 0.052 |

The Abbe number is (n₅₈₉ − 1)/(n₄₈₆ − n₆₅₆) = 1.0331/0.04567 = 23. Infrared phonons and excitons, which are missing, would both lower it.

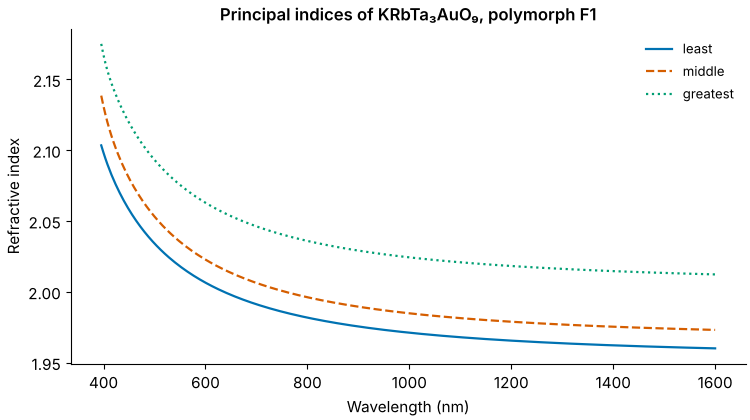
Ordering F1-8 (P1). The three principal refractive indices where the crystal doesn't absorb by direct transitions, moved up by 0.75 eV to HSE06's gap. The lattice's part is left out.

Up to 2.43 eV the mean permittivity fits Sellmeier's form n² = 2.2701 + 1.6295 λ²/(λ² − 0.04364), with λ in µm, and misses by 1.1e-04 as a root mean square. From it come the group index, n − λ dn/dλ, and the dispersion of the group velocity, λ³/(2πc²) d²n/dλ². The lattice's part, which turns the dispersion negative in the infrared, is left out.

| Wavelength (nm) | Index | Group index | Dispersion (fs²/mm) |
| --- | --- | --- | --- |
| 589 | 2.033 | 2.165 | 483 |
| 656 | 2.021 | 2.122 | 400 |
| 1064 | 1.991 | 2.025 | 202 |
| 1550 | 1.982 | 1.998 | 130 |
| 2500 | 1.978 | 1.983 | 78 |

#### Excitons

The gap is indirect, so this is the exciton between the two band edges, and not the one that light makes directly. The band structure's run gave the edges' curvatures along x, y and z, as inverse masses in units of the free electron's: 0.189, 0.336, 0.010 for holes and 0.268, 0.189, 0.152 for electrons. Their means are 0.178 and 0.203, so the reduced mass is μ = 1/(0.178 + 0.203) = 2.622. With the electronic permittivity ε = 3.90, the hydrogen model binds an exciton by 13.606 eV × μ/ε² = 2346 meV, at a radius of 0.529 Å × ε/μ = 0.8 Å. That radius is under 8 Å, the least at which the model is trusted here, so the number only says that the exciton is tightly bound.

#### As a solar absorber

A film of thickness d with a mirror behind it absorbs the share 1 − exp(−2αd) of each energy in the standard spectrum AM1.5G (ASTM G173, 1000 W/m²), which gives its short-circuit current J. Its dark current is taken as the emission of a perfect absorber with its gap of 3.1991 eV, without spin–orbit coupling, at 300 K: J₀ = 2πq (kT)³ (x² + 2x + 2) exp(−x)/(h³c²) = 7.70e-48 mA/cm², with q the electron's charge and x the gap over kT. So a weak edge lowers the current, and isn't allowed to raise the open-circuit voltage, V = kT ln(J/J₀ + 1)/q. The efficiency is the greatest power on the diode's curve, J × V × the fill factor, over the sunlight's. All the sunlight above the gap would give 1.1 mA/cm² and 2.8%, which is Shockley and Queisser's limit. Defects, reflection and transport are left out.

| Thickness (nm) | J (mA/cm²) | Share of the light above the gap (%) | V (V) | Fill factor | Efficiency (%) |
| --- | --- | --- | --- | --- | --- |
| 50 | 0.09 | 8 | 2.741 | 0.947 | 0.2 |
| 100 | 0.16 | 16 | 2.758 | 0.947 | 0.4 |
| 200 | 0.30 | 28 | 2.773 | 0.948 | 0.8 |
| 500 | 0.57 | 54 | 2.790 | 0.948 | 1.5 |
| 1000 | 0.80 | 75 | 2.799 | 0.948 | 2.1 |
| 2000 | 0.94 | 88 | 2.803 | 0.948 | 2.5 |
| 5000 | 0.98 | 93 | 2.804 | 0.948 | 2.6 |

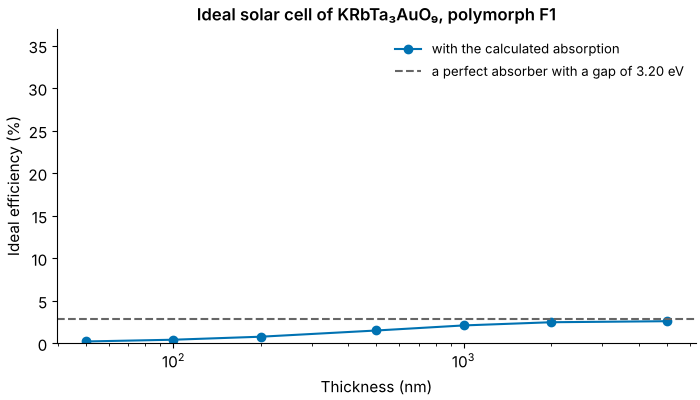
Ordering F1-8 (P1). An ideal solar cell's efficiency against the film's thickness, with two passes of the light and a perfect absorber's dark current.

#### Error bars

Each value was found again from the coarser mesh's spectrum, and with the gap raised by its own error bar. Its error bar is the root of the sum of the two changes' squares. That covers the sampling of the Brillouin zone alone. The last column has each value with r²SCAN+rVV10's own gap, and so shows how much it hangs on the functional. Neither covers excitons, local fields or the lattice's motion.

|  | Finer mesh | Coarser mesh | Gap raised by its error bar | ± | With no shift |
| --- | --- | --- | --- | --- | --- |
| Mean electronic permittivity after the shift | 3.899 | 3.903 | 3.887 | 0.013 | 4.183 |
| Least principal permittivity | 3.815 | 3.818 | 3.803 | 0.013 | 4.085 |
| Greatest principal permittivity | 4.019 | 4.024 | 4.006 | 0.014 | 4.317 |
| Mean index at 589 nm | 2.0331 | 2.0340 | 2.0288 | 0.0044 | 2.1340 |
| Birefringence at 589 nm without local fields | 0.0567 | 0.0571 | 0.0563 | 0.0006 | 0.0647 |
| Abbe number | 22.6 | 22.7 | 23.0 | 0.4 | – |
| Energy at which absorption first reaches 1 per µm (eV) | 3.402 | 3.410 | 3.438 | 0.037 | 2.693 |
| Absorption 0.5 eV above the least direct gap (1/µm) | 0.73 | 0.54 | 0.74 | 0.19 | 0.58 |
| Absorption 1 eV above the least direct gap (1/µm) | 2.94 | 3.48 | 2.97 | 0.55 | 2.38 |
| Ideal solar efficiency of a 500 nm film (%) | 1.52 | 1.38 | 1.39 | 0.19 | 7.14 |
| Ideal solar efficiency of a 2 µm film (%) | 2.49 | 2.39 | 2.28 | 0.22 | 11.68 |
| Solar limit of a perfect absorber with the same gap (%) | 2.82 | 2.82 | 2.63 | 0.19 | 13.57 |
| Reflectance at 589 nm (%) | 11.60 | 11.61 | 11.54 | 0.07 | 13.09 |

The error bar of HSE06's gaps is the 0.0382 eV between its two meshes, and covers the mesh alone.

### Means over the orderings

The weights are scaled to add to one: 0.706 and 0.294. The spread is the weighted standard deviation, and the error bar is the weighted mean of the orderings' own.

|  | F1-1 (P-1) | F1-8 (P1) | Weighted mean | Spread |
| --- | --- | --- | --- | --- |
| Gap in r²SCAN+rVV10 (eV) | 2.44 | 2.45 | 2.45 | 0.00 |
| Least direct gap in r²SCAN+rVV10 (eV) | 2.48 | 2.48 | 2.48 | 0.00 |
| Gap in HSE06 (eV) | 3.19 | 3.20 | 3.20 ± 0.04 | 0.00 |
| Least direct gap after the shift (eV) | 3.23 | 3.23 | 3.23 ± 0.04 | 0.00 |
| Change of the gap by spin–orbit coupling (eV) | -0.16 | -0.16 | -0.16 | 0.00 |
| Gap in HSE06 with r²SCAN's spin–orbit change (eV) | 3.03 | 3.04 | 3.04 ± 0.04 | 0.00 |
| Mean electronic permittivity after the shift | 3.91 | 3.90 | 3.91 ± 0.01 | 0.01 |
| Most that the missing bands could add to it, by the sum rule | 0.63 | 0.63 | 0.63 | 0.00 |
| Least principal permittivity | 3.83 | 3.81 | 3.82 ± 0.01 | 0.01 |
| Greatest principal permittivity | 4.03 | 4.02 | 4.02 ± 0.01 | 0.00 |
| Mean permittivity with no shift | 4.19 | 4.18 | 4.19 | 0.01 |
| Mean index at 589 nm | 2.036 | 2.033 | 2.035 ± 0.005 | 0.001 |
| Birefringence at 589 nm without local fields | 0.055 | 0.057 | 0.056 ± 0.001 | 0.001 |
| Abbe number | 23 | 23 | 23 ± 1 | 0 |
| Energy at which absorption first reaches 1 per µm (eV) | 3.37 | 3.40 | 3.38 ± 0.04 | 0.01 |
| Absorption 0.5 eV above the least direct gap (1/µm) | 0.7 | 0.7 | 0.7 ± 0.2 | 0.0 |
| Absorption 1 eV above the least direct gap (1/µm) | 3.2 | 2.9 | 3.1 ± 0.2 | 0.1 |
| Exciton's radius in the hydrogen model (Å) | 0.8 | 0.8 | 0.8 | 0.0 |
| Ideal solar efficiency of a 500 nm film (%) | 1.5 | 1.5 | 1.5 ± 0.2 | 0.0 |
| Ideal solar efficiency of a 2 µm film (%) | 2.5 | 2.5 | 2.5 ± 0.2 | 0.0 |
| Solar limit of a perfect absorber with the same gap (%) | 2.9 | 2.8 | 2.8 ± 0.2 | 0.0 |
| Reflectance at 589 nm (%) | 11.6 | 11.6 | 11.6 ± 0.1 | 0.0 |

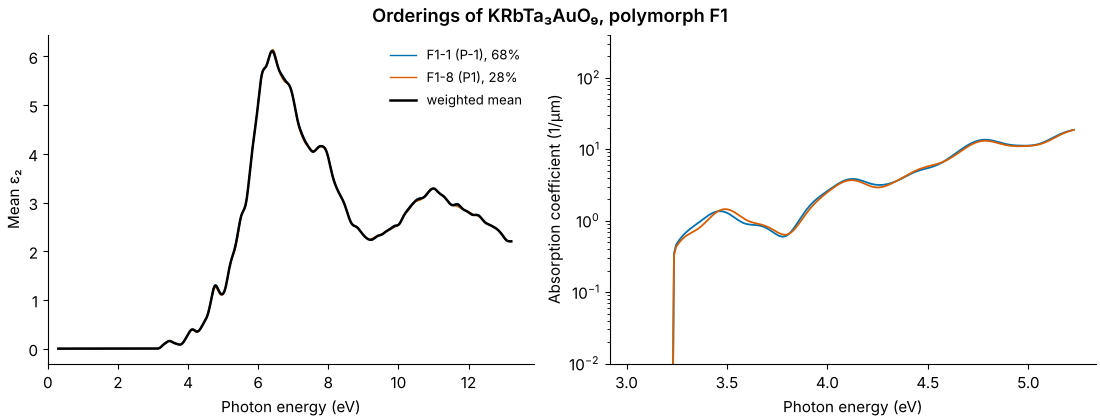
The mean ε₂ of each ordering, with the weight that it stands for at 300 K, and their weighted mean, smoothed by 0.05 eV (left), and each one's absorption near its edge (right). Any shift is each ordering's own.

### Limits

The shift rests on HSE06. Another hybrid can give another gap, which the error bars don't cover.

The exciton's radius is too small for the hydrogen model, so its binding is only a rough size.

Local fields differ between the axes, so they can change the birefringence by far more than its error bar here. A self-consistent response to a field includes them, and this spectrum doesn't.

Gaussians at a few k-points give the absorption just above the edge as separate bumps, and what they spill under the least direct gap is cut from ε₂ but kept in ε₁. So the onset and any thin film's efficiency are rough.



Further known sources of error: the limited number of empty bands.

## The gap against temperature of KRbTa3AuO9 in polymorph F1

Structure: F1-1 (P-1), 60 atoms, which stands for 68% of the polymorph's weight at 300 K; these results are for that ordering alone

Atoms move even at 0 K, and that moves the band edges. The shift is found here by freezing the motion. In a supercell every phonon is given its root mean square amplitude at a temperature, with a random sign, and DFT gives the levels of that one arrangement. Each pattern of signs is calculated forward and reversed, which cancels every term that is odd in the displacements, and several patterns show how much is left of the cross terms between modes. The same signs serve at every temperature. Freezing the atoms is sound between levels that lie far more than a phonon's energy apart, and is rough for closer ones.

The levels are from VASP with r²SCAN+rVV10 at a cutoff of 500 eV. The density is summed at the one wave vector (¼, ¼, ¼) of the supercell, which can split degenerate levels a little, and the wave vectors of the band edges are added with no weight. The weighted point alone sets the Fermi level, so the occupations that VASP prints at the others mean nothing, and the edges are found by counting bands. Only differences from the same supercell at rest are used. A single edge's shift is measured from the cell's mean electrostatic potential, and only the gap's is free of that reference.

### The supercells and their phonons

A displaced supercell samples only the phonons whose waves fit it, so it should be wide in every direction. Among the multiples of the cell of its size, the roundest was taken, and a smaller one to show how much the size matters.

| Supercell | Atoms | Rows, in the cell's vectors | Lengths (Å) | Volume (Å³) |
| --- | --- | --- | --- | --- |
| Main | 120 | 0 1 0; −1 −1 −1; −1 0 1 | 9.93, 13.63, 14.99 | 1868 |
| Small | 60 | 1 0 0; 1 1 0; 0 0 1 | 9.48, 9.90, 11.64 | 934 |

The phonons come from PET-MAD, a potential learned from r²SCAN, which is the one meant here unless another is named, by displacements of 0.02 Å at DFT's lattice. Its atoms were first relaxed, and moved by at most 0.077 Å. The modes are then laid on DFT's own positions. The main supercell has 357 modes besides the translations, all real. Their frequencies in THz are:

```
0.66 1.02 1.08 1.14 1.17 1.19 1.29 1.30 1.31 1.40 1.43 1.49 1.51 1.52 1.54 1.59
1.63 1.66 1.68 1.72 1.74 1.78 1.85 1.86 1.87 1.91 1.96 2.03 2.05 2.07 2.12 2.13
2.20 2.20 2.21 2.24 2.26 2.29 2.35 2.36 2.37 2.40 2.44 2.45 2.45 2.50 2.50 2.62
2.63 2.71 2.72 2.78 2.83 2.86 2.88 2.89 2.91 2.94 2.96 2.97 2.98 2.99 3.05 3.10
3.14 3.14 3.21 3.22 3.22 3.25 3.29 3.29 3.33 3.39 3.39 3.41 3.43 3.44 3.48 3.49
3.54 3.60 3.61 3.67 3.71 3.75 3.77 3.78 3.84 3.89 3.90 3.91 3.95 4.00 4.03 4.04
4.12 4.13 4.19 4.23 4.32 4.33 4.35 4.36 4.42 4.49 4.50 4.52 4.53 4.65 4.67 4.69
4.74 4.78 4.79 4.80 4.89 4.96 4.97 4.97 5.03 5.10 5.11 5.14 5.17 5.28 5.32 5.35
5.37 5.40 5.46 5.53 5.58 5.58 5.67 5.73 5.74 5.88 5.89 5.89 5.92 5.95 5.96 6.00
6.08 6.19 6.22 6.23 6.28 6.40 6.42 6.47 6.51 6.57 6.59 6.65 6.66 6.68 6.69 6.73
6.77 6.83 6.85 6.92 6.92 6.94 7.02 7.03 7.07 7.17 7.21 7.21 7.24 7.33 7.39 7.42
7.51 7.52 7.64 7.64 7.65 7.81 7.83 7.84 7.87 7.94 8.00 8.04 8.10 8.10 8.19 8.25
8.26 8.33 8.38 8.39 8.42 8.67 8.69 8.73 8.75 8.79 8.81 8.93 8.94 8.98 9.07 9.26
9.26 9.29 9.41 9.45 9.50 9.56 9.60 9.61 9.65 9.84 9.90 10.14 10.19 10.23 10.24 10.35
10.39 10.46 10.57 10.61 10.63 10.72 10.82 10.95 11.00 11.08 11.42 11.49 11.55 11.56 11.77 11.90
12.01 12.06 12.19 12.27 12.30 12.39 12.47 12.50 12.56 12.61 12.63 12.77 12.96 13.03 13.09 13.26
13.27 13.33 13.38 13.48 13.51 13.54 13.61 13.77 13.92 13.93 14.01 14.05 14.17 14.23 14.37 14.40
14.43 14.49 14.66 14.70 15.16 15.34 15.38 15.42 15.43 15.55 15.56 15.65 15.97 16.00 16.06 16.26
16.67 16.72 16.86 17.01 17.10 17.18 17.25 17.25 17.28 17.40 17.45 17.54 17.59 17.69 17.70 17.78
17.79 17.82 17.95 17.98 18.35 18.41 18.45 18.46 18.67 18.74 18.76 18.80 19.23 19.26 19.41 19.42
19.65 19.96 20.21 20.48 20.53 20.88 20.97 21.93 22.00 22.39 22.70 23.68 23.79 23.82 23.95 24.12
24.22 24.59 24.74 24.90 24.91 24.97 25.09 25.16 25.19 25.42 25.55 25.82 25.84 26.64 26.87 26.98
27.09 27.20 27.31 27.49 27.57
```

A mode of angular frequency ω has the mean square amplitude σ² = (ħ/2ω) coth(ħω/2kT), in coordinates weighted by the square root of the mass. Summed over the modes, that gives each element's root mean square displacement along one axis, in pm:

| T (K) | O | K | Rb | Ta | Au |
| --- | --- | --- | --- | --- | --- |
| 0 | 5.8 | 6.0 | 5.3 | 2.8 | 3.2 |
| 75 | 6.4 | 7.0 | 7.7 | 3.6 | 4.3 |
| 150 | 7.4 | 9.0 | 10.5 | 4.7 | 5.8 |
| 300 | 9.5 | 12.3 | 14.7 | 6.5 | 8.0 |
| 600 | 13.0 | 17.3 | 20.8 | 9.2 | 11.3 |

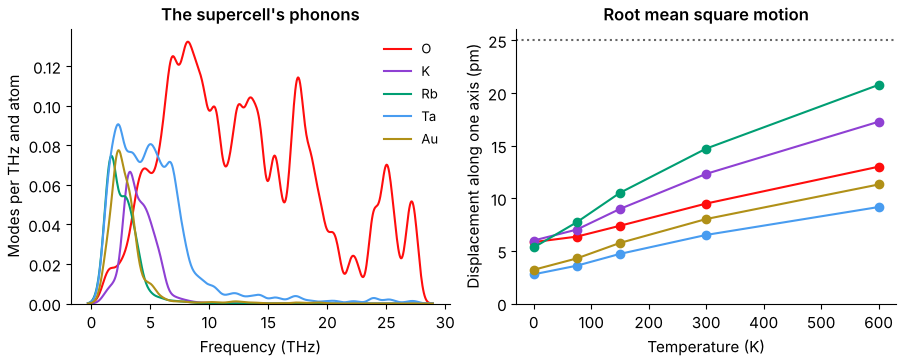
The phonons from which the supercell of 120 atoms is displaced, divided among the elements by their shares of each mode's kinetic energy (left), and each element's harmonic motion (right). Temperatures at which any element passes the dotted line aren't used.

Harmonic motion is taken as a guide only up to 25 pm, and the supercells are displaced as at 0, 300 and 600 K.

### The main supercell, of 120 atoms

At rest its 1040 electrons fill 520 bands. VASP's settings, its cycles and its levels round the gap were:

```
ENCUT = 500
EDIFF = 3.6e-05
NBANDS = 628
ISMEAR = 0
SIGMA = 0.02
METAGGA = R2SCAN
LUSE_VDW = True
BPARAM = 11.95
CPARAM = 0.0093
ISYM = -1
```

```
       N       E                     dE             d eps       ncg     rms          rms(c)
DAV:   1    -0.253865429867E+04   -0.25387E+04   -0.36174E+01  5235   0.162E+01    0.177E+02
DAV:   2    -0.253845783232E+04    0.19647E+00   -0.24165E+00  7005   0.651E+00    0.114E+02
DAV:   3    -0.253851152379E+04   -0.53691E-01   -0.84018E-01  7155   0.366E+00    0.732E+00
DAV:   4    -0.253847950730E+04    0.32016E-01   -0.19242E-01  7425   0.163E+00    0.540E+00
DAV:   5    -0.253847726676E+04    0.22405E-02   -0.82064E-02  7395   0.965E-01    0.221E+00
DAV:   6    -0.253847719199E+04    0.74767E-04   -0.11455E-02  7425   0.379E-01    0.117E+00
DAV:   7    -0.253847720471E+04   -0.12722E-04   -0.34035E-03  7515   0.156E-01    0.592E-01
DAV:   8    -0.253847722971E+04   -0.24995E-04   -0.11169E-03  7425   0.984E-02    0.268E-01
DAV:   9    -0.253847710545E+04    0.12426E-03   -0.29419E-04  4920   0.846E-02    0.114E-01
DAV:  10    -0.253847712624E+04   -0.20793E-04   -0.45465E-04  5760   0.560E-02    0.636E-02
DAV:  11    -0.253847711548E+04    0.10757E-04   -0.40564E-05  3075   0.273E-02    0.377E-02
DAV:  12    -0.253847711111E+04    0.43774E-05   -0.19765E-05  2850   0.238E-02
   1 F= -.25384771E+04 E0= -.25384771E+04  d E =-.102544-113
```

```
 k-point     2 :       0.0000   -0.5000   -0.5000
  band No.  band energies     occupation
    515       2.9805      2.00000
    516       2.9897      2.00000
    517       3.4843      2.00000
    518       3.5168      2.00000
    519       3.7986      2.00000
    520       3.8629      2.00000
    521       6.3921      0.00000
    522       6.3986      0.00000
    523       6.4071      0.00000
    524       6.5196      0.00000
    525       6.5854      0.00000
    526       6.5972      0.00000
 k-point     3 :       0.3333    0.0000    0.3333
  band No.  band energies     occupation
    515       2.9807      2.00000
    516       2.9809      2.00000
    517       3.5058      2.00000
    518       3.5207      2.00000
    519       3.7927      2.00000
    520       3.8300      2.00000
    521       6.3071      0.00000
    522       6.3638      0.00000
    523       6.4973      0.00000
    524       6.5147      0.00000
    525       6.6782      0.00000
    526       6.7009      0.00000
```

In the supercell's zone the valence edge lies at (0, −0.5, −0.5), and the conduction edge at (0.333, 0, 0.333). The gap at rest is 6.3071 − 3.8629 = 2.4442 eV, the energy is −2538.4771 eV, and the root mean square force 0.009 eV/Å.

Vibrations mix levels that are closer than a phonon's energy, which here reaches 114 meV. So each edge is followed as the mean of a group of levels, cut off at the widest spacing that starts within 100 meV of the edge and ends beyond 35 meV. That is the mean of 2 levels within 0.064 eV for the valence edge, at 3.8308 eV, and the mean of 2 levels within 0.057 eV for the conduction edge, at 6.3354 eV. Their separation at rest is 2.5047 eV, and its change is taken as the gap's shift.

#### Main supercell at 0 K

Pattern 1, forward: 12 cycles, energy −2534.7178 eV, root mean square force 0.786 eV/Å.

```
 k-point     2 :       0.0000   -0.5000   -0.5000
  band No.  band energies     occupation
    515       3.1148      2.00000
    516       3.1697      2.00000
    517       3.3812      2.00000
    518       3.6780      2.00000
    519       3.7141      2.00000
    520       4.0574      2.00000
    521       6.1622      0.00000
    522       6.2435      0.00000
    523       6.3147      0.00000
    524       6.4578      0.00000
    525       6.5386      0.00000
    526       6.6217      0.00000
 k-point     3 :       0.3333    0.0000    0.3333
  band No.  band energies     occupation
    515       3.1311      2.00000
    516       3.1815      2.00000
    517       3.3903      2.00000
    518       3.6609      2.00000
    519       3.7235      2.00000
    520       4.0380      2.00000
    521       6.1168      0.00000
    522       6.2511      0.00000
    523       6.3924      0.00000
    524       6.5169      0.00000
    525       6.5481      0.00000
    526       6.6981      0.00000
```

Pattern 1, reversed: 14 cycles, energy −2534.6868 eV, root mean square force 0.772 eV/Å.

```
 k-point     2 :       0.0000   -0.5000   -0.5000
  band No.  band energies     occupation
    515       2.9731      2.00000
    516       3.0980      2.00000
    517       3.3052      2.00000
    518       3.5972      2.00000
    519       3.6634      2.00000
    520       3.9864      2.00000
    521       6.2854      0.00000
    522       6.3334      0.00000
    523       6.4095      0.00000
    524       6.4239      0.00000
    525       6.5214      0.00000
    526       6.5922      0.00000
 k-point     3 :       0.3333    0.0000    0.3333
  band No.  band energies     occupation
    515       3.0037      2.00000
    516       3.0940      2.00000
    517       3.3221      2.00000
    518       3.6108      2.00000
    519       3.6446      2.00000
    520       3.9673      2.00000
    521       6.2472      0.00000
    522       6.3212      0.00000
    523       6.4829      0.00000
    524       6.5495      0.00000
    525       6.6004      0.00000
    526       6.6670      0.00000
```

Pattern 2, forward: 12 cycles, energy −2534.7034 eV, root mean square force 0.802 eV/Å.

```
 k-point     2 :       0.0000   -0.5000   -0.5000
  band No.  band energies     occupation
    515       3.0390      2.00000
    516       3.0916      2.00000
    517       3.4500      2.00000
    518       3.6123      2.00000
    519       3.8468      2.00000
    520       3.9472      2.00000
    521       6.3300      0.00000
    522       6.3593      0.00000
    523       6.4432      0.00000
    524       6.5077      0.00000
    525       6.5602      0.00000
    526       6.5689      0.00000
 k-point     3 :       0.3333    0.0000    0.3333
  band No.  band energies     occupation
    515       3.0434      2.00000
    516       3.0899      2.00000
    517       3.4632      2.00000
    518       3.6236      2.00000
    519       3.8362      2.00000
    520       3.9252      2.00000
    521       6.3119      0.00000
    522       6.3687      0.00000
    523       6.4312      0.00000
    524       6.5625      0.00000
    525       6.6184      0.00000
    526       6.7048      0.00000
```

Pattern 2, reversed: 12 cycles, energy −2534.6948 eV, root mean square force 0.784 eV/Å.

```
 k-point     2 :       0.0000   -0.5000   -0.5000
  band No.  band energies     occupation
    515       2.9220      2.00000
    516       2.9900      2.00000
    517       3.3665      2.00000
    518       3.5839      2.00000
    519       3.7067      2.00000
    520       3.8303      2.00000
    521       6.2379      0.00000
    522       6.3999      0.00000
    523       6.4447      0.00000
    524       6.4723      0.00000
    525       6.4904      0.00000
    526       6.6057      0.00000
 k-point     3 :       0.3333    0.0000    0.3333
  band No.  band energies     occupation
    515       2.9207      2.00000
    516       2.9889      2.00000
    517       3.3791      2.00000
    518       3.5952      2.00000
    519       3.6897      2.00000
    520       3.8069      2.00000
    521       6.1964      0.00000
    522       6.3289      0.00000
    523       6.4649      0.00000
    524       6.5481      0.00000
    525       6.6106      0.00000
    526       6.6802      0.00000
```

Pattern 3, forward: 12 cycles, energy −2534.6727 eV, root mean square force 0.813 eV/Å.

```
 k-point     2 :       0.0000   -0.5000   -0.5000
  band No.  band energies     occupation
    515       3.0321      2.00000
    516       3.0563      2.00000
    517       3.6005      2.00000
    518       3.6386      2.00000
    519       3.8571      2.00000
    520       3.9471      2.00000
    521       6.2639      0.00000
    522       6.2904      0.00000
    523       6.4101      0.00000
    524       6.4524      0.00000
    525       6.4740      0.00000
    526       6.5276      0.00000
 k-point     3 :       0.3333    0.0000    0.3333
  band No.  band energies     occupation
    515       3.0453      2.00000
    516       3.0582      2.00000
    517       3.6134      2.00000
    518       3.6421      2.00000
    519       3.8510      2.00000
    520       3.9192      2.00000
    521       6.2525      0.00000
    522       6.2918      0.00000
    523       6.3970      0.00000
    524       6.4512      0.00000
    525       6.5644      0.00000
    526       6.6581      0.00000
```

Pattern 3, reversed: 12 cycles, energy −2534.7049 eV, root mean square force 0.760 eV/Å.

```
 k-point     2 :       0.0000   -0.5000   -0.5000
  band No.  band energies     occupation
    515       2.9706      2.00000
    516       3.0360      2.00000
    517       3.3447      2.00000
    518       3.3785      2.00000
    519       3.7479      2.00000
    520       3.8235      2.00000
    521       6.0678      0.00000
    522       6.2671      0.00000
    523       6.2861      0.00000
    524       6.3480      0.00000
    525       6.4530      0.00000
    526       6.4920      0.00000
 k-point     3 :       0.3333    0.0000    0.3333
  band No.  band energies     occupation
    515       2.9767      2.00000
    516       3.0349      2.00000
    517       3.3619      2.00000
    518       3.3849      2.00000
    519       3.7400      2.00000
    520       3.8002      2.00000
    521       6.0458      0.00000
    522       6.2850      0.00000
    523       6.3524      0.00000
    524       6.4224      0.00000
    525       6.5044      0.00000
    526       6.5447      0.00000
```

| Pattern | Separation, forward (eV) | Reversed (eV) | Their mean (eV) | Less that at rest (meV) | Valence edge's shift (meV) | Conduction edge's shift (meV) |
| --- | --- | --- | --- | --- | --- | --- |
| 1 | 2.2982 | 2.4593 | 2.3787 | −126.0 | +24.6 | −101.4 |
| 2 | 2.4433 | 2.4941 | 2.4687 | −36.0 | +2.0 | −34.0 |
| 3 | 2.3700 | 2.3797 | 2.3749 | −129.8 | +13.1 | −116.7 |

The mean shift of the gap is −97.3 meV, with a standard error of 30.7 meV over the 3 patterns.

#### Main supercell at 300 K

Pattern 1, forward: 12 cycles, energy −2532.1496 eV, root mean square force 0.859 eV/Å.

```
 k-point     2 :       0.0000   -0.5000   -0.5000
  band No.  band energies     occupation
    515       3.1232      2.00000
    516       3.1925      2.00000
    517       3.2769      2.00000
    518       3.5668      2.00000
    519       3.7939      2.00000
    520       4.1147      2.00000
    521       6.1296      0.00000
    522       6.2319      0.00000
    523       6.2973      0.00000
    524       6.4462      0.00000
    525       6.5310      0.00000
    526       6.6458      0.00000
 k-point     3 :       0.3333    0.0000    0.3333
  band No.  band energies     occupation
    515       3.1609      2.00000
    516       3.1916      2.00000
    517       3.2841      2.00000
    518       3.5514      2.00000
    519       3.8034      2.00000
    520       4.0975      2.00000
    521       6.0903      0.00000
    522       6.2344      0.00000
    523       6.3686      0.00000
    524       6.5090      0.00000
    525       6.5573      0.00000
    526       6.6963      0.00000
```

Pattern 1, reversed: 14 cycles, energy −2532.1338 eV, root mean square force 0.846 eV/Å.

```
 k-point     2 :       0.0000   -0.5000   -0.5000
  band No.  band energies     occupation
    515       3.0080      2.00000
    516       3.1468      2.00000
    517       3.2546      2.00000
    518       3.6288      2.00000
    519       3.6693      2.00000
    520       4.0703      2.00000
    521       6.2504      0.00000
    522       6.3170      0.00000
    523       6.3650      0.00000
    524       6.4103      0.00000
    525       6.4480      0.00000
    526       6.5732      0.00000
 k-point     3 :       0.3333    0.0000    0.3333
  band No.  band energies     occupation
    515       3.0400      2.00000
    516       3.1422      2.00000
    517       3.2747      2.00000
    518       3.6099      2.00000
    519       3.6837      2.00000
    520       4.0510      2.00000
    521       6.2329      0.00000
    522       6.2932      0.00000
    523       6.4379      0.00000
    524       6.5002      0.00000
    525       6.5868      0.00000
    526       6.6252      0.00000
```

Pattern 2, forward: 18 cycles, energy −2532.3537 eV, root mean square force 0.873 eV/Å.

```
 k-point     2 :       0.0000   -0.5000   -0.5000
  band No.  band energies     occupation
    515       3.0843      2.00000
    516       3.1437      2.00000
    517       3.3829      2.00000
    518       3.6185      2.00000
    519       3.8411      2.00000
    520       3.9915      2.00000
    521       6.3268      0.00000
    522       6.3651      0.00000
    523       6.4277      0.00000
    524       6.4709      0.00000
    525       6.5535      0.00000
    526       6.5695      0.00000
 k-point     3 :       0.3333    0.0000    0.3333
  band No.  band energies     occupation
    515       3.0973      2.00000
    516       3.1435      2.00000
    517       3.3943      2.00000
    518       3.6298      2.00000
    519       3.8279      2.00000
    520       3.9740      2.00000
    521       6.3144      0.00000
    522       6.3800      0.00000
    523       6.4324      0.00000
    524       6.5591      0.00000
    525       6.6000      0.00000
    526       6.6968      0.00000
```

Pattern 2, reversed: 12 cycles, energy −2532.0945 eV, root mean square force 0.881 eV/Å.

```
 k-point     2 :       0.0000   -0.5000   -0.5000
  band No.  band energies     occupation
    515       2.9696      2.00000
    516       3.0194      2.00000
    517       3.3310      2.00000
    518       3.6359      2.00000
    519       3.7489      2.00000
    520       3.8453      2.00000
    521       6.2071      0.00000
    522       6.3590      0.00000
    523       6.4493      0.00000
    524       6.4797      0.00000
    525       6.4836      0.00000
    526       6.5659      0.00000
 k-point     3 :       0.3333    0.0000    0.3333
  band No.  band energies     occupation
    515       2.9829      2.00000
    516       3.0203      2.00000
    517       3.3408      2.00000
    518       3.6173      2.00000
    519       3.7596      2.00000
    520       3.8273      2.00000
    521       6.1573      0.00000
    522       6.3527      0.00000
    523       6.4167      0.00000
    524       6.5504      0.00000
    525       6.5944      0.00000
    526       6.6325      0.00000
```

Pattern 3, forward: 12 cycles, energy −2532.1895 eV, root mean square force 0.907 eV/Å.

```
 k-point     2 :       0.0000   -0.5000   -0.5000
  band No.  band energies     occupation
    515       3.0500      2.00000
    516       3.0756      2.00000
    517       3.5630      2.00000
    518       3.7183      2.00000
    519       3.8976      2.00000
    520       3.9623      2.00000
    521       6.2206      0.00000
    522       6.2682      0.00000
    523       6.3884      0.00000
    524       6.4268      0.00000
    525       6.4642      0.00000
    526       6.5365      0.00000
 k-point     3 :       0.3333    0.0000    0.3333
  band No.  band energies     occupation
    515       3.0554      2.00000
    516       3.0821      2.00000
    517       3.5698      2.00000
    518       3.7208      2.00000
    519       3.9013      2.00000
    520       3.9333      2.00000
    521       6.2350      0.00000
    522       6.2702      0.00000
    523       6.3918      0.00000
    524       6.4445      0.00000
    525       6.5620      0.00000
    526       6.6115      0.00000
```

Pattern 3, reversed: 12 cycles, energy −2532.2718 eV, root mean square force 0.842 eV/Å.

```
 k-point     2 :       0.0000   -0.5000   -0.5000
  band No.  band energies     occupation
    515       3.0205      2.00000
    516       3.1020      2.00000
    517       3.2624      2.00000
    518       3.3527      2.00000
    519       3.7675      2.00000
    520       3.8702      2.00000
    521       6.0779      0.00000
    522       6.2366      0.00000
    523       6.2725      0.00000
    524       6.3051      0.00000
    525       6.4463      0.00000
    526       6.5128      0.00000
 k-point     3 :       0.3333    0.0000    0.3333
  band No.  band energies     occupation
    515       3.0226      2.00000
    516       3.1062      2.00000
    517       3.2722      2.00000
    518       3.3617      2.00000
    519       3.7596      2.00000
    520       3.8569      2.00000
    521       6.0535      0.00000
    522       6.2765      0.00000
    523       6.3366      0.00000
    524       6.3870      0.00000
    525       6.4976      0.00000
    526       6.5398      0.00000
```

| Pattern | Separation, forward (eV) | Reversed (eV) | Their mean (eV) | Less that at rest (meV) | Valence edge's shift (meV) | Conduction edge's shift (meV) |
| --- | --- | --- | --- | --- | --- | --- |
| 1 | 2.2081 | 2.3933 | 2.3007 | −204.0 | +81.3 | −122.7 |
| 2 | 2.4309 | 2.4579 | 2.4444 | −60.3 | +25.9 | −34.3 |
| 3 | 2.3227 | 2.3461 | 2.3344 | −170.3 | +43.6 | −126.6 |

The mean shift of the gap is −144.9 meV, with a standard error of 43.4 meV over the 3 patterns.

#### Main supercell at 600 K

Pattern 1, forward: 12 cycles, energy −2527.2382 eV, root mean square force 1.073 eV/Å.

```
 k-point     2 :       0.0000   -0.5000   -0.5000
  band No.  band energies     occupation
    515       3.1749      2.00000
    516       3.2032      2.00000
    517       3.2728      2.00000
    518       3.4609      2.00000
    519       3.8950      2.00000
    520       4.2009      2.00000
    521       6.0298      0.00000
    522       6.1693      0.00000
    523       6.2437      0.00000
    524       6.3979      0.00000
    525       6.5411      0.00000
    526       6.6393      0.00000
 k-point     3 :       0.3333    0.0000    0.3333
  band No.  band energies     occupation
    515       3.1813      2.00000
    516       3.2513      2.00000
    517       3.2661      2.00000
    518       3.4465      2.00000
    519       3.9044      2.00000
    520       4.1857      2.00000
    521       5.9995      0.00000
    522       6.1886      0.00000
    523       6.2963      0.00000
    524       6.4569      0.00000
    525       6.5828      0.00000
    526       6.6211      0.00000
```

Pattern 1, reversed: 12 cycles, energy −2527.4478 eV, root mean square force 1.030 eV/Å.

```
 k-point     2 :       0.0000   -0.5000   -0.5000
  band No.  band energies     occupation
    515       3.0862      2.00000
    516       3.1942      2.00000
    517       3.2038      2.00000
    518       3.5805      2.00000
    519       3.7207      2.00000
    520       4.1552      2.00000
    521       6.1723      0.00000
    522       6.2380      0.00000
    523       6.2970      0.00000
    524       6.3819      0.00000
    525       6.4129      0.00000
    526       6.5670      0.00000
 k-point     3 :       0.3333    0.0000    0.3333
  band No.  band energies     occupation
    515       3.1133      2.00000
    516       3.1898      2.00000
    517       3.2246      2.00000
    518       3.5613      2.00000
    519       3.7355      2.00000
    520       4.1362      2.00000
    521       6.1813      0.00000
    522       6.2399      0.00000
    523       6.3481      0.00000
    524       6.4383      0.00000
    525       6.5526      0.00000
    526       6.5826      0.00000
```

Pattern 2, forward: 33 cycles, energy −2528.0444 eV, root mean square force 1.080 eV/Å.

```
 k-point     2 :       0.0000   -0.5000   -0.5000
  band No.  band energies     occupation
    515       3.1931      2.00000
    516       3.1966      2.00000
    517       3.3655      2.00000
    518       3.6392      2.00000
    519       3.8414      2.00000
    520       4.0349      2.00000
    521       6.2871      0.00000
    522       6.3619      0.00000
    523       6.3809      0.00000
    524       6.4347      0.00000
    525       6.5172      0.00000
    526       6.5618      0.00000
 k-point     3 :       0.3333    0.0000    0.3333
  band No.  band energies     occupation
    515       3.1949      2.00000
    516       3.2335      2.00000
    517       3.3750      2.00000
    518       3.6494      2.00000
    519       3.8295      2.00000
    520       4.0208      2.00000
    521       6.2887      0.00000
    522       6.3856      0.00000
    523       6.4274      0.00000
    524       6.4978      0.00000
    525       6.5825      0.00000
    526       6.6575      0.00000
```

Pattern 2, reversed: 12 cycles, energy −2527.2776 eV, root mean square force 1.115 eV/Å.

```
 k-point     2 :       0.0000   -0.5000   -0.5000
  band No.  band energies     occupation
    515       3.0738      2.00000
    516       3.1097      2.00000
    517       3.2730      2.00000
    518       3.5641      2.00000
    519       3.8506      2.00000
    520       3.9181      2.00000
    521       6.1517      0.00000
    522       6.2981      0.00000
    523       6.4036      0.00000
    524       6.4383      0.00000
    525       6.4913      0.00000
    526       6.5377      0.00000
 k-point     3 :       0.3333    0.0000    0.3333
  band No.  band energies     occupation
    515       3.0868      2.00000
    516       3.1137      2.00000
    517       3.2804      2.00000
    518       3.5440      2.00000
    519       3.8388      2.00000
    520       3.9256      2.00000
    521       6.1029      0.00000
    522       6.3562      0.00000
    523       6.3664      0.00000
    524       6.4918      0.00000
    525       6.5387      0.00000
    526       6.5809      0.00000
```

Pattern 3, forward: 12 cycles, energy −2527.6256 eV, root mean square force 1.137 eV/Å.

```
 k-point     2 :       0.0000   -0.5000   -0.5000
  band No.  band energies     occupation
    515       3.1045      2.00000
    516       3.1299      2.00000
    517       3.5586      2.00000
    518       3.7626      2.00000
    519       3.9377      2.00000
    520       4.0087      2.00000
    521       6.1301      0.00000
    522       6.2210      0.00000
    523       6.3204      0.00000
    524       6.3996      0.00000
    525       6.4274      0.00000
    526       6.5339      0.00000
 k-point     3 :       0.3333    0.0000    0.3333
  band No.  band energies     occupation
    515       3.1070      2.00000
    516       3.1296      2.00000
    517       3.5642      2.00000
    518       3.7592      2.00000
    519       3.9437      2.00000
    520       3.9852      2.00000
    521       6.1716      0.00000
    522       6.2069      0.00000
    523       6.3787      0.00000
    524       6.4076      0.00000
    525       6.5249      0.00000
    526       6.5484      0.00000
```

Pattern 3, reversed: 12 cycles, energy −2527.7270 eV, root mean square force 1.056 eV/Å.

```
 k-point     2 :       0.0000   -0.5000   -0.5000
  band No.  band energies     occupation
    515       3.1171      2.00000
    516       3.1751      2.00000
    517       3.2858      2.00000
    518       3.3055      2.00000
    519       3.7778      2.00000
    520       3.9173      2.00000
    521       6.0027      0.00000
    522       6.1375      0.00000
    523       6.1936      0.00000
    524       6.2076      0.00000
    525       6.4199      0.00000
    526       6.5221      0.00000
 k-point     3 :       0.3333    0.0000    0.3333
  band No.  band energies     occupation
    515       3.1087      2.00000
    516       3.1839      2.00000
    517       3.2834      2.00000
    518       3.3138      2.00000
    519       3.7742      2.00000
    520       3.9119      2.00000
    521       5.9862      0.00000
    522       6.1952      0.00000
    523       6.2451      0.00000
    524       6.2806      0.00000
    525       6.4797      0.00000
    526       6.5217      0.00000
```

| Pattern | Separation, forward (eV) | Reversed (eV) | Their mean (eV) | Less that at rest (meV) | Valence edge's shift (meV) | Conduction edge's shift (meV) |
| --- | --- | --- | --- | --- | --- | --- |
| 1 | 2.0461 | 2.2726 | 2.1594 | −345.3 | +162.2 | −183.1 |
| 2 | 2.3990 | 2.3452 | 2.3721 | −132.6 | +80.5 | −52.1 |
| 3 | 2.2160 | 2.2431 | 2.2296 | −275.1 | +79.6 | −195.5 |

The mean shift of the gap is −251.0 meV, with a standard error of 62.6 meV over the 3 patterns.

### The small supercell, of 60 atoms

At rest its 520 electrons fill 260 bands. VASP's settings, its cycles and its levels round the gap were:

```
ENCUT = 500
EDIFF = 1.8e-05
NBANDS = 314
ISMEAR = 0
SIGMA = 0.02
METAGGA = R2SCAN
LUSE_VDW = True
BPARAM = 11.95
CPARAM = 0.0093
ISYM = -1
```

```
       N       E                     dE             d eps       ncg     rms          rms(c)
DAV:   1    -0.127019810969E+04   -0.12702E+04   -0.23522E+01  3090   0.321E+01    0.131E+02
DAV:   2    -0.126929540977E+04    0.90270E+00   -0.41056E+00  3375   0.140E+01    0.835E+01
DAV:   3    -0.126938388502E+04   -0.88475E-01   -0.30605E+00  3510   0.113E+01    0.105E+01
DAV:   4    -0.126919012534E+04    0.19376E+00   -0.89145E-01  3615   0.775E+00    0.440E+00
DAV:   5    -0.126920730135E+04   -0.17176E-01   -0.30800E-01  3720   0.190E+00    0.169E+00
DAV:   6    -0.126920531720E+04    0.19841E-02   -0.26660E-02  3750   0.899E-01    0.945E-01
DAV:   7    -0.126920567501E+04   -0.35781E-03   -0.55404E-03  3765   0.285E-01    0.102E+00
DAV:   8    -0.126920552054E+04    0.15447E-03   -0.14016E-03  3705   0.149E-01    0.486E-01
DAV:   9    -0.126920535630E+04    0.16424E-03   -0.21586E-03  3765   0.259E-01    0.284E-01
DAV:  10    -0.126920537110E+04   -0.14797E-04   -0.40211E-04  3300   0.764E-02    0.213E-01
DAV:  11    -0.126920530568E+04    0.65420E-04   -0.54856E-04  3495   0.135E-01    0.946E-02
DAV:  12    -0.126920526517E+04    0.40514E-04   -0.91765E-05  2130   0.515E-02    0.584E-02
DAV:  13    -0.126920526531E+04   -0.14512E-06   -0.45061E-05  1830   0.401E-02
   1 F= -.12692053E+04 E0= -.12692053E+04  d E =-.382429E-83
```

```
 k-point     2 :       0.0000    0.0000   -0.5000
  band No.  band energies     occupation
    255       2.6816      2.00000
    256       2.7931      2.00000
    257       2.8251      2.00000
    258       2.9810      2.00000
    259       3.5133      2.00000
    260       3.8630      2.00000
    261       6.4090      0.00000
    262       6.5212      0.00000
    263       6.5987      0.00000
    264       6.6338      0.00000
    265       6.8000      0.00000
    266       6.9935      0.00000
 k-point     3 :      -0.3333    0.0000    0.0000
  band No.  band energies     occupation
    255       2.6993      2.00000
    256       2.8103      2.00000
    257       2.8425      2.00000
    258       2.9814      2.00000
    259       3.5171      2.00000
    260       3.8301      2.00000
    261       6.3085      0.00000
    262       6.4994      0.00000
    263       6.7025      0.00000
    264       6.7577      0.00000
    265       6.9063      0.00000
    266       7.0675      0.00000
```

In the supercell's zone the valence edge lies at (0, 0, −0.5), and the conduction edge at (−0.333, 0, 0). The gap at rest is 6.3085 − 3.8630 = 2.4455 eV, the energy is −1269.2053 eV, and the root mean square force 0.014 eV/Å.

Vibrations mix levels that are closer than a phonon's energy, which here reaches 114 meV. So each edge is followed as the mean of a group of levels, cut off at the widest spacing that starts within 100 meV of the edge and ends beyond 35 meV. That is one level for the valence edge, at 3.8630 eV, and one level for the conduction edge, at 6.3085 eV. Their separation at rest is 2.4455 eV, and its change is taken as the gap's shift.

#### Small supercell at 300 K

Pattern 1, forward: 14 cycles, energy −1266.1506 eV, root mean square force 0.884 eV/Å.

```
 k-point     2 :       0.0000    0.0000   -0.5000
  band No.  band energies     occupation
    255       2.7098      2.00000
    256       2.7830      2.00000
    257       2.8514      2.00000
    258       3.0438      2.00000
    259       3.4741      2.00000
    260       3.9132      2.00000
    261       6.3842      0.00000
    262       6.4610      0.00000
    263       6.5381      0.00000
    264       6.6938      0.00000
    265       6.7100      0.00000
    266       6.9293      0.00000
 k-point     3 :      -0.3333    0.0000    0.0000
  band No.  band energies     occupation
    255       2.7505      2.00000
    256       2.7861      2.00000
    257       2.8499      2.00000
    258       3.0509      2.00000
    259       3.4739      2.00000
    260       3.8909      2.00000
    261       6.3154      0.00000
    262       6.5422      0.00000
    263       6.6098      0.00000
    264       6.6676      0.00000
    265       6.8432      0.00000
    266       6.9421      0.00000
```

Pattern 1, reversed: 12 cycles, energy −1266.0306 eV, root mean square force 0.973 eV/Å.

```
 k-point     2 :       0.0000    0.0000   -0.5000
  band No.  band energies     occupation
    255       2.7087      2.00000
    256       2.8391      2.00000
    257       2.9357      2.00000
    258       2.9455      2.00000
    259       3.5745      2.00000
    260       3.7844      2.00000
    261       6.3514      0.00000
    262       6.5308      0.00000
    263       6.6103      0.00000
    264       6.7178      0.00000
    265       6.8657      0.00000
    266       6.8962      0.00000
 k-point     3 :      -0.3333    0.0000    0.0000
  band No.  band energies     occupation
    255       2.7388      2.00000
    256       2.8524      2.00000
    257       2.9350      2.00000
    258       2.9560      2.00000
    259       3.5727      2.00000
    260       3.7469      2.00000
    261       6.2648      0.00000
    262       6.5849      0.00000
    263       6.7493      0.00000
    264       6.8063      0.00000
    265       6.8870      0.00000
    266       6.9845      0.00000
```

Pattern 2, forward: 13 cycles, energy −1266.1170 eV, root mean square force 0.881 eV/Å.

```
 k-point     2 :       0.0000    0.0000   -0.5000
  band No.  band energies     occupation
    255       2.6675      2.00000
    256       2.7640      2.00000
    257       2.8153      2.00000
    258       2.9049      2.00000
    259       3.4773      2.00000
    260       3.8178      2.00000
    261       6.4337      0.00000
    262       6.4872      0.00000
    263       6.6184      0.00000
    264       6.6751      0.00000
    265       6.8369      0.00000
    266       6.9231      0.00000
 k-point     3 :      -0.3333    0.0000    0.0000
  band No.  band energies     occupation
    255       2.6691      2.00000
    256       2.7805      2.00000
    257       2.8158      2.00000
    258       2.9001      2.00000
    259       3.4838      2.00000
    260       3.7897      2.00000
    261       6.3168      0.00000
    262       6.5035      0.00000
    263       6.6858      0.00000
    264       6.7855      0.00000
    265       6.8577      0.00000
    266       6.9956      0.00000
```

Pattern 2, reversed: 12 cycles, energy −1265.9672 eV, root mean square force 0.897 eV/Å.

```
 k-point     2 :       0.0000    0.0000   -0.5000
  band No.  band energies     occupation
    255       2.8020      2.00000
    256       2.8326      2.00000
    257       2.9463      2.00000
    258       3.0445      2.00000
    259       3.5442      2.00000
    260       4.0337      2.00000
    261       6.3115      0.00000
    262       6.3901      0.00000
    263       6.4249      0.00000
    264       6.5679      0.00000
    265       6.7663      0.00000
    266       6.9098      0.00000
 k-point     3 :      -0.3333    0.0000    0.0000
  band No.  band energies     occupation
    255       2.8178      2.00000
    256       2.8457      2.00000
    257       2.9915      2.00000
    258       3.0537      2.00000
    259       3.5337      2.00000
    260       4.0000      2.00000
    261       6.2800      0.00000
    262       6.4233      0.00000
    263       6.5728      0.00000
    264       6.6384      0.00000
    265       6.8014      0.00000
    266       6.9485      0.00000
```

| Pattern | Separation, forward (eV) | Reversed (eV) | Their mean (eV) | Less that at rest (meV) | Valence edge's shift (meV) | Conduction edge's shift (meV) |
| --- | --- | --- | --- | --- | --- | --- |
| 1 | 2.4022 | 2.4804 | 2.4413 | −4.2 | −14.2 | −18.4 |
| 2 | 2.4990 | 2.2463 | 2.3727 | −72.9 | +62.7 | −10.1 |

The mean shift of the gap is −38.5 meV, with a standard error of 34.3 meV over the 2 patterns.

### Wider groups of levels

Displacements also make the edge's levels repel those a little further out. That narrows the gap in the real crystal too, but a supercell holds only a few of those levels, and one that happens to lie close can push far too hard. In a flat band the outermost level is also just that of the site which the displacements favour most. The mean of a wider group, cut off at the widest spacing between 0.15 and 0.35 eV from the edge, has none of these effects among its own levels, real or not, though it keeps those with deeper ones, and may take in other bands that move differently. Its difference from the edge's own shift is counted as an error. In the main supercell the wide groups have 2 and 4 of the valence and conduction levels, whose means lie 2.5900 eV apart at rest. In the small supercell the wide groups have 2 and 2 of the valence and conduction levels, whose means lie 2.7158 eV apart at rest.

| Supercell | T (K) | Pattern | Separation, forward (eV) | Reversed (eV) | Their mean less that at rest (meV) |
| --- | --- | --- | --- | --- | --- |
| Main | 0 | 1 | 2.4335 | 2.5753 | −85.6 |
| Main | 0 | 2 | 2.5216 | 2.6161 | −21.2 |
| Main | 0 | 3 | 2.4460 | 2.4907 | −121.6 |
| Main | 300 | 1 | 2.3463 | 2.4962 | −168.7 |
| Main | 300 | 2 | 2.5052 | 2.5722 | −51.3 |
| Main | 300 | 3 | 2.4054 | 2.4445 | −165.0 |
| Main | 600 | 1 | 2.1874 | 2.3639 | −314.3 |
| Main | 600 | 2 | 2.4617 | 2.4450 | −136.6 |
| Main | 600 | 3 | 2.3180 | 2.3292 | −266.4 |
| Small | 300 | 1 | 2.7352 | 2.7454 | +24.5 |
| Small | 300 | 2 | 2.7626 | 2.5627 | −53.1 |

### The amplitudes against DFT's forces

The displaced supercells also test the amplitudes. DFT's forces F do the work W = −F·u against the displacements u, which for harmonic motion is twice the energy E above rest. So 2E − W/2 is the quadratic part of DFT's energy, which should equal the potential's harmonic energy, and W/2 − E is the quartic part.

| T (K) | Pattern | Potential's harmonic energy (eV) | E, mean of the pair (eV) | W, mean of the pair (eV) | Quadratic part (eV) | Quartic part (eV) |
| --- | --- | --- | --- | --- | --- | --- |
| 0 | 1 | 3.560 | 3.775 | 7.571 | 3.764 | 0.011 |
| 0 | 2 | 3.560 | 3.778 | 7.591 | 3.760 | 0.018 |
| 0 | 3 | 3.560 | 3.788 | 7.623 | 3.765 | 0.023 |
| 300 | 1 | 5.837 | 6.335 | 12.967 | 6.187 | 0.148 |
| 300 | 2 | 5.837 | 6.253 | 12.680 | 6.166 | 0.087 |
| 300 | 3 | 5.837 | 6.246 | 12.705 | 6.140 | 0.106 |
| 600 | 1 | 9.901 | 11.134 | 23.574 | 10.481 | 0.653 |
| 600 | 2 | 9.901 | 10.816 | 22.394 | 10.435 | 0.381 |
| 600 | 3 | 9.901 | 10.801 | 22.398 | 10.403 | 0.398 |

The mean work over twice the potential's mean harmonic energy is r = 1.067 at 0 K, r = 1.095 at 300 K and r = 1.151 at 600 K. A ratio above 1, from either part, means that DFT's own amplitudes would be smaller. Their squares, and with them the shift, go as 1/√r at 0 K and nearer to 1/r when warm.

### Polar waves longer than the supercell

A periodic supercell holds no wave longer than itself, and so misses the long-range field of those longitudinal optical phonons, which binds a free electron and a free hole. That part is added by Fröhlich's model, to lowest order, over a sphere of wave vectors with the volume of the supercell's zone. Its radius is q = (6π²/1868)^(1/3) = 0.3165 Å⁻¹. A phonon of energy ħω and strength s moves an edge of mass m into the gap by s (e²k/π) [(n + 1) arctan(q/k) + (n/2) ln|(q − k)/(q + k)|], where k = √(2mω/ħ), n is its Bose occupation and e² = 14.400 eV Å. The second term, for absorption, works against the first, so this part need not grow on warming. Its singularity at q = k is rounded off over a tenth of k.

The phonons and strengths are the poles of the inverse of the direction-averaged permittivity, from this structure's Born charges, modes at Γ and electronic permittivity, ε∞ = 3.948. Those three are taken from the calculation of the permittivity and Born charges, by perturbation theory and finite displacements. The strengths add up to 0.1849, which is 1/ε∞ less the inverse of the static permittivity. The bands' curvatures are second differences of VASP's r²SCAN levels in the relaxed structure, at each edge and 0.05 Å⁻¹ to either side of it:

| Inverse mass (1/mₑ) | Along x | Along y | Along z |
| --- | --- | --- | --- |
| Holes | 0.178 | 0.346 | 0.010 |
| Electrons | 0.278 | 0.205 | 0.131 |

The masses are the inverses of these, and are capped at 50 electron masses. An inverse mass under 0.1 means that the level moves by under 1 meV over that step, or the wrong way, so it shows little more than that the band is flat there. The formula is averaged over 400 directions d, along each of which the inverse mass is the sum of d²/m over x, y and z.

| Phonon (meV) | Strength s | Hole at 0 K (meV) | Electron at 0 K (meV) | Hole at 300 K (meV) | Electron at 300 K (meV) | Hole at 600 K (meV) | Electron at 600 K (meV) |
| --- | --- | --- | --- | --- | --- | --- | --- |
| 4.89 | 0.0009 | 0.5 | 0.4 | 2.1 | 2.1 | 3.9 | 3.9 |
| 5.68 | 0.0027 | 1.5 | 1.4 | 5.7 | 5.8 | 10.4 | 10.7 |
| 6.43 | 0.0003 | 0.2 | 0.2 | 0.6 | 0.6 | 1.1 | 1.1 |
| 7.23 | 0.0009 | 0.6 | 0.5 | 1.7 | 1.8 | 3.0 | 3.2 |
| 8.42 | 0.0002 | 0.1 | 0.1 | 0.3 | 0.3 | 0.5 | 0.6 |
| 8.68 | 0.0001 | 0.1 | 0.1 | 0.2 | 0.2 | 0.4 | 0.4 |
| 9.16 | 0.0003 | 0.2 | 0.2 | 0.4 | 0.4 | 0.6 | 0.7 |
| 9.36 | 0.0006 | 0.4 | 0.4 | 0.9 | 1.0 | 1.6 | 1.8 |
| 10.25 | 0.0003 | 0.2 | 0.2 | 0.4 | 0.4 | 0.6 | 0.7 |
| 10.34 | 0.0004 | 0.3 | 0.3 | 0.6 | 0.7 | 1.0 | 1.1 |
| 12.21 | 0.0010 | 0.8 | 0.7 | 1.3 | 1.5 | 2.0 | 2.4 |
| 12.41 | 0.0003 | 0.2 | 0.2 | 0.4 | 0.4 | 0.6 | 0.7 |
| 12.57 | 0.0008 | 0.6 | 0.5 | 1.0 | 1.1 | 1.5 | 1.8 |
| 13.23 | 0.0002 | 0.2 | 0.2 | 0.3 | 0.3 | 0.4 | 0.5 |
| 13.52 | 0.0005 | 0.4 | 0.3 | 0.6 | 0.6 | 0.8 | 1.0 |
| 14.37 | 0.0017 | 1.3 | 1.2 | 2.0 | 2.2 | 2.8 | 3.5 |
| 14.85 | 0.0009 | 0.7 | 0.7 | 1.0 | 1.1 | 1.5 | 1.8 |
| 15.36 | 0.0002 | 0.2 | 0.2 | 0.3 | 0.3 | 0.4 | 0.4 |
| 15.73 | 0.0006 | 0.5 | 0.4 | 0.7 | 0.7 | 0.9 | 1.1 |
| 16.38 | 0.0002 | 0.2 | 0.2 | 0.3 | 0.3 | 0.4 | 0.4 |
| 17.01 | 0.0004 | 0.3 | 0.3 | 0.4 | 0.5 | 0.5 | 0.7 |
| 18.33 | 0.0003 | 0.2 | 0.2 | 0.3 | 0.3 | 0.4 | 0.5 |
| 19.99 | 0.0003 | 0.3 | 0.3 | 0.3 | 0.4 | 0.4 | 0.5 |
| 20.55 | 0.0002 | 0.2 | 0.2 | 0.2 | 0.3 | 0.3 | 0.4 |
| 21.06 | 0.0001 | 0.1 | 0.1 | 0.1 | 0.2 | 0.2 | 0.2 |
| 21.34 | 0.0002 | 0.1 | 0.1 | 0.2 | 0.2 | 0.2 | 0.3 |
| 21.81 | 0.0005 | 0.5 | 0.4 | 0.5 | 0.6 | 0.6 | 0.8 |
| 22.44 | 0.0003 | 0.3 | 0.2 | 0.3 | 0.3 | 0.3 | 0.4 |
| 22.90 | 0.0001 | 0.1 | 0.1 | 0.1 | 0.1 | 0.1 | 0.2 |
| 23.65 | 0.0003 | 0.3 | 0.2 | 0.3 | 0.3 | 0.3 | 0.4 |
| 24.92 | 0.0002 | 0.2 | 0.2 | 0.2 | 0.2 | 0.2 | 0.3 |
| 27.06 | 0.0013 | 1.2 | 1.1 | 1.2 | 1.3 | 1.3 | 1.7 |
| 27.18 | 0.0001 | 0.1 | 0.1 | 0.1 | 0.1 | 0.1 | 0.1 |
| 27.78 | 0.0002 | 0.2 | 0.2 | 0.2 | 0.2 | 0.2 | 0.2 |
| 28.52 | 0.0014 | 1.4 | 1.3 | 1.4 | 1.5 | 1.5 | 1.8 |
| 29.09 | 0.0006 | 0.5 | 0.5 | 0.6 | 0.6 | 0.6 | 0.7 |
| 29.59 | 0.0006 | 0.6 | 0.6 | 0.6 | 0.6 | 0.6 | 0.8 |
| 30.57 | 0.0005 | 0.5 | 0.5 | 0.5 | 0.5 | 0.5 | 0.6 |
| 31.53 | 0.0002 | 0.2 | 0.2 | 0.2 | 0.2 | 0.2 | 0.2 |
| 32.27 | 0.0003 | 0.3 | 0.3 | 0.3 | 0.3 | 0.3 | 0.4 |
| 32.97 | 0.0023 | 2.3 | 2.2 | 2.3 | 2.4 | 2.2 | 2.7 |
| 33.46 | 0.0003 | 0.3 | 0.3 | 0.3 | 0.3 | 0.3 | 0.4 |
| 34.65 | 0.0007 | 0.7 | 0.6 | 0.7 | 0.7 | 0.6 | 0.7 |
| 35.07 | 0.0009 | 0.9 | 0.8 | 0.8 | 0.9 | 0.8 | 0.9 |
| 36.49 | 0.0031 | 3.2 | 3.0 | 3.1 | 3.1 | 2.8 | 3.3 |
| 37.42 | 0.0011 | 1.1 | 1.0 | 1.1 | 1.1 | 1.0 | 1.1 |
| 38.54 | 0.0035 | 3.6 | 3.5 | 3.5 | 3.5 | 3.2 | 3.6 |
| 39.51 | 0.0037 | 3.9 | 3.7 | 3.7 | 3.7 | 3.4 | 3.8 |
| 40.85 | 0.0015 | 1.6 | 1.5 | 1.5 | 1.5 | 1.3 | 1.5 |
| 42.55 | 0.0010 | 1.0 | 1.0 | 1.0 | 1.0 | 0.9 | 0.9 |
| 44.06 | 0.0003 | 0.3 | 0.3 | 0.3 | 0.3 | 0.2 | 0.3 |
| 44.82 | 0.0057 | 6.1 | 5.8 | 5.8 | 5.7 | 5.1 | 5.3 |
| 46.50 | 0.0035 | 3.8 | 3.6 | 3.6 | 3.5 | 3.1 | 3.2 |
| 48.56 | 0.0030 | 3.3 | 3.1 | 3.1 | 3.0 | 2.7 | 2.7 |
| 49.13 | 0.0003 | 0.3 | 0.3 | 0.3 | 0.3 | 0.3 | 0.3 |
| 50.68 | 0.0009 | 1.0 | 1.0 | 1.0 | 0.9 | 0.8 | 0.8 |
| 54.52 | 0.0006 | 0.6 | 0.6 | 0.6 | 0.6 | 0.5 | 0.5 |
| 55.68 | 0.0040 | 4.4 | 4.2 | 4.2 | 4.0 | 3.6 | 3.4 |
| 56.84 | 0.0007 | 0.7 | 0.7 | 0.7 | 0.7 | 0.6 | 0.6 |
| 57.68 | 0.0002 | 0.2 | 0.2 | 0.2 | 0.2 | 0.2 | 0.2 |
| 59.82 | 0.0012 | 1.4 | 1.3 | 1.3 | 1.3 | 1.1 | 1.0 |
| 60.63 | 0.0008 | 0.9 | 0.9 | 0.9 | 0.9 | 0.8 | 0.7 |
| 63.20 | 0.0086 | 9.7 | 9.4 | 9.3 | 8.9 | 7.9 | 7.2 |
| 66.00 | 0.0006 | 0.6 | 0.6 | 0.6 | 0.6 | 0.5 | 0.5 |
| 66.94 | 0.0024 | 2.8 | 2.7 | 2.7 | 2.5 | 2.3 | 2.0 |
| 68.84 | 0.0066 | 7.6 | 7.3 | 7.3 | 7.0 | 6.2 | 5.6 |
| 70.71 | 0.0004 | 0.4 | 0.4 | 0.4 | 0.4 | 0.4 | 0.3 |
| 72.52 | 0.0015 | 1.8 | 1.7 | 1.7 | 1.6 | 1.5 | 1.3 |
| 73.00 | 0.0007 | 0.8 | 0.8 | 0.8 | 0.7 | 0.7 | 0.6 |
| 76.86 | 0.0051 | 6.0 | 5.8 | 5.8 | 5.6 | 5.1 | 4.5 |
| 79.25 | 0.0013 | 1.6 | 1.5 | 1.5 | 1.5 | 1.3 | 1.2 |
| 80.39 | 0.0114 | 13.4 | 13.1 | 13.1 | 12.6 | 11.5 | 10.4 |
| 82.43 | 0.0079 | 9.4 | 9.1 | 9.2 | 8.8 | 8.1 | 7.3 |
| 86.50 | 0.0191 | 22.8 | 22.2 | 22.4 | 21.6 | 20.0 | 18.3 |
| 97.29 | 0.0108 | 13.1 | 12.8 | 13.0 | 12.6 | 11.9 | 11.1 |
| 100.59 | 0.0017 | 2.1 | 2.1 | 2.1 | 2.0 | 1.9 | 1.8 |
| 101.31 | 0.0074 | 9.1 | 8.8 | 9.0 | 8.7 | 8.3 | 7.8 |
| 106.02 | 0.0013 | 1.6 | 1.6 | 1.6 | 1.6 | 1.5 | 1.4 |
| 108.36 | 0.0088 | 10.8 | 10.5 | 10.7 | 10.4 | 10.0 | 9.6 |
| 110.94 | 0.0147 | 18.2 | 17.8 | 18.1 | 17.7 | 17.0 | 16.3 |
| 113.80 | 0.0101 | 12.5 | 12.2 | 12.4 | 12.1 | 11.7 | 11.3 |
| 117.09 | 0.0040 | 4.9 | 4.8 | 4.9 | 4.8 | 4.7 | 4.5 |
| Sum | 0.1849 | 207.7 | 200.5 | 215.3 | 211.5 | 211.2 | 210.0 |

Both edges move into the gap, so its shift is minus their sum. A band isn't parabolic over the whole sphere, so the sum is repeated with every mass halved and doubled, and the larger change is its error bar.

| T (K) | Shift of the gap (meV) | With the masses halved | Doubled | Error bar |
| --- | --- | --- | --- | --- |
| 0 | −408.2 | −352.5 | −453.4 | 55.7 |
| 300 | −426.8 | −384.0 | −453.3 | 42.8 |
| 600 | −421.1 | −422.3 | −421.5 | 1.2 |

Fröhlich's coupling constant, the sum of s e²k/2ħω averaged over directions, is 7.79 for holes and 6.55 for electrons with these masses. The carriers' calculation uses its own bands' thermally averaged masses and one effective phonon, so its constants differ.

### Thermal expansion

The supercells keep the static lattice. In the calculation of compression and biaxial strain, VASP's relaxations under pressure changed this polymorph's gap by dE/d ln V = 0.57 eV. The calculation of thermal expansion and heat capacity works to first order in the phonons' Grüneisen tensors, in the structure search's learned potential, which isn't PET-MAD. It gave the volume's expansion coefficient, in 10⁻⁶/K, as 12.8 at 100 K, 18.6 at 200 K, 21.7 at 300 K, 23.3 at 400 K and 24.9 at 600 K. That is joined by straight lines from zero at 0 K and integrated. This leaves out the expansion by zero-point motion, and takes the cell to swell in the shape in which it shrinks under pressure.

| T (K) | ΔV/V | Shift of the gap (meV) |
| --- | --- | --- |
| 300 | 0.00422 | 0.57 eV × 0.00422 = +2.4 |
| 600 | 0.01129 | 0.57 eV × 0.01129 = +6.4 |

### Error bars and the sum

The sampling error is the standard error over the patterns. The error from the choice of levels is the difference from the wide groups' mean shifts, of −76.1 meV at 0 K, −128.3 meV at 300 K and −239.1 meV at 600 K. The error from the size is the difference between the two supercells' wide groups at 300 K, |−128.3 − (−14.3)| = 114.0 meV, or that difference's standard error of 54.7 meV if it is more. It includes the smaller supercell's sampling noise and its coarser sum over the electrons' wave vectors, and tests no direction in which the two are equally long. At another temperature it is multiplied by the ratio of the wide groups' shifts, capped at 2. The error from the amplitudes is the shift times |1/√r − 1| at 0 K, and times |1/r − 1| above.

| T (K) | Sampling (meV) | Choice of levels (meV) | Supercell's size, by the wider groups (meV) | Amplitudes (meV) | In quadrature (meV) | DFT's restoring work over the harmonic one |
| --- | --- | --- | --- | --- | --- | --- |
| 0 | 30.7 | 21.1 | 67.6 | 3.1 | 77.2 | 1.07 |
| 300 | 43.4 | 16.5 | 114.0 | 12.6 | 123.7 | 1.10 |
| 600 | 62.6 | 11.9 | 212.4 | 32.9 | 224.2 | 1.15 |

The parts add up as follows, and their bars in quadrature.

| T (K) | In the supercell (meV) | By longer polar waves (meV) | By expansion (meV) | In all (meV) |
| --- | --- | --- | --- | --- |
| 0 | −97 ± 77 | −408 ± 56 | 0 | −505 ± 95 |
| 300 | −145 ± 124 | −427 ± 43 | +2 | −570 ± 131 |
| 600 | −251 ± 224 | −421 ± 1 | +6 | −666 ± 224 |

Between 300 and 600 K the slope is (−666 − (−570))/300 = −0.320 meV/K. The patterns' own slopes in the supercell are −0.471, −0.241 and −0.349 meV/K, with a standard error of 0.066. The errors from the levels, the size and the amplitudes change between those temperatures by 0.015, 0.328 and 0.068 meV/K, and all four in quadrature give ±0.342 meV/K.

If one phonon of energy E did it all, the supercell's shift would be A coth(E/2kT). A least-squares fit to the three temperatures gives A = −97.4 meV and E = 42.3 meV, and misses by at most 0.4 meV. Fitted one at a time, the patterns give 40.0, 27.8 and 53.2 meV, a standard error of 7.3. Fitted in the same way, the wider groups of levels give 33.9. The supercell's mean phonon has 39.9 meV.

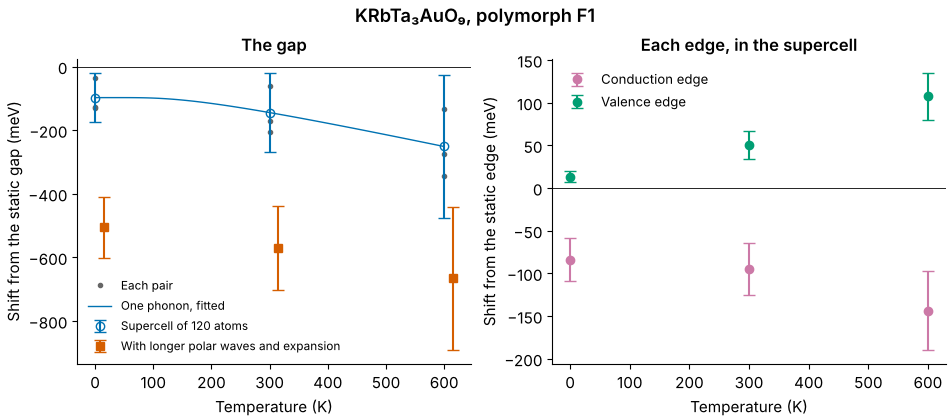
The gap's shift from its value with the atoms at rest, with its error bars (left), and each edge's shift in the main supercell, with its standard error (right). Points of one temperature are set a little apart.

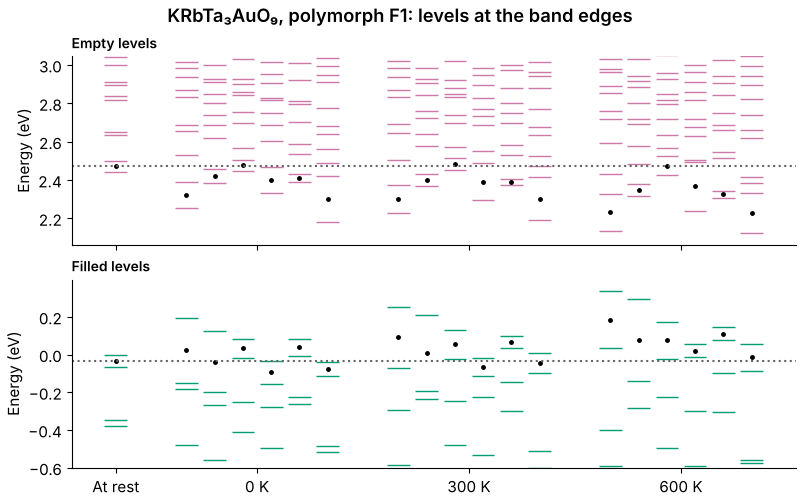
The levels at each band edge's wave vector in the main supercell, at rest and in each displaced arrangement that is used, measured from the highest filled level at rest. Black dots are the means that stand for the edges, and the dotted lines are those at rest.

### Limits

No bar covers the functional's error in the coupling, or the error of the expansion's part. Self-trapping and spin–orbit coupling are left out. Each edge is followed at one wave vector, and another may pass it.

Fröhlich's coupling constant is 7.8 for holes and 6.5 for electrons, from the masses at the very edges and summed over all polar phonons (thermally averaged masses and one effective phonon, as used for mobility, give other values). The longer polar waves are taken only to lowest order, which no bar covers.

The longer polar waves' part is for a free electron and a free hole, and would be smaller for a bound pair. Its bar is from halving and doubling the masses.

The expansion by zero-point motion is left out.

### Wall time and hardware

Phonons by finite displacements in PET-MAD, supercells of 120 and 60 atoms: 135 s of wall time on 16 virtual x86-64 CPUs (AMD EPYC), loading included

## Molecular dynamics of KRbTa3AuO9, polymorph F1

Classical molecular dynamics in a learned interatomic potential, by velocity Verlet with stochastic rescaling of the velocities and of the cell, which sample the constant-temperature, constant-pressure ensemble. It asks whether the structure survives heat, where it melts, and how its atoms move. The nuclei are classical, which overstates the heat capacity and the expansion of light or stiffly bound atoms near room temperature, and understates their motion. The potential has no explicit electrons. The runs last tens of picoseconds in small boxes, so surviving them shows that nothing happens quickly, and says nothing of slow decomposition.

Polymorph F1 has several orderings. Those run were F1-1 (68%) and F1-8 (28%), with the shares that they stand for at 300 K, by which the averages are weighted. No run is long enough for the orderings to come to equilibrium, so each keeps the one that it began with unless atoms are seen to move.

### Ordering F1-1

#### The box

Relaxed again in the learned potential, the cell has 60 atoms, with a = 9.485, b = 9.903 and c = 11.623 Å, α = 101.9°, β = 90.0° and γ = 118.5°. Its volume is 15.540 Å³ per atom, 0.2% less than in r²SCAN+rVV10. This is the smallest cell with its shortest edges, and all directions below refer to it.

| Atom | Element | x | y | z |
| --- | --- | --- | --- | --- |
| 1 | O | 0.8984 | 0.0510 | 0.9893 |
| 2 | O | 0.9108 | 0.4257 | 0.8260 |
| 3 | O | 0.8667 | 0.4915 | 0.5957 |
| 4 | O | 0.9920 | 0.7367 | 0.7902 |
| 5 | O | 0.5779 | 0.9591 | 0.6865 |
| 6 | O | 0.7693 | 0.3350 | 0.1550 |
| 7 | O | 0.7607 | 0.7477 | 0.9241 |
| 8 | O | 0.5457 | 0.2806 | 0.5281 |
| 9 | O | 0.4423 | 0.1315 | 0.0881 |
| 10 | O | 0.3711 | 0.9932 | 0.8501 |
| 11 | O | 0.4877 | 0.3263 | 0.9234 |
| 12 | O | 0.4608 | 0.6628 | 0.6739 |
| 13 | O | 0.5392 | 0.3372 | 0.3261 |
| 14 | O | 0.5123 | 0.6737 | 0.0766 |
| 15 | O | 0.5577 | 0.8685 | 0.9119 |
| 16 | O | 0.6289 | 0.0068 | 0.1499 |
| 17 | O | 0.2393 | 0.2523 | 0.0759 |
| 18 | O | 0.4543 | 0.7194 | 0.4719 |
| 19 | O | 0.4221 | 0.0409 | 0.3135 |
| 20 | O | 0.2307 | 0.6650 | 0.8450 |
| 21 | O | 0.1333 | 0.5085 | 0.4043 |
| 22 | O | 0.0080 | 0.2633 | 0.2098 |
| 23 | O | 0.0892 | 0.5743 | 0.1740 |
| 24 | O | 0.1016 | 0.9490 | 0.0107 |
| 25 | O | 0.2264 | 0.7222 | 0.6381 |
| 26 | O | 0.2139 | 0.0527 | 0.4949 |
| 27 | O | 0.1799 | 0.1130 | 0.2732 |
| 28 | O | 0.3190 | 0.3759 | 0.4760 |
| 29 | O | 0.8798 | 0.5671 | 0.3629 |
| 30 | O | 0.1413 | 0.0938 | 0.8380 |
| 31 | O | 0.1202 | 0.4329 | 0.6371 |
| 32 | O | 0.8587 | 0.9062 | 0.1620 |
| 33 | O | 0.8201 | 0.8870 | 0.7268 |
| 34 | O | 0.6810 | 0.6241 | 0.5240 |
| 35 | O | 0.7861 | 0.9473 | 0.5051 |
| 36 | O | 0.7736 | 0.2778 | 0.3619 |
| 37 | K | 0.7251 | 0.1800 | 0.9140 |
| 38 | K | 0.2749 | 0.8200 | 0.0860 |
| 39 | K | 0.9431 | 0.8489 | 0.3520 |
| 40 | K | 0.0569 | 0.1511 | 0.6480 |
| 41 | Rb | 0.8133 | 0.5651 | 0.0394 |
| 42 | Rb | 0.5794 | 0.4817 | 0.7491 |
| 43 | Rb | 0.4206 | 0.5183 | 0.2509 |
| 44 | Rb | 0.1867 | 0.4349 | 0.9606 |
| 45 | Ta | 0.0265 | 0.5560 | 0.7342 |
| 46 | Ta | 0.4084 | 0.8255 | 0.7872 |
| 47 | Ta | 0.5916 | 0.1745 | 0.2128 |
| 48 | Ta | 0.3251 | 0.1519 | 0.9533 |
| 49 | Ta | 0.6749 | 0.8481 | 0.0467 |
| 50 | Ta | 0.0493 | 0.0998 | 0.1343 |
| 51 | Ta | 0.2704 | 0.5428 | 0.5346 |
| 52 | Ta | 0.9735 | 0.4440 | 0.2658 |
| 53 | Ta | 0.3426 | 0.1894 | 0.4046 |
| 54 | Ta | 0.7296 | 0.4572 | 0.4654 |
| 55 | Ta | 0.9507 | 0.9002 | 0.8657 |
| 56 | Ta | 0.6574 | 0.8106 | 0.5954 |
| 57 | Au | 0.5661 | 0.1246 | 0.6109 |
| 58 | Au | 0.4339 | 0.8754 | 0.3891 |
| 59 | Au | 0.2150 | 0.8872 | 0.5682 |
| 60 | Au | 0.7850 | 0.1128 | 0.4318 |

It was repeated 2×2×2 times, which gives 480 atoms and a box 16.6 Å wide at its narrowest. The time step was 2 fs, set by the lightest atom.

#### Heating until it flows

Three independent runs began at 100 K and were heated at 20 K/ps at zero pressure, with the cell free to change size and shape. The first run's table has every element. Each row is a mean over 2 ps. An element's order is the projection of its 20 strongest Bragg amplitudes on those of the crystal at rest, Re Σ F(hkl) F₀(hkl)* / Σ |F₀(hkl)|². Vibration lowers it gently, and melting takes it to 0. Its move is the mean squared shift, in Å², of its atoms' mean positions since two rows before. The order counts as lost from where its mean over the atoms stays under 0.25, which sliding layers or turning groups can bring about too. The box flows from where every element's move stays over 1.5 Å².

| T (K) | Enthalpy (meV/atom) | V (Å³/atom) | O order | K order | Rb order | Ta order | Au order | Mean order | O move | K move | Rb move | Ta move | Au move |
| --- | --- | --- | --- | --- | --- | --- | --- | --- | --- | --- | --- | --- | --- |
| 120 | 0.0 | 15.575 | 0.99 | 0.99 | 0.98 | 0.99 | 0.99 | 0.99 | 0.00 | 0.00 | 0.00 | 0.00 | 0.00 |
| 160 | 10.3 | 15.611 | 0.99 | 0.98 | 0.98 | 0.99 | 0.99 | 0.99 | 0.00 | 0.00 | 0.00 | 0.00 | 0.00 |
| 200 | 21.2 | 15.617 | 0.98 | 0.98 | 0.97 | 0.99 | 0.99 | 0.98 | 0.00 | 0.00 | 0.00 | 0.00 | 0.00 |
| 240 | 31.6 | 15.628 | 0.98 | 0.98 | 0.96 | 0.99 | 0.99 | 0.98 | 0.00 | 0.00 | 0.00 | 0.00 | 0.00 |
| 280 | 40.5 | 15.643 | 0.98 | 0.98 | 0.96 | 0.99 | 0.99 | 0.98 | 0.00 | 0.00 | 0.00 | 0.00 | 0.00 |
| 320 | 52.7 | 15.659 | 0.97 | 0.97 | 0.95 | 0.99 | 0.99 | 0.97 | 0.00 | 0.00 | 0.00 | 0.00 | 0.00 |
| 360 | 60.7 | 15.689 | 0.96 | 0.97 | 0.95 | 0.99 | 0.98 | 0.97 | 0.00 | 0.00 | 0.01 | 0.00 | 0.00 |
| 400 | 73.9 | 15.742 | 0.96 | 0.96 | 0.94 | 0.98 | 0.98 | 0.97 | 0.00 | 0.00 | 0.00 | 0.00 | 0.00 |
| 440 | 84.8 | 15.727 | 0.95 | 0.95 | 0.93 | 0.98 | 0.98 | 0.96 | 0.00 | 0.00 | 0.00 | 0.00 | 0.00 |
| 480 | 96.0 | 15.772 | 0.95 | 0.95 | 0.92 | 0.98 | 0.98 | 0.96 | 0.00 | 0.00 | 0.01 | 0.00 | 0.00 |
| 520 | 105.4 | 15.741 | 0.95 | 0.95 | 0.91 | 0.98 | 0.98 | 0.96 | 0.00 | 0.00 | 0.01 | 0.00 | 0.00 |
| 560 | 117.6 | 15.784 | 0.95 | 0.94 | 0.91 | 0.98 | 0.97 | 0.95 | 0.00 | 0.00 | 0.01 | 0.00 | 0.00 |
| 600 | 123.8 | 15.786 | 0.95 | 0.94 | 0.91 | 0.98 | 0.97 | 0.95 | 0.00 | 0.00 | 0.01 | 0.00 | 0.00 |
| 640 | 135.3 | 15.828 | 0.94 | 0.93 | 0.89 | 0.97 | 0.97 | 0.94 | 0.00 | 0.00 | 0.01 | 0.00 | 0.00 |
| 680 | 144.6 | 15.819 | 0.93 | 0.92 | 0.89 | 0.97 | 0.96 | 0.94 | 0.00 | 0.01 | 0.01 | 0.00 | 0.00 |
| 720 | 157.6 | 15.883 | 0.93 | 0.92 | 0.88 | 0.97 | 0.96 | 0.93 | 0.00 | 0.00 | 0.01 | 0.00 | 0.00 |
| 760 | 171.3 | 15.866 | 0.92 | 0.91 | 0.88 | 0.97 | 0.96 | 0.93 | 0.00 | 0.01 | 0.01 | 0.00 | 0.00 |
| 800 | 182.3 | 15.896 | 0.92 | 0.92 | 0.88 | 0.96 | 0.96 | 0.93 | 0.00 | 0.01 | 0.01 | 0.00 | 0.00 |
| 840 | 189.4 | 15.905 | 0.91 | 0.91 | 0.86 | 0.96 | 0.96 | 0.92 | 0.00 | 0.00 | 0.02 | 0.00 | 0.00 |
| 880 | 206.3 | 15.923 | 0.92 | 0.89 | 0.84 | 0.96 | 0.94 | 0.92 | 0.00 | 0.01 | 0.02 | 0.00 | 0.01 |
| 920 | 210.4 | 15.969 | 0.91 | 0.89 | 0.85 | 0.96 | 0.95 | 0.92 | 0.00 | 0.01 | 0.02 | 0.00 | 0.00 |
| 960 | 219.9 | 15.969 | 0.90 | 0.90 | 0.85 | 0.96 | 0.96 | 0.91 | 0.00 | 0.01 | 0.02 | 0.00 | 0.01 |
| 1000 | 225.5 | 15.969 | 0.90 | 0.90 | 0.86 | 0.96 | 0.96 | 0.92 | 0.00 | 0.01 | 0.02 | 0.00 | 0.00 |
| 1040 | 246.0 | 15.998 | 0.90 | 0.88 | 0.84 | 0.96 | 0.95 | 0.91 | 0.00 | 0.01 | 0.03 | 0.00 | 0.00 |
| 1080 | 253.6 | 16.008 | 0.90 | 0.87 | 0.83 | 0.96 | 0.95 | 0.91 | 0.00 | 0.01 | 0.02 | 0.00 | 0.00 |
| 1120 | 258.9 | 16.056 | 0.89 | 0.87 | 0.83 | 0.95 | 0.95 | 0.90 | 0.00 | 0.01 | 0.02 | 0.00 | 0.00 |
| 1160 | 280.8 | 16.111 | 0.88 | 0.86 | 0.82 | 0.95 | 0.94 | 0.89 | 0.01 | 0.02 | 0.04 | 0.00 | 0.00 |
| 1200 | 291.4 | 16.127 | 0.87 | 0.86 | 0.80 | 0.95 | 0.94 | 0.89 | 0.01 | 0.02 | 0.05 | 0.00 | 0.00 |
| 1240 | 296.1 | 16.103 | 0.86 | 0.86 | 0.80 | 0.95 | 0.94 | 0.88 | 0.00 | 0.02 | 0.04 | 0.00 | 0.00 |
| 1280 | 302.1 | 16.149 | 0.88 | 0.85 | 0.80 | 0.94 | 0.93 | 0.89 | 0.01 | 0.03 | 0.04 | 0.00 | 0.00 |
| 1320 | 316.4 | 16.157 | 0.87 | 0.82 | 0.80 | 0.94 | 0.90 | 0.88 | 0.00 | 0.02 | 0.03 | 0.00 | 0.05 |
| 1360 | 335.6 | 16.190 | 0.85 | 0.82 | 0.76 | 0.93 | 0.90 | 0.86 | 0.01 | 0.05 | 0.04 | 0.00 | 0.11 |
| 1400 | 348.4 | 16.258 | 0.85 | 0.80 | 0.74 | 0.93 | 0.90 | 0.86 | 0.01 | 0.10 | 0.04 | 0.00 | 0.04 |
| 1440 | 363.7 | 16.170 | 0.85 | 0.82 | 0.75 | 0.93 | 0.88 | 0.86 | 0.01 | 0.02 | 0.04 | 0.00 | 0.00 |
| 1480 | 370.0 | 16.218 | 0.84 | 0.81 | 0.76 | 0.93 | 0.88 | 0.85 | 0.01 | 0.10 | 0.06 | 0.00 | 0.04 |
| 1520 | 378.1 | 16.204 | 0.85 | 0.79 | 0.79 | 0.93 | 0.88 | 0.86 | 0.01 | 0.02 | 0.04 | 0.00 | 0.01 |
| 1560 | 383.9 | 16.248 | 0.84 | 0.80 | 0.75 | 0.93 | 0.88 | 0.85 | 0.01 | 0.03 | 0.05 | 0.00 | 0.02 |
| 1600 | 399.8 | 16.203 | 0.84 | 0.81 | 0.75 | 0.93 | 0.89 | 0.85 | 0.01 | 0.08 | 0.04 | 0.00 | 0.12 |
| 1640 | 408.2 | 16.317 | 0.82 | 0.78 | 0.71 | 0.92 | 0.88 | 0.83 | 0.01 | 0.08 | 0.09 | 0.01 | 0.11 |
| 1680 | 438.9 | 16.535 | 0.82 | 0.72 | 0.69 | 0.92 | 0.86 | 0.83 | 0.01 | 0.74 | 0.37 | 0.01 | 0.19 |
| 1720 | 436.6 | 16.391 | 0.82 | 0.70 | 0.71 | 0.92 | 0.84 | 0.83 | 0.01 | 0.44 | 0.31 | 0.01 | 0.17 |
| 1760 | 456.4 | 16.412 | 0.81 | 0.73 | 0.69 | 0.91 | 0.77 | 0.81 | 0.01 | 0.52 | 0.10 | 0.01 | 0.33 |
| 1800 | 475.3 | 16.455 | 0.81 | 0.67 | 0.69 | 0.92 | 0.70 | 0.81 | 0.02 | 1.08 | 0.06 | 0.01 | 0.89 |
| 1840 | 505.2 | 16.532 | 0.79 | 0.59 | 0.66 | 0.90 | 0.67 | 0.78 | 0.03 | 1.08 | 0.10 | 0.01 | 1.32 |
| 1880 | 493.0 | 16.526 | 0.80 | 0.54 | 0.66 | 0.89 | 0.63 | 0.78 | 0.02 | 0.62 | 0.09 | 0.01 | 0.81 |
| 1920 | 507.7 | 16.577 | 0.77 | 0.53 | 0.63 | 0.89 | 0.63 | 0.76 | 0.02 | 0.57 | 0.10 | 0.01 | 0.50 |
| 1960 | 516.0 | 16.618 | 0.78 | 0.58 | 0.59 | 0.89 | 0.64 | 0.76 | 0.02 | 0.31 | 0.20 | 0.01 | 0.54 |
| 2000 | 522.9 | 16.665 | 0.77 | 0.54 | 0.58 | 0.89 | 0.62 | 0.75 | 0.04 | 1.65 | 0.56 | 0.03 | 1.24 |
| 2040 | 549.1 | 16.727 | 0.76 | 0.49 | 0.62 | 0.88 | 0.54 | 0.74 | 0.05 | 2.77 | 0.78 | 0.03 | 3.21 |
| 2080 | 555.4 | 16.746 | 0.74 | 0.46 | 0.57 | 0.87 | 0.48 | 0.72 | 0.05 | 1.56 | 0.94 | 0.03 | 4.02 |
| 2120 | 579.7 | 16.886 | 0.72 | 0.39 | 0.48 | 0.85 | 0.38 | 0.69 | 0.07 | 2.72 | 1.80 | 0.04 | 3.19 |
| 2160 | 584.4 | 17.013 | 0.72 | 0.33 | 0.41 | 0.86 | 0.40 | 0.68 | 0.09 | 4.02 | 2.08 | 0.07 | 4.22 |
| 2200 | 606.1 | 17.064 | 0.70 | 0.33 | 0.36 | 0.85 | 0.37 | 0.66 | 0.11 | 3.23 | 2.67 | 0.06 | 4.95 |
| 2240 | 632.3 | 17.179 | 0.68 | 0.28 | 0.37 | 0.85 | 0.35 | 0.64 | 0.19 | 2.77 | 5.51 | 0.07 | 4.05 |
| 2280 | 647.4 | 17.397 | 0.66 | 0.27 | 0.29 | 0.82 | 0.32 | 0.62 | 0.19 | 4.17 | 5.18 | 0.06 | 5.46 |
| 2320 | 677.2 | 17.358 | 0.64 | 0.17 | 0.29 | 0.82 | 0.24 | 0.59 | 0.20 | 6.42 | 4.12 | 0.07 | 6.27 |
| 2360 | 693.4 | 17.636 | 0.60 | 0.13 | 0.25 | 0.78 | 0.19 | 0.55 | 0.31 | 8.59 | 4.42 | 0.13 | 5.24 |
| 2400 | 712.6 | 17.652 | 0.56 | 0.10 | 0.28 | 0.77 | 0.15 | 0.53 | 0.50 | 9.95 | 6.62 | 0.13 | 7.86 |
| 2440 | 730.6 | 18.032 | 0.51 | 0.09 | 0.22 | 0.71 | 0.22 | 0.49 | 0.90 | 10.34 | 7.44 | 0.33 | 6.00 |
| 2480 | 762.1 | 18.742 | 0.42 | 0.06 | 0.17 | 0.60 | 0.16 | 0.40 | 1.32 | 9.94 | 8.87 | 0.60 | 4.17 |
| 2520 | 820.2 | 18.952 | 0.24 | 0.06 | 0.11 | 0.43 | 0.08 | 0.25 | 2.17 | 7.66 | 10.06 | 1.09 | 7.71 |
| 2560 | 837.8 | 19.838 | 0.06 | 0.02 | 0.02 | 0.18 | 0.06 | 0.08 | 5.00 | 15.74 | 16.10 | 2.71 | 9.37 |
| 2600 | 857.3 | 20.590 | 0.02 | 0.02 | 0.04 | 0.12 | 0.06 | 0.04 | 8.98 | 17.10 | 23.37 | 5.52 | 10.71 |
| 2640 | 919.8 | 21.697 | 0.01 | -0.01 | 0.01 | 0.03 | 0.02 | 0.01 | 10.82 | 20.39 | 26.22 | 7.48 | 14.83 |
| 2680 | 929.4 | 21.817 | 0.00 | -0.01 | 0.00 | 0.02 | 0.04 | 0.01 | 11.19 | 18.50 | 17.46 | 6.87 | 14.65 |
| 2720 | 969.5 | 22.814 | 0.01 | 0.00 | 0.01 | 0.01 | 0.01 | 0.01 | 12.72 | 31.53 | 24.09 | 8.42 | 12.62 |

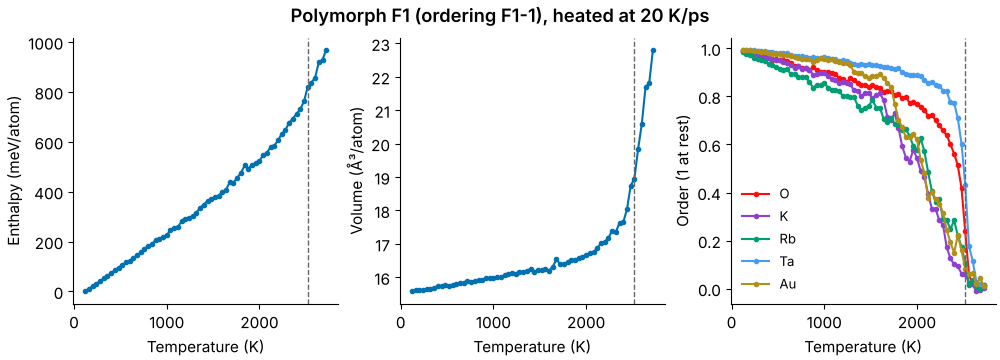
The enthalpy (from the first point), volume and each element's order as polymorph F1 (ordering F1-1) is heated at 20 K/ps in the learned potential. The dashed line, at 2520 K, is where the order's mean over the atoms falls under 0.25 for good.

Heated at 20 K/ps, the crystal lost its order at about 2520 K, and all its atoms flowed from about 2560 K. A perfect crystal with no surface superheats at this rate, so it would melt below where it flowed.

Another run, with the order's mean over the atoms, and the least move among the elements:

| T (K) | Enthalpy (meV/atom) | V (Å³/atom) | Mean order | Move |
| --- | --- | --- | --- | --- |
| 120 | 0.0 | 15.577 | 0.99 | 0.00 |
| 160 | 10.7 | 15.617 | 0.99 | 0.00 |
| 200 | 22.0 | 15.631 | 0.98 | 0.00 |
| 240 | 31.0 | 15.635 | 0.98 | 0.00 |
| 280 | 41.6 | 15.645 | 0.98 | 0.00 |
| 320 | 52.1 | 15.671 | 0.97 | 0.00 |
| 360 | 66.2 | 15.693 | 0.97 | 0.00 |
| 400 | 70.9 | 15.701 | 0.96 | 0.00 |
| 440 | 83.0 | 15.696 | 0.96 | 0.00 |
| 480 | 93.3 | 15.711 | 0.96 | 0.00 |
| 520 | 104.6 | 15.747 | 0.95 | 0.00 |
| 560 | 113.6 | 15.877 | 0.95 | 0.00 |
| 600 | 132.8 | 15.814 | 0.94 | 0.00 |
| 640 | 139.5 | 15.797 | 0.94 | 0.00 |
| 680 | 148.1 | 15.864 | 0.94 | 0.00 |
| 720 | 155.1 | 15.873 | 0.94 | 0.00 |
| 760 | 175.1 | 15.951 | 0.93 | 0.00 |
| 800 | 181.8 | 15.868 | 0.93 | 0.00 |
| 840 | 189.7 | 15.849 | 0.93 | 0.00 |
| 880 | 204.0 | 15.911 | 0.93 | 0.00 |
| 920 | 211.9 | 16.008 | 0.92 | 0.00 |
| 960 | 219.8 | 15.957 | 0.91 | 0.00 |
| 1000 | 234.6 | 15.939 | 0.91 | 0.00 |
| 1040 | 244.2 | 15.943 | 0.90 | 0.00 |
| 1080 | 259.0 | 16.053 | 0.90 | 0.00 |
| 1120 | 261.1 | 16.051 | 0.90 | 0.00 |
| 1160 | 271.8 | 16.008 | 0.90 | 0.00 |
| 1200 | 292.3 | 16.131 | 0.89 | 0.00 |
| 1240 | 307.5 | 16.127 | 0.89 | 0.00 |
| 1280 | 318.5 | 16.097 | 0.89 | 0.00 |
| 1320 | 325.7 | 16.055 | 0.88 | 0.00 |
| 1360 | 327.9 | 16.187 | 0.87 | 0.00 |
| 1400 | 352.5 | 16.238 | 0.85 | 0.00 |
| 1440 | 358.4 | 16.153 | 0.87 | 0.00 |
| 1480 | 376.0 | 16.270 | 0.86 | 0.00 |
| 1520 | 371.7 | 16.144 | 0.87 | 0.00 |
| 1560 | 399.6 | 16.332 | 0.84 | 0.00 |
| 1600 | 403.3 | 16.310 | 0.84 | 0.01 |
| 1640 | 415.9 | 16.215 | 0.84 | 0.01 |
| 1680 | 418.1 | 16.297 | 0.84 | 0.01 |
| 1720 | 443.7 | 16.394 | 0.83 | 0.01 |
| 1760 | 457.1 | 16.411 | 0.82 | 0.01 |
| 1800 | 465.2 | 16.402 | 0.82 | 0.01 |
| 1840 | 467.9 | 16.387 | 0.81 | 0.01 |
| 1880 | 484.0 | 16.534 | 0.81 | 0.01 |
| 1920 | 493.9 | 16.407 | 0.81 | 0.01 |
| 1960 | 507.6 | 16.457 | 0.81 | 0.01 |
| 2000 | 519.9 | 16.501 | 0.78 | 0.01 |
| 2040 | 525.8 | 16.620 | 0.77 | 0.01 |
| 2080 | 552.7 | 16.677 | 0.75 | 0.02 |
| 2120 | 574.2 | 16.783 | 0.75 | 0.01 |
| 2160 | 587.1 | 16.765 | 0.73 | 0.02 |
| 2200 | 613.8 | 17.015 | 0.70 | 0.03 |
| 2240 | 605.8 | 16.919 | 0.70 | 0.03 |
| 2280 | 617.6 | 17.086 | 0.68 | 0.03 |
| 2320 | 625.7 | 16.979 | 0.67 | 0.03 |
| 2360 | 678.8 | 17.307 | 0.63 | 0.05 |
| 2400 | 733.4 | 17.798 | 0.48 | 0.27 |
| 2440 | 767.2 | 18.271 | 0.39 | 0.37 |
| 2480 | 814.1 | 19.351 | 0.19 | 1.33 |
| 2520 | 840.7 | 19.936 | 0.08 | 3.49 |
| 2560 | 877.3 | 20.919 | 0.04 | 4.54 |
| 2600 | 904.8 | 21.586 | 0.02 | 7.54 |
| 2640 | 906.4 | 22.081 | 0.00 | 6.40 |
| 2680 | 935.0 | 23.042 | 0.01 | 7.04 |

Another run, with the order's mean over the atoms, and the least move among the elements:

| T (K) | Enthalpy (meV/atom) | V (Å³/atom) | Mean order | Move |
| --- | --- | --- | --- | --- |
| 120 | 0.0 | 15.580 | 0.99 | 0.00 |
| 160 | 10.9 | 15.591 | 0.99 | 0.00 |
| 200 | 20.1 | 15.618 | 0.98 | 0.00 |
| 240 | 31.8 | 15.633 | 0.98 | 0.00 |
| 280 | 43.0 | 15.683 | 0.97 | 0.00 |
| 320 | 54.1 | 15.688 | 0.97 | 0.00 |
| 360 | 62.5 | 15.669 | 0.97 | 0.00 |
| 400 | 72.7 | 15.718 | 0.97 | 0.00 |
| 440 | 84.7 | 15.763 | 0.96 | 0.00 |
| 480 | 95.6 | 15.709 | 0.96 | 0.00 |
| 520 | 104.8 | 15.763 | 0.96 | 0.00 |
| 560 | 117.6 | 15.755 | 0.95 | 0.00 |
| 600 | 127.0 | 15.773 | 0.95 | 0.00 |
| 640 | 136.8 | 15.823 | 0.94 | 0.00 |
| 680 | 146.0 | 15.818 | 0.94 | 0.00 |
| 720 | 159.8 | 15.864 | 0.94 | 0.00 |
| 760 | 169.9 | 15.911 | 0.94 | 0.00 |
| 800 | 180.5 | 15.911 | 0.93 | 0.00 |
| 840 | 195.2 | 15.896 | 0.92 | 0.00 |
| 880 | 201.8 | 15.956 | 0.92 | 0.00 |
| 920 | 209.3 | 15.998 | 0.92 | 0.00 |
| 960 | 223.0 | 15.955 | 0.92 | 0.00 |
| 1000 | 233.0 | 15.959 | 0.92 | 0.00 |
| 1040 | 243.6 | 16.057 | 0.91 | 0.00 |
| 1080 | 252.5 | 16.052 | 0.90 | 0.00 |
| 1120 | 266.8 | 16.067 | 0.90 | 0.00 |
| 1160 | 280.0 | 16.072 | 0.90 | 0.00 |
| 1200 | 287.0 | 16.144 | 0.90 | 0.00 |
| 1240 | 306.1 | 16.071 | 0.89 | 0.00 |
| 1280 | 316.2 | 16.186 | 0.88 | 0.00 |
| 1320 | 324.2 | 16.206 | 0.88 | 0.00 |
| 1360 | 338.3 | 16.276 | 0.87 | 0.00 |
| 1400 | 337.7 | 16.104 | 0.88 | 0.01 |
| 1440 | 354.4 | 16.287 | 0.86 | 0.00 |
| 1480 | 355.0 | 16.155 | 0.87 | 0.00 |
| 1520 | 376.1 | 16.239 | 0.87 | 0.00 |
| 1560 | 384.6 | 16.312 | 0.86 | 0.01 |
| 1600 | 387.7 | 16.233 | 0.85 | 0.00 |
| 1640 | 418.5 | 16.324 | 0.85 | 0.01 |
| 1680 | 416.1 | 16.331 | 0.85 | 0.01 |
| 1720 | 433.1 | 16.344 | 0.84 | 0.00 |
| 1760 | 448.9 | 16.434 | 0.81 | 0.01 |
| 1800 | 467.0 | 16.359 | 0.82 | 0.00 |
| 1840 | 473.2 | 16.446 | 0.80 | 0.01 |
| 1880 | 487.8 | 16.499 | 0.79 | 0.01 |
| 1920 | 479.0 | 16.458 | 0.80 | 0.01 |
| 1960 | 495.8 | 16.543 | 0.80 | 0.01 |
| 2000 | 517.1 | 16.472 | 0.79 | 0.01 |
| 2040 | 522.6 | 16.527 | 0.80 | 0.01 |
| 2080 | 540.1 | 16.612 | 0.77 | 0.01 |
| 2120 | 580.7 | 16.788 | 0.74 | 0.01 |
| 2160 | 570.8 | 16.774 | 0.73 | 0.02 |
| 2200 | 608.5 | 16.952 | 0.69 | 0.03 |
| 2240 | 630.9 | 16.966 | 0.66 | 0.05 |
| 2280 | 620.2 | 17.130 | 0.66 | 0.07 |
| 2320 | 657.0 | 17.446 | 0.61 | 0.09 |
| 2360 | 665.5 | 17.267 | 0.63 | 0.06 |
| 2400 | 686.0 | 17.434 | 0.58 | 0.07 |
| 2440 | 679.0 | 17.400 | 0.60 | 0.07 |
| 2480 | 743.2 | 17.817 | 0.53 | 0.24 |
| 2520 | 779.0 | 18.208 | 0.45 | 0.36 |
| 2560 | 829.5 | 19.154 | 0.24 | 1.00 |
| 2600 | 873.2 | 20.495 | 0.06 | 3.11 |
| 2640 | 888.8 | 20.960 | 0.01 | 5.75 |
| 2680 | 931.0 | 21.776 | 0.01 | 7.32 |
| 2720 | 958.5 | 22.819 | 0.01 | 7.64 |
| 2760 | 978.8 | 23.616 | 0.01 | 9.44 |

Read in the same way, the runs give:

| Run | Order lost (K) | Flows (K) |
| --- | --- | --- |
| 1 | 2520 | 2560 |
| 2 | 2480 | 2520 |
| 3 | 2560 | 2600 |

Over 3 independent heating runs the order was lost at 2520 ± 23 K. That error is the runs' scatter, and leaves out the potential's own. It is the standard error of the mean, or half the step between rows if that is larger.

#### The crystal beside its own melt

A second copy of the box was melted, and cooled to 1800 K. That melt and the crystal were each followed there for 8 ps at zero pressure. The enthalpy is from the crystal at rest. Errors are from five blocks, and are doubled, since blocks so short are correlated.

|  | Enthalpy (meV/atom) | V (Å³/atom) |
| --- | --- | --- |
| Crystal | 490.1 ± 3.0 | 16.427 ± 0.035 |
| Melt | 651.8 ± 9.5 | 19.824 ± 0.124 |

So the heat of melting at that temperature is 651.8 − 490.1 = 162 ± 10 meV per atom, and the volume changes by 19.824/16.427 − 1 = 21%. A melt that is thick at that temperature may not have had time to settle, which those errors leave out.

A surface takes away the barrier to melting, so such a melt was stacked on a slab of the crystal 45.2 Å thick, cut across the c axis where that leaves the least dipole. That gave 1440 atoms, 73.6 Å long, with two interfaces of 350 Å². Copies settled for 4 ps at each temperature and then ran for 40 ps at zero pressure. Melting takes up heat and freezing gives it out, so the enthalpy shows which side grows. The table has it in meV per atom, from the mean of each run's first three values.

| Time (ps) | 1430 K | 1610 K | 1790 K | 1970 K | 2150 K | 2330 K |
| --- | --- | --- | --- | --- | --- | --- |
| 1 | -4.2 | -6.8 | -5.8 | -0.6 | -12.0 | -17.4 |
| 3 | 3.7 | 5.2 | -0.4 | 3.2 | 1.3 | 8.3 |
| 5 | 0.6 | 1.6 | 6.2 | -2.6 | 10.6 | 9.1 |
| 7 | 2.4 | -9.5 | -8.7 | 2.0 | 8.8 | 16.7 |
| 9 | 2.5 | -3.7 | -13.8 | 0.2 | 10.4 | 11.3 |
| 11 | -6.1 | -8.7 | -11.3 | -1.9 | 9.1 | 35.5 |
| 13 | -1.9 | -4.7 | -12.9 | 4.2 | 22.8 | 36.4 |
| 15 | -4.4 | -6.7 | -11.6 | 5.9 | 30.0 | 41.5 |
| 17 | -4.0 | -5.9 | -7.0 | 10.1 | 30.3 | 49.3 |
| 19 | -7.1 | -10.1 | -7.0 | -2.7 | 29.6 | 57.7 |
| 21 | -4.7 | -1.6 | -6.6 | 1.7 | 48.3 | 68.0 |
| 23 | 0.7 | -6.9 | -3.8 | 7.1 | 48.1 | 71.7 |
| 25 | 0.0 | -13.1 | -3.0 | 10.1 | 58.5 | 69.1 |
| 27 | -1.3 | -18.0 | -14.1 | 17.2 | 57.7 | 75.0 |
| 29 | -5.2 | -13.5 | -8.3 | 16.3 | 71.6 | 78.6 |
| 31 | -0.6 | -10.1 | -15.7 | 18.0 | 62.6 | 94.2 |
| 33 | 0.8 | -9.2 | -9.7 | 24.0 | 74.4 | 95.9 |
| 35 | -5.3 | -8.5 | -2.1 | 16.8 | 84.6 | 81.2 |
| 37 | 0.2 | -9.2 | -3.7 | 14.8 | 70.9 | 93.4 |
| 39 | -4.8 | -18.7 | -5.7 | 17.9 | 70.2 | 85.2 |

The mean of the last three values, over the heat of melting of 162 meV per atom, is the run's rise, which is about the share of the box that melted between those times. It misses what melted sooner, so it can be small in a hot run whose slab has gone. Its error is from the scatter between successive values, taken 1.6 times since they are correlated. The table also gives the share of each element's atoms in the slab that ended within 1.5 Å of where they began, and the share of the melt's atoms within 0.7 Å of the crystal's lattice, carried on beyond its faces, at the start and at the end. A run melts if its rise is over 6% and over twice its error. If instead no element kept 30% of its places, its slab counts as gone, by melting while it settled, provided that a colder run melted. Otherwise it has only left its places, as sliding would do too. It grows if half the melt ends on the lattice, or if the enthalpy fell by 6% and the share on the lattice rose by 10 points, since a cold melt also gives out heat by relaxing.

| T (K) | Rise (%) | O kept (%) | K kept (%) | Rb kept (%) | Ta kept (%) | Au kept (%) | Melt on the lattice (%) | Verdict |
| --- | --- | --- | --- | --- | --- | --- | --- | --- |
| 1430 | -2 ± 2 | 94 | 73 | 70 | 97 | 77 | 6 to 3 | steady |
| 1610 | -7 ± 3 | 88 | 64 | 56 | 95 | 72 | 5 to 3 | steady |
| 1790 | -2 ± 3 | 85 | 42 | 47 | 91 | 45 | 5 to 4 | steady |
| 1970 | 10 ± 3 | 75 | 22 | 22 | 80 | 31 | 4 to 3 | melts |
| 2150 | 47 ± 5 | 17 | 0 | 2 | 23 | 0 | 4 to 3 | melts |
| 2330 | 54 ± 6 | 2 | 0 | 0 | 4 | 2 | 4 to 4 | melts |

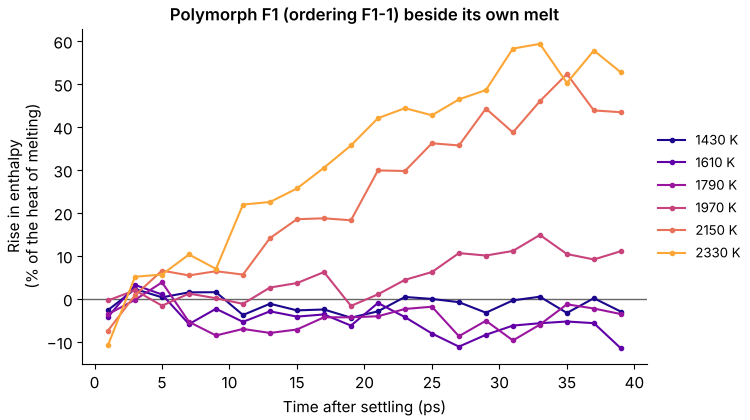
The enthalpy of a box of polymorph F1 (ordering F1-1) and its melt against time, at 6 temperatures, from each run's start and as a share of the heat of melting. A rising line is melting, and a falling one is growth or a relaxing melt. A level line is a slab that neither melts nor grows, or one that has already gone.

Beside its own melt it melted from 1970 K, and at 1790 K did not clearly melt in 40 ps. It was never seen to grow, so the melting point may be well below 1970 K, and below runs in which the slab stood. A complex crystal grows far more slowly than it melts, and a slab this thin can melt a little below the bulk. This is melting to a liquid of the same composition, and a real sample may first split into other compounds, which takes longer than any of these runs.

#### Runs at fixed temperatures

Independent runs began from the crystal at rest. Each settled for 10 ps and was measured for 20 ps at zero pressure, and then ran for 20 ps in its mean cell with a weak thermostat, so that the vibrations are undisturbed. The temperatures were chosen from the runs above. The enthalpy is measured from the crystal at rest, and errors are from five blocks.

| T set (K) | T found (K) | Enthalpy (meV/atom) | V (Å³/atom) | a (Å) | b (Å) | c (Å) | α (°) | β (°) | γ (°) |
| --- | --- | --- | --- | --- | --- | --- | --- | --- | --- |
| 300 | 306 | 79.7 ± 0.6 | 15.667 ± 0.006 | 9.508 ± 0.004 | 9.927 ± 0.003 | 11.633 ± 0.003 | 101.90 ± 0.05 | 90.20 ± 0.05 | 118.24 ± 0.07 |
| 675 | 682 | 179.2 ± 1.6 | 15.833 ± 0.008 | 9.552 ± 0.012 | 9.937 ± 0.011 | 11.674 ± 0.022 | 101.83 ± 0.07 | 90.42 ± 0.06 | 118.06 ± 0.05 |
| 1050 | 1066 | 283.2 ± 0.8 | 16.044 ± 0.013 | 9.593 ± 0.005 | 9.977 ± 0.017 | 11.652 ± 0.030 | 101.52 ± 0.10 | 91.02 ± 0.08 | 117.35 ± 0.11 |
| 1425 | 1427 | 387.6 ± 1.0 | 16.298 ± 0.028 | 9.627 ± 0.010 | 10.030 ± 0.017 | 11.704 ± 0.018 | 102.36 ± 0.13 | 91.22 ± 0.22 | 116.60 ± 0.30 |
| 1800 | 1799 | 494.8 ± 5.2 | 16.386 ± 0.034 | 9.627 ± 0.011 | 10.068 ± 0.020 | 11.767 ± 0.032 | 101.83 ± 0.10 | 91.20 ± 0.17 | 117.29 ± 0.18 |

A run that is still changing shows a drift. These are successive tenths of each measured stretch, as the enthalpy in meV per atom and V in Å³ per atom.

| Tenth | 300 K | 675 K | 1050 K | 1425 K | 1800 K |
| --- | --- | --- | --- | --- | --- |
| 1 | 79.9, 15.642 | 176.6, 15.882 | 282.7, 16.010 | 390.5, 16.319 | 498.8, 16.393 |
| 2 | 81.6, 15.658 | 181.3, 15.819 | 289.2, 16.104 | 382.4, 16.196 | 514.0, 16.491 |
| 3 | 78.2, 15.709 | 178.9, 15.812 | 283.9, 16.102 | 387.9, 16.135 | 493.6, 16.454 |
| 4 | 78.8, 15.648 | 181.0, 15.847 | 280.4, 16.059 | 393.3, 16.280 | 482.7, 16.286 |
| 5 | 80.0, 15.690 | 174.2, 15.848 | 282.0, 15.998 | 390.3, 16.349 | 506.4, 16.465 |
| 6 | 79.9, 15.674 | 174.8, 15.777 | 283.9, 16.005 | 379.3, 16.309 | 507.3, 16.382 |
| 7 | 77.7, 15.657 | 177.8, 15.800 | 285.2, 16.056 | 388.3, 16.334 | 473.4, 16.216 |
| 8 | 78.3, 15.667 | 178.9, 15.840 | 281.9, 16.047 | 389.3, 16.376 | 486.6, 16.303 |
| 9 | 80.2, 15.677 | 188.5, 15.864 | 278.3, 15.997 | 393.6, 16.396 | 489.9, 16.425 |
| 10 | 82.2, 15.645 | 180.3, 15.842 | 284.7, 16.061 | 381.5, 16.284 | 495.7, 16.443 |

Straight lines were put through the runs at 300, 675, 1050 and 1425 K. They take the two coldest runs, and further ones for as long as the framework stands, no element diffuses and the relaxed frame stays within 3 meV per atom of the coldest's (below). A line's slope is Σ (T − T̄) y / Σ (T − T̄)², where T is the temperature found and Σ (T − T̄)² = 702105 K². With y = ln V, the volume's expansion is 24.659/702105 = 35 ± 2 × 10⁻⁶/K. The same for a, b and c gives 11 ± 1, 9 ± 2 and 4 ± 2 × 10⁻⁶/K. With y the enthalpy in meV, the heat capacity is 192564/702105 = 0.2743 meV/K per atom, or 3.18 ± 0.05 k. The errors are from the blocks' errors, or from the points' scatter about the line where that is larger. These are means over that range with classical nuclei, and a classical harmonic crystal has exactly 3 k.

#### Whether it survives

The last frame of each run was relaxed at 0 K, cell and all. A crystal that only vibrated returns to its starting energy, one that gathered defects ends above it, and an end below it is a lower structure or distortion that this box can hold. The framework counts as standing if the order's mean over the atoms is over 0.2 and some element's is over 0.3.

| T (K) | O order | K order | Rb order | Ta order | Au order | Mean order | Relaxed energy (meV/atom) | Relaxed V (Å³/atom) | Atoms off their sites |
| --- | --- | --- | --- | --- | --- | --- | --- | --- | --- |
| 300 | 0.97 | 0.97 | 0.95 | 0.99 | 0.99 | 0.97 | 0.0 | 15.541 | 0 |
| 675 | 0.94 | 0.93 | 0.89 | 0.97 | 0.97 | 0.94 | 0.0 | 15.541 | 0 |
| 1050 | 0.89 | 0.87 | 0.81 | 0.95 | 0.95 | 0.90 | 0.0 | 15.540 | 0 |
| 1425 | 0.82 | 0.60 | 0.76 | 0.92 | 0.65 | 0.81 | 2.5 | 15.607 | 8 K, 8 Au |
| 1800 | 0.80 | 0.59 | 0.68 | 0.90 | 0.61 | 0.79 | 10.2 | 15.631 | 8 K, 1 Rb, 8 Au |

The framework stood for 50 ps at 300, 675, 1050, 1425 and 1800 K. Relaxed at 0 K, the last frame from 300, 675 and 1050 K returned to the starting structure. That from 1800 K ended 10.2 meV per atom above the starting structure, with 17 atoms more than 0.7 Å from any starting site of their element, and 1425 K gave a higher state too. Most K atoms were at some time over 1 Å from their first site at 1800 K, though no D was resolved. Wide swings, groups that turn or tilt, and a few hops can each do that. Au changed place at 1800 K without travelling far, whether by hops, by groups that turn or by a part that slid.

#### Thermal motion

The atoms' paths were followed over the last 40 ps of each run.

The mean squared displacement of O, in Å²:

| Time (ps) | 300 K | 675 K | 1050 K | 1425 K | 1800 K |
| --- | --- | --- | --- | --- | --- |
| 0.05 | 0.038 | 0.085 | 0.135 | 0.184 | 0.238 |
| 0.10 | 0.046 | 0.103 | 0.164 | 0.226 | 0.296 |
| 0.15 | 0.048 | 0.109 | 0.174 | 0.246 | 0.318 |
| 0.25 | 0.055 | 0.128 | 0.200 | 0.287 | 0.370 |
| 0.45 | 0.056 | 0.134 | 0.212 | 0.307 | 0.393 |
| 0.75 | 0.047 | 0.111 | 0.181 | 0.267 | 0.357 |
| 1.35 | 0.051 | 0.116 | 0.189 | 0.266 | 0.354 |
| 2.30 | 0.050 | 0.115 | 0.186 | 0.271 | 0.362 |
| 4.00 | 0.052 | 0.118 | 0.187 | 0.269 | 0.366 |
| 6.00 | 0.048 | 0.119 | 0.183 | 0.270 | 0.360 |
| 8.00 | 0.050 | 0.120 | 0.189 | 0.273 | 0.376 |
| 10.00 | 0.053 | 0.116 | 0.184 | 0.278 | 0.365 |
| 12.00 | 0.049 | 0.114 | 0.185 | 0.275 | 0.362 |
| 14.00 | 0.050 | 0.115 | 0.184 | 0.274 | 0.380 |
| 16.00 | 0.051 | 0.115 | 0.187 | 0.275 | 0.390 |

The mean squared displacement of K, in Å²:

| Time (ps) | 300 K | 675 K | 1050 K | 1425 K | 1800 K |
| --- | --- | --- | --- | --- | --- |
| 0.05 | 0.042 | 0.094 | 0.146 | 0.197 | 0.256 |
| 0.10 | 0.111 | 0.249 | 0.396 | 0.548 | 0.700 |
| 0.15 | 0.134 | 0.308 | 0.512 | 0.758 | 0.958 |
| 0.25 | 0.098 | 0.240 | 0.433 | 0.778 | 0.997 |
| 0.45 | 0.113 | 0.267 | 0.458 | 0.837 | 1.132 |
| 0.75 | 0.091 | 0.224 | 0.390 | 0.781 | 1.149 |
| 1.35 | 0.098 | 0.237 | 0.422 | 0.855 | 1.230 |
| 2.30 | 0.100 | 0.237 | 0.411 | 0.880 | 1.347 |
| 4.00 | 0.098 | 0.239 | 0.426 | 0.913 | 1.534 |
| 6.00 | 0.093 | 0.229 | 0.419 | 1.092 | 1.675 |
| 8.00 | 0.094 | 0.235 | 0.412 | 1.096 | 1.868 |
| 10.00 | 0.106 | 0.244 | 0.426 | 1.190 | 2.027 |
| 12.00 | 0.097 | 0.225 | 0.425 | 1.344 | 2.269 |
| 14.00 | 0.097 | 0.232 | 0.425 | 1.407 | 2.193 |
| 16.00 | 0.098 | 0.259 | 0.419 | 1.295 | 2.475 |

The mean squared displacement of Rb, in Å²:

| Time (ps) | 300 K | 675 K | 1050 K | 1425 K | 1800 K |
| --- | --- | --- | --- | --- | --- |
| 0.05 | 0.021 | 0.047 | 0.076 | 0.097 | 0.124 |
| 0.10 | 0.070 | 0.155 | 0.251 | 0.322 | 0.410 |
| 0.15 | 0.121 | 0.270 | 0.437 | 0.565 | 0.711 |
| 0.25 | 0.180 | 0.411 | 0.673 | 0.880 | 1.094 |
| 0.45 | 0.177 | 0.437 | 0.746 | 1.000 | 1.246 |
| 0.75 | 0.122 | 0.293 | 0.518 | 0.779 | 1.035 |
| 1.35 | 0.150 | 0.357 | 0.606 | 0.872 | 1.077 |
| 2.30 | 0.137 | 0.327 | 0.577 | 0.887 | 1.074 |
| 4.00 | 0.139 | 0.346 | 0.571 | 0.916 | 1.098 |
| 6.00 | 0.134 | 0.334 | 0.565 | 1.060 | 1.133 |
| 8.00 | 0.136 | 0.332 | 0.562 | 1.135 | 1.186 |
| 10.00 | 0.149 | 0.313 | 0.556 | 1.264 | 1.185 |
| 12.00 | 0.149 | 0.313 | 0.569 | 1.247 | 1.119 |
| 14.00 | 0.142 | 0.342 | 0.584 | 1.457 | 1.103 |
| 16.00 | 0.140 | 0.342 | 0.488 | 1.457 | 1.151 |

The mean squared displacement of Ta, in Å²:

| Time (ps) | 300 K | 675 K | 1050 K | 1425 K | 1800 K |
| --- | --- | --- | --- | --- | --- |
| 0.05 | 0.008 | 0.018 | 0.029 | 0.040 | 0.049 |
| 0.10 | 0.019 | 0.045 | 0.071 | 0.100 | 0.125 |
| 0.15 | 0.026 | 0.061 | 0.098 | 0.142 | 0.176 |
| 0.25 | 0.035 | 0.082 | 0.129 | 0.188 | 0.234 |
| 0.45 | 0.032 | 0.078 | 0.122 | 0.182 | 0.227 |
| 0.75 | 0.025 | 0.063 | 0.102 | 0.155 | 0.202 |
| 1.35 | 0.028 | 0.063 | 0.105 | 0.150 | 0.194 |
| 2.30 | 0.027 | 0.063 | 0.102 | 0.154 | 0.199 |
| 4.00 | 0.029 | 0.066 | 0.103 | 0.154 | 0.203 |
| 6.00 | 0.026 | 0.066 | 0.102 | 0.156 | 0.204 |
| 8.00 | 0.026 | 0.064 | 0.103 | 0.153 | 0.215 |
| 10.00 | 0.029 | 0.065 | 0.100 | 0.152 | 0.206 |
| 12.00 | 0.026 | 0.064 | 0.098 | 0.154 | 0.201 |
| 14.00 | 0.027 | 0.062 | 0.103 | 0.155 | 0.217 |
| 16.00 | 0.029 | 0.065 | 0.106 | 0.163 | 0.221 |

The mean squared displacement of Au, in Å²:

| Time (ps) | 300 K | 675 K | 1050 K | 1425 K | 1800 K |
| --- | --- | --- | --- | --- | --- |
| 0.05 | 0.009 | 0.019 | 0.031 | 0.042 | 0.055 |
| 0.10 | 0.029 | 0.063 | 0.102 | 0.140 | 0.186 |
| 0.15 | 0.048 | 0.106 | 0.173 | 0.247 | 0.336 |
| 0.25 | 0.060 | 0.134 | 0.228 | 0.370 | 0.544 |
| 0.45 | 0.044 | 0.101 | 0.180 | 0.340 | 0.624 |
| 0.75 | 0.039 | 0.089 | 0.158 | 0.285 | 0.626 |
| 1.35 | 0.040 | 0.090 | 0.169 | 0.310 | 0.756 |
| 2.30 | 0.041 | 0.093 | 0.167 | 0.351 | 0.921 |
| 4.00 | 0.045 | 0.094 | 0.159 | 0.375 | 1.181 |
| 6.00 | 0.043 | 0.095 | 0.158 | 0.437 | 1.511 |
| 8.00 | 0.041 | 0.095 | 0.169 | 0.510 | 1.743 |
| 10.00 | 0.042 | 0.088 | 0.158 | 0.584 | 1.930 |
| 12.00 | 0.042 | 0.088 | 0.159 | 0.616 | 2.317 |
| 14.00 | 0.044 | 0.091 | 0.178 | 0.708 | 2.464 |
| 16.00 | 0.042 | 0.090 | 0.151 | 0.776 | 2.795 |

U is the variance of an atom's position along one direction, for the atoms that kept to one site, with their mean position over each picosecond within 1 Å of it, and B = 8π²U is the thermal factor that diffraction would measure. Their errors are from the scatter among copies of one site, and from how far the run was off its temperature, and are doubled, since the copies don't move independently. The counts and the furthest move compare an atom's mean position in the last picosecond with that in the first, so they leave out vibration and fast turning. D is a sixth of the slope of the mean squared displacement, between a tenth and four tenths of the run. It is resolved if it's over three times its error, from resampling the atoms, and ten atoms went beyond 2 Å, or if it's over twice its error and five went beyond 6 Å. The element then diffuses if two went beyond 6 Å, and otherwise D is an upper limit. Short of that, it changes place if any atom went beyond 2 Å, and strays if over a quarter of its atoms didn't keep to one site. Otherwise it vibrates, off its site if half its atoms ended over 0.5 Å from any.

| T (K) | Element | Atoms | Kept one site | Median from a site (Å) | U (Å²) | B (Å²) | Over 2 Å | Over 6 Å | Furthest (Å) | D (cm²/s) | Verdict |
| --- | --- | --- | --- | --- | --- | --- | --- | --- | --- | --- | --- |
| 300 | O | 288 | 288 | 0.02 | 0.0083 ± 0.0003 | 0.66 ± 0.02 | 0 | 0 | 0.1 | not resolved | vibrates |
| 300 | K | 32 | 32 | 0.04 | 0.0159 ± 0.0007 | 1.26 ± 0.06 | 0 | 0 | 0.1 | not resolved | vibrates |
| 300 | Rb | 32 | 32 | 0.05 | 0.0226 ± 0.0011 | 1.78 ± 0.09 | 0 | 0 | 0.2 | not resolved | vibrates |
| 300 | Ta | 96 | 96 | 0.02 | 0.0045 ± 0.0002 | 0.35 ± 0.01 | 0 | 0 | 0.0 | not resolved | vibrates |
| 300 | Au | 32 | 32 | 0.02 | 0.0068 ± 0.0003 | 0.54 ± 0.02 | 0 | 0 | 0.1 | not resolved | vibrates |
| 675 | O | 288 | 288 | 0.05 | 0.0195 ± 0.0004 | 1.54 ± 0.03 | 0 | 0 | 0.2 | not resolved | vibrates |
| 675 | K | 32 | 32 | 0.06 | 0.0392 ± 0.0011 | 3.09 ± 0.09 | 0 | 0 | 0.3 | not resolved | vibrates |
| 675 | Rb | 32 | 32 | 0.07 | 0.0553 ± 0.0026 | 4.36 ± 0.20 | 0 | 0 | 0.5 | not resolved | vibrates |
| 675 | Ta | 96 | 96 | 0.04 | 0.0108 ± 0.0002 | 0.85 ± 0.02 | 0 | 0 | 0.1 | not resolved | vibrates |
| 675 | Au | 32 | 32 | 0.04 | 0.0156 ± 0.0005 | 1.23 ± 0.04 | 0 | 0 | 0.1 | not resolved | vibrates |
| 1050 | O | 288 | 288 | 0.07 | 0.0312 ± 0.0010 | 2.46 ± 0.08 | 0 | 0 | 0.3 | not resolved | vibrates |
| 1050 | K | 32 | 32 | 0.12 | 0.0692 ± 0.0031 | 5.47 ± 0.24 | 0 | 0 | 0.3 | not resolved | vibrates |
| 1050 | Rb | 32 | 32 | 0.14 | 0.0956 ± 0.0041 | 7.55 ± 0.32 | 0 | 0 | 0.6 | not resolved | vibrates |
| 1050 | Ta | 96 | 96 | 0.06 | 0.0172 ± 0.0006 | 1.36 ± 0.04 | 0 | 0 | 0.2 | not resolved | vibrates |
| 1050 | Au | 32 | 32 | 0.07 | 0.0270 ± 0.0012 | 2.13 ± 0.09 | 0 | 0 | 0.2 | not resolved | vibrates |
| 1425 | O | 288 | 288 | 0.11 | 0.0455 ± 0.0003 | 3.59 ± 0.03 | 0 | 0 | 0.5 | not resolved | vibrates |
| 1425 | K | 32 | 18 | 0.22 | 0.1068 ± 0.0076 | 8.43 ± 0.60 | 3 | 0 | 2.4 | not resolved | changes place |
| 1425 | Rb | 32 | 27 | 0.20 | 0.1299 ± 0.0067 | 10.25 ± 0.53 | 0 | 0 | 0.8 | not resolved | vibrates |
| 1425 | Ta | 96 | 96 | 0.11 | 0.0260 ± 0.0003 | 2.05 ± 0.02 | 0 | 0 | 0.2 | not resolved | vibrates |
| 1425 | Au | 32 | 22 | 0.19 | 0.0432 ± 0.0021 | 3.41 ± 0.16 | 4 | 0 | 2.4 | not resolved | changes place |
| 1800 | O | 288 | 286 | 0.15 | 0.0618 ± 0.0007 | 4.88 ± 0.05 | 0 | 0 | 0.6 | not resolved | vibrates |
| 1800 | K | 32 | 14 | 0.29 | 0.1478 ± 0.0067 | 11.67 ± 0.53 | 4 | 0 | 3.6 | not resolved | changes place |
| 1800 | Rb | 32 | 21 | 0.25 | 0.1612 ± 0.0083 | 12.72 ± 0.65 | 0 | 0 | 1.8 | not resolved | strays |
| 1800 | Ta | 96 | 96 | 0.13 | 0.0344 ± 0.0005 | 2.72 ± 0.04 | 0 | 0 | 0.3 | not resolved | vibrates |
| 1800 | Au | 32 | 13 | 0.21 | 0.0699 ± 0.0095 | 5.52 ± 0.75 | 10 | 0 | 4.9 | at most 2.18e-6 ± 6.27e-7 | changes place |

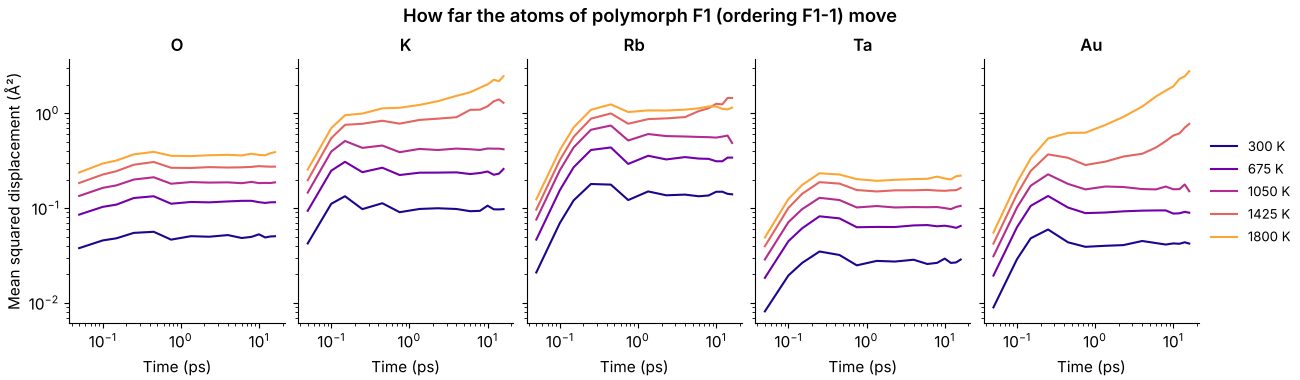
Each element's mean squared displacement against time in polymorph F1 (ordering F1-1), with no defects put in. A level line is bounded motion, such as vibration or a group's turning, and one that keeps rising is hopping, diffusion or the sliding of layers or chains.

#### Radial distributions

g(r) is the density of one element's atoms at a distance r from another's, over their mean density. It was gathered in the mean cell in steps of 0.05 Å, and is printed in steps of 0.1 Å from the first that isn't empty.

At 300 K:

| r (Å) | O–O | O–K | O–Rb | O–Ta | O–Au | K–K | K–Rb | K–Ta | K–Au | Rb–Rb | Rb–Ta | Rb–Au | Ta–Ta | Ta–Au | Au–Au |
| --- | --- | --- | --- | --- | --- | --- | --- | --- | --- | --- | --- | --- | --- | --- | --- |
| 1.75 | 0 | 0 | 0 | 1.47 | 0 | 0 | 0 | 0 | 0 | 0 | 0 | 0 | 0 | 0 | 0 |
| 1.85 | 0 | 0 | 0 | 6.32 | 0.01 | 0 | 0 | 0 | 0 | 0 | 0 | 0 | 0 | 0 | 0 |
| 1.95 | 0 | 0 | 0 | 10.05 | 2.29 | 0 | 0 | 0 | 0 | 0 | 0 | 0 | 0 | 0 | 0 |
| 2.05 | 0 | 0 | 0 | 8.00 | 6.28 | 0 | 0 | 0 | 0 | 0 | 0 | 0 | 0 | 0 | 0 |
| 2.15 | 0 | 0 | 0 | 3.56 | 1.36 | 0 | 0 | 0 | 0 | 0 | 0 | 0 | 0 | 0 | 0 |
| 2.25 | 0 | 0 | 0 | 1.10 | 0.04 | 0 | 0 | 0 | 0 | 0 | 0 | 0 | 0 | 0 | 0 |
| 2.35 | 0.01 | 0.04 | 0 | 0.60 | 0 | 0 | 0 | 0 | 0 | 0 | 0 | 0 | 0 | 0 | 0 |
| 2.45 | 0.32 | 0.59 | 0.05 | 0.19 | 0 | 0 | 0 | 0 | 0 | 0 | 0 | 0 | 0 | 0 | 0 |
| 2.55 | 1.39 | 2.57 | 0.65 | 0.02 | 0 | 0 | 0 | 0 | 0 | 0 | 0 | 0 | 0 | 0 | 0 |
| 2.65 | 1.95 | 3.50 | 2.23 | 0 | 0 | 0 | 0 | 0 | 0 | 0 | 0 | 0 | 0 | 0 | 0 |
| 2.75 | 3.65 | 3.27 | 3.13 | 0 | 0 | 0 | 0 | 0 | 0 | 0 | 0 | 0 | 0 | 0 | 1.37 |
| 2.85 | 5.10 | 2.50 | 2.49 | 0 | 0 | 0 | 0 | 0 | 0 | 0 | 0 | 0 | 0 | 0 | 10.50 |
| 2.95 | 3.84 | 1.54 | 1.67 | 0 | 0 | 0 | 0 | 0 | 0 | 0 | 0 | 0 | 0 | 0 | 20.76 |
| 3.05 | 1.85 | 1.05 | 1.38 | 0 | 0.08 | 0 | 0.02 | 0 | 0.02 | 0 | 0 | 0 | 0.04 | 0 | 14.45 |
| 3.15 | 0.64 | 0.79 | 1.43 | 0 | 0.38 | 0 | 0.18 | 0.03 | 0.21 | 0 | 0 | 0.01 | 1.49 | 0 | 4.83 |
| 3.25 | 0.26 | 0.69 | 1.32 | 0 | 1.12 | 0 | 0.67 | 0.38 | 1.13 | 0 | 0.01 | 0.19 | 6.60 | 0.06 | 0.80 |
| 3.35 | 0.17 | 0.79 | 1.15 | 0.04 | 2.24 | 0.04 | 1.45 | 1.10 | 2.86 | 0.08 | 0.15 | 0.84 | 5.43 | 0.68 | 0.04 |
| 3.45 | 0.13 | 0.73 | 1.19 | 0.24 | 2.73 | 0.02 | 2.09 | 1.33 | 4.74 | 0.55 | 0.64 | 2.15 | 0.82 | 2.39 | 0 |
| 3.55 | 0.13 | 0.67 | 1.21 | 0.81 | 2.65 | 0.31 | 2.63 | 1.91 | 5.44 | 1.48 | 1.88 | 2.34 | 0.01 | 5.09 | 0 |
| 3.65 | 0.21 | 0.55 | 1.08 | 1.18 | 2.40 | 0.70 | 2.47 | 3.26 | 4.37 | 3.43 | 2.71 | 1.48 | 0.02 | 5.74 | 0 |
| 3.75 | 0.35 | 0.43 | 1.02 | 1.17 | 2.10 | 1.39 | 2.62 | 3.74 | 2.40 | 3.72 | 2.84 | 0.45 | 1.62 | 3.04 | 0 |
| 3.85 | 0.86 | 0.42 | 0.83 | 0.95 | 1.40 | 1.58 | 2.74 | 3.22 | 0.82 | 2.65 | 3.06 | 0.06 | 5.37 | 1.34 | 0 |
| 3.95 | 1.53 | 0.45 | 0.74 | 0.65 | 0.67 | 1.30 | 2.25 | 2.47 | 0.27 | 2.13 | 2.58 | 0.01 | 1.39 | 0.54 | 0 |
| 4.05 | 1.12 | 0.49 | 0.67 | 0.51 | 0.40 | 1.17 | 1.97 | 1.99 | 0.08 | 1.92 | 2.41 | 0 | 0.02 | 0.14 | 0 |
| 4.15 | 0.64 | 0.52 | 0.68 | 0.75 | 0.57 | 0.83 | 1.14 | 1.64 | 0.11 | 1.95 | 3.23 | 0 | 0 | 0.30 | 0 |
| 4.25 | 0.49 | 0.60 | 0.70 | 1.18 | 1.04 | 1.40 | 1.18 | 1.97 | 0.29 | 2.52 | 3.55 | 0 | 0 | 0.89 | 0 |
| 4.35 | 0.47 | 0.91 | 0.70 | 1.63 | 1.45 | 1.77 | 1.65 | 2.54 | 0.66 | 2.15 | 3.08 | 0 | 0 | 1.62 | 0 |
| 4.45 | 0.49 | 1.27 | 0.73 | 1.74 | 1.46 | 1.84 | 1.72 | 2.17 | 0.81 | 1.82 | 2.00 | 0 | 0 | 2.25 | 0 |
| 4.55 | 0.57 | 1.50 | 0.79 | 1.79 | 1.17 | 1.53 | 1.91 | 1.31 | 1.12 | 1.66 | 1.12 | 0 | 0.01 | 2.54 | 0 |
| 4.65 | 0.63 | 1.49 | 0.84 | 2.03 | 1.04 | 1.49 | 1.33 | 0.49 | 0.91 | 1.00 | 0.63 | 0 | 0.12 | 2.30 | 0 |
| 4.75 | 0.84 | 1.36 | 0.93 | 1.95 | 0.98 | 1.11 | 0.88 | 0.13 | 0.73 | 0.78 | 0.31 | 0.04 | 0.63 | 1.60 | 0 |
| 4.85 | 1.39 | 1.28 | 1.00 | 1.28 | 0.80 | 0.89 | 0.40 | 0.02 | 0.85 | 0.38 | 0.12 | 0.13 | 1.08 | 1.03 | 0.02 |
| 4.95 | 1.86 | 1.32 | 1.10 | 0.56 | 0.41 | 1.08 | 0.07 | 0 | 0.88 | 0.25 | 0.13 | 0.40 | 0.71 | 0.96 | 0.27 |
| 5.05 | 1.82 | 1.58 | 1.26 | 0.24 | 0.27 | 0.72 | 0.03 | 0 | 0.92 | 0.35 | 0.14 | 0.68 | 0.37 | 0.73 | 0.60 |
| 5.15 | 1.49 | 1.69 | 1.34 | 0.25 | 0.45 | 0.31 | 0 | 0 | 0.64 | 0.31 | 0.22 | 1.04 | 0.94 | 0.27 | 1.20 |
| 5.25 | 1.21 | 1.72 | 1.34 | 0.35 | 0.80 | 0.14 | 0 | 0 | 0.84 | 0.40 | 0.27 | 0.89 | 1.21 | 0.06 | 0.93 |
| 5.35 | 0.97 | 1.56 | 1.33 | 0.53 | 1.15 | 0.05 | 0 | 0.01 | 1.16 | 0.42 | 0.31 | 0.93 | 0.77 | 0.01 | 0.42 |
| 5.45 | 0.81 | 1.40 | 1.28 | 0.73 | 1.32 | 0.02 | 0 | 0.08 | 1.53 | 0.43 | 0.25 | 0.98 | 0.29 | 0 | 0.06 |
| 5.55 | 0.76 | 1.23 | 1.24 | 0.71 | 1.02 | 0.06 | 0 | 0.27 | 1.95 | 0.34 | 0.30 | 1.22 | 0.48 | 0.04 | 0.02 |
| 5.65 | 0.78 | 0.94 | 1.13 | 0.64 | 0.84 | 0.20 | 0 | 0.84 | 1.75 | 0.43 | 0.35 | 1.40 | 0.91 | 0.30 | 0.23 |
| 5.75 | 0.82 | 0.75 | 1.10 | 0.82 | 0.94 | 0.44 | 0.04 | 1.38 | 1.55 | 0.36 | 0.40 | 1.05 | 0.46 | 0.82 | 0.59 |
| 5.85 | 0.83 | 0.71 | 1.17 | 1.15 | 0.98 | 0.70 | 0.09 | 1.82 | 1.25 | 0.67 | 0.50 | 0.75 | 0.11 | 1.08 | 0.99 |
| 5.95 | 0.78 | 0.63 | 1.26 | 1.41 | 0.96 | 0.69 | 0.31 | 1.93 | 1.17 | 1.04 | 0.56 | 1.06 | 0.14 | 0.97 | 0.68 |

At 675 K:

| r (Å) | O–O | O–K | O–Rb | O–Ta | O–Au | K–K | K–Rb | K–Ta | K–Au | Rb–Rb | Rb–Ta | Rb–Au | Ta–Ta | Ta–Au | Au–Au |
| --- | --- | --- | --- | --- | --- | --- | --- | --- | --- | --- | --- | --- | --- | --- | --- |
| 1.65 | 0 | 0 | 0 | 0.02 | 0 | 0 | 0 | 0 | 0 | 0 | 0 | 0 | 0 | 0 | 0 |
| 1.75 | 0 | 0 | 0 | 1.66 | 0 | 0 | 0 | 0 | 0 | 0 | 0 | 0 | 0 | 0 | 0 |
| 1.85 | 0 | 0 | 0 | 6.70 | 0.12 | 0 | 0 | 0 | 0 | 0 | 0 | 0 | 0 | 0 | 0 |
| 1.95 | 0 | 0 | 0 | 9.34 | 2.54 | 0 | 0 | 0 | 0 | 0 | 0 | 0 | 0 | 0 | 0 |
| 2.05 | 0 | 0 | 0 | 7.27 | 4.89 | 0 | 0 | 0 | 0 | 0 | 0 | 0 | 0 | 0 | 0 |
| 2.15 | 0 | 0 | 0 | 3.85 | 2.09 | 0 | 0 | 0 | 0 | 0 | 0 | 0 | 0 | 0 | 0 |
| 2.25 | 0 | 0.04 | 0 | 1.58 | 0.30 | 0 | 0 | 0 | 0 | 0 | 0 | 0 | 0 | 0 | 0 |
| 2.35 | 0.06 | 0.30 | 0.02 | 0.69 | 0.03 | 0 | 0 | 0 | 0 | 0 | 0 | 0 | 0 | 0 | 0 |
| 2.45 | 0.49 | 1.07 | 0.27 | 0.24 | 0 | 0 | 0 | 0 | 0 | 0 | 0 | 0 | 0 | 0 | 0 |
| 2.55 | 1.38 | 2.34 | 1.08 | 0.08 | 0 | 0 | 0 | 0 | 0 | 0 | 0 | 0 | 0 | 0 | 0.07 |
| 2.65 | 2.25 | 2.80 | 2.02 | 0.03 | 0 | 0 | 0 | 0 | 0 | 0 | 0 | 0 | 0 | 0 | 1.00 |
| 2.75 | 3.55 | 2.79 | 2.49 | 0 | 0 | 0 | 0 | 0 | 0 | 0 | 0 | 0 | 0 | 0 | 5.41 |
| 2.85 | 4.27 | 2.17 | 2.36 | 0 | 0.02 | 0 | 0 | 0 | 0 | 0 | 0 | 0.01 | 0 | 0 | 11.01 |
| 2.95 | 3.52 | 1.74 | 1.79 | 0 | 0.08 | 0 | 0.07 | 0 | 0.03 | 0 | 0 | 0 | 0 | 0 | 14.87 |
| 3.05 | 2.10 | 1.30 | 1.57 | 0 | 0.29 | 0 | 0.20 | 0.03 | 0.25 | 0 | 0.01 | 0.01 | 0.17 | 0 | 11.45 |
| 3.15 | 0.97 | 0.98 | 1.31 | 0 | 0.67 | 0 | 0.43 | 0.16 | 0.84 | 0.09 | 0.01 | 0.21 | 1.80 | 0.04 | 6.70 |
| 3.25 | 0.42 | 0.85 | 1.27 | 0.03 | 1.18 | 0 | 0.94 | 0.48 | 1.84 | 0.27 | 0.08 | 0.64 | 5.34 | 0.22 | 2.36 |
| 3.35 | 0.21 | 0.78 | 1.18 | 0.10 | 1.93 | 0.17 | 1.30 | 1.00 | 3.01 | 0.40 | 0.42 | 1.17 | 5.03 | 0.86 | 0.55 |
| 3.45 | 0.16 | 0.66 | 1.11 | 0.33 | 2.22 | 0.16 | 2.18 | 1.30 | 3.69 | 1.20 | 0.98 | 1.55 | 1.79 | 2.47 | 0.14 |
| 3.55 | 0.17 | 0.67 | 1.07 | 0.70 | 2.39 | 0.39 | 2.51 | 2.21 | 4.35 | 1.87 | 1.54 | 1.95 | 0.29 | 4.28 | 0 |
| 3.65 | 0.20 | 0.57 | 1.09 | 1.01 | 2.32 | 0.92 | 2.18 | 2.62 | 3.38 | 2.31 | 2.42 | 1.05 | 0.27 | 5.08 | 0 |
| 3.75 | 0.39 | 0.52 | 1.00 | 1.09 | 2.04 | 1.12 | 2.30 | 2.98 | 2.29 | 2.60 | 2.68 | 0.61 | 2.04 | 3.36 | 0 |
| 3.85 | 0.83 | 0.50 | 0.93 | 0.95 | 1.48 | 1.48 | 2.52 | 3.08 | 1.40 | 2.79 | 2.75 | 0.29 | 4.04 | 1.72 | 0 |
| 3.95 | 1.29 | 0.48 | 0.81 | 0.77 | 0.91 | 1.24 | 2.07 | 2.71 | 0.96 | 2.50 | 2.74 | 0.10 | 1.87 | 0.76 | 0 |
| 4.05 | 1.12 | 0.52 | 0.76 | 0.68 | 0.59 | 1.48 | 1.97 | 2.35 | 0.47 | 2.23 | 2.63 | 0.05 | 0.28 | 0.37 | 0 |
| 4.15 | 0.74 | 0.59 | 0.71 | 0.82 | 0.64 | 1.44 | 1.76 | 2.03 | 0.44 | 2.11 | 2.97 | 0.01 | 0.02 | 0.39 | 0 |
| 4.25 | 0.55 | 0.71 | 0.74 | 1.12 | 1.05 | 1.20 | 1.48 | 2.08 | 0.41 | 2.13 | 2.98 | 0 | 0 | 0.84 | 0 |
| 4.35 | 0.50 | 0.94 | 0.72 | 1.47 | 1.33 | 1.30 | 1.67 | 2.09 | 0.57 | 1.70 | 2.62 | 0.01 | 0 | 1.40 | 0 |
| 4.45 | 0.52 | 1.17 | 0.68 | 1.74 | 1.39 | 1.43 | 1.53 | 1.83 | 0.72 | 1.75 | 2.04 | 0.02 | 0.01 | 2.01 | 0 |
| 4.55 | 0.57 | 1.32 | 0.77 | 1.83 | 1.23 | 1.33 | 1.35 | 1.31 | 0.78 | 1.26 | 1.45 | 0.06 | 0.04 | 2.21 | 0 |
| 4.65 | 0.71 | 1.37 | 0.84 | 1.91 | 1.01 | 1.14 | 1.02 | 0.78 | 0.85 | 1.06 | 0.85 | 0.09 | 0.17 | 2.12 | 0 |
| 4.75 | 0.95 | 1.38 | 0.99 | 1.78 | 0.98 | 1.01 | 0.91 | 0.41 | 0.91 | 0.93 | 0.57 | 0.21 | 0.54 | 1.80 | 0.02 |
| 4.85 | 1.31 | 1.34 | 1.02 | 1.28 | 0.79 | 0.85 | 0.58 | 0.16 | 0.80 | 0.74 | 0.38 | 0.34 | 0.85 | 1.36 | 0.12 |
| 4.95 | 1.61 | 1.41 | 1.15 | 0.76 | 0.54 | 0.91 | 0.33 | 0.07 | 0.85 | 0.63 | 0.24 | 0.44 | 0.78 | 1.06 | 0.29 |
| 5.05 | 1.66 | 1.53 | 1.23 | 0.37 | 0.40 | 0.69 | 0.23 | 0.03 | 0.85 | 0.47 | 0.25 | 0.70 | 0.71 | 0.69 | 0.78 |
| 5.15 | 1.48 | 1.61 | 1.25 | 0.27 | 0.52 | 0.62 | 0.06 | 0.02 | 0.94 | 0.41 | 0.25 | 0.75 | 0.86 | 0.40 | 0.90 |
| 5.25 | 1.25 | 1.59 | 1.31 | 0.35 | 0.71 | 0.41 | 0.04 | 0.04 | 1.01 | 0.40 | 0.25 | 0.78 | 1.00 | 0.16 | 0.82 |
| 5.35 | 1.04 | 1.47 | 1.33 | 0.47 | 1.08 | 0.29 | 0.01 | 0.08 | 1.28 | 0.35 | 0.28 | 0.88 | 0.73 | 0.06 | 0.35 |
| 5.45 | 0.91 | 1.33 | 1.31 | 0.62 | 1.22 | 0.16 | 0.02 | 0.26 | 1.47 | 0.31 | 0.30 | 1.10 | 0.53 | 0.04 | 0.27 |
| 5.55 | 0.84 | 1.19 | 1.26 | 0.71 | 1.06 | 0.28 | 0.01 | 0.51 | 1.61 | 0.41 | 0.31 | 1.15 | 0.54 | 0.12 | 0.07 |
| 5.65 | 0.82 | 1.06 | 1.17 | 0.76 | 0.90 | 0.26 | 0.05 | 0.82 | 1.54 | 0.48 | 0.36 | 1.12 | 0.61 | 0.38 | 0.27 |
| 5.75 | 0.82 | 0.89 | 1.15 | 0.89 | 0.90 | 0.37 | 0.10 | 1.17 | 1.54 | 0.49 | 0.41 | 0.98 | 0.50 | 0.72 | 0.56 |
| 5.85 | 0.80 | 0.80 | 1.10 | 1.09 | 0.99 | 0.54 | 0.21 | 1.52 | 1.33 | 0.79 | 0.49 | 1.22 | 0.23 | 0.90 | 0.68 |
| 5.95 | 0.76 | 0.72 | 1.12 | 1.23 | 1.04 | 0.47 | 0.43 | 1.64 | 1.22 | 0.91 | 0.58 | 1.39 | 0.14 | 1.05 | 0.68 |

At 1050 K:

| r (Å) | O–O | O–K | O–Rb | O–Ta | O–Au | K–K | K–Rb | K–Ta | K–Au | Rb–Rb | Rb–Ta | Rb–Au | Ta–Ta | Ta–Au | Au–Au |
| --- | --- | --- | --- | --- | --- | --- | --- | --- | --- | --- | --- | --- | --- | --- | --- |
| 1.65 | 0 | 0 | 0 | 0.06 | 0 | 0 | 0 | 0 | 0 | 0 | 0 | 0 | 0 | 0 | 0 |
| 1.75 | 0 | 0 | 0 | 2.01 | 0 | 0 | 0 | 0 | 0 | 0 | 0 | 0 | 0 | 0 | 0 |
| 1.85 | 0 | 0 | 0 | 6.73 | 0.24 | 0 | 0 | 0 | 0 | 0 | 0 | 0 | 0 | 0 | 0 |
| 1.95 | 0 | 0 | 0 | 8.76 | 2.51 | 0 | 0 | 0 | 0 | 0 | 0 | 0 | 0 | 0 | 0 |
| 2.05 | 0 | 0 | 0 | 6.92 | 4.36 | 0 | 0 | 0 | 0 | 0 | 0 | 0 | 0 | 0 | 0 |
| 2.15 | 0 | 0.01 | 0 | 3.94 | 2.14 | 0 | 0 | 0 | 0 | 0 | 0 | 0 | 0 | 0 | 0 |
| 2.25 | 0.02 | 0.11 | 0.01 | 1.81 | 0.60 | 0 | 0 | 0 | 0 | 0 | 0 | 0 | 0 | 0 | 0 |
| 2.35 | 0.16 | 0.50 | 0.11 | 0.80 | 0.14 | 0 | 0 | 0 | 0 | 0 | 0 | 0 | 0 | 0 | 0 |
| 2.45 | 0.61 | 1.39 | 0.50 | 0.38 | 0.02 | 0 | 0 | 0 | 0 | 0 | 0 | 0 | 0 | 0 | 0 |
| 2.55 | 1.45 | 2.01 | 1.18 | 0.16 | 0.01 | 0 | 0 | 0 | 0 | 0 | 0 | 0 | 0 | 0 | 0.18 |
| 2.65 | 2.48 | 2.32 | 2.05 | 0.07 | 0 | 0 | 0 | 0 | 0 | 0 | 0 | 0 | 0 | 0 | 1.39 |
| 2.75 | 3.31 | 2.39 | 2.21 | 0.02 | 0.02 | 0 | 0.02 | 0 | 0.02 | 0 | 0 | 0 | 0 | 0 | 6.12 |
| 2.85 | 3.68 | 2.04 | 2.10 | 0.01 | 0.08 | 0 | 0.06 | 0 | 0.09 | 0 | 0 | 0 | 0 | 0 | 8.69 |
| 2.95 | 3.25 | 1.71 | 1.88 | 0.01 | 0.20 | 0 | 0.12 | 0 | 0.29 | 0.06 | 0 | 0.04 | 0.02 | 0 | 11.94 |
| 3.05 | 2.18 | 1.46 | 1.62 | 0 | 0.43 | 0 | 0.42 | 0.07 | 0.72 | 0.08 | 0.01 | 0.12 | 0.32 | 0.03 | 10.05 |
| 3.15 | 1.19 | 1.11 | 1.32 | 0.01 | 0.76 | 0.07 | 0.63 | 0.17 | 1.41 | 0.41 | 0.05 | 0.23 | 1.80 | 0.17 | 7.23 |
| 3.25 | 0.62 | 0.92 | 1.29 | 0.05 | 1.18 | 0.09 | 1.07 | 0.40 | 2.34 | 0.80 | 0.24 | 0.52 | 4.12 | 0.52 | 4.25 |
| 3.35 | 0.29 | 0.79 | 1.19 | 0.16 | 1.61 | 0.28 | 1.44 | 0.95 | 2.97 | 1.40 | 0.47 | 0.96 | 4.68 | 1.15 | 2.03 |
| 3.45 | 0.21 | 0.79 | 1.11 | 0.36 | 1.89 | 0.46 | 1.69 | 1.51 | 3.28 | 1.75 | 1.23 | 1.18 | 2.62 | 2.54 | 0.81 |
| 3.55 | 0.19 | 0.68 | 1.09 | 0.63 | 2.08 | 0.52 | 1.99 | 1.97 | 3.26 | 2.40 | 1.79 | 1.22 | 0.78 | 3.79 | 0.30 |
| 3.65 | 0.24 | 0.63 | 1.00 | 0.84 | 2.05 | 0.70 | 2.01 | 2.65 | 2.91 | 2.36 | 2.39 | 1.19 | 0.58 | 3.93 | 0.07 |
| 3.75 | 0.41 | 0.60 | 0.96 | 0.98 | 1.83 | 1.14 | 2.26 | 2.71 | 2.25 | 2.41 | 2.41 | 0.96 | 2.08 | 3.10 | 0 |
| 3.85 | 0.81 | 0.55 | 0.85 | 0.95 | 1.58 | 1.24 | 2.01 | 2.73 | 1.43 | 2.20 | 2.70 | 0.57 | 3.26 | 2.08 | 0 |
| 3.95 | 1.13 | 0.60 | 0.85 | 0.86 | 1.24 | 1.15 | 1.94 | 2.62 | 1.18 | 2.24 | 2.68 | 0.26 | 2.13 | 1.21 | 0 |
| 4.05 | 1.08 | 0.57 | 0.79 | 0.78 | 0.97 | 1.43 | 1.81 | 2.59 | 0.75 | 1.89 | 2.50 | 0.18 | 0.56 | 0.67 | 0 |
| 4.15 | 0.80 | 0.66 | 0.73 | 0.94 | 0.87 | 1.31 | 1.81 | 2.33 | 0.71 | 1.64 | 2.58 | 0.06 | 0.08 | 0.74 | 0 |
| 4.25 | 0.61 | 0.76 | 0.70 | 1.11 | 1.09 | 1.54 | 1.62 | 2.07 | 0.56 | 1.60 | 2.50 | 0.05 | 0.01 | 0.91 | 0 |
| 4.35 | 0.55 | 0.88 | 0.69 | 1.39 | 1.21 | 1.19 | 1.45 | 1.95 | 0.54 | 1.49 | 2.48 | 0.04 | 0.01 | 1.24 | 0 |
| 4.45 | 0.56 | 1.03 | 0.71 | 1.60 | 1.31 | 1.16 | 1.48 | 1.58 | 0.59 | 1.41 | 2.00 | 0.04 | 0.02 | 1.56 | 0 |
| 4.55 | 0.64 | 1.22 | 0.74 | 1.80 | 1.22 | 1.21 | 1.35 | 1.23 | 0.88 | 1.25 | 1.49 | 0.09 | 0.08 | 2.00 | 0 |
| 4.65 | 0.76 | 1.32 | 0.88 | 1.82 | 1.03 | 1.00 | 1.16 | 0.93 | 0.73 | 1.08 | 1.02 | 0.12 | 0.24 | 2.04 | 0.02 |
| 4.75 | 0.96 | 1.34 | 0.97 | 1.70 | 0.95 | 0.94 | 0.87 | 0.58 | 0.79 | 0.94 | 0.74 | 0.14 | 0.45 | 1.68 | 0.07 |
| 4.85 | 1.22 | 1.40 | 1.10 | 1.31 | 0.78 | 0.80 | 0.82 | 0.37 | 0.78 | 0.88 | 0.62 | 0.28 | 0.68 | 1.44 | 0.19 |
| 4.95 | 1.43 | 1.45 | 1.20 | 0.88 | 0.64 | 0.79 | 0.52 | 0.21 | 0.85 | 0.76 | 0.44 | 0.34 | 0.75 | 1.08 | 0.32 |
| 5.05 | 1.53 | 1.47 | 1.22 | 0.54 | 0.54 | 0.66 | 0.37 | 0.12 | 0.96 | 0.77 | 0.34 | 0.50 | 0.80 | 0.79 | 0.66 |
| 5.15 | 1.42 | 1.53 | 1.27 | 0.38 | 0.59 | 0.58 | 0.25 | 0.09 | 0.99 | 0.63 | 0.33 | 0.71 | 0.84 | 0.54 | 0.58 |
| 5.25 | 1.28 | 1.50 | 1.32 | 0.35 | 0.73 | 0.54 | 0.17 | 0.14 | 1.09 | 0.43 | 0.32 | 0.75 | 0.89 | 0.35 | 0.48 |
| 5.35 | 1.09 | 1.43 | 1.34 | 0.43 | 0.87 | 0.53 | 0.12 | 0.23 | 1.26 | 0.54 | 0.28 | 1.01 | 0.76 | 0.17 | 0.52 |
| 5.45 | 0.98 | 1.34 | 1.27 | 0.54 | 1.00 | 0.39 | 0.12 | 0.35 | 1.35 | 0.44 | 0.30 | 1.02 | 0.62 | 0.12 | 0.47 |
| 5.55 | 0.91 | 1.12 | 1.26 | 0.64 | 1.04 | 0.22 | 0.16 | 0.56 | 1.46 | 0.37 | 0.32 | 0.98 | 0.56 | 0.18 | 0.43 |
| 5.65 | 0.84 | 1.04 | 1.19 | 0.81 | 1.04 | 0.27 | 0.13 | 0.80 | 1.45 | 0.48 | 0.34 | 1.09 | 0.56 | 0.33 | 0.43 |
| 5.75 | 0.82 | 0.97 | 1.13 | 0.98 | 0.99 | 0.35 | 0.31 | 0.99 | 1.52 | 0.61 | 0.34 | 1.12 | 0.48 | 0.57 | 0.57 |
| 5.85 | 0.79 | 0.88 | 1.08 | 1.10 | 1.03 | 0.34 | 0.45 | 1.29 | 1.39 | 0.75 | 0.47 | 1.25 | 0.31 | 0.79 | 0.48 |
| 5.95 | 0.78 | 0.82 | 1.07 | 1.15 | 1.07 | 0.49 | 0.66 | 1.44 | 1.26 | 0.98 | 0.61 | 1.31 | 0.20 | 0.95 | 0.49 |

At 1425 K:

| r (Å) | O–O | O–K | O–Rb | O–Ta | O–Au | K–K | K–Rb | K–Ta | K–Au | Rb–Rb | Rb–Ta | Rb–Au | Ta–Ta | Ta–Au | Au–Au |
| --- | --- | --- | --- | --- | --- | --- | --- | --- | --- | --- | --- | --- | --- | --- | --- |
| 1.65 | 0 | 0 | 0 | 0.13 | 0 | 0 | 0 | 0 | 0 | 0 | 0 | 0 | 0 | 0 | 0 |
| 1.75 | 0 | 0 | 0 | 2.29 | 0.02 | 0 | 0 | 0 | 0 | 0 | 0 | 0 | 0 | 0 | 0 |
| 1.85 | 0 | 0 | 0 | 6.79 | 0.61 | 0 | 0 | 0 | 0 | 0 | 0 | 0 | 0 | 0 | 0 |
| 1.95 | 0 | 0 | 0 | 8.51 | 2.80 | 0 | 0 | 0 | 0 | 0 | 0 | 0 | 0 | 0 | 0 |
| 2.05 | 0 | 0 | 0 | 6.58 | 3.66 | 0 | 0 | 0 | 0 | 0 | 0 | 0 | 0 | 0 | 0 |
| 2.15 | 0.01 | 0.04 | 0 | 3.83 | 2.06 | 0 | 0 | 0 | 0 | 0 | 0 | 0 | 0 | 0 | 0 |
| 2.25 | 0.05 | 0.19 | 0.01 | 1.94 | 0.73 | 0 | 0 | 0 | 0 | 0 | 0 | 0 | 0 | 0 | 0 |
| 2.35 | 0.27 | 0.71 | 0.12 | 0.96 | 0.25 | 0 | 0 | 0 | 0 | 0 | 0 | 0 | 0 | 0 | 0 |
| 2.45 | 0.75 | 1.36 | 0.54 | 0.47 | 0.06 | 0 | 0 | 0 | 0 | 0 | 0 | 0 | 0 | 0 | 0.12 |
| 2.55 | 1.60 | 1.68 | 1.23 | 0.23 | 0.04 | 0 | 0 | 0 | 0.06 | 0 | 0 | 0 | 0 | 0 | 0.41 |
| 2.65 | 2.44 | 2.00 | 1.75 | 0.14 | 0.04 | 0 | 0.02 | 0 | 0.21 | 0 | 0 | 0 | 0 | 0 | 2.32 |
| 2.75 | 3.18 | 2.01 | 2.05 | 0.06 | 0.09 | 0 | 0.02 | 0 | 0.48 | 0 | 0 | 0.02 | 0 | 0 | 4.56 |
| 2.85 | 3.39 | 1.84 | 2.01 | 0.03 | 0.19 | 0.06 | 0.10 | 0 | 0.91 | 0 | 0 | 0.05 | 0 | 0 | 6.15 |
| 2.95 | 2.96 | 1.68 | 1.78 | 0.01 | 0.31 | 0.06 | 0.32 | 0.05 | 1.34 | 0.25 | 0 | 0.12 | 0.06 | 0.03 | 6.15 |
| 3.05 | 2.17 | 1.44 | 1.50 | 0.02 | 0.51 | 0.08 | 0.46 | 0.10 | 1.79 | 0.31 | 0 | 0.26 | 0.61 | 0.14 | 5.99 |
| 3.15 | 1.37 | 1.38 | 1.45 | 0.04 | 0.71 | 0.19 | 0.67 | 0.26 | 2.15 | 0.66 | 0.09 | 0.53 | 2.03 | 0.31 | 4.45 |
| 3.25 | 0.78 | 1.15 | 1.33 | 0.11 | 1.13 | 0.16 | 0.87 | 0.55 | 2.77 | 1.11 | 0.24 | 0.99 | 3.86 | 0.67 | 3.17 |
| 3.35 | 0.44 | 1.03 | 1.08 | 0.23 | 1.27 | 0.32 | 1.18 | 1.08 | 2.81 | 1.25 | 0.56 | 1.20 | 3.95 | 1.43 | 2.22 |
| 3.45 | 0.29 | 0.93 | 1.12 | 0.40 | 1.52 | 0.37 | 1.54 | 1.46 | 2.91 | 1.45 | 1.07 | 1.29 | 2.57 | 2.39 | 1.78 |
| 3.55 | 0.25 | 0.84 | 1.04 | 0.63 | 1.70 | 0.56 | 1.55 | 2.10 | 2.74 | 1.78 | 1.48 | 1.79 | 1.28 | 3.28 | 1.31 |
| 3.65 | 0.29 | 0.75 | 0.99 | 0.81 | 1.71 | 0.51 | 1.76 | 2.31 | 2.45 | 2.52 | 2.04 | 1.57 | 1.16 | 3.47 | 0.92 |
| 3.75 | 0.47 | 0.70 | 0.95 | 0.91 | 1.62 | 0.66 | 1.58 | 2.65 | 2.27 | 2.52 | 2.18 | 1.60 | 2.19 | 2.81 | 0.74 |
| 3.85 | 0.78 | 0.73 | 0.94 | 0.94 | 1.43 | 0.77 | 1.85 | 2.59 | 1.74 | 2.38 | 2.33 | 1.31 | 2.87 | 1.92 | 0.46 |
| 3.95 | 1.01 | 0.70 | 0.92 | 0.94 | 1.30 | 0.67 | 1.49 | 2.54 | 1.63 | 2.45 | 2.46 | 0.90 | 1.89 | 1.09 | 0.41 |
| 4.05 | 0.98 | 0.74 | 0.88 | 0.92 | 1.08 | 0.89 | 1.58 | 2.45 | 1.03 | 2.09 | 2.69 | 0.74 | 0.71 | 0.79 | 0.18 |
| 4.15 | 0.79 | 0.77 | 0.80 | 0.99 | 0.96 | 0.79 | 1.40 | 2.35 | 0.91 | 1.75 | 2.65 | 0.56 | 0.17 | 0.62 | 0.14 |
| 4.25 | 0.64 | 0.83 | 0.72 | 1.15 | 1.01 | 0.90 | 1.26 | 2.16 | 0.90 | 1.71 | 2.50 | 0.42 | 0.05 | 0.67 | 0.26 |
| 4.35 | 0.57 | 0.91 | 0.77 | 1.35 | 1.07 | 0.84 | 1.25 | 2.03 | 0.74 | 1.42 | 2.32 | 0.23 | 0.02 | 0.95 | 0.32 |
| 4.45 | 0.59 | 0.97 | 0.75 | 1.57 | 1.19 | 1.18 | 1.12 | 1.70 | 0.66 | 1.32 | 1.93 | 0.34 | 0.04 | 1.21 | 0.39 |
| 4.55 | 0.66 | 1.07 | 0.78 | 1.70 | 1.14 | 0.95 | 1.12 | 1.40 | 0.60 | 1.15 | 1.54 | 0.19 | 0.13 | 1.49 | 0.56 |
| 4.65 | 0.80 | 1.12 | 0.84 | 1.70 | 1.09 | 0.89 | 1.02 | 1.08 | 0.63 | 0.85 | 1.33 | 0.24 | 0.26 | 1.56 | 0.75 |
| 4.75 | 0.99 | 1.26 | 0.95 | 1.55 | 1.00 | 1.11 | 1.00 | 0.81 | 0.65 | 0.67 | 0.95 | 0.18 | 0.42 | 1.52 | 0.77 |
| 4.85 | 1.18 | 1.24 | 1.03 | 1.27 | 0.88 | 0.98 | 0.81 | 0.59 | 0.79 | 0.96 | 0.77 | 0.21 | 0.66 | 1.42 | 0.77 |
| 4.95 | 1.33 | 1.36 | 1.15 | 0.94 | 0.74 | 0.88 | 0.77 | 0.49 | 0.74 | 0.63 | 0.58 | 0.27 | 0.73 | 1.13 | 0.72 |
| 5.05 | 1.38 | 1.42 | 1.19 | 0.63 | 0.73 | 0.69 | 0.58 | 0.37 | 0.61 | 0.54 | 0.52 | 0.36 | 0.88 | 0.97 | 0.53 |
| 5.15 | 1.35 | 1.41 | 1.32 | 0.44 | 0.74 | 0.73 | 0.65 | 0.28 | 0.86 | 0.58 | 0.44 | 0.47 | 0.89 | 0.75 | 0.40 |
| 5.25 | 1.22 | 1.38 | 1.28 | 0.37 | 0.83 | 0.76 | 0.52 | 0.29 | 0.96 | 0.62 | 0.41 | 0.53 | 0.86 | 0.60 | 0.33 |
| 5.35 | 1.12 | 1.37 | 1.27 | 0.40 | 0.97 | 0.62 | 0.58 | 0.36 | 0.86 | 0.47 | 0.32 | 0.64 | 0.75 | 0.49 | 0.37 |
| 5.45 | 1.03 | 1.24 | 1.22 | 0.48 | 1.04 | 0.65 | 0.54 | 0.43 | 1.13 | 0.60 | 0.34 | 0.69 | 0.61 | 0.45 | 0.22 |
| 5.55 | 0.97 | 1.22 | 1.20 | 0.60 | 1.07 | 0.47 | 0.64 | 0.48 | 0.98 | 0.71 | 0.37 | 0.64 | 0.57 | 0.54 | 0.24 |
| 5.65 | 0.92 | 1.10 | 1.19 | 0.78 | 1.04 | 0.55 | 0.74 | 0.69 | 1.25 | 0.64 | 0.34 | 0.80 | 0.49 | 0.61 | 0.41 |
| 5.75 | 0.88 | 0.96 | 1.17 | 0.96 | 1.07 | 0.56 | 0.69 | 0.84 | 1.13 | 0.73 | 0.43 | 0.77 | 0.46 | 0.67 | 0.43 |
| 5.85 | 0.84 | 0.92 | 1.09 | 1.06 | 1.02 | 0.56 | 0.93 | 0.93 | 1.32 | 0.73 | 0.45 | 1.02 | 0.38 | 0.81 | 0.59 |
| 5.95 | 0.83 | 0.89 | 1.11 | 1.11 | 1.06 | 0.59 | 0.94 | 0.97 | 1.31 | 0.62 | 0.56 | 1.15 | 0.36 | 0.85 | 0.67 |

At 1800 K:

| r (Å) | O–O | O–K | O–Rb | O–Ta | O–Au | K–K | K–Rb | K–Ta | K–Au | Rb–Rb | Rb–Ta | Rb–Au | Ta–Ta | Ta–Au | Au–Au |
| --- | --- | --- | --- | --- | --- | --- | --- | --- | --- | --- | --- | --- | --- | --- | --- |
| 1.65 | 0 | 0 | 0 | 0.18 | 0 | 0 | 0 | 0 | 0 | 0 | 0 | 0 | 0 | 0 | 0 |
| 1.75 | 0 | 0 | 0 | 2.51 | 0.04 | 0 | 0 | 0 | 0 | 0 | 0 | 0 | 0 | 0 | 0 |
| 1.85 | 0 | 0 | 0 | 6.88 | 0.60 | 0 | 0 | 0 | 0 | 0 | 0 | 0 | 0 | 0 | 0 |
| 1.95 | 0 | 0 | 0 | 8.17 | 2.14 | 0 | 0 | 0 | 0 | 0 | 0 | 0 | 0 | 0 | 0 |
| 2.05 | 0 | 0.01 | 0 | 6.29 | 2.87 | 0 | 0 | 0 | 0 | 0 | 0 | 0 | 0 | 0 | 0 |
| 2.15 | 0.02 | 0.07 | 0.01 | 3.69 | 2.22 | 0 | 0 | 0 | 0 | 0 | 0 | 0 | 0 | 0 | 0 |
| 2.25 | 0.08 | 0.39 | 0.05 | 2.06 | 1.09 | 0 | 0 | 0 | 0 | 0 | 0 | 0 | 0 | 0 | 0.05 |
| 2.35 | 0.35 | 0.81 | 0.28 | 1.06 | 0.54 | 0 | 0 | 0 | 0 | 0 | 0 | 0 | 0 | 0 | 0.22 |
| 2.45 | 0.90 | 1.35 | 0.74 | 0.54 | 0.29 | 0 | 0 | 0 | 0.02 | 0 | 0 | 0 | 0 | 0.01 | 0.85 |
| 2.55 | 1.64 | 1.78 | 1.27 | 0.29 | 0.15 | 0 | 0 | 0 | 0.09 | 0 | 0 | 0 | 0 | 0 | 1.91 |
| 2.65 | 2.45 | 2.00 | 1.75 | 0.15 | 0.23 | 0.03 | 0 | 0 | 0.33 | 0 | 0 | 0.02 | 0 | 0 | 3.06 |
| 2.75 | 2.98 | 1.93 | 1.90 | 0.10 | 0.26 | 0.19 | 0.08 | 0 | 0.64 | 0 | 0 | 0.03 | 0 | 0.03 | 4.83 |
| 2.85 | 3.10 | 1.79 | 1.88 | 0.04 | 0.33 | 0.15 | 0.27 | 0.01 | 1.14 | 0.12 | 0 | 0.10 | 0.01 | 0.09 | 5.54 |
| 2.95 | 2.78 | 1.59 | 1.81 | 0.03 | 0.45 | 0.25 | 0.36 | 0.04 | 1.13 | 0.22 | 0 | 0.24 | 0.14 | 0.11 | 5.42 |
| 3.05 | 2.08 | 1.39 | 1.56 | 0.04 | 0.65 | 0.32 | 0.66 | 0.21 | 1.82 | 0.32 | 0.03 | 0.49 | 0.66 | 0.23 | 4.99 |
| 3.15 | 1.47 | 1.16 | 1.46 | 0.06 | 0.81 | 0.34 | 0.86 | 0.41 | 2.28 | 0.62 | 0.15 | 0.54 | 2.16 | 0.48 | 3.48 |
| 3.25 | 0.90 | 1.06 | 1.25 | 0.12 | 0.91 | 0.35 | 1.34 | 0.67 | 2.24 | 1.20 | 0.36 | 0.92 | 3.41 | 0.89 | 2.71 |
| 3.35 | 0.55 | 1.00 | 1.19 | 0.23 | 1.26 | 0.46 | 1.62 | 1.19 | 2.54 | 1.18 | 0.76 | 1.09 | 3.49 | 1.48 | 2.05 |
| 3.45 | 0.35 | 0.88 | 1.10 | 0.43 | 1.31 | 0.70 | 1.61 | 1.50 | 2.71 | 1.87 | 1.08 | 1.14 | 2.60 | 2.13 | 1.48 |
| 3.55 | 0.30 | 0.84 | 1.02 | 0.58 | 1.49 | 0.78 | 1.61 | 1.97 | 2.34 | 2.09 | 1.69 | 1.23 | 1.56 | 2.50 | 0.99 |
| 3.65 | 0.32 | 0.78 | 0.94 | 0.77 | 1.52 | 0.73 | 1.65 | 2.29 | 2.15 | 2.37 | 2.08 | 1.24 | 1.45 | 3.00 | 0.86 |
| 3.75 | 0.51 | 0.80 | 0.92 | 0.85 | 1.45 | 0.88 | 1.51 | 2.41 | 2.06 | 1.86 | 2.28 | 1.10 | 2.21 | 2.63 | 0.63 |
| 3.85 | 0.78 | 0.70 | 0.87 | 0.92 | 1.36 | 0.98 | 1.73 | 2.51 | 1.53 | 2.44 | 2.50 | 1.05 | 2.62 | 2.05 | 0.46 |
| 3.95 | 0.94 | 0.74 | 0.89 | 0.94 | 1.30 | 0.83 | 1.61 | 2.28 | 1.48 | 1.80 | 2.44 | 0.85 | 1.83 | 1.48 | 0.47 |
| 4.05 | 0.93 | 0.75 | 0.80 | 0.97 | 1.14 | 0.96 | 1.35 | 2.26 | 1.42 | 1.85 | 2.41 | 0.65 | 0.87 | 1.12 | 0.48 |
| 4.15 | 0.79 | 0.76 | 0.78 | 1.03 | 1.05 | 0.82 | 1.47 | 2.12 | 1.15 | 1.70 | 2.43 | 0.60 | 0.28 | 1.02 | 0.47 |
| 4.25 | 0.67 | 0.83 | 0.75 | 1.15 | 1.14 | 1.14 | 1.40 | 2.15 | 1.04 | 1.45 | 2.28 | 0.45 | 0.09 | 0.90 | 0.58 |
| 4.35 | 0.60 | 0.86 | 0.78 | 1.33 | 1.16 | 0.74 | 1.24 | 1.75 | 0.89 | 1.32 | 2.02 | 0.46 | 0.04 | 1.11 | 0.36 |
| 4.45 | 0.63 | 0.96 | 0.79 | 1.52 | 1.17 | 0.77 | 1.07 | 1.60 | 0.96 | 1.38 | 1.92 | 0.39 | 0.06 | 1.07 | 0.52 |
| 4.55 | 0.70 | 1.06 | 0.82 | 1.62 | 1.15 | 0.72 | 1.01 | 1.24 | 0.77 | 1.16 | 1.67 | 0.30 | 0.16 | 1.25 | 0.59 |
| 4.65 | 0.82 | 1.13 | 0.92 | 1.65 | 1.12 | 0.88 | 1.10 | 1.11 | 0.73 | 1.34 | 1.28 | 0.29 | 0.26 | 1.38 | 0.60 |
| 4.75 | 1.00 | 1.22 | 0.97 | 1.50 | 1.05 | 0.78 | 0.85 | 0.90 | 0.73 | 0.90 | 1.06 | 0.34 | 0.41 | 1.35 | 0.62 |
| 4.85 | 1.11 | 1.27 | 1.12 | 1.25 | 0.91 | 0.65 | 0.81 | 0.69 | 0.83 | 0.81 | 0.78 | 0.36 | 0.62 | 1.38 | 0.68 |
| 4.95 | 1.31 | 1.33 | 1.13 | 0.99 | 0.86 | 0.71 | 0.66 | 0.57 | 0.76 | 0.68 | 0.65 | 0.38 | 0.75 | 1.13 | 0.62 |
| 5.05 | 1.33 | 1.42 | 1.23 | 0.70 | 0.79 | 0.65 | 0.66 | 0.46 | 0.78 | 0.66 | 0.50 | 0.51 | 0.81 | 1.01 | 0.73 |
| 5.15 | 1.29 | 1.38 | 1.26 | 0.52 | 0.82 | 0.70 | 0.58 | 0.49 | 0.79 | 0.68 | 0.45 | 0.46 | 0.79 | 0.77 | 0.60 |
| 5.25 | 1.22 | 1.43 | 1.29 | 0.42 | 0.86 | 0.59 | 0.56 | 0.45 | 0.93 | 0.56 | 0.40 | 0.56 | 0.84 | 0.69 | 0.58 |
| 5.35 | 1.14 | 1.34 | 1.29 | 0.44 | 0.94 | 0.72 | 0.53 | 0.44 | 1.03 | 0.46 | 0.40 | 0.72 | 0.82 | 0.64 | 0.60 |
| 5.45 | 1.06 | 1.24 | 1.28 | 0.50 | 0.97 | 0.59 | 0.60 | 0.46 | 0.86 | 0.54 | 0.36 | 0.77 | 0.69 | 0.53 | 0.46 |
| 5.55 | 0.98 | 1.15 | 1.25 | 0.62 | 1.06 | 0.68 | 0.58 | 0.59 | 0.97 | 0.56 | 0.38 | 0.81 | 0.56 | 0.64 | 0.52 |
| 5.65 | 0.93 | 1.09 | 1.18 | 0.79 | 1.07 | 0.55 | 0.67 | 0.66 | 1.02 | 0.57 | 0.41 | 0.82 | 0.52 | 0.67 | 0.60 |
| 5.75 | 0.89 | 0.99 | 1.12 | 0.95 | 1.04 | 0.70 | 0.80 | 0.72 | 1.08 | 0.64 | 0.49 | 1.04 | 0.45 | 0.78 | 0.46 |
| 5.85 | 0.87 | 0.96 | 1.07 | 1.03 | 1.03 | 0.69 | 0.87 | 0.91 | 1.07 | 0.81 | 0.57 | 0.96 | 0.34 | 0.87 | 0.47 |
| 5.95 | 0.83 | 0.91 | 1.07 | 1.05 | 1.10 | 0.66 | 1.00 | 1.02 | 1.09 | 0.81 | 0.61 | 1.12 | 0.37 | 0.97 | 0.43 |

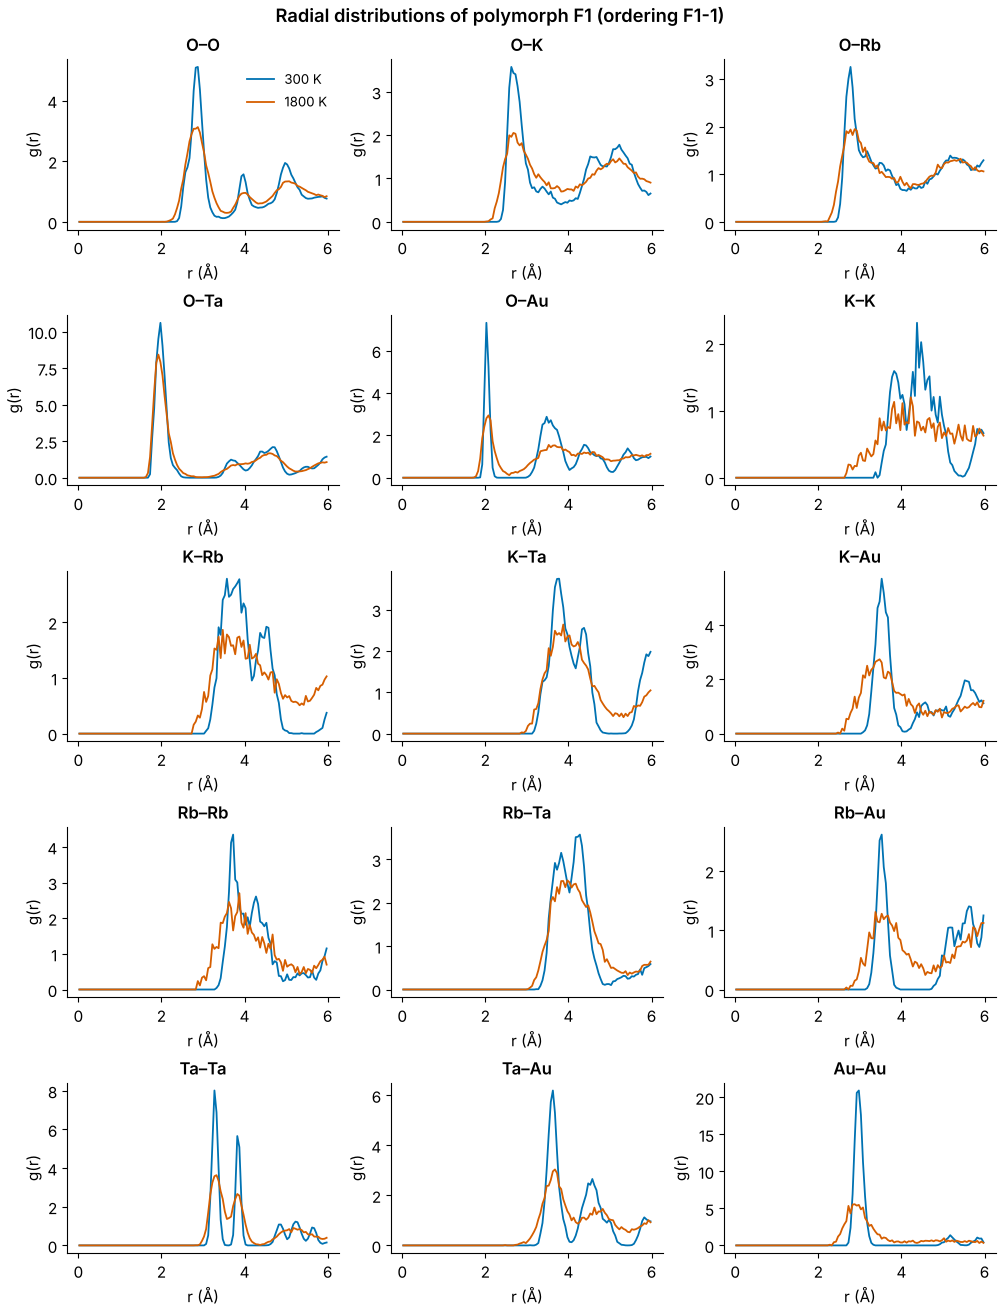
The radial distribution of each pair of elements in polymorph F1 (ordering F1-1), at 300 and 1800 K.

The number of neighbours is the integral of 4πr²ρ g(r) out to the minimum after the first peak, on the finer steps. A peak under 0.8 doesn't count, and a pair is left out unless g(r), smoothed, then falls to under 1 and under 0.6 of the peak within the range gathered.

| T (K) | Pair | Peak (Å) | Height | Minimum (Å) | Of the second round the first | Of the first round the second |
| --- | --- | --- | --- | --- | --- | --- |
| 300 | O–O | 2.88 | 5.1 | 3.50 | 7.54 | 7.54 |
| 675 | O–O | 2.83 | 4.3 | 3.55 | 7.57 | 7.57 |
| 1050 | O–O | 2.88 | 3.7 | 3.55 | 7.54 | 7.54 |
| 1425 | O–O | 2.83 | 3.4 | 3.60 | 7.62 | 7.62 |
| 1800 | O–O | 2.88 | 3.1 | 3.60 | 7.59 | 7.59 |
| 300 | O–K | 2.62 | 3.6 | 3.85 | 0.91 | 8.21 |
| 675 | O–K | 2.73 | 3.0 | 4.00 | 0.97 | 8.69 |
| 1050 | O–K | 2.73 | 2.5 | 3.90 | 0.92 | 8.29 |
| 1425 | O–K | 2.78 | 2.1 | 4.00 | 1.01 | 9.11 |
| 1800 | O–K | 2.68 | 2.1 | 3.90 | 0.94 | 8.44 |
| 300 | O–Rb | 2.78 | 3.3 | 4.10 | 1.21 | 10.85 |
| 675 | O–Rb | 2.78 | 2.5 | 4.45 | 1.43 | 12.90 |
| 1050 | O–Rb | 2.78 | 2.3 | 4.40 | 1.37 | 12.31 |
| 1425 | O–Rb | 2.78 | 2.1 | 4.30 | 1.28 | 11.51 |
| 1800 | O–Rb | 2.88 | 1.9 | 4.25 | 1.22 | 11.00 |
| 300 | O–Ta | 1.98 | 10.6 | 2.80 | 2.00 | 6.00 |
| 675 | O–Ta | 1.93 | 9.4 | 3.05 | 2.00 | 6.00 |
| 1050 | O–Ta | 1.93 | 8.9 | 3.05 | 2.00 | 6.00 |
| 1425 | O–Ta | 1.93 | 8.6 | 3.00 | 2.00 | 6.00 |
| 1800 | O–Ta | 1.93 | 8.4 | 3.00 | 2.00 | 5.99 |
| 300 | O–Au | 2.02 | 7.3 | 2.45 | 0.22 | 2.00 |
| 675 | O–Au | 2.02 | 4.9 | 2.60 | 0.22 | 2.00 |
| 1050 | O–Au | 2.02 | 4.7 | 2.65 | 0.22 | 2.00 |
| 1425 | O–Au | 2.02 | 4.0 | 2.60 | 0.22 | 2.01 |
| 1800 | O–Au | 2.08 | 2.9 | 2.60 | 0.22 | 2.02 |
| 675 | K–K | 4.08 | 1.6 | 5.45 | 1.98 | 1.98 |
| 1050 | K–K | 4.23 | 1.8 | 5.60 | 2.01 | 2.01 |
| 1425 | K–K | 4.48 | 1.3 | 5.65 | 1.90 | 1.90 |
| 675 | K–Rb | 3.83 | 2.5 | 5.50 | 2.50 | 2.50 |
| 1050 | K–Rb | 3.73 | 2.3 | 5.45 | 2.51 | 2.51 |
| 1425 | K–Rb | 3.83 | 2.1 | 5.30 | 2.27 | 2.27 |
| 1800 | K–Rb | 3.48 | 1.9 | 5.35 | 2.34 | 2.34 |
| 675 | K–Ta | 3.73 | 3.1 | 5.15 | 7.50 | 2.50 |
| 1050 | K–Ta | 3.88 | 2.9 | 5.15 | 7.51 | 2.50 |
| 1425 | K–Ta | 3.78 | 2.7 | 5.20 | 7.97 | 2.66 |
| 1800 | K–Ta | 3.88 | 2.6 | 5.35 | 8.08 | 2.69 |
| 300 | K–Au | 3.53 | 5.7 | 4.10 | 1.50 | 1.50 |
| 675 | K–Au | 3.53 | 4.4 | 4.15 | 1.52 | 1.52 |
| 1050 | K–Au | 3.48 | 3.5 | 4.35 | 1.63 | 1.63 |
| 1425 | K–Au | 3.48 | 3.1 | 4.60 | 2.04 | 2.04 |
| 1800 | K–Au | 3.48 | 2.7 | 4.65 | 2.07 | 2.07 |
| 675 | Rb–Rb | 3.83 | 2.8 | 5.45 | 2.77 | 2.77 |
| 1050 | Rb–Rb | 3.78 | 2.8 | 5.55 | 2.86 | 2.86 |
| 1425 | Rb–Rb | 3.78 | 2.6 | 5.35 | 2.65 | 2.65 |
| 1800 | Rb–Rb | 3.88 | 2.7 | 5.35 | 2.62 | 2.62 |
| 675 | Rb–Ta | 4.23 | 3.1 | 5.20 | 8.21 | 2.74 |
| 1050 | Rb–Ta | 3.83 | 2.7 | 5.40 | 8.45 | 2.82 |
| 1425 | Rb–Ta | 4.03 | 2.7 | 5.40 | 8.46 | 2.82 |
| 1800 | Rb–Ta | 3.98 | 2.5 | 5.45 | 8.50 | 2.83 |
| 300 | Rb–Au | 3.53 | 2.6 | 4.10 | 0.50 | 0.50 |
| 675 | Rb–Au | 3.58 | 2.0 | 4.25 | 0.50 | 0.50 |
| 1050 | Rb–Au | 3.62 | 1.3 | 4.35 | 0.50 | 0.50 |
| 1425 | Rb–Au | 3.53 | 1.8 | 4.75 | 1.02 | 1.02 |
| 1800 | Rb–Au | 3.53 | 1.3 | 4.65 | 0.92 | 0.92 |
| 300 | Ta–Ta | 3.28 | 8.0 | 3.60 | 2.50 | 2.50 |
| 675 | Ta–Ta | 3.28 | 6.0 | 3.60 | 2.50 | 2.50 |
| 1050 | Ta–Ta | 3.33 | 5.0 | 3.65 | 2.52 | 2.52 |
| 300 | Ta–Au | 3.62 | 6.2 | 4.10 | 1.34 | 4.02 |
| 675 | Ta–Au | 3.62 | 5.4 | 4.10 | 1.34 | 4.03 |
| 1050 | Ta–Au | 3.58 | 3.9 | 4.15 | 1.36 | 4.09 |
| 1425 | Ta–Au | 3.62 | 3.5 | 4.20 | 1.30 | 3.89 |
| 1800 | Ta–Au | 3.68 | 3.0 | 4.25 | 1.36 | 4.08 |
| 300 | Au–Au | 2.98 | 20.9 | 3.50 | 2.50 | 2.50 |
| 675 | Au–Au | 2.93 | 16.1 | 3.65 | 2.50 | 2.50 |
| 1050 | Au–Au | 2.93 | 12.3 | 3.85 | 2.50 | 2.50 |
| 1425 | Au–Au | 2.88 | 7.2 | 4.15 | 2.02 | 2.02 |
| 1800 | Au–Au | 2.88 | 5.6 | 4.40 | 2.04 | 2.04 |

#### Vibrational spectra

Each element's spectrum is the power of the Fourier transform of its velocities, in overlapping windows of 4 ps, with the frequencies corrected for the time step. For comparison the 1440 harmonic modes of the same box were found at 0 K by finite displacements, up to 29.0 THz, and none is imaginary beyond 0.3i THz. The difference between the two is from expansion and anharmonic motion.

The spectrum of O in 1/THz, smoothed by a Gaussian of σ = 0.30 THz, up to 33.2 THz and without the empty rows:

| THz | Harmonic | 300 K | 675 K | 1050 K | 1425 K | 1800 K |
| --- | --- | --- | --- | --- | --- | --- |
| 0.25 | 0.001 | 0.000 | 0.000 | 0.001 | 0.001 | 0.001 |
| 0.75 | 0.004 | 0.004 | 0.004 | 0.005 | 0.005 | 0.004 |
| 1.25 | 0.009 | 0.009 | 0.009 | 0.010 | 0.010 | 0.010 |
| 1.75 | 0.010 | 0.011 | 0.010 | 0.012 | 0.012 | 0.013 |
| 2.25 | 0.011 | 0.012 | 0.012 | 0.013 | 0.013 | 0.015 |
| 2.75 | 0.014 | 0.013 | 0.014 | 0.015 | 0.016 | 0.017 |
| 3.25 | 0.017 | 0.018 | 0.017 | 0.018 | 0.020 | 0.020 |
| 3.75 | 0.027 | 0.028 | 0.024 | 0.026 | 0.025 | 0.027 |
| 4.25 | 0.033 | 0.035 | 0.031 | 0.033 | 0.031 | 0.034 |
| 4.75 | 0.036 | 0.036 | 0.036 | 0.037 | 0.036 | 0.039 |
| 5.25 | 0.038 | 0.039 | 0.040 | 0.040 | 0.041 | 0.043 |
| 5.75 | 0.042 | 0.044 | 0.043 | 0.045 | 0.047 | 0.049 |
| 6.25 | 0.048 | 0.049 | 0.051 | 0.053 | 0.054 | 0.057 |
| 6.75 | 0.062 | 0.063 | 0.064 | 0.061 | 0.061 | 0.064 |
| 7.25 | 0.065 | 0.069 | 0.068 | 0.065 | 0.066 | 0.067 |
| 7.75 | 0.064 | 0.069 | 0.069 | 0.069 | 0.070 | 0.068 |
| 8.25 | 0.075 | 0.072 | 0.072 | 0.071 | 0.069 | 0.070 |
| 8.75 | 0.069 | 0.071 | 0.071 | 0.071 | 0.067 | 0.070 |
| 9.25 | 0.066 | 0.068 | 0.067 | 0.068 | 0.066 | 0.067 |
| 9.75 | 0.061 | 0.060 | 0.060 | 0.062 | 0.066 | 0.065 |
| 10.25 | 0.049 | 0.052 | 0.056 | 0.058 | 0.064 | 0.063 |
| 10.75 | 0.055 | 0.055 | 0.053 | 0.056 | 0.061 | 0.061 |
| 11.25 | 0.044 | 0.049 | 0.053 | 0.056 | 0.059 | 0.059 |
| 11.75 | 0.041 | 0.044 | 0.051 | 0.055 | 0.056 | 0.055 |
| 12.25 | 0.040 | 0.043 | 0.049 | 0.050 | 0.051 | 0.050 |
| 12.75 | 0.039 | 0.044 | 0.048 | 0.048 | 0.048 | 0.046 |
| 13.25 | 0.048 | 0.051 | 0.049 | 0.047 | 0.046 | 0.045 |
| 13.75 | 0.062 | 0.053 | 0.051 | 0.045 | 0.044 | 0.044 |
| 14.25 | 0.054 | 0.049 | 0.049 | 0.045 | 0.044 | 0.043 |
| 14.75 | 0.061 | 0.047 | 0.046 | 0.044 | 0.043 | 0.042 |
| 15.25 | 0.032 | 0.036 | 0.042 | 0.043 | 0.041 | 0.041 |
| 15.75 | 0.028 | 0.041 | 0.042 | 0.041 | 0.042 | 0.041 |
| 16.25 | 0.049 | 0.042 | 0.039 | 0.041 | 0.042 | 0.040 |
| 16.75 | 0.031 | 0.034 | 0.041 | 0.043 | 0.042 | 0.040 |
| 17.25 | 0.033 | 0.045 | 0.050 | 0.045 | 0.041 | 0.039 |
| 17.75 | 0.068 | 0.061 | 0.051 | 0.044 | 0.038 | 0.036 |
| 18.25 | 0.068 | 0.054 | 0.042 | 0.038 | 0.034 | 0.032 |
| 18.75 | 0.052 | 0.037 | 0.034 | 0.033 | 0.030 | 0.029 |
| 19.25 | 0.025 | 0.027 | 0.030 | 0.029 | 0.027 | 0.027 |
| 19.75 | 0.020 | 0.026 | 0.026 | 0.024 | 0.024 | 0.024 |
| 20.25 | 0.026 | 0.024 | 0.021 | 0.021 | 0.021 | 0.021 |
| 20.75 | 0.026 | 0.020 | 0.017 | 0.018 | 0.018 | 0.020 |
| 21.25 | 0.017 | 0.015 | 0.015 | 0.015 | 0.017 | 0.018 |
| 21.75 | 0.009 | 0.010 | 0.012 | 0.014 | 0.016 | 0.018 |
| 22.25 | 0.003 | 0.009 | 0.013 | 0.014 | 0.016 | 0.017 |
| 22.75 | 0.010 | 0.011 | 0.014 | 0.015 | 0.017 | 0.018 |
| 23.25 | 0.013 | 0.011 | 0.014 | 0.016 | 0.019 | 0.019 |
| 23.75 | 0.009 | 0.011 | 0.015 | 0.019 | 0.021 | 0.020 |
| 24.25 | 0.012 | 0.017 | 0.021 | 0.022 | 0.022 | 0.021 |
| 24.75 | 0.024 | 0.025 | 0.024 | 0.021 | 0.022 | 0.020 |
| 25.25 | 0.025 | 0.029 | 0.025 | 0.022 | 0.022 | 0.019 |
| 25.75 | 0.037 | 0.031 | 0.024 | 0.021 | 0.020 | 0.019 |
| 26.25 | 0.030 | 0.024 | 0.021 | 0.019 | 0.020 | 0.019 |
| 26.75 | 0.019 | 0.020 | 0.019 | 0.019 | 0.019 | 0.017 |
| 27.25 | 0.018 | 0.019 | 0.019 | 0.019 | 0.016 | 0.015 |
| 27.75 | 0.022 | 0.021 | 0.018 | 0.017 | 0.014 | 0.012 |
| 28.25 | 0.024 | 0.018 | 0.015 | 0.012 | 0.011 | 0.009 |
| 28.75 | 0.018 | 0.011 | 0.008 | 0.007 | 0.008 | 0.007 |
| 29.25 | 0.004 | 0.004 | 0.004 | 0.005 | 0.005 | 0.005 |
| 29.75 | 0.000 | 0.002 | 0.003 | 0.003 | 0.004 | 0.004 |
| 30.25 | 0.000 | 0.001 | 0.002 | 0.003 | 0.003 | 0.003 |
| 30.75 | 0.000 | 0.001 | 0.001 | 0.002 | 0.002 | 0.003 |
| 31.25 | 0.000 | 0.001 | 0.001 | 0.002 | 0.002 | 0.002 |
| 31.75 | 0.000 | 0.001 | 0.001 | 0.001 | 0.002 | 0.002 |
| 32.25 | 0.000 | 0.000 | 0.001 | 0.001 | 0.002 | 0.002 |
| 32.75 | 0.000 | 0.000 | 0.001 | 0.001 | 0.001 | 0.001 |
| 33.25 | 0.000 | 0.000 | 0.001 | 0.001 | 0.001 | 0.001 |

The spectrum of K in 1/THz, smoothed by a Gaussian of σ = 0.30 THz, up to 33.2 THz and without the empty rows:

| THz | Harmonic | 300 K | 675 K | 1050 K | 1425 K | 1800 K |
| --- | --- | --- | --- | --- | --- | --- |
| 0.25 | 0.002 | 0.001 | 0.002 | 0.003 | 0.009 | 0.014 |
| 0.75 | 0.009 | 0.013 | 0.015 | 0.021 | 0.038 | 0.042 |
| 1.25 | 0.031 | 0.037 | 0.040 | 0.056 | 0.082 | 0.077 |
| 1.75 | 0.047 | 0.057 | 0.062 | 0.088 | 0.125 | 0.112 |
| 2.25 | 0.083 | 0.099 | 0.118 | 0.145 | 0.181 | 0.162 |
| 2.75 | 0.249 | 0.231 | 0.236 | 0.241 | 0.238 | 0.228 |
| 3.25 | 0.341 | 0.312 | 0.318 | 0.289 | 0.270 | 0.263 |
| 3.75 | 0.248 | 0.276 | 0.290 | 0.294 | 0.260 | 0.252 |
| 4.25 | 0.246 | 0.271 | 0.261 | 0.270 | 0.217 | 0.210 |
| 4.75 | 0.249 | 0.251 | 0.222 | 0.207 | 0.162 | 0.162 |
| 5.25 | 0.206 | 0.195 | 0.160 | 0.130 | 0.110 | 0.121 |
| 5.75 | 0.140 | 0.113 | 0.096 | 0.078 | 0.079 | 0.094 |
| 6.25 | 0.070 | 0.049 | 0.055 | 0.048 | 0.060 | 0.071 |
| 6.75 | 0.024 | 0.027 | 0.036 | 0.033 | 0.043 | 0.050 |
| 7.25 | 0.017 | 0.020 | 0.024 | 0.023 | 0.030 | 0.034 |
| 7.75 | 0.011 | 0.013 | 0.015 | 0.016 | 0.023 | 0.024 |
| 8.25 | 0.008 | 0.009 | 0.012 | 0.012 | 0.016 | 0.017 |
| 8.75 | 0.005 | 0.007 | 0.008 | 0.009 | 0.011 | 0.013 |
| 9.25 | 0.003 | 0.005 | 0.006 | 0.007 | 0.008 | 0.010 |
| 9.75 | 0.002 | 0.003 | 0.005 | 0.005 | 0.007 | 0.008 |
| 10.25 | 0.002 | 0.002 | 0.003 | 0.004 | 0.005 | 0.006 |
| 10.75 | 0.001 | 0.002 | 0.003 | 0.003 | 0.004 | 0.005 |
| 11.25 | 0.001 | 0.001 | 0.002 | 0.002 | 0.003 | 0.004 |
| 11.75 | 0.001 | 0.001 | 0.002 | 0.002 | 0.003 | 0.003 |
| 12.25 | 0.000 | 0.001 | 0.001 | 0.002 | 0.002 | 0.002 |
| 12.75 | 0.000 | 0.001 | 0.001 | 0.001 | 0.002 | 0.002 |
| 13.25 | 0.000 | 0.000 | 0.001 | 0.001 | 0.001 | 0.002 |
| 13.75 | 0.000 | 0.000 | 0.001 | 0.001 | 0.001 | 0.001 |
| 14.25 | 0.000 | 0.000 | 0.001 | 0.001 | 0.001 | 0.001 |
| 14.75 | 0.000 | 0.000 | 0.000 | 0.001 | 0.001 | 0.001 |
| 15.25 | 0.000 | 0.000 | 0.000 | 0.001 | 0.001 | 0.001 |
| 15.75 | 0.000 | 0.000 | 0.000 | 0.000 | 0.001 | 0.001 |
| 16.25 | 0.000 | 0.000 | 0.000 | 0.000 | 0.001 | 0.001 |
| 16.75 | 0.000 | 0.000 | 0.000 | 0.000 | 0.000 | 0.001 |
| 17.25 | 0.000 | 0.000 | 0.000 | 0.000 | 0.000 | 0.001 |

The spectrum of Rb in 1/THz, smoothed by a Gaussian of σ = 0.30 THz, up to 33.2 THz and without the empty rows:

| THz | Harmonic | 300 K | 675 K | 1050 K | 1425 K | 1800 K |
| --- | --- | --- | --- | --- | --- | --- |
| 0.25 | 0.009 | 0.013 | 0.017 | 0.020 | 0.024 | 0.031 |
| 0.75 | 0.082 | 0.109 | 0.126 | 0.134 | 0.135 | 0.143 |
| 1.25 | 0.291 | 0.296 | 0.309 | 0.312 | 0.299 | 0.269 |
| 1.75 | 0.409 | 0.379 | 0.343 | 0.327 | 0.326 | 0.305 |
| 2.25 | 0.260 | 0.269 | 0.265 | 0.274 | 0.297 | 0.300 |
| 2.75 | 0.277 | 0.271 | 0.272 | 0.282 | 0.286 | 0.275 |
| 3.25 | 0.265 | 0.245 | 0.236 | 0.218 | 0.223 | 0.213 |
| 3.75 | 0.171 | 0.168 | 0.163 | 0.154 | 0.147 | 0.159 |
| 4.25 | 0.100 | 0.099 | 0.102 | 0.106 | 0.091 | 0.103 |
| 4.75 | 0.046 | 0.051 | 0.055 | 0.059 | 0.055 | 0.063 |
| 5.25 | 0.024 | 0.028 | 0.031 | 0.034 | 0.034 | 0.040 |
| 5.75 | 0.017 | 0.020 | 0.022 | 0.022 | 0.022 | 0.026 |
| 6.25 | 0.014 | 0.013 | 0.015 | 0.015 | 0.015 | 0.018 |
| 6.75 | 0.008 | 0.009 | 0.011 | 0.011 | 0.010 | 0.012 |
| 7.25 | 0.007 | 0.007 | 0.008 | 0.008 | 0.007 | 0.008 |
| 7.75 | 0.005 | 0.005 | 0.006 | 0.006 | 0.006 | 0.006 |
| 8.25 | 0.004 | 0.004 | 0.004 | 0.004 | 0.004 | 0.005 |
| 8.75 | 0.002 | 0.003 | 0.003 | 0.003 | 0.003 | 0.004 |
| 9.25 | 0.002 | 0.002 | 0.002 | 0.002 | 0.003 | 0.003 |
| 9.75 | 0.001 | 0.002 | 0.002 | 0.002 | 0.002 | 0.002 |
| 10.25 | 0.001 | 0.001 | 0.001 | 0.001 | 0.002 | 0.002 |
| 10.75 | 0.001 | 0.001 | 0.001 | 0.001 | 0.001 | 0.002 |
| 11.25 | 0.000 | 0.001 | 0.001 | 0.001 | 0.001 | 0.001 |
| 11.75 | 0.000 | 0.000 | 0.001 | 0.001 | 0.001 | 0.001 |
| 12.25 | 0.000 | 0.000 | 0.000 | 0.001 | 0.001 | 0.001 |
| 12.75 | 0.000 | 0.000 | 0.000 | 0.000 | 0.001 | 0.001 |
| 13.25 | 0.000 | 0.000 | 0.000 | 0.000 | 0.000 | 0.001 |

The spectrum of Ta in 1/THz, smoothed by a Gaussian of σ = 0.30 THz, up to 33.2 THz and without the empty rows:

| THz | Harmonic | 300 K | 675 K | 1050 K | 1425 K | 1800 K |
| --- | --- | --- | --- | --- | --- | --- |
| 0.25 | 0.009 | 0.004 | 0.005 | 0.006 | 0.007 | 0.008 |
| 0.75 | 0.037 | 0.040 | 0.038 | 0.045 | 0.045 | 0.044 |
| 1.25 | 0.095 | 0.096 | 0.094 | 0.103 | 0.104 | 0.103 |
| 1.75 | 0.129 | 0.132 | 0.128 | 0.142 | 0.151 | 0.156 |
| 2.25 | 0.156 | 0.161 | 0.160 | 0.166 | 0.172 | 0.178 |
| 2.75 | 0.139 | 0.142 | 0.148 | 0.153 | 0.156 | 0.155 |
| 3.25 | 0.122 | 0.125 | 0.126 | 0.129 | 0.140 | 0.134 |
| 3.75 | 0.123 | 0.128 | 0.122 | 0.125 | 0.133 | 0.135 |
| 4.25 | 0.108 | 0.118 | 0.121 | 0.130 | 0.134 | 0.140 |
| 4.75 | 0.125 | 0.126 | 0.133 | 0.137 | 0.138 | 0.140 |
| 5.25 | 0.137 | 0.141 | 0.138 | 0.138 | 0.129 | 0.132 |
| 5.75 | 0.128 | 0.130 | 0.129 | 0.127 | 0.114 | 0.115 |
| 6.25 | 0.107 | 0.111 | 0.119 | 0.115 | 0.101 | 0.097 |
| 6.75 | 0.112 | 0.114 | 0.116 | 0.099 | 0.085 | 0.081 |
| 7.25 | 0.111 | 0.101 | 0.090 | 0.070 | 0.064 | 0.060 |
| 7.75 | 0.078 | 0.065 | 0.056 | 0.047 | 0.046 | 0.042 |
| 8.25 | 0.047 | 0.038 | 0.036 | 0.032 | 0.033 | 0.032 |
| 8.75 | 0.026 | 0.026 | 0.026 | 0.024 | 0.026 | 0.025 |
| 9.25 | 0.021 | 0.021 | 0.021 | 0.020 | 0.022 | 0.021 |
| 9.75 | 0.018 | 0.018 | 0.018 | 0.017 | 0.019 | 0.018 |
| 10.25 | 0.014 | 0.014 | 0.016 | 0.015 | 0.017 | 0.016 |
| 10.75 | 0.014 | 0.013 | 0.013 | 0.014 | 0.015 | 0.015 |
| 11.25 | 0.009 | 0.010 | 0.011 | 0.013 | 0.013 | 0.013 |
| 11.75 | 0.008 | 0.009 | 0.011 | 0.011 | 0.011 | 0.011 |
| 12.25 | 0.009 | 0.009 | 0.009 | 0.009 | 0.009 | 0.009 |
| 12.75 | 0.007 | 0.007 | 0.008 | 0.008 | 0.008 | 0.008 |
| 13.25 | 0.005 | 0.006 | 0.007 | 0.007 | 0.007 | 0.007 |
| 13.75 | 0.006 | 0.006 | 0.007 | 0.006 | 0.007 | 0.007 |
| 14.25 | 0.007 | 0.006 | 0.007 | 0.006 | 0.006 | 0.006 |
| 14.75 | 0.008 | 0.006 | 0.006 | 0.006 | 0.006 | 0.006 |
| 15.25 | 0.004 | 0.004 | 0.005 | 0.005 | 0.005 | 0.005 |
| 15.75 | 0.003 | 0.005 | 0.005 | 0.005 | 0.005 | 0.005 |
| 16.25 | 0.006 | 0.005 | 0.005 | 0.005 | 0.005 | 0.005 |
| 16.75 | 0.004 | 0.004 | 0.005 | 0.005 | 0.004 | 0.005 |
| 17.25 | 0.004 | 0.005 | 0.005 | 0.005 | 0.004 | 0.004 |
| 17.75 | 0.008 | 0.006 | 0.005 | 0.004 | 0.004 | 0.004 |
| 18.25 | 0.005 | 0.004 | 0.004 | 0.004 | 0.003 | 0.004 |
| 18.75 | 0.003 | 0.003 | 0.003 | 0.003 | 0.003 | 0.004 |
| 19.25 | 0.002 | 0.002 | 0.002 | 0.003 | 0.003 | 0.003 |
| 19.75 | 0.001 | 0.002 | 0.002 | 0.002 | 0.003 | 0.003 |
| 20.25 | 0.002 | 0.002 | 0.002 | 0.002 | 0.003 | 0.003 |
| 20.75 | 0.003 | 0.002 | 0.002 | 0.002 | 0.002 | 0.003 |
| 21.25 | 0.002 | 0.002 | 0.002 | 0.002 | 0.002 | 0.003 |
| 21.75 | 0.001 | 0.001 | 0.002 | 0.002 | 0.002 | 0.003 |
| 22.25 | 0.000 | 0.001 | 0.002 | 0.002 | 0.002 | 0.003 |
| 22.75 | 0.002 | 0.002 | 0.002 | 0.002 | 0.003 | 0.003 |
| 23.25 | 0.002 | 0.002 | 0.002 | 0.002 | 0.003 | 0.003 |
| 23.75 | 0.002 | 0.002 | 0.003 | 0.003 | 0.003 | 0.003 |
| 24.25 | 0.002 | 0.003 | 0.004 | 0.003 | 0.003 | 0.003 |
| 24.75 | 0.005 | 0.004 | 0.004 | 0.003 | 0.003 | 0.003 |
| 25.25 | 0.004 | 0.004 | 0.004 | 0.003 | 0.003 | 0.002 |
| 25.75 | 0.004 | 0.003 | 0.003 | 0.002 | 0.002 | 0.002 |
| 26.25 | 0.002 | 0.002 | 0.002 | 0.002 | 0.002 | 0.002 |
| 26.75 | 0.001 | 0.002 | 0.002 | 0.002 | 0.002 | 0.002 |
| 27.25 | 0.002 | 0.002 | 0.001 | 0.001 | 0.001 | 0.001 |
| 27.75 | 0.002 | 0.001 | 0.001 | 0.001 | 0.001 | 0.001 |
| 28.25 | 0.002 | 0.001 | 0.001 | 0.001 | 0.001 | 0.001 |
| 28.75 | 0.001 | 0.001 | 0.001 | 0.001 | 0.001 | 0.001 |

The spectrum of Au in 1/THz, smoothed by a Gaussian of σ = 0.30 THz, up to 33.2 THz and without the empty rows:

| THz | Harmonic | 300 K | 675 K | 1050 K | 1425 K | 1800 K |
| --- | --- | --- | --- | --- | --- | --- |
| 0.25 | 0.008 | 0.004 | 0.006 | 0.008 | 0.016 | 0.048 |
| 0.75 | 0.041 | 0.049 | 0.054 | 0.072 | 0.096 | 0.161 |
| 1.25 | 0.136 | 0.158 | 0.160 | 0.197 | 0.254 | 0.311 |
| 1.75 | 0.264 | 0.300 | 0.279 | 0.319 | 0.368 | 0.362 |
| 2.25 | 0.415 | 0.416 | 0.407 | 0.399 | 0.385 | 0.341 |
| 2.75 | 0.377 | 0.367 | 0.406 | 0.370 | 0.307 | 0.271 |
| 3.25 | 0.302 | 0.277 | 0.280 | 0.255 | 0.206 | 0.165 |
| 3.75 | 0.169 | 0.161 | 0.138 | 0.125 | 0.109 | 0.090 |
| 4.25 | 0.077 | 0.074 | 0.066 | 0.065 | 0.061 | 0.059 |
| 4.75 | 0.045 | 0.043 | 0.047 | 0.043 | 0.041 | 0.040 |
| 5.25 | 0.037 | 0.032 | 0.032 | 0.029 | 0.027 | 0.027 |
| 5.75 | 0.019 | 0.019 | 0.018 | 0.018 | 0.019 | 0.017 |
| 6.25 | 0.011 | 0.011 | 0.012 | 0.012 | 0.014 | 0.013 |
| 6.75 | 0.008 | 0.009 | 0.010 | 0.010 | 0.011 | 0.010 |
| 7.25 | 0.008 | 0.008 | 0.009 | 0.008 | 0.009 | 0.008 |
| 7.75 | 0.008 | 0.007 | 0.007 | 0.007 | 0.007 | 0.007 |
| 8.25 | 0.007 | 0.006 | 0.006 | 0.005 | 0.006 | 0.006 |
| 8.75 | 0.004 | 0.004 | 0.004 | 0.004 | 0.005 | 0.005 |
| 9.25 | 0.003 | 0.003 | 0.003 | 0.003 | 0.005 | 0.004 |
| 9.75 | 0.003 | 0.003 | 0.003 | 0.003 | 0.005 | 0.004 |
| 10.25 | 0.003 | 0.003 | 0.004 | 0.004 | 0.005 | 0.004 |
| 10.75 | 0.003 | 0.003 | 0.004 | 0.004 | 0.004 | 0.004 |
| 11.25 | 0.004 | 0.004 | 0.004 | 0.004 | 0.004 | 0.003 |
| 11.75 | 0.005 | 0.005 | 0.005 | 0.004 | 0.004 | 0.003 |
| 12.25 | 0.005 | 0.004 | 0.004 | 0.003 | 0.003 | 0.002 |
| 12.75 | 0.003 | 0.003 | 0.003 | 0.003 | 0.002 | 0.002 |
| 13.25 | 0.003 | 0.003 | 0.003 | 0.002 | 0.002 | 0.002 |
| 13.75 | 0.003 | 0.002 | 0.002 | 0.002 | 0.002 | 0.002 |
| 14.25 | 0.002 | 0.001 | 0.002 | 0.001 | 0.001 | 0.001 |
| 14.75 | 0.001 | 0.001 | 0.001 | 0.001 | 0.001 | 0.001 |
| 15.25 | 0.001 | 0.001 | 0.001 | 0.001 | 0.001 | 0.001 |
| 15.75 | 0.001 | 0.001 | 0.001 | 0.001 | 0.001 | 0.001 |
| 16.25 | 0.001 | 0.001 | 0.001 | 0.001 | 0.001 | 0.001 |
| 16.75 | 0.000 | 0.001 | 0.001 | 0.001 | 0.001 | 0.001 |
| 17.25 | 0.000 | 0.001 | 0.002 | 0.001 | 0.001 | 0.001 |
| 17.75 | 0.002 | 0.002 | 0.002 | 0.001 | 0.001 | 0.001 |
| 18.25 | 0.003 | 0.002 | 0.002 | 0.001 | 0.001 | 0.001 |
| 18.75 | 0.002 | 0.001 | 0.002 | 0.002 | 0.001 | 0.001 |
| 19.25 | 0.001 | 0.002 | 0.002 | 0.001 | 0.001 | 0.001 |
| 19.75 | 0.003 | 0.002 | 0.002 | 0.001 | 0.001 | 0.001 |
| 20.25 | 0.003 | 0.002 | 0.001 | 0.001 | 0.001 | 0.001 |
| 20.75 | 0.001 | 0.001 | 0.001 | 0.001 | 0.001 | 0.000 |

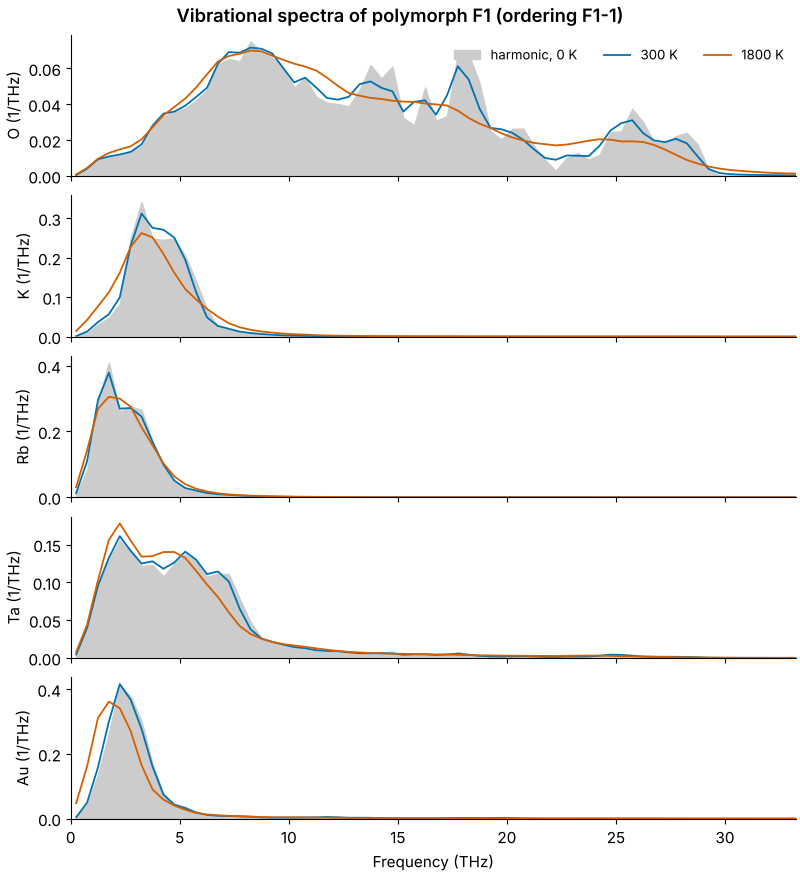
Each element's vibrational spectrum in polymorph F1 (ordering F1-1), from its velocities at 300 and 1800 K, over the harmonic spectrum of the same box at 0 K (grey). Each curve has an area of 1.

Each element's mean frequency is the first moment of its spectrum before smoothing, from 0.2 THz to a quarter above the highest harmonic mode. Broad tails count in it, so it can rise while the peaks fall. The table has it in THz, with the error from the scatter between parts of the run, and its change from the harmonic one.

| Element | Harmonic | 300 K | 675 K | 1050 K | 1425 K | 1800 K |
| --- | --- | --- | --- | --- | --- | --- |
| O | 13.55 | 13.38 ± 0.03 (−1.3%) | 13.35 ± 0.05 (−1.5%) | 13.23 ± 0.03 (−2.3%) | 13.19 ± 0.07 (−2.7%) | 13.03 ± 0.05 (−3.9%) |
| K | 4.11 | 4.09 ± 0.02 (−0.5%) | 4.08 ± 0.02 (−0.8%) | 3.98 ± 0.02 (−3.3%) | 3.91 ± 0.04 (−5.0%) | 4.03 ± 0.01 (−2.0%) |
| Rb | 2.61 | 2.61 ± 0.01 (+0.1%) | 2.63 ± 0.04 (+0.7%) | 2.63 ± 0.04 (+0.7%) | 2.62 ± 0.03 (+0.2%) | 2.70 ± 0.02 (+3.2%) |
| Ta | 5.49 | 5.43 ± 0.03 (−1.2%) | 5.47 ± 0.05 (−0.4%) | 5.31 ± 0.02 (−3.3%) | 5.28 ± 0.01 (−3.9%) | 5.26 ± 0.02 (−4.3%) |
| Au | 3.13 | 3.05 ± 0.03 (−2.5%) | 3.07 ± 0.04 (−1.8%) | 2.94 ± 0.02 (−6.1%) | 2.85 ± 0.02 (−8.8%) | 2.64 ± 0.04 (−15.7%) |

In the runs beside the melt the potential warned, for 1% of the configurations, that two atoms were unusually close.

### Ordering F1-8

#### The box

Relaxed again in the learned potential, the cell has 60 atoms, with a = 9.492, b = 9.918 and c = 11.581 Å, α = 101.9°, β = 90.1° and γ = 118.1°. Its volume is 15.579 Å³ per atom, 0.2% less than in r²SCAN+rVV10. This is the smallest cell with its shortest edges, and all directions below refer to it.

| Atom | Element | x | y | z |
| --- | --- | --- | --- | --- |
| 1 | O | 0.8971 | 0.0499 | 0.9906 |
| 2 | O | 0.9131 | 0.4269 | 0.8254 |
| 3 | O | 0.8675 | 0.4923 | 0.5948 |
| 4 | O | 0.9925 | 0.7371 | 0.7903 |
| 5 | O | 0.5763 | 0.9578 | 0.6858 |
| 6 | O | 0.7689 | 0.3314 | 0.1536 |
| 7 | O | 0.7627 | 0.7485 | 0.9261 |
| 8 | O | 0.5473 | 0.2828 | 0.5288 |
| 9 | O | 0.4440 | 0.1359 | 0.0880 |
| 10 | O | 0.3713 | 0.9926 | 0.8515 |
| 11 | O | 0.4797 | 0.3250 | 0.9197 |
| 12 | O | 0.4616 | 0.6634 | 0.6728 |
| 13 | O | 0.5388 | 0.3388 | 0.3252 |
| 14 | O | 0.5223 | 0.6741 | 0.0864 |
| 15 | O | 0.5552 | 0.8628 | 0.9134 |
| 16 | O | 0.6286 | 0.0065 | 0.1503 |
| 17 | O | 0.2388 | 0.2535 | 0.0775 |
| 18 | O | 0.4558 | 0.7167 | 0.4679 |
| 19 | O | 0.4265 | 0.0444 | 0.3159 |
| 20 | O | 0.2315 | 0.6639 | 0.8428 |
| 21 | O | 0.1348 | 0.5106 | 0.4035 |
| 22 | O | 0.0053 | 0.2585 | 0.2142 |
| 23 | O | 0.0849 | 0.5621 | 0.1699 |
| 24 | O | 0.1030 | 0.9515 | 0.0103 |
| 25 | O | 0.2278 | 0.7233 | 0.6371 |
| 26 | O | 0.2169 | 0.0568 | 0.4971 |
| 27 | O | 0.1818 | 0.1110 | 0.2731 |
| 28 | O | 0.3203 | 0.3774 | 0.4740 |
| 29 | O | 0.8778 | 0.5650 | 0.3609 |
| 30 | O | 0.1383 | 0.0924 | 0.8373 |
| 31 | O | 0.1222 | 0.4345 | 0.6358 |
| 32 | O | 0.8621 | 0.9072 | 0.1642 |
| 33 | O | 0.8183 | 0.8860 | 0.7268 |
| 34 | O | 0.6820 | 0.6249 | 0.5243 |
| 35 | O | 0.7858 | 0.9469 | 0.5046 |
| 36 | O | 0.7730 | 0.2779 | 0.3624 |
| 37 | K | 0.7275 | 0.1773 | 0.9125 |
| 38 | K | 0.4127 | 0.5104 | 0.2505 |
| 39 | K | 0.9460 | 0.8492 | 0.3540 |
| 40 | K | 0.0546 | 0.1520 | 0.6478 |
| 41 | Rb | 0.8032 | 0.5579 | 0.0405 |
| 42 | Rb | 0.5836 | 0.4853 | 0.7491 |
| 43 | Rb | 0.1957 | 0.4375 | 0.9579 |
| 44 | Rb | 0.2713 | 0.8158 | 0.0882 |
| 45 | Ta | 0.0273 | 0.5567 | 0.7333 |
| 46 | Ta | 0.4090 | 0.8250 | 0.7878 |
| 47 | Ta | 0.5919 | 0.1755 | 0.2124 |
| 48 | Ta | 0.3224 | 0.1513 | 0.9523 |
| 49 | Ta | 0.6770 | 0.8476 | 0.0508 |
| 50 | Ta | 0.0503 | 0.0996 | 0.1350 |
| 51 | Ta | 0.2720 | 0.5443 | 0.5337 |
| 52 | Ta | 0.9717 | 0.4398 | 0.2661 |
| 53 | Ta | 0.3443 | 0.1908 | 0.4052 |
| 54 | Ta | 0.7292 | 0.4573 | 0.4646 |
| 55 | Ta | 0.9494 | 0.8998 | 0.8659 |
| 56 | Ta | 0.6569 | 0.8104 | 0.5942 |
| 57 | Au | 0.5663 | 0.1252 | 0.6110 |
| 58 | Au | 0.4364 | 0.8756 | 0.3884 |
| 59 | Au | 0.2175 | 0.8898 | 0.5687 |
| 60 | Au | 0.7846 | 0.1126 | 0.4318 |

It was repeated 2×2×2 times, which gives 480 atoms and a box 16.6 Å wide at its narrowest. The time step was 2 fs, set by the lightest atom.

#### Heating until it flows

Three independent runs began at 100 K and were heated at 20 K/ps at zero pressure, with the cell free to change size and shape. The first run's table has every element. Each row is a mean over 2 ps. An element's order is the projection of its 20 strongest Bragg amplitudes on those of the crystal at rest, Re Σ F(hkl) F₀(hkl)* / Σ |F₀(hkl)|². Vibration lowers it gently, and melting takes it to 0. Its move is the mean squared shift, in Å², of its atoms' mean positions since two rows before. The order counts as lost from where its mean over the atoms stays under 0.25, which sliding layers or turning groups can bring about too. The box flows from where every element's move stays over 1.5 Å².

| T (K) | Enthalpy (meV/atom) | V (Å³/atom) | O order | K order | Rb order | Ta order | Au order | Mean order | O move | K move | Rb move | Ta move | Au move |
| --- | --- | --- | --- | --- | --- | --- | --- | --- | --- | --- | --- | --- | --- |
| 120 | 0.0 | 15.631 | 0.99 | 0.99 | 0.98 | 0.99 | 0.99 | 0.99 | 0.00 | 0.00 | 0.00 | 0.00 | 0.00 |
| 160 | 9.8 | 15.615 | 0.99 | 0.98 | 0.97 | 0.99 | 0.99 | 0.99 | 0.00 | 0.00 | 0.00 | 0.00 | 0.00 |
| 200 | 19.3 | 15.647 | 0.98 | 0.98 | 0.97 | 0.99 | 0.99 | 0.98 | 0.00 | 0.00 | 0.00 | 0.00 | 0.00 |
| 240 | 30.0 | 15.680 | 0.98 | 0.98 | 0.96 | 0.99 | 0.99 | 0.98 | 0.00 | 0.00 | 0.00 | 0.00 | 0.00 |
| 280 | 41.5 | 15.689 | 0.97 | 0.97 | 0.96 | 0.99 | 0.99 | 0.98 | 0.00 | 0.00 | 0.00 | 0.00 | 0.00 |
| 320 | 51.8 | 15.704 | 0.97 | 0.97 | 0.95 | 0.99 | 0.99 | 0.97 | 0.00 | 0.00 | 0.00 | 0.00 | 0.00 |
| 360 | 61.8 | 15.747 | 0.97 | 0.97 | 0.95 | 0.99 | 0.98 | 0.97 | 0.00 | 0.00 | 0.00 | 0.00 | 0.00 |
| 400 | 73.6 | 15.751 | 0.96 | 0.96 | 0.94 | 0.99 | 0.99 | 0.97 | 0.00 | 0.00 | 0.00 | 0.00 | 0.00 |
| 440 | 81.7 | 15.756 | 0.96 | 0.96 | 0.94 | 0.98 | 0.98 | 0.96 | 0.00 | 0.00 | 0.00 | 0.00 | 0.00 |
| 480 | 92.2 | 15.716 | 0.95 | 0.95 | 0.92 | 0.98 | 0.98 | 0.96 | 0.00 | 0.00 | 0.01 | 0.00 | 0.00 |
| 520 | 105.4 | 15.771 | 0.94 | 0.95 | 0.93 | 0.98 | 0.98 | 0.95 | 0.00 | 0.00 | 0.00 | 0.00 | 0.00 |
| 560 | 113.4 | 15.747 | 0.93 | 0.94 | 0.92 | 0.98 | 0.97 | 0.94 | 0.00 | 0.00 | 0.02 | 0.00 | 0.00 |
| 600 | 124.4 | 15.847 | 0.94 | 0.94 | 0.90 | 0.98 | 0.97 | 0.95 | 0.00 | 0.00 | 0.01 | 0.00 | 0.00 |
| 640 | 138.6 | 15.836 | 0.94 | 0.93 | 0.91 | 0.97 | 0.96 | 0.94 | 0.00 | 0.00 | 0.01 | 0.00 | 0.00 |
| 680 | 147.5 | 15.858 | 0.94 | 0.93 | 0.91 | 0.97 | 0.97 | 0.94 | 0.00 | 0.00 | 0.01 | 0.00 | 0.00 |
| 720 | 160.5 | 15.883 | 0.93 | 0.93 | 0.89 | 0.97 | 0.97 | 0.94 | 0.00 | 0.01 | 0.02 | 0.00 | 0.00 |
| 760 | 169.6 | 15.951 | 0.93 | 0.93 | 0.90 | 0.97 | 0.96 | 0.94 | 0.00 | 0.01 | 0.01 | 0.00 | 0.00 |
| 800 | 178.7 | 15.930 | 0.92 | 0.92 | 0.89 | 0.97 | 0.96 | 0.93 | 0.00 | 0.01 | 0.01 | 0.00 | 0.00 |
| 840 | 188.7 | 15.944 | 0.91 | 0.92 | 0.88 | 0.97 | 0.96 | 0.93 | 0.00 | 0.01 | 0.01 | 0.00 | 0.00 |
| 880 | 199.6 | 15.972 | 0.92 | 0.91 | 0.86 | 0.97 | 0.95 | 0.93 | 0.00 | 0.01 | 0.02 | 0.00 | 0.00 |
| 920 | 210.3 | 16.041 | 0.90 | 0.89 | 0.85 | 0.96 | 0.95 | 0.92 | 0.00 | 0.02 | 0.02 | 0.00 | 0.00 |
| 960 | 222.5 | 16.043 | 0.91 | 0.89 | 0.85 | 0.96 | 0.95 | 0.92 | 0.00 | 0.01 | 0.03 | 0.00 | 0.00 |
| 1000 | 229.3 | 15.988 | 0.90 | 0.88 | 0.86 | 0.95 | 0.95 | 0.91 | 0.00 | 0.02 | 0.02 | 0.00 | 0.00 |
| 1040 | 238.8 | 16.066 | 0.90 | 0.89 | 0.83 | 0.96 | 0.95 | 0.91 | 0.00 | 0.01 | 0.03 | 0.00 | 0.00 |
| 1080 | 249.2 | 16.065 | 0.89 | 0.88 | 0.84 | 0.96 | 0.95 | 0.91 | 0.01 | 0.02 | 0.04 | 0.00 | 0.00 |
| 1120 | 266.2 | 16.081 | 0.89 | 0.87 | 0.85 | 0.95 | 0.94 | 0.90 | 0.00 | 0.01 | 0.02 | 0.00 | 0.00 |
| 1160 | 275.1 | 16.064 | 0.89 | 0.89 | 0.85 | 0.95 | 0.94 | 0.90 | 0.00 | 0.02 | 0.03 | 0.00 | 0.00 |
| 1200 | 293.5 | 16.113 | 0.87 | 0.87 | 0.81 | 0.95 | 0.93 | 0.88 | 0.00 | 0.02 | 0.02 | 0.00 | 0.00 |
| 1240 | 302.5 | 16.164 | 0.87 | 0.86 | 0.79 | 0.95 | 0.93 | 0.89 | 0.01 | 0.02 | 0.04 | 0.00 | 0.00 |
| 1280 | 297.6 | 16.177 | 0.87 | 0.85 | 0.82 | 0.95 | 0.93 | 0.88 | 0.00 | 0.02 | 0.03 | 0.00 | 0.00 |
| 1320 | 314.8 | 16.125 | 0.85 | 0.84 | 0.80 | 0.94 | 0.93 | 0.87 | 0.01 | 0.03 | 0.03 | 0.00 | 0.00 |
| 1360 | 318.0 | 16.050 | 0.86 | 0.85 | 0.82 | 0.94 | 0.93 | 0.88 | 0.01 | 0.02 | 0.03 | 0.00 | 0.01 |
| 1400 | 347.7 | 16.151 | 0.85 | 0.83 | 0.79 | 0.93 | 0.92 | 0.86 | 0.01 | 0.03 | 0.02 | 0.00 | 0.01 |
| 1440 | 352.1 | 16.102 | 0.84 | 0.82 | 0.80 | 0.93 | 0.89 | 0.86 | 0.01 | 0.07 | 0.03 | 0.00 | 0.07 |
| 1480 | 368.1 | 16.280 | 0.83 | 0.82 | 0.78 | 0.93 | 0.88 | 0.85 | 0.01 | 0.17 | 0.10 | 0.00 | 0.18 |
| 1520 | 368.4 | 16.279 | 0.84 | 0.74 | 0.78 | 0.92 | 0.85 | 0.85 | 0.01 | 0.27 | 0.24 | 0.01 | 0.24 |
| 1560 | 392.4 | 16.389 | 0.83 | 0.77 | 0.74 | 0.92 | 0.85 | 0.84 | 0.01 | 0.18 | 0.07 | 0.00 | 0.10 |
| 1600 | 395.9 | 16.321 | 0.84 | 0.76 | 0.75 | 0.93 | 0.85 | 0.84 | 0.01 | 0.42 | 0.24 | 0.01 | 0.41 |
| 1640 | 417.5 | 16.323 | 0.81 | 0.76 | 0.74 | 0.92 | 0.84 | 0.82 | 0.01 | 0.13 | 0.06 | 0.01 | 0.13 |
| 1680 | 418.5 | 16.407 | 0.80 | 0.73 | 0.76 | 0.91 | 0.81 | 0.82 | 0.01 | 0.18 | 0.14 | 0.01 | 0.14 |
| 1720 | 435.1 | 16.377 | 0.80 | 0.71 | 0.72 | 0.91 | 0.78 | 0.81 | 0.01 | 0.14 | 0.06 | 0.01 | 0.19 |
| 1760 | 451.3 | 16.480 | 0.81 | 0.72 | 0.72 | 0.92 | 0.77 | 0.82 | 0.01 | 0.17 | 0.26 | 0.01 | 0.17 |
| 1800 | 449.4 | 16.382 | 0.80 | 0.74 | 0.71 | 0.92 | 0.78 | 0.81 | 0.02 | 0.15 | 0.09 | 0.01 | 0.28 |
| 1840 | 469.1 | 16.530 | 0.81 | 0.72 | 0.69 | 0.91 | 0.78 | 0.81 | 0.01 | 0.10 | 0.22 | 0.01 | 0.36 |
| 1880 | 475.4 | 16.578 | 0.79 | 0.71 | 0.68 | 0.91 | 0.81 | 0.80 | 0.02 | 0.20 | 0.19 | 0.01 | 0.41 |
| 1920 | 506.8 | 16.674 | 0.78 | 0.67 | 0.71 | 0.90 | 0.73 | 0.79 | 0.02 | 0.20 | 0.10 | 0.01 | 0.50 |
| 1960 | 514.8 | 16.606 | 0.75 | 0.71 | 0.69 | 0.88 | 0.75 | 0.77 | 0.02 | 0.23 | 0.22 | 0.01 | 0.47 |
| 2000 | 524.4 | 16.631 | 0.74 | 0.64 | 0.67 | 0.88 | 0.64 | 0.75 | 0.02 | 0.42 | 0.09 | 0.01 | 0.42 |
| 2040 | 550.5 | 16.737 | 0.76 | 0.55 | 0.60 | 0.88 | 0.54 | 0.74 | 0.04 | 3.26 | 1.22 | 0.02 | 2.34 |
| 2080 | 579.5 | 17.045 | 0.72 | 0.51 | 0.55 | 0.87 | 0.49 | 0.71 | 0.06 | 3.45 | 2.44 | 0.03 | 2.93 |
| 2120 | 592.2 | 17.073 | 0.71 | 0.46 | 0.51 | 0.86 | 0.40 | 0.69 | 0.10 | 4.22 | 2.52 | 0.06 | 4.33 |
| 2160 | 592.5 | 16.943 | 0.69 | 0.37 | 0.47 | 0.85 | 0.34 | 0.67 | 0.07 | 4.41 | 4.25 | 0.05 | 3.19 |
| 2200 | 603.1 | 16.944 | 0.70 | 0.38 | 0.42 | 0.86 | 0.38 | 0.67 | 0.10 | 5.25 | 4.49 | 0.06 | 3.05 |
| 2240 | 613.8 | 16.975 | 0.67 | 0.38 | 0.43 | 0.84 | 0.38 | 0.65 | 0.10 | 5.84 | 4.40 | 0.07 | 3.43 |
| 2280 | 639.9 | 17.227 | 0.65 | 0.39 | 0.40 | 0.83 | 0.34 | 0.63 | 0.11 | 3.89 | 3.56 | 0.08 | 3.71 |
| 2320 | 657.0 | 17.356 | 0.60 | 0.30 | 0.31 | 0.79 | 0.31 | 0.58 | 0.13 | 3.34 | 2.68 | 0.09 | 4.43 |
| 2360 | 681.5 | 17.612 | 0.58 | 0.34 | 0.33 | 0.77 | 0.27 | 0.57 | 0.19 | 5.47 | 6.15 | 0.14 | 5.64 |
| 2400 | 710.9 | 17.655 | 0.60 | 0.32 | 0.34 | 0.80 | 0.19 | 0.58 | 0.15 | 6.24 | 4.95 | 0.10 | 7.45 |
| 2440 | 695.2 | 18.032 | 0.56 | 0.24 | 0.29 | 0.77 | 0.16 | 0.53 | 0.22 | 7.32 | 7.64 | 0.08 | 5.52 |
| 2480 | 720.2 | 18.133 | 0.51 | 0.23 | 0.21 | 0.71 | 0.17 | 0.49 | 0.32 | 9.73 | 7.83 | 0.14 | 4.56 |
| 2520 | 770.0 | 18.358 | 0.39 | 0.20 | 0.21 | 0.61 | 0.11 | 0.39 | 1.03 | 8.75 | 9.08 | 0.50 | 5.45 |
| 2560 | 820.3 | 18.842 | 0.20 | 0.13 | 0.16 | 0.38 | 0.10 | 0.22 | 2.67 | 8.13 | 9.69 | 1.14 | 7.06 |
| 2600 | 897.1 | 20.788 | 0.03 | 0.02 | 0.06 | 0.07 | 0.09 | 0.04 | 7.05 | 20.26 | 15.55 | 3.93 | 9.78 |
| 2640 | 936.1 | 22.591 | 0.01 | -0.01 | 0.03 | 0.03 | 0.02 | 0.02 | 12.45 | 35.72 | 34.00 | 7.74 | 16.69 |
| 2680 | 920.7 | 23.143 | 0.00 | -0.02 | 0.03 | 0.03 | 0.04 | 0.01 | 13.15 | 37.04 | 34.27 | 7.81 | 18.19 |
| 2720 | 933.0 | 22.967 | -0.01 | 0.01 | 0.03 | 0.02 | 0.03 | 0.00 | 12.95 | 30.07 | 25.12 | 9.15 | 18.13 |
| 2760 | 961.3 | 23.062 | 0.00 | 0.01 | 0.02 | -0.01 | -0.03 | 0.00 | 12.94 | 34.24 | 30.55 | 9.13 | 19.60 |

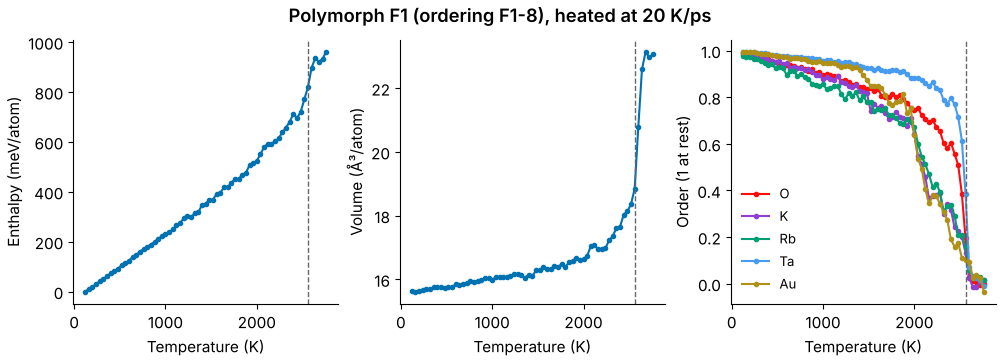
The enthalpy (from the first point), volume and each element's order as polymorph F1 (ordering F1-8) is heated at 20 K/ps in the learned potential. The dashed line, at 2560 K, is where the order's mean over the atoms falls under 0.25 for good.

Heated at 20 K/ps, the crystal lost its order at about 2560 K, and all its atoms flowed from about 2600 K. A perfect crystal with no surface superheats at this rate, so it would melt below where it flowed.

Another run, with the order's mean over the atoms, and the least move among the elements:

| T (K) | Enthalpy (meV/atom) | V (Å³/atom) | Mean order | Move |
| --- | --- | --- | --- | --- |
| 120 | 0.0 | 15.631 | 0.99 | 0.00 |
| 160 | 10.1 | 15.641 | 0.99 | 0.00 |
| 200 | 20.3 | 15.672 | 0.98 | 0.00 |
| 240 | 29.8 | 15.687 | 0.98 | 0.00 |
| 280 | 42.2 | 15.663 | 0.98 | 0.00 |
| 320 | 53.0 | 15.706 | 0.97 | 0.00 |
| 360 | 61.1 | 15.683 | 0.97 | 0.00 |
| 400 | 73.8 | 15.760 | 0.96 | 0.00 |
| 440 | 86.0 | 15.778 | 0.96 | 0.00 |
| 480 | 96.2 | 15.798 | 0.96 | 0.00 |
| 520 | 108.8 | 15.847 | 0.95 | 0.00 |
| 560 | 113.6 | 15.823 | 0.95 | 0.00 |
| 600 | 123.4 | 15.856 | 0.95 | 0.00 |
| 640 | 132.5 | 15.811 | 0.94 | 0.00 |
| 680 | 146.4 | 15.877 | 0.93 | 0.00 |
| 720 | 158.7 | 15.893 | 0.93 | 0.00 |
| 760 | 168.0 | 15.859 | 0.93 | 0.00 |
| 800 | 173.3 | 15.906 | 0.93 | 0.00 |
| 840 | 188.9 | 15.992 | 0.93 | 0.00 |
| 880 | 193.2 | 15.933 | 0.93 | 0.00 |
| 920 | 206.2 | 15.937 | 0.91 | 0.00 |
| 960 | 228.6 | 16.000 | 0.91 | 0.00 |
| 1000 | 239.8 | 16.059 | 0.91 | 0.00 |
| 1040 | 244.2 | 16.021 | 0.90 | 0.00 |
| 1080 | 252.8 | 16.062 | 0.90 | 0.00 |
| 1120 | 266.3 | 16.079 | 0.90 | 0.00 |
| 1160 | 275.0 | 16.067 | 0.89 | 0.00 |
| 1200 | 289.0 | 16.145 | 0.88 | 0.00 |
| 1240 | 305.2 | 16.146 | 0.88 | 0.00 |
| 1280 | 313.9 | 16.195 | 0.88 | 0.00 |
| 1320 | 327.4 | 16.095 | 0.87 | 0.00 |
| 1360 | 333.5 | 16.182 | 0.88 | 0.00 |
| 1400 | 340.4 | 16.166 | 0.88 | 0.00 |
| 1440 | 356.5 | 16.275 | 0.87 | 0.00 |
| 1480 | 362.5 | 16.218 | 0.86 | 0.00 |
| 1520 | 382.5 | 16.253 | 0.86 | 0.00 |
| 1560 | 396.8 | 16.332 | 0.85 | 0.00 |
| 1600 | 405.1 | 16.323 | 0.85 | 0.01 |
| 1640 | 410.3 | 16.392 | 0.84 | 0.01 |
| 1680 | 424.0 | 16.392 | 0.83 | 0.01 |
| 1720 | 429.5 | 16.422 | 0.83 | 0.01 |
| 1760 | 448.8 | 16.406 | 0.83 | 0.01 |
| 1800 | 454.5 | 16.449 | 0.81 | 0.01 |
| 1840 | 467.3 | 16.421 | 0.81 | 0.01 |
| 1880 | 488.6 | 16.437 | 0.81 | 0.01 |
| 1920 | 491.5 | 16.454 | 0.79 | 0.01 |
| 1960 | 502.7 | 16.535 | 0.80 | 0.01 |
| 2000 | 534.4 | 16.681 | 0.77 | 0.01 |
| 2040 | 541.5 | 16.720 | 0.78 | 0.01 |
| 2080 | 552.2 | 16.840 | 0.77 | 0.01 |
| 2120 | 576.0 | 16.631 | 0.75 | 0.02 |
| 2160 | 589.9 | 16.842 | 0.74 | 0.02 |
| 2200 | 606.6 | 16.668 | 0.70 | 0.03 |
| 2240 | 609.0 | 16.864 | 0.70 | 0.04 |
| 2280 | 638.2 | 17.099 | 0.67 | 0.04 |
| 2320 | 640.5 | 16.999 | 0.66 | 0.05 |
| 2360 | 673.7 | 17.392 | 0.62 | 0.07 |
| 2400 | 701.1 | 17.604 | 0.56 | 0.14 |
| 2440 | 742.7 | 17.722 | 0.50 | 0.26 |
| 2480 | 758.8 | 18.108 | 0.47 | 0.15 |
| 2520 | 799.0 | 18.951 | 0.33 | 0.88 |
| 2560 | 848.0 | 20.268 | 0.12 | 2.14 |
| 2600 | 877.9 | 21.428 | 0.03 | 4.36 |
| 2640 | 911.2 | 22.205 | 0.02 | 7.45 |
| 2680 | 967.3 | 22.301 | 0.01 | 7.19 |
| 2720 | 950.1 | 22.894 | 0.00 | 9.07 |

Another run, with the order's mean over the atoms, and the least move among the elements:

| T (K) | Enthalpy (meV/atom) | V (Å³/atom) | Mean order | Move |
| --- | --- | --- | --- | --- |
| 120 | 0.0 | 15.626 | 0.99 | 0.00 |
| 160 | 9.0 | 15.651 | 0.99 | 0.00 |
| 200 | 19.5 | 15.631 | 0.98 | 0.00 |
| 240 | 29.7 | 15.648 | 0.98 | 0.00 |
| 280 | 38.1 | 15.689 | 0.98 | 0.00 |
| 320 | 51.2 | 15.717 | 0.97 | 0.00 |
| 360 | 62.9 | 15.698 | 0.97 | 0.00 |
| 400 | 72.8 | 15.725 | 0.97 | 0.00 |
| 440 | 85.0 | 15.701 | 0.96 | 0.00 |
| 480 | 92.0 | 15.747 | 0.96 | 0.00 |
| 520 | 104.2 | 15.834 | 0.96 | 0.00 |
| 560 | 112.3 | 15.791 | 0.95 | 0.00 |
| 600 | 123.8 | 15.829 | 0.95 | 0.00 |
| 640 | 137.2 | 15.864 | 0.94 | 0.00 |
| 680 | 148.0 | 15.900 | 0.94 | 0.00 |
| 720 | 154.7 | 15.801 | 0.94 | 0.00 |
| 760 | 168.7 | 15.952 | 0.93 | 0.00 |
| 800 | 176.8 | 15.860 | 0.93 | 0.00 |
| 840 | 189.2 | 15.901 | 0.93 | 0.00 |
| 880 | 200.6 | 15.939 | 0.93 | 0.00 |
| 920 | 212.0 | 15.924 | 0.91 | 0.00 |
| 960 | 224.4 | 15.912 | 0.91 | 0.00 |
| 1000 | 230.2 | 16.020 | 0.92 | 0.00 |
| 1040 | 245.7 | 16.101 | 0.91 | 0.00 |
| 1080 | 244.0 | 16.043 | 0.91 | 0.00 |
| 1120 | 256.6 | 16.035 | 0.90 | 0.00 |
| 1160 | 286.4 | 16.087 | 0.88 | 0.00 |
| 1200 | 282.4 | 16.049 | 0.89 | 0.00 |
| 1240 | 305.6 | 16.253 | 0.88 | 0.00 |
| 1280 | 304.8 | 16.170 | 0.88 | 0.00 |
| 1320 | 310.2 | 16.121 | 0.88 | 0.00 |
| 1360 | 330.6 | 16.243 | 0.87 | 0.00 |
| 1400 | 335.2 | 16.222 | 0.87 | 0.00 |
| 1440 | 353.4 | 16.273 | 0.87 | 0.00 |
| 1480 | 361.6 | 16.401 | 0.87 | 0.00 |
| 1520 | 374.3 | 16.262 | 0.86 | 0.00 |
| 1560 | 390.6 | 16.299 | 0.85 | 0.00 |
| 1600 | 394.4 | 16.215 | 0.85 | 0.00 |
| 1640 | 396.2 | 16.300 | 0.85 | 0.00 |
| 1680 | 426.8 | 16.327 | 0.84 | 0.00 |
| 1720 | 434.1 | 16.263 | 0.83 | 0.00 |
| 1760 | 444.8 | 16.419 | 0.83 | 0.01 |
| 1800 | 462.5 | 16.488 | 0.81 | 0.01 |
| 1840 | 469.2 | 16.416 | 0.81 | 0.01 |
| 1880 | 466.4 | 16.367 | 0.81 | 0.01 |
| 1920 | 497.3 | 16.427 | 0.79 | 0.01 |
| 1960 | 498.8 | 16.446 | 0.78 | 0.01 |
| 2000 | 526.5 | 16.491 | 0.78 | 0.01 |
| 2040 | 533.5 | 16.564 | 0.77 | 0.01 |
| 2080 | 545.5 | 16.596 | 0.77 | 0.02 |
| 2120 | 544.9 | 16.584 | 0.75 | 0.02 |
| 2160 | 576.8 | 16.711 | 0.75 | 0.02 |
| 2200 | 620.1 | 16.845 | 0.72 | 0.02 |
| 2240 | 636.2 | 16.981 | 0.69 | 0.05 |
| 2280 | 638.1 | 17.174 | 0.67 | 0.05 |
| 2320 | 638.3 | 17.181 | 0.65 | 0.07 |
| 2360 | 665.5 | 17.317 | 0.60 | 0.11 |
| 2400 | 680.3 | 17.371 | 0.53 | 0.14 |
| 2440 | 710.8 | 17.591 | 0.51 | 0.12 |
| 2480 | 723.7 | 17.906 | 0.52 | 0.16 |
| 2520 | 748.4 | 17.999 | 0.48 | 0.18 |
| 2560 | 768.2 | 18.327 | 0.37 | 0.68 |
| 2600 | 816.9 | 18.875 | 0.23 | 1.70 |
| 2640 | 868.1 | 20.459 | 0.08 | 2.83 |
| 2680 | 933.3 | 21.870 | 0.03 | 5.30 |
| 2720 | 928.6 | 22.182 | 0.01 | 6.53 |
| 2760 | 926.3 | 22.704 | 0.02 | 6.93 |
| 2800 | 970.9 | 22.615 | 0.01 | 7.14 |

Read in the same way, the runs give:

| Run | Order lost (K) | Flows (K) |
| --- | --- | --- |
| 1 | 2560 | 2600 |
| 2 | 2560 | 2560 |
| 3 | 2600 | 2600 |

Over 3 independent heating runs the order was lost at 2573 ± 20 K. That error is the runs' scatter, and leaves out the potential's own. It is the standard error of the mean, or half the step between rows if that is larger.

#### The crystal beside its own melt

A second copy of the box was melted, and cooled to 1800 K. That melt and the crystal were each followed there for 8 ps at zero pressure. The enthalpy is from the crystal at rest. Errors are from five blocks, and are doubled, since blocks so short are correlated.

|  | Enthalpy (meV/atom) | V (Å³/atom) |
| --- | --- | --- |
| Crystal | 486.1 ± 5.6 | 16.454 ± 0.083 |
| Melt | 671.0 ± 6.6 | 20.817 ± 0.179 |

So the heat of melting at that temperature is 671.0 − 486.1 = 185 ± 9 meV per atom, and the volume changes by 20.817/16.454 − 1 = 27%. A melt that is thick at that temperature may not have had time to settle, which those errors leave out.

A surface takes away the barrier to melting, so such a melt was stacked on a slab of the crystal 45.3 Å thick, cut across the c axis where that leaves the least dipole. That gave 1440 atoms, 75.0 Å long, with two interfaces of 348 Å². Copies settled for 4 ps at each temperature and then ran for 40 ps at zero pressure. Melting takes up heat and freezing gives it out, so the enthalpy shows which side grows. The table has it in meV per atom, from the mean of each run's first three values.

| Time (ps) | 1460 K | 1640 K | 1820 K | 2000 K | 2180 K | 2370 K |
| --- | --- | --- | --- | --- | --- | --- |
| 1 | 2.9 | -1.5 | -3.8 | 4.0 | 10.3 | -10.8 |
| 3 | -3.0 | 1.8 | 0.7 | -2.4 | -9.0 | 8.9 |
| 5 | 0.2 | -0.3 | 3.1 | -1.6 | -1.3 | 1.9 |
| 7 | 0.1 | 2.6 | 1.7 | 3.6 | 18.7 | -1.1 |
| 9 | -5.2 | -3.2 | -9.6 | 2.5 | 17.6 | 2.7 |
| 11 | 9.6 | -6.8 | -1.4 | -0.6 | 20.3 | 26.6 |
| 13 | -5.3 | -4.6 | 2.3 | 9.1 | 37.2 | 37.6 |
| 15 | -5.1 | -7.6 | -6.4 | 12.0 | 34.2 | 47.6 |
| 17 | -6.8 | -11.6 | 3.8 | 7.6 | 36.3 | 66.3 |
| 19 | -1.0 | -11.7 | 9.4 | 17.3 | 40.8 | 59.1 |
| 21 | -16.7 | -14.2 | -3.2 | 25.6 | 43.5 | 57.0 |
| 23 | -13.0 | -14.3 | -0.8 | 18.1 | 60.1 | 49.5 |
| 25 | -13.1 | -2.9 | -3.2 | 19.0 | 59.5 | 54.8 |
| 27 | -12.2 | 1.0 | -2.4 | 23.9 | 59.8 | 57.8 |
| 29 | -11.9 | -10.7 | 3.2 | 18.5 | 52.6 | 61.6 |
| 31 | -20.3 | 2.4 | 5.8 | 21.4 | 67.0 | 67.1 |
| 33 | -16.8 | 2.7 | 3.9 | 12.9 | 67.5 | 51.1 |
| 35 | -12.4 | -0.2 | -8.5 | 24.0 | 73.9 | 63.3 |
| 37 | -12.3 | -5.3 | 3.2 | 33.3 | 76.7 | 72.0 |
| 39 | -16.1 | -5.9 | 8.7 | 21.9 | 78.9 | 60.9 |

The mean of the last three values, over the heat of melting of 185 meV per atom, is the run's rise, which is about the share of the box that melted between those times. It misses what melted sooner, so it can be small in a hot run whose slab has gone. Its error is from the scatter between successive values, taken 1.6 times since they are correlated. The table also gives the share of each element's atoms in the slab that ended within 1.5 Å of where they began, and the share of the melt's atoms within 0.7 Å of the crystal's lattice, carried on beyond its faces, at the start and at the end. A run melts if its rise is over 6% and over twice its error. If instead no element kept 30% of its places, its slab counts as gone, by melting while it settled, provided that a colder run melted. Otherwise it has only left its places, as sliding would do too. It grows if half the melt ends on the lattice, or if the enthalpy fell by 6% and the share on the lattice rose by 10 points, since a cold melt also gives out heat by relaxing.

| T (K) | Rise (%) | O kept (%) | K kept (%) | Rb kept (%) | Ta kept (%) | Au kept (%) | Melt on the lattice (%) | Verdict |
| --- | --- | --- | --- | --- | --- | --- | --- | --- |
| 1460 | -7 ± 3 | 92 | 75 | 72 | 98 | 80 | 4 to 5 | steady |
| 1640 | -2 ± 3 | 88 | 70 | 62 | 94 | 69 | 4 to 5 | steady |
| 1820 | 1 ± 4 | 83 | 44 | 42 | 91 | 53 | 4 to 6 | steady |
| 2000 | 14 ± 3 | 67 | 16 | 17 | 76 | 22 | 5 to 4 | melts |
| 2180 | 41 ± 4 | 7 | 2 | 0 | 12 | 0 | 5 to 4 | melts |
| 2370 | 35 ± 5 | 1 | 0 | 0 | 2 | 2 | 4 to 4 | melts |

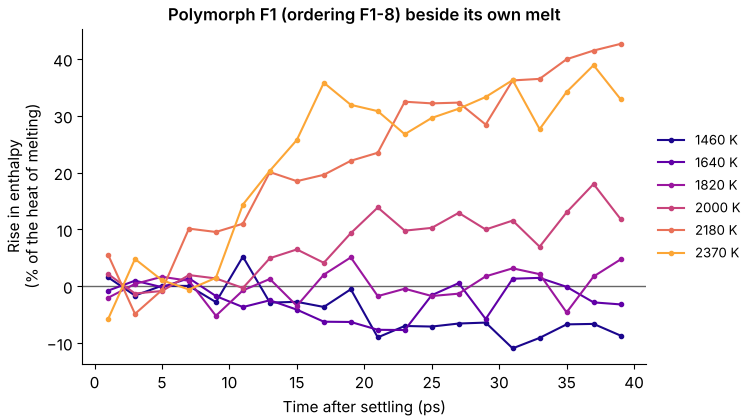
The enthalpy of a box of polymorph F1 (ordering F1-8) and its melt against time, at 6 temperatures, from each run's start and as a share of the heat of melting. A rising line is melting, and a falling one is growth or a relaxing melt. A level line is a slab that neither melts nor grows, or one that has already gone.

Beside its own melt it melted from 2000 K, and at 1820 K did not clearly melt in 40 ps. It was never seen to grow, so the melting point may be well below 2000 K, and below runs in which the slab stood. A complex crystal grows far more slowly than it melts, and a slab this thin can melt a little below the bulk. This is melting to a liquid of the same composition, and a real sample may first split into other compounds, which takes longer than any of these runs.

#### Runs at fixed temperatures

Independent runs began from the crystal at rest. Each settled for 10 ps and was measured for 20 ps at zero pressure, and then ran for 20 ps in its mean cell with a weak thermostat, so that the vibrations are undisturbed. The temperatures were chosen from the runs above. The enthalpy is measured from the crystal at rest, and errors are from five blocks.

| T set (K) | T found (K) | Enthalpy (meV/atom) | V (Å³/atom) | a (Å) | b (Å) | c (Å) | α (°) | β (°) | γ (°) |
| --- | --- | --- | --- | --- | --- | --- | --- | --- | --- |
| 300 | 295 | 77.0 ± 0.3 | 15.686 ± 0.012 | 9.526 ± 0.006 | 9.924 ± 0.006 | 11.609 ± 0.005 | 101.93 ± 0.04 | 90.18 ± 0.09 | 118.06 ± 0.12 |
| 700 | 691 | 181.6 ± 1.2 | 15.866 ± 0.008 | 9.558 ± 0.005 | 9.966 ± 0.008 | 11.615 ± 0.012 | 101.72 ± 0.13 | 90.52 ± 0.13 | 117.73 ± 0.07 |
| 1075 | 1069 | 283.6 ± 2.1 | 16.058 ± 0.010 | 9.612 ± 0.008 | 9.972 ± 0.008 | 11.660 ± 0.016 | 101.79 ± 0.09 | 90.73 ± 0.08 | 117.44 ± 0.07 |
| 1450 | 1455 | 392.0 ± 3.1 | 16.288 ± 0.013 | 9.604 ± 0.011 | 10.012 ± 0.008 | 11.728 ± 0.007 | 101.94 ± 0.12 | 91.42 ± 0.16 | 116.62 ± 0.12 |
| 1850 | 1830 | 504.9 ± 5.7 | 16.529 ± 0.049 | 9.691 ± 0.007 | 10.144 ± 0.043 | 11.681 ± 0.034 | 101.95 ± 0.22 | 91.52 ± 0.19 | 116.94 ± 0.18 |

A run that is still changing shows a drift. These are successive tenths of each measured stretch, as the enthalpy in meV per atom and V in Å³ per atom.

| Tenth | 300 K | 700 K | 1075 K | 1450 K | 1850 K |
| --- | --- | --- | --- | --- | --- |
| 1 | 78.0, 15.646 | 185.8, 15.863 | 277.9, 16.077 | 395.7, 16.322 | 494.3, 16.445 |
| 2 | 75.4, 15.662 | 180.2, 15.861 | 279.1, 16.032 | 373.9, 16.288 | 500.6, 16.310 |
| 3 | 76.5, 15.699 | 179.1, 15.846 | 280.7, 16.061 | 380.5, 16.292 | 502.4, 16.469 |
| 4 | 75.8, 15.694 | 175.5, 15.836 | 293.2, 16.074 | 388.5, 16.293 | 500.2, 16.530 |
| 5 | 75.7, 15.694 | 180.8, 15.876 | 293.7, 16.091 | 395.2, 16.303 | 497.2, 16.415 |
| 6 | 78.1, 15.636 | 180.2, 15.877 | 286.1, 16.086 | 396.6, 16.283 | 489.7, 16.581 |
| 7 | 75.4, 15.701 | 185.6, 15.917 | 283.1, 16.028 | 390.5, 16.320 | 503.2, 16.549 |
| 8 | 79.3, 15.695 | 183.2, 15.860 | 282.5, 16.020 | 407.9, 16.303 | 508.8, 16.691 |
| 9 | 78.9, 15.736 | 180.2, 15.856 | 280.6, 16.018 | 396.2, 16.227 | 518.6, 16.643 |
| 10 | 76.9, 15.702 | 184.9, 15.867 | 279.5, 16.092 | 395.4, 16.250 | 534.1, 16.654 |

Straight lines were put through the runs at 300, 700, 1075 and 1450 K. They take the two coldest runs, and further ones for as long as the framework stands, no element diffuses and the relaxed frame stays within 3 meV per atom of the coldest's (below). A line's slope is Σ (T − T̄) y / Σ (T − T̄)², where T is the temperature found and Σ (T − T̄)² = 744267 K². With y = ln V, the volume's expansion is 24.102/744267 = 32 ± 1 × 10⁻⁶/K. The same for a, b and c gives 8 ± 2, 7 ± 1 and 9 ± 2 × 10⁻⁶/K. With y the enthalpy in meV, the heat capacity is 202006/744267 = 0.2714 meV/K per atom, or 3.15 ± 0.03 k. The errors are from the blocks' errors, or from the points' scatter about the line where that is larger. These are means over that range with classical nuclei, and a classical harmonic crystal has exactly 3 k.

#### Whether it survives

The last frame of each run was relaxed at 0 K, cell and all. A crystal that only vibrated returns to its starting energy, one that gathered defects ends above it, and an end below it is a lower structure or distortion that this box can hold. The framework counts as standing if the order's mean over the atoms is over 0.2 and some element's is over 0.3.

| T (K) | O order | K order | Rb order | Ta order | Au order | Mean order | Relaxed energy (meV/atom) | Relaxed V (Å³/atom) | Atoms off their sites |
| --- | --- | --- | --- | --- | --- | --- | --- | --- | --- |
| 300 | 0.97 | 0.97 | 0.95 | 0.99 | 0.98 | 0.97 | 0.0 | 15.580 | 0 |
| 700 | 0.93 | 0.93 | 0.88 | 0.97 | 0.97 | 0.94 | 0.0 | 15.579 | 0 |
| 1075 | 0.90 | 0.88 | 0.84 | 0.96 | 0.95 | 0.91 | 0.0 | 15.578 | 0 |
| 1450 | 0.84 | 0.82 | 0.75 | 0.93 | 0.90 | 0.86 | 0.0 | 15.579 | 0 |
| 1850 | 0.78 | 0.58 | 0.65 | 0.90 | 0.67 | 0.78 | 10.3 | 15.692 | 1 O, 11 K, 4 Rb, 8 Au |

The framework stood for 50 ps at 300, 700, 1075, 1450 and 1850 K. Relaxed at 0 K, the last frame from 300, 700, 1075 and 1450 K returned to the starting structure. That from 1850 K ended 10.3 meV per atom above the starting structure, with 24 atoms more than 0.7 Å from any starting site of their element. Most K atoms were at some time over 1 Å from their first site at 1850 K, though no D was resolved. Wide swings, groups that turn or tilt, and a few hops can each do that. Most Rb atoms were at some time over 1 Å from their first site at 1850 K, though no D was resolved. Wide swings, groups that turn or tilt, and a few hops can each do that. Most Au atoms were at some time over 1 Å from their first site at 1850 K, though no D was resolved. Wide swings, groups that turn or tilt, and a few hops can each do that. No element's own diffusion was resolved while the framework stood.

#### Thermal motion

The atoms' paths were followed over the last 40 ps of each run.

The mean squared displacement of O, in Å²:

| Time (ps) | 300 K | 700 K | 1075 K | 1450 K | 1850 K |
| --- | --- | --- | --- | --- | --- |
| 0.05 | 0.036 | 0.088 | 0.135 | 0.189 | 0.240 |
| 0.10 | 0.044 | 0.106 | 0.165 | 0.231 | 0.300 |
| 0.15 | 0.046 | 0.111 | 0.174 | 0.248 | 0.326 |
| 0.25 | 0.053 | 0.130 | 0.202 | 0.290 | 0.382 |
| 0.45 | 0.054 | 0.137 | 0.215 | 0.310 | 0.423 |
| 0.75 | 0.045 | 0.117 | 0.185 | 0.265 | 0.382 |
| 1.35 | 0.047 | 0.117 | 0.187 | 0.273 | 0.372 |
| 2.30 | 0.048 | 0.122 | 0.188 | 0.271 | 0.386 |
| 4.00 | 0.048 | 0.121 | 0.186 | 0.266 | 0.384 |
| 6.00 | 0.049 | 0.120 | 0.198 | 0.271 | 0.382 |
| 8.00 | 0.048 | 0.120 | 0.184 | 0.269 | 0.392 |
| 10.00 | 0.049 | 0.120 | 0.188 | 0.270 | 0.412 |
| 12.00 | 0.048 | 0.121 | 0.190 | 0.274 | 0.403 |
| 14.00 | 0.048 | 0.126 | 0.183 | 0.281 | 0.393 |
| 16.00 | 0.049 | 0.124 | 0.188 | 0.264 | 0.391 |

The mean squared displacement of K, in Å²:

| Time (ps) | 300 K | 700 K | 1075 K | 1450 K | 1850 K |
| --- | --- | --- | --- | --- | --- |
| 0.05 | 0.040 | 0.096 | 0.145 | 0.202 | 0.249 |
| 0.10 | 0.108 | 0.259 | 0.397 | 0.564 | 0.699 |
| 0.15 | 0.132 | 0.328 | 0.523 | 0.771 | 0.982 |
| 0.25 | 0.096 | 0.262 | 0.459 | 0.736 | 1.044 |
| 0.45 | 0.104 | 0.273 | 0.477 | 0.756 | 1.163 |
| 0.75 | 0.087 | 0.233 | 0.418 | 0.690 | 1.175 |
| 1.35 | 0.098 | 0.249 | 0.448 | 0.733 | 1.267 |
| 2.30 | 0.095 | 0.252 | 0.437 | 0.712 | 1.425 |
| 4.00 | 0.094 | 0.263 | 0.433 | 0.720 | 1.658 |
| 6.00 | 0.095 | 0.256 | 0.444 | 0.728 | 1.799 |
| 8.00 | 0.093 | 0.263 | 0.427 | 0.761 | 2.006 |
| 10.00 | 0.089 | 0.242 | 0.430 | 0.758 | 2.218 |
| 12.00 | 0.089 | 0.251 | 0.431 | 0.785 | 2.323 |
| 14.00 | 0.096 | 0.237 | 0.428 | 0.811 | 2.425 |
| 16.00 | 0.094 | 0.242 | 0.431 | 0.805 | 2.395 |

The mean squared displacement of Rb, in Å²:

| Time (ps) | 300 K | 700 K | 1075 K | 1450 K | 1850 K |
| --- | --- | --- | --- | --- | --- |
| 0.05 | 0.020 | 0.047 | 0.074 | 0.099 | 0.126 |
| 0.10 | 0.066 | 0.156 | 0.244 | 0.328 | 0.414 |
| 0.15 | 0.112 | 0.269 | 0.421 | 0.570 | 0.717 |
| 0.25 | 0.163 | 0.406 | 0.632 | 0.878 | 1.099 |
| 0.45 | 0.174 | 0.444 | 0.704 | 1.002 | 1.271 |
| 0.75 | 0.116 | 0.290 | 0.495 | 0.767 | 1.139 |
| 1.35 | 0.145 | 0.361 | 0.583 | 0.829 | 1.250 |
| 2.30 | 0.136 | 0.345 | 0.554 | 0.814 | 1.384 |
| 4.00 | 0.125 | 0.347 | 0.526 | 0.819 | 1.558 |
| 6.00 | 0.131 | 0.338 | 0.527 | 0.815 | 1.710 |
| 8.00 | 0.131 | 0.329 | 0.521 | 0.783 | 1.828 |
| 10.00 | 0.124 | 0.324 | 0.525 | 0.861 | 1.885 |
| 12.00 | 0.133 | 0.339 | 0.507 | 0.836 | 2.027 |
| 14.00 | 0.127 | 0.336 | 0.536 | 0.851 | 2.067 |
| 16.00 | 0.142 | 0.325 | 0.547 | 0.813 | 2.161 |

The mean squared displacement of Ta, in Å²:

| Time (ps) | 300 K | 700 K | 1075 K | 1450 K | 1850 K |
| --- | --- | --- | --- | --- | --- |
| 0.05 | 0.008 | 0.019 | 0.029 | 0.039 | 0.050 |
| 0.10 | 0.019 | 0.045 | 0.071 | 0.099 | 0.127 |
| 0.15 | 0.025 | 0.061 | 0.098 | 0.139 | 0.181 |
| 0.25 | 0.033 | 0.082 | 0.130 | 0.186 | 0.242 |
| 0.45 | 0.031 | 0.079 | 0.124 | 0.181 | 0.249 |
| 0.75 | 0.024 | 0.066 | 0.107 | 0.149 | 0.223 |
| 1.35 | 0.025 | 0.062 | 0.102 | 0.149 | 0.206 |
| 2.30 | 0.026 | 0.067 | 0.105 | 0.150 | 0.220 |
| 4.00 | 0.025 | 0.066 | 0.104 | 0.147 | 0.218 |
| 6.00 | 0.026 | 0.065 | 0.113 | 0.148 | 0.218 |
| 8.00 | 0.025 | 0.063 | 0.104 | 0.149 | 0.219 |
| 10.00 | 0.026 | 0.062 | 0.105 | 0.149 | 0.232 |
| 12.00 | 0.025 | 0.067 | 0.108 | 0.153 | 0.237 |
| 14.00 | 0.025 | 0.068 | 0.103 | 0.155 | 0.232 |
| 16.00 | 0.025 | 0.065 | 0.105 | 0.152 | 0.212 |

The mean squared displacement of Au, in Å²:

| Time (ps) | 300 K | 700 K | 1075 K | 1450 K | 1850 K |
| --- | --- | --- | --- | --- | --- |
| 0.05 | 0.009 | 0.020 | 0.033 | 0.044 | 0.055 |
| 0.10 | 0.028 | 0.065 | 0.108 | 0.146 | 0.186 |
| 0.15 | 0.046 | 0.109 | 0.185 | 0.255 | 0.335 |
| 0.25 | 0.056 | 0.140 | 0.247 | 0.368 | 0.535 |
| 0.45 | 0.042 | 0.107 | 0.189 | 0.326 | 0.620 |
| 0.75 | 0.038 | 0.097 | 0.167 | 0.296 | 0.636 |
| 1.35 | 0.037 | 0.091 | 0.175 | 0.326 | 0.772 |
| 2.30 | 0.036 | 0.098 | 0.187 | 0.323 | 0.970 |
| 4.00 | 0.039 | 0.102 | 0.164 | 0.341 | 1.303 |
| 6.00 | 0.038 | 0.095 | 0.169 | 0.361 | 1.628 |
| 8.00 | 0.038 | 0.098 | 0.174 | 0.372 | 1.852 |
| 10.00 | 0.041 | 0.095 | 0.174 | 0.376 | 1.978 |
| 12.00 | 0.039 | 0.094 | 0.180 | 0.390 | 2.200 |
| 14.00 | 0.039 | 0.101 | 0.171 | 0.401 | 2.432 |
| 16.00 | 0.039 | 0.097 | 0.176 | 0.346 | 2.545 |

U is the variance of an atom's position along one direction, for the atoms that kept to one site, with their mean position over each picosecond within 1 Å of it, and B = 8π²U is the thermal factor that diffraction would measure. Their errors are from the scatter among copies of one site, and from how far the run was off its temperature, and are doubled, since the copies don't move independently. The counts and the furthest move compare an atom's mean position in the last picosecond with that in the first, so they leave out vibration and fast turning. D is a sixth of the slope of the mean squared displacement, between a tenth and four tenths of the run. It is resolved if it's over three times its error, from resampling the atoms, and ten atoms went beyond 2 Å, or if it's over twice its error and five went beyond 6 Å. The element then diffuses if two went beyond 6 Å, and otherwise D is an upper limit. Short of that, it changes place if any atom went beyond 2 Å, and strays if over a quarter of its atoms didn't keep to one site. Otherwise it vibrates, off its site if half its atoms ended over 0.5 Å from any.

| T (K) | Element | Atoms | Kept one site | Median from a site (Å) | U (Å²) | B (Å²) | Over 2 Å | Over 6 Å | Furthest (Å) | D (cm²/s) | Verdict |
| --- | --- | --- | --- | --- | --- | --- | --- | --- | --- | --- | --- |
| 300 | O | 288 | 288 | 0.02 | 0.0080 ± 0.0002 | 0.63 ± 0.02 | 0 | 0 | 0.1 | not resolved | vibrates |
| 300 | K | 32 | 32 | 0.04 | 0.0158 ± 0.0006 | 1.24 ± 0.04 | 0 | 0 | 0.1 | not resolved | vibrates |
| 300 | Rb | 32 | 32 | 0.04 | 0.0217 ± 0.0013 | 1.71 ± 0.10 | 0 | 0 | 0.2 | not resolved | vibrates |
| 300 | Ta | 96 | 96 | 0.02 | 0.0043 ± 0.0001 | 0.34 ± 0.01 | 0 | 0 | 0.1 | not resolved | vibrates |
| 300 | Au | 32 | 32 | 0.02 | 0.0065 ± 0.0003 | 0.51 ± 0.02 | 0 | 0 | 0.1 | not resolved | vibrates |
| 700 | O | 288 | 288 | 0.05 | 0.0201 ± 0.0005 | 1.59 ± 0.04 | 0 | 0 | 0.2 | not resolved | vibrates |
| 700 | K | 32 | 32 | 0.06 | 0.0418 ± 0.0015 | 3.30 ± 0.12 | 0 | 0 | 0.2 | not resolved | vibrates |
| 700 | Rb | 32 | 32 | 0.08 | 0.0556 ± 0.0031 | 4.39 ± 0.24 | 0 | 0 | 0.4 | not resolved | vibrates |
| 700 | Ta | 96 | 96 | 0.04 | 0.0110 ± 0.0003 | 0.87 ± 0.02 | 0 | 0 | 0.1 | not resolved | vibrates |
| 700 | Au | 32 | 32 | 0.03 | 0.0164 ± 0.0006 | 1.30 ± 0.04 | 0 | 0 | 0.1 | not resolved | vibrates |
| 1075 | O | 288 | 288 | 0.06 | 0.0314 ± 0.0004 | 2.48 ± 0.03 | 0 | 0 | 0.1 | not resolved | vibrates |
| 1075 | K | 32 | 32 | 0.11 | 0.0731 ± 0.0024 | 5.77 ± 0.19 | 0 | 0 | 0.3 | not resolved | vibrates |
| 1075 | Rb | 32 | 32 | 0.12 | 0.0900 ± 0.0033 | 7.11 ± 0.26 | 0 | 0 | 0.4 | not resolved | vibrates |
| 1075 | Ta | 96 | 96 | 0.04 | 0.0175 ± 0.0002 | 1.38 ± 0.02 | 0 | 0 | 0.1 | not resolved | vibrates |
| 1075 | Au | 32 | 32 | 0.05 | 0.0287 ± 0.0009 | 2.27 ± 0.07 | 0 | 0 | 0.1 | not resolved | vibrates |
| 1450 | O | 288 | 288 | 0.10 | 0.0454 ± 0.0004 | 3.58 ± 0.03 | 0 | 0 | 0.4 | not resolved | vibrates |
| 1450 | K | 32 | 29 | 0.15 | 0.1175 ± 0.0048 | 9.28 ± 0.38 | 0 | 0 | 0.7 | not resolved | vibrates |
| 1450 | Rb | 32 | 29 | 0.17 | 0.1303 ± 0.0049 | 10.29 ± 0.39 | 0 | 0 | 0.4 | not resolved | vibrates |
| 1450 | Ta | 96 | 96 | 0.06 | 0.0253 ± 0.0003 | 1.99 ± 0.03 | 0 | 0 | 0.2 | not resolved | vibrates |
| 1450 | Au | 32 | 28 | 0.08 | 0.0448 ± 0.0022 | 3.53 ± 0.17 | 0 | 0 | 0.2 | not resolved | vibrates |
| 1850 | O | 288 | 288 | 0.16 | 0.0653 ± 0.0016 | 5.15 ± 0.12 | 0 | 0 | 0.6 | not resolved | vibrates |
| 1850 | K | 32 | 9 | 0.52 | 0.1631 ± 0.0093 | 12.88 ± 0.74 | 8 | 0 | 4.2 | not resolved | changes place |
| 1850 | Rb | 32 | 14 | 0.25 | 0.1603 ± 0.0076 | 12.66 ± 0.60 | 5 | 0 | 3.5 | not resolved | changes place |
| 1850 | Ta | 96 | 96 | 0.13 | 0.0372 ± 0.0010 | 2.94 ± 0.08 | 0 | 0 | 0.4 | not resolved | vibrates |
| 1850 | Au | 32 | 9 | 0.16 | 0.0652 ± 0.0065 | 5.15 ± 0.51 | 7 | 1 | 7.6 | not resolved | changes place |

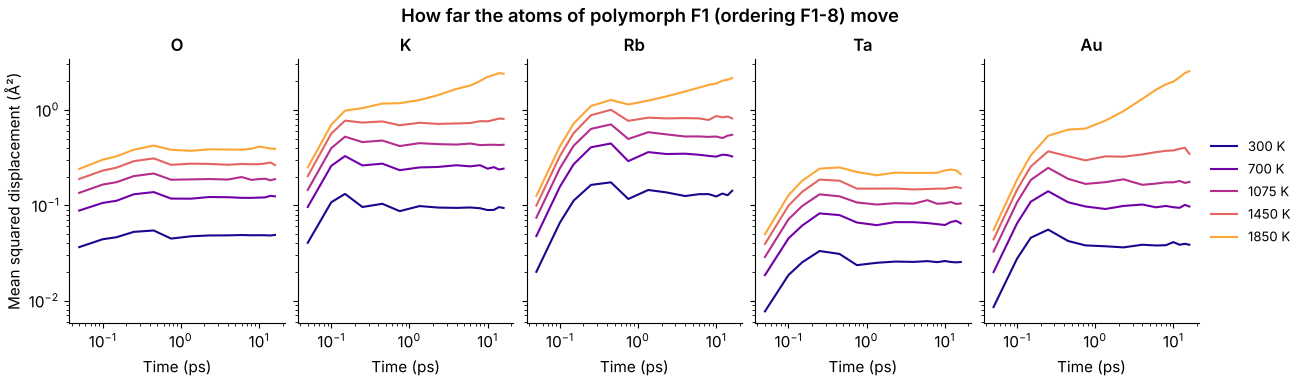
Each element's mean squared displacement against time in polymorph F1 (ordering F1-8), with no defects put in. A level line is bounded motion, such as vibration or a group's turning, and one that keeps rising is hopping, diffusion or the sliding of layers or chains.

#### Radial distributions

g(r) is the density of one element's atoms at a distance r from another's, over their mean density. It was gathered in the mean cell in steps of 0.05 Å, and is printed in steps of 0.1 Å from the first that isn't empty.

At 300 K:

| r (Å) | O–O | O–K | O–Rb | O–Ta | O–Au | K–K | K–Rb | K–Ta | K–Au | Rb–Rb | Rb–Ta | Rb–Au | Ta–Ta | Ta–Au | Au–Au |
| --- | --- | --- | --- | --- | --- | --- | --- | --- | --- | --- | --- | --- | --- | --- | --- |
| 1.75 | 0 | 0 | 0 | 1.52 | 0 | 0 | 0 | 0 | 0 | 0 | 0 | 0 | 0 | 0 | 0 |
| 1.85 | 0 | 0 | 0 | 6.28 | 0.01 | 0 | 0 | 0 | 0 | 0 | 0 | 0 | 0 | 0 | 0 |
| 1.95 | 0 | 0 | 0 | 10.08 | 2.35 | 0 | 0 | 0 | 0 | 0 | 0 | 0 | 0 | 0 | 0 |
| 2.05 | 0 | 0 | 0 | 7.95 | 6.30 | 0 | 0 | 0 | 0 | 0 | 0 | 0 | 0 | 0 | 0 |
| 2.15 | 0 | 0 | 0 | 3.64 | 1.30 | 0 | 0 | 0 | 0 | 0 | 0 | 0 | 0 | 0 | 0 |
| 2.25 | 0 | 0 | 0 | 1.09 | 0.04 | 0 | 0 | 0 | 0 | 0 | 0 | 0 | 0 | 0 | 0 |
| 2.35 | 0.01 | 0.02 | 0 | 0.57 | 0 | 0 | 0 | 0 | 0 | 0 | 0 | 0 | 0 | 0 | 0 |
| 2.45 | 0.30 | 0.63 | 0.05 | 0.19 | 0 | 0 | 0 | 0 | 0 | 0 | 0 | 0 | 0 | 0 | 0 |
| 2.55 | 1.41 | 2.40 | 0.59 | 0.03 | 0 | 0 | 0 | 0 | 0 | 0 | 0 | 0 | 0 | 0 | 0 |
| 2.65 | 1.91 | 3.67 | 2.39 | 0 | 0 | 0 | 0 | 0 | 0 | 0 | 0 | 0 | 0 | 0 | 0.07 |
| 2.75 | 3.65 | 3.15 | 2.96 | 0 | 0 | 0 | 0 | 0 | 0 | 0 | 0 | 0 | 0 | 0 | 0.79 |
| 2.85 | 5.12 | 2.16 | 2.69 | 0 | 0 | 0 | 0 | 0 | 0 | 0 | 0 | 0 | 0 | 0 | 10.62 |
| 2.95 | 3.88 | 1.33 | 1.94 | 0 | 0.01 | 0 | 0 | 0 | 0 | 0 | 0 | 0 | 0 | 0 | 22.20 |
| 3.05 | 1.86 | 0.95 | 1.73 | 0 | 0.08 | 0 | 0 | 0 | 0.01 | 0 | 0 | 0 | 0.02 | 0 | 14.60 |
| 3.15 | 0.61 | 0.79 | 1.49 | 0 | 0.40 | 0 | 0.08 | 0.01 | 0.13 | 0.09 | 0 | 0.01 | 1.30 | 0 | 4.04 |
| 3.25 | 0.26 | 0.74 | 1.29 | 0 | 1.13 | 0 | 0.21 | 0.22 | 1.34 | 0.55 | 0.09 | 0.09 | 6.77 | 0.04 | 0.54 |
| 3.35 | 0.16 | 0.81 | 1.19 | 0.03 | 2.15 | 0 | 0.87 | 0.64 | 3.04 | 1.52 | 0.55 | 0.61 | 5.52 | 0.57 | 0.06 |
| 3.45 | 0.11 | 0.79 | 1.11 | 0.23 | 2.70 | 0.02 | 1.34 | 1.03 | 5.40 | 2.62 | 1.32 | 1.42 | 0.77 | 2.46 | 0 |
| 3.55 | 0.12 | 0.76 | 0.99 | 0.80 | 2.63 | 0.18 | 1.77 | 1.74 | 5.70 | 3.23 | 1.99 | 2.08 | 0.02 | 5.32 | 0 |
| 3.65 | 0.21 | 0.66 | 0.99 | 1.15 | 2.43 | 0.74 | 2.41 | 3.08 | 4.12 | 2.81 | 2.68 | 1.95 | 0.03 | 5.52 | 0 |
| 3.75 | 0.34 | 0.53 | 0.94 | 1.23 | 2.17 | 1.50 | 2.74 | 3.98 | 1.91 | 2.99 | 3.06 | 0.89 | 1.49 | 3.15 | 0 |
| 3.85 | 0.85 | 0.49 | 0.76 | 0.96 | 1.43 | 1.85 | 2.61 | 3.38 | 0.72 | 3.04 | 2.72 | 0.24 | 5.46 | 1.39 | 0 |
| 3.95 | 1.57 | 0.53 | 0.60 | 0.64 | 0.70 | 1.37 | 2.51 | 2.68 | 0.14 | 2.14 | 2.04 | 0.03 | 1.42 | 0.45 | 0 |
| 4.05 | 1.13 | 0.53 | 0.58 | 0.48 | 0.37 | 0.83 | 1.61 | 2.41 | 0.01 | 1.69 | 1.94 | 0.01 | 0.03 | 0.09 | 0 |
| 4.15 | 0.63 | 0.59 | 0.57 | 0.71 | 0.52 | 0.74 | 1.37 | 2.40 | 0.06 | 1.48 | 2.46 | 0 | 0 | 0.29 | 0 |
| 4.25 | 0.50 | 0.70 | 0.58 | 1.16 | 0.98 | 0.96 | 1.59 | 2.52 | 0.19 | 1.58 | 3.36 | 0 | 0 | 0.77 | 0 |
| 4.35 | 0.47 | 1.02 | 0.66 | 1.63 | 1.42 | 1.53 | 1.88 | 2.43 | 0.54 | 1.72 | 3.18 | 0 | 0 | 1.61 | 0 |
| 4.45 | 0.48 | 1.31 | 0.68 | 1.82 | 1.45 | 1.83 | 2.07 | 1.90 | 0.86 | 1.56 | 2.38 | 0 | 0 | 2.18 | 0 |
| 4.55 | 0.58 | 1.50 | 0.75 | 1.80 | 1.18 | 1.57 | 2.19 | 0.86 | 0.98 | 1.20 | 1.42 | 0 | 0 | 2.84 | 0 |
| 4.65 | 0.62 | 1.60 | 0.77 | 2.10 | 1.06 | 1.24 | 1.77 | 0.26 | 1.08 | 0.85 | 0.78 | 0.01 | 0.09 | 2.44 | 0 |
| 4.75 | 0.83 | 1.42 | 0.93 | 1.92 | 1.04 | 0.71 | 1.03 | 0.07 | 0.95 | 0.63 | 0.36 | 0.02 | 0.55 | 1.43 | 0 |
| 4.85 | 1.38 | 1.20 | 1.12 | 1.25 | 0.89 | 0.41 | 0.78 | 0.01 | 0.90 | 0.44 | 0.17 | 0.03 | 1.16 | 0.88 | 0.01 |
| 4.95 | 1.87 | 1.16 | 1.32 | 0.55 | 0.44 | 0.12 | 0.64 | 0 | 1.00 | 0.30 | 0.14 | 0.16 | 0.72 | 0.94 | 0.23 |
| 5.05 | 1.84 | 1.35 | 1.38 | 0.24 | 0.22 | 0.06 | 0.40 | 0 | 1.02 | 0.40 | 0.18 | 0.31 | 0.37 | 0.79 | 0.80 |
| 5.15 | 1.52 | 1.52 | 1.53 | 0.24 | 0.39 | 0.01 | 0.21 | 0 | 1.01 | 0.55 | 0.24 | 0.61 | 0.99 | 0.37 | 1.22 |
| 5.25 | 1.22 | 1.54 | 1.55 | 0.33 | 0.83 | 0 | 0.10 | 0.01 | 0.91 | 0.40 | 0.28 | 0.82 | 1.27 | 0.05 | 0.87 |
| 5.35 | 1.00 | 1.45 | 1.48 | 0.50 | 1.14 | 0 | 0.03 | 0.03 | 1.14 | 0.50 | 0.20 | 1.19 | 0.72 | 0 | 0.30 |
| 5.45 | 0.78 | 1.47 | 1.33 | 0.74 | 1.34 | 0 | 0.01 | 0.10 | 1.33 | 0.36 | 0.17 | 1.70 | 0.27 | 0 | 0.09 |
| 5.55 | 0.75 | 1.27 | 1.11 | 0.73 | 1.08 | 0 | 0.03 | 0.32 | 1.45 | 0.34 | 0.17 | 1.89 | 0.43 | 0.04 | 0.03 |
| 5.65 | 0.78 | 1.02 | 0.93 | 0.68 | 0.83 | 0.01 | 0.08 | 0.83 | 1.59 | 0.21 | 0.28 | 1.42 | 0.88 | 0.29 | 0.15 |
| 5.75 | 0.80 | 0.86 | 0.93 | 0.83 | 0.96 | 0.01 | 0.34 | 1.41 | 1.59 | 0.13 | 0.36 | 0.80 | 0.50 | 0.87 | 0.59 |
| 5.85 | 0.84 | 0.74 | 1.03 | 1.14 | 0.95 | 0.08 | 0.65 | 1.90 | 1.46 | 0.12 | 0.46 | 0.54 | 0.13 | 1.05 | 0.94 |
| 5.95 | 0.78 | 0.72 | 1.15 | 1.42 | 0.94 | 0.21 | 0.95 | 2.01 | 1.53 | 0.21 | 0.49 | 0.57 | 0.15 | 0.95 | 0.78 |

At 700 K:

| r (Å) | O–O | O–K | O–Rb | O–Ta | O–Au | K–K | K–Rb | K–Ta | K–Au | Rb–Rb | Rb–Ta | Rb–Au | Ta–Ta | Ta–Au | Au–Au |
| --- | --- | --- | --- | --- | --- | --- | --- | --- | --- | --- | --- | --- | --- | --- | --- |
| 1.65 | 0 | 0 | 0 | 0.02 | 0 | 0 | 0 | 0 | 0 | 0 | 0 | 0 | 0 | 0 | 0 |
| 1.75 | 0 | 0 | 0 | 1.71 | 0 | 0 | 0 | 0 | 0 | 0 | 0 | 0 | 0 | 0 | 0 |
| 1.85 | 0 | 0 | 0 | 6.53 | 0.16 | 0 | 0 | 0 | 0 | 0 | 0 | 0 | 0 | 0 | 0 |
| 1.95 | 0 | 0 | 0 | 9.49 | 2.50 | 0 | 0 | 0 | 0 | 0 | 0 | 0 | 0 | 0 | 0 |
| 2.05 | 0 | 0 | 0 | 7.40 | 4.78 | 0 | 0 | 0 | 0 | 0 | 0 | 0 | 0 | 0 | 0 |
| 2.15 | 0 | 0 | 0 | 3.74 | 2.13 | 0 | 0 | 0 | 0 | 0 | 0 | 0 | 0 | 0 | 0 |
| 2.25 | 0 | 0.02 | 0 | 1.62 | 0.36 | 0 | 0 | 0 | 0 | 0 | 0 | 0 | 0 | 0 | 0 |
| 2.35 | 0.07 | 0.31 | 0.04 | 0.65 | 0.05 | 0 | 0 | 0 | 0 | 0 | 0 | 0 | 0 | 0 | 0 |
| 2.45 | 0.55 | 1.14 | 0.32 | 0.26 | 0 | 0 | 0 | 0 | 0 | 0 | 0 | 0 | 0 | 0 | 0 |
| 2.55 | 1.37 | 2.22 | 1.09 | 0.09 | 0 | 0 | 0 | 0 | 0 | 0 | 0 | 0 | 0 | 0 | 0 |
| 2.65 | 2.27 | 2.72 | 2.01 | 0.03 | 0 | 0 | 0 | 0 | 0 | 0 | 0 | 0 | 0 | 0 | 0.83 |
| 2.75 | 3.52 | 2.55 | 2.52 | 0.01 | 0 | 0 | 0 | 0 | 0 | 0 | 0 | 0 | 0 | 0 | 5.04 |
| 2.85 | 4.20 | 2.07 | 2.41 | 0 | 0.04 | 0 | 0 | 0 | 0 | 0 | 0 | 0 | 0 | 0 | 11.08 |
| 2.95 | 3.55 | 1.70 | 1.93 | 0 | 0.12 | 0 | 0.05 | 0 | 0.05 | 0.03 | 0 | 0 | 0 | 0 | 14.20 |
| 3.05 | 2.11 | 1.20 | 1.63 | 0 | 0.32 | 0 | 0.09 | 0.02 | 0.31 | 0.13 | 0 | 0.04 | 0.20 | 0 | 11.64 |
| 3.15 | 0.98 | 0.97 | 1.56 | 0.01 | 0.72 | 0.02 | 0.26 | 0.08 | 1.11 | 0.41 | 0.03 | 0.18 | 1.80 | 0.08 | 6.76 |
| 3.25 | 0.40 | 0.83 | 1.32 | 0.02 | 1.20 | 0.05 | 0.57 | 0.24 | 1.96 | 0.92 | 0.17 | 0.29 | 5.03 | 0.32 | 2.82 |
| 3.35 | 0.22 | 0.84 | 1.24 | 0.12 | 1.76 | 0.04 | 1.04 | 0.65 | 3.00 | 2.16 | 0.65 | 0.87 | 5.24 | 1.06 | 0.70 |
| 3.45 | 0.16 | 0.74 | 1.11 | 0.34 | 2.26 | 0.22 | 1.62 | 1.37 | 3.83 | 2.26 | 1.39 | 1.27 | 1.91 | 2.50 | 0.24 |
| 3.55 | 0.15 | 0.67 | 1.01 | 0.69 | 2.27 | 0.39 | 2.23 | 1.93 | 4.13 | 2.76 | 1.91 | 1.50 | 0.27 | 4.15 | 0 |
| 3.65 | 0.20 | 0.70 | 0.95 | 0.96 | 2.17 | 0.89 | 2.12 | 2.61 | 3.29 | 2.73 | 2.54 | 1.43 | 0.23 | 4.57 | 0 |
| 3.75 | 0.37 | 0.63 | 0.89 | 1.10 | 2.00 | 1.23 | 2.03 | 3.19 | 2.55 | 2.85 | 2.73 | 0.97 | 1.98 | 3.37 | 0 |
| 3.85 | 0.84 | 0.59 | 0.75 | 0.97 | 1.54 | 1.22 | 2.20 | 3.09 | 1.26 | 2.23 | 2.66 | 0.59 | 3.95 | 1.83 | 0 |
| 3.95 | 1.32 | 0.53 | 0.71 | 0.76 | 1.03 | 1.29 | 2.04 | 2.95 | 0.85 | 2.03 | 2.28 | 0.17 | 2.01 | 0.88 | 0 |
| 4.05 | 1.12 | 0.63 | 0.69 | 0.67 | 0.72 | 1.07 | 1.98 | 2.51 | 0.38 | 1.72 | 2.35 | 0.07 | 0.32 | 0.40 | 0 |
| 4.15 | 0.74 | 0.69 | 0.65 | 0.79 | 0.69 | 1.28 | 2.01 | 2.55 | 0.51 | 1.99 | 2.32 | 0.02 | 0.02 | 0.51 | 0 |
| 4.25 | 0.53 | 0.80 | 0.59 | 1.10 | 1.01 | 1.23 | 1.78 | 2.44 | 0.43 | 1.65 | 2.56 | 0 | 0 | 0.79 | 0 |
| 4.35 | 0.51 | 0.95 | 0.60 | 1.47 | 1.31 | 1.18 | 1.72 | 2.11 | 0.61 | 1.24 | 2.53 | 0 | 0 | 1.37 | 0 |
| 4.45 | 0.51 | 1.13 | 0.63 | 1.73 | 1.32 | 1.12 | 1.63 | 1.62 | 0.66 | 1.17 | 2.18 | 0.01 | 0.01 | 1.98 | 0 |
| 4.55 | 0.60 | 1.29 | 0.73 | 1.87 | 1.24 | 1.13 | 1.52 | 1.18 | 0.76 | 0.99 | 1.66 | 0.03 | 0.04 | 2.26 | 0 |
| 4.65 | 0.73 | 1.37 | 0.86 | 1.94 | 1.10 | 0.99 | 1.36 | 0.59 | 0.81 | 1.04 | 1.12 | 0.04 | 0.21 | 2.22 | 0 |
| 4.75 | 0.97 | 1.41 | 0.98 | 1.77 | 0.93 | 0.77 | 1.18 | 0.35 | 0.84 | 0.83 | 0.68 | 0.06 | 0.50 | 1.69 | 0.05 |
| 4.85 | 1.29 | 1.40 | 1.15 | 1.30 | 0.78 | 0.54 | 0.96 | 0.11 | 0.94 | 0.80 | 0.45 | 0.14 | 0.83 | 1.17 | 0.14 |
| 4.95 | 1.57 | 1.36 | 1.26 | 0.77 | 0.59 | 0.35 | 0.71 | 0.05 | 0.87 | 0.70 | 0.33 | 0.25 | 0.80 | 0.99 | 0.38 |
| 5.05 | 1.67 | 1.38 | 1.32 | 0.40 | 0.46 | 0.33 | 0.52 | 0.02 | 1.10 | 0.50 | 0.30 | 0.40 | 0.66 | 0.74 | 0.67 |
| 5.15 | 1.51 | 1.41 | 1.53 | 0.28 | 0.50 | 0.21 | 0.32 | 0.03 | 0.91 | 0.40 | 0.23 | 0.62 | 0.87 | 0.48 | 0.84 |
| 5.25 | 1.26 | 1.45 | 1.44 | 0.32 | 0.76 | 0.09 | 0.28 | 0.07 | 1.14 | 0.34 | 0.24 | 0.90 | 1.00 | 0.25 | 0.73 |
| 5.35 | 1.01 | 1.43 | 1.40 | 0.45 | 0.98 | 0.06 | 0.24 | 0.13 | 1.27 | 0.47 | 0.26 | 1.22 | 0.75 | 0.07 | 0.46 |
| 5.45 | 0.90 | 1.32 | 1.35 | 0.58 | 1.12 | 0.02 | 0.14 | 0.30 | 1.34 | 0.30 | 0.23 | 1.31 | 0.52 | 0.05 | 0.19 |
| 5.55 | 0.84 | 1.21 | 1.21 | 0.70 | 1.08 | 0.04 | 0.14 | 0.57 | 1.38 | 0.29 | 0.25 | 1.30 | 0.51 | 0.11 | 0.14 |
| 5.65 | 0.82 | 1.08 | 1.13 | 0.77 | 0.98 | 0.07 | 0.28 | 0.84 | 1.50 | 0.31 | 0.31 | 1.19 | 0.64 | 0.36 | 0.24 |
| 5.75 | 0.81 | 0.95 | 1.05 | 0.95 | 0.93 | 0.12 | 0.44 | 1.19 | 1.46 | 0.28 | 0.34 | 1.16 | 0.51 | 0.65 | 0.55 |
| 5.85 | 0.80 | 0.82 | 1.01 | 1.12 | 0.95 | 0.22 | 0.73 | 1.45 | 1.50 | 0.32 | 0.41 | 0.99 | 0.23 | 0.94 | 0.84 |
| 5.95 | 0.77 | 0.77 | 1.04 | 1.21 | 1.08 | 0.43 | 0.89 | 1.60 | 1.29 | 0.46 | 0.52 | 1.11 | 0.16 | 0.99 | 0.57 |

At 1075 K:

| r (Å) | O–O | O–K | O–Rb | O–Ta | O–Au | K–K | K–Rb | K–Ta | K–Au | Rb–Rb | Rb–Ta | Rb–Au | Ta–Ta | Ta–Au | Au–Au |
| --- | --- | --- | --- | --- | --- | --- | --- | --- | --- | --- | --- | --- | --- | --- | --- |
| 1.65 | 0 | 0 | 0 | 0.03 | 0 | 0 | 0 | 0 | 0 | 0 | 0 | 0 | 0 | 0 | 0 |
| 1.75 | 0 | 0 | 0 | 2.03 | 0 | 0 | 0 | 0 | 0 | 0 | 0 | 0 | 0 | 0 | 0 |
| 1.85 | 0 | 0 | 0 | 6.68 | 0.25 | 0 | 0 | 0 | 0 | 0 | 0 | 0 | 0 | 0 | 0 |
| 1.95 | 0 | 0 | 0 | 8.96 | 2.52 | 0 | 0 | 0 | 0 | 0 | 0 | 0 | 0 | 0 | 0 |
| 2.05 | 0 | 0 | 0 | 6.90 | 4.12 | 0 | 0 | 0 | 0 | 0 | 0 | 0 | 0 | 0 | 0 |
| 2.15 | 0 | 0.01 | 0 | 3.79 | 2.27 | 0 | 0 | 0 | 0 | 0 | 0 | 0 | 0 | 0 | 0 |
| 2.25 | 0.01 | 0.11 | 0.01 | 1.83 | 0.66 | 0 | 0 | 0 | 0 | 0 | 0 | 0 | 0 | 0 | 0 |
| 2.35 | 0.16 | 0.57 | 0.11 | 0.85 | 0.13 | 0 | 0 | 0 | 0 | 0 | 0 | 0 | 0 | 0 | 0 |
| 2.45 | 0.63 | 1.23 | 0.46 | 0.36 | 0.03 | 0 | 0 | 0 | 0 | 0 | 0 | 0 | 0 | 0 | 0 |
| 2.55 | 1.48 | 2.05 | 1.25 | 0.16 | 0.01 | 0 | 0 | 0 | 0 | 0 | 0 | 0 | 0 | 0 | 0.29 |
| 2.65 | 2.42 | 2.24 | 1.97 | 0.07 | 0.01 | 0 | 0 | 0 | 0 | 0 | 0 | 0 | 0 | 0 | 2.03 |
| 2.75 | 3.32 | 2.34 | 2.34 | 0.03 | 0.02 | 0 | 0.03 | 0 | 0 | 0 | 0 | 0 | 0 | 0 | 5.97 |
| 2.85 | 3.69 | 2.01 | 2.17 | 0.01 | 0.07 | 0.03 | 0 | 0 | 0.06 | 0.06 | 0 | 0 | 0 | 0 | 10.51 |
| 2.95 | 3.23 | 1.63 | 1.93 | 0 | 0.23 | 0 | 0.10 | 0 | 0.23 | 0.11 | 0 | 0.03 | 0.01 | 0.01 | 10.78 |
| 3.05 | 2.17 | 1.32 | 1.67 | 0 | 0.45 | 0 | 0.25 | 0.02 | 0.53 | 0.44 | 0 | 0.09 | 0.28 | 0.04 | 9.36 |
| 3.15 | 1.23 | 1.10 | 1.53 | 0.01 | 0.85 | 0.02 | 0.51 | 0.15 | 1.22 | 1.04 | 0.08 | 0.29 | 1.72 | 0.17 | 6.86 |
| 3.25 | 0.60 | 1.00 | 1.34 | 0.05 | 1.19 | 0.07 | 0.84 | 0.36 | 2.09 | 1.27 | 0.33 | 0.53 | 4.42 | 0.47 | 3.89 |
| 3.35 | 0.31 | 0.80 | 1.20 | 0.14 | 1.56 | 0.13 | 1.19 | 0.85 | 2.82 | 1.81 | 0.77 | 0.85 | 4.60 | 1.21 | 2.31 |
| 3.45 | 0.21 | 0.77 | 1.07 | 0.35 | 1.82 | 0.22 | 1.42 | 1.27 | 3.32 | 2.30 | 1.30 | 1.12 | 2.55 | 2.37 | 0.91 |
| 3.55 | 0.18 | 0.76 | 1.00 | 0.64 | 2.07 | 0.34 | 2.13 | 1.94 | 3.58 | 2.53 | 1.94 | 1.35 | 0.82 | 3.66 | 0.25 |
| 3.65 | 0.23 | 0.68 | 0.92 | 0.83 | 2.04 | 0.72 | 2.06 | 2.43 | 3.01 | 2.61 | 2.28 | 1.23 | 0.57 | 4.03 | 0.18 |
| 3.75 | 0.44 | 0.63 | 0.86 | 0.97 | 1.91 | 0.73 | 2.51 | 2.90 | 2.26 | 2.59 | 2.55 | 0.77 | 2.03 | 3.16 | 0.03 |
| 3.85 | 0.81 | 0.60 | 0.86 | 0.97 | 1.54 | 1.10 | 1.92 | 2.87 | 1.43 | 2.26 | 2.56 | 0.57 | 3.24 | 2.23 | 0 |
| 3.95 | 1.14 | 0.62 | 0.72 | 0.84 | 1.24 | 1.26 | 2.06 | 2.88 | 1.21 | 2.07 | 2.36 | 0.32 | 2.07 | 1.23 | 0 |
| 4.05 | 1.07 | 0.70 | 0.66 | 0.83 | 0.95 | 1.37 | 1.85 | 2.65 | 0.74 | 1.52 | 2.41 | 0.17 | 0.64 | 0.73 | 0 |
| 4.15 | 0.81 | 0.68 | 0.64 | 0.89 | 0.90 | 1.20 | 1.77 | 2.38 | 0.64 | 1.61 | 2.27 | 0.10 | 0.09 | 0.67 | 0 |
| 4.25 | 0.60 | 0.85 | 0.63 | 1.11 | 1.05 | 1.21 | 1.65 | 2.26 | 0.59 | 1.54 | 2.32 | 0.09 | 0.01 | 0.94 | 0 |
| 4.35 | 0.54 | 0.91 | 0.61 | 1.41 | 1.18 | 1.33 | 1.64 | 1.93 | 0.65 | 1.31 | 2.26 | 0.01 | 0 | 1.31 | 0 |
| 4.45 | 0.56 | 1.07 | 0.69 | 1.65 | 1.27 | 1.09 | 1.52 | 1.70 | 0.66 | 1.16 | 2.04 | 0.02 | 0.01 | 1.57 | 0 |
| 4.55 | 0.62 | 1.20 | 0.73 | 1.76 | 1.23 | 1.17 | 1.51 | 1.27 | 0.81 | 1.01 | 1.66 | 0.03 | 0.06 | 1.85 | 0 |
| 4.65 | 0.76 | 1.27 | 0.85 | 1.84 | 1.06 | 1.00 | 1.38 | 0.77 | 0.79 | 0.95 | 1.24 | 0.08 | 0.23 | 1.98 | 0.04 |
| 4.75 | 0.97 | 1.35 | 0.99 | 1.69 | 0.96 | 0.70 | 1.07 | 0.49 | 0.87 | 0.73 | 0.92 | 0.13 | 0.44 | 1.75 | 0.12 |
| 4.85 | 1.22 | 1.37 | 1.14 | 1.31 | 0.78 | 0.60 | 0.88 | 0.33 | 0.81 | 0.77 | 0.59 | 0.18 | 0.65 | 1.43 | 0.17 |
| 4.95 | 1.44 | 1.40 | 1.27 | 0.87 | 0.67 | 0.48 | 0.72 | 0.18 | 0.76 | 0.72 | 0.48 | 0.31 | 0.81 | 1.06 | 0.38 |
| 5.05 | 1.53 | 1.42 | 1.38 | 0.54 | 0.55 | 0.32 | 0.60 | 0.11 | 1.02 | 0.68 | 0.33 | 0.43 | 0.82 | 0.79 | 0.45 |
| 5.15 | 1.43 | 1.41 | 1.45 | 0.36 | 0.56 | 0.22 | 0.47 | 0.08 | 1.14 | 0.59 | 0.30 | 0.63 | 0.92 | 0.58 | 0.70 |
| 5.25 | 1.27 | 1.43 | 1.42 | 0.35 | 0.75 | 0.19 | 0.36 | 0.13 | 1.07 | 0.54 | 0.28 | 0.87 | 0.85 | 0.34 | 0.61 |
| 5.35 | 1.09 | 1.35 | 1.40 | 0.44 | 0.89 | 0.10 | 0.32 | 0.20 | 1.12 | 0.40 | 0.26 | 1.13 | 0.77 | 0.19 | 0.55 |
| 5.45 | 0.99 | 1.29 | 1.33 | 0.54 | 1.05 | 0.07 | 0.26 | 0.40 | 1.29 | 0.41 | 0.24 | 1.24 | 0.58 | 0.13 | 0.32 |
| 5.55 | 0.90 | 1.21 | 1.21 | 0.67 | 1.05 | 0.10 | 0.35 | 0.62 | 1.34 | 0.36 | 0.31 | 1.19 | 0.52 | 0.21 | 0.35 |
| 5.65 | 0.83 | 1.08 | 1.11 | 0.79 | 0.99 | 0.15 | 0.38 | 0.83 | 1.40 | 0.30 | 0.32 | 1.17 | 0.55 | 0.32 | 0.41 |
| 5.75 | 0.82 | 0.97 | 1.07 | 0.94 | 0.97 | 0.25 | 0.56 | 1.05 | 1.27 | 0.30 | 0.36 | 1.09 | 0.49 | 0.59 | 0.44 |
| 5.85 | 0.78 | 0.92 | 1.05 | 1.09 | 1.03 | 0.36 | 0.73 | 1.26 | 1.49 | 0.50 | 0.46 | 1.26 | 0.32 | 0.84 | 0.58 |
| 5.95 | 0.79 | 0.85 | 1.03 | 1.15 | 1.08 | 0.46 | 0.90 | 1.39 | 1.42 | 0.46 | 0.55 | 1.23 | 0.24 | 0.95 | 0.54 |

At 1450 K:

| r (Å) | O–O | O–K | O–Rb | O–Ta | O–Au | K–K | K–Rb | K–Ta | K–Au | Rb–Rb | Rb–Ta | Rb–Au | Ta–Ta | Ta–Au | Au–Au |
| --- | --- | --- | --- | --- | --- | --- | --- | --- | --- | --- | --- | --- | --- | --- | --- |
| 1.65 | 0 | 0 | 0 | 0.12 | 0 | 0 | 0 | 0 | 0 | 0 | 0 | 0 | 0 | 0 | 0 |
| 1.75 | 0 | 0 | 0 | 2.30 | 0.01 | 0 | 0 | 0 | 0 | 0 | 0 | 0 | 0 | 0 | 0 |
| 1.85 | 0 | 0 | 0 | 6.75 | 0.37 | 0 | 0 | 0 | 0 | 0 | 0 | 0 | 0 | 0 | 0 |
| 1.95 | 0 | 0 | 0 | 8.65 | 2.27 | 0 | 0 | 0 | 0 | 0 | 0 | 0 | 0 | 0 | 0 |
| 2.05 | 0 | 0 | 0 | 6.52 | 3.25 | 0 | 0 | 0 | 0 | 0 | 0 | 0 | 0 | 0 | 0 |
| 2.15 | 0 | 0.03 | 0.01 | 3.76 | 2.56 | 0 | 0 | 0 | 0 | 0 | 0 | 0 | 0 | 0 | 0 |
| 2.25 | 0.04 | 0.21 | 0.05 | 1.98 | 1.01 | 0 | 0 | 0 | 0 | 0 | 0 | 0 | 0 | 0 | 0 |
| 2.35 | 0.27 | 0.66 | 0.18 | 1.01 | 0.33 | 0 | 0 | 0 | 0 | 0 | 0 | 0 | 0 | 0 | 0 |
| 2.45 | 0.78 | 1.27 | 0.59 | 0.49 | 0.11 | 0 | 0 | 0 | 0 | 0 | 0 | 0 | 0 | 0 | 0.08 |
| 2.55 | 1.56 | 1.82 | 1.26 | 0.21 | 0.05 | 0 | 0 | 0 | 0 | 0 | 0 | 0 | 0 | 0 | 0.93 |
| 2.65 | 2.44 | 2.03 | 1.80 | 0.12 | 0.06 | 0 | 0.03 | 0 | 0.07 | 0 | 0 | 0 | 0 | 0 | 3.52 |
| 2.75 | 3.17 | 2.07 | 2.07 | 0.06 | 0.10 | 0 | 0.05 | 0.01 | 0.14 | 0 | 0 | 0 | 0 | 0 | 6.39 |
| 2.85 | 3.36 | 1.79 | 2.04 | 0.02 | 0.17 | 0 | 0.12 | 0 | 0.27 | 0.15 | 0 | 0.04 | 0 | 0.01 | 8.08 |
| 2.95 | 3.01 | 1.64 | 1.82 | 0.01 | 0.33 | 0 | 0.32 | 0.01 | 0.73 | 0.17 | 0 | 0.07 | 0.06 | 0.04 | 8.83 |
| 3.05 | 2.16 | 1.37 | 1.67 | 0.02 | 0.52 | 0.13 | 0.43 | 0.07 | 1.12 | 0.29 | 0.02 | 0.14 | 0.45 | 0.14 | 8.68 |
| 3.15 | 1.35 | 1.20 | 1.41 | 0.04 | 0.84 | 0.12 | 0.75 | 0.13 | 1.65 | 0.93 | 0.11 | 0.40 | 1.82 | 0.28 | 6.03 |
| 3.25 | 0.79 | 1.00 | 1.26 | 0.09 | 1.14 | 0.30 | 1.16 | 0.44 | 2.33 | 1.54 | 0.32 | 0.64 | 3.68 | 0.72 | 4.00 |
| 3.35 | 0.42 | 0.93 | 1.22 | 0.20 | 1.36 | 0.30 | 1.33 | 0.87 | 2.38 | 1.92 | 0.80 | 0.78 | 4.07 | 1.29 | 3.00 |
| 3.45 | 0.27 | 0.76 | 1.05 | 0.36 | 1.64 | 0.61 | 1.61 | 1.40 | 2.97 | 2.10 | 1.19 | 1.00 | 2.80 | 2.16 | 1.64 |
| 3.55 | 0.22 | 0.82 | 1.05 | 0.59 | 1.81 | 0.58 | 1.77 | 1.86 | 2.93 | 2.60 | 1.80 | 1.03 | 1.34 | 2.94 | 0.79 |
| 3.65 | 0.27 | 0.73 | 0.92 | 0.82 | 1.73 | 0.62 | 1.78 | 2.20 | 2.56 | 2.19 | 2.12 | 1.14 | 0.96 | 3.35 | 0.38 |
| 3.75 | 0.47 | 0.74 | 0.90 | 0.89 | 1.69 | 0.88 | 2.00 | 2.56 | 2.11 | 2.09 | 2.26 | 0.95 | 2.23 | 3.11 | 0.26 |
| 3.85 | 0.77 | 0.70 | 0.84 | 0.93 | 1.57 | 1.07 | 2.26 | 2.44 | 1.66 | 2.61 | 2.42 | 0.59 | 2.94 | 2.39 | 0.07 |
| 3.95 | 1.02 | 0.73 | 0.77 | 0.89 | 1.36 | 1.31 | 1.80 | 2.67 | 1.32 | 1.85 | 2.51 | 0.40 | 1.90 | 1.54 | 0.05 |
| 4.05 | 0.98 | 0.67 | 0.73 | 0.91 | 1.16 | 1.38 | 1.97 | 2.59 | 0.99 | 2.03 | 2.44 | 0.27 | 0.79 | 1.05 | 0.09 |
| 4.15 | 0.82 | 0.77 | 0.74 | 0.96 | 1.05 | 1.03 | 1.76 | 2.47 | 0.87 | 1.64 | 2.31 | 0.21 | 0.18 | 0.88 | 0.04 |
| 4.25 | 0.68 | 0.81 | 0.70 | 1.16 | 1.15 | 1.14 | 1.85 | 2.22 | 0.66 | 1.52 | 2.22 | 0.07 | 0.04 | 0.94 | 0.04 |
| 4.35 | 0.57 | 0.92 | 0.70 | 1.40 | 1.25 | 0.72 | 1.39 | 1.97 | 0.85 | 1.35 | 2.16 | 0.09 | 0.02 | 1.23 | 0.05 |
| 4.45 | 0.60 | 0.98 | 0.74 | 1.57 | 1.20 | 1.14 | 1.49 | 1.62 | 0.64 | 1.30 | 1.78 | 0.11 | 0.06 | 1.43 | 0.05 |
| 4.55 | 0.66 | 1.11 | 0.78 | 1.74 | 1.17 | 0.93 | 1.27 | 1.35 | 0.59 | 0.90 | 1.70 | 0.11 | 0.12 | 1.55 | 0.09 |
| 4.65 | 0.81 | 1.19 | 0.87 | 1.72 | 1.04 | 0.85 | 1.10 | 0.93 | 0.79 | 1.14 | 1.28 | 0.14 | 0.25 | 1.72 | 0.04 |
| 4.75 | 0.99 | 1.23 | 0.98 | 1.59 | 0.97 | 0.65 | 1.00 | 0.68 | 0.84 | 1.07 | 0.96 | 0.21 | 0.42 | 1.62 | 0.14 |
| 4.85 | 1.19 | 1.38 | 1.08 | 1.31 | 0.81 | 0.50 | 0.78 | 0.54 | 0.93 | 0.87 | 0.75 | 0.32 | 0.68 | 1.43 | 0.29 |
| 4.95 | 1.36 | 1.42 | 1.19 | 0.92 | 0.72 | 0.50 | 0.67 | 0.34 | 0.87 | 0.68 | 0.61 | 0.49 | 0.75 | 1.24 | 0.37 |
| 5.05 | 1.39 | 1.37 | 1.33 | 0.62 | 0.63 | 0.36 | 0.69 | 0.28 | 0.94 | 0.42 | 0.48 | 0.57 | 0.80 | 0.97 | 0.38 |
| 5.15 | 1.33 | 1.42 | 1.35 | 0.44 | 0.67 | 0.38 | 0.54 | 0.26 | 0.94 | 0.45 | 0.43 | 0.58 | 0.87 | 0.70 | 0.55 |
| 5.25 | 1.25 | 1.36 | 1.36 | 0.38 | 0.71 | 0.29 | 0.55 | 0.29 | 1.01 | 0.48 | 0.34 | 0.82 | 0.86 | 0.44 | 0.50 |
| 5.35 | 1.13 | 1.34 | 1.38 | 0.40 | 0.88 | 0.22 | 0.44 | 0.35 | 1.25 | 0.43 | 0.37 | 0.90 | 0.74 | 0.33 | 0.63 |
| 5.45 | 1.02 | 1.27 | 1.25 | 0.49 | 0.96 | 0.24 | 0.41 | 0.42 | 1.24 | 0.37 | 0.33 | 0.88 | 0.63 | 0.23 | 0.42 |
| 5.55 | 0.95 | 1.19 | 1.27 | 0.64 | 1.05 | 0.22 | 0.46 | 0.57 | 1.38 | 0.42 | 0.32 | 1.03 | 0.57 | 0.24 | 0.54 |
| 5.65 | 0.88 | 1.08 | 1.15 | 0.79 | 1.02 | 0.22 | 0.63 | 0.75 | 1.16 | 0.53 | 0.36 | 1.15 | 0.54 | 0.38 | 0.59 |
| 5.75 | 0.85 | 1.02 | 1.12 | 0.96 | 1.00 | 0.30 | 0.67 | 0.98 | 1.27 | 0.47 | 0.38 | 1.34 | 0.46 | 0.47 | 0.44 |
| 5.85 | 0.81 | 0.98 | 1.10 | 1.08 | 1.01 | 0.43 | 0.66 | 1.11 | 1.33 | 0.48 | 0.50 | 1.26 | 0.34 | 0.73 | 0.51 |
| 5.95 | 0.82 | 0.90 | 1.02 | 1.14 | 1.09 | 0.53 | 0.91 | 1.19 | 1.32 | 0.55 | 0.55 | 1.23 | 0.30 | 0.91 | 0.33 |

At 1850 K:

| r (Å) | O–O | O–K | O–Rb | O–Ta | O–Au | K–K | K–Rb | K–Ta | K–Au | Rb–Rb | Rb–Ta | Rb–Au | Ta–Ta | Ta–Au | Au–Au |
| --- | --- | --- | --- | --- | --- | --- | --- | --- | --- | --- | --- | --- | --- | --- | --- |
| 1.65 | 0 | 0 | 0 | 0.19 | 0 | 0 | 0 | 0 | 0 | 0 | 0 | 0 | 0 | 0 | 0 |
| 1.75 | 0 | 0 | 0 | 2.55 | 0.03 | 0 | 0 | 0 | 0 | 0 | 0 | 0 | 0 | 0 | 0 |
| 1.85 | 0 | 0 | 0 | 6.86 | 0.62 | 0 | 0 | 0 | 0 | 0 | 0 | 0 | 0 | 0 | 0 |
| 1.95 | 0 | 0 | 0 | 8.13 | 2.02 | 0 | 0 | 0 | 0 | 0 | 0 | 0 | 0 | 0 | 0 |
| 2.05 | 0 | 0 | 0 | 6.29 | 2.97 | 0 | 0 | 0 | 0 | 0 | 0 | 0 | 0 | 0 | 0 |
| 2.15 | 0.01 | 0.08 | 0.01 | 3.84 | 2.14 | 0 | 0 | 0 | 0 | 0 | 0 | 0 | 0 | 0 | 0 |
| 2.25 | 0.09 | 0.27 | 0.05 | 1.99 | 1.10 | 0 | 0 | 0 | 0 | 0 | 0 | 0 | 0 | 0 | 0 |
| 2.35 | 0.37 | 0.79 | 0.34 | 1.10 | 0.54 | 0 | 0 | 0 | 0 | 0 | 0 | 0 | 0 | 0 | 0.22 |
| 2.45 | 0.84 | 1.32 | 0.70 | 0.56 | 0.36 | 0 | 0 | 0 | 0 | 0 | 0 | 0 | 0 | 0 | 0.49 |
| 2.55 | 1.67 | 1.74 | 1.29 | 0.30 | 0.16 | 0 | 0 | 0 | 0.06 | 0 | 0 | 0 | 0 | 0 | 1.74 |
| 2.65 | 2.42 | 1.88 | 1.65 | 0.17 | 0.20 | 0.07 | 0.07 | 0 | 0.12 | 0.04 | 0 | 0.02 | 0 | 0.01 | 4.24 |
| 2.75 | 2.92 | 1.84 | 1.97 | 0.10 | 0.26 | 0.20 | 0.15 | 0 | 0.47 | 0.07 | 0 | 0.05 | 0 | 0.02 | 6.27 |
| 2.85 | 3.14 | 1.76 | 1.92 | 0.06 | 0.33 | 0.18 | 0.30 | 0 | 0.65 | 0.15 | 0 | 0.11 | 0.01 | 0.07 | 7.13 |
| 2.95 | 2.77 | 1.60 | 1.88 | 0.05 | 0.49 | 0.23 | 0.58 | 0.06 | 1.06 | 0.56 | 0.01 | 0.13 | 0.11 | 0.14 | 6.84 |
| 3.05 | 2.18 | 1.32 | 1.62 | 0.04 | 0.62 | 0.26 | 0.64 | 0.14 | 1.18 | 0.66 | 0.07 | 0.34 | 0.68 | 0.23 | 5.60 |
| 3.15 | 1.44 | 1.19 | 1.45 | 0.07 | 0.85 | 0.22 | 0.91 | 0.30 | 1.88 | 1.06 | 0.19 | 0.58 | 1.87 | 0.46 | 4.57 |
| 3.25 | 0.89 | 1.07 | 1.25 | 0.11 | 1.02 | 0.40 | 1.18 | 0.59 | 2.01 | 1.19 | 0.39 | 0.90 | 3.22 | 0.91 | 3.47 |
| 3.35 | 0.55 | 0.97 | 1.19 | 0.24 | 1.24 | 0.48 | 1.60 | 1.06 | 2.17 | 1.67 | 0.81 | 1.19 | 3.63 | 1.28 | 2.31 |
| 3.45 | 0.36 | 0.90 | 1.00 | 0.37 | 1.40 | 0.48 | 1.69 | 1.42 | 2.18 | 1.93 | 1.22 | 1.05 | 2.71 | 2.11 | 1.70 |
| 3.55 | 0.29 | 0.90 | 0.99 | 0.55 | 1.52 | 0.66 | 1.80 | 1.80 | 2.58 | 2.07 | 1.84 | 1.20 | 1.75 | 2.79 | 1.31 |
| 3.65 | 0.33 | 0.81 | 0.91 | 0.76 | 1.52 | 0.74 | 1.93 | 2.12 | 2.14 | 1.83 | 2.01 | 1.07 | 1.44 | 2.85 | 0.52 |
| 3.75 | 0.50 | 0.81 | 0.86 | 0.86 | 1.46 | 1.05 | 1.83 | 2.26 | 2.06 | 1.87 | 2.22 | 1.28 | 2.11 | 2.57 | 0.56 |
| 3.85 | 0.77 | 0.74 | 0.85 | 0.92 | 1.42 | 0.82 | 1.40 | 2.51 | 1.61 | 1.93 | 2.35 | 0.95 | 2.54 | 2.06 | 0.53 |
| 3.95 | 0.94 | 0.73 | 0.77 | 0.96 | 1.33 | 1.30 | 1.49 | 2.57 | 1.50 | 1.36 | 2.26 | 0.77 | 1.96 | 1.63 | 0.30 |
| 4.05 | 0.92 | 0.75 | 0.77 | 0.93 | 1.19 | 0.84 | 1.68 | 2.30 | 1.28 | 1.74 | 2.42 | 0.67 | 0.95 | 1.29 | 0.21 |
| 4.15 | 0.80 | 0.81 | 0.73 | 1.02 | 1.09 | 0.82 | 1.52 | 2.26 | 1.14 | 1.53 | 2.26 | 0.58 | 0.34 | 1.07 | 0.26 |
| 4.25 | 0.68 | 0.81 | 0.75 | 1.15 | 1.07 | 1.04 | 1.60 | 2.16 | 0.79 | 1.27 | 2.20 | 0.42 | 0.09 | 0.96 | 0.23 |
| 4.35 | 0.62 | 0.92 | 0.73 | 1.35 | 1.11 | 1.07 | 1.46 | 1.82 | 0.85 | 0.98 | 2.05 | 0.53 | 0.05 | 1.10 | 0.38 |
| 4.45 | 0.61 | 0.96 | 0.79 | 1.53 | 1.17 | 0.90 | 1.44 | 1.51 | 0.73 | 1.17 | 1.77 | 0.34 | 0.07 | 1.19 | 0.34 |
| 4.55 | 0.71 | 1.02 | 0.79 | 1.62 | 1.14 | 0.91 | 1.09 | 1.41 | 0.89 | 0.91 | 1.52 | 0.35 | 0.12 | 1.35 | 0.42 |
| 4.65 | 0.80 | 1.11 | 0.96 | 1.66 | 1.07 | 0.71 | 1.14 | 1.04 | 0.77 | 0.99 | 1.30 | 0.35 | 0.25 | 1.39 | 0.41 |
| 4.75 | 0.98 | 1.18 | 0.99 | 1.53 | 1.03 | 0.60 | 0.98 | 0.87 | 0.59 | 0.73 | 1.02 | 0.45 | 0.42 | 1.43 | 0.34 |
| 4.85 | 1.14 | 1.29 | 1.14 | 1.29 | 0.96 | 0.54 | 0.76 | 0.66 | 0.73 | 0.97 | 0.81 | 0.48 | 0.61 | 1.38 | 0.47 |
| 4.95 | 1.26 | 1.31 | 1.23 | 1.00 | 0.87 | 0.61 | 0.96 | 0.56 | 0.69 | 0.60 | 0.70 | 0.50 | 0.75 | 1.21 | 0.59 |
| 5.05 | 1.30 | 1.42 | 1.29 | 0.73 | 0.81 | 0.46 | 0.89 | 0.49 | 0.81 | 0.68 | 0.62 | 0.54 | 0.84 | 1.01 | 0.49 |
| 5.15 | 1.32 | 1.37 | 1.35 | 0.53 | 0.80 | 0.47 | 0.65 | 0.39 | 0.75 | 0.49 | 0.50 | 0.62 | 0.84 | 0.77 | 0.45 |
| 5.25 | 1.24 | 1.37 | 1.35 | 0.44 | 0.83 | 0.51 | 0.69 | 0.45 | 0.97 | 0.37 | 0.45 | 0.85 | 0.88 | 0.68 | 0.56 |
| 5.35 | 1.17 | 1.29 | 1.38 | 0.41 | 0.87 | 0.34 | 0.70 | 0.46 | 0.98 | 0.47 | 0.41 | 0.80 | 0.76 | 0.53 | 0.34 |
| 5.45 | 1.05 | 1.26 | 1.27 | 0.48 | 0.99 | 0.35 | 0.61 | 0.55 | 0.93 | 0.50 | 0.43 | 0.93 | 0.65 | 0.53 | 0.37 |
| 5.55 | 0.98 | 1.15 | 1.26 | 0.61 | 0.99 | 0.49 | 0.68 | 0.58 | 0.98 | 0.51 | 0.42 | 0.92 | 0.51 | 0.48 | 0.37 |
| 5.65 | 0.92 | 1.09 | 1.18 | 0.76 | 1.03 | 0.33 | 0.77 | 0.70 | 1.21 | 0.46 | 0.46 | 1.07 | 0.54 | 0.63 | 0.43 |
| 5.75 | 0.88 | 1.06 | 1.12 | 0.90 | 1.05 | 0.49 | 0.73 | 0.80 | 1.16 | 0.52 | 0.51 | 1.11 | 0.41 | 0.68 | 0.46 |
| 5.85 | 0.86 | 0.98 | 1.04 | 1.02 | 1.07 | 0.49 | 0.83 | 0.87 | 1.15 | 0.54 | 0.58 | 1.24 | 0.40 | 0.76 | 0.47 |
| 5.95 | 0.85 | 0.95 | 1.04 | 1.06 | 1.12 | 0.61 | 0.95 | 1.03 | 1.04 | 0.68 | 0.69 | 1.12 | 0.36 | 0.91 | 0.38 |

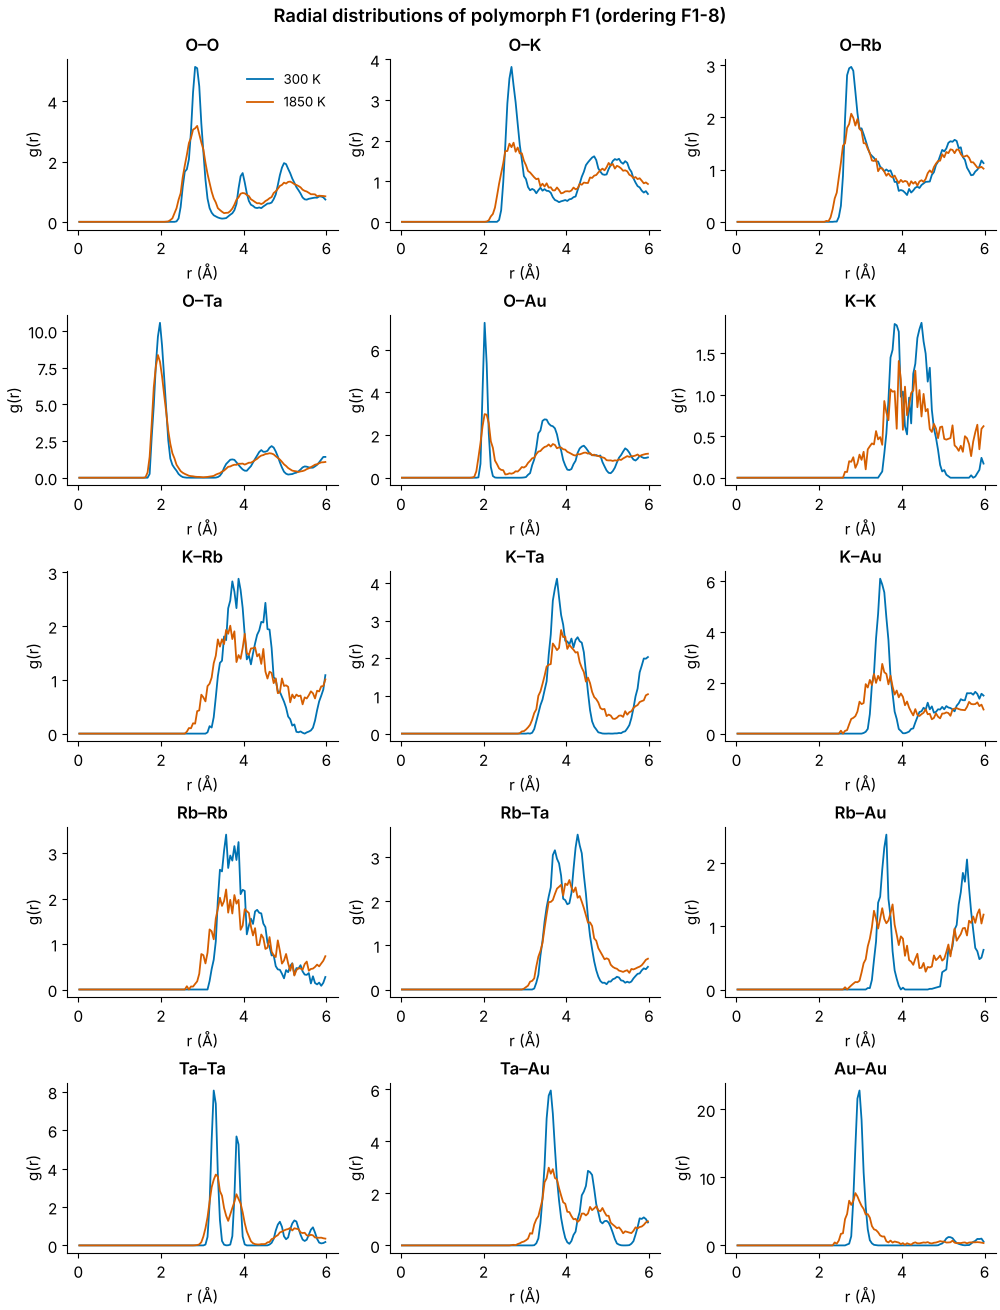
The radial distribution of each pair of elements in polymorph F1 (ordering F1-8), at 300 and 1850 K.

The number of neighbours is the integral of 4πr²ρ g(r) out to the minimum after the first peak, on the finer steps. A peak under 0.8 doesn't count, and a pair is left out unless g(r), smoothed, then falls to under 1 and under 0.6 of the peak within the range gathered.

| T (K) | Pair | Peak (Å) | Height | Minimum (Å) | Of the second round the first | Of the first round the second |
| --- | --- | --- | --- | --- | --- | --- |
| 300 | O–O | 2.83 | 5.1 | 3.50 | 7.53 | 7.53 |
| 700 | O–O | 2.88 | 4.2 | 3.55 | 7.56 | 7.56 |
| 1075 | O–O | 2.88 | 3.7 | 3.55 | 7.53 | 7.53 |
| 1450 | O–O | 2.83 | 3.4 | 3.60 | 7.57 | 7.57 |
| 1850 | O–O | 2.88 | 3.2 | 3.60 | 7.54 | 7.54 |
| 300 | O–K | 2.68 | 3.8 | 3.85 | 0.91 | 8.20 |
| 700 | O–K | 2.62 | 2.8 | 3.95 | 0.95 | 8.57 |
| 1075 | O–K | 2.73 | 2.4 | 3.90 | 0.92 | 8.30 |
| 1450 | O–K | 2.68 | 2.1 | 4.05 | 1.00 | 9.04 |
| 1850 | O–K | 2.73 | 1.9 | 3.95 | 0.95 | 8.56 |
| 300 | O–Rb | 2.78 | 3.0 | 4.15 | 1.21 | 10.89 |
| 700 | O–Rb | 2.78 | 2.6 | 4.35 | 1.32 | 11.86 |
| 1075 | O–Rb | 2.78 | 2.3 | 4.35 | 1.30 | 11.67 |
| 1450 | O–Rb | 2.78 | 2.2 | 4.35 | 1.28 | 11.55 |
| 1850 | O–Rb | 2.78 | 2.1 | 4.30 | 1.22 | 11.01 |
| 300 | O–Ta | 1.98 | 10.6 | 2.85 | 2.00 | 6.00 |
| 700 | O–Ta | 1.98 | 9.5 | 3.05 | 2.00 | 6.00 |
| 1075 | O–Ta | 1.93 | 9.0 | 3.00 | 2.00 | 6.00 |
| 1450 | O–Ta | 1.93 | 8.9 | 3.00 | 2.00 | 6.00 |
| 1850 | O–Ta | 1.93 | 8.4 | 3.05 | 2.00 | 5.99 |
| 300 | O–Au | 2.02 | 7.3 | 2.45 | 0.22 | 2.00 |
| 700 | O–Au | 2.02 | 5.1 | 2.55 | 0.22 | 2.00 |
| 1075 | O–Au | 2.02 | 4.2 | 2.65 | 0.22 | 2.00 |
| 1450 | O–Au | 2.02 | 3.3 | 2.60 | 0.22 | 2.00 |
| 1850 | O–Au | 2.02 | 3.0 | 2.65 | 0.23 | 2.04 |
| 300 | K–K | 3.83 | 1.9 | 4.15 | 0.54 | 0.54 |
| 700 | K–K | 3.78 | 1.4 | 5.50 | 1.50 | 1.50 |
| 1075 | K–K | 4.08 | 1.6 | 5.45 | 1.50 | 1.50 |
| 1450 | K–K | 4.03 | 1.5 | 5.45 | 1.49 | 1.49 |
| 1850 | K–K | 3.93 | 1.4 | 5.40 | 1.51 | 1.51 |
| 700 | K–Rb | 3.88 | 2.4 | 5.55 | 2.76 | 2.76 |
| 1075 | K–Rb | 3.78 | 2.5 | 5.45 | 2.73 | 2.73 |
| 1450 | K–Rb | 3.88 | 2.4 | 5.45 | 2.69 | 2.69 |
| 1850 | K–Rb | 3.68 | 2.0 | 5.45 | 2.68 | 2.68 |
| 300 | K–Ta | 3.78 | 4.1 | 5.05 | 7.50 | 2.50 |
| 700 | K–Ta | 3.78 | 3.2 | 5.10 | 7.50 | 2.50 |
| 1075 | K–Ta | 3.88 | 2.9 | 5.15 | 7.53 | 2.51 |
| 1450 | K–Ta | 4.08 | 2.7 | 5.15 | 7.54 | 2.51 |
| 1850 | K–Ta | 3.88 | 2.7 | 5.20 | 7.66 | 2.55 |
| 300 | K–Au | 3.48 | 6.1 | 4.10 | 1.50 | 1.50 |
| 700 | K–Au | 3.53 | 4.3 | 4.10 | 1.50 | 1.50 |
| 1075 | K–Au | 3.53 | 3.6 | 4.25 | 1.56 | 1.56 |
| 1450 | K–Au | 3.58 | 3.2 | 4.55 | 1.79 | 1.79 |
| 1850 | K–Au | 3.53 | 2.7 | 4.80 | 1.98 | 1.98 |
| 300 | Rb–Rb | 3.58 | 3.4 | 5.85 | 2.99 | 2.99 |
| 700 | Rb–Rb | 3.73 | 3.2 | 5.75 | 2.94 | 2.94 |
| 1075 | Rb–Rb | 3.68 | 2.8 | 5.70 | 2.92 | 2.92 |
| 1450 | Rb–Rb | 3.58 | 2.6 | 5.45 | 2.75 | 2.75 |
| 1850 | Rb–Rb | 3.58 | 2.2 | 5.25 | 2.30 | 2.30 |
| 700 | Rb–Ta | 3.83 | 2.8 | 5.25 | 8.28 | 2.76 |
| 1075 | Rb–Ta | 3.83 | 2.7 | 5.45 | 8.45 | 2.82 |
| 1450 | Rb–Ta | 3.98 | 2.5 | 5.55 | 8.60 | 2.87 |
| 1850 | Rb–Ta | 4.08 | 2.5 | 5.45 | 8.39 | 2.80 |
| 300 | Rb–Au | 3.62 | 2.5 | 4.20 | 0.50 | 0.50 |
| 700 | Rb–Au | 3.58 | 1.6 | 4.35 | 0.50 | 0.50 |
| 1075 | Rb–Au | 3.62 | 1.4 | 4.40 | 0.50 | 0.50 |
| 1450 | Rb–Au | 3.62 | 1.3 | 4.40 | 0.52 | 0.52 |
| 1850 | Rb–Au | 3.78 | 1.4 | 4.60 | 0.88 | 0.88 |
| 300 | Ta–Ta | 3.28 | 8.1 | 3.60 | 2.50 | 2.50 |
| 700 | Ta–Ta | 3.33 | 6.0 | 3.60 | 2.50 | 2.50 |
| 1075 | Ta–Ta | 3.28 | 5.0 | 3.65 | 2.52 | 2.52 |
| 300 | Ta–Au | 3.62 | 6.0 | 4.10 | 1.34 | 4.01 |
| 700 | Ta–Au | 3.62 | 4.7 | 4.10 | 1.34 | 4.02 |
| 1075 | Ta–Au | 3.62 | 4.1 | 4.15 | 1.37 | 4.11 |
| 1450 | Ta–Au | 3.68 | 3.5 | 4.20 | 1.39 | 4.16 |
| 1850 | Ta–Au | 3.58 | 3.0 | 4.30 | 1.42 | 4.25 |
| 300 | Au–Au | 2.98 | 22.8 | 3.55 | 2.50 | 2.50 |
| 700 | Au–Au | 2.93 | 14.4 | 3.65 | 2.50 | 2.50 |
| 1075 | Au–Au | 2.88 | 11.6 | 3.95 | 2.50 | 2.50 |
| 1450 | Au–Au | 3.03 | 9.2 | 4.40 | 2.48 | 2.48 |
| 1850 | Au–Au | 2.88 | 7.7 | 4.20 | 2.24 | 2.24 |

#### Vibrational spectra

Each element's spectrum is the power of the Fourier transform of its velocities, in overlapping windows of 4 ps, with the frequencies corrected for the time step. For comparison the 1440 harmonic modes of the same box were found at 0 K by finite displacements, up to 29.0 THz, and none is imaginary beyond 0.3i THz. The difference between the two is from expansion and anharmonic motion.

The spectrum of O in 1/THz, smoothed by a Gaussian of σ = 0.30 THz, up to 33.2 THz and without the empty rows:

| THz | Harmonic | 300 K | 700 K | 1075 K | 1450 K | 1850 K |
| --- | --- | --- | --- | --- | --- | --- |
| 0.25 | 0.001 | 0.000 | 0.001 | 0.001 | 0.001 | 0.001 |
| 0.75 | 0.004 | 0.003 | 0.004 | 0.004 | 0.005 | 0.005 |
| 1.25 | 0.009 | 0.009 | 0.009 | 0.010 | 0.011 | 0.011 |
| 1.75 | 0.010 | 0.011 | 0.011 | 0.012 | 0.012 | 0.012 |
| 2.25 | 0.011 | 0.011 | 0.012 | 0.012 | 0.013 | 0.014 |
| 2.75 | 0.013 | 0.013 | 0.013 | 0.014 | 0.015 | 0.017 |
| 3.25 | 0.017 | 0.017 | 0.018 | 0.019 | 0.020 | 0.021 |
| 3.75 | 0.027 | 0.024 | 0.026 | 0.026 | 0.027 | 0.028 |
| 4.25 | 0.034 | 0.031 | 0.033 | 0.033 | 0.033 | 0.033 |
| 4.75 | 0.036 | 0.036 | 0.037 | 0.038 | 0.038 | 0.038 |
| 5.25 | 0.039 | 0.038 | 0.040 | 0.041 | 0.043 | 0.043 |
| 5.75 | 0.044 | 0.041 | 0.044 | 0.045 | 0.048 | 0.050 |
| 6.25 | 0.048 | 0.046 | 0.052 | 0.053 | 0.056 | 0.057 |
| 6.75 | 0.063 | 0.061 | 0.065 | 0.063 | 0.063 | 0.062 |
| 7.25 | 0.065 | 0.064 | 0.067 | 0.067 | 0.067 | 0.067 |
| 7.75 | 0.065 | 0.067 | 0.066 | 0.070 | 0.070 | 0.071 |
| 8.25 | 0.073 | 0.076 | 0.070 | 0.072 | 0.074 | 0.072 |
| 8.75 | 0.070 | 0.073 | 0.072 | 0.070 | 0.071 | 0.071 |
| 9.25 | 0.066 | 0.067 | 0.068 | 0.066 | 0.066 | 0.068 |
| 9.75 | 0.059 | 0.058 | 0.061 | 0.062 | 0.062 | 0.064 |
| 10.25 | 0.050 | 0.053 | 0.058 | 0.058 | 0.060 | 0.062 |
| 10.75 | 0.055 | 0.055 | 0.055 | 0.054 | 0.059 | 0.060 |
| 11.25 | 0.044 | 0.050 | 0.053 | 0.054 | 0.059 | 0.060 |
| 11.75 | 0.040 | 0.045 | 0.052 | 0.055 | 0.055 | 0.056 |
| 12.25 | 0.039 | 0.046 | 0.050 | 0.051 | 0.050 | 0.051 |
| 12.75 | 0.038 | 0.046 | 0.049 | 0.048 | 0.047 | 0.047 |
| 13.25 | 0.050 | 0.051 | 0.050 | 0.047 | 0.045 | 0.045 |
| 13.75 | 0.061 | 0.053 | 0.049 | 0.046 | 0.045 | 0.044 |
| 14.25 | 0.054 | 0.053 | 0.047 | 0.045 | 0.045 | 0.043 |
| 14.75 | 0.063 | 0.051 | 0.044 | 0.044 | 0.043 | 0.042 |
| 15.25 | 0.031 | 0.035 | 0.042 | 0.043 | 0.041 | 0.042 |
| 15.75 | 0.025 | 0.038 | 0.041 | 0.042 | 0.042 | 0.041 |
| 16.25 | 0.048 | 0.041 | 0.038 | 0.042 | 0.041 | 0.041 |
| 16.75 | 0.033 | 0.037 | 0.041 | 0.044 | 0.042 | 0.040 |
| 17.25 | 0.038 | 0.051 | 0.048 | 0.046 | 0.042 | 0.039 |
| 17.75 | 0.065 | 0.062 | 0.048 | 0.042 | 0.038 | 0.036 |
| 18.25 | 0.065 | 0.052 | 0.040 | 0.035 | 0.034 | 0.032 |
| 18.75 | 0.051 | 0.038 | 0.033 | 0.032 | 0.031 | 0.029 |
| 19.25 | 0.027 | 0.028 | 0.029 | 0.029 | 0.027 | 0.026 |
| 19.75 | 0.021 | 0.028 | 0.027 | 0.025 | 0.023 | 0.023 |
| 20.25 | 0.030 | 0.027 | 0.023 | 0.021 | 0.020 | 0.021 |
| 20.75 | 0.026 | 0.020 | 0.018 | 0.018 | 0.018 | 0.019 |
| 21.25 | 0.014 | 0.013 | 0.015 | 0.016 | 0.017 | 0.018 |
| 21.75 | 0.009 | 0.009 | 0.012 | 0.015 | 0.017 | 0.017 |
| 22.25 | 0.003 | 0.009 | 0.012 | 0.015 | 0.016 | 0.017 |
| 22.75 | 0.009 | 0.012 | 0.013 | 0.015 | 0.017 | 0.018 |
| 23.25 | 0.014 | 0.012 | 0.014 | 0.016 | 0.018 | 0.018 |
| 23.75 | 0.011 | 0.012 | 0.015 | 0.018 | 0.020 | 0.020 |
| 24.25 | 0.012 | 0.015 | 0.019 | 0.021 | 0.022 | 0.021 |
| 24.75 | 0.020 | 0.023 | 0.024 | 0.024 | 0.022 | 0.021 |
| 25.25 | 0.027 | 0.027 | 0.026 | 0.024 | 0.020 | 0.020 |
| 25.75 | 0.037 | 0.031 | 0.024 | 0.021 | 0.019 | 0.018 |
| 26.25 | 0.030 | 0.025 | 0.021 | 0.019 | 0.018 | 0.017 |
| 26.75 | 0.020 | 0.020 | 0.019 | 0.018 | 0.017 | 0.016 |
| 27.25 | 0.021 | 0.019 | 0.018 | 0.018 | 0.016 | 0.014 |
| 27.75 | 0.019 | 0.019 | 0.018 | 0.016 | 0.014 | 0.011 |
| 28.25 | 0.023 | 0.019 | 0.016 | 0.012 | 0.010 | 0.008 |
| 28.75 | 0.018 | 0.012 | 0.009 | 0.007 | 0.007 | 0.006 |
| 29.25 | 0.004 | 0.005 | 0.005 | 0.005 | 0.005 | 0.005 |
| 29.75 | 0.000 | 0.002 | 0.003 | 0.003 | 0.004 | 0.004 |
| 30.25 | 0.000 | 0.001 | 0.002 | 0.002 | 0.003 | 0.003 |
| 30.75 | 0.000 | 0.001 | 0.002 | 0.002 | 0.002 | 0.003 |
| 31.25 | 0.000 | 0.001 | 0.001 | 0.002 | 0.002 | 0.002 |
| 31.75 | 0.000 | 0.001 | 0.001 | 0.001 | 0.002 | 0.002 |
| 32.25 | 0.000 | 0.000 | 0.001 | 0.001 | 0.001 | 0.002 |
| 32.75 | 0.000 | 0.000 | 0.001 | 0.001 | 0.001 | 0.001 |
| 33.25 | 0.000 | 0.000 | 0.001 | 0.001 | 0.001 | 0.001 |

The spectrum of K in 1/THz, smoothed by a Gaussian of σ = 0.30 THz, up to 33.2 THz and without the empty rows:

| THz | Harmonic | 300 K | 700 K | 1075 K | 1450 K | 1850 K |
| --- | --- | --- | --- | --- | --- | --- |
| 0.25 | 0.002 | 0.001 | 0.003 | 0.004 | 0.006 | 0.016 |
| 0.75 | 0.010 | 0.013 | 0.017 | 0.024 | 0.032 | 0.048 |
| 1.25 | 0.031 | 0.037 | 0.047 | 0.060 | 0.069 | 0.094 |
| 1.75 | 0.055 | 0.061 | 0.076 | 0.099 | 0.106 | 0.136 |
| 2.25 | 0.122 | 0.133 | 0.144 | 0.166 | 0.183 | 0.186 |
| 2.75 | 0.229 | 0.233 | 0.243 | 0.242 | 0.258 | 0.235 |
| 3.25 | 0.288 | 0.288 | 0.286 | 0.286 | 0.284 | 0.266 |
| 3.75 | 0.289 | 0.304 | 0.295 | 0.294 | 0.285 | 0.257 |
| 4.25 | 0.316 | 0.301 | 0.284 | 0.262 | 0.246 | 0.204 |
| 4.75 | 0.269 | 0.245 | 0.233 | 0.195 | 0.172 | 0.147 |
| 5.25 | 0.187 | 0.162 | 0.141 | 0.122 | 0.108 | 0.108 |
| 5.75 | 0.097 | 0.082 | 0.073 | 0.070 | 0.069 | 0.078 |
| 6.25 | 0.034 | 0.039 | 0.042 | 0.045 | 0.047 | 0.057 |
| 6.75 | 0.019 | 0.028 | 0.031 | 0.034 | 0.034 | 0.041 |
| 7.25 | 0.017 | 0.021 | 0.022 | 0.024 | 0.024 | 0.030 |
| 7.75 | 0.011 | 0.013 | 0.015 | 0.017 | 0.017 | 0.021 |
| 8.25 | 0.008 | 0.010 | 0.011 | 0.012 | 0.012 | 0.015 |
| 8.75 | 0.004 | 0.007 | 0.008 | 0.009 | 0.009 | 0.011 |
| 9.25 | 0.003 | 0.005 | 0.006 | 0.007 | 0.007 | 0.009 |
| 9.75 | 0.002 | 0.003 | 0.004 | 0.005 | 0.006 | 0.007 |
| 10.25 | 0.001 | 0.002 | 0.003 | 0.004 | 0.004 | 0.005 |
| 10.75 | 0.001 | 0.002 | 0.003 | 0.003 | 0.003 | 0.004 |
| 11.25 | 0.001 | 0.001 | 0.002 | 0.002 | 0.003 | 0.003 |
| 11.75 | 0.001 | 0.001 | 0.002 | 0.002 | 0.002 | 0.003 |
| 12.25 | 0.001 | 0.001 | 0.001 | 0.002 | 0.002 | 0.002 |
| 12.75 | 0.000 | 0.001 | 0.001 | 0.001 | 0.001 | 0.002 |
| 13.25 | 0.000 | 0.000 | 0.001 | 0.001 | 0.001 | 0.001 |
| 13.75 | 0.000 | 0.000 | 0.001 | 0.001 | 0.001 | 0.001 |
| 14.25 | 0.000 | 0.000 | 0.001 | 0.001 | 0.001 | 0.001 |
| 14.75 | 0.000 | 0.000 | 0.001 | 0.001 | 0.001 | 0.001 |
| 15.25 | 0.000 | 0.000 | 0.000 | 0.001 | 0.001 | 0.001 |
| 15.75 | 0.000 | 0.000 | 0.000 | 0.000 | 0.001 | 0.001 |
| 16.25 | 0.000 | 0.000 | 0.000 | 0.000 | 0.001 | 0.001 |
| 16.75 | 0.000 | 0.000 | 0.000 | 0.000 | 0.000 | 0.001 |
| 17.25 | 0.000 | 0.000 | 0.000 | 0.000 | 0.000 | 0.001 |

The spectrum of Rb in 1/THz, smoothed by a Gaussian of σ = 0.30 THz, up to 33.2 THz and without the empty rows:

| THz | Harmonic | 300 K | 700 K | 1075 K | 1450 K | 1850 K |
| --- | --- | --- | --- | --- | --- | --- |
| 0.25 | 0.011 | 0.014 | 0.018 | 0.018 | 0.026 | 0.039 |
| 0.75 | 0.107 | 0.116 | 0.134 | 0.122 | 0.149 | 0.142 |
| 1.25 | 0.276 | 0.273 | 0.301 | 0.266 | 0.291 | 0.261 |
| 1.75 | 0.343 | 0.296 | 0.308 | 0.294 | 0.302 | 0.298 |
| 2.25 | 0.288 | 0.276 | 0.285 | 0.295 | 0.294 | 0.300 |
| 2.75 | 0.277 | 0.292 | 0.273 | 0.294 | 0.276 | 0.272 |
| 3.25 | 0.229 | 0.238 | 0.217 | 0.234 | 0.214 | 0.223 |
| 3.75 | 0.178 | 0.184 | 0.167 | 0.173 | 0.153 | 0.156 |
| 4.25 | 0.119 | 0.126 | 0.115 | 0.113 | 0.102 | 0.100 |
| 4.75 | 0.068 | 0.073 | 0.068 | 0.067 | 0.064 | 0.065 |
| 5.25 | 0.035 | 0.038 | 0.037 | 0.040 | 0.039 | 0.043 |
| 5.75 | 0.023 | 0.024 | 0.022 | 0.024 | 0.024 | 0.026 |
| 6.25 | 0.013 | 0.014 | 0.014 | 0.015 | 0.016 | 0.017 |
| 6.75 | 0.008 | 0.009 | 0.011 | 0.011 | 0.011 | 0.012 |
| 7.25 | 0.006 | 0.007 | 0.007 | 0.008 | 0.008 | 0.009 |
| 7.75 | 0.004 | 0.005 | 0.005 | 0.006 | 0.006 | 0.006 |
| 8.25 | 0.003 | 0.004 | 0.004 | 0.004 | 0.004 | 0.005 |
| 8.75 | 0.002 | 0.003 | 0.003 | 0.003 | 0.003 | 0.004 |
| 9.25 | 0.002 | 0.002 | 0.002 | 0.002 | 0.003 | 0.003 |
| 9.75 | 0.001 | 0.001 | 0.002 | 0.002 | 0.002 | 0.002 |
| 10.25 | 0.001 | 0.001 | 0.001 | 0.002 | 0.002 | 0.002 |
| 10.75 | 0.001 | 0.001 | 0.001 | 0.001 | 0.001 | 0.001 |
| 11.25 | 0.000 | 0.001 | 0.001 | 0.001 | 0.001 | 0.001 |
| 11.75 | 0.000 | 0.000 | 0.001 | 0.001 | 0.001 | 0.001 |
| 12.25 | 0.000 | 0.000 | 0.000 | 0.001 | 0.001 | 0.001 |
| 12.75 | 0.000 | 0.000 | 0.000 | 0.000 | 0.001 | 0.001 |
| 13.25 | 0.000 | 0.000 | 0.000 | 0.000 | 0.000 | 0.001 |

The spectrum of Ta in 1/THz, smoothed by a Gaussian of σ = 0.30 THz, up to 33.2 THz and without the empty rows:

| THz | Harmonic | 300 K | 700 K | 1075 K | 1450 K | 1850 K |
| --- | --- | --- | --- | --- | --- | --- |
| 0.25 | 0.009 | 0.004 | 0.007 | 0.006 | 0.007 | 0.009 |
| 0.75 | 0.037 | 0.035 | 0.040 | 0.041 | 0.049 | 0.052 |
| 1.25 | 0.096 | 0.099 | 0.092 | 0.102 | 0.110 | 0.113 |
| 1.75 | 0.131 | 0.137 | 0.140 | 0.145 | 0.147 | 0.150 |
| 2.25 | 0.152 | 0.154 | 0.160 | 0.160 | 0.162 | 0.167 |
| 2.75 | 0.139 | 0.144 | 0.141 | 0.145 | 0.149 | 0.155 |
| 3.25 | 0.126 | 0.126 | 0.127 | 0.135 | 0.137 | 0.143 |
| 3.75 | 0.120 | 0.118 | 0.123 | 0.128 | 0.132 | 0.140 |
| 4.25 | 0.107 | 0.112 | 0.123 | 0.129 | 0.135 | 0.141 |
| 4.75 | 0.122 | 0.127 | 0.133 | 0.142 | 0.141 | 0.140 |
| 5.25 | 0.140 | 0.138 | 0.138 | 0.138 | 0.137 | 0.131 |
| 5.75 | 0.131 | 0.125 | 0.125 | 0.121 | 0.124 | 0.114 |
| 6.25 | 0.103 | 0.105 | 0.117 | 0.116 | 0.107 | 0.095 |
| 6.75 | 0.111 | 0.115 | 0.115 | 0.104 | 0.087 | 0.076 |
| 7.25 | 0.113 | 0.104 | 0.087 | 0.072 | 0.062 | 0.055 |
| 7.75 | 0.080 | 0.069 | 0.054 | 0.046 | 0.042 | 0.041 |
| 8.25 | 0.046 | 0.043 | 0.034 | 0.031 | 0.031 | 0.031 |
| 8.75 | 0.027 | 0.028 | 0.026 | 0.024 | 0.024 | 0.025 |
| 9.25 | 0.021 | 0.022 | 0.021 | 0.020 | 0.020 | 0.021 |
| 9.75 | 0.018 | 0.018 | 0.018 | 0.018 | 0.017 | 0.018 |
| 10.25 | 0.015 | 0.016 | 0.016 | 0.016 | 0.016 | 0.016 |
| 10.75 | 0.014 | 0.014 | 0.014 | 0.014 | 0.014 | 0.015 |
| 11.25 | 0.009 | 0.011 | 0.012 | 0.012 | 0.013 | 0.013 |
| 11.75 | 0.008 | 0.010 | 0.011 | 0.011 | 0.011 | 0.011 |
| 12.25 | 0.009 | 0.010 | 0.010 | 0.009 | 0.009 | 0.010 |
| 12.75 | 0.007 | 0.008 | 0.008 | 0.007 | 0.008 | 0.008 |
| 13.25 | 0.005 | 0.006 | 0.007 | 0.007 | 0.007 | 0.007 |
| 13.75 | 0.006 | 0.006 | 0.006 | 0.006 | 0.006 | 0.007 |
| 14.25 | 0.007 | 0.007 | 0.006 | 0.006 | 0.006 | 0.006 |
| 14.75 | 0.009 | 0.007 | 0.006 | 0.006 | 0.006 | 0.006 |
| 15.25 | 0.004 | 0.004 | 0.005 | 0.005 | 0.005 | 0.005 |
| 15.75 | 0.003 | 0.005 | 0.005 | 0.005 | 0.005 | 0.005 |
| 16.25 | 0.005 | 0.005 | 0.004 | 0.005 | 0.005 | 0.005 |
| 16.75 | 0.004 | 0.004 | 0.005 | 0.005 | 0.005 | 0.005 |
| 17.25 | 0.005 | 0.006 | 0.005 | 0.005 | 0.004 | 0.004 |
| 17.75 | 0.007 | 0.006 | 0.005 | 0.004 | 0.004 | 0.004 |
| 18.25 | 0.005 | 0.004 | 0.004 | 0.004 | 0.003 | 0.004 |
| 18.75 | 0.003 | 0.003 | 0.003 | 0.003 | 0.003 | 0.003 |
| 19.25 | 0.002 | 0.002 | 0.003 | 0.003 | 0.003 | 0.003 |
| 19.75 | 0.001 | 0.002 | 0.003 | 0.003 | 0.003 | 0.003 |
| 20.25 | 0.002 | 0.003 | 0.002 | 0.002 | 0.003 | 0.003 |
| 20.75 | 0.003 | 0.002 | 0.002 | 0.002 | 0.002 | 0.003 |
| 21.25 | 0.002 | 0.002 | 0.002 | 0.002 | 0.002 | 0.003 |
| 21.75 | 0.001 | 0.001 | 0.002 | 0.002 | 0.002 | 0.003 |
| 22.25 | 0.000 | 0.001 | 0.002 | 0.002 | 0.002 | 0.003 |
| 22.75 | 0.001 | 0.002 | 0.002 | 0.002 | 0.003 | 0.003 |
| 23.25 | 0.002 | 0.002 | 0.002 | 0.003 | 0.003 | 0.003 |
| 23.75 | 0.002 | 0.002 | 0.003 | 0.003 | 0.003 | 0.003 |
| 24.25 | 0.002 | 0.003 | 0.003 | 0.003 | 0.003 | 0.003 |
| 24.75 | 0.004 | 0.004 | 0.004 | 0.003 | 0.003 | 0.003 |
| 25.25 | 0.005 | 0.004 | 0.004 | 0.003 | 0.002 | 0.002 |
| 25.75 | 0.004 | 0.003 | 0.003 | 0.002 | 0.002 | 0.002 |
| 26.25 | 0.002 | 0.002 | 0.002 | 0.002 | 0.002 | 0.002 |
| 26.75 | 0.002 | 0.002 | 0.002 | 0.002 | 0.001 | 0.001 |
| 27.25 | 0.002 | 0.002 | 0.001 | 0.001 | 0.001 | 0.001 |
| 27.75 | 0.001 | 0.001 | 0.001 | 0.001 | 0.001 | 0.001 |
| 28.25 | 0.001 | 0.001 | 0.001 | 0.001 | 0.001 | 0.001 |
| 28.75 | 0.001 | 0.001 | 0.001 | 0.001 | 0.001 | 0.001 |

The spectrum of Au in 1/THz, smoothed by a Gaussian of σ = 0.30 THz, up to 33.2 THz and without the empty rows:

| THz | Harmonic | 300 K | 700 K | 1075 K | 1450 K | 1850 K |
| --- | --- | --- | --- | --- | --- | --- |
| 0.25 | 0.009 | 0.005 | 0.007 | 0.008 | 0.016 | 0.052 |
| 0.75 | 0.041 | 0.051 | 0.053 | 0.067 | 0.098 | 0.164 |
| 1.25 | 0.137 | 0.154 | 0.159 | 0.197 | 0.225 | 0.287 |
| 1.75 | 0.265 | 0.283 | 0.310 | 0.341 | 0.340 | 0.339 |
| 2.25 | 0.416 | 0.418 | 0.417 | 0.422 | 0.413 | 0.345 |
| 2.75 | 0.384 | 0.377 | 0.378 | 0.360 | 0.358 | 0.300 |
| 3.25 | 0.297 | 0.280 | 0.277 | 0.243 | 0.216 | 0.180 |
| 3.75 | 0.164 | 0.157 | 0.141 | 0.119 | 0.101 | 0.093 |
| 4.25 | 0.076 | 0.072 | 0.066 | 0.064 | 0.059 | 0.055 |
| 4.75 | 0.047 | 0.047 | 0.043 | 0.041 | 0.039 | 0.037 |
| 5.25 | 0.036 | 0.032 | 0.030 | 0.025 | 0.026 | 0.026 |
| 5.75 | 0.019 | 0.018 | 0.018 | 0.017 | 0.016 | 0.018 |
| 6.25 | 0.011 | 0.011 | 0.012 | 0.012 | 0.011 | 0.013 |
| 6.75 | 0.008 | 0.009 | 0.010 | 0.010 | 0.009 | 0.010 |
| 7.25 | 0.009 | 0.009 | 0.009 | 0.008 | 0.008 | 0.008 |
| 7.75 | 0.008 | 0.008 | 0.007 | 0.006 | 0.006 | 0.006 |
| 8.25 | 0.006 | 0.006 | 0.005 | 0.005 | 0.005 | 0.005 |
| 8.75 | 0.003 | 0.004 | 0.004 | 0.004 | 0.004 | 0.004 |
| 9.25 | 0.003 | 0.003 | 0.003 | 0.003 | 0.003 | 0.004 |
| 9.75 | 0.002 | 0.003 | 0.003 | 0.003 | 0.003 | 0.004 |
| 10.25 | 0.003 | 0.003 | 0.004 | 0.004 | 0.003 | 0.004 |
| 10.75 | 0.003 | 0.004 | 0.004 | 0.004 | 0.003 | 0.004 |
| 11.25 | 0.004 | 0.004 | 0.004 | 0.004 | 0.004 | 0.003 |
| 11.75 | 0.005 | 0.005 | 0.005 | 0.004 | 0.003 | 0.003 |
| 12.25 | 0.005 | 0.005 | 0.004 | 0.003 | 0.003 | 0.003 |
| 12.75 | 0.003 | 0.003 | 0.003 | 0.003 | 0.002 | 0.002 |
| 13.25 | 0.003 | 0.003 | 0.003 | 0.002 | 0.002 | 0.002 |
| 13.75 | 0.003 | 0.003 | 0.002 | 0.002 | 0.002 | 0.002 |
| 14.25 | 0.002 | 0.002 | 0.001 | 0.001 | 0.001 | 0.001 |
| 14.75 | 0.001 | 0.001 | 0.001 | 0.001 | 0.001 | 0.001 |
| 15.25 | 0.001 | 0.001 | 0.001 | 0.001 | 0.001 | 0.001 |
| 15.75 | 0.001 | 0.001 | 0.001 | 0.001 | 0.001 | 0.001 |
| 16.25 | 0.001 | 0.001 | 0.001 | 0.001 | 0.001 | 0.001 |
| 16.75 | 0.000 | 0.001 | 0.001 | 0.001 | 0.001 | 0.001 |
| 17.25 | 0.001 | 0.001 | 0.002 | 0.001 | 0.001 | 0.001 |
| 17.75 | 0.002 | 0.002 | 0.002 | 0.001 | 0.001 | 0.001 |
| 18.25 | 0.003 | 0.002 | 0.001 | 0.001 | 0.001 | 0.001 |
| 18.75 | 0.002 | 0.001 | 0.001 | 0.001 | 0.001 | 0.001 |
| 19.25 | 0.001 | 0.002 | 0.002 | 0.001 | 0.001 | 0.001 |
| 19.75 | 0.002 | 0.003 | 0.002 | 0.001 | 0.001 | 0.001 |
| 20.25 | 0.003 | 0.002 | 0.001 | 0.001 | 0.001 | 0.001 |
| 20.75 | 0.001 | 0.001 | 0.001 | 0.001 | 0.000 | 0.000 |

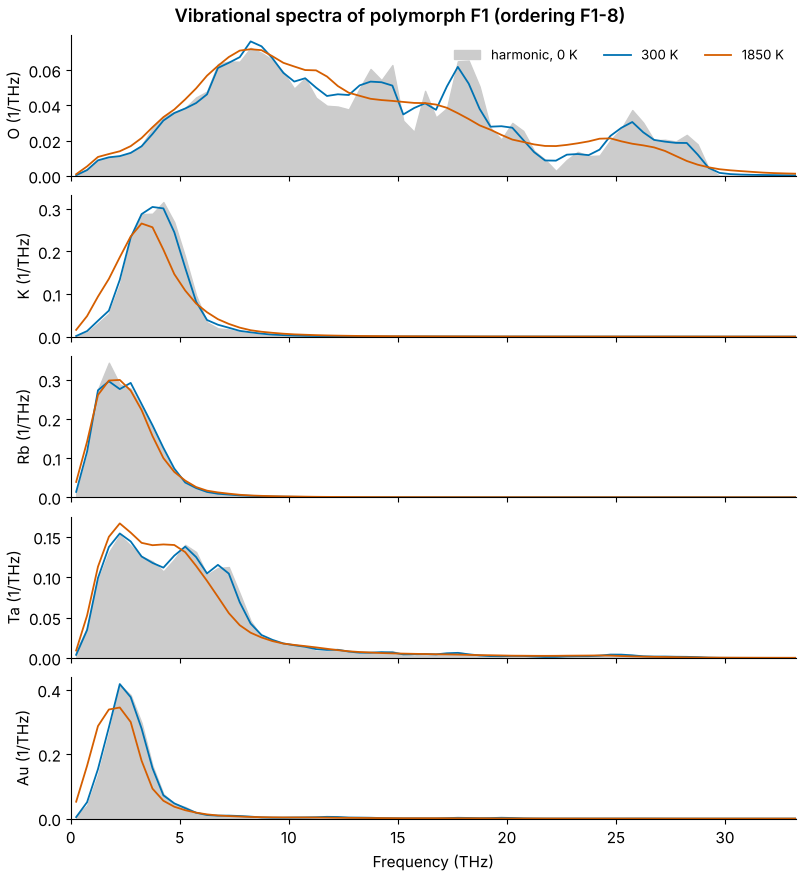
Each element's vibrational spectrum in polymorph F1 (ordering F1-8), from its velocities at 300 and 1850 K, over the harmonic spectrum of the same box at 0 K (grey). Each curve has an area of 1.

Each element's mean frequency is the first moment of its spectrum before smoothing, from 0.2 THz to a quarter above the highest harmonic mode. Broad tails count in it, so it can rise while the peaks fall. The table has it in THz, with the error from the scatter between parts of the run, and its change from the harmonic one.

| Element | Harmonic | 300 K | 700 K | 1075 K | 1450 K | 1850 K |
| --- | --- | --- | --- | --- | --- | --- |
| O | 13.54 | 13.48 ± 0.06 (−0.4%) | 13.30 ± 0.04 (−1.8%) | 13.23 ± 0.03 (−2.3%) | 13.07 ± 0.02 (−3.5%) | 12.95 ± 0.08 (−4.4%) |
| K | 4.01 | 4.01 ± 0.04 (+0.1%) | 3.98 ± 0.02 (−0.7%) | 3.91 ± 0.01 (−2.5%) | 3.86 ± 0.05 (−3.9%) | 3.85 ± 0.04 (−4.1%) |
| Rb | 2.67 | 2.72 ± 0.05 (+2.2%) | 2.66 ± 0.04 (−0.4%) | 2.72 ± 0.02 (+2.2%) | 2.66 ± 0.02 (−0.4%) | 2.70 ± 0.04 (+1.2%) |
| Ta | 5.50 | 5.53 ± 0.05 (+0.7%) | 5.45 ± 0.03 (−0.9%) | 5.35 ± 0.04 (−2.7%) | 5.26 ± 0.05 (−4.3%) | 5.21 ± 0.04 (−5.2%) |
| Au | 3.12 | 3.10 ± 0.04 (−0.7%) | 3.03 ± 0.01 (−3.0%) | 2.90 ± 0.04 (−6.9%) | 2.79 ± 0.02 (−10.6%) | 2.64 ± 0.04 (−15.5%) |

In the runs beside the melt the potential warned, for 1% of the configurations, that two atoms were unusually close.

### Over the orderings

Averaged over these orderings, with their spread and their mean error in quadrature, the volume at 300 K is 15.673 ± 0.012 Å³ per atom, the volume's expansion is 34 ± 2 × 10⁻⁶/K and the heat capacity is 3.17 ± 0.04 k per atom.

## Ion migration in KRbTa3AuO9, polymorph F1

Barriers to a vacancy's hops by the climbing-image nudged elastic band, in a learned interatomic potential that is given the cell's charge. It asks whether any ion moves easily enough to conduct. Only single vacancies are followed. Interstitials, the cost of making a vacancy, its trapping by dopants, grain boundaries and electronic conduction are left out, and the nuclei are classical. No run with vacancies was made. No barrier was checked in DFT.

Polymorph F1 has several orderings. Those run were F1-1 (68%) and F1-8 (28%), with the shares that they stand for at 300 K, by which the averages are weighted. No run is long enough for the orderings to come to equilibrium, so each keeps the one that it began with unless atoms are seen to move.

### Ordering F1-1

#### The cell

The hops below are between the numbered atoms of the cell as the potential relaxed it.

Relaxed again in the learned potential, the cell has 60 atoms, with a = 9.485, b = 9.903 and c = 11.623 Å, α = 101.9°, β = 90.0° and γ = 118.5°. Its volume is 15.540 Å³ per atom, 0.2% less than in r²SCAN+rVV10. This is the smallest cell with its shortest edges, and all directions below refer to it.

(This table is printed above, under “Molecular dynamics of KRbTa3AuO9, polymorph F1”.)

#### Hops of a K vacancy

Taking out one K ion leaves a cell of charge -1, by the nominal charges, and that was given to the potential. The box was 2×2×1 cells, with 240 sites and a width of 11.3 Å. All energies are differences at one charge. In P-1 the cell's 4 K sites are of 2 kinds, with 4 distinct hops of up to 6.5 Å. All were calculated. A longer hop, or a way through another element's sites, can be easier, so the barriers below are upper bounds in that respect.

For each hop both ends were relaxed, and a band of seven images between them was relaxed with its highest image climbing to the saddle, until no nudged force was over 0.03 eV/Å. Each band follows, with the moving ion's fractional coordinates. Energies are measured from the lowest point of all the bands, which is the vacancy's lowest form and can lie between two sites. A band can settle on a ridge or fail to converge, so those that failed, and those within 0.25 eV of the highest crossing, were tried twice more from other starts. The lowest is kept.

Hop 1 takes the ion from the site of atom 40 in cell [1 1 0] to that of atom 39. At the highest image its neighbours are O at 2.37, O at 2.38, O at 2.78, Au at 2.84, O at 3.12, Ta at 3.14 Å. The tries that converged had saddles at 1.528, 1.529 and 1.529 eV.

| Path (Å) | x | y | z | Energy (eV) |
| --- | --- | --- | --- | --- |
| 0.00 | 1.055 | 1.142 | 0.638 | 0.177 |
| 0.64 | 1.049 | 1.132 | 0.613 | 0.287 |
| 1.28 | 1.042 | 1.124 | 0.567 | 0.709 |
| 1.91 | 1.031 | 1.102 | 0.516 | 1.247 |
| 2.55 | 1.013 | 1.058 | 0.467 | 1.528 |
| 3.17 | 0.989 | 0.997 | 0.429 | 1.257 |
| 3.80 | 0.967 | 0.935 | 0.399 | 0.674 |
| 4.41 | 0.951 | 0.882 | 0.377 | 0.268 |
| 5.02 | 0.945 | 0.858 | 0.363 | 0.177 |

Hop 2 takes the ion from the site of atom 39 in cell [−1 0 0] to that of atom 38. At the highest image its neighbours are O at 2.53, O at 2.63, O at 2.65, O at 2.76, O at 3.07, Rb at 3.35 Å. The tries that converged had saddles at 0.450, 0.450 and 0.450 eV.

| Path (Å) | x | y | z | Energy (eV) |
| --- | --- | --- | --- | --- |
| 0.00 | -0.055 | 0.848 | 0.352 | 0.000 |
| 0.68 | -0.030 | 0.842 | 0.337 | 0.062 |
| 1.36 | 0.017 | 0.830 | 0.307 | 0.168 |
| 2.02 | 0.061 | 0.826 | 0.279 | 0.243 |
| 2.67 | 0.102 | 0.830 | 0.241 | 0.381 |
| 3.31 | 0.140 | 0.837 | 0.198 | 0.450 |
| 4.00 | 0.190 | 0.842 | 0.159 | 0.382 |
| 4.68 | 0.235 | 0.833 | 0.121 | 0.261 |
| 5.36 | 0.272 | 0.821 | 0.090 | 0.177 |

Hop 3 takes the ion from the site of atom 38 in cell [0 −1 1] to that of atom 37. At the highest image its neighbours are O at 2.24, O at 2.24, O at 2.28, O at 2.28, Ta at 2.77, Ta at 2.77 Å. The tries that converged had saddles at 5.940, 5.936 and 5.943 eV.

| Path (Å) | x | y | z | Energy (eV) |
| --- | --- | --- | --- | --- |
| 0.00 | 0.277 | -0.178 | 1.085 | 0.001 |
| 0.79 | 0.303 | -0.163 | 1.065 | 0.186 |
| 1.58 | 0.358 | -0.121 | 1.036 | 1.331 |
| 2.37 | 0.426 | -0.064 | 1.016 | 4.024 |
| 3.15 | 0.499 | -0.001 | 1.000 | 5.936 |
| 3.96 | 0.577 | 0.066 | 0.983 | 3.871 |
| 4.78 | 0.646 | 0.124 | 0.961 | 1.175 |
| 5.59 | 0.700 | 0.166 | 0.932 | 0.150 |
| 6.41 | 0.722 | 0.178 | 0.915 | 0.001 |

Hop 4 takes the ion from the site of atom 38 in cell [1 0 1] to that of atom 37. At the highest image its neighbours are O at 2.41, O at 2.55, O at 2.58, Rb at 3.08, O at 3.26, Rb at 3.34 Å. The tries that converged had saddles at 2.064, 2.061 and 2.056 eV.

| Path (Å) | x | y | z | Energy (eV) |
| --- | --- | --- | --- | --- |
| 0.00 | 1.276 | 0.811 | 1.081 | 0.000 |
| 1.14 | 1.252 | 0.810 | 1.082 | 0.206 |
| 2.28 | 1.195 | 0.764 | 1.063 | 0.778 |
| 3.41 | 1.112 | 0.654 | 1.033 | 1.612 |
| 4.54 | 1.086 | 0.535 | 1.018 | 2.056 |
| 5.85 | 1.010 | 0.392 | 1.000 | 1.621 |
| 7.15 | 0.923 | 0.303 | 0.975 | 1.151 |
| 8.44 | 0.801 | 0.220 | 0.937 | 0.471 |
| 9.73 | 0.724 | 0.189 | 0.919 | 0.000 |

A hop's forward barrier is its saddle less its start, and its backward one the saddle less its end. The last column is the furthest that any other atom ends from where it began, which is large when the hop rearranges its surroundings.

| Hop | Length (Å) | Start (eV) | Saddle (eV) | End (eV) | Forward (eV) | Back (eV) | Steps | Others move (Å) |
| --- | --- | --- | --- | --- | --- | --- | --- | --- |
| 1 | 3.82 | 0.177 | 1.528 | 0.177 | 1.351 | 1.351 | 132 | 0.31 |
| 2 | 4.48 | 0.000 | 0.450 | 0.177 | 0.450 | 0.273 | 106 | 0.84 |
| 3 | 4.83 | 0.001 | 5.936 | 0.001 | 5.936 | 5.936 | 96 | 0.79 |
| 4 | 5.88 | 0.000 | 2.056 | 0.000 | 2.056 | 2.056 | 134 | 1.17 |

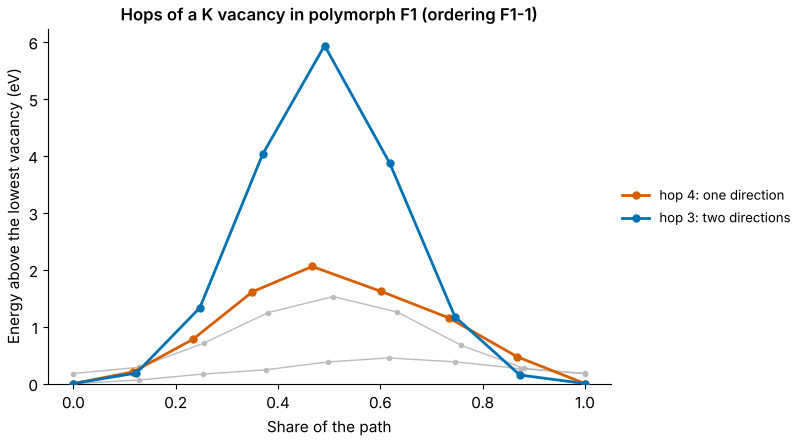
The energy along 4 hops of a K vacancy in polymorph F1 (ordering F1-1), with a point for each image of the band. The coloured ones are those that first open a way across the crystal.

The ends also give a vacancy's energy on each kind of site. Where the lowest and highest differ, the vacancy can relax in more than one way.

| Atoms | Lowest end (eV) | Highest end (eV) |
| --- | --- | --- |
| 37 and 38 | 0.000 | 0.001 |
| 39 and 40 | 0.177 | 0.177 |

An easy hop may only rattle a vacancy between two sites. So the hops and their copies under the symmetry were added in order of their saddles, until they joined a site to its own image in another cell. That saddle, measured from the lowest vacancy, is the barrier to crossing the crystal.

| Crosses | Barrier (eV) | Set by hop |
| --- | --- | --- |
| along [0 1 1] | 2.056 | 4 |
| within the (1 −1 1) planes | 5.936 | 3 |

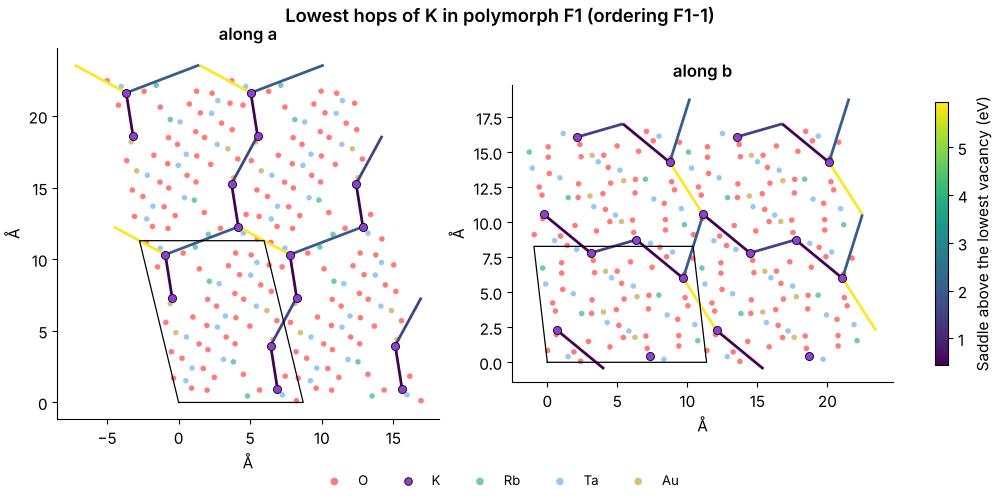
The K sites of polymorph F1 (ordering F1-1) (outlined) and the hops between them whose saddles lie at most 5.94 eV above the lowest vacancy, drawn as straight lines and coloured by that height. They cross the crystal within the (1 −1 1) planes. The black outline is the smallest cell (a, b, c = 9.49, 9.90, 11.62 Å; α, β, γ = 102°, 90°, 119°), whose axes needn't be the conventional cell's. Hops that overlap in projection may lie at different depths.

A vacancy's strain and charge reach its images, so the limiting hops were found again in 2×2×2 cells (480 sites, 16.6 Å wide). The largest of the changes in a hop's forward barrier, its backward barrier and its saddle's height above the band's lowest point is taken as the error, or 0.01 eV if it's less.

| Hop | The band's energies in the larger box (eV) | Forward and back there (eV) | In the first box (eV) |
| --- | --- | --- | --- |
| 3 | 0.000, 0.169, 1.223, 3.893, 5.885, 3.977, 1.273, 0.180, 0.000 | 5.885, 5.885 | 5.936, 5.936 |
| 4 | 0.000, 0.452, 1.123, 1.512, 1.848, 1.512, 0.637, 0.191, 0.000 | 1.848, 1.848 | 2.056, 2.056 |

A K vacancy crosses the crystal along [0 1 1] over 2.06 ± 0.21 eV and within the (1 −1 1) planes over 5.94 ± 0.05 eV. The error is the change in the limiting hop's own barrier in a larger box,
  though a way in more directions may need an earlier row's hop too, and share its error. It leaves out any change in that hop's height above the lowest vacancy, and the potential's own error. No chain of the hops tried crosses it in the third direction.

With no vacancies put in, no diffusion of K through the framework was resolved in 40 ps at up to 1800 K.

#### Hops of an O vacancy

Taking out one O ion leaves a cell of charge +2, by the nominal charges, and that was given to the potential. The box was 2×2×1 cells, with 240 sites and a width of 11.3 Å. All energies are differences at one charge. In P-1 the cell's 36 O sites are of 18 kinds, with 405 distinct hops of up to 6.5 Å. The shortest, and any others needed to join the sites, were calculated, 49 in all. A longer hop, or a way through another element's sites, can be easier, so the barriers below are upper bounds in that respect.

For each hop both ends were relaxed, and a band of seven images between them was relaxed with its highest image climbing to the saddle, until no nudged force was over 0.03 eV/Å. Each band follows, with the moving ion's fractional coordinates. Energies are measured from the lowest point of all the bands, which is the vacancy's lowest form and can lie between two sites. A band can settle on a ridge or fail to converge, so those that failed, and those within 0.25 eV of the highest crossing, were tried twice more from other starts. The lowest is kept.

Hop 1 takes the ion from the site of atom 18 in cell [0 0 0] to that of atom 12. At the highest image its neighbours are Ta at 1.90, Ta at 1.96, O at 2.53, O at 2.57, O at 2.59, O at 2.73 Å. The tries that converged had saddles at 2.090, 2.087 and 2.090 eV.

| Path (Å) | x | y | z | Energy (eV) |
| --- | --- | --- | --- | --- |
| 0.00 | 0.460 | 0.707 | 0.483 | 1.760 |
| 0.42 | 0.458 | 0.701 | 0.495 | 1.834 |
| 0.84 | 0.459 | 0.688 | 0.516 | 2.018 |
| 1.26 | 0.459 | 0.675 | 0.540 | 2.087 |
| 1.64 | 0.459 | 0.667 | 0.568 | 2.013 |
| 2.01 | 0.459 | 0.663 | 0.595 | 1.785 |
| 2.37 | 0.459 | 0.663 | 0.620 | 1.508 |
| 2.73 | 0.458 | 0.663 | 0.638 | 1.343 |
| 3.07 | 0.457 | 0.661 | 0.646 | 1.310 |

Hop 2 takes the ion from the site of atom 36 in cell [0 0 0] to that of atom 29. At the highest image its neighbours are Ta at 1.97, Ta at 2.09, Ta at 2.32, O at 2.49, Au at 2.51, O at 2.55 Å. The tries that converged had saddles at 1.726, 1.735 and 1.735 eV.

| Path (Å) | x | y | z | Energy (eV) |
| --- | --- | --- | --- | --- |
| 0.00 | 0.788 | 0.315 | 0.376 | 1.194 |
| 0.50 | 0.790 | 0.317 | 0.376 | 1.204 |
| 1.00 | 0.791 | 0.321 | 0.372 | 1.393 |
| 1.50 | 0.796 | 0.337 | 0.371 | 1.726 |
| 2.23 | 0.801 | 0.358 | 0.371 | 1.297 |
| 2.99 | 0.817 | 0.385 | 0.376 | 1.317 |
| 3.78 | 0.854 | 0.459 | 0.387 | 1.288 |
| 4.56 | 0.870 | 0.518 | 0.380 | 1.081 |
| 5.34 | 0.874 | 0.533 | 0.370 | 1.040 |

Hop 3 takes the ion from the site of atom 12 in cell [0 0 0] to that of atom 5. At the highest image its neighbours are Ta at 1.92, Ta at 1.93, O at 2.58, O at 2.62, O at 2.64, O at 2.70 Å. The tries that converged had saddles at 2.086, 2.088 and 2.087 eV.

| Path (Å) | x | y | z | Energy (eV) |
| --- | --- | --- | --- | --- |
| 0.00 | 0.479 | 0.700 | 0.680 | 1.375 |
| 0.42 | 0.487 | 0.713 | 0.681 | 1.411 |
| 0.83 | 0.503 | 0.740 | 0.687 | 1.584 |
| 1.23 | 0.524 | 0.776 | 0.693 | 1.834 |
| 1.62 | 0.542 | 0.815 | 0.695 | 2.023 |
| 2.01 | 0.556 | 0.855 | 0.694 | 2.086 |
| 2.41 | 0.566 | 0.890 | 0.689 | 2.015 |
| 2.82 | 0.572 | 0.919 | 0.683 | 1.827 |
| 3.24 | 0.576 | 0.934 | 0.680 | 1.758 |

Hop 4 takes the ion from the site of atom 24 in cell [0 −1 0] to that of atom 17. At the highest image its neighbours are Ta at 1.84, Ta at 1.97, O at 2.49, O at 2.56, O at 2.60, O at 2.64 Å. The tries that converged had saddles at 0.389, 0.390 and 0.391 eV.

| Path (Å) | x | y | z | Energy (eV) |
| --- | --- | --- | --- | --- |
| 0.00 | 0.127 | 0.001 | 0.028 | 0.000 |
| 0.35 | 0.137 | 0.017 | 0.034 | 0.043 |
| 0.72 | 0.155 | 0.045 | 0.046 | 0.179 |
| 1.11 | 0.175 | 0.081 | 0.057 | 0.325 |
| 1.50 | 0.192 | 0.121 | 0.066 | 0.389 |
| 1.75 | 0.202 | 0.146 | 0.070 | 0.375 |
| 2.00 | 0.210 | 0.170 | 0.072 | 0.336 |
| 2.28 | 0.217 | 0.191 | 0.073 | 0.301 |
| 2.57 | 0.222 | 0.206 | 0.073 | 0.298 |

Hop 5 takes the ion from the site of atom 36 in cell [0 0 0] to that of atom 6. At the highest image its neighbours are Ta at 1.86, Ta at 1.95, O at 2.46, O at 2.56, O at 2.59, O at 2.64 Å. The tries that converged had saddles at 1.570, 1.570 and 1.568 eV.

| Path (Å) | x | y | z | Energy (eV) |
| --- | --- | --- | --- | --- |
| 0.00 | 0.767 | 0.271 | 0.337 | 0.899 |
| 0.90 | 0.765 | 0.271 | 0.329 | 1.226 |
| 1.79 | 0.765 | 0.287 | 0.325 | 1.277 |
| 2.67 | 0.769 | 0.291 | 0.315 | 1.285 |
| 3.53 | 0.773 | 0.285 | 0.259 | 1.568 |
| 4.04 | 0.771 | 0.293 | 0.223 | 1.427 |
| 4.55 | 0.767 | 0.304 | 0.193 | 1.170 |
| 5.06 | 0.766 | 0.316 | 0.177 | 1.044 |
| 5.57 | 0.767 | 0.322 | 0.173 | 1.037 |

Hop 6 takes the ion from the site of atom 24 in cell [1 −1 1] to that of atom 1. At the highest image its neighbours are Ta at 1.90, Ta at 1.90, O at 2.44, O at 2.44, O at 2.45, O at 2.45 Å. The tries that converged had saddles at 1.368, 1.367 and 1.367 eV.

| Path (Å) | x | y | z | Energy (eV) |
| --- | --- | --- | --- | --- |
| 0.00 | 1.089 | -0.042 | 1.011 | 0.298 |
| 0.41 | 1.078 | -0.038 | 1.011 | 0.362 |
| 0.83 | 1.056 | -0.028 | 1.008 | 0.647 |
| 1.26 | 1.028 | -0.016 | 1.004 | 1.125 |
| 1.68 | 0.998 | -0.001 | 1.000 | 1.367 |
| 2.09 | 0.969 | 0.013 | 0.996 | 1.110 |
| 2.50 | 0.942 | 0.026 | 0.992 | 0.646 |
| 2.92 | 0.920 | 0.036 | 0.989 | 0.362 |
| 3.36 | 0.911 | 0.042 | 0.988 | 0.295 |

Hop 7 takes the ion from the site of atom 25 in cell [0 0 0] to that of atom 12. At the highest image its neighbours are Ta at 1.88, Ta at 1.92, O at 2.45, O at 2.47, O at 2.52, O at 2.54 Å. The tries that converged had saddles at 2.622, 2.621 and 2.621 eV.

| Path (Å) | x | y | z | Energy (eV) |
| --- | --- | --- | --- | --- |
| 0.00 | 0.248 | 0.723 | 0.637 | 1.760 |
| 0.80 | 0.255 | 0.724 | 0.639 | 2.313 |
| 1.58 | 0.263 | 0.713 | 0.639 | 2.492 |
| 2.38 | 0.275 | 0.718 | 0.637 | 2.397 |
| 3.18 | 0.334 | 0.710 | 0.644 | 2.621 |
| 3.72 | 0.375 | 0.696 | 0.653 | 2.290 |
| 4.25 | 0.415 | 0.685 | 0.661 | 1.528 |
| 4.79 | 0.443 | 0.676 | 0.668 | 1.091 |
| 5.32 | 0.450 | 0.671 | 0.672 | 1.036 |

Hop 8 takes the ion from the site of atom 30 in cell [0 1 −1] to that of atom 24. At the highest image its neighbours are Ta at 2.00, Ta at 2.13, Ta at 2.25, O at 2.46, O at 2.53, O at 2.69 Å. The tries that converged had saddles at 0.919, 0.919 and 0.920 eV.

| Path (Å) | x | y | z | Energy (eV) |
| --- | --- | --- | --- | --- |
| 0.00 | 0.140 | 1.077 | -0.155 | 0.295 |
| 0.72 | 0.129 | 1.053 | -0.154 | 0.355 |
| 1.44 | 0.123 | 1.021 | -0.148 | 0.569 |
| 2.17 | 0.121 | 0.983 | -0.124 | 0.827 |
| 2.90 | 0.119 | 0.955 | -0.085 | 0.864 |
| 3.65 | 0.113 | 0.953 | -0.043 | 0.728 |
| 4.43 | 0.109 | 0.962 | -0.021 | 0.695 |
| 5.23 | 0.108 | 0.964 | -0.023 | 0.859 |
| 6.03 | 0.109 | 0.964 | -0.020 | 0.919 |

Hop 9 takes the ion from the site of atom 22 in cell [0 0 0] to that of atom 21. At the highest image its neighbours are Ta at 1.83, O at 2.89, Rb at 2.91, O at 2.91, Ta at 2.98, O at 3.01 Å. The tries that converged had saddles at 2.242, 2.243 and 2.243 eV.

| Path (Å) | x | y | z | Energy (eV) |
| --- | --- | --- | --- | --- |
| 0.00 | 0.029 | 0.282 | 0.230 | 1.482 |
| 0.48 | 0.051 | 0.302 | 0.241 | 1.587 |
| 0.95 | 0.075 | 0.335 | 0.265 | 2.047 |
| 1.40 | 0.094 | 0.370 | 0.292 | 2.242 |
| 1.78 | 0.108 | 0.397 | 0.317 | 2.101 |
| 2.15 | 0.121 | 0.423 | 0.342 | 1.663 |
| 2.52 | 0.131 | 0.448 | 0.364 | 1.107 |
| 2.89 | 0.132 | 0.467 | 0.379 | 0.888 |
| 3.26 | 0.130 | 0.478 | 0.386 | 0.847 |

Hop 10 takes the ion from the site of atom 7 in cell [0 0 0] to that of atom 4. At the highest image its neighbours are Ta at 1.81, Rb at 2.67, O at 2.70, Rb at 2.72, O at 2.78, O at 2.90 Å. The tries that converged had saddles at 1.295, 1.297 and 1.293 eV.

| Path (Å) | x | y | z | Energy (eV) |
| --- | --- | --- | --- | --- |
| 0.00 | 0.776 | 0.760 | 0.920 | 0.847 |
| 0.41 | 0.787 | 0.757 | 0.914 | 0.899 |
| 0.81 | 0.804 | 0.743 | 0.900 | 1.163 |
| 1.19 | 0.825 | 0.731 | 0.883 | 1.293 |
| 1.64 | 0.854 | 0.720 | 0.863 | 1.184 |
| 2.09 | 0.884 | 0.712 | 0.845 | 0.874 |
| 2.51 | 0.912 | 0.707 | 0.829 | 0.406 |
| 2.92 | 0.937 | 0.710 | 0.816 | 0.066 |
| 3.33 | 0.954 | 0.716 | 0.809 | 0.002 |

Hop 11 takes the ion from the site of atom 17 in cell [0 0 0] to that of atom 9. At the highest image its neighbours are Ta at 1.91, Ta at 2.41, O at 2.48, O at 2.69, O at 2.81, Ta at 2.83 Å. The tries that converged had saddles at 1.791, 1.790 and 1.791 eV.

| Path (Å) | x | y | z | Energy (eV) |
| --- | --- | --- | --- | --- |
| 0.00 | 0.267 | 0.246 | 0.079 | 1.169 |
| 0.43 | 0.277 | 0.237 | 0.086 | 1.211 |
| 0.87 | 0.292 | 0.223 | 0.096 | 1.356 |
| 1.31 | 0.311 | 0.207 | 0.105 | 1.594 |
| 1.75 | 0.341 | 0.197 | 0.110 | 1.790 |
| 2.33 | 0.385 | 0.190 | 0.114 | 1.108 |
| 2.91 | 0.417 | 0.176 | 0.108 | 0.347 |
| 3.49 | 0.429 | 0.156 | 0.097 | 0.087 |
| 4.08 | 0.436 | 0.136 | 0.088 | 0.003 |

Hop 12 takes the ion from the site of atom 21 in cell [0 0 0] to that of atom 18. At the highest image its neighbours are Ta at 1.88, Au at 2.04, O at 2.74, Rb at 2.75, O at 2.84, Ta at 2.84 Å. The tries that converged had saddles at 1.500, 1.500 and 1.500 eV.

| Path (Å) | x | y | z | Energy (eV) |
| --- | --- | --- | --- | --- |
| 0.00 | 0.163 | 0.528 | 0.403 | 1.309 |
| 0.51 | 0.180 | 0.546 | 0.399 | 1.356 |
| 1.03 | 0.197 | 0.566 | 0.398 | 1.314 |
| 1.56 | 0.205 | 0.579 | 0.393 | 1.150 |
| 2.08 | 0.242 | 0.598 | 0.400 | 1.283 |
| 2.60 | 0.290 | 0.624 | 0.414 | 1.420 |
| 3.11 | 0.338 | 0.651 | 0.429 | 1.485 |
| 3.60 | 0.385 | 0.676 | 0.447 | 1.500 |
| 4.16 | 0.427 | 0.700 | 0.466 | 1.479 |

Hop 13 takes the ion from the site of atom 10 in cell [0 −1 −1] to that of atom 9. At the highest image its neighbours are Ta at 1.85, K at 2.61, K at 2.70, O at 2.76, O at 2.83, O at 2.87 Å. The tries that converged had saddles at 2.552, 2.550 and 2.551 eV.

| Path (Å) | x | y | z | Energy (eV) |
| --- | --- | --- | --- | --- |
| 0.00 | 0.383 | -0.006 | -0.120 | 1.168 |
| 0.46 | 0.393 | -0.002 | -0.105 | 1.223 |
| 0.93 | 0.408 | 0.009 | -0.077 | 1.556 |
| 1.41 | 0.420 | 0.031 | -0.044 | 2.272 |
| 1.87 | 0.433 | 0.056 | -0.011 | 2.550 |
| 2.29 | 0.444 | 0.076 | 0.019 | 2.283 |
| 2.70 | 0.451 | 0.095 | 0.047 | 1.631 |
| 3.13 | 0.444 | 0.105 | 0.068 | 1.344 |
| 3.58 | 0.438 | 0.110 | 0.080 | 1.285 |

Hop 14 takes the ion from the site of atom 15 in cell [0 0 0] to that of atom 10. At the highest image its neighbours are Ta at 1.81, K at 2.50, O at 2.68, O at 2.77, O at 2.80, K at 2.85 Å. The tries that converged had saddles at 2.211, 2.205 and 2.203 eV.

| Path (Å) | x | y | z | Energy (eV) |
| --- | --- | --- | --- | --- |
| 0.00 | 0.555 | 0.887 | 0.918 | 1.284 |
| 0.42 | 0.547 | 0.894 | 0.919 | 1.324 |
| 0.83 | 0.529 | 0.907 | 0.920 | 1.564 |
| 1.25 | 0.506 | 0.924 | 0.915 | 2.021 |
| 1.67 | 0.481 | 0.942 | 0.908 | 2.203 |
| 2.15 | 0.452 | 0.961 | 0.900 | 1.955 |
| 2.63 | 0.422 | 0.975 | 0.891 | 1.427 |
| 3.13 | 0.403 | 0.984 | 0.878 | 1.212 |
| 3.64 | 0.395 | 0.994 | 0.868 | 1.170 |

Hop 15 takes the ion from the site of atom 31 in cell [0 0 0] to that of atom 20. At the highest image its neighbours are Ta at 1.97, O at 2.30, Ta at 2.33, Ta at 2.47, O at 2.48, O at 2.81 Å. The tries that converged had saddles at 1.960, 1.958 and 1.959 eV.

| Path (Å) | x | y | z | Energy (eV) |
| --- | --- | --- | --- | --- |
| 0.00 | 0.139 | 0.450 | 0.655 | 0.899 |
| 0.47 | 0.150 | 0.460 | 0.665 | 0.962 |
| 0.96 | 0.170 | 0.482 | 0.683 | 1.234 |
| 1.45 | 0.193 | 0.516 | 0.708 | 1.717 |
| 1.95 | 0.213 | 0.551 | 0.736 | 1.958 |
| 2.40 | 0.221 | 0.577 | 0.765 | 1.762 |
| 2.86 | 0.225 | 0.600 | 0.790 | 1.440 |
| 3.32 | 0.227 | 0.619 | 0.810 | 1.247 |
| 3.80 | 0.229 | 0.635 | 0.821 | 1.194 |

Hop 16 takes the ion from the site of atom 20 in cell [0 0 0] to that of atom 15. At the highest image its neighbours are Ta at 1.79, O at 2.70, K at 2.72, O at 2.74, Rb at 2.76, O at 2.95 Å. The tries that converged had saddles at 1.500, 1.500 and 1.504 eV.

| Path (Å) | x | y | z | Energy (eV) |
| --- | --- | --- | --- | --- |
| 0.00 | 0.247 | 0.672 | 0.836 | 1.168 |
| 0.45 | 0.263 | 0.684 | 0.843 | 1.222 |
| 0.88 | 0.299 | 0.702 | 0.859 | 1.421 |
| 1.32 | 0.342 | 0.724 | 0.874 | 1.500 |
| 1.71 | 0.382 | 0.745 | 0.886 | 1.457 |
| 2.11 | 0.422 | 0.768 | 0.897 | 1.327 |
| 2.50 | 0.460 | 0.790 | 0.906 | 1.106 |
| 2.91 | 0.493 | 0.813 | 0.910 | 0.937 |
| 3.31 | 0.517 | 0.834 | 0.909 | 0.899 |

Hop 17 takes the ion from the site of atom 33 in cell [0 0 0] to that of atom 5. At the highest image its neighbours are Ta at 1.84, O at 2.65, O at 2.80, K at 2.86, K at 2.89, Au at 2.95 Å. The tries that converged had saddles at 2.209, 2.209 and 2.213 eV.

| Path (Å) | x | y | z | Energy (eV) |
| --- | --- | --- | --- | --- |
| 0.00 | 0.812 | 0.901 | 0.729 | 1.376 |
| 0.62 | 0.798 | 0.914 | 0.729 | 1.490 |
| 1.24 | 0.765 | 0.933 | 0.720 | 1.997 |
| 1.84 | 0.723 | 0.950 | 0.709 | 2.209 |
| 2.22 | 0.691 | 0.955 | 0.704 | 2.116 |
| 2.60 | 0.660 | 0.958 | 0.697 | 1.822 |
| 2.99 | 0.628 | 0.957 | 0.690 | 1.521 |
| 3.38 | 0.605 | 0.953 | 0.685 | 1.390 |
| 3.77 | 0.592 | 0.951 | 0.682 | 1.369 |

Hop 18 takes the ion from the site of atom 22 in cell [1 0 0] to that of atom 6. At the highest image its neighbours are Ta at 1.86, O at 2.58, O at 2.72, Ta at 2.74, Ta at 2.76, O at 2.80 Å. The tries that converged had saddles at 1.856, 1.855 and 1.858 eV.

| Path (Å) | x | y | z | Energy (eV) |
| --- | --- | --- | --- | --- |
| 0.00 | 0.990 | 0.252 | 0.209 | 0.899 |
| 0.61 | 0.973 | 0.256 | 0.189 | 0.977 |
| 1.21 | 0.941 | 0.258 | 0.172 | 1.363 |
| 1.81 | 0.897 | 0.267 | 0.165 | 1.855 |
| 2.20 | 0.864 | 0.269 | 0.164 | 1.639 |
| 2.61 | 0.835 | 0.277 | 0.161 | 1.237 |
| 3.03 | 0.817 | 0.293 | 0.157 | 0.997 |
| 3.43 | 0.805 | 0.310 | 0.156 | 0.877 |
| 3.84 | 0.797 | 0.324 | 0.157 | 0.848 |

Hop 19 takes the ion from the site of atom 24 in cell [1 0 1] to that of atom 4. At the highest image its neighbours are Ta at 1.82, O at 2.67, O at 2.72, Ta at 2.74, O at 2.79, O at 2.90 Å. The tries that converged had saddles at 1.197, 1.196 and 1.195 eV.

| Path (Å) | x | y | z | Energy (eV) |
| --- | --- | --- | --- | --- |
| 0.00 | 1.095 | 0.952 | 1.000 | 0.848 |
| 0.40 | 1.092 | 0.939 | 0.991 | 0.895 |
| 0.80 | 1.092 | 0.918 | 0.971 | 1.010 |
| 1.21 | 1.090 | 0.896 | 0.950 | 1.075 |
| 1.63 | 1.082 | 0.871 | 0.928 | 1.141 |
| 2.05 | 1.066 | 0.839 | 0.906 | 1.195 |
| 2.61 | 1.044 | 0.797 | 0.872 | 0.930 |
| 3.19 | 1.022 | 0.763 | 0.838 | 0.385 |
| 3.78 | 1.007 | 0.751 | 0.813 | 0.296 |

Hop 20 takes the ion from the site of atom 23 in cell [1 0 0] to that of atom 6. At the highest image its neighbours are Ta at 1.82, Rb at 2.68, O at 2.72, O at 2.73, Ta at 2.82, K at 2.87 Å. The tries that converged had saddles at 1.619, 1.612 and 1.619 eV.

| Path (Å) | x | y | z | Energy (eV) |
| --- | --- | --- | --- | --- |
| 0.00 | 1.045 | 0.537 | 0.160 | 0.899 |
| 0.47 | 1.024 | 0.513 | 0.152 | 0.923 |
| 0.95 | 0.992 | 0.481 | 0.145 | 1.026 |
| 1.43 | 0.950 | 0.447 | 0.143 | 1.223 |
| 1.92 | 0.904 | 0.415 | 0.146 | 1.480 |
| 2.40 | 0.858 | 0.385 | 0.152 | 1.612 |
| 2.91 | 0.813 | 0.357 | 0.162 | 1.371 |
| 3.42 | 0.790 | 0.347 | 0.168 | 1.181 |
| 3.94 | 0.784 | 0.345 | 0.168 | 1.149 |

Hop 21 takes the ion from the site of atom 32 in cell [0 0 1] to that of atom 7. At the highest image its neighbours are Ta at 1.86, O at 2.50, Ta at 2.60, Rb at 2.61, O at 2.69, Ta at 2.89 Å. The tries that converged had saddles at 1.587, 1.589 and 1.585 eV.

| Path (Å) | x | y | z | Energy (eV) |
| --- | --- | --- | --- | --- |
| 0.00 | 0.866 | 0.906 | 1.157 | 0.002 |
| 0.48 | 0.863 | 0.895 | 1.147 | 0.076 |
| 0.97 | 0.858 | 0.880 | 1.132 | 0.321 |
| 1.47 | 0.846 | 0.859 | 1.110 | 0.783 |
| 1.97 | 0.828 | 0.831 | 1.081 | 1.336 |
| 2.47 | 0.814 | 0.808 | 1.047 | 1.585 |
| 3.15 | 0.797 | 0.783 | 0.999 | 1.262 |
| 3.84 | 0.773 | 0.756 | 0.963 | 0.960 |
| 4.54 | 0.766 | 0.749 | 0.938 | 0.917 |

Hop 22 takes the ion from the site of atom 31 in cell [1 0 0] to that of atom 3. At the highest image its neighbours are Ta at 1.87, O at 2.58, Ta at 2.65, Ta at 2.83, O at 2.86, O at 2.93 Å. The tries that converged had saddles at 2.530, 2.532 and 2.533 eV.

| Path (Å) | x | y | z | Energy (eV) |
| --- | --- | --- | --- | --- |
| 0.00 | 1.094 | 0.437 | 0.630 | 1.478 |
| 0.51 | 1.078 | 0.437 | 0.616 | 1.521 |
| 1.01 | 1.055 | 0.441 | 0.601 | 1.708 |
| 1.50 | 1.021 | 0.449 | 0.589 | 2.151 |
| 2.00 | 0.977 | 0.450 | 0.585 | 2.530 |
| 2.44 | 0.942 | 0.455 | 0.580 | 2.169 |
| 2.90 | 0.909 | 0.463 | 0.580 | 1.474 |
| 3.36 | 0.890 | 0.472 | 0.585 | 1.233 |
| 3.80 | 0.882 | 0.482 | 0.587 | 1.193 |

Hop 23 takes the ion from the site of atom 30 in cell [0 1 0] to that of atom 10. At the highest image its neighbours are Ta at 1.89, Ta at 2.53, O at 2.59, Ta at 2.83, O at 2.83, O at 2.91 Å. The tries that converged had saddles at 2.218, 2.225 and 2.224 eV.

| Path (Å) | x | y | z | Energy (eV) |
| --- | --- | --- | --- | --- |
| 0.00 | 0.158 | 1.083 | 0.837 | 1.284 |
| 0.55 | 0.164 | 1.061 | 0.831 | 1.326 |
| 1.08 | 0.177 | 1.035 | 0.825 | 1.494 |
| 1.62 | 0.200 | 1.009 | 0.825 | 1.868 |
| 2.15 | 0.238 | 0.993 | 0.825 | 2.218 |
| 2.67 | 0.276 | 0.981 | 0.825 | 1.727 |
| 3.20 | 0.317 | 0.982 | 0.829 | 1.060 |
| 3.73 | 0.343 | 0.990 | 0.835 | 0.921 |
| 4.25 | 0.353 | 0.993 | 0.840 | 0.918 |

Hop 24 takes the ion from the site of atom 27 in cell [0 0 0] to that of atom 26. At the highest image its neighbours are Ta at 1.81, K at 2.53, O at 2.74, O at 2.78, Ta at 3.24, Au at 3.26 Å. The tries that converged had saddles at 2.653, 2.653 and 2.651 eV.

| Path (Å) | x | y | z | Energy (eV) |
| --- | --- | --- | --- | --- |
| 0.00 | 0.173 | 0.101 | 0.284 | 1.940 |
| 0.71 | 0.162 | 0.084 | 0.315 | 2.268 |
| 1.44 | 0.161 | 0.065 | 0.364 | 2.651 |
| 1.81 | 0.164 | 0.055 | 0.390 | 2.557 |
| 2.18 | 0.171 | 0.044 | 0.413 | 2.221 |
| 2.53 | 0.179 | 0.036 | 0.436 | 1.749 |
| 2.88 | 0.188 | 0.038 | 0.458 | 1.499 |
| 3.24 | 0.196 | 0.046 | 0.477 | 1.397 |
| 3.61 | 0.203 | 0.054 | 0.492 | 1.367 |

Hop 25 takes the ion from the site of atom 19 in cell [0 0 0] to that of atom 16. At the highest image its neighbours are Ta at 1.88, Ta at 2.21, Au at 2.51, O at 2.76, O at 2.80, K at 2.82 Å. The tries that converged had saddles at 1.510, 1.509 and 1.510 eV.

| Path (Å) | x | y | z | Energy (eV) |
| --- | --- | --- | --- | --- |
| 0.00 | 0.433 | 0.043 | 0.309 | 1.286 |
| 0.71 | 0.456 | 0.019 | 0.284 | 1.383 |
| 1.44 | 0.493 | -0.004 | 0.252 | 1.446 |
| 2.18 | 0.537 | -0.020 | 0.220 | 1.420 |
| 2.93 | 0.575 | -0.026 | 0.193 | 1.324 |
| 3.68 | 0.582 | -0.021 | 0.184 | 1.509 |
| 4.02 | 0.589 | -0.017 | 0.177 | 1.440 |
| 4.35 | 0.598 | -0.010 | 0.170 | 1.375 |
| 4.69 | 0.607 | -0.005 | 0.165 | 1.376 |

Hop 26 takes the ion from the site of atom 32 in cell [−1 0 0] to that of atom 24. At the highest image its neighbours are Ta at 1.87, O at 2.55, O at 2.75, Ta at 2.82, O at 2.85, Rb at 2.90 Å. The tries that converged had saddles at 1.606, 1.602 and 1.604 eV.

| Path (Å) | x | y | z | Energy (eV) |
| --- | --- | --- | --- | --- |
| 0.00 | -0.135 | 0.902 | 0.157 | 0.295 |
| 0.55 | -0.117 | 0.897 | 0.144 | 0.402 |
| 1.10 | -0.083 | 0.893 | 0.127 | 0.891 |
| 1.64 | -0.036 | 0.894 | 0.116 | 1.441 |
| 2.19 | 0.008 | 0.900 | 0.095 | 1.602 |
| 2.69 | 0.032 | 0.909 | 0.065 | 1.468 |
| 3.19 | 0.060 | 0.924 | 0.042 | 1.194 |
| 3.67 | 0.090 | 0.944 | 0.028 | 0.990 |
| 4.16 | 0.110 | 0.958 | 0.020 | 0.919 |

Hop 27 takes the ion from the site of atom 34 in cell [0 0 0] to that of atom 29. At the highest image its neighbours are Ta at 1.79, K at 2.57, O at 2.68, O at 2.83, O at 2.91, Ta at 3.05 Å. The tries that converged had saddles at 2.159, 2.157 and 2.164 eV.

| Path (Å) | x | y | z | Energy (eV) |
| --- | --- | --- | --- | --- |
| 0.00 | 0.695 | 0.623 | 0.512 | 1.194 |
| 0.43 | 0.707 | 0.626 | 0.505 | 1.258 |
| 0.85 | 0.727 | 0.623 | 0.490 | 1.554 |
| 1.26 | 0.748 | 0.615 | 0.472 | 1.834 |
| 1.65 | 0.771 | 0.607 | 0.454 | 2.005 |
| 2.03 | 0.794 | 0.598 | 0.436 | 2.114 |
| 2.39 | 0.816 | 0.588 | 0.419 | 2.157 |
| 3.03 | 0.850 | 0.566 | 0.390 | 1.949 |
| 3.67 | 0.868 | 0.556 | 0.372 | 1.793 |

Hop 28 takes the ion from the site of atom 35 in cell [0 0 0] to that of atom 18. At the highest image its neighbours are Ta at 1.89, Au at 2.00, O at 2.70, O at 2.78, O at 2.87, Rb at 2.88 Å. The tries that converged had saddles at 2.203, 2.203 and 2.203 eV.

| Path (Å) | x | y | z | Energy (eV) |
| --- | --- | --- | --- | --- |
| 0.00 | 0.776 | 0.937 | 0.497 | 1.308 |
| 0.68 | 0.748 | 0.922 | 0.486 | 1.479 |
| 1.38 | 0.710 | 0.902 | 0.473 | 1.916 |
| 2.08 | 0.697 | 0.885 | 0.468 | 1.896 |
| 2.80 | 0.641 | 0.832 | 0.458 | 1.897 |
| 3.49 | 0.593 | 0.801 | 0.457 | 2.094 |
| 4.16 | 0.535 | 0.766 | 0.463 | 2.203 |
| 4.79 | 0.485 | 0.734 | 0.472 | 2.053 |
| 5.42 | 0.461 | 0.721 | 0.475 | 1.941 |

Hop 29 takes the ion from the site of atom 28 in cell [0 0 0] to that of atom 13. At the highest image its neighbours are Ta at 1.83, O at 2.50, Rb at 2.69, Ta at 2.70, O at 2.80, O at 2.85 Å. The tries that converged had saddles at 2.802, 2.804 and 2.807 eV.

| Path (Å) | x | y | z | Energy (eV) |
| --- | --- | --- | --- | --- |
| 0.00 | 0.324 | 0.376 | 0.463 | 1.758 |
| 0.62 | 0.337 | 0.383 | 0.454 | 1.810 |
| 1.24 | 0.372 | 0.383 | 0.433 | 2.401 |
| 1.86 | 0.415 | 0.376 | 0.412 | 2.802 |
| 2.41 | 0.458 | 0.372 | 0.394 | 2.598 |
| 2.97 | 0.487 | 0.357 | 0.368 | 2.323 |
| 3.53 | 0.507 | 0.336 | 0.344 | 2.066 |
| 4.07 | 0.520 | 0.322 | 0.329 | 1.840 |
| 4.61 | 0.527 | 0.320 | 0.324 | 1.790 |

Hop 30 takes the ion from the site of atom 27 in cell [0 0 0] to that of atom 17. At the highest image its neighbours are Ta at 1.86, O at 2.50, Ta at 2.57, O at 2.64, O at 2.72, Rb at 2.74 Å. The tries that converged had saddles at 2.226, 2.225 and 2.228 eV.

| Path (Å) | x | y | z | Energy (eV) |
| --- | --- | --- | --- | --- |
| 0.00 | 0.179 | 0.119 | 0.273 | 0.003 |
| 0.59 | 0.198 | 0.137 | 0.262 | 0.098 |
| 1.16 | 0.223 | 0.162 | 0.243 | 0.534 |
| 1.73 | 0.236 | 0.180 | 0.210 | 1.648 |
| 2.29 | 0.244 | 0.192 | 0.172 | 2.225 |
| 2.81 | 0.247 | 0.206 | 0.139 | 1.922 |
| 3.33 | 0.244 | 0.225 | 0.115 | 1.602 |
| 3.85 | 0.239 | 0.240 | 0.096 | 1.416 |
| 4.36 | 0.239 | 0.250 | 0.083 | 1.371 |

Hop 31 takes the ion from the site of atom 28 in cell [0 0 0] to that of atom 8. At the highest image its neighbours are Ta at 1.86, O at 2.50, Ta at 2.63, O at 2.81, Rb at 2.82, O at 2.85 Å. The tries that converged had saddles at 2.834, 2.837 and 2.831 eV.

| Path (Å) | x | y | z | Energy (eV) |
| --- | --- | --- | --- | --- |
| 0.00 | 0.325 | 0.375 | 0.482 | 1.310 |
| 0.53 | 0.334 | 0.375 | 0.492 | 1.351 |
| 1.03 | 0.357 | 0.375 | 0.503 | 1.688 |
| 1.53 | 0.389 | 0.365 | 0.510 | 2.479 |
| 2.03 | 0.426 | 0.355 | 0.514 | 2.831 |
| 2.60 | 0.469 | 0.343 | 0.516 | 2.618 |
| 3.17 | 0.494 | 0.312 | 0.523 | 2.282 |
| 3.75 | 0.515 | 0.284 | 0.525 | 1.862 |
| 4.32 | 0.527 | 0.274 | 0.524 | 1.792 |

Hop 32 takes the ion from the site of atom 33 in cell [−1 −1 0] to that of atom 30. At the highest image its neighbours are Ta at 1.79, K at 2.46, O at 2.74, O at 2.92, O at 3.07, Ta at 3.35 Å. The tries that converged had saddles at 2.113, 2.117 and 2.114 eV.

| Path (Å) | x | y | z | Energy (eV) |
| --- | --- | --- | --- | --- |
| 0.00 | -0.164 | -0.098 | 0.726 | 0.919 |
| 0.46 | -0.149 | -0.089 | 0.726 | 0.987 |
| 0.92 | -0.111 | -0.062 | 0.736 | 1.452 |
| 1.37 | -0.070 | -0.033 | 0.751 | 1.856 |
| 1.80 | -0.026 | -0.005 | 0.767 | 2.049 |
| 2.24 | 0.017 | 0.022 | 0.783 | 2.113 |
| 2.82 | 0.073 | 0.052 | 0.808 | 1.966 |
| 3.41 | 0.119 | 0.073 | 0.832 | 1.494 |
| 4.01 | 0.137 | 0.084 | 0.842 | 1.373 |

Hop 33 takes the ion from the site of atom 14 in cell [0 0 1] to that of atom 7. At the highest image its neighbours are Ta at 1.79, Rb at 2.64, O at 2.70, O at 2.74, Rb at 2.80, O at 2.86 Å. The tries that converged had saddles at 0.536, 0.538 and 0.541 eV.

| Path (Å) | x | y | z | Energy (eV) |
| --- | --- | --- | --- | --- |
| 0.00 | 0.562 | 0.665 | 1.049 | 0.003 |
| 0.38 | 0.575 | 0.667 | 1.039 | 0.011 |
| 0.74 | 0.593 | 0.671 | 1.024 | 0.076 |
| 1.08 | 0.614 | 0.678 | 1.009 | 0.192 |
| 1.42 | 0.638 | 0.688 | 0.993 | 0.336 |
| 1.77 | 0.664 | 0.701 | 0.978 | 0.472 |
| 2.11 | 0.692 | 0.716 | 0.965 | 0.536 |
| 2.69 | 0.737 | 0.745 | 0.946 | 0.300 |
| 3.26 | 0.761 | 0.759 | 0.935 | 0.163 |

Hop 34 takes the ion from the site of atom 16 in cell [0 0 0] to that of atom 6. At the highest image its neighbours are Ta at 1.92, Ta at 2.05, O at 2.53, O at 2.70, O at 2.72, K at 2.80 Å.

| Path (Å) | x | y | z | Energy (eV) |
| --- | --- | --- | --- | --- |
| 0.00 | 0.624 | 0.004 | 0.147 | 0.899 |
| 1.08 | 0.670 | 0.061 | 0.136 | 1.088 |
| 2.16 | 0.706 | 0.114 | 0.125 | 1.440 |
| 3.23 | 0.733 | 0.150 | 0.116 | 1.086 |
| 4.30 | 0.766 | 0.241 | 0.138 | 0.589 |
| 5.37 | 0.762 | 0.294 | 0.149 | 0.498 |
| 6.44 | 0.761 | 0.294 | 0.150 | 1.546 |
| 7.20 | 0.762 | 0.303 | 0.150 | 1.389 |
| 7.96 | 0.764 | 0.316 | 0.152 | 1.284 |

Hop 35 takes the ion from the site of atom 18 in cell [0 0 0] to that of atom 5. At the highest image its neighbours are Ta at 1.94, Au at 2.10, Au at 2.28, O at 2.44, O at 2.68, O at 2.87 Å. The tries that converged had saddles at 2.939, 2.940 and 2.947 eV.

| Path (Å) | x | y | z | Energy (eV) |
| --- | --- | --- | --- | --- |
| 0.00 | 0.461 | 0.723 | 0.474 | 1.378 |
| 0.48 | 0.463 | 0.739 | 0.485 | 1.478 |
| 0.95 | 0.473 | 0.772 | 0.504 | 1.932 |
| 1.43 | 0.493 | 0.815 | 0.525 | 2.615 |
| 1.92 | 0.516 | 0.861 | 0.551 | 2.939 |
| 2.43 | 0.531 | 0.894 | 0.587 | 2.731 |
| 2.96 | 0.542 | 0.915 | 0.627 | 2.022 |
| 3.49 | 0.561 | 0.938 | 0.661 | 1.435 |
| 4.01 | 0.578 | 0.955 | 0.681 | 1.310 |

Hop 36 takes the ion from the site of atom 34 in cell [0 0 0] to that of atom 3. At the highest image its neighbours are Ta at 1.79, O at 2.75, Rb at 2.76, O at 2.77, O at 2.80, O at 3.07 Å. The tries that converged had saddles at 2.990, 2.988 and 2.990 eV.

| Path (Å) | x | y | z | Energy (eV) |
| --- | --- | --- | --- | --- |
| 0.00 | 0.687 | 0.627 | 0.529 | 1.482 |
| 0.50 | 0.702 | 0.625 | 0.542 | 1.607 |
| 0.99 | 0.727 | 0.614 | 0.556 | 2.218 |
| 1.46 | 0.753 | 0.597 | 0.568 | 2.795 |
| 1.93 | 0.781 | 0.580 | 0.580 | 2.988 |
| 2.45 | 0.812 | 0.560 | 0.592 | 2.751 |
| 2.97 | 0.841 | 0.537 | 0.600 | 2.101 |
| 3.48 | 0.855 | 0.512 | 0.602 | 1.838 |
| 3.99 | 0.860 | 0.493 | 0.604 | 1.788 |

Hop 37 takes the ion from the site of atom 11 in cell [0 1 0] to that of atom 10. At the highest image its neighbours are Ta at 1.82, K at 2.64, O at 2.74, O at 2.78, Rb at 3.11, Au at 3.18 Å. The tries that converged had saddles at 1.549, 1.549 and 1.547 eV.

| Path (Å) | x | y | z | Energy (eV) |
| --- | --- | --- | --- | --- |
| 0.00 | 0.495 | 1.299 | 0.920 | 1.284 |
| 0.52 | 0.491 | 1.263 | 0.902 | 1.334 |
| 1.03 | 0.478 | 1.219 | 0.883 | 1.460 |
| 1.52 | 0.461 | 1.170 | 0.869 | 1.547 |
| 1.89 | 0.450 | 1.132 | 0.861 | 1.445 |
| 2.25 | 0.437 | 1.096 | 0.855 | 1.062 |
| 2.62 | 0.423 | 1.060 | 0.849 | 0.466 |
| 3.00 | 0.405 | 1.034 | 0.846 | 0.206 |
| 3.40 | 0.393 | 1.019 | 0.846 | 0.164 |

Hop 38 takes the ion from the site of atom 27 in cell [0 0 0] to that of atom 22. At the highest image its neighbours are Ta at 1.82, O at 2.72, O at 2.84, O at 2.85, O at 3.00, Ta at 3.14 Å. The tries that converged had saddles at 2.701, 2.702 and 2.700 eV.

| Path (Å) | x | y | z | Energy (eV) |
| --- | --- | --- | --- | --- |
| 0.00 | 0.171 | 0.116 | 0.279 | 0.849 |
| 0.44 | 0.169 | 0.131 | 0.281 | 0.902 |
| 0.87 | 0.159 | 0.150 | 0.284 | 1.153 |
| 1.30 | 0.134 | 0.165 | 0.282 | 1.895 |
| 1.73 | 0.106 | 0.179 | 0.276 | 2.496 |
| 2.17 | 0.080 | 0.197 | 0.269 | 2.700 |
| 2.75 | 0.053 | 0.227 | 0.257 | 2.268 |
| 3.35 | 0.027 | 0.250 | 0.239 | 1.457 |
| 3.96 | 0.016 | 0.263 | 0.223 | 1.374 |

Hop 39 takes the ion from the site of atom 28 in cell [0 0 0] to that of atom 27. At the highest image its neighbours are Ta at 1.79, O at 2.69, O at 2.72, Rb at 2.86, O at 2.98, O at 3.18 Å. The tries that converged had saddles at 2.546, 2.542 and 2.551 eV.

| Path (Å) | x | y | z | Energy (eV) |
| --- | --- | --- | --- | --- |
| 0.00 | 0.315 | 0.368 | 0.468 | 1.368 |
| 0.49 | 0.303 | 0.360 | 0.455 | 1.437 |
| 0.98 | 0.282 | 0.332 | 0.429 | 1.898 |
| 1.49 | 0.264 | 0.297 | 0.401 | 2.399 |
| 1.99 | 0.245 | 0.258 | 0.369 | 2.542 |
| 2.42 | 0.228 | 0.225 | 0.341 | 2.452 |
| 2.85 | 0.211 | 0.192 | 0.314 | 2.165 |
| 3.30 | 0.196 | 0.158 | 0.292 | 1.855 |
| 3.76 | 0.189 | 0.130 | 0.281 | 1.787 |

Hop 40 takes the ion from the site of atom 24 in cell [0 −1 0] to that of atom 9. At the highest image its neighbours are Ta at 1.86, K at 2.50, O at 2.51, Ta at 2.61, O at 2.79, O at 2.85 Å. The tries that converged had saddles at 2.305, 2.307 and 2.308 eV.

| Path (Å) | x | y | z | Energy (eV) |
| --- | --- | --- | --- | --- |
| 0.00 | 0.109 | -0.046 | 0.002 | 1.170 |
| 0.63 | 0.126 | -0.035 | 0.007 | 1.283 |
| 1.26 | 0.167 | -0.016 | 0.033 | 1.677 |
| 1.89 | 0.220 | 0.012 | 0.060 | 2.009 |
| 2.52 | 0.283 | 0.039 | 0.074 | 2.305 |
| 3.07 | 0.339 | 0.064 | 0.085 | 1.819 |
| 3.62 | 0.390 | 0.092 | 0.094 | 0.760 |
| 4.19 | 0.421 | 0.108 | 0.088 | 0.381 |
| 4.77 | 0.440 | 0.120 | 0.081 | 0.295 |

Hop 41 takes the ion from the site of atom 25 in cell [1 0 0] to that of atom 4. At the highest image its neighbours are Ta at 1.92, Au at 1.99, O at 2.53, Ta at 2.62, O at 2.70, O at 2.77 Å. The tries that converged had saddles at 1.959, 1.957 and 1.959 eV.

| Path (Å) | x | y | z | Energy (eV) |
| --- | --- | --- | --- | --- |
| 0.00 | 1.217 | 0.708 | 0.633 | 0.846 |
| 0.65 | 1.210 | 0.715 | 0.642 | 0.937 |
| 1.29 | 1.190 | 0.738 | 0.668 | 1.350 |
| 1.93 | 1.163 | 0.762 | 0.701 | 1.687 |
| 2.56 | 1.118 | 0.773 | 0.724 | 1.957 |
| 3.49 | 1.053 | 0.780 | 0.749 | 1.318 |
| 4.43 | 1.029 | 0.779 | 0.755 | 1.209 |
| 5.37 | 1.015 | 0.767 | 0.769 | 1.313 |
| 6.29 | 0.994 | 0.743 | 0.787 | 1.039 |

Hop 42 takes the ion from the site of atom 11 in cell [0 0 −1] to that of atom 9. At the highest image its neighbours are Ta at 1.83, O at 2.67, O at 2.70, K at 2.72, O at 2.80, Rb at 2.94 Å. The tries that converged had saddles at 1.823, 1.823 and 1.824 eV.

| Path (Å) | x | y | z | Energy (eV) |
| --- | --- | --- | --- | --- |
| 0.00 | 0.488 | 0.316 | -0.086 | 1.170 |
| 0.48 | 0.501 | 0.312 | -0.068 | 1.222 |
| 0.95 | 0.508 | 0.303 | -0.042 | 1.420 |
| 1.40 | 0.511 | 0.288 | -0.015 | 1.686 |
| 1.85 | 0.510 | 0.269 | 0.010 | 1.823 |
| 2.43 | 0.506 | 0.243 | 0.041 | 1.479 |
| 3.00 | 0.493 | 0.211 | 0.068 | 0.550 |
| 3.57 | 0.471 | 0.175 | 0.078 | 0.240 |
| 4.13 | 0.453 | 0.141 | 0.083 | 0.165 |

Hop 43 takes the ion from the site of atom 31 in cell [0 0 0] to that of atom 12. At the highest image its neighbours are Ta at 1.87, O at 2.41, Ta at 2.69, O at 2.74, O at 2.77, Ta at 2.86 Å. The tries that converged had saddles at 2.525, 2.530 and 2.526 eV.

| Path (Å) | x | y | z | Energy (eV) |
| --- | --- | --- | --- | --- |
| 0.00 | 0.136 | 0.442 | 0.641 | 1.758 |
| 0.58 | 0.156 | 0.450 | 0.647 | 1.788 |
| 1.15 | 0.189 | 0.469 | 0.658 | 1.963 |
| 1.73 | 0.238 | 0.495 | 0.669 | 2.322 |
| 2.30 | 0.295 | 0.527 | 0.675 | 2.525 |
| 3.07 | 0.368 | 0.588 | 0.681 | 2.175 |
| 3.86 | 0.433 | 0.639 | 0.672 | 1.603 |
| 4.66 | 0.463 | 0.661 | 0.664 | 1.231 |
| 5.48 | 0.467 | 0.664 | 0.662 | 1.194 |

Hop 44 takes the ion from the site of atom 36 in cell [0 0 0] to that of atom 8. At the highest image its neighbours are Ta at 2.01, Ta at 2.13, O at 2.49, Au at 2.53, Ta at 2.61, O at 2.64 Å. The tries that converged had saddles at 2.416, 2.416 and 2.416 eV.

| Path (Å) | x | y | z | Energy (eV) |
| --- | --- | --- | --- | --- |
| 0.00 | 0.780 | 0.288 | 0.367 | 1.309 |
| 1.62 | 0.784 | 0.289 | 0.366 | 1.249 |
| 3.22 | 0.773 | 0.274 | 0.365 | 1.359 |
| 4.84 | 0.755 | 0.276 | 0.386 | 2.416 |
| 5.65 | 0.713 | 0.252 | 0.419 | 2.308 |
| 6.47 | 0.673 | 0.250 | 0.449 | 2.377 |
| 7.28 | 0.614 | 0.254 | 0.480 | 1.988 |
| 8.11 | 0.566 | 0.269 | 0.511 | 1.191 |
| 8.93 | 0.546 | 0.280 | 0.528 | 1.039 |

Hop 45 takes the ion from the site of atom 17 in cell [1 0 1] to that of atom 1. At the highest image its neighbours are Ta at 1.91, O at 2.38, Ta at 2.49, Ta at 2.55, O at 2.60, O at 2.68 Å. The tries that converged had saddles at 1.554, 1.556 and 1.555 eV.

| Path (Å) | x | y | z | Energy (eV) |
| --- | --- | --- | --- | --- |
| 0.00 | 1.242 | 0.256 | 1.080 | 0.298 |
| 0.67 | 1.218 | 0.245 | 1.069 | 0.377 |
| 1.35 | 1.182 | 0.226 | 1.047 | 0.663 |
| 2.03 | 1.132 | 0.193 | 1.019 | 1.174 |
| 2.70 | 1.070 | 0.155 | 0.996 | 1.554 |
| 3.35 | 1.007 | 0.120 | 0.985 | 1.121 |
| 4.00 | 0.951 | 0.088 | 0.984 | 0.512 |
| 4.65 | 0.909 | 0.060 | 0.990 | 0.130 |
| 5.31 | 0.890 | 0.047 | 0.994 | 0.002 |

Hop 47 takes the ion from the site of atom 25 in cell [0 0 0] to that of atom 21. At the highest image its neighbours are Ta at 1.87, Au at 2.01, O at 2.58, O at 2.71, O at 2.81, Ta at 2.81 Å. The tries that converged had saddles at 2.721, 2.719 and 2.224 eV.

| Path (Å) | x | y | z | Energy (eV) |
| --- | --- | --- | --- | --- |
| 0.00 | 0.231 | 0.718 | 0.635 | 1.483 |
| 0.73 | 0.213 | 0.697 | 0.613 | 1.671 |
| 1.46 | 0.174 | 0.655 | 0.571 | 1.987 |
| 2.19 | 0.155 | 0.620 | 0.517 | 2.224 |
| 3.21 | 0.138 | 0.576 | 0.450 | 1.663 |
| 4.25 | 0.139 | 0.561 | 0.420 | 1.391 |
| 5.27 | 0.139 | 0.538 | 0.413 | 1.636 |
| 6.28 | 0.138 | 0.521 | 0.406 | 1.467 |
| 7.27 | 0.139 | 0.514 | 0.401 | 1.037 |

Hop 48 takes the ion from the site of atom 15 in cell [0 0 0] to that of atom 5. At the highest image its neighbours are Ta at 1.82, K at 2.49, O at 2.52, O at 2.65, O at 2.74, Ta at 2.78 Å. The tries that converged had saddles at 3.025, 3.024 and 3.029 eV.

| Path (Å) | x | y | z | Energy (eV) |
| --- | --- | --- | --- | --- |
| 0.00 | 0.555 | 0.873 | 0.919 | 1.375 |
| 0.72 | 0.572 | 0.882 | 0.901 | 1.514 |
| 1.46 | 0.595 | 0.898 | 0.866 | 2.288 |
| 2.20 | 0.608 | 0.918 | 0.817 | 3.024 |
| 2.67 | 0.613 | 0.925 | 0.784 | 2.731 |
| 3.14 | 0.611 | 0.939 | 0.752 | 2.210 |
| 3.62 | 0.603 | 0.956 | 0.725 | 1.658 |
| 4.10 | 0.591 | 0.964 | 0.703 | 1.243 |
| 4.59 | 0.582 | 0.964 | 0.691 | 1.168 |

Hop 49 takes the ion from the site of atom 14 in cell [0 0 1] to that of atom 11. At the highest image its neighbours are Rb at 2.75, Rb at 2.75, Rb at 2.80, Rb at 2.80, O at 2.89, O at 2.89 Å. The tries that converged had saddles at 4.274, 4.275 and 4.262 eV.

| Path (Å) | x | y | z | Energy (eV) |
| --- | --- | --- | --- | --- |
| 0.00 | 0.510 | 0.661 | 1.070 | 0.164 |
| 0.53 | 0.518 | 0.647 | 1.060 | 0.213 |
| 1.06 | 0.529 | 0.630 | 1.046 | 0.414 |
| 1.59 | 0.536 | 0.601 | 1.025 | 1.028 |
| 2.12 | 0.520 | 0.550 | 1.010 | 3.249 |
| 2.63 | 0.500 | 0.500 | 1.000 | 4.262 |
| 3.50 | 0.467 | 0.415 | 0.981 | 1.595 |
| 4.36 | 0.475 | 0.365 | 0.949 | 0.321 |
| 5.20 | 0.490 | 0.339 | 0.930 | 0.164 |

A hop's forward barrier is its saddle less its start, and its backward one the saddle less its end. The last column is the furthest that any other atom ends from where it began, which is large when the hop rearranges its surroundings.

| Hop | Length (Å) | Start (eV) | Saddle (eV) | End (eV) | Forward (eV) | Back (eV) | Steps | Others move (Å) |
| --- | --- | --- | --- | --- | --- | --- | --- | --- |
| 1 | 2.53 | 1.760 | 2.087 | 1.310 | 0.328 | 0.777 | 67 | 0.42 |
| 2 | 2.54 | 1.194 | 1.726 | 1.040 | 0.532 | 0.686 | 237 | 1.44 |
| 3 | 2.56 | 1.375 | 2.086 | 1.758 | 0.710 | 0.327 | 73 | 0.36 |
| 4 | 2.57 | 0.000 | 0.389 | 0.298 | 0.389 | 0.092 | 62 | 0.51 |
| 5 | 2.59 | 0.899 | 1.568 | 1.037 | 0.669 | 0.531 | 195 | 1.07 |
| 6 | 2.60 | 0.298 | 1.367 | 0.295 | 1.069 | 1.072 | 75 | 0.44 |
| 7 | 2.61 | 1.760 | 2.621 | 1.036 | 0.862 | 1.585 | 145 | 1.22 |
| 8 | 2.63 | 0.295 | 0.919 | 0.919 | 0.624 | 0.000 | 229 | 0.46 |
| 9 | 2.72 | 1.482 | 2.242 | 0.847 | 0.759 | 1.395 | 88 | 0.53 |
| 10 | 2.72 | 0.847 | 1.293 | 0.002 | 0.446 | 1.290 | 69 | 0.67 |
| 11 | 2.73 | 1.169 | 1.790 | 0.003 | 0.621 | 1.787 | 73 | 0.71 |
| 12 | 2.74 | 1.309 | 1.500 | 1.479 | 0.191 | 0.021 | 70 | 0.47 |
| 13 | 2.75 | 1.168 | 2.550 | 1.285 | 1.382 | 1.266 | 79 | 0.49 |
| 14 | 2.76 | 1.284 | 2.203 | 1.170 | 0.918 | 1.033 | 75 | 0.69 |
| 15 | 2.76 | 0.899 | 1.958 | 1.194 | 1.059 | 0.765 | 81 | 0.52 |
| 16 | 2.77 | 1.168 | 1.500 | 0.899 | 0.332 | 0.601 | 71 | 0.57 |
| 17 | 2.78 | 1.376 | 2.209 | 1.369 | 0.833 | 0.841 | 84 | 0.53 |
| 18 | 2.79 | 0.899 | 1.855 | 0.848 | 0.956 | 1.008 | 79 | 0.52 |
| 19 | 2.79 | 0.848 | 1.195 | 0.296 | 0.347 | 0.899 | 101 | 0.50 |
| 20 | 2.79 | 0.899 | 1.612 | 1.149 | 0.712 | 0.463 | 98 | 0.53 |
| 21 | 2.79 | 0.002 | 1.585 | 0.917 | 1.583 | 0.668 | 96 | 0.59 |
| 22 | 2.79 | 1.478 | 2.530 | 1.193 | 1.053 | 1.337 | 88 | 0.47 |
| 23 | 2.81 | 1.284 | 2.218 | 0.918 | 0.934 | 1.300 | 89 | 0.46 |
| 24 | 2.81 | 1.940 | 2.651 | 1.367 | 0.711 | 1.284 | 87 | 0.59 |
| 25 | 2.82 | 1.286 | 1.509 | 1.376 | 0.223 | 0.134 | 155 | 0.47 |
| 26 | 2.82 | 0.295 | 1.602 | 0.919 | 1.308 | 0.684 | 67 | 0.60 |
| 27 | 2.82 | 1.194 | 2.157 | 1.793 | 0.964 | 0.364 | 76 | 0.66 |
| 28 | 2.83 | 1.308 | 2.203 | 1.941 | 0.894 | 0.262 | 232 | 0.46 |
| 29 | 2.83 | 1.758 | 2.802 | 1.790 | 1.045 | 1.012 | 93 | 0.61 |
| 30 | 2.84 | 0.003 | 2.225 | 1.371 | 2.221 | 0.853 | 81 | 0.56 |
| 31 | 2.84 | 1.310 | 2.831 | 1.792 | 1.521 | 1.039 | 101 | 0.56 |
| 32 | 2.85 | 0.919 | 2.113 | 1.373 | 1.194 | 0.740 | 87 | 0.64 |
| 33 | 2.85 | 0.003 | 0.536 | 0.163 | 0.532 | 0.373 | 79 | 0.64 |
| 34 | 2.85 | 0.899 | 1.546 | 1.284 | 0.647 | 0.262 | 313 | 0.55 |
| 35 | 2.85 | 1.378 | 2.939 | 1.310 | 1.561 | 1.629 | 71 | 0.46 |
| 36 | 2.86 | 1.482 | 2.988 | 1.788 | 1.507 | 1.201 | 69 | 0.80 |
| 37 | 2.86 | 1.284 | 1.547 | 0.164 | 0.263 | 1.383 | 78 | 0.65 |
| 38 | 2.86 | 0.849 | 2.700 | 1.374 | 1.851 | 1.325 | 90 | 0.71 |
| 39 | 2.87 | 1.368 | 2.542 | 1.787 | 1.174 | 0.754 | 81 | 0.73 |
| 40 | 2.88 | 1.170 | 2.305 | 0.295 | 1.135 | 2.011 | 97 | 0.50 |
| 41 | 2.88 | 0.846 | 1.957 | 1.039 | 1.110 | 0.918 | 155 | 1.30 |
| 42 | 2.88 | 1.170 | 1.823 | 0.165 | 0.652 | 1.658 | 70 | 0.69 |
| 43 | 2.89 | 1.758 | 2.525 | 1.194 | 0.767 | 1.331 | 151 | 0.46 |
| 44 | 2.91 | 1.309 | 2.416 | 1.039 | 1.107 | 1.376 | 199 | 1.36 |
| 45 | 2.91 | 0.298 | 1.554 | 0.002 | 1.256 | 1.552 | 91 | 0.61 |
| 46 | 2.91 | did not converge |  |  |  |  |  |  |
| 47 | 2.91 | 1.483 | 2.224 | 1.037 | 0.741 | 1.186 | 157 | 1.23 |
| 48 | 2.92 | 1.375 | 3.024 | 1.168 | 1.650 | 1.856 | 86 | 0.62 |
| 49 | 3.43 | 0.164 | 4.262 | 0.164 | 4.099 | 4.098 | 102 | 0.69 |

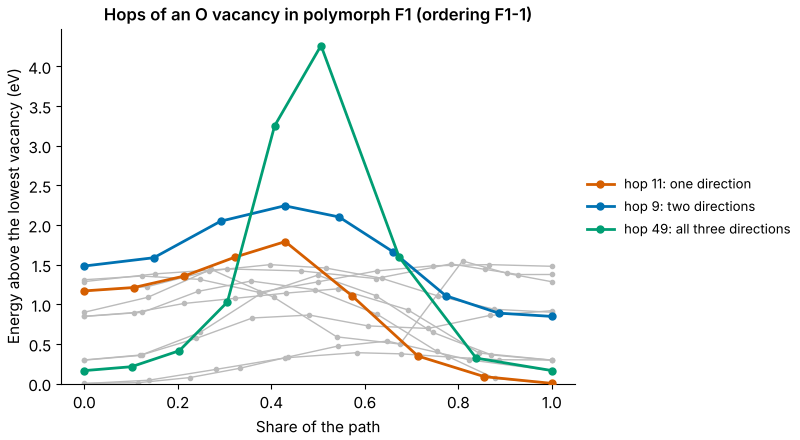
The energy along the ten lowest hops of an O vacancy in polymorph F1 (ordering F1-1), and 3 more that open a way across, with a point for each image of the band. The coloured ones are those that first open a way across the crystal.

The ends also give a vacancy's energy on each kind of site. Where the lowest and highest differ, the vacancy can relax in more than one way.

| Atoms | Lowest end (eV) | Highest end (eV) |
| --- | --- | --- |
| 7 and 17 | 0.000 | 0.003 |
| 11 and 14 | 0.163 | 0.165 |
| 1 and 24 | 0.295 | 0.298 |
| 4 and 22 | 0.846 | 0.849 |
| 6 and 20 | 0.899 | 0.899 |
| 30 and 32 | 0.917 | 0.919 |
| 25 and 36 | 1.036 | 1.040 |
| 2 and 23 | 1.149 | 1.149 |
| 9 and 15 | 1.168 | 1.170 |
| 29 and 31 | 1.193 | 1.194 |
| 10 and 16 | 1.284 | 1.286 |
| 8 and 18 | 1.308 | 1.310 |
| 27 and 33 | 1.367 | 1.374 |
| 5 and 19 | 1.375 | 1.378 |
| 3 and 21 | 1.478 | 1.483 |
| 12 and 13 | 1.758 | 1.760 |
| 28 and 34 | 1.787 | 1.793 |
| 26 and 35 | 1.940 | 1.941 |

An easy hop may only rattle a vacancy between two sites. So the hops and their copies under the symmetry were added in order of their saddles, until they joined a site to its own image in another cell. That saddle, measured from the lowest vacancy, is the barrier to crossing the crystal.

| Crosses | Barrier (eV) | Set by hop |
| --- | --- | --- |
| along [1 0 0] | 1.790 | 11 |
| within the (0 1 −1) planes | 2.242 | 9 |
| in all three directions | 4.262 | 49 |

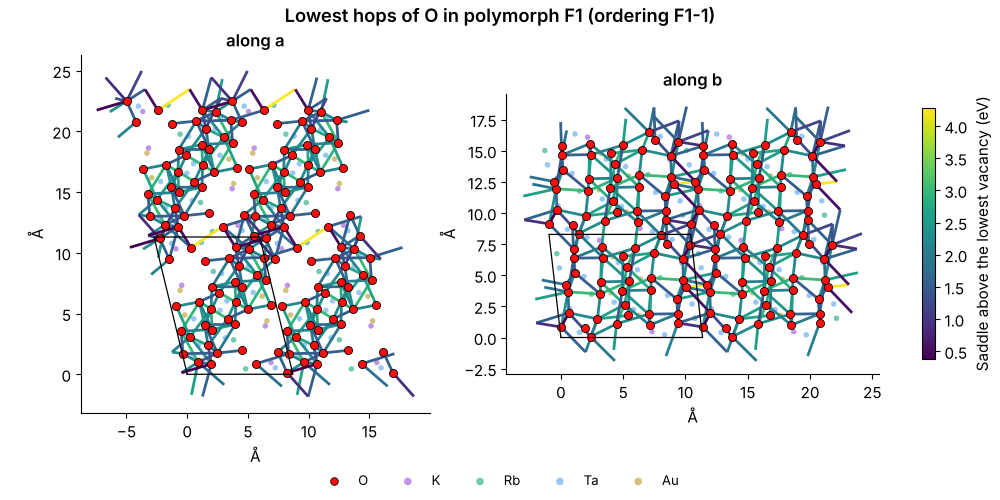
The O sites of polymorph F1 (ordering F1-1) (outlined) and the hops between them whose saddles lie at most 4.26 eV above the lowest vacancy, drawn as straight lines and coloured by that height. They cross the crystal in all three directions. The black outline is the smallest cell (a, b, c = 9.49, 9.90, 11.62 Å; α, β, γ = 102°, 90°, 119°), whose axes needn't be the conventional cell's. Hops that overlap in projection may lie at different depths.

A vacancy's strain and charge reach its images, so the limiting hops were found again in 2×2×2 cells (480 sites, 16.6 Å wide). The largest of the changes in a hop's forward barrier, its backward barrier and its saddle's height above the band's lowest point is taken as the error, or 0.01 eV if it's less.

| Hop | The band's energies in the larger box (eV) | Forward and back there (eV) | In the first box (eV) |
| --- | --- | --- | --- |
| 9 | 0.000, 0.086, 0.526, 0.749, 0.617, 0.165, -0.410, -0.617, -0.652 | 0.749, 1.402 | 0.759, 1.395 |
| 11 | 0.000, 0.078, 0.325, 0.608, 0.138, -0.650, -0.965, -1.122, -1.173 | 0.608, 1.781 | 0.621, 1.787 |
| 49 | 0.000, 0.063, 0.396, 2.360, 3.970, 2.405, 0.412, 0.069, 0.000 | 3.970, 3.970 | 4.099, 4.098 |

An O vacancy crosses the crystal along [1 0 0] over 1.79 ± 0.01 eV, within the (0 1 −1) planes over 2.24 ± 0.01 eV and in all three directions over 4.26 ± 0.13 eV. The error is the change in the limiting hop's own barrier in a larger box,
  though a way in more directions may need an earlier row's hop too, and share its error. It leaves out any change in that hop's height above the lowest vacancy, and the potential's own error. Of the 49 bands, 1 did not converge and is left out, so an easier way may exist.

With no vacancies put in, no diffusion of O through the framework was resolved in 40 ps at up to 1800 K.

#### Hops of an Rb vacancy

Taking out one Rb ion leaves a cell of charge -1, by the nominal charges, and that was given to the potential. The box was 2×2×1 cells, with 240 sites and a width of 11.3 Å. All energies are differences at one charge. In P-1 the cell's 4 Rb sites are of 2 kinds, with 6 distinct hops of up to 6.5 Å. All were calculated. A longer hop, or a way through another element's sites, can be easier, so the barriers below are upper bounds in that respect.

For each hop both ends were relaxed, and a band of seven images between them was relaxed with its highest image climbing to the saddle, until no nudged force was over 0.03 eV/Å. Each band follows, with the moving ion's fractional coordinates. Energies are measured from the lowest point of all the bands, which is the vacancy's lowest form and can lie between two sites. A band can settle on a ridge or fail to converge, so those that failed, and those within 0.25 eV of the highest crossing, were tried twice more from other starts. The lowest is kept.

Hop 1 takes the ion from the site of atom 42 in cell [0 0 −1] to that of atom 41. At the highest image its neighbours are O at 2.49, O at 2.50, O at 2.68, O at 3.04, K at 3.26, Ta at 3.49 Å. The tries that converged had saddles at 0.834, 0.834 and 0.833 eV.

| Path (Å) | x | y | z | Energy (eV) |
| --- | --- | --- | --- | --- |
| 0.00 | 0.600 | 0.487 | -0.243 | 0.004 |
| 0.64 | 0.621 | 0.484 | -0.235 | 0.036 |
| 1.28 | 0.655 | 0.473 | -0.206 | 0.276 |
| 1.91 | 0.684 | 0.472 | -0.162 | 0.649 |
| 2.54 | 0.709 | 0.481 | -0.111 | 0.833 |
| 3.47 | 0.745 | 0.505 | -0.037 | 0.578 |
| 4.39 | 0.777 | 0.533 | 0.006 | 0.403 |
| 5.32 | 0.794 | 0.546 | 0.018 | 0.290 |
| 6.23 | 0.808 | 0.558 | 0.028 | 0.160 |

Hop 2 takes the ion from the site of atom 44 in cell [1 0 −1] to that of atom 41. At the highest image its neighbours are O at 2.54, O at 2.54, O at 2.83, O at 2.83, K at 3.08, K at 3.08 Å. The tries that converged had saddles at 1.389, 1.390 and 1.390 eV.

| Path (Å) | x | y | z | Energy (eV) |
| --- | --- | --- | --- | --- |
| 0.00 | 1.176 | 0.432 | -0.037 | 0.002 |
| 0.68 | 1.126 | 0.420 | -0.025 | 0.078 |
| 1.36 | 1.078 | 0.430 | -0.012 | 0.438 |
| 2.02 | 1.037 | 0.462 | -0.005 | 1.064 |
| 2.67 | 1.000 | 0.501 | 0.000 | 1.389 |
| 3.35 | 0.961 | 0.540 | 0.006 | 1.026 |
| 4.01 | 0.919 | 0.572 | 0.014 | 0.402 |
| 4.67 | 0.872 | 0.581 | 0.026 | 0.070 |
| 5.33 | 0.825 | 0.568 | 0.037 | 0.002 |

Hop 3 takes the ion from the site of atom 44 in cell [0 0 0] to that of atom 42. At the highest image its neighbours are O at 2.60, O at 2.64, O at 2.87, O at 3.16, O at 3.35, O at 3.40 Å. The tries that converged had saddles at 0.182, 0.181 and 0.184 eV.

| Path (Å) | x | y | z | Energy (eV) |
| --- | --- | --- | --- | --- |
| 0.00 | 0.410 | 0.489 | 0.836 | 0.160 |
| 0.23 | 0.425 | 0.489 | 0.828 | 0.161 |
| 0.46 | 0.442 | 0.487 | 0.818 | 0.172 |
| 0.69 | 0.459 | 0.483 | 0.806 | 0.181 |
| 0.95 | 0.477 | 0.477 | 0.792 | 0.170 |
| 1.23 | 0.496 | 0.471 | 0.777 | 0.124 |
| 1.50 | 0.518 | 0.470 | 0.765 | 0.062 |
| 1.79 | 0.544 | 0.474 | 0.757 | 0.015 |
| 2.09 | 0.567 | 0.480 | 0.752 | 0.002 |

Hop 4 takes the ion from the site of atom 44 in cell [0 0 −1] to that of atom 41. At the highest image its neighbours are O at 2.48, O at 2.48, O at 2.77, O at 2.77, Rb at 3.20, Rb at 3.20 Å. The tries that converged had saddles at 2.104 and 2.110 eV.

| Path (Å) | x | y | z | Energy (eV) |
| --- | --- | --- | --- | --- |
| 0.00 | 0.195 | 0.436 | -0.042 | 0.000 |
| 0.94 | 0.263 | 0.457 | -0.063 | 0.117 |
| 1.89 | 0.340 | 0.488 | -0.064 | 0.480 |
| 2.85 | 0.421 | 0.502 | -0.039 | 1.370 |
| 3.80 | 0.501 | 0.500 | 0.001 | 2.104 |
| 4.73 | 0.580 | 0.497 | 0.039 | 1.363 |
| 5.67 | 0.659 | 0.511 | 0.064 | 0.492 |
| 6.61 | 0.735 | 0.541 | 0.062 | 0.124 |
| 7.57 | 0.806 | 0.564 | 0.042 | 0.001 |

Hop 5 takes the ion from the site of atom 43 in cell [0 0 1] to that of atom 42. At the highest image its neighbours are O at 2.48, O at 2.48, O at 2.75, O at 2.76, Ta at 3.25, Ta at 3.25 Å. The tries that converged had saddles at 3.273 and 3.273 eV.

| Path (Å) | x | y | z | Energy (eV) |
| --- | --- | --- | --- | --- |
| 0.00 | 0.406 | 0.515 | 1.244 | 0.160 |
| 1.31 | 0.413 | 0.514 | 1.248 | 0.353 |
| 2.62 | 0.457 | 0.523 | 1.242 | 0.527 |
| 3.93 | 0.530 | 0.498 | 1.172 | 1.121 |
| 5.25 | 0.536 | 0.489 | 1.095 | 2.206 |
| 6.56 | 0.498 | 0.500 | 1.001 | 3.273 |
| 8.63 | 0.466 | 0.510 | 0.854 | 1.407 |
| 10.71 | 0.572 | 0.483 | 0.753 | 0.431 |
| 12.80 | 0.594 | 0.485 | 0.756 | 0.160 |

Hop 6 takes the ion from the site of atom 43 in cell [0 0 0] to that of atom 42. At the highest image its neighbours are O at 2.47, O at 2.59, O at 2.65, O at 2.74, Ta at 2.81, O at 2.92 Å. The tries that converged had saddles at 8.172 and 7.129 eV.

| Path (Å) | x | y | z | Energy (eV) |
| --- | --- | --- | --- | --- |
| 0.00 | 0.406 | 0.514 | 0.244 | 0.159 |
| 2.05 | 0.449 | 0.530 | 0.261 | 0.520 |
| 4.08 | 0.595 | 0.616 | 0.331 | 3.214 |
| 6.10 | 0.628 | 0.617 | 0.411 | 6.069 |
| 8.12 | 0.627 | 0.571 | 0.554 | 7.129 |
| 9.95 | 0.595 | 0.512 | 0.683 | 4.914 |
| 11.78 | 0.583 | 0.492 | 0.728 | 2.666 |
| 13.60 | 0.591 | 0.488 | 0.748 | 0.401 |
| 15.43 | 0.594 | 0.486 | 0.756 | 0.160 |

A hop's forward barrier is its saddle less its start, and its backward one the saddle less its end. The last column is the furthest that any other atom ends from where it began, which is large when the hop rearranges its surroundings.

| Hop | Length (Å) | Start (eV) | Saddle (eV) | End (eV) | Forward (eV) | Back (eV) | Steps | Others move (Å) |
| --- | --- | --- | --- | --- | --- | --- | --- | --- |
| 1 | 3.75 | 0.004 | 0.833 | 0.160 | 0.830 | 0.673 | 126 | 2.40 |
| 2 | 4.35 | 0.002 | 1.389 | 0.002 | 1.387 | 1.387 | 96 | 0.42 |
| 3 | 4.35 | 0.160 | 0.181 | 0.002 | 0.022 | 0.180 | 57 | 0.15 |
| 4 | 5.48 | 0.000 | 2.104 | 0.001 | 2.104 | 2.102 | 109 | 0.29 |
| 5 | 6.01 | 0.160 | 3.273 | 0.160 | 3.112 | 3.112 | 158 | 2.51 |
| 6 | 6.11 | 0.159 | 7.129 | 0.160 | 6.970 | 6.969 | 313 | 2.52 |

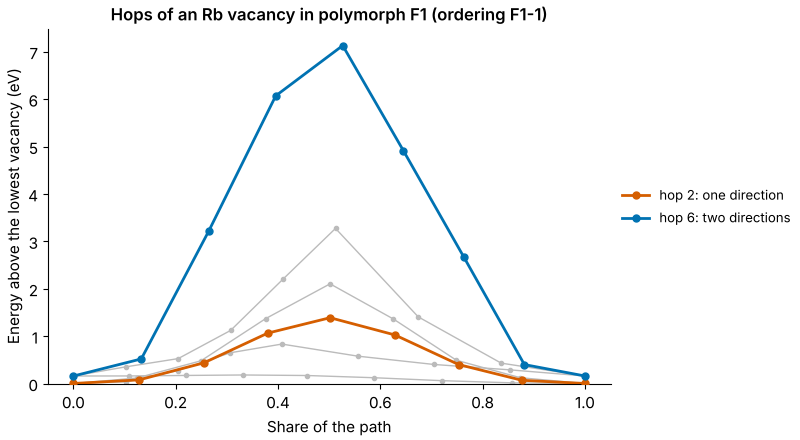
The energy along 6 hops of an Rb vacancy in polymorph F1 (ordering F1-1), with a point for each image of the band. The coloured ones are those that first open a way across the crystal.

The ends also give a vacancy's energy on each kind of site. Where the lowest and highest differ, the vacancy can relax in more than one way.

| Atoms | Lowest end (eV) | Highest end (eV) |
| --- | --- | --- |
| 41 and 44 | 0.000 | 0.004 |
| 42 and 43 | 0.159 | 0.160 |

An easy hop may only rattle a vacancy between two sites. So the hops and their copies under the symmetry were added in order of their saddles, until they joined a site to its own image in another cell. That saddle, measured from the lowest vacancy, is the barrier to crossing the crystal.

| Crosses | Barrier (eV) | Set by hop |
| --- | --- | --- |
| along [1 0 0] | 1.389 | 2 |
| within the (0 1 0) planes | 7.129 | 6 |

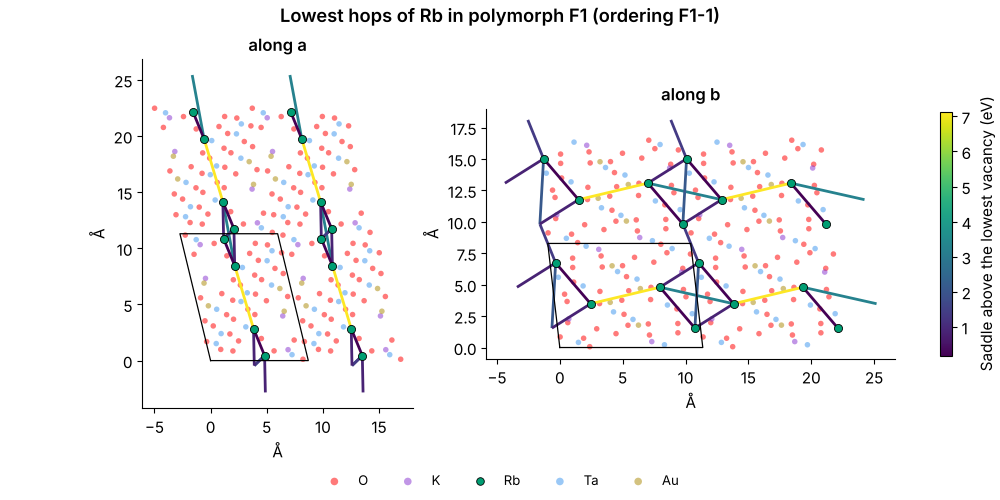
The Rb sites of polymorph F1 (ordering F1-1) (outlined) and the hops between them whose saddles lie at most 7.13 eV above the lowest vacancy, drawn as straight lines and coloured by that height. They cross the crystal within the (0 1 0) planes. The black outline is the smallest cell (a, b, c = 9.49, 9.90, 11.62 Å; α, β, γ = 102°, 90°, 119°), whose axes needn't be the conventional cell's. Hops that overlap in projection may lie at different depths.

A vacancy's strain and charge reach its images, so the limiting hops were found again in 2×2×2 cells (480 sites, 16.6 Å wide). The largest of the changes in a hop's forward barrier, its backward barrier and its saddle's height above the band's lowest point is taken as the error, or 0.01 eV if it's less.

| Hop | The band's energies in the larger box (eV) | Forward and back there (eV) | In the first box (eV) |
| --- | --- | --- | --- |
| 2 | 0.000, 0.032, 0.280, 0.838, 1.209, 0.835, 0.296, 0.039, -0.001 | 1.209, 1.210 | 1.387, 1.387 |
| 6 | 0.000, 1.784, 5.313, 6.511, 5.444, 3.657, 2.578, 0.406, 0.000 | 6.511, 6.511 | 6.970, 6.969 |

An Rb vacancy crosses the crystal along [1 0 0] over 1.39 ± 0.18 eV and within the (0 1 0) planes over 7.13 ± 0.46 eV. The error is the change in the limiting hop's own barrier in a larger box,
  though a way in more directions may need an earlier row's hop too, and share its error. It leaves out any change in that hop's height above the lowest vacancy, and the potential's own error. No chain of the hops tried crosses it in the third direction.

With no vacancies put in, no diffusion of Rb through the framework was resolved in 40 ps at up to 1800 K.

#### Hops of an Au vacancy

Taking out one Au ion leaves a cell of charge -1, by the nominal charges, and that was given to the potential. The box was 2×2×1 cells, with 240 sites and a width of 11.3 Å. All energies are differences at one charge. In P-1 the cell's 4 Au sites are of 2 kinds, with 5 distinct hops of up to 6.5 Å. All were calculated. A longer hop, or a way through another element's sites, can be easier, so the barriers below are upper bounds in that respect.

For each hop both ends were relaxed, and a band of seven images between them was relaxed with its highest image climbing to the saddle, until no nudged force was over 0.03 eV/Å. Each band follows, with the moving ion's fractional coordinates. Energies are measured from the lowest point of all the bands, which is the vacancy's lowest form and can lie between two sites. A band can settle on a ridge or fail to converge, so those that failed, and those within 0.25 eV of the highest crossing, were tried twice more from other starts. The lowest is kept.

Hop 1 takes the ion from the site of atom 58 in cell [0 −1 0] to that of atom 57. At the highest image its neighbours are O at 2.55, O at 2.57, Au at 2.63, Au at 2.63, O at 2.71, O at 2.73 Å. The tries that converged had saddles at 0.990, 0.990 and 0.989 eV.

| Path (Å) | x | y | z | Energy (eV) |
| --- | --- | --- | --- | --- |
| 0.00 | 0.437 | -0.120 | 0.394 | 0.002 |
| 0.38 | 0.449 | -0.098 | 0.415 | 0.128 |
| 0.78 | 0.466 | -0.067 | 0.443 | 0.581 |
| 1.19 | 0.483 | -0.033 | 0.472 | 0.902 |
| 1.61 | 0.501 | 0.002 | 0.501 | 0.989 |
| 1.99 | 0.517 | 0.034 | 0.529 | 0.897 |
| 2.38 | 0.533 | 0.065 | 0.556 | 0.598 |
| 2.77 | 0.550 | 0.096 | 0.584 | 0.148 |
| 3.17 | 0.563 | 0.120 | 0.606 | 0.002 |

Hop 2 takes the ion from the site of atom 59 in cell [0 0 0] to that of atom 58. At the highest image its neighbours are O at 2.11, O at 2.39, O at 2.44, Au at 2.78, O at 3.09, O at 3.14 Å. The tries that converged had saddles at 1.060, 1.061 and 1.060 eV.

| Path (Å) | x | y | z | Energy (eV) |
| --- | --- | --- | --- | --- |
| 0.00 | 0.218 | 0.885 | 0.565 | 0.000 |
| 0.49 | 0.229 | 0.875 | 0.552 | 0.071 |
| 0.98 | 0.258 | 0.864 | 0.524 | 0.626 |
| 1.47 | 0.289 | 0.861 | 0.495 | 1.060 |
| 2.03 | 0.323 | 0.861 | 0.468 | 0.922 |
| 2.58 | 0.348 | 0.864 | 0.451 | 0.997 |
| 3.12 | 0.384 | 0.873 | 0.422 | 0.943 |
| 3.65 | 0.419 | 0.876 | 0.397 | 0.331 |
| 4.17 | 0.433 | 0.877 | 0.390 | 0.217 |

Hop 3 takes the ion from the site of atom 60 in cell [0 1 0] to that of atom 58. At the highest image its neighbours are O at 2.09, O at 2.44, O at 2.47, Au at 2.80, O at 2.86, Ta at 3.16 Å. The tries that converged had saddles at 0.944, 0.945 and 0.948 eV.

| Path (Å) | x | y | z | Energy (eV) |
| --- | --- | --- | --- | --- |
| 0.00 | 0.780 | 1.110 | 0.430 | 0.001 |
| 0.44 | 0.756 | 1.092 | 0.420 | 0.067 |
| 0.88 | 0.709 | 1.060 | 0.406 | 0.553 |
| 1.34 | 0.661 | 1.023 | 0.397 | 0.944 |
| 1.82 | 0.612 | 0.990 | 0.394 | 0.755 |
| 2.30 | 0.568 | 0.960 | 0.394 | 0.772 |
| 2.80 | 0.518 | 0.923 | 0.395 | 0.912 |
| 3.31 | 0.465 | 0.890 | 0.393 | 0.362 |
| 3.83 | 0.436 | 0.877 | 0.390 | 0.218 |

A hop's forward barrier is its saddle less its start, and its backward one the saddle less its end. The last column is the furthest that any other atom ends from where it began, which is large when the hop rearranges its surroundings.

| Hop | Length (Å) | Start (eV) | Saddle (eV) | End (eV) | Forward (eV) | Back (eV) | Steps | Others move (Å) |
| --- | --- | --- | --- | --- | --- | --- | --- | --- |
| 1 | 2.95 | 0.002 | 0.989 | 0.002 | 0.988 | 0.987 | 69 | 0.21 |
| 2 | 2.97 | 0.000 | 1.060 | 0.217 | 1.060 | 0.843 | 95 | 0.22 |
| 3 | 2.98 | 0.001 | 0.944 | 0.218 | 0.943 | 0.726 | 72 | 0.20 |
| 4 | 5.16 | did not converge |  |  |  |  |  |  |
| 5 | 5.86 | did not converge |  |  |  |  |  |  |

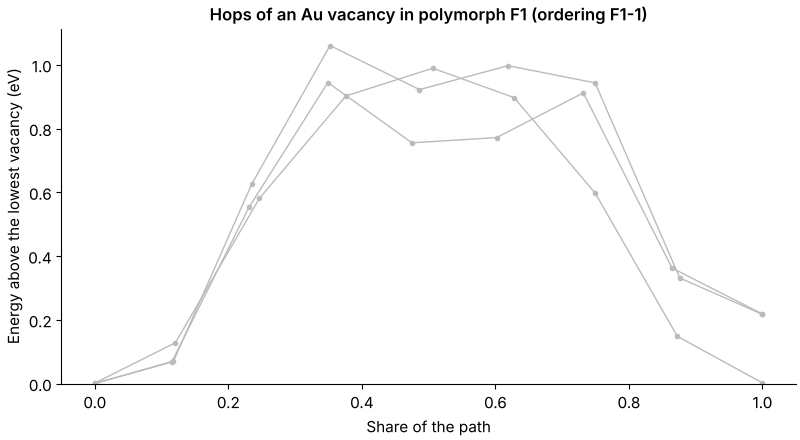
The energy along 3 hops of an Au vacancy in polymorph F1 (ordering F1-1), with a point for each image of the band.

The ends also give a vacancy's energy on each kind of site. Where the lowest and highest differ, the vacancy can relax in more than one way.

| Atoms | Lowest end (eV) | Highest end (eV) |
| --- | --- | --- |
| 57 and 58 | 0.000 | 0.002 |
| 59 and 60 | 0.217 | 0.218 |

An easy hop may only rattle a vacancy between two sites. So the hops and their copies under the symmetry were added in order of their saddles, until they joined a site to its own image in another cell. That saddle, measured from the lowest vacancy, is the barrier to crossing the crystal.

The bands that converged don't join the Au sites into any path across the crystal. Of the 5, 2 did not converge, so such a path may exist.

With no vacancies put in, the molecular dynamics of the perfect crystal resolved a D for Au at 1800 K (only as an upper limit at 1800 K). At 1800 K it was at most 2.2 × 10⁻⁶ cm²/s, with 10 of 32 atoms beyond 2 Å and 0 beyond 6 Å. Of the other atoms 1% went beyond 2 Å.

No run with vacancies was made.

The potential refused 3 configurations in the bands of K and O taken together, and what depended on them is left out.

### Ordering F1-8

#### The cell

The hops below are between the numbered atoms of the cell as the potential relaxed it.

Relaxed again in the learned potential, the cell has 60 atoms, with a = 9.492, b = 9.918 and c = 11.581 Å, α = 101.9°, β = 90.1° and γ = 118.1°. Its volume is 15.579 Å³ per atom, 0.2% less than in r²SCAN+rVV10. This is the smallest cell with its shortest edges, and all directions below refer to it.

(This table is printed above, under “Molecular dynamics of KRbTa3AuO9, polymorph F1”.)

#### Hops of a K vacancy

Taking out one K ion leaves a cell of charge -1, by the nominal charges, and that was given to the potential. The box was 2×2×1 cells, with 240 sites and a width of 11.3 Å. All energies are differences at one charge. In P1 the cell's 4 K sites are of 4 kinds, with 6 distinct hops of up to 6.5 Å. All were calculated. A longer hop, or a way through another element's sites, can be easier, so the barriers below are upper bounds in that respect.

For each hop both ends were relaxed, and a band of seven images between them was relaxed with its highest image climbing to the saddle, until no nudged force was over 0.03 eV/Å. Each band follows, with the moving ion's fractional coordinates. Energies are measured from the lowest point of all the bands, which is the vacancy's lowest form and can lie between two sites. A band can settle on a ridge or fail to converge, so those that failed, and those within 0.25 eV of the highest crossing, were tried twice more from other starts. The lowest is kept.

Hop 1 takes the ion from the site of atom 40 in cell [1 1 0] to that of atom 39. At the highest image its neighbours are O at 2.37, O at 2.39, O at 2.76, Au at 2.83, Ta at 3.14, O at 3.14 Å. The tries that converged had saddles at 1.513, 1.505 and 1.506 eV.

| Path (Å) | x | y | z | Energy (eV) |
| --- | --- | --- | --- | --- |
| 0.00 | 1.052 | 1.142 | 0.637 | 0.216 |
| 0.61 | 1.049 | 1.133 | 0.612 | 0.324 |
| 1.23 | 1.043 | 1.126 | 0.566 | 0.737 |
| 1.87 | 1.032 | 1.104 | 0.514 | 1.256 |
| 2.50 | 1.014 | 1.060 | 0.464 | 1.505 |
| 3.10 | 0.992 | 1.002 | 0.429 | 1.247 |
| 3.70 | 0.971 | 0.942 | 0.400 | 0.713 |
| 4.32 | 0.955 | 0.887 | 0.379 | 0.307 |
| 4.95 | 0.948 | 0.859 | 0.364 | 0.205 |

Hop 2 takes the ion from the site of atom 40 in cell [1 0 0] to that of atom 37. At the highest image its neighbours are O at 2.54, O at 2.66, O at 2.66, O at 2.78, O at 3.04, Ta at 3.39 Å. The tries that converged had saddles at 0.455, 0.455 and 0.456 eV.

| Path (Å) | x | y | z | Energy (eV) |
| --- | --- | --- | --- | --- |
| 0.00 | 1.054 | 0.153 | 0.648 | 0.000 |
| 0.70 | 1.031 | 0.158 | 0.661 | 0.068 |
| 1.38 | 0.985 | 0.170 | 0.690 | 0.185 |
| 2.06 | 0.943 | 0.174 | 0.717 | 0.256 |
| 2.74 | 0.901 | 0.171 | 0.755 | 0.384 |
| 3.41 | 0.862 | 0.164 | 0.802 | 0.455 |
| 4.09 | 0.813 | 0.160 | 0.841 | 0.400 |
| 4.77 | 0.767 | 0.166 | 0.878 | 0.284 |
| 5.46 | 0.730 | 0.176 | 0.909 | 0.205 |

Hop 3 takes the ion from the site of atom 39 in cell [0 0 0] to that of atom 38. At the highest image its neighbours are O at 2.51, O at 2.55, O at 2.57, O at 2.95, O at 3.40, Au at 3.47 Å. The tries that converged had saddles at 0.540, 0.539 and 0.541 eV.

| Path (Å) | x | y | z | Energy (eV) |
| --- | --- | --- | --- | --- |
| 0.00 | 0.950 | 0.851 | 0.350 | 0.086 |
| 0.96 | 0.942 | 0.851 | 0.354 | 0.216 |
| 1.93 | 0.921 | 0.841 | 0.351 | 0.331 |
| 2.91 | 0.824 | 0.785 | 0.330 | 0.539 |
| 3.69 | 0.736 | 0.737 | 0.310 | 0.429 |
| 4.47 | 0.667 | 0.691 | 0.298 | 0.348 |
| 5.26 | 0.593 | 0.626 | 0.283 | 0.351 |
| 6.05 | 0.506 | 0.563 | 0.265 | 0.309 |
| 6.84 | 0.425 | 0.517 | 0.252 | 0.216 |

Hop 4 takes the ion from the site of atom 38 in cell [0 0 1] to that of atom 37. At the highest image its neighbours are O at 2.42, O at 2.54, O at 2.74, O at 2.86, Rb at 2.88, O at 3.09 Å. The tries that converged had saddles at 2.189, 2.191 and 2.189 eV.

| Path (Å) | x | y | z | Energy (eV) |
| --- | --- | --- | --- | --- |
| 0.00 | 0.409 | 0.509 | 1.250 | 0.000 |
| 1.26 | 0.479 | 0.493 | 1.203 | 0.402 |
| 2.52 | 0.545 | 0.469 | 1.143 | 0.874 |
| 3.77 | 0.603 | 0.458 | 1.074 | 1.681 |
| 5.01 | 0.655 | 0.419 | 0.995 | 2.189 |
| 6.51 | 0.668 | 0.294 | 0.935 | 1.510 |
| 8.00 | 0.691 | 0.203 | 0.914 | 0.601 |
| 9.48 | 0.720 | 0.185 | 0.914 | 0.284 |
| 10.97 | 0.722 | 0.195 | 0.920 | 0.086 |

Hop 5 takes the ion from the site of atom 39 in cell [−1 −1 0] to that of atom 38. At the highest image its neighbours are O at 2.28, O at 2.31, O at 2.32, O at 2.36, Ta at 2.85, Ta at 2.92 Å. The tries that converged had saddles at 5.633, 5.632 and 5.660 eV.

| Path (Å) | x | y | z | Energy (eV) |
| --- | --- | --- | --- | --- |
| 0.00 | -0.052 | -0.151 | 0.355 | 0.086 |
| 1.16 | -0.045 | -0.074 | 0.367 | 0.624 |
| 2.31 | -0.015 | 0.048 | 0.382 | 1.849 |
| 3.47 | 0.031 | 0.176 | 0.402 | 2.333 |
| 4.64 | 0.081 | 0.231 | 0.381 | 3.679 |
| 5.80 | 0.176 | 0.296 | 0.341 | 5.632 |
| 7.27 | 0.287 | 0.397 | 0.293 | 2.412 |
| 8.75 | 0.363 | 0.481 | 0.261 | 0.469 |
| 10.23 | 0.409 | 0.505 | 0.249 | 0.216 |

Hop 6 takes the ion from the site of atom 40 in cell [0 0 0] to that of atom 38. At the highest image its neighbours are O at 2.32, O at 2.41, O at 2.41, O at 2.43, Ta at 2.74, O at 2.93 Å. The tries that converged had saddles at 5.393 and 5.391 eV.

| Path (Å) | x | y | z | Energy (eV) |
| --- | --- | --- | --- | --- |
| 0.00 | 0.060 | 0.156 | 0.649 | 0.086 |
| 1.33 | 0.054 | 0.163 | 0.593 | 0.624 |
| 2.67 | 0.045 | 0.187 | 0.496 | 1.830 |
| 4.00 | 0.038 | 0.213 | 0.404 | 2.618 |
| 5.35 | 0.057 | 0.225 | 0.357 | 4.086 |
| 6.70 | 0.154 | 0.276 | 0.303 | 5.391 |
| 8.52 | 0.295 | 0.404 | 0.278 | 2.851 |
| 10.34 | 0.361 | 0.490 | 0.255 | 0.543 |
| 12.15 | 0.406 | 0.508 | 0.248 | 0.205 |

A hop's forward barrier is its saddle less its start, and its backward one the saddle less its end. The last column is the furthest that any other atom ends from where it began, which is large when the hop rearranges its surroundings.

| Hop | Length (Å) | Start (eV) | Saddle (eV) | End (eV) | Forward (eV) | Back (eV) | Steps | Others move (Å) |
| --- | --- | --- | --- | --- | --- | --- | --- | --- |
| 1 | 3.81 | 0.216 | 1.505 | 0.205 | 1.288 | 1.300 | 94 | 0.38 |
| 2 | 4.42 | 0.000 | 0.455 | 0.205 | 0.455 | 0.250 | 84 | 0.98 |
| 3 | 4.54 | 0.086 | 0.539 | 0.216 | 0.453 | 0.323 | 155 | 2.20 |
| 4 | 6.26 | 0.000 | 2.189 | 0.086 | 2.189 | 2.103 | 172 | 2.30 |
| 5 | 6.32 | 0.086 | 5.632 | 0.216 | 5.545 | 5.416 | 249 | 2.36 |
| 6 | 6.39 | 0.086 | 5.391 | 0.205 | 5.305 | 5.186 | 363 | 2.36 |

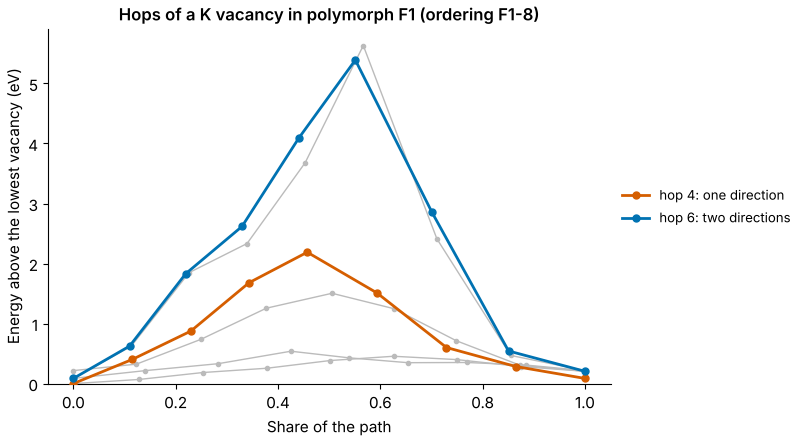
The energy along 6 hops of a K vacancy in polymorph F1 (ordering F1-8), with a point for each image of the band. The coloured ones are those that first open a way across the crystal.

The ends also give a vacancy's energy on each kind of site. Where the lowest and highest differ, the vacancy can relax in more than one way.

| Atoms | Lowest end (eV) | Highest end (eV) |
| --- | --- | --- |
| 37 | 0.000 | 0.000 |
| 38 | 0.086 | 0.086 |
| 40 | 0.205 | 0.205 |
| 39 | 0.216 | 0.216 |

An easy hop may only rattle a vacancy between two sites. So the hops and their copies under the symmetry were added in order of their saddles, until they joined a site to its own image in another cell. That saddle, measured from the lowest vacancy, is the barrier to crossing the crystal.

| Crosses | Barrier (eV) | Set by hop |
| --- | --- | --- |
| along [0 1 1] | 2.189 | 4 |
| within the (1 −1 1) planes | 5.391 | 6 |

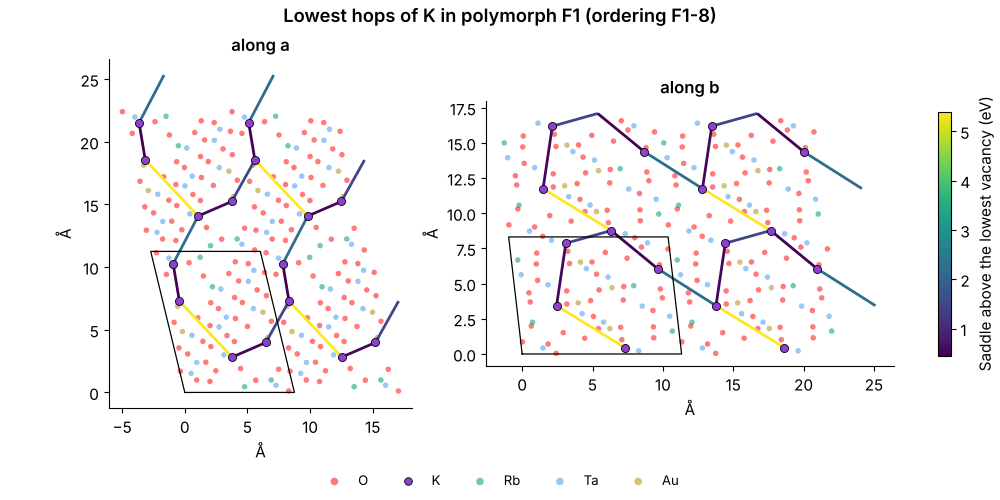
The K sites of polymorph F1 (ordering F1-8) (outlined) and the hops between them whose saddles lie at most 5.39 eV above the lowest vacancy, drawn as straight lines and coloured by that height. They cross the crystal within the (1 −1 1) planes. The black outline is the smallest cell (a, b, c = 9.49, 9.92, 11.58 Å; α, β, γ = 102°, 90°, 118°), whose axes needn't be the conventional cell's. Hops that overlap in projection may lie at different depths.

A vacancy's strain and charge reach its images, so the limiting hops were found again in 2×2×2 cells (480 sites, 16.6 Å wide). The largest of the changes in a hop's forward barrier, its backward barrier and its saddle's height above the band's lowest point is taken as the error, or 0.01 eV if it's less.

| Hop | The band's energies in the larger box (eV) | Forward and back there (eV) | In the first box (eV) |
| --- | --- | --- | --- |
| 4 | 0.000, 0.374, 0.837, 1.682, 2.244, 1.760, 0.946, 0.468, 0.313 | 2.244, 1.930 | 2.189, 2.103 |
| 6 | 0.000, 0.581, 1.515, 2.189, 3.856, 5.197, 3.082, 0.459, -0.109 | 5.197, 5.306 | 5.305, 5.186 |

In hops 4 and 6 the difference between the ends, or the band's dip below its start, changes by over 0.1 eV, so the vacancy relaxed differently in the larger box.

A K vacancy crosses the crystal along [0 1 1] over 2.19 ± 0.17 eV and within the (1 −1 1) planes over 5.39 ± 0.12 eV. The error is the change in the limiting hop's own barrier in a larger box,
  though a way in more directions may need an earlier row's hop too, and share its error. It leaves out any change in that hop's height above the lowest vacancy, and the potential's own error. No chain of the hops tried crosses it in the third direction.

With no vacancies put in, no diffusion of K through the framework was resolved in 40 ps at up to 1850 K.

#### Hops of an O vacancy

Taking out one O ion leaves a cell of charge +2, by the nominal charges, and that was given to the potential. The box was 2×2×1 cells, with 240 sites and a width of 11.3 Å. All energies are differences at one charge. In P1 the cell's 36 O sites are of 36 kinds, with 784 distinct hops of up to 6.5 Å. The shortest, and any others needed to join the sites, were calculated, 52 in all. A longer hop, or a way through another element's sites, can be easier, so the barriers below are upper bounds in that respect.

For each hop both ends were relaxed, and a band of seven images between them was relaxed with its highest image climbing to the saddle, until no nudged force was over 0.03 eV/Å. Each band follows, with the moving ion's fractional coordinates. Energies are measured from the lowest point of all the bands, which is the vacancy's lowest form and can lie between two sites. A band can settle on a ridge or fail to converge, so those that failed, and those within 0.25 eV of the highest crossing, were tried twice more from other starts. The lowest is kept.

Hop 1 takes the ion from the site of atom 36 in cell [0 0 0] to that of atom 29. At the highest image its neighbours are Ta at 1.98, Ta at 2.06, Ta at 2.31, O at 2.50, Au at 2.50, O at 2.55 Å. The tries that converged had saddles at 1.591, 1.593 and 1.594 eV.

| Path (Å) | x | y | z | Energy (eV) |
| --- | --- | --- | --- | --- |
| 0.00 | 0.787 | 0.313 | 0.377 | 1.158 |
| 1.06 | 0.790 | 0.318 | 0.377 | 1.116 |
| 2.10 | 0.794 | 0.335 | 0.370 | 1.591 |
| 2.73 | 0.798 | 0.352 | 0.371 | 1.203 |
| 3.37 | 0.814 | 0.378 | 0.378 | 1.204 |
| 4.01 | 0.846 | 0.433 | 0.392 | 1.284 |
| 4.67 | 0.864 | 0.490 | 0.389 | 1.183 |
| 5.33 | 0.870 | 0.523 | 0.378 | 1.053 |
| 6.00 | 0.873 | 0.532 | 0.368 | 1.028 |

Hop 2 takes the ion from the site of atom 18 in cell [0 0 0] to that of atom 12. At the highest image its neighbours are Ta at 1.90, Ta at 1.96, O at 2.53, O at 2.57, O at 2.59, O at 2.73 Å. The tries that converged had saddles at 2.132, 2.134 and 2.130 eV.

| Path (Å) | x | y | z | Energy (eV) |
| --- | --- | --- | --- | --- |
| 0.00 | 0.462 | 0.707 | 0.479 | 1.723 |
| 0.35 | 0.460 | 0.705 | 0.486 | 1.761 |
| 0.70 | 0.460 | 0.697 | 0.501 | 1.912 |
| 1.04 | 0.460 | 0.685 | 0.520 | 2.074 |
| 1.38 | 0.461 | 0.676 | 0.541 | 2.130 |
| 1.84 | 0.460 | 0.668 | 0.575 | 1.999 |
| 2.29 | 0.460 | 0.666 | 0.608 | 1.658 |
| 2.73 | 0.459 | 0.666 | 0.634 | 1.378 |
| 3.18 | 0.458 | 0.662 | 0.646 | 1.314 |

Hop 3 takes the ion from the site of atom 13 in cell [0 0 0] to that of atom 8. At the highest image its neighbours are Ta at 1.89, Ta at 1.97, O at 2.53, O at 2.57, O at 2.60, O at 2.74 Å. The tries that converged had saddles at 2.023, 2.020 and 2.023 eV.

| Path (Å) | x | y | z | Energy (eV) |
| --- | --- | --- | --- | --- |
| 0.00 | 0.544 | 0.342 | 0.353 | 1.253 |
| 0.37 | 0.543 | 0.340 | 0.360 | 1.296 |
| 0.73 | 0.543 | 0.340 | 0.379 | 1.467 |
| 1.10 | 0.543 | 0.340 | 0.404 | 1.737 |
| 1.47 | 0.543 | 0.338 | 0.432 | 1.952 |
| 1.86 | 0.543 | 0.331 | 0.460 | 2.020 |
| 2.30 | 0.543 | 0.318 | 0.485 | 1.956 |
| 2.75 | 0.544 | 0.302 | 0.506 | 1.778 |
| 3.21 | 0.541 | 0.294 | 0.517 | 1.700 |

Hop 4 takes the ion from the site of atom 31 in cell [0 0 0] to that of atom 25. At the highest image its neighbours are Ta at 1.97, Ta at 2.11, Ta at 2.33, O at 2.47, Au at 2.51, O at 2.55 Å. The tries that converged had saddles at 1.644, 1.645 and 1.640 eV.

| Path (Å) | x | y | z | Energy (eV) |
| --- | --- | --- | --- | --- |
| 0.00 | 0.129 | 0.468 | 0.629 | 0.913 |
| 0.80 | 0.133 | 0.493 | 0.615 | 0.988 |
| 1.61 | 0.150 | 0.557 | 0.608 | 1.184 |
| 2.44 | 0.188 | 0.629 | 0.620 | 1.207 |
| 3.24 | 0.199 | 0.643 | 0.626 | 1.211 |
| 4.02 | 0.206 | 0.665 | 0.627 | 1.640 |
| 4.48 | 0.210 | 0.681 | 0.627 | 1.332 |
| 4.93 | 0.212 | 0.686 | 0.624 | 1.097 |
| 5.39 | 0.213 | 0.688 | 0.623 | 1.076 |

Hop 5 takes the ion from the site of atom 12 in cell [0 0 0] to that of atom 5. At the highest image its neighbours are Ta at 1.91, Ta at 1.93, O at 2.60, O at 2.61, O at 2.63, O at 2.72 Å. The tries that converged had saddles at 2.028, 2.029 and 2.028 eV.

| Path (Å) | x | y | z | Energy (eV) |
| --- | --- | --- | --- | --- |
| 0.00 | 0.480 | 0.702 | 0.679 | 1.364 |
| 0.42 | 0.487 | 0.714 | 0.679 | 1.395 |
| 0.83 | 0.503 | 0.739 | 0.684 | 1.555 |
| 1.23 | 0.523 | 0.775 | 0.690 | 1.794 |
| 1.61 | 0.540 | 0.814 | 0.693 | 1.972 |
| 1.99 | 0.555 | 0.852 | 0.693 | 2.028 |
| 2.40 | 0.564 | 0.888 | 0.688 | 1.968 |
| 2.81 | 0.571 | 0.917 | 0.683 | 1.797 |
| 3.22 | 0.575 | 0.933 | 0.680 | 1.723 |

Hop 6 takes the ion from the site of atom 7 in cell [0 −1 0] to that of atom 1. At the highest image its neighbours are Ta at 1.84, Ta at 1.98, O at 2.47, O at 2.55, O at 2.60, O at 2.65 Å. The tries that converged had saddles at 0.337, 0.335 and 0.335 eV.

| Path (Å) | x | y | z | Energy (eV) |
| --- | --- | --- | --- | --- |
| 0.00 | 0.778 | -0.209 | 0.929 | 0.201 |
| 0.32 | 0.783 | -0.193 | 0.929 | 0.205 |
| 0.62 | 0.790 | -0.170 | 0.930 | 0.254 |
| 0.90 | 0.799 | -0.144 | 0.932 | 0.310 |
| 1.17 | 0.809 | -0.117 | 0.936 | 0.335 |
| 1.54 | 0.825 | -0.079 | 0.944 | 0.287 |
| 1.90 | 0.843 | -0.046 | 0.955 | 0.173 |
| 2.26 | 0.860 | -0.020 | 0.965 | 0.064 |
| 2.60 | 0.870 | -0.004 | 0.971 | 0.031 |

Hop 7 takes the ion from the site of atom 19 in cell [0 0 0] to that of atom 13. At the highest image its neighbours are Ta at 1.91, Ta at 1.93, O at 2.58, O at 2.61, O at 2.63, O at 2.70 Å. The tries that converged had saddles at 2.043, 2.043 and 2.047 eV.

| Path (Å) | x | y | z | Energy (eV) |
| --- | --- | --- | --- | --- |
| 0.00 | 0.428 | 0.068 | 0.320 | 1.700 |
| 0.43 | 0.431 | 0.082 | 0.317 | 1.770 |
| 0.87 | 0.438 | 0.113 | 0.311 | 1.969 |
| 1.32 | 0.448 | 0.150 | 0.305 | 2.043 |
| 1.70 | 0.463 | 0.189 | 0.304 | 1.990 |
| 2.09 | 0.481 | 0.228 | 0.307 | 1.808 |
| 2.49 | 0.500 | 0.265 | 0.313 | 1.552 |
| 2.90 | 0.516 | 0.291 | 0.318 | 1.373 |
| 3.31 | 0.522 | 0.303 | 0.319 | 1.329 |

Hop 8 takes the ion from the site of atom 25 in cell [0 0 0] to that of atom 20. At the highest image its neighbours are Ta at 1.85, Ta at 1.96, O at 2.46, O at 2.55, O at 2.59, O at 2.65 Å. The tries that converged had saddles at 1.430, 1.430 and 1.433 eV.

| Path (Å) | x | y | z | Energy (eV) |
| --- | --- | --- | --- | --- |
| 0.00 | 0.234 | 0.730 | 0.664 | 0.797 |
| 0.57 | 0.235 | 0.729 | 0.671 | 0.992 |
| 1.14 | 0.235 | 0.717 | 0.675 | 1.316 |
| 1.72 | 0.234 | 0.712 | 0.677 | 1.149 |
| 2.30 | 0.231 | 0.712 | 0.699 | 1.261 |
| 2.89 | 0.229 | 0.716 | 0.739 | 1.430 |
| 3.48 | 0.231 | 0.707 | 0.782 | 1.239 |
| 4.09 | 0.235 | 0.693 | 0.814 | 0.965 |
| 4.69 | 0.235 | 0.681 | 0.824 | 0.913 |

Hop 9 takes the ion from the site of atom 24 in cell [0 −1 0] to that of atom 17. At the highest image its neighbours are Ta at 1.85, Ta at 1.97, O at 2.48, O at 2.56, O at 2.61, O at 2.64 Å. The tries that converged had saddles at 0.408, 0.407 and 0.409 eV.

| Path (Å) | x | y | z | Energy (eV) |
| --- | --- | --- | --- | --- |
| 0.00 | 0.129 | 0.002 | 0.028 | 0.002 |
| 0.32 | 0.136 | 0.014 | 0.032 | 0.022 |
| 0.64 | 0.151 | 0.035 | 0.041 | 0.122 |
| 0.98 | 0.168 | 0.063 | 0.051 | 0.256 |
| 1.31 | 0.184 | 0.096 | 0.060 | 0.366 |
| 1.63 | 0.197 | 0.129 | 0.066 | 0.407 |
| 1.99 | 0.208 | 0.163 | 0.070 | 0.372 |
| 2.34 | 0.217 | 0.191 | 0.072 | 0.316 |
| 2.69 | 0.222 | 0.210 | 0.073 | 0.300 |

Hop 10 takes the ion from the site of atom 36 in cell [0 0 0] to that of atom 6. At the highest image its neighbours are Ta at 1.85, Ta at 1.94, O at 2.46, O at 2.55, O at 2.60, O at 2.63 Å. The tries that converged had saddles at 1.484, 1.481 and 1.482 eV.

| Path (Å) | x | y | z | Energy (eV) |
| --- | --- | --- | --- | --- |
| 0.00 | 0.768 | 0.273 | 0.337 | 0.733 |
| 0.81 | 0.765 | 0.273 | 0.329 | 1.096 |
| 1.61 | 0.766 | 0.288 | 0.327 | 1.080 |
| 2.40 | 0.769 | 0.291 | 0.307 | 1.161 |
| 3.19 | 0.772 | 0.288 | 0.252 | 1.481 |
| 3.67 | 0.769 | 0.295 | 0.218 | 1.352 |
| 4.15 | 0.767 | 0.304 | 0.191 | 1.136 |
| 4.64 | 0.765 | 0.314 | 0.176 | 1.034 |
| 5.12 | 0.767 | 0.318 | 0.172 | 1.029 |

Hop 11 takes the ion from the site of atom 24 in cell [1 −1 1] to that of atom 1. At the highest image its neighbours are Ta at 1.90, Ta at 1.90, O at 2.43, O at 2.45, O at 2.45, O at 2.46 Å. The tries that converged had saddles at 1.300, 1.299 and 1.300 eV.

| Path (Å) | x | y | z | Energy (eV) |
| --- | --- | --- | --- | --- |
| 0.00 | 1.089 | -0.041 | 1.012 | 0.199 |
| 0.42 | 1.081 | -0.036 | 1.011 | 0.254 |
| 0.85 | 1.057 | -0.025 | 1.008 | 0.568 |
| 1.27 | 1.029 | -0.012 | 1.004 | 1.062 |
| 1.68 | 1.000 | 0.002 | 1.000 | 1.299 |
| 2.09 | 0.971 | 0.016 | 0.996 | 1.057 |
| 2.49 | 0.944 | 0.027 | 0.993 | 0.627 |
| 2.89 | 0.922 | 0.035 | 0.990 | 0.359 |
| 3.32 | 0.911 | 0.040 | 0.990 | 0.302 |

Hop 12 takes the ion from the site of atom 25 in cell [0 0 0] to that of atom 12. At the highest image its neighbours are Ta at 2.02, Ta at 2.02, Ta at 2.43, O at 2.49, Au at 2.49, O at 2.53 Å. The tries that converged had saddles at 2.558, 2.557 and 2.559 eV.

| Path (Å) | x | y | z | Energy (eV) |
| --- | --- | --- | --- | --- |
| 0.00 | 0.250 | 0.724 | 0.635 | 1.724 |
| 0.42 | 0.253 | 0.728 | 0.636 | 1.777 |
| 0.84 | 0.259 | 0.728 | 0.638 | 2.218 |
| 1.25 | 0.264 | 0.721 | 0.637 | 2.557 |
| 2.03 | 0.272 | 0.720 | 0.635 | 2.320 |
| 2.80 | 0.327 | 0.716 | 0.639 | 2.485 |
| 3.55 | 0.385 | 0.698 | 0.651 | 2.011 |
| 4.30 | 0.435 | 0.682 | 0.663 | 1.062 |
| 5.04 | 0.450 | 0.672 | 0.670 | 0.914 |

Hop 13 takes the ion from the site of atom 30 in cell [0 1 −1] to that of atom 24. At the highest image its neighbours are Ta at 1.90, Ta at 1.91, O at 2.59, O at 2.60, O at 2.62, O at 2.65 Å. The tries that converged had saddles at 0.822, 0.816 and 0.818 eV.

| Path (Å) | x | y | z | Energy (eV) |
| --- | --- | --- | --- | --- |
| 0.00 | 0.137 | 1.073 | -0.154 | 0.302 |
| 0.46 | 0.131 | 1.061 | -0.155 | 0.322 |
| 0.93 | 0.127 | 1.041 | -0.152 | 0.420 |
| 1.41 | 0.125 | 1.018 | -0.143 | 0.585 |
| 1.88 | 0.124 | 0.993 | -0.125 | 0.751 |
| 2.34 | 0.123 | 0.973 | -0.101 | 0.816 |
| 2.88 | 0.120 | 0.962 | -0.069 | 0.744 |
| 3.41 | 0.115 | 0.963 | -0.040 | 0.603 |
| 3.94 | 0.111 | 0.964 | -0.022 | 0.525 |

Hop 14 takes the ion from the site of atom 36 in cell [0 0 0] to that of atom 13. At the highest image its neighbours are Ta at 1.87, Ta at 1.92, O at 2.45, O at 2.46, O at 2.52, O at 2.54 Å. The tries that converged had saddles at 2.573, 2.574 and 2.573 eV.

| Path (Å) | x | y | z | Energy (eV) |
| --- | --- | --- | --- | --- |
| 0.00 | 0.753 | 0.278 | 0.364 | 1.700 |
| 0.83 | 0.746 | 0.276 | 0.361 | 2.254 |
| 1.65 | 0.738 | 0.287 | 0.362 | 2.410 |
| 2.49 | 0.727 | 0.283 | 0.362 | 2.326 |
| 3.30 | 0.666 | 0.292 | 0.354 | 2.573 |
| 3.86 | 0.624 | 0.307 | 0.345 | 2.227 |
| 4.41 | 0.583 | 0.318 | 0.338 | 1.467 |
| 4.97 | 0.556 | 0.327 | 0.331 | 1.071 |
| 5.52 | 0.550 | 0.332 | 0.327 | 1.030 |

Hop 15 takes the ion from the site of atom 32 in cell [0 −1 1] to that of atom 1. At the highest image its neighbours are Ta at 1.90, Ta at 1.91, O at 2.58, O at 2.59, O at 2.61, O at 2.65 Å. The tries that converged had saddles at 0.818, 0.818 and 0.821 eV.

| Path (Å) | x | y | z | Energy (eV) |
| --- | --- | --- | --- | --- |
| 0.00 | 0.863 | -0.077 | 1.156 | 0.197 |
| 0.44 | 0.868 | -0.064 | 1.157 | 0.221 |
| 0.87 | 0.872 | -0.047 | 1.154 | 0.313 |
| 1.29 | 0.874 | -0.026 | 1.148 | 0.461 |
| 1.70 | 0.875 | -0.004 | 1.134 | 0.637 |
| 2.12 | 0.876 | 0.017 | 1.114 | 0.776 |
| 2.54 | 0.878 | 0.033 | 1.090 | 0.818 |
| 3.23 | 0.883 | 0.039 | 1.050 | 0.733 |
| 3.92 | 0.888 | 0.036 | 1.024 | 0.627 |

Hop 16 takes the ion from the site of atom 15 in cell [0 0 0] to that of atom 7. At the highest image its neighbours are Ta at 1.88, O at 2.53, Ta at 2.58, O at 2.77, O at 2.84, Rb at 2.89 Å. The tries that converged had saddles at 1.724, 1.727 and 1.720 eV.

| Path (Å) | x | y | z | Energy (eV) |
| --- | --- | --- | --- | --- |
| 0.00 | 0.562 | 0.857 | 0.912 | 0.032 |
| 0.45 | 0.566 | 0.840 | 0.906 | 0.078 |
| 0.89 | 0.573 | 0.823 | 0.899 | 0.223 |
| 1.33 | 0.590 | 0.807 | 0.892 | 0.605 |
| 1.75 | 0.618 | 0.798 | 0.894 | 1.393 |
| 2.17 | 0.650 | 0.792 | 0.898 | 1.720 |
| 2.70 | 0.690 | 0.784 | 0.903 | 1.425 |
| 3.24 | 0.715 | 0.768 | 0.913 | 1.146 |
| 3.78 | 0.732 | 0.754 | 0.925 | 1.058 |

Hop 17 takes the ion from the site of atom 17 in cell [0 0 0] to that of atom 9. At the highest image its neighbours are Ta at 1.90, Ta at 2.44, O at 2.49, O at 2.71, O at 2.81, Ta at 2.84 Å. The tries that converged had saddles at 1.755, 1.758 and 1.755 eV.

| Path (Å) | x | y | z | Energy (eV) |
| --- | --- | --- | --- | --- |
| 0.00 | 0.267 | 0.246 | 0.079 | 1.093 |
| 0.55 | 0.283 | 0.234 | 0.089 | 1.175 |
| 1.13 | 0.306 | 0.215 | 0.101 | 1.447 |
| 1.72 | 0.343 | 0.200 | 0.109 | 1.755 |
| 2.16 | 0.376 | 0.194 | 0.112 | 1.352 |
| 2.61 | 0.407 | 0.184 | 0.111 | 0.549 |
| 3.08 | 0.423 | 0.170 | 0.103 | 0.201 |
| 3.52 | 0.431 | 0.155 | 0.095 | 0.050 |
| 3.97 | 0.437 | 0.142 | 0.088 | 0.003 |

Hop 18 takes the ion from the site of atom 22 in cell [0 0 0] to that of atom 21. At the highest image its neighbours are Ta at 1.83, K at 2.80, O at 2.88, O at 2.93, Ta at 2.94, O at 2.98 Å. The tries that converged had saddles at 2.203, 2.204 and 2.206 eV.

| Path (Å) | x | y | z | Energy (eV) |
| --- | --- | --- | --- | --- |
| 0.00 | 0.029 | 0.279 | 0.235 | 1.421 |
| 0.48 | 0.052 | 0.299 | 0.245 | 1.508 |
| 0.95 | 0.077 | 0.332 | 0.268 | 1.965 |
| 1.41 | 0.096 | 0.368 | 0.296 | 2.203 |
| 1.78 | 0.111 | 0.395 | 0.320 | 2.056 |
| 2.15 | 0.124 | 0.422 | 0.344 | 1.590 |
| 2.52 | 0.132 | 0.447 | 0.366 | 1.070 |
| 2.89 | 0.132 | 0.466 | 0.379 | 0.888 |
| 3.27 | 0.131 | 0.475 | 0.387 | 0.855 |

Hop 19 takes the ion from the site of atom 7 in cell [0 0 0] to that of atom 4. At the highest image its neighbours are Ta at 1.81, Rb at 2.69, O at 2.70, Rb at 2.71, O at 2.79, O at 2.91 Å. The tries that converged had saddles at 1.228, 1.229 and 1.230 eV.

| Path (Å) | x | y | z | Energy (eV) |
| --- | --- | --- | --- | --- |
| 0.00 | 0.779 | 0.761 | 0.922 | 0.772 |
| 0.38 | 0.788 | 0.756 | 0.916 | 0.826 |
| 0.78 | 0.806 | 0.743 | 0.901 | 1.099 |
| 1.20 | 0.830 | 0.730 | 0.882 | 1.228 |
| 1.61 | 0.857 | 0.720 | 0.864 | 1.135 |
| 2.02 | 0.884 | 0.713 | 0.847 | 0.880 |
| 2.45 | 0.911 | 0.708 | 0.831 | 0.461 |
| 2.86 | 0.936 | 0.709 | 0.818 | 0.104 |
| 3.28 | 0.955 | 0.717 | 0.810 | 0.031 |

Hop 20 takes the ion from the site of atom 4 in cell [0 0 0] to that of atom 3. At the highest image its neighbours are Ta at 1.82, Rb at 2.89, O at 2.90, O at 2.92, Ta at 3.01, O at 3.02 Å. The tries that converged had saddles at 2.170, 2.171 and 2.171 eV.

| Path (Å) | x | y | z | Energy (eV) |
| --- | --- | --- | --- | --- |
| 0.00 | 0.972 | 0.719 | 0.770 | 1.416 |
| 0.36 | 0.958 | 0.708 | 0.765 | 1.453 |
| 0.72 | 0.938 | 0.686 | 0.750 | 1.705 |
| 1.08 | 0.922 | 0.658 | 0.730 | 2.051 |
| 1.46 | 0.906 | 0.629 | 0.707 | 2.170 |
| 1.90 | 0.889 | 0.597 | 0.677 | 1.972 |
| 2.36 | 0.874 | 0.567 | 0.648 | 1.360 |
| 2.83 | 0.868 | 0.538 | 0.624 | 0.855 |
| 3.32 | 0.870 | 0.522 | 0.611 | 0.773 |

Hop 21 takes the ion from the site of atom 10 in cell [0 −1 −1] to that of atom 9. At the highest image its neighbours are Ta at 1.85, K at 2.71, Rb at 2.75, O at 2.80, O at 2.84, O at 2.89 Å. The tries that converged had saddles at 2.515, 2.514 and 2.513 eV.

| Path (Å) | x | y | z | Energy (eV) |
| --- | --- | --- | --- | --- |
| 0.00 | 0.385 | -0.004 | -0.120 | 1.092 |
| 0.38 | 0.393 | 0.000 | -0.110 | 1.124 |
| 0.77 | 0.406 | 0.009 | -0.091 | 1.297 |
| 1.15 | 0.418 | 0.024 | -0.066 | 1.811 |
| 1.52 | 0.428 | 0.043 | -0.040 | 2.324 |
| 1.89 | 0.438 | 0.063 | -0.013 | 2.513 |
| 2.46 | 0.452 | 0.089 | 0.027 | 2.030 |
| 3.03 | 0.449 | 0.109 | 0.062 | 1.379 |
| 3.58 | 0.440 | 0.115 | 0.079 | 1.288 |

Hop 22 takes the ion from the site of atom 16 in cell [0 1 1] to that of atom 15. At the highest image its neighbours are Ta at 1.85, K at 2.64, Rb at 2.79, O at 2.81, O at 2.85, O at 2.86 Å. The tries that converged had saddles at 2.465, 2.467 and 2.464 eV.

| Path (Å) | x | y | z | Energy (eV) |
| --- | --- | --- | --- | --- |
| 0.00 | 0.615 | 1.001 | 1.123 | 1.064 |
| 0.49 | 0.606 | 0.998 | 1.106 | 1.129 |
| 0.95 | 0.592 | 0.987 | 1.077 | 1.508 |
| 1.41 | 0.581 | 0.965 | 1.045 | 2.190 |
| 1.87 | 0.568 | 0.940 | 1.012 | 2.464 |
| 2.27 | 0.557 | 0.921 | 0.983 | 2.245 |
| 2.69 | 0.549 | 0.902 | 0.955 | 1.605 |
| 3.11 | 0.555 | 0.890 | 0.934 | 1.299 |
| 3.52 | 0.559 | 0.885 | 0.924 | 1.251 |

Hop 23 takes the ion from the site of atom 22 in cell [0 0 0] to that of atom 17. At the highest image its neighbours are Ta at 1.82, K at 2.63, Rb at 2.66, O at 2.74, O at 2.77, Ta at 2.86 Å. The tries that converged had saddles at 1.232, 1.232 and 1.232 eV.

| Path (Å) | x | y | z | Energy (eV) |
| --- | --- | --- | --- | --- |
| 0.00 | 0.050 | 0.285 | 0.191 | 0.000 |
| 0.41 | 0.068 | 0.292 | 0.184 | 0.059 |
| 0.83 | 0.094 | 0.296 | 0.171 | 0.387 |
| 1.25 | 0.123 | 0.291 | 0.154 | 0.837 |
| 1.70 | 0.153 | 0.283 | 0.136 | 1.131 |
| 2.15 | 0.182 | 0.272 | 0.116 | 1.232 |
| 2.52 | 0.201 | 0.260 | 0.100 | 1.112 |
| 2.88 | 0.216 | 0.247 | 0.086 | 0.899 |
| 3.26 | 0.225 | 0.243 | 0.081 | 0.856 |

Hop 24 takes the ion from the site of atom 21 in cell [0 0 0] to that of atom 18. At the highest image its neighbours are Ta at 1.88, Au at 2.03, K at 2.68, O at 2.77, O at 2.87, O at 2.88 Å. The tries that converged had saddles at 1.434, 1.434 and 1.434 eV.

| Path (Å) | x | y | z | Energy (eV) |
| --- | --- | --- | --- | --- |
| 0.00 | 0.169 | 0.532 | 0.400 | 1.316 |
| 0.62 | 0.186 | 0.550 | 0.396 | 1.364 |
| 1.25 | 0.206 | 0.573 | 0.395 | 1.269 |
| 1.88 | 0.216 | 0.585 | 0.389 | 1.170 |
| 2.51 | 0.267 | 0.610 | 0.402 | 1.323 |
| 3.11 | 0.323 | 0.640 | 0.419 | 1.406 |
| 3.71 | 0.378 | 0.670 | 0.439 | 1.434 |
| 4.03 | 0.407 | 0.686 | 0.451 | 1.425 |
| 4.37 | 0.428 | 0.698 | 0.462 | 1.420 |

Hop 25 takes the ion from the site of atom 31 in cell [0 0 0] to that of atom 20. At the highest image its neighbours are Ta at 1.97, O at 2.30, Ta at 2.33, Ta at 2.48, O at 2.49, O at 2.81 Å. The tries that converged had saddles at 1.838, 1.835 and 1.837 eV.

| Path (Å) | x | y | z | Energy (eV) |
| --- | --- | --- | --- | --- |
| 0.00 | 0.143 | 0.453 | 0.657 | 0.797 |
| 0.47 | 0.153 | 0.462 | 0.666 | 0.857 |
| 0.96 | 0.172 | 0.484 | 0.684 | 1.120 |
| 1.45 | 0.195 | 0.518 | 0.708 | 1.599 |
| 1.95 | 0.214 | 0.553 | 0.736 | 1.835 |
| 2.40 | 0.222 | 0.579 | 0.765 | 1.642 |
| 2.84 | 0.225 | 0.600 | 0.790 | 1.328 |
| 3.30 | 0.227 | 0.619 | 0.809 | 1.130 |
| 3.78 | 0.230 | 0.634 | 0.820 | 1.077 |

Hop 26 takes the ion from the site of atom 8 in cell [0 0 0] to that of atom 3. At the highest image its neighbours are Ta at 1.86, Au at 2.03, Rb at 2.72, O at 2.72, O at 2.87, O at 2.95 Å. The tries that converged had saddles at 1.450, 1.454 and 1.451 eV.

| Path (Å) | x | y | z | Energy (eV) |
| --- | --- | --- | --- | --- |
| 0.00 | 0.572 | 0.300 | 0.533 | 1.415 |
| 0.50 | 0.606 | 0.319 | 0.549 | 1.441 |
| 0.98 | 0.650 | 0.343 | 0.567 | 1.450 |
| 1.58 | 0.707 | 0.373 | 0.586 | 1.398 |
| 2.15 | 0.760 | 0.402 | 0.600 | 1.262 |
| 2.71 | 0.796 | 0.421 | 0.606 | 1.151 |
| 3.26 | 0.806 | 0.438 | 0.601 | 1.303 |
| 3.79 | 0.824 | 0.459 | 0.599 | 1.312 |
| 4.31 | 0.839 | 0.475 | 0.595 | 1.253 |

Hop 27 takes the ion from the site of atom 9 in cell [0 0 0] to that of atom 6. At the highest image its neighbours are Ta at 1.79, O at 2.70, K at 2.71, Rb at 2.73, O at 2.74, O at 2.95 Å. The tries that converged had saddles at 1.376, 1.375 and 1.376 eV.

| Path (Å) | x | y | z | Energy (eV) |
| --- | --- | --- | --- | --- |
| 0.00 | 0.488 | 0.172 | 0.089 | 0.733 |
| 0.44 | 0.507 | 0.186 | 0.089 | 0.779 |
| 0.87 | 0.542 | 0.208 | 0.094 | 0.972 |
| 1.29 | 0.581 | 0.231 | 0.103 | 1.198 |
| 1.69 | 0.621 | 0.252 | 0.114 | 1.329 |
| 2.09 | 0.661 | 0.273 | 0.127 | 1.375 |
| 2.50 | 0.702 | 0.294 | 0.141 | 1.305 |
| 2.92 | 0.735 | 0.311 | 0.156 | 1.135 |
| 3.34 | 0.750 | 0.322 | 0.162 | 1.093 |

Hop 28 takes the ion from the site of atom 20 in cell [0 0 0] to that of atom 15. At the highest image its neighbours are Ta at 1.79, O at 2.67, O at 2.75, Rb at 2.76, Rb at 2.77, O at 2.94 Å. The tries that converged had saddles at 1.393, 1.393 and 1.394 eV.

| Path (Å) | x | y | z | Energy (eV) |
| --- | --- | --- | --- | --- |
| 0.00 | 0.249 | 0.674 | 0.834 | 1.063 |
| 0.43 | 0.264 | 0.685 | 0.840 | 1.105 |
| 0.86 | 0.301 | 0.702 | 0.855 | 1.308 |
| 1.30 | 0.344 | 0.723 | 0.870 | 1.393 |
| 1.68 | 0.382 | 0.743 | 0.882 | 1.350 |
| 2.06 | 0.421 | 0.764 | 0.893 | 1.234 |
| 2.46 | 0.458 | 0.786 | 0.903 | 1.029 |
| 2.88 | 0.492 | 0.809 | 0.909 | 0.842 |
| 3.30 | 0.513 | 0.827 | 0.910 | 0.797 |

Hop 29 takes the ion from the site of atom 23 in cell [1 0 0] to that of atom 6. At the highest image its neighbours are Ta at 1.82, Rb at 2.68, O at 2.72, O at 2.73, Ta at 2.82, K at 2.87 Å. The tries that converged had saddles at 1.419, 1.419 and 1.414 eV.

| Path (Å) | x | y | z | Energy (eV) |
| --- | --- | --- | --- | --- |
| 0.00 | 1.026 | 0.516 | 0.151 | 0.733 |
| 0.36 | 1.012 | 0.501 | 0.147 | 0.748 |
| 0.71 | 0.989 | 0.480 | 0.143 | 0.822 |
| 1.07 | 0.961 | 0.456 | 0.141 | 0.962 |
| 1.42 | 0.928 | 0.432 | 0.142 | 1.147 |
| 1.77 | 0.895 | 0.409 | 0.145 | 1.329 |
| 2.12 | 0.862 | 0.387 | 0.150 | 1.414 |
| 2.91 | 0.801 | 0.349 | 0.164 | 1.032 |
| 3.71 | 0.787 | 0.346 | 0.167 | 0.951 |

Hop 30 takes the ion from the site of atom 29 in cell [0 0 0] to that of atom 6. At the highest image its neighbours are Ta at 1.99, Ta at 2.27, O at 2.29, Ta at 2.44, O at 2.46, O at 2.78 Å. The tries that converged had saddles at 1.848, 1.848 and 1.842 eV.

| Path (Å) | x | y | z | Energy (eV) |
| --- | --- | --- | --- | --- |
| 0.00 | 0.861 | 0.550 | 0.344 | 0.733 |
| 0.68 | 0.845 | 0.534 | 0.330 | 0.863 |
| 1.35 | 0.813 | 0.495 | 0.301 | 1.428 |
| 2.04 | 0.784 | 0.445 | 0.264 | 1.842 |
| 2.44 | 0.778 | 0.424 | 0.239 | 1.724 |
| 2.85 | 0.776 | 0.404 | 0.215 | 1.460 |
| 3.26 | 0.775 | 0.386 | 0.196 | 1.262 |
| 3.67 | 0.775 | 0.372 | 0.184 | 1.172 |
| 4.07 | 0.772 | 0.363 | 0.178 | 1.158 |

Hop 31 takes the ion from the site of atom 27 in cell [0 0 0] to that of atom 19. At the highest image its neighbours are Ta at 1.84, O at 2.65, O at 2.80, Rb at 2.89, K at 2.93, Ta at 2.93 Å. The tries that converged had saddles at 2.118, 2.118 and 2.114 eV.

| Path (Å) | x | y | z | Energy (eV) |
| --- | --- | --- | --- | --- |
| 0.00 | 0.192 | 0.095 | 0.270 | 1.331 |
| 0.44 | 0.201 | 0.089 | 0.271 | 1.386 |
| 0.88 | 0.222 | 0.078 | 0.275 | 1.705 |
| 1.31 | 0.249 | 0.065 | 0.283 | 2.019 |
| 1.74 | 0.280 | 0.055 | 0.291 | 2.114 |
| 2.22 | 0.322 | 0.051 | 0.298 | 1.949 |
| 2.70 | 0.362 | 0.048 | 0.307 | 1.523 |
| 3.18 | 0.394 | 0.050 | 0.316 | 1.272 |
| 3.66 | 0.412 | 0.051 | 0.319 | 1.240 |

Hop 32 takes the ion from the site of atom 33 in cell [0 0 0] to that of atom 5. At the highest image its neighbours are Ta at 1.84, O at 2.62, O at 2.81, K at 2.84, Ta at 2.89, K at 2.96 Å. The tries that converged had saddles at 2.187, 2.184 and 2.183 eV.

| Path (Å) | x | y | z | Energy (eV) |
| --- | --- | --- | --- | --- |
| 0.00 | 0.809 | 0.901 | 0.729 | 1.364 |
| 0.46 | 0.801 | 0.908 | 0.731 | 1.403 |
| 0.90 | 0.779 | 0.920 | 0.728 | 1.715 |
| 1.32 | 0.752 | 0.932 | 0.722 | 2.056 |
| 1.74 | 0.721 | 0.942 | 0.715 | 2.183 |
| 2.23 | 0.678 | 0.944 | 0.709 | 2.039 |
| 2.72 | 0.640 | 0.950 | 0.698 | 1.642 |
| 3.21 | 0.607 | 0.951 | 0.686 | 1.350 |
| 3.70 | 0.589 | 0.949 | 0.681 | 1.304 |

Hop 33 takes the ion from the site of atom 15 in cell [0 0 0] to that of atom 10. At the highest image its neighbours are Ta at 1.80, K at 2.51, O at 2.69, O at 2.79, O at 2.80, O at 2.92 Å. The tries that converged had saddles at 2.194, 2.192 and 2.189 eV.

| Path (Å) | x | y | z | Energy (eV) |
| --- | --- | --- | --- | --- |
| 0.00 | 0.554 | 0.880 | 0.919 | 1.289 |
| 0.55 | 0.543 | 0.891 | 0.919 | 1.370 |
| 1.10 | 0.517 | 0.915 | 0.916 | 1.883 |
| 1.65 | 0.487 | 0.940 | 0.906 | 2.189 |
| 2.08 | 0.461 | 0.957 | 0.899 | 2.032 |
| 2.52 | 0.433 | 0.972 | 0.892 | 1.559 |
| 2.95 | 0.409 | 0.981 | 0.881 | 1.189 |
| 3.38 | 0.397 | 0.988 | 0.871 | 1.083 |
| 3.79 | 0.393 | 0.996 | 0.865 | 1.058 |

Hop 34 takes the ion from the site of atom 16 in cell [0 0 0] to that of atom 9. At the highest image its neighbours are Ta at 1.80, Rb at 2.60, O at 2.66, O at 2.75, O at 2.81, K at 2.82 Å. The tries that converged had saddles at 2.290, 2.280 and 2.281 eV.

| Path (Å) | x | y | z | Energy (eV) |
| --- | --- | --- | --- | --- |
| 0.00 | 0.610 | 0.003 | 0.137 | 1.092 |
| 0.55 | 0.603 | 0.014 | 0.127 | 1.144 |
| 1.08 | 0.585 | 0.024 | 0.113 | 1.364 |
| 1.59 | 0.554 | 0.040 | 0.101 | 1.974 |
| 2.12 | 0.523 | 0.061 | 0.092 | 2.280 |
| 2.57 | 0.496 | 0.081 | 0.084 | 2.067 |
| 3.03 | 0.471 | 0.100 | 0.079 | 1.532 |
| 3.50 | 0.453 | 0.114 | 0.081 | 1.288 |
| 3.95 | 0.445 | 0.120 | 0.082 | 1.251 |

Hop 35 takes the ion from the site of atom 24 in cell [1 0 1] to that of atom 4. At the highest image its neighbours are Ta at 1.82, O at 2.67, O at 2.71, Ta at 2.77, O at 2.81, O at 2.91 Å. The tries that converged had saddles at 1.230, 1.230 and 1.226 eV.

| Path (Å) | x | y | z | Energy (eV) |
| --- | --- | --- | --- | --- |
| 0.00 | 1.096 | 0.955 | 1.000 | 0.773 |
| 0.40 | 1.092 | 0.943 | 0.993 | 0.822 |
| 0.80 | 1.092 | 0.923 | 0.973 | 0.974 |
| 1.20 | 1.091 | 0.900 | 0.950 | 1.078 |
| 1.61 | 1.082 | 0.873 | 0.928 | 1.165 |
| 2.02 | 1.065 | 0.840 | 0.907 | 1.226 |
| 2.58 | 1.044 | 0.797 | 0.873 | 0.969 |
| 3.16 | 1.022 | 0.762 | 0.839 | 0.398 |
| 3.75 | 1.007 | 0.750 | 0.813 | 0.301 |

Hop 36 takes the ion from the site of atom 32 in cell [0 0 1] to that of atom 7. At the highest image its neighbours are Ta at 1.87, O at 2.49, Ta at 2.53, Rb at 2.65, O at 2.65, Ta at 2.83 Å. The tries that converged had saddles at 1.507, 1.507 and 1.509 eV.

| Path (Å) | x | y | z | Energy (eV) |
| --- | --- | --- | --- | --- |
| 0.00 | 0.868 | 0.902 | 1.156 | 0.033 |
| 0.56 | 0.865 | 0.889 | 1.143 | 0.124 |
| 1.14 | 0.856 | 0.869 | 1.119 | 0.515 |
| 1.72 | 0.840 | 0.842 | 1.086 | 1.177 |
| 2.31 | 0.823 | 0.815 | 1.046 | 1.507 |
| 3.15 | 0.798 | 0.778 | 0.991 | 1.112 |
| 4.00 | 0.774 | 0.751 | 0.950 | 0.830 |
| 4.88 | 0.771 | 0.748 | 0.934 | 0.731 |
| 5.76 | 0.770 | 0.748 | 0.927 | 0.627 |

Hop 37 takes the ion from the site of atom 20 in cell [1 0 0] to that of atom 4. At the highest image its neighbours are Ta at 1.86, O at 2.56, Ta at 2.70, O at 2.72, Ta at 2.73, O at 2.81 Å. The tries that converged had saddles at 1.762, 1.755 and 1.762 eV.

| Path (Å) | x | y | z | Energy (eV) |
| --- | --- | --- | --- | --- |
| 0.00 | 1.202 | 0.676 | 0.841 | 0.772 |
| 0.41 | 1.195 | 0.690 | 0.842 | 0.800 |
| 0.82 | 1.183 | 0.708 | 0.841 | 0.913 |
| 1.24 | 1.167 | 0.726 | 0.837 | 1.133 |
| 1.66 | 1.140 | 0.737 | 0.833 | 1.519 |
| 2.07 | 1.106 | 0.739 | 0.832 | 1.755 |
| 2.66 | 1.061 | 0.746 | 0.826 | 1.260 |
| 3.25 | 1.028 | 0.746 | 0.810 | 0.873 |
| 3.84 | 1.011 | 0.748 | 0.791 | 0.797 |

Hop 38 takes the ion from the site of atom 22 in cell [1 0 0] to that of atom 6. At the highest image its neighbours are Ta at 1.90, Ta at 2.46, O at 2.49, Ta at 2.57, O at 2.69, O at 2.74 Å. The tries that converged had saddles at 1.761, 1.763 and 1.763 eV.

| Path (Å) | x | y | z | Energy (eV) |
| --- | --- | --- | --- | --- |
| 0.00 | 0.991 | 0.249 | 0.216 | 0.733 |
| 0.51 | 0.978 | 0.250 | 0.202 | 0.780 |
| 1.03 | 0.957 | 0.248 | 0.188 | 0.948 |
| 1.55 | 0.923 | 0.243 | 0.178 | 1.360 |
| 2.07 | 0.882 | 0.244 | 0.174 | 1.761 |
| 2.61 | 0.845 | 0.257 | 0.167 | 1.443 |
| 3.13 | 0.822 | 0.278 | 0.159 | 1.102 |
| 3.65 | 0.807 | 0.301 | 0.155 | 0.910 |
| 4.17 | 0.796 | 0.319 | 0.156 | 0.856 |

Hop 39 takes the ion from the site of atom 20 in cell [1 0 0] to that of atom 2. At the highest image its neighbours are Ta at 1.81, Rb at 2.67, O at 2.71, O at 2.73, Ta at 2.88, O at 2.90 Å. The tries that converged had saddles at 1.503, 1.502 and 1.504 eV.

| Path (Å) | x | y | z | Energy (eV) |
| --- | --- | --- | --- | --- |
| 0.00 | 1.217 | 0.656 | 0.830 | 1.000 |
| 0.48 | 1.208 | 0.652 | 0.831 | 1.037 |
| 0.97 | 1.181 | 0.637 | 0.837 | 1.288 |
| 1.46 | 1.137 | 0.608 | 0.846 | 1.502 |
| 1.90 | 1.095 | 0.580 | 0.851 | 1.375 |
| 2.34 | 1.054 | 0.552 | 0.854 | 1.146 |
| 2.80 | 1.016 | 0.523 | 0.854 | 0.948 |
| 3.26 | 0.984 | 0.493 | 0.849 | 0.830 |
| 3.72 | 0.959 | 0.466 | 0.842 | 0.797 |

Hop 40 takes the ion from the site of atom 31 in cell [1 0 0] to that of atom 3. At the highest image its neighbours are Ta at 1.86, O at 2.60, Ta at 2.69, Ta at 2.86, O at 2.88, O at 2.93 Å. The tries that converged had saddles at 2.419, 2.424 and 2.422 eV.

| Path (Å) | x | y | z | Energy (eV) |
| --- | --- | --- | --- | --- |
| 0.00 | 1.096 | 0.438 | 0.627 | 1.419 |
| 0.52 | 1.083 | 0.439 | 0.616 | 1.439 |
| 1.05 | 1.059 | 0.443 | 0.600 | 1.604 |
| 1.58 | 1.023 | 0.451 | 0.587 | 2.048 |
| 2.09 | 0.979 | 0.451 | 0.584 | 2.419 |
| 2.54 | 0.942 | 0.456 | 0.580 | 2.049 |
| 2.98 | 0.911 | 0.464 | 0.579 | 1.363 |
| 3.42 | 0.891 | 0.473 | 0.584 | 1.118 |
| 3.88 | 0.883 | 0.483 | 0.587 | 1.076 |

Hop 41 takes the ion from the site of atom 22 in cell [1 0 1] to that of atom 1. At the highest image its neighbours are Ta at 1.82, O at 2.66, Ta at 2.70, O at 2.74, O at 2.80, O at 2.87 Å. The tries that converged had saddles at 1.164, 1.163 and 1.164 eV.

| Path (Å) | x | y | z | Energy (eV) |
| --- | --- | --- | --- | --- |
| 0.00 | 0.991 | 0.245 | 1.190 | 0.197 |
| 0.46 | 0.980 | 0.238 | 1.169 | 0.242 |
| 0.92 | 0.963 | 0.218 | 1.143 | 0.548 |
| 1.37 | 0.947 | 0.187 | 1.115 | 1.018 |
| 1.82 | 0.929 | 0.153 | 1.089 | 1.163 |
| 2.29 | 0.912 | 0.117 | 1.063 | 1.102 |
| 2.75 | 0.906 | 0.091 | 1.039 | 1.040 |
| 3.20 | 0.906 | 0.067 | 1.015 | 0.932 |
| 3.67 | 0.904 | 0.049 | 1.001 | 0.856 |

Hop 42 takes the ion from the site of atom 29 in cell [−1 0 0] to that of atom 21. At the highest image its neighbours are Ta at 1.87, O at 2.59, Ta at 2.66, Ta at 2.84, O at 2.86, O at 2.93 Å. The tries that converged had saddles at 2.474, 2.472 and 2.471 eV.

| Path (Å) | x | y | z | Energy (eV) |
| --- | --- | --- | --- | --- |
| 0.00 | -0.096 | 0.561 | 0.369 | 1.419 |
| 0.41 | -0.086 | 0.561 | 0.378 | 1.439 |
| 0.82 | -0.068 | 0.559 | 0.392 | 1.542 |
| 1.24 | -0.045 | 0.554 | 0.404 | 1.785 |
| 1.65 | -0.013 | 0.550 | 0.412 | 2.216 |
| 2.04 | 0.022 | 0.550 | 0.415 | 2.471 |
| 2.63 | 0.069 | 0.543 | 0.421 | 1.859 |
| 3.21 | 0.104 | 0.534 | 0.417 | 1.238 |
| 3.77 | 0.117 | 0.522 | 0.413 | 1.158 |

Hop 43 takes the ion from the site of atom 27 in cell [0 0 0] to that of atom 26. At the highest image its neighbours are Ta at 1.81, K at 2.54, O at 2.74, O at 2.78, Ta at 3.23, Au at 3.25 Å. The tries that converged had saddles at 2.524, 2.523 and 2.524 eV.

| Path (Å) | x | y | z | Energy (eV) |
| --- | --- | --- | --- | --- |
| 0.00 | 0.175 | 0.100 | 0.285 | 1.846 |
| 0.37 | 0.170 | 0.094 | 0.292 | 1.887 |
| 0.75 | 0.165 | 0.086 | 0.312 | 2.135 |
| 1.13 | 0.163 | 0.076 | 0.337 | 2.417 |
| 1.51 | 0.164 | 0.067 | 0.364 | 2.523 |
| 2.02 | 0.170 | 0.053 | 0.399 | 2.317 |
| 2.54 | 0.181 | 0.040 | 0.433 | 1.667 |
| 3.07 | 0.195 | 0.044 | 0.466 | 1.307 |
| 3.62 | 0.205 | 0.056 | 0.492 | 1.238 |

Hop 44 takes the ion from the site of atom 19 in cell [0 0 0] to that of atom 16. At the highest image its neighbours are Ta at 1.89, Ta at 2.18, Au at 2.56, O at 2.78, O at 2.81, Rb at 2.87 Å. The tries that converged had saddles at 1.467, 1.467 and 1.468 eV.

| Path (Å) | x | y | z | Energy (eV) |
| --- | --- | --- | --- | --- |
| 0.00 | 0.436 | 0.047 | 0.310 | 1.252 |
| 0.74 | 0.461 | 0.024 | 0.285 | 1.366 |
| 1.48 | 0.501 | 0.000 | 0.252 | 1.436 |
| 2.24 | 0.544 | -0.017 | 0.218 | 1.372 |
| 2.99 | 0.579 | -0.024 | 0.193 | 1.238 |
| 3.73 | 0.588 | -0.015 | 0.182 | 1.467 |
| 4.05 | 0.594 | -0.012 | 0.177 | 1.407 |
| 4.37 | 0.601 | -0.007 | 0.170 | 1.339 |
| 4.68 | 0.608 | -0.003 | 0.166 | 1.332 |

Hop 45 takes the ion from the site of atom 35 in cell [0 0 0] to that of atom 33. At the highest image its neighbours are Ta at 1.81, K at 2.53, O at 2.74, O at 2.77, Ta at 3.21, O at 3.27 Å. The tries that converged had saddles at 2.607, 2.605 and 2.606 eV.

| Path (Å) | x | y | z | Energy (eV) |
| --- | --- | --- | --- | --- |
| 0.00 | 0.797 | 0.946 | 0.508 | 1.302 |
| 0.36 | 0.803 | 0.954 | 0.523 | 1.331 |
| 0.72 | 0.811 | 0.961 | 0.542 | 1.439 |
| 1.06 | 0.820 | 0.961 | 0.564 | 1.711 |
| 1.41 | 0.829 | 0.953 | 0.587 | 2.198 |
| 1.78 | 0.835 | 0.942 | 0.611 | 2.516 |
| 2.15 | 0.838 | 0.932 | 0.636 | 2.605 |
| 2.86 | 0.836 | 0.914 | 0.685 | 2.223 |
| 3.55 | 0.826 | 0.899 | 0.716 | 1.901 |

Hop 46 takes the ion from the site of atom 28 in cell [0 0 0] to that of atom 13. At the highest image its neighbours are Ta at 1.83, O at 2.52, K at 2.62, Ta at 2.74, O at 2.84, O at 2.85 Å. The tries that converged had saddles at 2.627, 2.627 and 2.632 eV.

| Path (Å) | x | y | z | Energy (eV) |
| --- | --- | --- | --- | --- |
| 0.00 | 0.326 | 0.378 | 0.459 | 1.698 |
| 0.58 | 0.340 | 0.384 | 0.449 | 1.743 |
| 1.18 | 0.372 | 0.383 | 0.428 | 2.281 |
| 1.79 | 0.413 | 0.376 | 0.406 | 2.627 |
| 2.31 | 0.455 | 0.373 | 0.391 | 2.448 |
| 2.84 | 0.485 | 0.361 | 0.369 | 2.193 |
| 3.37 | 0.505 | 0.341 | 0.346 | 1.991 |
| 3.88 | 0.519 | 0.326 | 0.330 | 1.797 |
| 4.39 | 0.526 | 0.324 | 0.325 | 1.753 |

Hop 47 takes the ion from the site of atom 30 in cell [0 0 −1] to that of atom 17. At the highest image its neighbours are Ta at 1.86, O at 2.50, Rb at 2.59, Ta at 2.61, O at 2.72, O at 2.93 Å. The tries that converged had saddles at 1.564, 1.563 and 1.563 eV.

| Path (Å) | x | y | z | Energy (eV) |
| --- | --- | --- | --- | --- |
| 0.00 | 0.132 | 0.093 | -0.159 | 0.001 |
| 0.61 | 0.136 | 0.108 | -0.145 | 0.125 |
| 1.23 | 0.147 | 0.131 | -0.123 | 0.558 |
| 1.85 | 0.169 | 0.166 | -0.090 | 1.231 |
| 2.47 | 0.187 | 0.194 | -0.049 | 1.563 |
| 3.43 | 0.213 | 0.231 | 0.016 | 1.090 |
| 4.39 | 0.233 | 0.253 | 0.060 | 0.836 |
| 5.34 | 0.233 | 0.253 | 0.074 | 0.683 |
| 6.31 | 0.234 | 0.253 | 0.077 | 0.525 |

Hop 48 takes the ion from the site of atom 31 in cell [0 0 0] to that of atom 28. At the highest image its neighbours are Ta at 1.79, K at 2.59, O at 2.68, O at 2.83, O at 2.91, Ta at 3.03 Å. The tries that converged had saddles at 2.086, 2.085 and 2.087 eV.

| Path (Å) | x | y | z | Energy (eV) |
| --- | --- | --- | --- | --- |
| 0.00 | 0.136 | 0.447 | 0.625 | 1.753 |
| 0.63 | 0.153 | 0.436 | 0.608 | 1.904 |
| 1.25 | 0.186 | 0.414 | 0.581 | 2.085 |
| 1.63 | 0.208 | 0.403 | 0.563 | 2.032 |
| 2.01 | 0.232 | 0.394 | 0.545 | 1.908 |
| 2.40 | 0.254 | 0.386 | 0.527 | 1.718 |
| 2.79 | 0.274 | 0.378 | 0.510 | 1.421 |
| 3.20 | 0.295 | 0.375 | 0.495 | 1.133 |
| 3.63 | 0.306 | 0.378 | 0.488 | 1.075 |

Hop 49 takes the ion from the site of atom 34 in cell [0 0 0] to that of atom 18. At the highest image its neighbours are Ta at 1.87, O at 2.51, Ta at 2.64, K at 2.77, O at 2.83, O at 2.85 Å. The tries that converged had saddles at 2.811, 2.806 and 2.808 eV.

| Path (Å) | x | y | z | Energy (eV) |
| --- | --- | --- | --- | --- |
| 0.00 | 0.676 | 0.628 | 0.517 | 1.316 |
| 0.50 | 0.665 | 0.626 | 0.506 | 1.358 |
| 1.00 | 0.641 | 0.627 | 0.493 | 1.703 |
| 1.51 | 0.609 | 0.638 | 0.485 | 2.498 |
| 2.01 | 0.572 | 0.649 | 0.480 | 2.806 |
| 2.53 | 0.533 | 0.660 | 0.478 | 2.598 |
| 3.05 | 0.509 | 0.687 | 0.472 | 2.261 |
| 3.57 | 0.489 | 0.712 | 0.470 | 1.868 |
| 4.12 | 0.477 | 0.723 | 0.472 | 1.786 |

Hop 50 takes the ion from the site of atom 17 in cell [0 0 1] to that of atom 11. At the highest image its neighbours are Ta at 1.80, Rb at 2.63, O at 2.68, K at 2.73, O at 2.76, O at 2.87 Å. The tries that converged had saddles at 0.577, 0.575 and 0.581 eV.

| Path (Å) | x | y | z | Energy (eV) |
| --- | --- | --- | --- | --- |
| 0.00 | 0.240 | 0.243 | 1.068 | 0.217 |
| 0.43 | 0.250 | 0.249 | 1.062 | 0.255 |
| 0.84 | 0.277 | 0.267 | 1.051 | 0.460 |
| 1.23 | 0.308 | 0.286 | 1.038 | 0.575 |
| 1.67 | 0.343 | 0.305 | 1.019 | 0.481 |
| 2.11 | 0.374 | 0.319 | 0.999 | 0.300 |
| 2.54 | 0.400 | 0.328 | 0.977 | 0.130 |
| 2.98 | 0.422 | 0.333 | 0.958 | 0.022 |
| 3.42 | 0.436 | 0.333 | 0.944 | 0.001 |

Hop 51 takes the ion from the site of atom 14 in cell [0 0 1] to that of atom 7. At the highest image its neighbours are Ta at 1.79, Rb at 2.64, O at 2.70, O at 2.74, Rb at 2.79, O at 2.87 Å. The tries that converged had saddles at 0.576, 0.575 and 0.576 eV.

| Path (Å) | x | y | z | Energy (eV) |
| --- | --- | --- | --- | --- |
| 0.00 | 0.557 | 0.667 | 1.062 | 0.032 |
| 0.41 | 0.569 | 0.668 | 1.048 | 0.045 |
| 0.81 | 0.585 | 0.671 | 1.030 | 0.114 |
| 1.19 | 0.606 | 0.677 | 1.013 | 0.217 |
| 1.57 | 0.631 | 0.687 | 0.996 | 0.353 |
| 1.96 | 0.661 | 0.700 | 0.979 | 0.502 |
| 2.35 | 0.692 | 0.717 | 0.964 | 0.575 |
| 2.95 | 0.740 | 0.748 | 0.944 | 0.303 |
| 3.56 | 0.764 | 0.761 | 0.934 | 0.153 |

Hop 52 takes the ion from the site of atom 14 in cell [0 0 1] to that of atom 11. At the highest image its neighbours are K at 2.65, Rb at 2.76, Rb at 2.77, Rb at 2.79, O at 2.90, O at 2.94 Å. The tries that converged had saddles at 4.324, 4.324 and 4.323 eV.

| Path (Å) | x | y | z | Energy (eV) |
| --- | --- | --- | --- | --- |
| 0.00 | 0.518 | 0.663 | 1.080 | 0.217 |
| 0.65 | 0.527 | 0.646 | 1.065 | 0.306 |
| 1.28 | 0.537 | 0.619 | 1.040 | 0.727 |
| 1.91 | 0.525 | 0.562 | 1.017 | 2.978 |
| 2.54 | 0.499 | 0.502 | 1.005 | 4.323 |
| 3.20 | 0.473 | 0.438 | 0.991 | 2.840 |
| 3.87 | 0.463 | 0.380 | 0.965 | 0.663 |
| 4.55 | 0.474 | 0.354 | 0.940 | 0.247 |
| 5.21 | 0.484 | 0.336 | 0.926 | 0.154 |

A hop's forward barrier is its saddle less its start, and its backward one the saddle less its end. The last column is the furthest that any other atom ends from where it began, which is large when the hop rearranges its surroundings.

| Hop | Length (Å) | Start (eV) | Saddle (eV) | End (eV) | Forward (eV) | Back (eV) | Steps | Others move (Å) |
| --- | --- | --- | --- | --- | --- | --- | --- | --- |
| 1 | 2.54 | 1.158 | 1.591 | 1.028 | 0.433 | 0.563 | 199 | 1.45 |
| 2 | 2.54 | 1.723 | 2.130 | 1.314 | 0.406 | 0.815 | 69 | 0.42 |
| 3 | 2.54 | 1.253 | 2.020 | 1.700 | 0.767 | 0.319 | 65 | 0.42 |
| 4 | 2.55 | 0.913 | 1.640 | 1.076 | 0.727 | 0.564 | 203 | 1.48 |
| 5 | 2.56 | 1.364 | 2.028 | 1.723 | 0.664 | 0.305 | 74 | 0.36 |
| 6 | 2.57 | 0.201 | 0.335 | 0.031 | 0.134 | 0.304 | 79 | 0.42 |
| 7 | 2.57 | 1.700 | 2.043 | 1.329 | 0.343 | 0.714 | 70 | 0.35 |
| 8 | 2.57 | 0.797 | 1.430 | 0.913 | 0.633 | 0.516 | 136 | 1.10 |
| 9 | 2.58 | 0.002 | 0.407 | 0.300 | 0.405 | 0.107 | 65 | 0.50 |
| 10 | 2.59 | 0.733 | 1.481 | 1.029 | 0.748 | 0.452 | 152 | 1.09 |
| 11 | 2.59 | 0.199 | 1.299 | 0.302 | 1.100 | 0.997 | 85 | 0.42 |
| 12 | 2.61 | 1.724 | 2.557 | 0.914 | 0.833 | 1.643 | 136 | 1.24 |
| 13 | 2.61 | 0.302 | 0.816 | 0.525 | 0.514 | 0.291 | 78 | 1.49 |
| 14 | 2.62 | 1.700 | 2.573 | 1.030 | 0.873 | 1.543 | 153 | 1.22 |
| 15 | 2.62 | 0.197 | 0.818 | 0.627 | 0.621 | 0.191 | 82 | 1.35 |
| 16 | 2.71 | 0.032 | 1.720 | 1.058 | 1.689 | 0.662 | 74 | 0.58 |
| 17 | 2.71 | 1.093 | 1.755 | 0.003 | 0.662 | 1.752 | 95 | 0.62 |
| 18 | 2.72 | 1.421 | 2.203 | 0.855 | 0.782 | 1.347 | 80 | 0.52 |
| 19 | 2.72 | 0.772 | 1.228 | 0.031 | 0.455 | 1.196 | 81 | 0.70 |
| 20 | 2.73 | 1.416 | 2.170 | 0.773 | 0.754 | 1.397 | 72 | 0.55 |
| 21 | 2.73 | 1.092 | 2.513 | 1.288 | 1.421 | 1.225 | 72 | 0.51 |
| 22 | 2.74 | 1.064 | 2.464 | 1.251 | 1.399 | 1.213 | 80 | 0.52 |
| 23 | 2.74 | 0.000 | 1.232 | 0.856 | 1.232 | 0.376 | 66 | 0.64 |
| 24 | 2.74 | 1.316 | 1.434 | 1.420 | 0.118 | 0.014 | 96 | 0.47 |
| 25 | 2.74 | 0.797 | 1.835 | 1.077 | 1.038 | 0.758 | 82 | 0.55 |
| 26 | 2.74 | 1.415 | 1.450 | 1.253 | 0.035 | 0.197 | 90 | 0.49 |
| 27 | 2.76 | 0.733 | 1.375 | 1.093 | 0.642 | 0.283 | 81 | 0.57 |
| 28 | 2.76 | 1.063 | 1.393 | 0.797 | 0.330 | 0.596 | 76 | 0.59 |
| 29 | 2.76 | 0.733 | 1.414 | 0.951 | 0.681 | 0.464 | 99 | 0.63 |
| 30 | 2.76 | 0.733 | 1.842 | 1.158 | 1.109 | 0.684 | 85 | 0.71 |
| 31 | 2.77 | 1.331 | 2.114 | 1.240 | 0.783 | 0.874 | 62 | 0.52 |
| 32 | 2.77 | 1.364 | 2.183 | 1.304 | 0.819 | 0.879 | 68 | 0.54 |
| 33 | 2.78 | 1.289 | 2.189 | 1.058 | 0.899 | 1.131 | 94 | 0.74 |
| 34 | 2.78 | 1.092 | 2.280 | 1.251 | 1.189 | 1.029 | 91 | 0.74 |
| 35 | 2.79 | 0.773 | 1.226 | 0.301 | 0.452 | 0.925 | 101 | 0.52 |
| 36 | 2.79 | 0.033 | 1.507 | 0.627 | 1.474 | 0.880 | 109 | 1.27 |
| 37 | 2.79 | 0.772 | 1.755 | 0.797 | 0.983 | 0.958 | 79 | 0.57 |
| 38 | 2.79 | 0.733 | 1.761 | 0.856 | 1.028 | 0.905 | 90 | 0.63 |
| 39 | 2.79 | 1.000 | 1.502 | 0.797 | 0.502 | 0.706 | 67 | 0.60 |
| 40 | 2.80 | 1.419 | 2.419 | 1.076 | 1.000 | 1.344 | 82 | 0.46 |
| 41 | 2.80 | 0.197 | 1.163 | 0.856 | 0.965 | 0.307 | 73 | 0.47 |
| 42 | 2.80 | 1.419 | 2.471 | 1.158 | 1.053 | 1.314 | 91 | 0.49 |
| 43 | 2.81 | 1.846 | 2.523 | 1.238 | 0.677 | 1.286 | 87 | 0.59 |
| 44 | 2.81 | 1.252 | 1.467 | 1.332 | 0.215 | 0.135 | 157 | 0.49 |
| 45 | 2.81 | 1.302 | 2.605 | 1.901 | 1.303 | 0.704 | 99 | 0.61 |
| 46 | 2.81 | 1.698 | 2.627 | 1.753 | 0.928 | 0.873 | 101 | 0.57 |
| 47 | 2.82 | 0.001 | 1.563 | 0.525 | 1.562 | 1.038 | 113 | 1.39 |
| 48 | 2.82 | 1.753 | 2.085 | 1.075 | 0.332 | 1.010 | 77 | 0.66 |
| 49 | 2.82 | 1.316 | 2.806 | 1.786 | 1.490 | 1.020 | 80 | 0.56 |
| 50 | 2.85 | 0.217 | 0.575 | 0.001 | 0.358 | 0.574 | 85 | 0.62 |
| 51 | 2.86 | 0.032 | 0.575 | 0.153 | 0.543 | 0.422 | 75 | 0.68 |
| 52 | 3.44 | 0.217 | 4.323 | 0.154 | 4.106 | 4.169 | 86 | 0.72 |

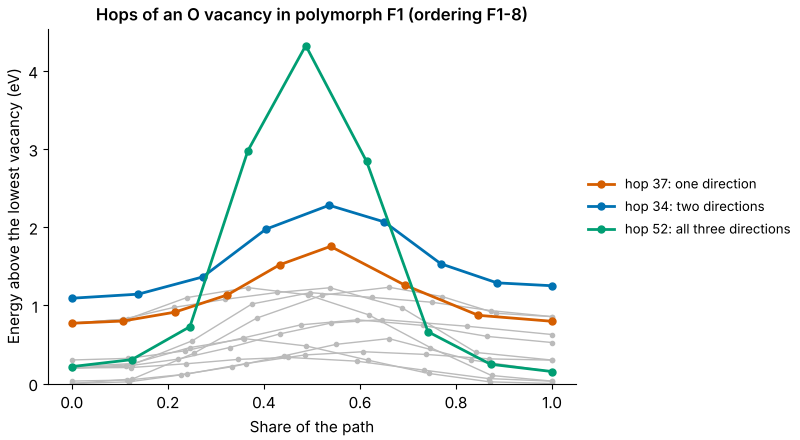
The energy along the ten lowest hops of an O vacancy in polymorph F1 (ordering F1-8), and 3 more that open a way across, with a point for each image of the band. The coloured ones are those that first open a way across the crystal.

The ends also give a vacancy's energy on each kind of site. Where the lowest and highest differ, the vacancy can relax in more than one way.

| Atoms | Lowest end (eV) | Highest end (eV) |
| --- | --- | --- |
| 17 | 0.000 | 0.003 |
| 7 | 0.031 | 0.033 |
| 14 | 0.153 | 0.154 |
| 1 | 0.197 | 0.201 |
| 11 | 0.217 | 0.217 |
| 24 | 0.300 | 0.302 |
| 30 | 0.525 | 0.525 |
| 32 | 0.627 | 0.627 |
| 6 | 0.733 | 0.733 |
| 4 | 0.772 | 0.773 |
| 20 | 0.797 | 0.797 |
| 22 | 0.855 | 0.856 |
| 25 | 0.913 | 0.914 |
| 23 | 0.951 | 0.951 |
| 2 | 1.000 | 1.000 |
| 36 | 1.028 | 1.030 |
| 15 | 1.058 | 1.064 |
| 31 | 1.075 | 1.077 |
| 9 | 1.092 | 1.093 |
| 29 | 1.158 | 1.158 |
| 27 | 1.238 | 1.240 |
| 16 | 1.251 | 1.252 |
| 8 | 1.253 | 1.253 |
| 10 | 1.288 | 1.289 |
| 33 | 1.302 | 1.304 |
| 18 | 1.314 | 1.316 |
| 19 | 1.329 | 1.332 |
| 5 | 1.364 | 1.364 |
| 3 | 1.415 | 1.419 |
| 21 | 1.419 | 1.421 |
| 13 | 1.698 | 1.700 |
| 12 | 1.723 | 1.724 |
| 28 | 1.753 | 1.753 |
| 34 | 1.786 | 1.786 |
| 26 | 1.846 | 1.846 |
| 35 | 1.901 | 1.901 |

An easy hop may only rattle a vacancy between two sites. So the hops and their copies under the symmetry were added in order of their saddles, until they joined a site to its own image in another cell. That saddle, measured from the lowest vacancy, is the barrier to crossing the crystal.

| Crosses | Barrier (eV) | Set by hop |
| --- | --- | --- |
| along [1 0 0] | 1.755 | 37 |
| within the (0 1 −1) planes | 2.280 | 34 |
| in all three directions | 4.323 | 52 |

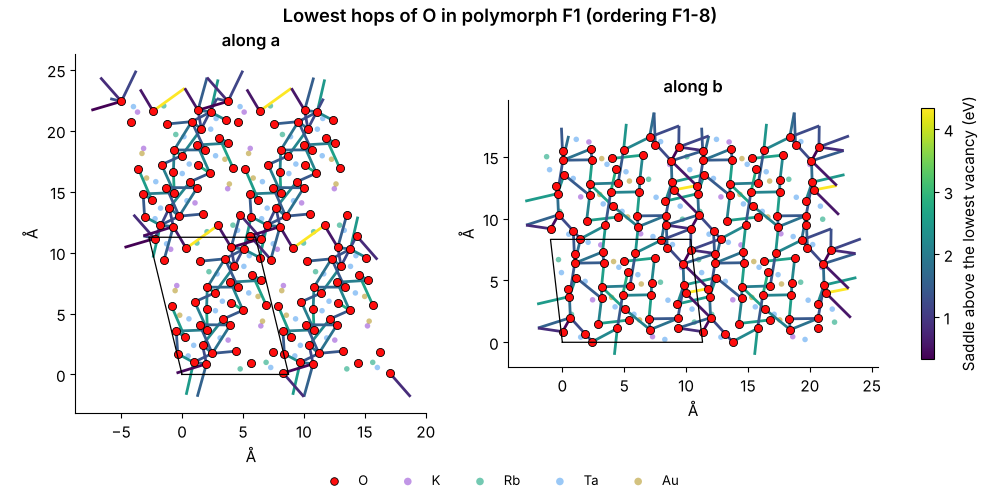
The O sites of polymorph F1 (ordering F1-8) (outlined) and the hops between them whose saddles lie at most 4.32 eV above the lowest vacancy, drawn as straight lines and coloured by that height. They cross the crystal in all three directions. The black outline is the smallest cell (a, b, c = 9.49, 9.92, 11.58 Å; α, β, γ = 102°, 90°, 118°), whose axes needn't be the conventional cell's. Hops that overlap in projection may lie at different depths.

A vacancy's strain and charge reach its images, so the limiting hops were found again in 2×2×2 cells (480 sites, 16.6 Å wide). The largest of the changes in a hop's forward barrier, its backward barrier and its saddle's height above the band's lowest point is taken as the error, or 0.01 eV if it's less.

| Hop | The band's energies in the larger box (eV) | Forward and back there (eV) | In the first box (eV) |
| --- | --- | --- | --- |
| 34 | 0.000, 0.100, 0.714, 1.177, 1.053, 0.677, 0.306, 0.179, 0.155 | 1.177, 1.022 | 1.189, 1.029 |
| 37 | 0.000, 0.054, 0.266, 0.741, 0.973, 0.675, 0.228, 0.072, 0.032 | 0.973, 0.941 | 0.983, 0.958 |
| 52 | 0.000, 0.072, 0.449, 2.608, 3.986, 2.426, 0.395, 0.022, -0.052 | 3.986, 4.038 | 4.106, 4.169 |

An O vacancy crosses the crystal along [1 0 0] over 1.75 ± 0.02 eV, within the (0 1 −1) planes over 2.28 ± 0.01 eV and in all three directions over 4.32 ± 0.13 eV. The error is the change in the limiting hop's own barrier in a larger box,
  though a way in more directions may need an earlier row's hop too, and share its error. It leaves out any change in that hop's height above the lowest vacancy, and the potential's own error.

With no vacancies put in, no diffusion of O through the framework was resolved in 40 ps at up to 1850 K.

#### Hops of an Rb vacancy

Taking out one Rb ion leaves a cell of charge -1, by the nominal charges, and that was given to the potential. The box was 2×2×1 cells, with 240 sites and a width of 11.3 Å. All energies are differences at one charge. In P1 the cell's 4 Rb sites are of 4 kinds, with 7 distinct hops of up to 6.5 Å. All were calculated. A longer hop, or a way through another element's sites, can be easier, so the barriers below are upper bounds in that respect.

For each hop both ends were relaxed, and a band of seven images between them was relaxed with its highest image climbing to the saddle, until no nudged force was over 0.03 eV/Å. Each band follows, with the moving ion's fractional coordinates. Energies are measured from the lowest point of all the bands, which is the vacancy's lowest form and can lie between two sites. A band can settle on a ridge or fail to converge, so those that failed, and those within 0.25 eV of the highest crossing, were tried twice more from other starts. The lowest is kept.

Hop 1 takes the ion from the site of atom 44 in cell [0 0 1] to that of atom 43. At the highest image its neighbours are O at 2.56, O at 2.57, O at 2.68, O at 3.13, O at 3.48, K at 3.49 Å. The tries that converged had saddles at 0.418, 0.415 and 0.414 eV.

| Path (Å) | x | y | z | Energy (eV) |
| --- | --- | --- | --- | --- |
| 0.00 | 0.280 | 0.796 | 1.080 | 0.000 |
| 0.48 | 0.290 | 0.782 | 1.079 | 0.021 |
| 0.96 | 0.297 | 0.747 | 1.076 | 0.147 |
| 1.45 | 0.292 | 0.698 | 1.067 | 0.329 |
| 1.94 | 0.279 | 0.644 | 1.053 | 0.414 |
| 2.48 | 0.260 | 0.585 | 1.035 | 0.325 |
| 3.01 | 0.241 | 0.532 | 1.014 | 0.175 |
| 3.55 | 0.231 | 0.501 | 0.996 | 0.102 |
| 4.08 | 0.229 | 0.482 | 0.981 | 0.071 |

Hop 2 takes the ion from the site of atom 42 in cell [0 0 −1] to that of atom 41. At the highest image its neighbours are O at 2.50, O at 2.51, O at 2.69, O at 3.07, K at 3.27, Ta at 3.51 Å. The tries that converged had saddles at 0.778, 0.779 and 0.779 eV.

| Path (Å) | x | y | z | Energy (eV) |
| --- | --- | --- | --- | --- |
| 0.00 | 0.605 | 0.490 | -0.243 | 0.032 |
| 0.61 | 0.627 | 0.485 | -0.233 | 0.069 |
| 1.21 | 0.659 | 0.473 | -0.203 | 0.293 |
| 1.82 | 0.685 | 0.472 | -0.160 | 0.624 |
| 2.43 | 0.708 | 0.480 | -0.110 | 0.778 |
| 3.34 | 0.742 | 0.501 | -0.037 | 0.544 |
| 4.26 | 0.773 | 0.527 | 0.004 | 0.400 |
| 5.18 | 0.790 | 0.540 | 0.016 | 0.295 |
| 6.09 | 0.803 | 0.552 | 0.028 | 0.170 |

Hop 3 takes the ion from the site of atom 44 in cell [1 0 0] to that of atom 41. At the highest image its neighbours are O at 2.52, O at 2.60, O at 2.82, O at 3.32, O at 3.35, Rb at 3.48 Å. The tries that converged had saddles at 0.360, 0.361 and 0.361 eV.

| Path (Å) | x | y | z | Energy (eV) |
| --- | --- | --- | --- | --- |
| 0.00 | 1.256 | 0.812 | 0.087 | 0.029 |
| 0.54 | 1.228 | 0.802 | 0.089 | 0.065 |
| 1.08 | 1.171 | 0.772 | 0.078 | 0.250 |
| 1.62 | 1.110 | 0.734 | 0.062 | 0.360 |
| 1.99 | 1.068 | 0.709 | 0.052 | 0.303 |
| 2.37 | 1.025 | 0.687 | 0.046 | 0.201 |
| 2.76 | 0.985 | 0.668 | 0.044 | 0.118 |
| 3.16 | 0.950 | 0.649 | 0.044 | 0.075 |
| 3.58 | 0.919 | 0.631 | 0.043 | 0.071 |

Hop 4 takes the ion from the site of atom 43 in cell [0 0 0] to that of atom 42. At the highest image its neighbours are O at 2.59, O at 2.63, O at 2.87, O at 3.31, O at 3.38, O at 3.39 Å. The tries that converged had saddles at 0.190, 0.190 and 0.191 eV.

| Path (Å) | x | y | z | Energy (eV) |
| --- | --- | --- | --- | --- |
| 0.00 | 0.413 | 0.493 | 0.838 | 0.170 |
| 0.27 | 0.431 | 0.493 | 0.828 | 0.172 |
| 0.54 | 0.450 | 0.489 | 0.815 | 0.185 |
| 0.78 | 0.467 | 0.484 | 0.801 | 0.190 |
| 1.07 | 0.486 | 0.477 | 0.785 | 0.160 |
| 1.34 | 0.506 | 0.472 | 0.770 | 0.101 |
| 1.61 | 0.529 | 0.473 | 0.760 | 0.044 |
| 1.87 | 0.552 | 0.478 | 0.755 | 0.009 |
| 2.13 | 0.570 | 0.484 | 0.753 | 0.000 |

Hop 5 takes the ion from the site of atom 43 in cell [1 0 −1] to that of atom 41. At the highest image its neighbours are O at 2.53, O at 2.55, O at 2.78, O at 2.89, K at 3.06, Rb at 3.12 Å.

| Path (Å) | x | y | z | Energy (eV) |
| --- | --- | --- | --- | --- |
| 0.00 | 1.184 | 0.432 | -0.042 | 0.031 |
| 0.73 | 1.129 | 0.415 | -0.030 | 0.092 |
| 1.45 | 1.077 | 0.420 | -0.015 | 0.404 |
| 2.16 | 1.033 | 0.453 | -0.006 | 1.051 |
| 2.86 | 0.992 | 0.493 | -0.001 | 1.414 |
| 3.55 | 0.951 | 0.533 | 0.005 | 1.030 |
| 4.23 | 0.909 | 0.565 | 0.013 | 0.387 |
| 4.90 | 0.862 | 0.574 | 0.027 | 0.066 |
| 5.58 | 0.814 | 0.561 | 0.038 | 0.003 |

Hop 6 takes the ion from the site of atom 43 in cell [0 0 −1] to that of atom 41. At the highest image its neighbours are O at 2.47, O at 2.49, O at 2.74, O at 2.80, K at 3.21, Rb at 3.21 Å.

| Path (Å) | x | y | z | Energy (eV) |
| --- | --- | --- | --- | --- |
| 0.00 | 0.204 | 0.440 | -0.044 | 0.030 |
| 0.90 | 0.272 | 0.465 | -0.059 | 0.138 |
| 1.82 | 0.345 | 0.492 | -0.061 | 0.469 |
| 2.75 | 0.423 | 0.504 | -0.036 | 1.322 |
| 3.68 | 0.499 | 0.498 | 0.002 | 2.013 |
| 4.62 | 0.576 | 0.493 | 0.041 | 1.269 |
| 5.55 | 0.654 | 0.505 | 0.065 | 0.428 |
| 6.48 | 0.729 | 0.536 | 0.064 | 0.104 |
| 7.43 | 0.799 | 0.559 | 0.043 | 0.002 |

Hop 7 takes the ion from the site of atom 44 in cell [0 0 1] to that of atom 42. At the highest image its neighbours are O at 2.54, O at 2.63, O at 2.70, O at 2.89, Rb at 3.02, O at 3.10 Å.

| Path (Å) | x | y | z | Energy (eV) |
| --- | --- | --- | --- | --- |
| 0.00 | 0.276 | 0.802 | 1.080 | 0.170 |
| 1.56 | 0.275 | 0.810 | 1.087 | 0.374 |
| 3.12 | 0.295 | 0.799 | 1.087 | 0.659 |
| 4.68 | 0.329 | 0.720 | 1.075 | 1.634 |
| 6.23 | 0.328 | 0.582 | 1.022 | 2.342 |
| 7.66 | 0.377 | 0.530 | 0.936 | 1.959 |
| 9.09 | 0.433 | 0.512 | 0.856 | 1.084 |
| 10.51 | 0.511 | 0.484 | 0.784 | 0.526 |
| 11.92 | 0.587 | 0.486 | 0.749 | 0.071 |

A hop's forward barrier is its saddle less its start, and its backward one the saddle less its end. The last column is the furthest that any other atom ends from where it began, which is large when the hop rearranges its surroundings.

| Hop | Length (Å) | Start (eV) | Saddle (eV) | End (eV) | Forward (eV) | Back (eV) | Steps | Others move (Å) |
| --- | --- | --- | --- | --- | --- | --- | --- | --- |
| 1 | 3.46 | 0.000 | 0.414 | 0.071 | 0.414 | 0.344 | 85 | 0.90 |
| 2 | 3.72 | 0.032 | 0.778 | 0.170 | 0.746 | 0.608 | 108 | 2.34 |
| 3 | 3.91 | 0.029 | 0.360 | 0.071 | 0.331 | 0.290 | 80 | 0.49 |
| 4 | 4.30 | 0.170 | 0.190 | 0.000 | 0.019 | 0.190 | 61 | 0.18 |
| 5 | 4.47 | 0.031 | 1.414 | 0.003 | 1.383 | 1.410 | 91 | 0.39 |
| 6 | 5.35 | 0.030 | 2.013 | 0.002 | 1.984 | 2.011 | 102 | 0.34 |
| 7 | 6.23 | 0.170 | 2.342 | 0.071 | 2.172 | 2.272 | 189 | 2.39 |

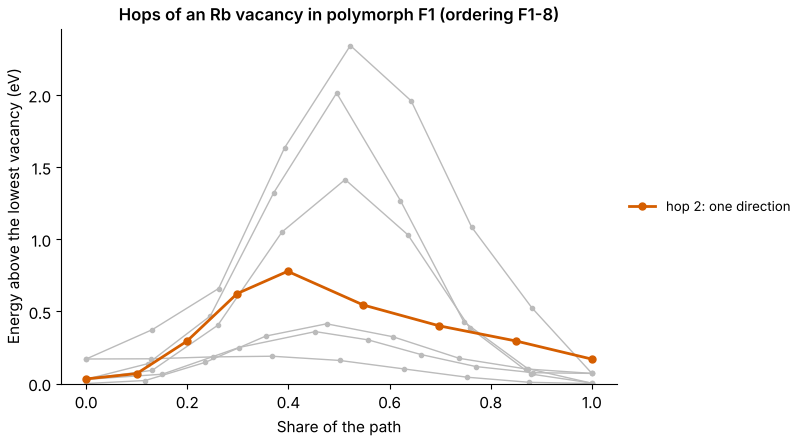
The energy along 7 hops of an Rb vacancy in polymorph F1 (ordering F1-8), with a point for each image of the band. The coloured ones are those that first open a way across the crystal.

The ends also give a vacancy's energy on each kind of site. Where the lowest and highest differ, the vacancy can relax in more than one way.

| Atoms | Lowest end (eV) | Highest end (eV) |
| --- | --- | --- |
| 43 | 0.000 | 0.003 |
| 41 | 0.029 | 0.032 |
| 44 | 0.071 | 0.071 |
| 42 | 0.170 | 0.170 |

An easy hop may only rattle a vacancy between two sites. So the hops and their copies under the symmetry were added in order of their saddles, until they joined a site to its own image in another cell. That saddle, measured from the lowest vacancy, is the barrier to crossing the crystal.

| Crosses | Barrier (eV) | Set by hop |
| --- | --- | --- |
| along [1 0 0] | 0.778 | 2 |

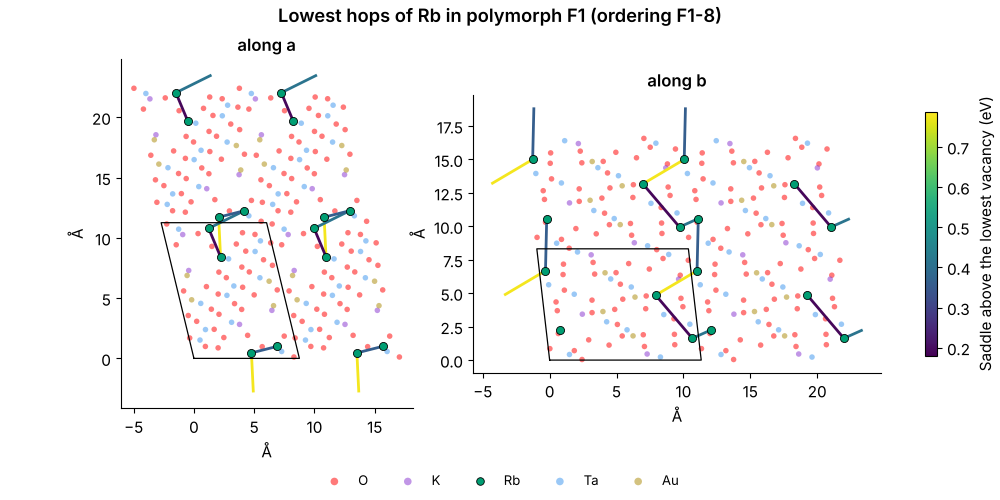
The Rb sites of polymorph F1 (ordering F1-8) (outlined) and the hops between them whose saddles lie at most 0.78 eV above the lowest vacancy, drawn as straight lines and coloured by that height. They cross the crystal along [1 0 0]. The black outline is the smallest cell (a, b, c = 9.49, 9.92, 11.58 Å; α, β, γ = 102°, 90°, 118°), whose axes needn't be the conventional cell's. Hops that overlap in projection may lie at different depths.

A vacancy's strain and charge reach its images, so the limiting hop was found again in 2×2×2 cells (480 sites, 16.6 Å wide). The largest of the changes in a hop's forward barrier, its backward barrier and its saddle's height above the band's lowest point is taken as the error, or 0.01 eV if it's less.

| Hop | The band's energies in the larger box (eV) | Forward and back there (eV) | In the first box (eV) |
| --- | --- | --- | --- |
| 2 | 0.000, 0.059, 0.274, 0.595, 0.843, 0.740, 0.575, 0.479, 0.451 | 0.843, 0.392 | 0.746, 0.608 |

In hop 2 the difference between the ends, or the band's dip below its start, changes by over 0.1 eV, so the vacancy relaxed differently in the larger box.

An Rb vacancy crosses the crystal along [1 0 0] over 0.78 ± 0.22 eV. The error is the change in the limiting hop's own barrier in a larger box,
  though a way in more directions may need an earlier row's hop too, and share its error. It leaves out any change in that hop's height above the lowest vacancy, and the potential's own error. No chain of the hops tried crosses it in another direction.

With no vacancies put in, no diffusion of Rb through the framework was resolved in 40 ps at up to 1850 K.

#### Hops of an Au vacancy

Taking out one Au ion leaves a cell of charge -1, by the nominal charges, and that was given to the potential. The box was 2×2×1 cells, with 240 sites and a width of 11.3 Å. All energies are differences at one charge. In P1 the cell's 4 Au sites are of 4 kinds, with 7 distinct hops of up to 6.5 Å. All were calculated. A longer hop, or a way through another element's sites, can be easier, so the barriers below are upper bounds in that respect.

For each hop both ends were relaxed, and a band of seven images between them was relaxed with its highest image climbing to the saddle, until no nudged force was over 0.03 eV/Å. Each band follows, with the moving ion's fractional coordinates. Energies are measured from the lowest point of all the bands, which is the vacancy's lowest form and can lie between two sites. A band can settle on a ridge or fail to converge, so those that failed, and those within 0.25 eV of the highest crossing, were tried twice more from other starts. The lowest is kept.

Hop 1 takes the ion from the site of atom 60 in cell [0 0 0] to that of atom 57. At the highest image its neighbours are O at 2.11, O at 2.38, O at 2.45, Au at 2.79, O at 3.10, O at 3.11 Å. The tries that converged had saddles at 1.042, 1.063 and 1.062 eV.

| Path (Å) | x | y | z | Energy (eV) |
| --- | --- | --- | --- | --- |
| 0.00 | 0.781 | 0.114 | 0.435 | 0.001 |
| 0.50 | 0.770 | 0.125 | 0.449 | 0.064 |
| 0.98 | 0.741 | 0.136 | 0.477 | 0.612 |
| 1.46 | 0.711 | 0.139 | 0.505 | 1.042 |
| 1.99 | 0.678 | 0.139 | 0.530 | 0.901 |
| 2.53 | 0.651 | 0.136 | 0.550 | 0.981 |
| 3.05 | 0.616 | 0.127 | 0.577 | 0.923 |
| 3.56 | 0.582 | 0.124 | 0.602 | 0.335 |
| 4.06 | 0.567 | 0.124 | 0.610 | 0.219 |

Hop 2 takes the ion from the site of atom 58 in cell [0 −1 0] to that of atom 57. At the highest image its neighbours are O at 2.51, O at 2.54, Au at 2.63, Au at 2.63, O at 2.75, O at 2.78 Å. The tries that converged had saddles at 0.997, 0.995 and 0.995 eV.

| Path (Å) | x | y | z | Energy (eV) |
| --- | --- | --- | --- | --- |
| 0.00 | 0.439 | -0.120 | 0.393 | 0.001 |
| 0.41 | 0.452 | -0.097 | 0.416 | 0.143 |
| 0.80 | 0.468 | -0.066 | 0.444 | 0.601 |
| 1.19 | 0.484 | -0.035 | 0.471 | 0.902 |
| 1.58 | 0.500 | -0.002 | 0.499 | 0.995 |
| 1.99 | 0.518 | 0.033 | 0.528 | 0.913 |
| 2.41 | 0.535 | 0.067 | 0.557 | 0.608 |
| 2.82 | 0.552 | 0.099 | 0.586 | 0.152 |
| 3.21 | 0.564 | 0.121 | 0.606 | 0.024 |

Hop 3 takes the ion from the site of atom 59 in cell [0 0 0] to that of atom 58. At the highest image its neighbours are O at 2.12, O at 2.43, O at 2.50, Au at 2.78, O at 3.05, O at 3.19 Å. The tries that converged had saddles at 1.148, 1.150 and 1.148 eV.

| Path (Å) | x | y | z | Energy (eV) |
| --- | --- | --- | --- | --- |
| 0.00 | 0.221 | 0.888 | 0.566 | 0.025 |
| 0.61 | 0.237 | 0.874 | 0.547 | 0.184 |
| 1.21 | 0.275 | 0.863 | 0.512 | 0.989 |
| 1.81 | 0.313 | 0.863 | 0.479 | 1.068 |
| 2.41 | 0.330 | 0.861 | 0.465 | 0.994 |
| 3.02 | 0.366 | 0.870 | 0.438 | 1.148 |
| 3.46 | 0.396 | 0.875 | 0.414 | 0.757 |
| 3.92 | 0.426 | 0.876 | 0.394 | 0.310 |
| 4.38 | 0.436 | 0.877 | 0.390 | 0.248 |

Hop 4 takes the ion from the site of atom 60 in cell [0 1 0] to that of atom 58. At the highest image its neighbours are O at 2.08, O at 2.44, O at 2.45, Au at 2.80, O at 2.85, Ta at 3.16 Å. The tries that converged had saddles at 0.925, 0.939 and 0.940 eV.

| Path (Å) | x | y | z | Energy (eV) |
| --- | --- | --- | --- | --- |
| 0.00 | 0.779 | 1.110 | 0.430 | 0.025 |
| 0.43 | 0.756 | 1.093 | 0.420 | 0.088 |
| 0.87 | 0.709 | 1.060 | 0.407 | 0.566 |
| 1.30 | 0.664 | 1.025 | 0.397 | 0.925 |
| 1.79 | 0.614 | 0.992 | 0.395 | 0.733 |
| 2.27 | 0.572 | 0.962 | 0.394 | 0.752 |
| 2.77 | 0.523 | 0.925 | 0.394 | 0.915 |
| 3.27 | 0.470 | 0.891 | 0.392 | 0.377 |
| 3.78 | 0.439 | 0.877 | 0.390 | 0.219 |

Hop 5 takes the ion from the site of atom 59 in cell [0 −1 0] to that of atom 57. At the highest image its neighbours are O at 2.11, O at 2.38, O at 2.46, Au at 2.79, O at 3.18, Ta at 3.25 Å. The tries that converged had saddles at 0.947, 0.948 and 0.947 eV.

| Path (Å) | x | y | z | Energy (eV) |
| --- | --- | --- | --- | --- |
| 0.00 | 0.224 | -0.107 | 0.571 | 0.000 |
| 0.47 | 0.242 | -0.093 | 0.579 | 0.043 |
| 0.94 | 0.292 | -0.059 | 0.593 | 0.532 |
| 1.41 | 0.342 | -0.021 | 0.603 | 0.922 |
| 1.89 | 0.389 | 0.011 | 0.606 | 0.720 |
| 2.35 | 0.426 | 0.036 | 0.607 | 0.719 |
| 2.81 | 0.472 | 0.071 | 0.605 | 0.947 |
| 3.37 | 0.529 | 0.108 | 0.607 | 0.447 |
| 3.93 | 0.564 | 0.124 | 0.610 | 0.250 |

A hop's forward barrier is its saddle less its start, and its backward one the saddle less its end. The last column is the furthest that any other atom ends from where it began, which is large when the hop rearranges its surroundings.

| Hop | Length (Å) | Start (eV) | Saddle (eV) | End (eV) | Forward (eV) | Back (eV) | Steps | Others move (Å) |
| --- | --- | --- | --- | --- | --- | --- | --- | --- |
| 1 | 2.96 | 0.001 | 1.042 | 0.219 | 1.041 | 0.823 | 81 | 0.22 |
| 2 | 2.96 | 0.001 | 0.995 | 0.024 | 0.994 | 0.971 | 71 | 0.22 |
| 3 | 2.98 | 0.025 | 1.148 | 0.248 | 1.123 | 0.900 | 135 | 0.22 |
| 4 | 2.98 | 0.025 | 0.925 | 0.219 | 0.900 | 0.706 | 73 | 0.20 |
| 5 | 2.98 | 0.000 | 0.947 | 0.250 | 0.947 | 0.698 | 117 | 0.21 |
| 6 | 5.16 | did not converge |  |  |  |  |  |  |
| 7 | 5.85 | did not converge |  |  |  |  |  |  |

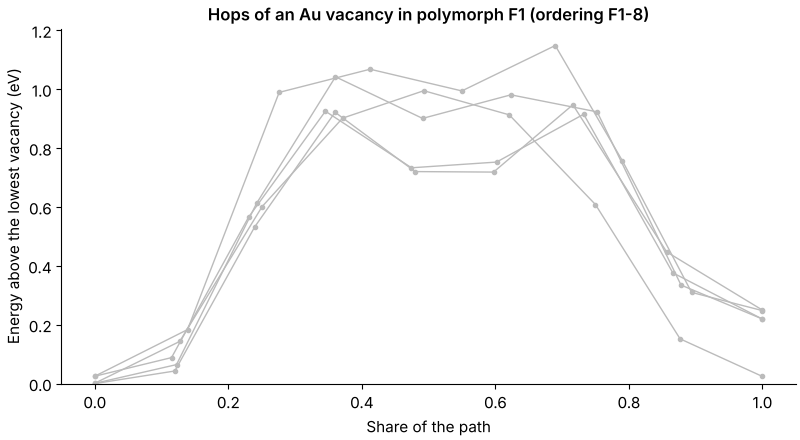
The energy along 5 hops of an Au vacancy in polymorph F1 (ordering F1-8), with a point for each image of the band.

The ends also give a vacancy's energy on each kind of site. Where the lowest and highest differ, the vacancy can relax in more than one way.

| Atoms | Lowest end (eV) | Highest end (eV) |
| --- | --- | --- |
| 57 | 0.000 | 0.001 |
| 58 | 0.024 | 0.025 |
| 60 | 0.219 | 0.219 |
| 59 | 0.248 | 0.250 |

An easy hop may only rattle a vacancy between two sites. So the hops and their copies under the symmetry were added in order of their saddles, until they joined a site to its own image in another cell. That saddle, measured from the lowest vacancy, is the barrier to crossing the crystal.

The bands that converged don't join the Au sites into any path across the crystal. Of the 7, 2 did not converge, so such a path may exist.

With no vacancies put in, no diffusion of Au through the framework was resolved in 40 ps at up to 1850 K.

No run with vacancies was made.

### Over the orderings

Averaged over these orderings, with their spread and their mean error in quadrature, the easiest crossing takes 2.10 ± 0.21 eV for K, 1.78 ± 0.02 eV for O and 1.21 ± 0.34 eV for Rb.

Further known sources of error: forms, sites, paths or phases that the search missed.

